# Simulated properties of Mg5Sn4O2F14, polymorph F1 (part 1 of 3)

The nominal charges in Mg5Sn4O2F14 are Mg +2, Sn +2, O -2 and F -1. A structure search gave the polymorphs and their orderings their names. “The learned potential” is the interatomic potential of that search. PET-MAD and PET-OMat are open learned potentials, and are named wherever they're used. Our DFT code, like VASP, is a plane-wave DFT code. These logs supplement a report on the compound, whose other calculations supply the inputs that aren't derived here.

F1-1, one ordering of polymorph F1, as relaxed in r²SCAN+rVV10 with no U, in fractional coordinates:
P1; a 5.415, b 9.769, c 12.990, α 89.8, β 84.9, γ 89.8
Mg 0.511 0.633 0.445
Mg 0.006 0.853 0.445
Mg 0.990 0.133 0.559
Mg 0.492 0.352 0.557
Mg 0.999 0.490 0.499
Mg 0.499 0.995 0.501
Mg 0.746 0.360 0.763
Mg 0.246 0.127 0.763
Mg 0.251 0.636 0.243
Mg 0.746 0.868 0.238
Sn 0.687 0.391 0.189
Sn 0.222 0.152 0.236
Sn 0.253 0.644 0.771
Sn 0.755 0.843 0.772
Sn 0.756 0.624 0.992
Sn 0.253 0.864 0.996
Sn 0.735 0.122 0.014
Sn 0.235 0.366 0.006
O 0.583 0.782 0.916
O 0.082 0.706 0.914
O 0.430 0.227 0.096
O 0.925 0.276 0.088
F 0.162 0.302 0.510
F 0.661 0.182 0.514
F 0.781 0.439 0.620
F 0.279 0.046 0.621
F 0.221 0.552 0.382
F 0.716 0.939 0.383
F 0.443 0.283 0.701
F 0.945 0.204 0.701
F 0.679 0.278 0.898
F 0.182 0.204 0.900
F 0.837 0.768 0.110
F 0.456 0.972 0.206
F 0.035 0.972 0.815
F 0.815 0.951 0.567
F 0.048 0.784 0.302
F 0.556 0.706 0.301
F 0.179 0.033 0.439
F 0.683 0.452 0.436
F 0.338 0.803 0.492
F 0.838 0.683 0.493
F 0.705 0.229 0.286
F 0.342 0.704 0.106
F 0.315 0.533 0.565
F 0.540 0.517 0.814
F 0.061 0.485 0.202
F 0.969 0.010 0.180
F 0.037 0.468 0.792
F 0.536 0.018 0.793
Mg has 5 or 6 F at 1.91–2.08 Å; Sn has 3 O/F at 2.03–2.24 Å.
By those neighbours, the Mg polyhedra share corners and edges with one another and form sheets; the Sn polyhedra share corners with one another and form chains. All the bonds between cations and anions together form a three-dimensional network.

F1-4, an ordering of polymorph F1, as relaxed in r²SCAN+rVV10 with no U, in fractional coordinates:
P1; a 5.395, b 9.828, c 12.967, α 89.4, β 85.0, γ 89.8
Mg 0.500 0.633 0.552
Mg 0.010 0.855 0.543
Mg 0.027 0.133 0.442
Mg 0.521 0.352 0.444
Mg 0.011 0.486 0.504
Mg 0.506 0.996 0.497
Mg 0.272 0.363 0.238
Mg 0.768 0.128 0.241
Mg 0.745 0.644 0.754
Mg 0.233 0.865 0.758
Sn 0.281 0.384 0.794
Sn 0.713 0.138 0.758
Sn 0.772 0.645 0.227
Sn 0.257 0.861 0.280
Sn 0.227 0.614 0.003
Sn 0.761 0.862 0.993
Sn 0.271 0.120 0.995
Sn 0.765 0.352 0.993
O 0.902 0.698 0.076
O 0.605 0.196 0.914
O 0.105 0.280 0.918
O 0.202 0.951 0.421
F 0.406 0.778 0.069
F 0.851 0.302 0.491
F 0.350 0.187 0.493
F 0.230 0.441 0.381
F 0.726 0.057 0.383
F 0.787 0.550 0.620
F 0.295 0.937 0.617
F 0.573 0.288 0.299
F 0.069 0.211 0.300
F 0.354 0.274 0.106
F 0.852 0.201 0.104
F 0.126 0.770 0.888
F 0.517 0.949 0.808
F 0.977 0.964 0.210
F 0.943 0.788 0.690
F 0.430 0.699 0.698
F 0.830 0.031 0.563
F 0.333 0.451 0.565
F 0.671 0.802 0.504
F 0.168 0.678 0.506
F 0.067 0.271 0.705
F 0.637 0.706 0.890
F 0.696 0.532 0.435
F 0.476 0.524 0.184
F 0.954 0.510 0.809
F 0.011 0.018 0.801
F 0.986 0.468 0.196
F 0.479 0.018 0.212
Mg has 5 or 6 O/F at 1.90–2.11 Å; Sn has 3 or 4 O/F at 2.03–2.37 Å (uncounted ones from 2.46).
By those neighbours, the Mg polyhedra share corners and edges with one another and form sheets; the Sn polyhedra share corners with one another and form isolated groups and chains. All the bonds between cations and anions together form a three-dimensional network.

A calculation below may use another cell or other axes, or relax the structure again.

## Elastic constants of Mg5Sn4O2F14, polymorph F1

The elastic tensor says how hard the crystal is to deform in each way, and so whether it is mechanically stable, how stiff a polycrystal or a film of it would be, and how fast sound travels in it. It is found here by straining the cell a little, relaxing the atoms and reading the stress.

This polymorph has several orderings, and the values are for one of them: F1-1, 50 atoms in P1, standing for 87% of the weight at 300 K.

### The set-up

The calculations are in VASP, with the projector augmented-wave method, plane waves up to 600 eV and r²SCAN+rVV10. The cell has 50 atoms, and its k-mesh is 3×2×2, centred on Γ. There is no spin polarisation or spin–orbit coupling. Every distorted cell keeps that mesh and the same Fourier grids, of which the finer is 120×200×270, so that the errors of the grids cancel between cells. VASP calculates one fixed geometry at a time, which is called a point, and a quasi-Newton optimiser outside it moves the atoms between points, with a first guess at the curvatures that it corrects as it goes. The first point of a run starts from rough orbitals in PBE.

These settings move the minimum a little, so the cell was relaxed again, from where an earlier relaxation had ended, and then the atoms alone. The points' volumes were 684.38, 670.78, 685.18, 685.15, 685.80, 685.08, 685.24, 687.68, 685.71, 685.71, 685.71, 685.71, 685.71, 685.71, 685.71, 685.71, 685.71, 685.71, 685.71, 685.71, 685.71, 685.71, 685.71 and 685.71 Å³. The second is a deliberate change, which tests the stress against the energy. A soft crystal's stress depends strongly on where its atoms sit, so the limit on forces is 3 meV/Å, or 6 after eight points. A relaxation that never meets its limits ends by calculating its best geometry again. VASP's input for the last of these points was:

```
ENCUT = 600
PREC = Normal
LASPH = True
GGA_COMPAT = False
LMAXMIX = 6
LREAL = False
ISIF = 2
ALGO = Normal
EDIFF = 2.5e-06
NELM = 100
NELMIN = 14
NBANDS = 221
ISMEAR = 0
SIGMA = 0.03
NGXF = 120
NGYF = 200
NGZF = 270
NGX = 36
NGY = 64
NGZ = 90
AMIX = 0.4
AMIX_MAG = 0.6
BMIX_MAG = 0.3
AMIN = 0.1
METAGGA = R2SCAN
LUSE_VDW = True
IVDW_NL = 2
BPARAM = 11.95
CPARAM = 0.0093
```

At the first point the electrons settled in these cycles, whose columns are the step, the energy in eV, its change, the change of the band energy, the number of evaluations, and the residuals of the orbitals and of the density:

```
DAV:   1    -0.490471571484E+03   -0.49047E+03   -0.80269E+00  5720   0.259E+01    0.198E+00
DAV:   2    -0.490628559917E+03   -0.15699E+00   -0.17038E+00  6816   0.915E+00    0.134E+00
DAV:   3    -0.490643127381E+03   -0.14567E-01   -0.15934E-01  7016   0.295E+00    0.822E-01
DAV:   4    -0.490654857749E+03   -0.11730E-01   -0.50069E-02  7056   0.131E+00    0.447E-01
DAV:   5    -0.490654262713E+03    0.59504E-03   -0.79775E-03  7032   0.966E-01    0.143E-01
DAV:   6    -0.490654152216E+03    0.11050E-03   -0.46432E-03  7048   0.618E-01    0.114E-01
DAV:   7    -0.490653999772E+03    0.15244E-03   -0.39747E-04  6752   0.187E-01    0.843E-02
DAV:   8    -0.490653876455E+03    0.12332E-03   -0.37284E-04  6880   0.166E-01    0.329E-02
DAV:   9    -0.490653561140E+03    0.31531E-03   -0.22334E-04  6584   0.107E-01    0.179E-02
DAV:  10    -0.490653586084E+03   -0.24944E-04   -0.25507E-05  5128   0.557E-02    0.107E-02
DAV:  11    -0.490653570508E+03    0.15576E-04   -0.67412E-06  3184   0.376E-02    0.440E-03
DAV:  12    -0.490653570366E+03    0.14204E-06   -0.40221E-06  2760   0.261E-02
```

For each point the next listing has VASP's last cycle, its energy in eV and its stress, and then the largest force. The stress is in kbar, in the order xx, yy, zz, xy, yz, zx, and is positive in compression. Below, stresses are multiplied by −0.1, to be in GPa and positive in tension, and are put in the order xx, yy, zz, yz, xz, xy.

```
point 1
DAV:  12    -0.490653570366E+03    0.14204E-06   -0.40221E-06  2760   0.261E-02
   1 F= -.49065357E+03 E0= -.49065357E+03  d E =-.116827E-29
  in kB      -2.66949    -2.96849    -2.95374    -0.03716    -0.07124     0.18161
  largest force 36.2 meV/Å
point 2
DAV:  14    -0.490606323815E+03   -0.16182E-05   -0.15161E-05  4056   0.394E-02
   1 F= -.49060632E+03 E0= -.49060632E+03  d E =-.599727E-14
  in kB       8.28491     7.75015     7.26417     0.10995    -0.02802     0.21024
  largest force 40.9 meV/Å
point 3
DAV:  12    -0.490652991683E+03   -0.93901E-06   -0.26799E-06  2632   0.290E-02
   1 F= -.49065299E+03 E0= -.49065299E+03  d E =-.617964E-11
  in kB      -3.56151    -3.48595    -3.71707     0.07434     0.07124     0.01655
  largest force 38.2 meV/Å
point 4
DAV:  12    -0.490655517011E+03   -0.85203E-06   -0.65290E-06  3216   0.400E-02
   1 F= -.49065552E+03 E0= -.49065552E+03  d E =-.672924E-28
  in kB      -3.22181    -3.24088    -3.24649    -0.04241    -0.04592    -0.00138
  largest force 16.2 meV/Å
point 5
DAV:  15    -0.490646460700E+03    0.97521E-06   -0.19007E-06  2440   0.266E-02
   1 F= -.49064646E+03 E0= -.49064646E+03  d E =-.546400E-31
  in kB      -4.22086    -3.85094    -3.90026     0.07685     0.15493    -0.10430
  largest force 54.6 meV/Å
point 6
DAV:  13    -0.490655123743E+03    0.22073E-05   -0.19257E-05  4328   0.413E-02
   1 F= -.49065512E+03 E0= -.49065512E+03  d E =-.659009E-27
  in kB      -3.10413    -3.11203    -3.11067     0.00170    -0.01115    -0.00441
  largest force 18.0 meV/Å
point 7
DAV:   8    -0.490655317006E+03    0.80765E-06   -0.30142E-06  2928   0.211E-02
   1 F= -.49065532E+03 E0= -.49065532E+03  d E =-.196380E-26
  in kB      -3.12697    -3.13090    -3.11896    -0.00787     0.00205     0.06236
  largest force 16.1 meV/Å
point 8
DAV:  15    -0.490638487013E+03   -0.21281E-06   -0.10451E-05  3440   0.351E-02
   1 F= -.49063849E+03 E0= -.49063849E+03  d E =-.140012E-25
  in kB      -4.99518    -4.65091    -4.73439    -0.03254     0.19895     0.15806
  largest force 102.6 meV/Å
point 9
DAV:  15    -0.490655087236E+03    0.23753E-06   -0.12349E-05  3896   0.315E-02
   1 F= -.49065509E+03 E0= -.49065509E+03  d E =-.424154E-25
  in kB      -3.33830    -3.37636    -3.39890    -0.03602    -0.03490     0.01470
  largest force 13.7 meV/Å
point 10
DAV:   5    -0.490655086013E+03   -0.97527E-07   -0.13538E-06  2432   0.156E-02
   1 F= -.49065509E+03 E0= -.49065509E+03  d E =-.537613E-25
  in kB      -3.48024    -3.51386    -3.54119    -0.03177    -0.03347     0.01327
  largest force 10.8 meV/Å
point 11
DAV:  12    -0.490655155153E+03   -0.18776E-05   -0.18084E-06  2416   0.303E-02
   1 F= -.49065516E+03 E0= -.49065516E+03  d E =-.157327E-25
  in kB      -3.85251    -3.72175    -3.69689     0.06569    -0.03663    -0.13182
  largest force 11.2 meV/Å
point 12
DAV:  14    -0.490651495888E+03   -0.12268E-06   -0.47241E-06  2632   0.259E-02
   1 F= -.49065150E+03 E0= -.49065150E+03  d E =-.481988E-28
  in kB      -4.32235    -3.93134    -4.09082     0.27410     0.08783    -0.32192
  largest force 44.5 meV/Å
point 13
DAV:  13    -0.490655119485E+03    0.93311E-06   -0.21129E-06  2800   0.319E-02
   1 F= -.49065512E+03 E0= -.49065512E+03  d E =-.862865E-26
  in kB      -3.75687    -3.58916    -3.69550     0.10230    -0.01352    -0.10824
  largest force 10.2 meV/Å
point 14
DAV:  14    -0.490655082104E+03    0.58331E-07   -0.10431E-06  2176   0.139E-02
   1 F= -.49065508E+03 E0= -.49065508E+03  d E =-.307924E-26
  in kB      -3.77671    -3.62185    -3.86252     0.11411    -0.01174    -0.02717
  largest force 13.2 meV/Å
point 15
DAV:  14    -0.490655285007E+03   -0.77504E-07   -0.92987E-07  2176   0.147E-02
   1 F= -.49065529E+03 E0= -.49065529E+03  d E =-.200066E-25
  in kB      -3.76342    -3.62414    -3.75558     0.08089    -0.03790    -0.03257
  largest force 8.1 meV/Å
point 16
DAV:  14    -0.490655308469E+03   -0.14294E-06   -0.15796E-06  2240   0.120E-02
   1 F= -.49065531E+03 E0= -.49065531E+03  d E =-.593642E-25
  in kB      -3.69471    -3.67613    -3.72701     0.02671    -0.05481    -0.04911
  largest force 9.9 meV/Å
point 17
DAV:  14    -0.490655320646E+03   -0.12215E-06   -0.84885E-07  2176   0.146E-02
   1 F= -.49065532E+03 E0= -.49065532E+03  d E =-.502141E-25
  in kB      -3.73710    -3.60441    -3.67328     0.03024    -0.04969    -0.04631
  largest force 13.0 meV/Å
point 18
DAV:  14    -0.490655290212E+03   -0.87777E-07   -0.79191E-07  2176   0.114E-02
   1 F= -.49065529E+03 E0= -.49065529E+03  d E =-.609519E-25
  in kB      -3.73348    -3.63387    -3.78301     0.06451    -0.04313    -0.07818
  largest force 11.4 meV/Å
point 19
DAV:  14    -0.490655354080E+03   -0.86366E-07   -0.10625E-06  2176   0.833E-03
   1 F= -.49065535E+03 E0= -.49065535E+03  d E =-.748293E-25
  in kB      -3.64447    -3.60790    -3.68138     0.04040    -0.04431    -0.01728
  largest force 7.9 meV/Å
point 20
DAV:  14    -0.490655344533E+03   -0.86213E-07   -0.78712E-07  2104   0.124E-02
   1 F= -.49065534E+03 E0= -.49065534E+03  d E =-.989669E-25
  in kB      -3.73214    -3.64055    -3.72059     0.04198    -0.06857    -0.04740
  largest force 3.8 meV/Å
point 21
DAV:  14    -0.490654927549E+03   -0.27157E-06   -0.18621E-06  2272   0.177E-02
   1 F= -.49065493E+03 E0= -.49065493E+03  d E =-.760877E-25
  in kB      -3.77622    -3.53557    -3.69173     0.10996    -0.13692    -0.11652
  largest force 15.5 meV/Å
point 22
DAV:  14    -0.490655309081E+03   -0.52612E-07   -0.10904E-06  2200   0.186E-02
   1 F= -.49065531E+03 E0= -.49065531E+03  d E =-.906065E-25
  in kB      -3.75276    -3.61482    -3.74621     0.06859    -0.08635    -0.06877
  largest force 7.7 meV/Å
point 23
DAV:  14    -0.490655332650E+03   -0.71886E-08   -0.49323E-07  2032   0.126E-02
   1 F= -.49065533E+03 E0= -.49065533E+03  d E =-.110395E-24
  in kB      -3.73845    -3.63117    -3.75364     0.06613    -0.06864    -0.07029
  largest force 3.8 meV/Å
point 24
DAV:  14    -0.490655332964E+03   -0.18284E-07   -0.71224E-08  1960   0.467E-03
   1 F= -.49065533E+03 E0= -.49065533E+03  d E =-.120274E-24
  in kB      -3.74857    -3.64278    -3.76367     0.06657    -0.06813    -0.06991
  largest force 3.4 meV/Å
```

The last point's cell, and its atoms' positions in Å and forces in eV/Å, follow. The atoms are in the order 4 O, 28 F, 10 Mg and 8 Sn.

```
  volume of cell :      685.71
      direct lattice vectors                 reciprocal lattice vectors
     5.419306875 -0.000488045  0.002567600     0.184533299 -0.000662359 -0.016707501
     0.034969040  9.771911371 -0.001171063     0.000009362  0.102334054 -0.000309314
     1.172536800  0.039032358 12.949047755    -0.000036589  0.000009386  0.077229041

 POSITION                                       TOTAL-FORCE (eV/Angst)
 -----------------------------------------------------------------------------------
      4.26119      7.68716     11.86666         0.000829      0.001679      0.000717
      1.54536      6.92487     11.84374         0.000002     -0.000560      0.000272
      2.45606      2.24225      1.25232        -0.000056      0.000610      0.000601
      5.12606      2.68473      1.14515        -0.000501      0.000233     -0.000740
      1.49337      2.97467      6.60942         0.000556      0.000024     -0.000692
      4.19636      1.79828      6.66032        -0.000028     -0.000018     -0.000307
      4.97675      4.30980      8.02482        -0.000194     -0.000532     -0.000926
      2.24895      0.47536      8.04471        -0.000107     -0.000599     -0.000705
      1.66491      5.40583      4.94901         0.000394     -0.000374     -0.001011
      4.36801      9.18476      4.95852         0.000618     -0.000232     -0.000076
      3.23582      2.79428      9.07861        -0.000024      0.000352     -0.001062
      5.95376      2.02203      9.08690         0.000322     -0.000354      0.000217
      4.74986      2.76637     11.63338         0.000623      0.000843      0.000816
      2.05474      2.01609     11.65948         0.000047      0.000699     -0.000913
      4.68473      7.49942      1.42578         0.000411     -0.000358      0.001531
      2.75083      9.51577      2.67590         0.001091      0.000521      0.000242
      1.19684      9.51280     10.53920        -0.001064      0.002787      0.001279
      5.11861      9.31465      7.33872         0.000392     -0.000556     -0.000120
      0.64026      7.67231      3.91481         0.000091     -0.000068      0.000238
      3.38834      6.90906      3.89387         0.000285      0.000108     -0.000232
      1.49315      0.34390      5.68171        -0.000141      0.000220     -0.000262
      4.23225      4.43677      5.64537         0.000317     -0.000650     -0.000546
      2.43567      7.86529      6.37184         0.000262     -0.000468     -0.000398
      5.14358      6.68876      6.38111         0.000740     -0.000426     -0.000281
      4.10793      2.24094      3.70595         0.001358     -0.000178      0.000212
      2.00018      6.89676      1.37692        -0.000843     -0.000070      0.000399
      2.39309      5.23261      7.31859         0.000376     -0.000651     -0.000777
      3.89902      5.09193     10.52379         0.001461     -0.001125      0.000421
      0.59961      4.74146      2.59624        -0.000791      0.000640      0.003200
      5.46504      0.09804      2.33366         0.000355     -0.000524      0.000419
      1.14723      4.59297     10.25626        -0.000182     -0.000061     -0.001044
      3.84610      0.22483     10.26674        -0.000628     -0.001501      0.000549
      3.31233      6.20558      5.75745         0.000161     -0.000059     -0.000278
      0.58805      8.35380      5.76542         0.000310      0.000101     -0.000152
      6.02901      1.32343      7.24249         0.000242      0.000096     -0.000158
      3.33655      3.46603      7.21021         0.000160      0.000101     -0.000113
      6.02002      4.81181      6.46387         0.000229      0.000076      0.000595
      3.32964      9.74519      6.48413        -0.000021      0.000133     -0.000080
      4.94589      3.54456      9.87638         0.000215      0.000238     -0.000183
      2.23575      1.26779      9.88328         0.000153     -0.000092      0.000011
      1.66309      6.22783      3.14161         0.000104     -0.000324      0.000073
      4.35179      8.49396      3.08711         0.000143     -0.000153      0.000051
      3.95874      3.82474      2.44647         0.000416      0.001175      0.000700
      1.48468      1.49176      3.05732         0.000187     -0.000309      0.001073
      2.28540      6.32025      9.98257        -0.000265      0.001558     -0.000620
      5.01311      8.27530     10.00484        -0.001559     -0.000369      0.000185
      5.27335      6.13954     12.84593        -0.001776      0.000723      0.000282
      2.56160      8.47884     12.89752        -0.001543      0.000621     -0.001199
      3.99623      1.19790      0.17681        -0.001893     -0.001810      0.000302
      1.28362      3.57559      0.07304        -0.001231     -0.001115     -0.001511
 -----------------------------------------------------------------------------------
    total drift:                               -0.000086     -0.004241      0.000661
```

This is the unstrained structure of polymorph F1. Reduced by its symmetry, with the conventional cell in Å and degrees and one atom of each site, it is:

```
P1; a 5.419, b 9.772, c 13.002, α 89.8, β 84.8, γ 89.8
Mg 0.511 0.633 0.445
Mg 0.007 0.853 0.445
Mg 0.991 0.133 0.559
Mg 0.493 0.352 0.557
Mg 0.000 0.490 0.499
Mg 0.500 0.995 0.501
Mg 0.745 0.360 0.763
Mg 0.247 0.127 0.763
Mg 0.250 0.636 0.243
Mg 0.746 0.868 0.238
Sn 0.687 0.391 0.189
Sn 0.222 0.152 0.236
Sn 0.251 0.644 0.771
Sn 0.752 0.844 0.773
Sn 0.754 0.624 0.992
Sn 0.252 0.864 0.996
Sn 0.734 0.123 0.014
Sn 0.233 0.366 0.006
O 0.583 0.783 0.916
O 0.083 0.705 0.915
O 0.431 0.229 0.097
O 0.925 0.274 0.088
F 0.163 0.302 0.510
F 0.662 0.182 0.514
F 0.781 0.439 0.620
F 0.280 0.046 0.621
F 0.221 0.552 0.382
F 0.717 0.938 0.383
F 0.444 0.283 0.701
F 0.946 0.204 0.702
F 0.680 0.280 0.898
F 0.183 0.203 0.900
F 0.836 0.767 0.110
F 0.457 0.973 0.207
F 0.038 0.970 0.814
F 0.816 0.951 0.567
F 0.048 0.784 0.302
F 0.556 0.706 0.301
F 0.180 0.033 0.439
F 0.684 0.452 0.436
F 0.338 0.803 0.492
F 0.838 0.683 0.493
F 0.695 0.228 0.286
F 0.342 0.705 0.106
F 0.316 0.533 0.565
F 0.540 0.518 0.813
F 0.064 0.484 0.201
F 0.969 0.009 0.180
F 0.037 0.467 0.792
F 0.538 0.020 0.793
Mg has 5 or 6 F at 1.91–2.08 Å; Sn has 3 or 4 O/F at 2.03–2.49 Å.
```

Tensors and directions refer to the frame that has x along a and y along b. In it the conventional cell's vectors, in Å, are:

```
a = 5.4193 -0.0005 0.0026
b = 0.0350 9.7719 -0.0012
c = 1.1725 0.0390 12.9490
```

### The strained cells

Hooke's law in Voigt's notation is σ = C ε, where the indices 1 to 6 stand for xx, yy, zz, yz, xz and xy, and a shear is the engineering strain, twice the tensor's entry. The symmetry of this cell leaves 21 independent constants. Each strain gives six stresses, and 6 strains fix them all. Each is taken with both signs, and half the difference of the two stresses is used, which cancels the stress at rest and the term of second order. In each run the first point has the atoms carried along by the strain, and the later ones relax them at a fixed cell. The last geometry is calculated again, from its own orbitals, since the stress settles later than the energy. The forces' change between such repeats is their noise, and can take them a little over the limit.

Strain 1 is ε₁ = 1%.

```
point 1
DAV:  12    -0.490618395540E+03    0.18219E-05   -0.27280E-06  2656   0.251E-02
   1 F= -.49061840E+03 E0= -.49061840E+03  d E =-.193762E-31
  in kB     -19.17794   -10.25576    -8.71602    -0.15341    -0.21281     0.22970
  largest force 146.1 meV/Å
point 2
DAV:  15    -0.490628420322E+03    0.40710E-06   -0.71627E-06  2840   0.318E-02
   1 F= -.49062842E+03 E0= -.49062842E+03  d E =-.124176E-15
  in kB     -14.49600    -6.94912    -5.98483    -0.49103    -0.09333     0.57166
  largest force 15.4 meV/Å
point 3
DAV:  12    -0.490628624044E+03   -0.14963E-05   -0.51763E-06  2984   0.276E-02
   1 F= -.49062862E+03 E0= -.49062862E+03  d E =-.126798E-30
  in kB     -14.39042    -6.79621    -5.61899    -0.47457    -0.11849     0.40849
  largest force 30.2 meV/Å
point 4
DAV:  16    -0.490609473487E+03    0.21517E-05   -0.34707E-06  2696   0.304E-02
   1 F= -.49060947E+03 E0= -.49060947E+03  d E =-.360936E-26
  in kB     -13.59343    -5.67237    -3.80969    -0.54710    -0.05094    -0.12580
  largest force 100.7 meV/Å
point 5
DAV:  15    -0.490627633661E+03    0.94587E-07   -0.16757E-05  3648   0.401E-02
   1 F= -.49062763E+03 E0= -.49062763E+03  d E =-.318375E-27
  in kB     -14.15011    -6.41305    -4.96487    -0.56103    -0.15400     0.27825
  largest force 24.9 meV/Å
point 6
DAV:  14    -0.490628570810E+03   -0.50888E-06   -0.68943E-06  3032   0.227E-02
   1 F= -.49062857E+03 E0= -.49062857E+03  d E =-.227618E-27
  in kB     -14.26235    -6.59193    -5.31985    -0.51211    -0.13448     0.36568
  largest force 19.5 meV/Å
point 7
DAV:  14    -0.490628771194E+03   -0.14450E-07   -0.92557E-07  2176   0.179E-02
   1 F= -.49062877E+03 E0= -.49062877E+03  d E =-.187887E-27
  in kB     -14.46294    -6.69737    -5.35301    -0.51093    -0.11282     0.30942
  largest force 20.6 meV/Å
point 8
DAV:  14    -0.490628979214E+03   -0.33114E-06   -0.14988E-06  2200   0.199E-02
   1 F= -.49062898E+03 E0= -.49062898E+03  d E =-.841785E-27
  in kB     -14.40040    -6.62332    -5.27610    -0.57309    -0.09584     0.38466
  largest force 12.0 meV/Å
point 9
DAV:  14    -0.490629002592E+03   -0.15058E-06   -0.12317E-06  2200   0.128E-02
   1 F= -.49062900E+03 E0= -.49062900E+03  d E =-.194798E-26
  in kB     -14.27833    -6.62914    -5.36761    -0.52744    -0.12410     0.37675
  largest force 9.0 meV/Å
point 10
DAV:  14    -0.490629080590E+03   -0.10603E-06   -0.14089E-06  2176   0.127E-02
   1 F= -.49062908E+03 E0= -.49062908E+03  d E =-.885912E-27
  in kB     -14.22216    -6.52050    -5.25902    -0.52561    -0.09084     0.37464
  largest force 13.6 meV/Å
point 11
DAV:  14    -0.490629063639E+03   -0.72127E-07   -0.66367E-07  2176   0.155E-02
   1 F= -.49062906E+03 E0= -.49062906E+03  d E =-.167160E-26
  in kB     -14.42820    -6.72848    -5.45184    -0.57814    -0.10837     0.39406
  largest force 14.2 meV/Å
point 12
DAV:  14    -0.490629093568E+03    0.14312E-06   -0.10835E-06  2128   0.180E-02
   1 F= -.49062909E+03 E0= -.49062909E+03  d E =-.118500E-26
  in kB     -14.40705    -6.72692    -5.45942    -0.54721    -0.10790     0.40003
  largest force 12.4 meV/Å
point 13
DAV:  16    -0.490614992098E+03    0.49309E-07   -0.99065E-06  3320   0.316E-02
   1 F= -.49061499E+03 E0= -.49061499E+03  d E =-.401835E-31
  in kB     -14.14449    -6.82271    -5.74656    -0.13081    -0.12615     0.58898
  largest force 123.7 meV/Å
point 14
DAV:  15    -0.490628907591E+03    0.16143E-06   -0.22162E-05  4024   0.380E-02
   1 F= -.49062891E+03 E0= -.49062891E+03  d E =-.177827E-27
  in kB     -14.30927    -6.64240    -5.39668    -0.49175    -0.09997     0.43093
  largest force 21.6 meV/Å
point 15
DAV:  14    -0.490629099575E+03    0.19932E-05   -0.45488E-06  2544   0.282E-02
   1 F= -.49062910E+03 E0= -.49062910E+03  d E =-.626105E-27
  in kB     -14.40632    -6.73141    -5.47312    -0.51972    -0.10181     0.41565
  largest force 19.6 meV/Å
point 16
DAV:  14    -0.490629090110E+03   -0.54242E-07   -0.59983E-07  2128   0.126E-02
   1 F= -.49062909E+03 E0= -.49062909E+03  d E =-.694669E-27
  in kB     -14.38693    -6.72895    -5.50148    -0.50108    -0.07395     0.41259
  largest force 7.8 meV/Å
point 17
DAV:  14    -0.490629128345E+03   -0.93685E-07   -0.95600E-07  2128   0.147E-02
   1 F= -.49062913E+03 E0= -.49062913E+03  d E =-.743776E-27
  in kB     -14.45467    -6.73528    -5.48670    -0.54974    -0.09564     0.40061
  largest force 8.2 meV/Å
point 18
DAV:  14    -0.490628183953E+03   -0.54271E-07   -0.20770E-06  2368   0.208E-02
   1 F= -.49062818E+03 E0= -.49062818E+03  d E =-.730771E-27
  in kB     -14.69005    -6.71850    -5.45157    -0.68000    -0.19424     0.32026
  largest force 29.2 meV/Å
point 19
DAV:  14    -0.490629086672E+03   -0.25180E-06   -0.30306E-06  2432   0.254E-02
   1 F= -.49062909E+03 E0= -.49062909E+03  d E =-.777550E-27
  in kB     -14.29450    -6.62559    -5.40178    -0.49664    -0.07321     0.40932
  largest force 13.3 meV/Å
point 20
DAV:  14    -0.490629090262E+03   -0.50808E-07   -0.48965E-07  2008   0.116E-02
   1 F= -.49062909E+03 E0= -.49062909E+03  d E =-.772243E-27
  in kB     -14.39349    -6.73161    -5.50469    -0.50185    -0.07248     0.41156
  largest force 7.7 meV/Å
point 21
DAV:  14    -0.490629090432E+03   -0.74215E-08   -0.71930E-08  1984   0.439E-03
   1 F= -.49062909E+03 E0= -.49062909E+03  d E =-.785069E-27
  in kB     -14.39255    -6.73234    -5.50436    -0.50238    -0.07267     0.41254
  largest force 7.4 meV/Å
```

The last point's cell, positions and forces are:

```
  volume of cell :      692.57
      direct lattice vectors                 reciprocal lattice vectors
     5.473500000 -0.000488000  0.002567600     0.182706235 -0.000662359 -0.016707501
     0.035318700  9.771911400 -0.001171100     0.000009269  0.102334054 -0.000309314
     1.184262200  0.039032400 12.949047800    -0.000036227  0.000009386  0.077229040

 POSITION                                       TOTAL-FORCE (eV/Angst)
 -----------------------------------------------------------------------------------
      4.31628      7.68958     11.87558         0.000038      0.000677     -0.000031
      1.57229      6.92696     11.85039         0.000493      0.001269      0.000284
      2.48331      2.23068      1.24169        -0.002633     -0.002727     -0.001082
      5.18013      2.69319      1.13510        -0.000000      0.001753      0.000238
      1.50844      2.97530      6.60530        -0.000343     -0.000379     -0.000154
      4.23738      1.79719      6.65761        -0.000362     -0.000321     -0.000332
      5.01908      4.30212      8.01560        -0.000511     -0.000703     -0.000732
      2.26217      0.48342      8.03551         0.000068      0.000040      0.000166
      1.68713      5.41160      4.95807        -0.001757      0.000663      0.000213
      4.41292      9.17501      4.96818        -0.000884      0.000606      0.000957
      3.26652      2.78867      9.07154        -0.000153      0.000176     -0.000053
      6.01145      2.02932      9.07907        -0.000106     -0.000289      0.000073
      4.79499      2.75875     11.62412         0.000416      0.001102      0.000063
      2.07423      2.02617     11.64923         0.001415      0.000585     -0.000200
      4.73563      7.49805      1.43317        -0.000941      0.001831     -0.000751
      2.80699      9.51521      2.67527        -0.000776      0.001031      0.000151
      1.17375      9.53110     10.53057         0.000190      0.000942      0.002089
      5.16732      9.32132      7.33952        -0.000511     -0.000737      0.000143
      0.64317      7.66755      3.92384        -0.000555      0.000355     -0.000194
      3.41715      6.91069      3.89650        -0.000504      0.000258      0.000726
      1.50523      0.33732      5.68073        -0.000144     -0.000068      0.000344
      4.27365      4.44300      5.64480        -0.000207     -0.000646     -0.000662
      2.45521      7.86499      6.37369         0.000123     -0.000028      0.000466
      5.19066      6.68781      6.38275        -0.000125     -0.000363     -0.000281
      4.18930      2.24453      3.70158        -0.001785      0.000203      0.001030
      2.02154      6.89401      1.38384        -0.001001      0.001365     -0.000179
      2.41567      5.22600      7.31876        -0.000072     -0.000089     -0.000139
      3.90570      5.07773     10.51322         0.000450      0.001022      0.000108
      0.60219      4.74828      2.61639         0.006442     -0.001534     -0.002665
      5.54974      0.08780      2.35123        -0.000555      0.000523     -0.000511
      1.12364      4.60826     10.25660         0.001824      0.001552     -0.002084
      3.84670      0.20857     10.26638         0.000725     -0.000301     -0.000823
      3.34542      6.20773      5.76318        -0.000392      0.000567     -0.000025
      0.59214      8.35205      5.77476         0.000110      0.000924     -0.000217
      6.08415      1.32687      7.23413         0.000656      0.000283      0.000168
      3.36613      3.46359      7.20272         0.000448      0.000865      0.000429
      6.07785      4.81124      6.46283         0.000258      0.000376      0.001160
      3.35913      9.74485      6.48435         0.000316      0.000718      0.000041
      4.98200      3.54402      9.86887         0.000928      0.000350      0.000258
      2.24380      1.26992      9.87553         0.001048      0.000577      0.000187
      1.68201      6.23288      3.15115         0.000144     -0.000011      0.000462
      4.40845      8.49285      3.09399         0.000242      0.000174      0.000367
      4.02654      3.83064      2.45157        -0.006733      0.002900      0.000778
      1.52662      1.48088      3.05099         0.003188     -0.003879     -0.002552
      2.29574      6.31474      9.98335         0.000065      0.002402      0.002276
      5.05136      8.28135     10.00720        -0.000923      0.001353     -0.000656
      5.34407      6.14830     12.84660        -0.000227     -0.004516      0.000662
      2.60485      8.47147     12.89993         0.000879     -0.004715      0.001367
      4.04279      1.20638      0.17373         0.002117     -0.001802     -0.001415
      1.30536      3.56872      0.07533        -0.000378     -0.004334      0.000531
 -----------------------------------------------------------------------------------
    total drift:                               -0.001115     -0.003077      0.001682
```

Strain 1 reversed is ε₁ = −1%.

```
point 1
DAV:  11    -0.490623222105E+03   -0.49595E-06   -0.23268E-06  2752   0.290E-02
   1 F= -.49062322E+03 E0= -.49062322E+03  d E =-.459599E-17
  in kB      12.83289     3.50074     1.52845     0.31353     0.08720    -0.23441
  largest force 156.5 meV/Å
point 2
DAV:  15    -0.490632315136E+03    0.96965E-06   -0.51598E-06  2864   0.262E-02
   1 F= -.49063232E+03 E0= -.49063232E+03  d E =-.121204E-29
  in kB       7.41783    -0.14113    -1.26617     0.59787     0.01108    -0.70563
  largest force 35.1 meV/Å
point 3
DAV:  14    -0.490629563237E+03    0.12321E-05   -0.10894E-05  3600   0.277E-02
   1 F= -.49062956E+03 E0= -.49062956E+03  d E =-.343740E-23
  in kB       7.00265    -0.87350    -2.17998     0.54563     0.10208    -0.26763
  largest force 92.0 meV/Å
point 4
DAV:  13    -0.490633538201E+03    0.24359E-05   -0.28965E-06  2816   0.258E-02
   1 F= -.49063354E+03 E0= -.49063354E+03  d E =-.120633E-17
  in kB       7.74789    -0.09552    -1.54471     0.59178    -0.00514    -0.46250
  largest force 8.9 meV/Å
point 5
DAV:  14    -0.490633599881E+03   -0.47599E-07   -0.83094E-07  2200   0.152E-02
   1 F= -.49063360E+03 E0= -.49063360E+03  d E =-.492647E-12
  in kB       7.67658    -0.16270    -1.57311     0.58992     0.00981    -0.51352
  largest force 8.0 meV/Å
point 6
DAV:  14    -0.490633656476E+03   -0.11290E-06   -0.11140E-06  2128   0.142E-02
   1 F= -.49063366E+03 E0= -.49063366E+03  d E =-.413563E-25
  in kB       7.66312    -0.17903    -1.55776     0.57329    -0.00467    -0.50568
  largest force 9.3 meV/Å
point 7
DAV:  15    -0.490618815861E+03   -0.98029E-07   -0.21919E-05  4072   0.366E-02
   1 F= -.49061882E+03 E0= -.49061882E+03  d E =-.131769E-24
  in kB       7.38362    -0.20359    -1.11318     0.35432    -0.20432    -0.53918
  largest force 113.5 meV/Å
point 8
DAV:  15    -0.490633328507E+03   -0.31121E-06   -0.59003E-06  2912   0.214E-02
   1 F= -.49063333E+03 E0= -.49063333E+03  d E =-.180508E-23
  in kB       7.77268    -0.11522    -1.44380     0.54954    -0.06301    -0.46798
  largest force 11.5 meV/Å
point 9
DAV:  14    -0.490633655424E+03   -0.15835E-05   -0.12536E-06  2296   0.344E-02
   1 F= -.49063366E+03 E0= -.49063366E+03  d E =-.462158E-23
  in kB       7.68086    -0.17914    -1.53831     0.55924    -0.01582    -0.48636
  largest force 6.9 meV/Å
point 10
DAV:  14    -0.490633665676E+03   -0.89698E-07   -0.82713E-07  2152   0.122E-02
   1 F= -.49063367E+03 E0= -.49063367E+03  d E =-.480504E-23
  in kB       7.62366    -0.21322    -1.59102     0.57017    -0.01001    -0.44886
  largest force 4.9 meV/Å
point 11
DAV:  14    -0.490633665975E+03   -0.73924E-08   -0.98902E-08  1984   0.460E-03
   1 F= -.49063367E+03 E0= -.49063367E+03  d E =-.161655E-22
  in kB       7.62184    -0.21439    -1.59007     0.57019    -0.00865    -0.44908
  largest force 4.0 meV/Å
```

The last point's cell, positions and forces are:

```
  volume of cell :      678.86
      direct lattice vectors                 reciprocal lattice vectors
     5.365113800 -0.000488000  0.002567600     0.186397272 -0.000662359 -0.016707501
     0.034619300  9.771911400 -0.001171100     0.000009456  0.102334054 -0.000309314
     1.160811400  0.039032400 12.949047800    -0.000036959  0.000009386  0.077229040

 POSITION                                       TOTAL-FORCE (eV/Angst)
 -----------------------------------------------------------------------------------
      4.20996      7.69027     11.86315        -0.000470     -0.001551     -0.001037
      1.52079      6.92056     11.83718        -0.000139      0.000394     -0.000619
      2.42037      2.24493      1.25922        -0.000132     -0.000782     -0.000997
      5.06525      2.68560      1.14957        -0.000030     -0.000219      0.000658
      1.47900      2.97305      6.61034         0.000060     -0.000721      0.000388
      4.15537      1.79710      6.66023        -0.000183      0.000227     -0.000215
      4.93559      4.31592      8.03204         0.000837     -0.001151      0.000022
      2.23590      0.46578      8.05355         0.000469      0.000574     -0.000484
      1.64699      5.39999      4.94075         0.000041      0.000060     -0.000212
      4.32560      9.19255      4.95011         0.000823      0.000375     -0.000326
      3.20230      2.79866      9.08172        -0.000030     -0.000502     -0.000188
      5.89256      2.01455      9.09105        -0.000195      0.000800     -0.000710
      4.69356      2.77226     11.63937         0.000306     -0.000141      0.000361
      2.02531      2.01228     11.66427         0.000769     -0.000360      0.000890
      4.63956      7.49930      1.42144        -0.000579     -0.000215      0.000919
      2.69982      9.51491      2.67933         0.001635      0.002428     -0.002675
      1.21089      9.49765     10.54666         0.000055     -0.000128     -0.000828
      5.07287      9.30691      7.33848         0.000046     -0.000273      0.000117
      0.64285      7.67811      3.90747        -0.000851     -0.000867      0.000154
      3.36481      6.90527      3.89162        -0.000471      0.001125      0.000693
      1.48235      0.34880      5.68197         0.000134     -0.000019      0.000296
      4.19282      4.42989      5.64389        -0.000502     -0.000222     -0.000450
      2.42011      7.86452      6.37106         0.000236      0.000000      0.000526
      5.10069      6.68798      6.38042         0.000181     -0.000611     -0.000475
      4.05403      2.24567      3.71007        -0.000255      0.000313      0.000823
      1.98059      6.89760      1.37078        -0.000777      0.000782      0.000193
      2.37403      5.23729      7.31816        -0.000746     -0.000421      0.000279
      3.88785      5.10697     10.52988         0.000339      0.000781     -0.000641
      0.58122      4.74221      2.59143        -0.000659     -0.001734     -0.002035
      5.38473      0.11059      2.31984         0.001404     -0.001834      0.000300
      1.16512      4.57576     10.25824         0.000105     -0.000026     -0.000377
      3.83559      0.23919     10.27305        -0.000096     -0.000245     -0.000565
      3.28290      6.20273      5.75200        -0.000297     -0.000087      0.000038
      0.58685      8.35405      5.75737        -0.000023      0.000045      0.000019
      5.97485      1.31925      7.24835         0.000014      0.000249     -0.000178
      3.30854      3.46670      7.21448        -0.000180      0.000003     -0.000005
      0.59944      4.81131      6.46080         0.000017     -0.000251      0.000464
      3.30179      9.74336      6.48452        -0.000194      0.000080     -0.000084
      4.90515      3.54414      9.88209        -0.000116     -0.000244     -0.000218
      2.22250      1.26624      9.88950        -0.000152     -0.000014      0.000082
      1.64720      6.22276      3.13345        -0.000378     -0.000325      0.000217
      4.30009      8.49442      3.08160         0.000004     -0.000146     -0.000035
      3.89294      3.82543      2.44418         0.001231     -0.002670      0.000243
      1.44663      1.50168      3.06592         0.000803      0.002189     -0.001330
      2.26764      6.32308      9.97900        -0.001030     -0.000480     -0.001681
      4.96772      8.27058     10.00380        -0.001123      0.001301      0.000922
      5.20243      6.13262     12.84617         0.000536      0.000743      0.003300
      2.51688      8.48612     12.89538         0.000452      0.001678      0.001613
      3.94746      1.19135      0.18019        -0.000718      0.000631      0.002230
      1.26251      3.58123      0.06826        -0.000171      0.001462      0.000617
 -----------------------------------------------------------------------------------
    total drift:                                0.002534     -0.003219      0.000971
```

Strain 2 is ε₂ = 1%.

```
point 1
DAV:  12    -0.490620088279E+03   -0.21767E-05   -0.13727E-06  2560   0.228E-02
   1 F= -.49062009E+03 E0= -.49062009E+03  d E =-.821496E-14
  in kB     -10.38101   -18.65449    -9.56021     0.03603    -0.08176     0.00874
  largest force 230.2 meV/Å
point 2
DAV:  11    -0.490633836642E+03   -0.15281E-05   -0.65687E-06  2824   0.253E-02
   1 F= -.49063384E+03 E0= -.49063384E+03  d E =-.514540E-22
  in kB      -6.95006   -12.46252    -6.78320    -0.39719     0.08568    -0.12429
  largest force 22.4 meV/Å
point 3
DAV:  14    -0.490632841624E+03    0.37082E-06   -0.51210E-06  2920   0.255E-02
   1 F= -.49063284E+03 E0= -.49063284E+03  d E =-.323419E-15
  in kB      -6.21568   -11.29498    -5.79929    -0.48885     0.11484    -0.23274
  largest force 32.3 meV/Å
point 4
DAV:  12    -0.490634033427E+03   -0.18241E-05   -0.23910E-06  2872   0.260E-02
   1 F= -.49063403E+03 E0= -.49063403E+03  d E =-.141271E-29
  in kB      -6.61492   -12.05250    -6.41243    -0.39750     0.06942    -0.16868
  largest force 13.6 meV/Å
point 5
DAV:  14    -0.490633961322E+03   -0.24185E-06   -0.11617E-06  2248   0.184E-02
   1 F= -.49063396E+03 E0= -.49063396E+03  d E =-.323076E-25
  in kB      -6.64828   -12.07714    -6.21770    -0.40583     0.10164    -0.18681
  largest force 10.1 meV/Å
point 6
DAV:  14    -0.490634080226E+03   -0.47439E-07   -0.59358E-07  2176   0.107E-02
   1 F= -.49063408E+03 E0= -.49063408E+03  d E =-.499295E-25
  in kB      -6.70790   -12.22324    -6.37031    -0.41022     0.09125    -0.19588
  largest force 6.1 meV/Å
point 7
DAV:  15    -0.490626399289E+03    0.24290E-05   -0.18035E-05  4248   0.432E-02
   1 F= -.49062640E+03 E0= -.49062640E+03  d E =-.448255E-29
  in kB      -6.83220   -12.99494    -7.59821    -0.41732     0.04503    -0.11724
  largest force 50.7 meV/Å
point 8
DAV:  16    -0.490634023201E+03   -0.44052E-06   -0.18429E-06  2368   0.281E-02
   1 F= -.49063402E+03 E0= -.49063402E+03  d E =-.354643E-25
  in kB      -6.71954   -12.29981    -6.56268    -0.34785     0.06480    -0.19787
  largest force 8.2 meV/Å
point 9
DAV:  14    -0.490634099286E+03   -0.24113E-07   -0.67287E-07  2176   0.132E-02
   1 F= -.49063410E+03 E0= -.49063410E+03  d E =-.111104E-24
  in kB      -6.80848   -12.32479    -6.53449    -0.35867     0.07763    -0.16909
  largest force 8.4 meV/Å
point 10
DAV:  14    -0.490634108111E+03   -0.86598E-07   -0.91372E-07  2056   0.126E-02
   1 F= -.49063411E+03 E0= -.49063411E+03  d E =-.277167E-24
  in kB      -6.79905   -12.34890    -6.57383    -0.35013     0.08261    -0.18990
  largest force 5.3 meV/Å
point 11
DAV:  14    -0.490632228068E+03    0.98808E-08   -0.15088E-06  2368   0.279E-02
   1 F= -.49063223E+03 E0= -.49063223E+03  d E =-.424735E-22
  in kB      -6.58682   -12.34367    -6.53359    -0.39879     0.03539    -0.33634
  largest force 28.5 meV/Å
point 12
DAV:  18    -0.490633542518E+03    0.66939E-09   -0.44991E-06  2520   0.234E-02
   1 F= -.49063354E+03 E0= -.49063354E+03  d E =-.209269E-23
  in kB      -6.82763   -12.44424    -6.64598    -0.42960     0.04723    -0.23950
  largest force 128.9 meV/Å
point 13
DAV:  14    -0.490634087764E+03   -0.92441E-07   -0.10263E-06  2176   0.125E-02
   1 F= -.49063409E+03 E0= -.49063409E+03  d E =-.142105E-23
  in kB      -6.78330   -12.34827    -6.56313    -0.36867     0.06535    -0.19387
  largest force 6.0 meV/Å
point 14
DAV:  14    -0.490633995125E+03   -0.19131E-06   -0.21873E-06  2232   0.194E-02
   1 F= -.49063400E+03 E0= -.49063400E+03  d E =-.416668E-23
  in kB      -6.67239   -12.27098    -6.45681    -0.40543     0.03908    -0.19495
  largest force 10.5 meV/Å
point 15
DAV:  14    -0.490634056221E+03   -0.67397E-07   -0.81904E-07  2032   0.150E-02
   1 F= -.49063406E+03 E0= -.49063406E+03  d E =-.312412E-23
  in kB      -6.79034   -12.36688    -6.54481    -0.38539     0.04877    -0.17082
  largest force 10.3 meV/Å
point 16
DAV:  14    -0.490634079763E+03   -0.43628E-06   -0.90757E-07  2176   0.141E-02
   1 F= -.49063408E+03 E0= -.49063408E+03  d E =-.113626E-23
  in kB      -6.69846   -12.21996    -6.43210    -0.35775     0.10593    -0.14977
  largest force 14.4 meV/Å
point 17
DAV:  14    -0.490633811628E+03   -0.71072E-07   -0.91117E-07  2176   0.164E-02
   1 F= -.49063381E+03 E0= -.49063381E+03  d E =-.363879E-24
  in kB      -6.90954   -12.36177    -6.58989    -0.34598     0.10050    -0.13867
  largest force 19.2 meV/Å
point 18
DAV:  14    -0.490634052325E+03   -0.66211E-07   -0.97820E-07  2176   0.131E-02
   1 F= -.49063405E+03 E0= -.49063405E+03  d E =-.899430E-24
  in kB      -6.85173   -12.35680    -6.54910    -0.34442     0.08920    -0.16730
  largest force 11.1 meV/Å
point 19
DAV:  14    -0.490634108312E+03   -0.37973E-07   -0.58700E-07  2176   0.131E-02
   1 F= -.49063411E+03 E0= -.49063411E+03  d E =-.211594E-23
  in kB      -6.77492   -12.32462    -6.55212    -0.35178     0.08120    -0.18872
  largest force 4.4 meV/Å
point 20
DAV:  14    -0.490634108591E+03   -0.10579E-07   -0.76472E-08  1984   0.500E-03
   1 F= -.49063411E+03 E0= -.49063411E+03  d E =-.226120E-23
  in kB      -6.79876   -12.34650    -6.57399    -0.35243     0.08138    -0.18936
  largest force 2.9 meV/Å
```

The last point's cell, positions and forces are:

```
  volume of cell :      692.57
      direct lattice vectors                 reciprocal lattice vectors
     5.419306900 -0.000492900  0.002567600     0.184533298 -0.000655801 -0.016707501
     0.034969000  9.869630500 -0.001171100     0.000009362  0.101320846 -0.000309314
     1.172536800  0.039422700 12.949047800    -0.000036589  0.000009293  0.077229040

 POSITION                                       TOTAL-FORCE (eV/Angst)
 -----------------------------------------------------------------------------------
      4.27692      7.77018     11.87321         0.002187      0.001798      0.000467
      1.56024      6.98774     11.84609         0.000919     -0.000916      0.000285
      2.44867      2.24315      1.24424        -0.000378     -0.000458     -0.000326
      5.12258      2.72110      1.13951        -0.000327      0.000109     -0.000706
      1.48916      3.00467      6.60163        -0.000041      0.000178     -0.000480
      4.19100      1.81506      6.65425         0.000017     -0.000023      0.000115
      4.97507      4.34008      8.01920        -0.000016      0.000040      0.000173
      2.24596      0.49145      8.04100         0.000107     -0.000061      0.000615
      1.66199      5.47169      4.95191        -0.000143     -0.000108     -0.000258
      4.36414      9.26591      4.96268        -0.000096      0.001293     -0.000716
      3.23608      2.81578      9.07258         0.000076      0.001195      0.000561
      5.95355      2.04807      9.08119         0.000165     -0.000461      0.000563
      4.74428      2.79281     11.62744        -0.001512      0.000705     -0.000020
      2.04975      2.04036     11.65199        -0.001138      0.000459     -0.000322
      4.68936      7.57770      1.43085         0.000987     -0.000726     -0.000132
      2.75985      9.60822      2.67436         0.000275     -0.000462     -0.001198
      1.18982      9.61797     10.53414         0.000462     -0.000337      0.000687
      5.11543      9.42123      7.33878        -0.000339     -0.000580      0.000386
      0.63829      7.74892      3.92230         0.000148      0.000617     -0.000171
      3.38455      6.97973      3.89646        -0.000027     -0.000134      0.000124
      1.49019      0.33464      5.68294        -0.000286      0.000464     -0.000439
      4.23003      4.49496      5.64420        -0.000415     -0.000554     -0.000168
      2.43433      7.94307      6.37808        -0.000176      0.001044      0.000130
      5.14267      6.75590      6.38627        -0.000418     -0.000104      0.001115
      4.14838      2.28485      3.70943        -0.000967     -0.000717      0.000150
      1.99983      6.96620      1.38289         0.001654     -0.000748     -0.000356
      2.39110      5.27049      7.31630        -0.000180      0.000561      0.000197
      3.89363      5.13411     10.51650         0.000487      0.000498      0.000318
      0.58785      4.80439      2.60428        -0.000181     -0.000444      0.000602
      5.46735      0.09544      2.34439        -0.000988      0.000665     -0.001287
      1.13857      4.64063     10.25972         0.000416      0.000015     -0.000705
      3.83500      0.22233     10.27245        -0.000221      0.000097      0.000173
      3.30917      6.27210      5.76443         0.000075     -0.000031      0.000057
      0.58442      8.43437      5.77608        -0.000290     -0.000278      0.000256
      6.02707      1.34210      7.23395        -0.000063     -0.000053      0.000126
      3.33541      3.49522      7.20062        -0.000060     -0.000063     -0.000088
      6.01849      4.85901      6.46247        -0.000047      0.000025     -0.000727
      3.32729      9.84328      6.48488        -0.000007     -0.000041     -0.000117
      4.94371      3.57832      9.87239         0.000021      0.000140      0.000342
      2.23346      1.28192      9.87941        -0.000112     -0.000081     -0.000000
      1.65355      6.29668      3.14658         0.000018      0.000029     -0.000151
      4.35373      8.57513      3.09024        -0.000071     -0.000019     -0.000070
      3.96765      3.86278      2.45054         0.001073     -0.001042     -0.000185
      1.49404      1.48812      3.05226         0.000503     -0.000073      0.000341
      2.28175      6.36537      9.98220         0.001079      0.000401      0.002429
      5.01023      8.37410     10.00800         0.000532     -0.001177      0.001233
      5.28286      6.21442     12.84975        -0.001614      0.001643     -0.001757
      2.56912      8.54918     12.89844        -0.000564     -0.000857     -0.000662
      4.00227      1.22312      0.17240        -0.000609     -0.000524     -0.000367
      1.29269      3.59367      0.07009         0.000085     -0.000905     -0.000034
 -----------------------------------------------------------------------------------
    total drift:                                0.001769      0.002301      0.000012
```

Strain 2 reversed is ε₂ = −1%.

```
point 1
DAV:  14    -0.490624552408E+03    0.21259E-05   -0.10218E-06  2560   0.158E-02
   1 F= -.49062455E+03 E0= -.49062455E+03  d E =-.562961E-11
  in kB       3.34804    12.32404     2.42045     0.10389    -0.03824    -0.10982
  largest force 241.6 meV/Å
point 2
DAV:  11    -0.490637903424E+03    0.14133E-06   -0.47396E-06  2760   0.257E-02
   1 F= -.49063790E+03 E0= -.49063790E+03  d E =-.183413E-23
  in kB      -0.26073     5.75600    -0.31966     0.43791    -0.16690     0.15373
  largest force 21.0 meV/Å
point 3
DAV:  10    -0.490637947329E+03    0.10824E-06   -0.10322E-05  3464   0.298E-02
   1 F= -.49063795E+03 E0= -.49063795E+03  d E =-.398615E-14
  in kB      -0.26904     5.64738    -0.28219     0.45365    -0.14921     0.23869
  largest force 9.4 meV/Å
point 4
DAV:  12    -0.490637370944E+03   -0.12433E-05   -0.65842E-06  2984   0.212E-02
   1 F= -.49063737E+03 E0= -.49063737E+03  d E =-.260947E-11
  in kB      -0.46950     5.49232    -0.64883     0.46850    -0.15331     0.30842
  largest force 17.1 meV/Å
point 5
DAV:  14    -0.490638045859E+03   -0.98179E-06   -0.93054E-07  2176   0.182E-02
   1 F= -.49063805E+03 E0= -.49063805E+03  d E =-.290446E-26
  in kB      -0.40921     5.60998    -0.54142     0.46257    -0.16060     0.18944
  largest force 8.4 meV/Å
point 6
DAV:  14    -0.490637360035E+03    0.11609E-05   -0.20235E-06  2440   0.459E-02
   1 F= -.49063736E+03 E0= -.49063736E+03  d E =-.942303E-27
  in kB       0.14703     6.39011    -0.38436     0.41905    -0.19500    -0.03963
  largest force 27.7 meV/Å
point 7
DAV:  17    -0.490638134157E+03    0.11650E-05   -0.58066E-06  2760   0.226E-02
   1 F= -.49063813E+03 E0= -.49063813E+03  d E =-.520754E-26
  in kB      -0.18926     5.82678    -0.41868     0.43703    -0.17534     0.18311
  largest force 7.7 meV/Å
point 8
DAV:  14    -0.490638172226E+03   -0.46515E-07   -0.44624E-07  2056   0.889E-03
   1 F= -.49063817E+03 E0= -.49063817E+03  d E =-.169277E-25
  in kB      -0.21870     5.84461    -0.53315     0.42962    -0.17355     0.16168
  largest force 6.6 meV/Å
point 9
DAV:  14    -0.490638203570E+03   -0.53398E-07   -0.53304E-07  2128   0.110E-02
   1 F= -.49063820E+03 E0= -.49063820E+03  d E =-.245662E-25
  in kB      -0.26606     5.81853    -0.48385     0.43449    -0.18802     0.11666
  largest force 6.6 meV/Å
point 10
DAV:  14    -0.490638187779E+03   -0.91342E-07   -0.84499E-07  2104   0.992E-03
   1 F= -.49063819E+03 E0= -.49063819E+03  d E =-.144943E-25
  in kB      -0.27828     5.73975    -0.50076     0.42946    -0.17403     0.16371
  largest force 7.2 meV/Å
point 11
DAV:  14    -0.490638185188E+03    0.26816E-06   -0.10074E-06  2080   0.216E-02
   1 F= -.49063819E+03 E0= -.49063819E+03  d E =-.252507E-25
  in kB      -0.39535     5.65674    -0.63308     0.43393    -0.19208     0.15953
  largest force 5.1 meV/Å
point 12
DAV:  14    -0.490638179545E+03   -0.17302E-07   -0.10382E-07  1984   0.622E-03
   1 F= -.49063818E+03 E0= -.49063818E+03  d E =-.270878E-25
  in kB      -0.30280     5.74880    -0.54037     0.43206    -0.19143     0.16291
  largest force 7.8 meV/Å
```

The last point's cell, positions and forces are:

```
  volume of cell :      678.86
      direct lattice vectors                 reciprocal lattice vectors
     5.419306900 -0.000483100  0.002567600     0.184533298 -0.000669049 -0.016707501
     0.034969000  9.674192300 -0.001171100     0.000009361  0.103367731 -0.000309314
     1.172536800  0.038642100 12.949047800    -0.000036589  0.000009481  0.077229040

 POSITION                                       TOTAL-FORCE (eV/Angst)
 -----------------------------------------------------------------------------------
      4.24326      7.60567     11.86178         0.000378      0.000985      0.000763
      1.52779      6.86201     11.84057        -0.000158      0.000104     -0.000465
      2.45727      2.23670      1.25801         0.000503      0.000375     -0.000143
      5.12397      2.65466      1.14723        -0.000307     -0.000903      0.000184
      1.50001      2.94289      6.61564         0.000116     -0.000319      0.000755
      4.20331      1.77955      6.66449         0.000012     -0.000078      0.001079
      4.97955      4.27720      8.02867         0.000440      0.000399      0.000073
      2.25220      0.45772      8.04857        -0.000032     -0.000200     -0.000304
      1.67067      5.33880      4.94636         0.000887      0.000057     -0.000366
      4.37363      9.10167      4.95618         0.000192      0.000497     -0.000300
      3.23468      2.77176      9.08197        -0.000300     -0.000511     -0.000533
      5.95240      1.99551      9.08984        -0.000512     -0.000188      0.000485
      4.75291      2.73753     11.63699         0.000335      0.000989     -0.000514
      2.05755      1.99608     11.66409         0.000023      0.000816     -0.000519
      4.68061      7.42206      1.42161        -0.000241     -0.001495      0.000716
      2.74718      9.42377      2.67842        -0.000202      0.001085     -0.000041
      1.19530      9.41383     10.54621        -0.000385     -0.000123     -0.000222
      5.12344      9.20695      7.33954         0.000190     -0.000541      0.000441
      0.64497      7.59546      3.90887        -0.000292      0.000139     -0.001081
      3.39508      6.83757      3.89175        -0.000349      0.001171      0.000878
      1.49825      0.35105      5.68038         0.000490      0.000618      0.000591
      4.23748      4.37782      5.64481        -0.000720     -0.000057     -0.000380
      2.43844      7.78518      6.36669         0.000433      0.000322     -0.000830
      5.14640      6.62036      6.37657         0.000469      0.000352     -0.001126
      4.07932      2.20371      3.70185         0.002796      0.000067      0.001183
      1.99916      6.82899      1.37196        -0.000507     -0.001371     -0.000051
      2.39752      5.19264      7.32057        -0.000708      0.000351     -0.000633
      3.90155      5.04832     10.52866        -0.000756      0.000705     -0.000318
      0.60330      4.68485      2.59276         0.001363     -0.002600      0.007190
      5.46876      0.10049      2.32704        -0.001134     -0.000331     -0.001568
      1.15345      4.54444     10.25154        -0.000133      0.000791      0.000812
      3.84999      0.22545     10.26437         0.000047     -0.000511      0.000099
      3.31818      6.13778      5.75038        -0.000041      0.000114      0.000298
      0.59375      8.27180      5.75610         0.000055      0.000196     -0.000148
      6.03230      1.30361      7.24946         0.000079     -0.000305      0.000249
      3.33962      3.43507      7.21752        -0.000054     -0.000010      0.000159
      0.60478      4.76362      6.46285        -0.000125     -0.000546     -0.005082
      3.33352      9.64512      6.48468         0.000041      0.000136     -0.000188
      4.94620      3.50959      9.87893        -0.000027     -0.000098      0.000108
      2.23505      1.25481      9.88627         0.000024      0.000007      0.000045
      1.67493      6.15950      3.13771        -0.000229      0.000272     -0.000720
      4.35373      8.41275      3.08544        -0.000076      0.000424     -0.000121
      3.95074      3.79261      2.44347         0.000024     -0.001945     -0.001802
      1.48022      1.49478      3.06478         0.000180     -0.000548      0.000628
      2.28581      6.27426      9.98203        -0.000734      0.000310     -0.000110
      5.01239      8.17751     10.00305        -0.000025      0.000321      0.000256
      5.26087      6.06632     12.84325        -0.000061     -0.000345     -0.000668
      2.55038      8.40931     12.89636        -0.000259      0.000054      0.001004
      3.98780      1.17376      0.18221        -0.000221      0.000277     -0.000406
      1.27352      3.55718      0.07492        -0.000490      0.001092      0.000643
 -----------------------------------------------------------------------------------
    total drift:                                0.000546     -0.001995     -0.000227
```

Strain 3 is ε₃ = 1%.

```
point 1
DAV:  14    -0.490617219825E+03   -0.12586E-06   -0.15517E-06  2560   0.168E-02
   1 F= -.49061722E+03 E0= -.49061722E+03  d E =-.510086E-22
  in kB      -8.68577    -9.45010   -19.96023     0.01788     0.15254     0.83290
  largest force 216.3 meV/Å
point 2
DAV:  15    -0.490634475198E+03   -0.37561E-06   -0.11084E-05  3200   0.321E-02
   1 F= -.49063448E+03 E0= -.49063448E+03  d E =-.231092E-16
  in kB      -5.89403    -6.78976   -11.61723    -0.44900     0.20604     0.24428
  largest force 35.2 meV/Å
point 3
DAV:  14    -0.490632734883E+03   -0.11999E-05   -0.11854E-05  3264   0.300E-02
   1 F= -.49063273E+03 E0= -.49063273E+03  d E =-.193861E-11
  in kB      -5.23676    -6.20016   -11.53053    -0.39045     0.02783     0.11273
  largest force 60.7 meV/Å
point 4
DAV:  12    -0.490635221880E+03    0.21565E-05   -0.97671E-06  3704   0.400E-02
   1 F= -.49063522E+03 E0= -.49063522E+03  d E =-.113408E-10
  in kB      -5.47662    -6.40437   -11.97462    -0.43926     0.13420     0.24772
  largest force 19.5 meV/Å
point 5
DAV:  21    -0.490635330696E+03   -0.19296E-06   -0.23840E-06  2304   0.210E-02
   1 F= -.49063533E+03 E0= -.49063533E+03  d E =-.695132E-31
  in kB      -5.66118    -6.48244   -11.95522    -0.44848     0.11737     0.15153
  largest force 28.0 meV/Å
point 6
DAV:  14    -0.490634195768E+03    0.12442E-05   -0.93682E-06  3688   0.398E-02
   1 F= -.49063420E+03 E0= -.49063420E+03  d E =-.398007E-30
  in kB      -5.81240    -6.55131   -11.72844    -0.43926     0.14693     0.09551
  largest force 82.7 meV/Å
point 7
DAV:  14    -0.490635362788E+03    0.21260E-06   -0.18292E-06  2312   0.229E-02
   1 F= -.49063536E+03 E0= -.49063536E+03  d E =-.482983E-30
  in kB      -5.56922    -6.45534   -11.60032    -0.49708     0.12551     0.18469
  largest force 12.8 meV/Å
point 8
DAV:  14    -0.490635311521E+03   -0.54148E-07   -0.96985E-07  2176   0.134E-02
   1 F= -.49063531E+03 E0= -.49063531E+03  d E =-.593851E-29
  in kB      -5.53486    -6.35785   -11.63282    -0.50545     0.09799     0.19373
  largest force 6.1 meV/Å
point 9
DAV:  15    -0.490633408804E+03   -0.17930E-05   -0.28074E-06  2520   0.225E-02
   1 F= -.49063341E+03 E0= -.49063341E+03  d E =-.165130E-26
  in kB      -5.17763    -5.91342   -11.54983    -0.55760     0.02652     0.24578
  largest force 38.2 meV/Å
point 10
DAV:  14    -0.490635281222E+03   -0.15561E-05   -0.78198E-06  3104   0.123E-01
   1 F= -.49063528E+03 E0= -.49063528E+03  d E =-.762064E-28
  in kB      -5.59382    -6.49622   -11.80708    -0.50776     0.10830     0.20157
  largest force 10.2 meV/Å
point 11
DAV:  14    -0.490635250943E+03   -0.82888E-07   -0.92458E-07  2104   0.158E-02
   1 F= -.49063525E+03 E0= -.49063525E+03  d E =-.169074E-27
  in kB      -5.47063    -6.38611   -11.71343    -0.53181     0.09387     0.25077
  largest force 9.5 meV/Å
point 12
DAV:  14    -0.490634941477E+03    0.19209E-07   -0.20037E-06  2224   0.196E-02
   1 F= -.49063494E+03 E0= -.49063494E+03  d E =-.190171E-27
  in kB      -5.40911    -6.33847   -11.68588    -0.55363     0.09728     0.35653
  largest force 12.6 meV/Å
point 13
DAV:  14    -0.490635295041E+03   -0.15784E-06   -0.14012E-06  2176   0.200E-02
   1 F= -.49063530E+03 E0= -.49063530E+03  d E =-.632659E-27
  in kB      -5.42182    -6.35480   -11.65768    -0.53220     0.10547     0.27600
  largest force 6.8 meV/Å
point 14
DAV:  14    -0.490635315547E+03   -0.72410E-07   -0.56078E-07  2176   0.925E-03
   1 F= -.49063532E+03 E0= -.49063532E+03  d E =-.475481E-27
  in kB      -5.48226    -6.45119   -11.66043    -0.53908     0.08921     0.28685
  largest force 13.4 meV/Å
point 15
DAV:  14    -0.490635264287E+03   -0.36937E-06   -0.12114E-06  2176   0.319E-02
   1 F= -.49063526E+03 E0= -.49063526E+03  d E =-.479376E-27
  in kB      -5.42987    -6.41038   -11.57195    -0.52932     0.10301     0.26308
  largest force 19.5 meV/Å
point 16
DAV:  14    -0.490635114051E+03   -0.16297E-06   -0.11570E-06  2176   0.169E-02
   1 F= -.49063511E+03 E0= -.49063511E+03  d E =-.717301E-27
  in kB      -5.46988    -6.45305   -11.61433    -0.48480     0.12709     0.14744
  largest force 25.1 meV/Å
point 17
DAV:  14    -0.490635411140E+03   -0.59976E-07   -0.82243E-07  2176   0.160E-02
   1 F= -.49063541E+03 E0= -.49063541E+03  d E =-.287044E-26
  in kB      -5.49178    -6.41672   -11.64287    -0.49120     0.11140     0.20629
  largest force 7.6 meV/Å
point 18
DAV:  14    -0.490635391671E+03    0.18372E-07   -0.59889E-07  2176   0.100E-02
   1 F= -.49063539E+03 E0= -.49063539E+03  d E =-.128132E-25
  in kB      -5.52552    -6.42626   -11.68824    -0.47838     0.13958     0.13744
  largest force 17.3 meV/Å
point 19
DAV:  17    -0.490635310577E+03   -0.10168E-05   -0.71882E-06  2584   0.198E-02
   1 F= -.49063531E+03 E0= -.49063531E+03  d E =-.657262E-25
  in kB      -5.54253    -6.36642   -11.64245    -0.50740     0.09699     0.19520
  largest force 8.6 meV/Å
point 20
DAV:  14    -0.490635311486E+03   -0.10696E-07   -0.90866E-08  1984   0.516E-03
   1 F= -.49063531E+03 E0= -.49063531E+03  d E =-.114277E-24
  in kB      -5.55628    -6.37972   -11.65611    -0.50523     0.09621     0.19431
  largest force 7.4 meV/Å
```

The last point's cell, positions and forces are:

```
  volume of cell :      692.57
      direct lattice vectors                 reciprocal lattice vectors
     5.419306900 -0.000488000  0.002593300     0.184533298 -0.000662359 -0.016542080
     0.034969000  9.771911400 -0.001182800     0.000009362  0.102334054 -0.000306251
     1.172536800  0.039032400 13.078538300    -0.000036590  0.000009386  0.076464396

 POSITION                                       TOTAL-FORCE (eV/Angst)
 -----------------------------------------------------------------------------------
      4.28491      7.70678     12.00942        -0.000318     -0.000388     -0.002658
      1.56980      6.90718     11.98492        -0.000355      0.001272     -0.002573
      2.44111      2.20377      1.23808         0.000725      0.001316      0.001031
      5.11365      2.70818      1.11887         0.000209      0.000004     -0.000399
      1.49113      2.97734      6.69087        -0.000240     -0.000430      0.000697
      4.19252      1.80094      6.73358        -0.000255     -0.000063      0.001026
      4.97796      4.31219      8.10885        -0.001153     -0.001395     -0.000901
      2.24922      0.47582      8.12346        -0.000272     -0.000761      0.001015
      1.66031      5.40493      5.00129         0.000409      0.000908      0.000588
      4.36361      9.18598      5.00991         0.000016      0.001752     -0.000577
      3.22300      2.79785      9.16170         0.000659      0.000230      0.000259
      5.93904      2.01678      9.16911         0.000355     -0.000539     -0.000025
      4.72165      2.75257     11.72986         0.001419      0.000045     -0.000853
      2.02984      2.02666     11.75104         0.002405     -0.000834      0.000155
      4.69673      7.49282      1.45661        -0.001134     -0.000296     -0.000271
      2.77203      9.50042      2.69837        -0.000050     -0.000509     -0.000793
      1.18324      9.50896     10.63083        -0.001044      0.001246      0.003205
      5.11476      9.31086      7.40058         0.000052     -0.000669      0.000845
      0.64899      7.67737      3.96416        -0.000573      0.000300     -0.000920
      3.39706      6.89996      3.93887        -0.000716      0.002689      0.000474
      1.49046      0.35194      5.75135        -0.000024      0.000097     -0.000169
      4.22963      4.43406      5.72128        -0.000601     -0.001176     -0.000116
      2.43348      7.86695      6.42264        -0.000090      0.000611     -0.000524
      5.14126      6.69122      6.43386         0.000151      0.000115     -0.001552
      4.19060      2.26668      3.71069         0.002203     -0.003692      0.002117
      2.00605      6.90021      1.41128        -0.001665     -0.001630     -0.001738
      2.38990      5.24194      7.38190        -0.000459     -0.000097      0.000365
      3.88645      5.09329     10.61920         0.000026     -0.000524      0.000884
      0.58739      4.75246      2.63395         0.002257     -0.002844      0.006419
      5.48303      0.09568      2.36670        -0.000793     -0.000429     -0.000611
      1.12874      4.57789     10.38021         0.000003      0.001027     -0.004030
      3.82534      0.23578     10.38615         0.000025     -0.001064     -0.004556
      3.30857      6.20377      5.81091         0.000222     -0.000304      0.000593
      0.58450      8.35921      5.82062        -0.000026      0.000557     -0.000871
      6.02701      1.32207      7.31815        -0.000348      0.000324      0.000538
      3.33520      3.47208      7.29086        -0.000338      0.000927      0.000277
      6.01831      4.81496      6.53309        -0.000527     -0.000234     -0.002283
      3.32716      9.74522      6.54944         0.000137      0.000469      0.000670
      4.92936      3.53931      9.96977         0.001103      0.001127      0.000214
      2.21802      1.27008      9.97236         0.000540      0.000459     -0.000173
      1.66829      6.22952      3.18358         0.000250     -0.000240     -0.000137
      4.36943      8.48854      3.12758         0.000281      0.000344     -0.000003
      3.97933      3.83863      2.45338        -0.003386      0.001094     -0.000766
      1.51487      1.47683      3.07026         0.001538      0.000878     -0.001225
      2.25767      6.30711     10.10200         0.000123     -0.001338      0.001958
      4.98424      8.28550     10.12314        -0.000824      0.002168      0.002551
      5.28331      6.15002     12.98629        -0.000411      0.000073     -0.000732
      2.57039      8.46852     13.04123        -0.000099     -0.000944      0.001410
      4.00386      1.20306      0.16125         0.000462      0.000138      0.001467
      1.30011      3.55879      0.05703         0.000129      0.000229      0.000695
 -----------------------------------------------------------------------------------
    total drift:                               -0.004679     -0.003648     -0.000387
```

Strain 3 reversed is ε₃ = −1%.

```
point 1
DAV:  14    -0.490621511994E+03   -0.64989E-06   -0.17591E-06  2560   0.259E-02
   1 F= -.49062151E+03 E0= -.49062151E+03  d E =-.128263E-24
  in kB       1.52659     2.53550    13.57170     0.12100    -0.31199    -1.10456
  largest force 229.8 meV/Å
point 2
DAV:  11    -0.490638350253E+03    0.24353E-05   -0.27311E-06  2768   0.283E-02
   1 F= -.49063835E+03 E0= -.49063835E+03  d E =-.712499E-12
  in kB      -1.43988    -0.30353     4.92927     0.66712    -0.12750    -0.32239
  largest force 31.6 meV/Å
point 3
DAV:  21    -0.490638582464E+03   -0.10635E-05   -0.60639E-06  2704   0.207E-02
   1 F= -.49063858E+03 E0= -.49063858E+03  d E =-.756663E-29
  in kB      -1.83503    -0.48052     5.11244     0.58541    -0.27818    -0.32698
  largest force 17.5 meV/Å
point 4
DAV:  11    -0.490639202178E+03    0.81872E-06   -0.21001E-05  4744   0.363E-02
   1 F= -.49063920E+03 E0= -.49063920E+03  d E =-.582695E-29
  in kB      -1.37481    -0.24472     5.38813     0.47573    -0.24915    -0.18032
  largest force 13.2 meV/Å
point 5
DAV:  15    -0.490638283834E+03    0.36968E-06   -0.59010E-06  2728   0.334E-02
   1 F= -.49063828E+03 E0= -.49063828E+03  d E =-.187012E-31
  in kB      -1.29613    -0.24011     5.05198     0.57307    -0.16830    -0.23298
  largest force 20.5 meV/Å
point 6
DAV:  14    -0.490639354420E+03    0.12210E-06   -0.23676E-06  2384   0.259E-02
   1 F= -.49063935E+03 E0= -.49063935E+03  d E =-.283758E-29
  in kB      -1.48842    -0.31313     5.09955     0.55372    -0.22368    -0.22066
  largest force 6.1 meV/Å
point 7
DAV:  14    -0.490639018778E+03   -0.14037E-06   -0.13893E-06  2344   0.194E-02
   1 F= -.49063902E+03 E0= -.49063902E+03  d E =-.703839E-30
  in kB      -1.49209    -0.40960     4.81405     0.62282    -0.23751    -0.23302
  largest force 17.1 meV/Å
point 8
DAV:  14    -0.490639344254E+03   -0.14285E-06   -0.14378E-06  2176   0.236E-02
   1 F= -.49063934E+03 E0= -.49063934E+03  d E =-.547968E-29
  in kB      -1.52065    -0.35357     4.97948     0.56854    -0.24909    -0.22273
  largest force 16.6 meV/Å
point 9
DAV:  14    -0.490639345870E+03   -0.49840E-07   -0.46093E-07  2176   0.993E-03
   1 F= -.49063935E+03 E0= -.49063935E+03  d E =-.728618E-29
  in kB      -1.58453    -0.38781     4.95859     0.57215    -0.26821    -0.24188
  largest force 6.3 meV/Å
point 10
DAV:  14    -0.490639372535E+03   -0.15101E-06   -0.13418E-06  2176   0.163E-02
   1 F= -.49063937E+03 E0= -.49063937E+03  d E =-.105790E-28
  in kB      -1.56198    -0.38336     5.03046     0.57505    -0.22340    -0.24362
  largest force 11.2 meV/Å
point 11
DAV:  14    -0.490639381329E+03   -0.43998E-07   -0.66441E-07  2176   0.136E-02
   1 F= -.49063938E+03 E0= -.49063938E+03  d E =-.670957E-29
  in kB      -1.58643    -0.39478     4.98595     0.56368    -0.25663    -0.23365
  largest force 4.0 meV/Å
point 12
DAV:  14    -0.490639381535E+03   -0.14858E-07   -0.93119E-08  1984   0.477E-03
   1 F= -.49063938E+03 E0= -.49063938E+03  d E =-.771363E-29
  in kB      -1.60662    -0.41535     4.96518     0.56331    -0.25653    -0.23372
  largest force 2.6 meV/Å
```

The last point's cell, positions and forces are:

```
  volume of cell :      678.86
      direct lattice vectors                 reciprocal lattice vectors
     5.419306900 -0.000488000  0.002541900     0.184533298 -0.000662359 -0.016876264
     0.034969000  9.771911400 -0.001159400     0.000009362  0.102334054 -0.000312438
     1.172536800  0.039032400 12.819557300    -0.000036589  0.000009386  0.078009132

 POSITION                                       TOTAL-FORCE (eV/Angst)
 -----------------------------------------------------------------------------------
      4.23654      7.66965     11.72725         0.000846     -0.000235     -0.000013
      1.51965      6.94140     11.70478         0.000855      0.000151     -0.000441
      2.45835      2.27251      1.26125         0.000276      0.000234     -0.000330
      5.12725      2.67070      1.16421         0.001317     -0.001431      0.001655
      1.49828      2.97035      6.52662        -0.000646      0.000060     -0.001090
      4.20233      1.79354      6.58596        -0.000065      0.000014      0.000164
      4.97733      4.30482      7.93938        -0.000046     -0.000003     -0.000194
      2.24976      0.47410      7.96560        -0.000513     -0.000240      0.000256
      1.67426      5.40440      4.89588        -0.000351      0.000115     -0.000326
      4.37634      9.18151      4.90865        -0.000052      0.000447     -0.000117
      3.24632      2.78968      8.99322        -0.000021      0.000112     -0.000397
      5.96570      2.02626      9.00235        -0.000157      0.000153     -0.000623
      4.76710      2.77700     11.53380        -0.001116      0.000707      0.000601
      2.06853      2.00926     11.56394         0.000084      0.000689      0.000517
      4.67695      7.50806      1.39619         0.001250     -0.001881      0.000923
      2.73619      9.53264      2.65598         0.000390      0.000689     -0.000903
      1.20107      9.51909     10.44494        -0.000262     -0.001486     -0.001101
      5.12543      9.31736      7.27681        -0.000038      0.000021      0.000246
      0.63640      7.66705      3.86717         0.000097      0.000376      0.000229
      3.38499      6.91610      3.84902        -0.000308      0.000425      0.000474
      1.49895      0.33356      5.61193        -0.000035      0.000640     -0.000338
      4.23905      4.43842      5.56834        -0.000409      0.000133     -0.000848
      2.44202      7.86177      6.32098        -0.000236     -0.000310      0.001333
      5.15049      6.68403      6.32856        -0.000415     -0.000067     -0.000031
      4.04676      2.22524      3.70048        -0.001478     -0.000035     -0.000057
      1.99778      6.89704      1.34500         0.001122     -0.000020      0.000285
      2.39990      5.22130      7.25393        -0.000308     -0.000092      0.000269
      3.90834      5.09071     10.42405        -0.000612      0.001235     -0.000563
      0.60413      4.73972      2.55943         0.000631     -0.000347     -0.000920
      5.45350      0.10141      2.30608        -0.000153     -0.000041     -0.000479
      1.16133      4.60551     10.13657         0.000172      0.000397      0.000423
      3.85758      0.21116     10.15507         0.000050      0.001431      0.000682
      3.32046      6.20572      5.70395        -0.000107      0.000140      0.000386
      0.59531      8.34667      5.71171         0.000156      0.000154      0.000405
      6.03310      1.32358      7.16525         0.000153     -0.000116     -0.000040
      3.34039      3.45805      7.12749         0.000143      0.000000      0.000013
      0.60618      4.80731      6.39178         0.000183      0.000135      0.000517
      3.33472      9.74343      6.41931         0.000197      0.000096      0.000470
      4.95922      3.54827      9.78185         0.000592      0.000155      0.000193
      2.24937      1.26560      9.79345         0.000482     -0.000443      0.000333
      1.66187      6.22707      3.10062        -0.000002     -0.000642     -0.000148
      4.33860      8.49926      3.04812        -0.000212      0.000294      0.000094
      3.93863      3.81776      2.44113        -0.001943     -0.001291     -0.000272
      1.45790      1.50742      3.04638         0.001164      0.000040     -0.000165
      2.30726      6.33208      9.86501        -0.000828     -0.000702     -0.001653
      5.03546      8.26396      9.88862        -0.000572      0.001100      0.000114
      5.26059      6.13115     12.70892        -0.000140      0.000563      0.000740
      2.54967      8.49061     12.75484         0.000747      0.000694      0.000450
      3.98264      1.19422      0.19151         0.000213     -0.000511     -0.000892
      1.26321      3.59161      0.08552        -0.000097     -0.001508      0.000170
 -----------------------------------------------------------------------------------
    total drift:                               -0.002467      0.003788     -0.003170
```

Strain 4 is ε₄ = 1.5%.

```
point 1
DAV:  12    -0.490628821691E+03    0.14366E-05   -0.24703E-06  2632   0.264E-02
   1 F= -.49062882E+03 E0= -.49062882E+03  d E =-.216105E-11
  in kB      -3.88918    -3.45513    -3.19106     0.06944    -8.28572    -0.08199
  largest force 190.0 meV/Å
point 2
DAV:  13    -0.490639043952E+03    0.19140E-05   -0.52288E-06  3064   0.371E-02
   1 F= -.49063904E+03 E0= -.49063904E+03  d E =-.850390E-17
  in kB      -3.79263    -3.38487    -3.30709     0.27237    -4.94983    -0.36492
  largest force 26.1 meV/Å
point 3
DAV:  11    -0.490638161334E+03   -0.24685E-06   -0.80993E-06  3080   0.580E-02
   1 F= -.49063816E+03 E0= -.49063816E+03  d E =-.664507E-11
  in kB      -3.73616    -3.37034    -3.29654     0.42609    -4.31479    -0.57837
  largest force 26.5 meV/Å
point 4
DAV:  11    -0.490639294950E+03    0.16560E-05   -0.31942E-06  2656   0.494E-02
   1 F= -.49063929E+03 E0= -.49063929E+03  d E =-.456647E-28
  in kB      -3.73324    -3.36151    -3.30336     0.36902    -4.64174    -0.39236
  largest force 20.8 meV/Å
point 5
DAV:  14    -0.490639202872E+03   -0.11268E-06   -0.15853E-06  2344   0.216E-02
   1 F= -.49063920E+03 E0= -.49063920E+03  d E =-.287812E-26
  in kB      -3.71085    -3.36236    -3.34742     0.36267    -4.57153    -0.37230
  largest force 27.2 meV/Å
point 6
DAV:  14    -0.490639179301E+03   -0.31308E-06   -0.22850E-06  2368   0.246E-02
   1 F= -.49063918E+03 E0= -.49063918E+03  d E =-.522850E-26
  in kB      -3.63300    -3.27889    -3.33152     0.29773    -4.80878    -0.37917
  largest force 22.2 meV/Å
point 7
DAV:  14    -0.490638838799E+03   -0.76441E-07   -0.13742E-06  2368   0.141E-02
   1 F= -.49063884E+03 E0= -.49063884E+03  d E =-.421400E-25
  in kB      -3.68392    -3.27046    -3.25732     0.19838    -5.45823    -0.39158
  largest force 34.3 meV/Å
point 8
DAV:  14    -0.490639444341E+03   -0.71952E-07   -0.79803E-07  2176   0.122E-02
   1 F= -.49063944E+03 E0= -.49063944E+03  d E =-.415784E-25
  in kB      -3.62948    -3.24246    -3.28910     0.27108    -4.94785    -0.37420
  largest force 6.5 meV/Å
point 9
DAV:  14    -0.490639546233E+03   -0.14412E-06   -0.12704E-06  2176   0.134E-02
   1 F= -.49063955E+03 E0= -.49063955E+03  d E =-.168803E-24
  in kB      -3.65777    -3.25826    -3.28048     0.22480    -5.03700    -0.35367
  largest force 12.0 meV/Å
point 10
DAV:  14    -0.490639576709E+03   -0.56825E-07   -0.55584E-07  2176   0.116E-02
   1 F= -.49063958E+03 E0= -.49063958E+03  d E =-.415413E-24
  in kB      -3.69437    -3.30104    -3.24438     0.26208    -4.98082    -0.35240
  largest force 7.5 meV/Å
point 11
DAV:  14    -0.490639580625E+03   -0.10549E-06   -0.84514E-07  2176   0.118E-02
   1 F= -.49063958E+03 E0= -.49063958E+03  d E =-.112918E-24
  in kB      -3.70242    -3.34184    -3.31259     0.31685    -4.92970    -0.34981
  largest force 13.2 meV/Å
point 12
DAV:  14    -0.490639580353E+03   -0.66997E-07   -0.71803E-07  2176   0.118E-02
   1 F= -.49063958E+03 E0= -.49063958E+03  d E =-.169211E-24
  in kB      -3.70201    -3.31884    -3.32310     0.26243    -4.95961    -0.35302
  largest force 7.0 meV/Å
point 13
DAV:  14    -0.490639082472E+03    0.13575E-06   -0.20360E-06  2448   0.220E-02
   1 F= -.49063908E+03 E0= -.49063908E+03  d E =-.109931E-24
  in kB      -3.64095    -3.19105    -3.34169     0.18107    -5.02119    -0.31037
  largest force 16.4 meV/Å
point 14
DAV:  14    -0.490639536614E+03   -0.61205E-07   -0.24745E-06  2384   0.184E-02
   1 F= -.49063954E+03 E0= -.49063954E+03  d E =-.150229E-24
  in kB      -3.65815    -3.25782    -3.27296     0.25022    -4.97943    -0.34229
  largest force 18.9 meV/Å
point 15
DAV:  14    -0.490639446438E+03   -0.17215E-05   -0.18752E-06  2560   0.175E-02
   1 F= -.49063945E+03 E0= -.49063945E+03  d E =-.173855E-14
  in kB      -3.63935    -3.25775    -3.30636     0.26981    -4.94596    -0.37874
  largest force 8.4 meV/Å
point 16
DAV:  14    -0.490639500378E+03   -0.83848E-07   -0.25050E-06  2384   0.198E-02
   1 F= -.49063950E+03 E0= -.49063950E+03  d E =-.889959E-26
  in kB      -3.65618    -3.26596    -3.18981     0.32431    -4.91160    -0.37891
  largest force 15.4 meV/Å
point 17
DAV:  14    -0.490639543100E+03   -0.13182E-06   -0.17084E-06  2176   0.158E-02
   1 F= -.49063954E+03 E0= -.49063954E+03  d E =-.748283E-21
  in kB      -3.67996    -3.31738    -3.33182     0.28123    -4.95436    -0.34005
  largest force 10.2 meV/Å
point 18
DAV:  14    -0.490639574968E+03   -0.10633E-06   -0.12561E-06  2272   0.155E-02
   1 F= -.49063957E+03 E0= -.49063957E+03  d E =-.238484E-15
  in kB      -3.68936    -3.27593    -3.24196     0.26747    -4.94509    -0.33715
  largest force 9.3 meV/Å
point 19
DAV:  14    -0.490639605760E+03   -0.28431E-06   -0.15040E-06  2176   0.167E-02
   1 F= -.49063961E+03 E0= -.49063961E+03  d E =-.132846E-11
  in kB      -3.62386    -3.28656    -3.19616     0.32051    -4.91983    -0.34131
  largest force 18.1 meV/Å
point 20
DAV:  14    -0.490639575170E+03   -0.18704E-06   -0.10944E-06  2176   0.129E-02
   1 F= -.49063958E+03 E0= -.49063958E+03  d E =-.743227E-29
  in kB      -3.69647    -3.28583    -3.25207     0.26727    -4.94512    -0.33649
  largest force 14.7 meV/Å
point 21
DAV:  14    -0.490639575345E+03   -0.10434E-07   -0.80025E-08  1984   0.424E-03
   1 F= -.49063958E+03 E0= -.49063958E+03  d E =-.521765E-26
  in kB      -3.72391    -3.31276    -3.27846     0.26758    -4.94579    -0.33656
  largest force 8.3 meV/Å
```

The last point's cell, positions and forces are:

```
  volume of cell :      685.68
      direct lattice vectors                 reciprocal lattice vectors
     5.419306900 -0.000468700  0.002563900     0.184533298 -0.000537083 -0.016703473
     0.034969000  9.771902600  0.072118200     0.000009361  0.102342131 -0.001076880
     1.172536800  0.136150300 12.949340500    -0.000036589 -0.000569863  0.077233315

 POSITION                                       TOTAL-FORCE (eV/Angst)
 -----------------------------------------------------------------------------------
      4.27387      7.78221     11.93641        -0.004292     -0.005318     -0.004801
      1.55426      7.00792     11.88970        -0.002178      0.002597     -0.003068
      2.46428      2.24773      1.26150        -0.000041      0.001340      0.001364
      5.13974      2.68882      1.17419        -0.000728     -0.000339      0.000904
      1.48951      3.02853      6.62971         0.000470      0.000788      0.003881
      4.19139      1.85291      6.67702         0.000376     -0.001208      0.001207
      4.96997      4.36923      8.05279         0.000022      0.000869     -0.000198
      2.24723      0.53587      8.05140         0.000345     -0.002012      0.001042
      1.66248      5.44779      4.99608         0.000828     -0.001316     -0.000853
      4.35847      9.22071      5.02251         0.000038     -0.000384     -0.000223
      3.23463      2.86208      9.10340         0.000194      0.000197     -0.000030
      5.95039      2.08982      9.09910        -0.000076     -0.000071      0.000889
      4.75544      2.85897     11.65834         0.000106      0.003466      0.000418
      2.05801      2.10414     11.67133        -0.000290      0.001569     -0.000045
      4.69592      7.49743      1.49115        -0.000526     -0.000434      0.000632
      2.74798      9.52967      2.73260         0.001340      0.000304     -0.001621
      1.19320      9.59429     10.62179        -0.000837      0.001973      0.003543
      5.11238      9.36571      7.40443         0.000736     -0.000861     -0.000191
      0.63799      7.70816      3.97709         0.000628     -0.000089     -0.000047
      3.38271      6.93768      3.94282         0.000585      0.000070     -0.000164
      1.48608      0.39701      5.68874         0.001002     -0.000498      0.000449
      4.22698      4.49016      5.67712         0.000629     -0.001576      0.000014
      2.42983      7.91479      6.42972         0.000225     -0.001170     -0.000148
      5.13884      6.73776      6.43474         0.000312     -0.000678     -0.002412
      4.13918      2.25126      3.73770        -0.000637     -0.001508     -0.000943
      2.00719      6.89867      1.42723        -0.000961     -0.000543     -0.000138
      2.38806      5.28308      7.36399         0.000509     -0.000727     -0.000669
      3.90152      5.17556     10.54578        -0.001369     -0.000109     -0.000524
      0.60064      4.75755      2.64744        -0.000243      0.000554     -0.000367
      5.46116      0.11338      2.32012         0.001033     -0.002114     -0.001132
      1.14817      4.67190     10.27797        -0.001624      0.004187      0.000426
      3.84340      0.30195     10.27267         0.000149      0.001796      0.003589
      3.30705      6.25734      5.80872         0.000003      0.000256     -0.000376
      0.58257      8.40502      5.82727         0.000388      0.000036     -0.000319
      6.02426      1.37616      7.25435        -0.000038     -0.000541      0.000644
      3.33143      3.51819      7.23542         0.000726     -0.000127     -0.000521
      6.01509      4.86308      6.50155        -0.000242      0.000456     -0.000054
      3.32476      9.79962      6.55311        -0.000562      0.000186      0.000420
      4.94637      3.62036      9.89887         0.000235     -0.000552     -0.000324
      2.23249      1.34246      9.89481        -0.000357      0.000626     -0.000982
      1.65028      6.25664      3.19345         0.000245      0.000097     -0.000215
      4.34788      8.51255      3.14719         0.000669      0.000586      0.000308
      3.97197      3.83464      2.48125         0.000566      0.000714     -0.000463
      1.47440      1.50870      3.05295         0.000784     -0.002538     -0.002568
      2.28231      6.40152     10.01875        -0.000439     -0.002251      0.000601
      5.01513      8.35671     10.07258         0.000178      0.002247     -0.001227
      5.28376      6.23506     12.90738         0.001487      0.000838      0.001836
      2.56351      8.57170     12.94473         0.001062     -0.000747      0.001804
      4.00645      1.19603      0.20442         0.000229      0.001339      0.000377
      1.29191      3.57106      0.07943        -0.000657      0.000621      0.000272
 -----------------------------------------------------------------------------------
    total drift:                                0.000868     -0.008608     -0.000856
```

Strain 4 reversed is ε₄ = −1.5%.

```
point 1
DAV:  13    -0.490629389686E+03   -0.98557E-06   -0.12124E-06  2560   0.167E-02
   1 F= -.49062939E+03 E0= -.49062939E+03  d E =-.156331E-21
  in kB      -3.44114    -3.37753    -3.87686     0.06703     8.14619    -0.10806
  largest force 179.5 meV/Å
point 2
DAV:  11    -0.490639723126E+03   -0.26364E-06   -0.19077E-05  4040   0.812E-02
   1 F= -.49063972E+03 E0= -.49063972E+03  d E =-.497878E-11
  in kB      -3.54356    -3.71707    -3.69511    -0.07081     4.96639     0.14847
  largest force 12.3 meV/Å
point 3
DAV:  10    -0.490639737353E+03    0.26672E-06   -0.34995E-06  2880   0.295E-02
   1 F= -.49063974E+03 E0= -.49063974E+03  d E =-.224978E-27
  in kB      -3.43927    -3.62508    -3.73212    -0.16191     4.98137     0.17704
  largest force 13.6 meV/Å
point 4
DAV:   8    -0.490639834295E+03    0.51851E-06   -0.22236E-06  2704   0.267E-02
   1 F= -.49063983E+03 E0= -.49063983E+03  d E =-.737708E-27
  in kB      -3.53486    -3.73329    -3.85800    -0.19211     4.93923     0.22267
  largest force 9.8 meV/Å
point 5
DAV:  14    -0.490639087625E+03   -0.11948E-05   -0.87578E-06  2992   0.340E-02
   1 F= -.49063909E+03 E0= -.49063909E+03  d E =-.241363E-27
  in kB      -3.65332    -3.88991    -4.12087    -0.29592     4.72527     0.43918
  largest force 26.1 meV/Å
point 6
DAV:  14    -0.490639875491E+03   -0.31464E-06   -0.16772E-06  2320   0.276E-02
   1 F= -.49063988E+03 E0= -.49063988E+03  d E =-.729200E-26
  in kB      -3.58501    -3.79954    -3.92604    -0.21155     4.85504     0.22444
  largest force 5.4 meV/Å
point 7
DAV:  14    -0.490639445076E+03   -0.32215E-06   -0.36265E-06  2456   0.220E-02
   1 F= -.49063945E+03 E0= -.49063945E+03  d E =-.234654E-26
  in kB      -3.60953    -3.83009    -3.98022    -0.21531     4.68896     0.29274
  largest force 22.1 meV/Å
point 8
DAV:  14    -0.490639871014E+03   -0.12841E-06   -0.87548E-07  2200   0.146E-02
   1 F= -.49063987E+03 E0= -.49063987E+03  d E =-.150094E-25
  in kB      -3.53039    -3.74410    -3.87656    -0.20956     4.83742     0.25006
  largest force 7.9 meV/Å
point 9
DAV:  14    -0.490639885595E+03   -0.47810E-07   -0.63254E-07  2008   0.115E-02
   1 F= -.49063989E+03 E0= -.49063989E+03  d E =-.372088E-25
  in kB      -3.56963    -3.77300    -3.90336    -0.21172     4.84972     0.22574
  largest force 4.3 meV/Å
point 10
DAV:  14    -0.490639885883E+03   -0.96261E-08   -0.84512E-08  1984   0.487E-03
   1 F= -.49063989E+03 E0= -.49063989E+03  d E =-.613842E-25
  in kB      -3.57332    -3.77743    -3.90630    -0.21352     4.85076     0.22516
  largest force 4.8 meV/Å
```

The last point's cell, positions and forces are:

```
  volume of cell :      685.68
      direct lattice vectors                 reciprocal lattice vectors
     5.419306900 -0.000507300  0.002571300     0.184533298 -0.000787709 -0.016713409
     0.034969000  9.771920200 -0.074460400     0.000009362  0.102337491  0.000458218
     1.172536800 -0.058085500 12.948755100    -0.000036590  0.000588637  0.077233455

 POSITION                                       TOTAL-FORCE (eV/Angst)
 -----------------------------------------------------------------------------------
      4.25163      7.59671     11.80243         0.001099      0.000049      0.000325
      1.53778      6.84103     11.79793         0.000413     -0.001256      0.000138
      2.44538      2.23596      1.24199         0.000502     -0.000088      0.000051
      5.11009      2.68363      1.11383         0.001988     -0.000625      0.000016
      1.49739      2.91971      6.58588         0.000019      0.000300     -0.000173
      4.20056      1.74262      6.64165        -0.000104      0.000279     -0.000349
      4.98283      4.24825      7.99432         0.000207      0.000524      0.000301
      2.24872      0.41413      8.03734         0.000341      0.000134     -0.000111
      1.66947      5.36423      4.90264        -0.000466     -0.000159     -0.000234
      4.37856      9.14745      4.89579         0.000026     -0.000242     -0.000353
      3.23514      2.72582      9.05178         0.000350      0.000214     -0.000102
      5.95460      1.95434      9.07216         0.000170     -0.000161      0.000410
      4.74235      2.67395     11.60637        -0.000495     -0.001010     -0.000314
      2.05003      1.93047     11.64539        -0.000202      0.000490      0.000618
      4.67856      7.49904      1.36350        -0.000459      0.001129      0.000197
      2.75913      9.50325      2.61784         0.000281      0.000099      0.000968
      1.19075      9.43668     10.45797         0.000943     -0.000698     -0.001845
      5.12470      9.26318      7.27354        -0.000184      0.000170      0.000288
      0.64487      7.63647      3.85426        -0.000136     -0.000359      0.000160
      3.39589      6.88017      3.84549        -0.000280      0.000153      0.000170
      1.50047      0.28956      5.67423        -0.000016     -0.000232     -0.000273
      4.23828      4.38352      5.61184        -0.000035      0.000190      0.000129
      2.44260      7.81506      6.31532        -0.000152      0.000454     -0.000061
      5.14968      6.63879      6.32900        -0.000329     -0.000481     -0.000801
      4.09105      2.23300      3.67463        -0.000166      0.001105      0.000154
      1.99536      6.89427      1.32759        -0.000251      0.000281      0.000086
      2.39855      5.18067      7.27310         0.000103      0.000195     -0.000526
      3.89471      5.00948     10.49853        -0.000113      0.000163      0.000406
      0.59520      4.72588      2.55274        -0.002459     -0.000113     -0.000969
      5.47428      0.08249      2.35122         0.000377      0.000055      0.001282
      1.14433      4.51445     10.23059         0.000504     -0.000320      0.000718
      3.83982      0.14264     10.26132        -0.000071     -0.000368     -0.000452
      3.31910      6.15373      5.70677        -0.000371      0.000155      0.000247
      0.59441      8.30158      5.70525         0.000172      0.000127     -0.000024
      6.03314      1.27056      7.22838        -0.000273     -0.000210      0.000423
      3.34129      3.41276      7.18276        -0.000149      0.000133     -0.000072
      0.60629      4.76000      6.42244        -0.000095      0.000215      0.000397
      3.33464      9.68978      6.41554        -0.000072     -0.000017     -0.000151
      4.94307      3.46887      9.85208         0.000045     -0.000172     -0.000140
      2.23506      1.19349      9.87068        -0.000430     -0.000317     -0.000236
      1.67711      6.19917      3.09038        -0.000675      0.000390      0.000200
      4.35888      8.47515      3.02819        -0.000072      0.000198     -0.000113
      3.94606      3.81625      2.41335         0.004298      0.000581      0.001023
      1.49837      1.47582      3.06395        -0.003911     -0.001650     -0.002228
      2.28572      6.23966      9.94456        -0.000446      0.000513     -0.000472
      5.00784      8.19267      9.93885        -0.000757      0.000905      0.001053
      5.26275      6.04503     12.78586        -0.000057      0.000184      0.000756
      2.55827      8.38617     12.85161         0.000965      0.000166      0.000080
      3.98376      1.20063      0.14858        -0.000114     -0.000248      0.000364
      1.27468      3.58006      0.06516         0.000541     -0.000825     -0.000958
 -----------------------------------------------------------------------------------
    total drift:                                0.000586     -0.000861      0.001362
```

Strain 5 is ε₅ = 1.5%.

```
point 1
DAV:  11    -0.490633015602E+03   -0.49422E-06   -0.24504E-06  2752   0.270E-02
   1 F= -.49063302E+03 E0= -.49063302E+03  d E =-.403898E-26
  in kB      -3.22541    -3.45459    -2.09650    -0.22198    -0.04525    -6.84713
  largest force 130.8 meV/Å
point 2
DAV:  17    -0.490646740483E+03   -0.18448E-05   -0.18403E-05  3784   0.344E-02
   1 F= -.49064674E+03 E0= -.49064674E+03  d E =-.132011E-13
  in kB      -2.88574    -3.90717    -3.03649    -0.15351    -0.21557    -2.21653
  largest force 28.4 meV/Å
point 3
DAV:  12    -0.490646925678E+03    0.35437E-06   -0.26234E-06  2744   0.268E-02
   1 F= -.49064693E+03 E0= -.49064693E+03  d E =-.419254E-23
  in kB      -3.20072    -3.81464    -3.30980    -0.08338    -0.22557    -2.57033
  largest force 15.9 meV/Å
point 4
DAV:  11    -0.490647471134E+03   -0.79269E-06   -0.58964E-06  2864   0.215E-02
   1 F= -.49064747E+03 E0= -.49064747E+03  d E =-.619520E-23
  in kB      -3.08859    -3.84233    -3.34044    -0.15281    -0.25774    -2.60874
  largest force 18.6 meV/Å
point 5
DAV:  14    -0.490643145611E+03    0.22036E-05   -0.93856E-06  3568   0.295E-02
   1 F= -.49064315E+03 E0= -.49064315E+03  d E =-.248117E-25
  in kB      -2.74576    -3.96737    -3.65854    -0.09705    -0.15962    -2.31632
  largest force 70.0 meV/Å
point 6
DAV:  14    -0.490647489541E+03    0.19532E-06   -0.36442E-06  2808   0.211E-02
   1 F= -.49064749E+03 E0= -.49064749E+03  d E =-.471352E-23
  in kB      -2.99373    -3.79610    -3.36345    -0.14052    -0.26118    -2.39527
  largest force 14.1 meV/Å
point 7
DAV:  14    -0.490647542052E+03    0.24273E-07   -0.83216E-07  2176   0.142E-02
   1 F= -.49064754E+03 E0= -.49064754E+03  d E =-.822134E-23
  in kB      -3.05892    -3.82956    -3.34779    -0.11818    -0.26677    -2.40438
  largest force 8.7 meV/Å
point 8
DAV:  14    -0.490647538067E+03    0.26557E-08   -0.49765E-07  2176   0.134E-02
   1 F= -.49064754E+03 E0= -.49064754E+03  d E =-.142993E-22
  in kB      -3.05724    -3.84469    -3.40411    -0.13067    -0.27022    -2.44791
  largest force 6.4 meV/Å
point 9
DAV:  14    -0.490647540169E+03   -0.10751E-06   -0.75780E-07  2152   0.265E-02
   1 F= -.49064754E+03 E0= -.49064754E+03  d E =-.177255E-22
  in kB      -3.14217    -3.91500    -3.47142    -0.14010    -0.26121    -2.43629
  largest force 6.3 meV/Å
point 10
DAV:  14    -0.490647545994E+03   -0.91110E-07   -0.76346E-07  2152   0.154E-02
   1 F= -.49064755E+03 E0= -.49064755E+03  d E =-.137968E-22
  in kB      -3.09868    -3.85613    -3.41613    -0.12911    -0.26909    -2.40122
  largest force 10.0 meV/Å
point 11
DAV:  14    -0.490647552478E+03   -0.17296E-06   -0.12850E-06  2128   0.127E-02
   1 F= -.49064755E+03 E0= -.49064755E+03  d E =-.340987E-22
  in kB      -3.02306    -3.82378    -3.37582    -0.13774    -0.25929    -2.45213
  largest force 14.3 meV/Å
point 12
DAV:  14    -0.490647540579E+03   -0.49040E-07   -0.98156E-07  2176   0.144E-02
   1 F= -.49064754E+03 E0= -.49064754E+03  d E =-.145678E-22
  in kB      -3.11020    -3.84751    -3.42450    -0.13869    -0.27209    -2.42344
  largest force 15.9 meV/Å
point 13
DAV:  14    -0.490647515459E+03   -0.13565E-06   -0.11758E-06  2176   0.205E-02
   1 F= -.49064752E+03 E0= -.49064752E+03  d E =-.238286E-22
  in kB      -3.07428    -3.87925    -3.47240    -0.09748    -0.25736    -2.43353
  largest force 11.1 meV/Å
point 14
DAV:  14    -0.490647504854E+03   -0.96494E-07   -0.10965E-06  2176   0.158E-02
   1 F= -.49064750E+03 E0= -.49064750E+03  d E =-.614302E-22
  in kB      -3.00736    -3.79522    -3.28478    -0.15565    -0.26440    -2.44309
  largest force 7.1 meV/Å
point 15
DAV:  14    -0.490647545861E+03    0.12160E-06   -0.77758E-07  2176   0.131E-02
   1 F= -.49064755E+03 E0= -.49064755E+03  d E =-.502126E-22
  in kB      -3.04762    -3.83401    -3.39332    -0.14314    -0.26314    -2.45434
  largest force 6.6 meV/Å
point 16
DAV:  14    -0.490647560137E+03    0.13024E-08   -0.81135E-07  2032   0.182E-02
   1 F= -.49064756E+03 E0= -.49064756E+03  d E =-.506410E-22
  in kB      -3.00046    -3.79251    -3.32404    -0.13441    -0.26236    -2.43930
  largest force 9.1 meV/Å
point 17
DAV:  14    -0.490647545908E+03   -0.57378E-07   -0.96366E-07  1984   0.156E-02
   1 F= -.49064755E+03 E0= -.49064755E+03  d E =-.700328E-22
  in kB      -3.09274    -3.87822    -3.40512    -0.15964    -0.26337    -2.44418
  largest force 5.4 meV/Å
point 18
DAV:  14    -0.490647546285E+03   -0.24753E-07   -0.17009E-07  1984   0.606E-03
   1 F= -.49064755E+03 E0= -.49064755E+03  d E =-.768985E-22
  in kB      -3.09612    -3.88070    -3.40998    -0.16081    -0.26282    -2.44538
  largest force 3.1 meV/Å
```

The last point's cell, positions and forces are:

```
  volume of cell :      685.68
      direct lattice vectors                 reciprocal lattice vectors
     5.419326200 -0.000488000  0.043212400     0.184668990 -0.000662358 -0.018092519
     0.034960200  9.771911400 -0.000908800     0.000011682  0.102334054 -0.000309402
     1.269654700  0.039032400 12.957841800    -0.000615842  0.000009386  0.077233659

 POSITION                                       TOTAL-FORCE (eV/Angst)
 -----------------------------------------------------------------------------------
      4.37121      7.69367     11.90189         0.000010      0.000203      0.000119
      1.65596      6.91997     11.85696        -0.000788      0.000858     -0.000217
      2.44365      2.24586      1.27913        -0.000291      0.000803      0.000356
      5.10923      2.70407      1.17781         0.000335     -0.000490      0.000623
      1.55436      2.96909      6.62392         0.000228     -0.000104     -0.000512
      4.25913      1.79517      6.69387        -0.000122     -0.000233      0.000096
      5.02879      4.30856      8.05984         0.000088      0.000304      0.000027
      2.30154      0.46939      8.06397        -0.000187      0.000137      0.000496
      1.72577      5.39435      4.95801        -0.000141     -0.000740     -0.000491
      4.42902      9.18777      4.99083        -0.000098     -0.000081     -0.000066
      3.29940      2.79001      9.10566         0.000135      0.000251      0.000092
      6.01726      2.02277      9.13515         0.000182     -0.000091      0.000166
      4.81952      2.76038     11.66805         0.001061      0.000656     -0.000025
      2.12849      2.02167     11.67676         0.000662      0.000405     -0.000861
      4.69900      7.50947      1.45219         0.000046     -0.001464      0.000580
      2.78614      9.53025      2.72245        -0.000889     -0.000070      0.000055
      1.25289      9.52264     10.55774         0.000375      0.000867      0.000402
      5.17058      9.30988      7.37522        -0.000299     -0.000176      0.000896
      0.68177      7.66452      3.91260        -0.000369     -0.000283      0.000470
      3.42818      6.91332      3.91267        -0.000569      0.000374      0.000658
      1.55656      0.33968      5.69581         0.000353      0.000150      0.000000
      4.29470      4.43146      5.67323        -0.000156      0.000108     -0.000250
      2.48744      7.85944      6.38460        -0.000116      0.000097     -0.000102
      5.19537      6.68513      6.41236         0.000040     -0.000448     -0.000332
      4.05615      2.24206      3.73070        -0.000566      0.000372      0.000233
      2.01412      6.90000      1.39066         0.000798     -0.000495     -0.000165
      2.44526      5.22884      7.33170        -0.000159     -0.000574     -0.000149
      3.96258      5.08707     10.55526        -0.000191     -0.001144      0.000688
      0.59442      4.74859      2.62381        -0.001330      0.000051     -0.000496
      5.50213      0.10031      2.37036        -0.001252     -0.000400     -0.000500
      1.20905      4.60590     10.25001        -0.000537      0.000084     -0.000551
      3.90261      0.20696     10.28305         0.000691     -0.000256     -0.000505
      3.36928      6.20051      5.77294        -0.000020      0.000145     -0.000050
      0.64532      8.35041      5.76162        -0.000147     -0.000055     -0.000038
      6.08581      1.31820      7.29341        -0.000191     -0.000328      0.000172
      3.39291      3.46267      7.23638        -0.000265     -0.000043      0.000107
      0.65724      4.80739      6.46368        -0.000278      0.000088      0.000053
      3.38666      9.74156      6.51066        -0.000253      0.000046     -0.000019
      5.01076      3.54575      9.91221        -0.000211     -0.000006      0.000344
      2.29947      1.26567      9.90159        -0.000308      0.000158     -0.000362
      1.70303      6.21408      3.15352        -0.000233      0.000123      0.000224
      4.38954      8.49901      3.12083        -0.000073      0.000268     -0.000052
      3.95835      3.84125      2.47973         0.000151     -0.001251     -0.000017
      1.50804      1.49397      3.09097         0.000575     -0.000890      0.000085
      2.36793      6.32146      9.98849         0.000599      0.001960      0.000499
      5.09556      8.27261     10.03357         0.001482      0.002741      0.000078
      5.37190      6.14664     12.88681         0.001135      0.000009     -0.000765
      2.65829      8.47844     12.91553         0.000470     -0.000235      0.000987
      3.99499      1.20467      0.21507        -0.000117     -0.000492     -0.001503
      1.28676      3.57659      0.08352         0.000738     -0.000909     -0.000478
 -----------------------------------------------------------------------------------
    total drift:                               -0.001746     -0.000699      0.000640
```

Strain 5 reversed is ε₅ = −1.5%.

```
point 1
DAV:  11    -0.490634320250E+03    0.11017E-05   -0.24531E-06  2784   0.268E-02
   1 F= -.49063432E+03 E0= -.49063432E+03  d E =-.167349E-19
  in kB      -3.96726    -3.67809    -5.03956     0.36286    -0.06442     6.66390
  largest force 125.4 meV/Å
point 2
DAV:  15    -0.490647282114E+03   -0.14349E-05   -0.81340E-06  3088   0.448E-02
   1 F= -.49064728E+03 E0= -.49064728E+03  d E =-.102702E-20
  in kB      -4.67085    -3.74276    -4.55167     0.30505     0.37471     1.65874
  largest force 50.1 meV/Å
point 3
DAV:  10    -0.490647665752E+03    0.97476E-06   -0.69985E-06  3248   0.677E-02
   1 F= -.49064767E+03 E0= -.49064767E+03  d E =-.124150E-10
  in kB      -4.51699    -3.38822    -4.23554     0.27503     0.39035     0.91283
  largest force 30.3 meV/Å
point 4
DAV:  11    -0.490648793622E+03    0.82108E-06   -0.12249E-05  3576   0.621E-02
   1 F= -.49064879E+03 E0= -.49064879E+03  d E =-.655671E-28
  in kB      -4.47341    -3.33652    -4.08498     0.31021     0.32129     1.62546
  largest force 13.8 meV/Å
point 5
DAV:  14    -0.490648902465E+03   -0.97643E-08   -0.98247E-07  2320   0.223E-02
   1 F= -.49064890E+03 E0= -.49064890E+03  d E =-.616942E-27
  in kB      -4.47713    -3.45162    -4.11452     0.30111     0.28176     2.12861
  largest force 7.9 meV/Å
point 6
DAV:  14    -0.490649003858E+03   -0.10729E-06   -0.77158E-07  2176   0.100E-02
   1 F= -.49064900E+03 E0= -.49064900E+03  d E =-.999142E-27
  in kB      -4.45539    -3.44164    -4.16666     0.28918     0.29203     2.00748
  largest force 5.5 meV/Å
point 7
DAV:  15    -0.490648255605E+03    0.24198E-05   -0.36860E-06  2424   0.348E-02
   1 F= -.49064826E+03 E0= -.49064826E+03  d E =-.232825E-27
  in kB      -4.08224    -3.11900    -4.05066     0.26803     0.33658     1.59111
  largest force 30.7 meV/Å
point 8
DAV:  14    -0.490649011928E+03   -0.11307E-06   -0.16372E-06  2368   0.221E-02
   1 F= -.49064901E+03 E0= -.49064901E+03  d E =-.179943E-26
  in kB      -4.34681    -3.27960    -4.04482     0.28086     0.31664     1.88905
  largest force 10.6 meV/Å
point 9
DAV:  14    -0.490649014417E+03   -0.71290E-07   -0.73819E-07  2176   0.121E-02
   1 F= -.49064901E+03 E0= -.49064901E+03  d E =-.280741E-26
  in kB      -4.40639    -3.33459    -4.06581     0.27488     0.31008     1.89699
  largest force 2.9 meV/Å
point 10
DAV:  14    -0.490649014690E+03   -0.96479E-08   -0.92325E-08  1984   0.502E-03
   1 F= -.49064901E+03 E0= -.49064901E+03  d E =-.305114E-26
  in kB      -4.40568    -3.33583    -4.06487     0.27537     0.30978     1.89792
  largest force 2.5 meV/Å
```

The last point's cell, positions and forces are:

```
  volume of cell :      685.68
      direct lattice vectors                 reciprocal lattice vectors
     5.419287600 -0.000488000 -0.038077200     0.184418367 -0.000662359 -0.015324363
     0.034977800  9.771911400 -0.001433400     0.000007042  0.102334054 -0.000309261
     1.075418900  0.039032400 12.940253800     0.000542659  0.000009387  0.077233110

 POSITION                                       TOTAL-FORCE (eV/Angst)
 -----------------------------------------------------------------------------------
      4.15028      7.68043     11.83337         0.000754     -0.001613      0.000276
      1.43209      6.92969     11.82850         0.001831      0.000978      0.000986
      2.47549      2.24018      1.22489        -0.000543      0.001285      0.001021
      5.15237      2.65995      1.11595        -0.000212     -0.001129      0.000566
      1.42932      2.98017      6.59338         0.000597      0.000239      0.000651
      4.12901      1.80087      6.62552         0.000322      0.000027      0.000518
      4.92178      4.30992      7.98838        -0.000304     -0.000102     -0.000276
      2.19219      0.48048      8.02470        -0.000425     -0.000499      0.000634
      1.60061      5.41879      4.93999         0.000685     -0.000116     -0.000684
      4.30318      9.18131      4.92612         0.000530      0.000120     -0.000814
      3.17061      2.79739      9.05104         0.000237     -0.000489     -0.000092
      5.88748      2.02130      9.03663         0.000133     -0.000150      0.000114
      4.68537      2.77349     11.59934         0.000436      0.000651      0.000389
      1.98507      2.01164     11.64040         0.000660     -0.001521      0.000969
      4.67332      7.48508      1.40280         0.000124      0.000848     -0.000291
      2.71864      9.50095      2.62124         0.000372      0.001102      0.000629
      1.13244      9.50756     10.52139        -0.000004      0.000420      0.001528
      5.06297      9.31949      7.30225        -0.000832      0.000056     -0.000164
      0.59813      7.68166      3.91913        -0.000873      0.000610     -0.001323
      3.34768      6.90361      3.87589        -0.000789     -0.000039     -0.001351
      1.42564      0.34794      5.66707         0.000146      0.000322     -0.001004
      4.16527      4.44269      5.61760         0.000698     -0.000263      0.000368
      2.38107      7.87115      6.36021        -0.000828      0.000193     -0.000363
      5.08898      6.69213      6.35079        -0.000718      0.000111     -0.000152
      4.20952      2.25282      3.69147         0.000751     -0.001573     -0.000144
      1.98621      6.89453      1.36282         0.000352     -0.000680     -0.000626
      2.33738      5.23598      7.30576        -0.000986     -0.000570      0.000037
      3.83593      5.09738     10.48992        -0.000199     -0.000673      0.001349
      0.61024      4.73416      2.56921         0.001674     -0.001396      0.001262
      5.43006      0.09410      2.30060         0.000296      0.000241     -0.001017
      1.08604      4.57983     10.25827        -0.000226      0.001461     -0.000839
      3.78220      0.23686     10.25154         0.000291     -0.000298     -0.001662
      3.25220      6.21077      5.74305         0.000753     -0.000124     -0.000413
      0.52756      8.35733      5.77077         0.000595      0.000097     -0.000565
      5.96832      1.32896      7.18948        -0.000182      0.000162      0.000405
      3.27668      3.46902      7.18358        -0.000269      0.000157      0.000248
      5.96007      4.81622      6.41974        -0.000209     -0.000432     -0.000581
      3.26882      9.74853      6.45732        -0.000531      0.000129      0.000156
      4.88043      3.54320      9.83932         0.000020     -0.000052     -0.000702
      2.16904      1.26928      9.86359        -0.000188     -0.000013     -0.000730
      1.62120      6.24481      3.12954         0.000502     -0.000535     -0.000033
      4.31252      8.48773      3.05380         0.000211     -0.000259      0.000277
      3.96884      3.80778      2.41737        -0.001230      0.000624      0.000250
      1.45705      1.49159      3.02159         0.000026      0.001167      0.000335
      2.20217      6.31910      9.97499        -0.001224     -0.000357      0.000136
      4.92890      8.27589      9.97681        -0.000689      0.000434      0.001293
      5.17356      6.13169     12.80579        -0.002119     -0.000203      0.000145
      2.46297      8.47974     12.87771        -0.001365     -0.000160      0.000153
      3.99936      1.19005      0.13963         0.000905     -0.000067     -0.000903
      1.28535      3.57345      0.06169         0.001048      0.001875      0.000033
 -----------------------------------------------------------------------------------
    total drift:                               -0.000032     -0.001622      0.002538
```

Strain 6 is ε₆ = 1.5%.

```
point 1
DAV:  13    -0.490623329853E+03    0.17751E-05   -0.13595E-06  2560   0.200E-02
   1 F= -.49062333E+03 E0= -.49062333E+03  d E =-.569837E-19
  in kB      -3.77816    -3.41458    -3.74092    -9.99345    -0.04460    -0.36985
  largest force 179.0 meV/Å
point 2
DAV:  13    -0.490636307308E+03    0.12617E-06   -0.48464E-06  2832   0.456E-02
   1 F= -.49063631E+03 E0= -.49063631E+03  d E =-.847204E-24
  in kB      -4.48159    -4.15476    -4.43148    -5.48978     0.13709    -0.49873
  largest force 31.5 meV/Å
point 3
DAV:  15    -0.490634860649E+03    0.10442E-05   -0.22217E-05  4576   0.380E-02
   1 F= -.49063486E+03 E0= -.49063486E+03  d E =-.256822E-14
  in kB      -3.92081    -4.05705    -4.36855    -5.53270     0.16534     0.15444
  largest force 29.0 meV/Å
point 4
DAV:  13    -0.490637113492E+03    0.19341E-06   -0.19642E-06  2608   0.307E-02
   1 F= -.49063711E+03 E0= -.49063711E+03  d E =-.577858E-12
  in kB      -4.27317    -4.03990    -4.30397    -5.74169     0.18871    -0.31616
  largest force 6.3 meV/Å
point 5
DAV:  14    -0.490636974280E+03   -0.14884E-06   -0.87870E-07  2224   0.159E-02
   1 F= -.49063697E+03 E0= -.49063697E+03  d E =-.607935E-11
  in kB      -4.20006    -4.10531    -4.48342    -5.65006     0.22660    -0.18566
  largest force 8.0 meV/Å
point 6
DAV:  14    -0.490637132965E+03   -0.41087E-07   -0.61117E-07  2152   0.799E-03
   1 F= -.49063713E+03 E0= -.49063713E+03  d E =-.484710E-32
  in kB      -4.31144    -4.12766    -4.47894    -5.66458     0.22554    -0.25671
  largest force 3.3 meV/Å
point 7
DAV:  14    -0.490637128220E+03   -0.74855E-07   -0.74529E-07  2176   0.133E-02
   1 F= -.49063713E+03 E0= -.49063713E+03  d E =-.134535E-31
  in kB      -4.34282    -4.15460    -4.52331    -5.67537     0.20637    -0.24361
  largest force 5.6 meV/Å
point 8
DAV:  15    -0.490627561714E+03   -0.10383E-06   -0.72623E-06  2720   0.269E-02
   1 F= -.49062756E+03 E0= -.49062756E+03  d E =-.537293E-11
  in kB      -4.92458    -4.52325    -5.13828    -5.71303    -0.00534    -0.19538
  largest force 68.2 meV/Å
point 9
DAV:  15    -0.490637071667E+03    0.40830E-06   -0.10343E-05  2888   0.317E-02
   1 F= -.49063707E+03 E0= -.49063707E+03  d E =-.286190E-31
  in kB      -4.42223    -4.21123    -4.64425    -5.65085     0.19095    -0.26570
  largest force 7.2 meV/Å
point 10
DAV:  15    -0.490635571900E+03   -0.88465E-06   -0.19377E-05  3536   0.324E-02
   1 F= -.49063557E+03 E0= -.49063557E+03  d E =-.108224E-31
  in kB      -4.70774    -4.34345    -4.99500    -5.57498     0.11551    -0.32011
  largest force 22.1 meV/Å
point 11
DAV:  15    -0.490636927930E+03    0.30460E-06   -0.39632E-06  2360   0.289E-02
   1 F= -.49063693E+03 E0= -.49063693E+03  d E =-.491897E-31
  in kB      -4.42201    -4.16854    -4.62407    -5.62407     0.17884    -0.26393
  largest force 13.7 meV/Å
point 12
DAV:  14    -0.490637047810E+03   -0.52787E-07   -0.53791E-07  2176   0.111E-02
   1 F= -.49063705E+03 E0= -.49063705E+03  d E =-.198416E-30
  in kB      -4.44466    -4.20643    -4.60970    -5.64964     0.19273    -0.28654
  largest force 5.9 meV/Å
point 13
DAV:  14    -0.490637047807E+03   -0.98880E-08   -0.74418E-08  1984   0.464E-03
   1 F= -.49063705E+03 E0= -.49063705E+03  d E =-.301932E-30
  in kB      -4.45381    -4.21706    -4.61755    -5.64929     0.19252    -0.28635
  largest force 5.7 meV/Å
```

The last point's cell, positions and forces are:

```
  volume of cell :      685.68
      direct lattice vectors                 reciprocal lattice vectors
     5.419303200  0.040156800  0.002567600     0.184548648 -0.002046473 -0.016707501
     0.108258300  9.772173700 -0.001171100    -0.000758186  0.102339740 -0.000309314
     1.172829500  0.047826400 12.949047800    -0.000036662  0.000009661  0.077229040

 POSITION                                       TOTAL-FORCE (eV/Angst)
 -----------------------------------------------------------------------------------
      4.31558      7.72966     11.87073        -0.001036     -0.000436      0.000112
      1.59342      6.94771     11.83651        -0.000835     -0.000147     -0.000877
      2.48772      2.27960      1.26094        -0.001435     -0.000319     -0.000118
      5.16178      2.69955      1.16528        -0.001381      0.000670     -0.000340
      1.51927      2.98114      6.61620         0.000415     -0.000331      0.000296
      4.20905      1.82508      6.65872         0.000639      0.000037      0.000029
      4.99930      4.35063      8.02403         0.001107      0.000706      0.000760
      2.26420      0.49372      8.04660         0.000692     -0.000397      0.000575
      1.71397      5.40732      4.94513        -0.000068     -0.000410     -0.000585
      4.42864      9.21316      4.95614        -0.000177     -0.000380     -0.000847
      3.25984      2.82560      9.08352         0.001007     -0.000030      0.000624
      5.97253      2.07331      9.08679         0.000316     -0.000288      0.000684
      4.79483      2.81678     11.64318        -0.000941     -0.000358     -0.000092
      2.08716      2.02999     11.66544        -0.001422      0.000310     -0.000584
      4.73875      7.52995      1.42444        -0.001336      0.000686     -0.000455
      2.81204      9.53556      2.65945        -0.002034      0.000046      0.000521
      1.28388      9.52378     10.52759        -0.001250      0.001691      0.001318
      5.19993      9.34971      7.33814         0.000694     -0.000337     -0.000152
      0.69772      7.66714      3.91193        -0.000918      0.000269     -0.000511
      3.43543      6.92979      3.89044        -0.000782     -0.000361     -0.000793
      1.48904      0.35260      5.67993        -0.000229      0.000556     -0.000764
      4.27477      4.46337      5.64491         0.000254     -0.000874     -0.000253
      2.49741      7.88189      6.37481         0.000185     -0.000421     -0.000817
      5.19174      6.72604      6.37161         0.000462     -0.000177     -0.000829
      4.10408      2.27035      3.71732         0.002676     -0.000996      0.000198
      2.05062      6.90161      1.37068        -0.001493     -0.000974     -0.000440
      2.42240      5.25039      7.31510         0.000456     -0.000275     -0.000999
      3.92843      5.12177     10.54306        -0.000096     -0.001051      0.001534
      0.63004      4.74519      2.58738        -0.001677     -0.000498     -0.000331
      5.45016      0.12994      2.34388        -0.001780      0.000228     -0.000365
      1.17378      4.62205     10.24143        -0.000442      0.000028      0.000137
      3.86694      0.27597     10.27501        -0.000941     -0.001027      0.001048
      3.35794      6.22559      5.75194        -0.000429      0.000115     -0.000456
      0.65340      8.35381      5.76147        -0.000262     -0.000172     -0.000260
      6.04014      1.36685      7.24276        -0.000389     -0.000181     -0.000454
      3.36399      3.49135      7.21224        -0.000319      0.000039     -0.000395
      6.05622      4.85533      6.46236        -0.000366      0.000074     -0.000210
      3.40426      9.76913      6.48382        -0.000526     -0.000303     -0.000080
      4.97414      3.59110      9.87925        -0.000481     -0.000027      0.000188
      2.25084      1.29302      9.88288        -0.000487     -0.000108      0.000438
      1.71395      6.22106      3.13366        -0.000325      0.000003      0.000153
      4.40810      8.51746      3.08814        -0.000311     -0.000173      0.000034
      3.97186      3.84380      2.44706        -0.000035      0.001160     -0.000823
      1.46672      1.50546      3.04616        -0.001122      0.001484      0.000942
      2.32926      6.34372      9.97126         0.000373      0.000546      0.000837
      5.08658      8.31910     10.01659         0.004161      0.001540      0.000505
      5.33074      6.18130     12.84498         0.005656     -0.000281      0.000006
      2.60841      8.49942     12.89821         0.002856      0.000042     -0.000094
      4.01541      1.22591      0.17950         0.002573      0.001697      0.001515
      1.29288      3.58897      0.07735         0.000803     -0.000594      0.000468
 -----------------------------------------------------------------------------------
    total drift:                                0.004540     -0.001343     -0.000957
```

Strain 6 reversed is ε₆ = −1.5%.

```
point 1
DAV:  12    -0.490622355752E+03   -0.10606E-05   -0.23283E-06  2560   0.306E-02
   1 F= -.49062236E+03 E0= -.49062236E+03  d E =-.147444E-12
  in kB      -3.11161    -3.32769    -3.61425    10.15198    -0.04952     0.20814
  largest force 182.7 meV/Å
point 2
DAV:  16    -0.490635652258E+03   -0.32548E-06   -0.26849E-06  2448   0.184E-02
   1 F= -.49063565E+03 E0= -.49063565E+03  d E =-.873769E-13
  in kB      -2.73176    -2.95207    -2.93916     5.63684    -0.10194     0.12440
  largest force 24.2 meV/Å
point 3
DAV:  12    -0.490635961481E+03   -0.64025E-06   -0.43040E-06  2920   0.292E-02
   1 F= -.49063596E+03 E0= -.49063596E+03  d E =-.992685E-29
  in kB      -2.70809    -2.80868    -2.89152     5.82869    -0.26423     0.00135
  largest force 22.3 meV/Å
point 4
DAV:  11    -0.490636440361E+03   -0.18796E-06   -0.35979E-06  2864   0.194E-02
   1 F= -.49063644E+03 E0= -.49063644E+03  d E =-.101098E-25
  in kB      -2.64884    -2.91024    -2.94573     5.92013    -0.27216     0.14964
  largest force 19.7 meV/Å
point 5
DAV:  15    -0.490629349830E+03    0.80764E-06   -0.10058E-05  3832   0.250E-02
   1 F= -.49062935E+03 E0= -.49062935E+03  d E =-.680338E-24
  in kB      -2.08378    -2.92548    -2.80828     5.63249    -0.35363     0.60554
  largest force 83.0 meV/Å
point 6
DAV:  15    -0.490636039318E+03    0.29637E-06   -0.49335E-06  2744   0.193E-02
   1 F= -.49063604E+03 E0= -.49063604E+03  d E =-.287081E-22
  in kB      -2.52046    -2.90985    -2.84194     5.66861    -0.26710     0.21646
  largest force 14.1 meV/Å
point 7
DAV:  14    -0.490636421848E+03   -0.18491E-06   -0.98352E-07  2200   0.165E-02
   1 F= -.49063642E+03 E0= -.49063642E+03  d E =-.184802E-22
  in kB      -2.64067    -2.92656    -2.94525     5.81749    -0.26121     0.16627
  largest force 7.9 meV/Å
point 8
DAV:  14    -0.490636412123E+03   -0.13602E-06   -0.13097E-06  2176   0.114E-02
   1 F= -.49063641E+03 E0= -.49063641E+03  d E =-.937081E-22
  in kB      -2.68565    -2.96315    -2.88479     5.66763    -0.27206     0.15779
  largest force 11.6 meV/Å
point 9
DAV:  14    -0.490636389080E+03   -0.23327E-07   -0.45247E-07  2128   0.811E-03
   1 F= -.49063639E+03 E0= -.49063639E+03  d E =-.302221E-21
  in kB      -2.69264    -2.95063    -2.86996     5.63925    -0.29570     0.12949
  largest force 8.7 meV/Å
point 10
DAV:  14    -0.490636491352E+03   -0.42528E-07   -0.83879E-07  2104   0.834E-03
   1 F= -.49063649E+03 E0= -.49063649E+03  d E =-.292858E-21
  in kB      -2.73795    -3.00794    -2.94826     5.72133    -0.29447     0.13143
  largest force 12.0 meV/Å
point 11
DAV:  14    -0.490635988302E+03    0.12298E-06   -0.34764E-06  2496   0.285E-02
   1 F= -.49063599E+03 E0= -.49063599E+03  d E =-.342375E-22
  in kB      -2.62714    -2.90491    -2.93225     6.02557    -0.26620     0.10990
  largest force 15.5 meV/Å
point 12
DAV:  14    -0.490636548795E+03   -0.61475E-07   -0.14858E-06  2224   0.235E-02
   1 F= -.49063655E+03 E0= -.49063655E+03  d E =-.200055E-21
  in kB      -2.72666    -2.97538    -2.92282     5.80639    -0.27526     0.13342
  largest force 7.7 meV/Å
point 13
DAV:  14    -0.490636394414E+03   -0.14358E-06   -0.92240E-07  2176   0.170E-02
   1 F= -.49063639E+03 E0= -.49063639E+03  d E =-.111507E-21
  in kB      -2.76331    -2.99870    -2.99189     5.92634    -0.25801     0.11278
  largest force 9.4 meV/Å
point 14
DAV:  14    -0.490636536340E+03   -0.56665E-07   -0.60635E-07  2128   0.160E-02
   1 F= -.49063654E+03 E0= -.49063654E+03  d E =-.263762E-21
  in kB      -2.72769    -2.96697    -2.94231     5.83873    -0.27151     0.12231
  largest force 7.9 meV/Å
point 15
DAV:  14    -0.490636510687E+03   -0.13422E-06   -0.12586E-06  2152   0.135E-02
   1 F= -.49063651E+03 E0= -.49063651E+03  d E =-.391694E-21
  in kB      -2.79042    -3.02464    -2.95685     5.81064    -0.26191     0.07005
  largest force 11.2 meV/Å
point 16
DAV:  14    -0.490636356345E+03   -0.12412E-05   -0.14241E-06  2192   0.214E-02
   1 F= -.49063636E+03 E0= -.49063636E+03  d E =-.682378E-21
  in kB      -2.83250    -3.04024    -2.93979     5.77761    -0.25640     0.01222
  largest force 9.8 meV/Å
point 17
DAV:  14    -0.490636489446E+03   -0.28544E-07   -0.61176E-07  2128   0.122E-02
   1 F= -.49063649E+03 E0= -.49063649E+03  d E =-.677378E-21
  in kB      -2.81912    -3.01953    -2.96107     5.79943    -0.26662     0.05409
  largest force 10.8 meV/Å
point 18
DAV:  14    -0.490636500698E+03   -0.61089E-07   -0.64768E-07  2008   0.978E-03
   1 F= -.49063650E+03 E0= -.49063650E+03  d E =-.104979E-20
  in kB      -2.83726    -3.02059    -2.98378     5.78771    -0.27190     0.04468
  largest force 5.0 meV/Å
point 19
DAV:  14    -0.490636501013E+03   -0.42273E-08   -0.92506E-08  1960   0.446E-03
   1 F= -.49063650E+03 E0= -.49063650E+03  d E =-.139328E-20
  in kB      -2.83517    -3.02043    -2.98311     5.78685    -0.27196     0.04271
  largest force 3.4 meV/Å
```

The last point's cell, positions and forces are:

```
  volume of cell :      685.68
      direct lattice vectors                 reciprocal lattice vectors
     5.419310600 -0.041132800  0.002567600     0.184538709  0.000721681 -0.016707502
    -0.038320300  9.771649100 -0.001171100     0.000776911  0.102339881 -0.000309314
     1.172244100  0.030238400 12.949047800    -0.000036521  0.000009112  0.077229040

 POSITION                                       TOTAL-FORCE (eV/Angst)
 -----------------------------------------------------------------------------------
      4.20194      7.64662     11.86323         0.000202      0.001225      0.000743
      1.49125      6.90127     11.84953        -0.000151     -0.000802      0.000647
      2.42909      2.21571      1.24765         0.000209     -0.000060      0.000208
      5.09412      2.66506      1.12739        -0.000157     -0.000204     -0.000912
      1.46680      2.96760      6.60319         0.000781     -0.000215     -0.001183
      4.18279      1.77111      6.66321         0.001227     -0.000249     -0.000615
      4.95318      4.26841      8.02494        -0.000025     -0.000014     -0.000041
      2.23250      0.45568      8.04425         0.000117      0.000109     -0.000466
      1.61487      5.40422      4.95212         0.000983     -0.000355      0.000200
      4.30615      9.15674      4.96023         0.001126     -0.000518      0.000370
      3.21195      2.76353      9.07468        -0.000715      0.001468     -0.001354
      5.93525      1.97089      9.08783        -0.000684     -0.000671     -0.000524
      4.71465      2.72100     11.62565        -0.001873     -0.001067     -0.000315
      2.03142      1.99982     11.65666        -0.002146      0.001206     -0.000341
      4.63120      7.46525      1.42876        -0.000032      0.000935     -0.000968
      2.69193      9.49855      2.68486         0.000994      0.000139      0.001553
      1.10982      9.50354     10.55476        -0.002454      0.001439      0.000322
      5.03577      9.27865      7.33904         0.001924     -0.000134     -0.000605
      0.58192      7.67717      3.91772         0.001251     -0.000187      0.000326
      3.34001      6.88932      3.89681         0.001260     -0.000455      0.000335
      1.49668      0.33541      5.68437         0.001283     -0.000408      0.000079
      4.18921      4.40925      5.64545         0.002020     -0.000708     -0.000756
      2.37271      7.84805      6.36834         0.001234     -0.000346      0.000742
      5.09414      6.65116      6.39019         0.001394     -0.000224     -0.000395
      4.10706      2.20669      3.69451         0.000004      0.000458      0.000430
      1.94904      6.89452      1.38274         0.000077     -0.001083     -0.000029
      2.36248      5.21481      7.32165         0.001662     -0.000711     -0.000777
      3.87313      5.06487     10.50455        -0.001678     -0.001324      0.000163
      0.58397      4.73008      2.60016        -0.001382      0.002709      0.001406
      5.48153      0.06356      2.32210         0.000948      0.000180      0.001217
      1.12422      4.56272     10.26604        -0.001614     -0.001384      0.000737
      3.82678      0.17554     10.25782        -0.000968     -0.000577      0.001422
      3.26608      6.18504      5.76177        -0.001025      0.000228      0.000674
      0.52170      8.35374      5.76908        -0.000927      0.000283      0.000019
      6.01711      1.27936      7.24350        -0.000343     -0.000196      0.001489
      3.30811      3.44053      7.20871        -0.000766      0.000413      0.001403
      5.98328      4.76785      6.46505        -0.000728      0.000073      0.000091
      3.25417      9.72095      6.48497        -0.000389      0.000321     -0.000619
      4.91857      3.49922      9.87299         0.001984      0.000771      0.000646
      2.22110      1.24300      9.88484         0.001911     -0.000791      0.000190
      1.61165      6.23536      3.14867        -0.001679      0.001010      0.000220
      4.29485      8.47079      3.08527        -0.000894     -0.000177     -0.000566
      3.94736      3.80232      2.44654         0.002235      0.000486     -0.000234
      1.50197      1.47813      3.06849        -0.002197     -0.001367     -0.001305
      2.24173      6.29722      9.99366        -0.000242      0.000941     -0.000192
      4.93937      8.23221      9.99501        -0.000076     -0.000722     -0.000050
      5.20880      6.09790     12.84728         0.000088      0.000856     -0.001726
      2.50759      8.45880     12.89552        -0.000722      0.000191     -0.000290
      3.97321      1.17086      0.17453         0.000745     -0.000940     -0.000291
      1.27147      3.56456      0.06966        -0.001791      0.000448     -0.001074
 -----------------------------------------------------------------------------------
    total drift:                               -0.000500     -0.002374      0.001476
```

### From the stresses to their changes

With a finite basis, VASP's normal stresses carry an offset, which its energies don't, and which falls as one over the volume. It can be read from any strain that changes the volume, provided that both its cells settled and stayed in the same state. Between the two signs, Simpson's rule gives the work per volume as (σ₊ + 4σ₀ + σ₋)·ε/3, and the excess of that over the rise in energy per volume, divided by the change in relative volume, is the offset.

| strain | work (MPa) | rise in energy (MPa) | change in relative volume | offset (GPa) |
| --- | --- | --- | --- | --- |
| 1 | 7.25 | 1.07 | 0.020 | 0.309 |
| 2 | 7.06 | 0.95 | 0.020 | 0.305 |
| 3 | 7.25 | 0.95 | 0.020 | 0.315 |

Their median, 0.309 GPa, times the unstrained volume over the cell's own, is taken off every normal stress from here on. The values span 0.010 GPa. That leaves the unstrained cell with a stress of 0.066 0.055 0.067 0.007 0.007 -0.007 GPa.

Strain 1. Less the offset, the relaxed stress is 1.133 0.367 0.244 0.007 -0.041 0.050 GPa, and the opposite strain's -1.075 -0.291 -0.153 0.001 0.045 -0.057. Half their difference is 1.104 0.329 0.199 0.003 -0.043 0.054 GPa. From the first points, with the atoms clamped, it is 1.604 0.691 0.515 0.015 -0.023 0.023 GPa. The atoms relaxed away from where the strain put them. Taking half the difference between the two signs, the root mean square and the largest shift of each element are, in mÅ: O 12.1 and 13.2; F 18.4 and 36.4; Mg 9.6 and 13.8; Sn 18.7 and 28.2.

Strain 2. Less the offset, the relaxed stress is 0.374 0.928 0.351 -0.008 0.019 0.035 GPa, and the opposite strain's -0.282 -0.887 -0.258 0.019 -0.016 -0.043. Half their difference is 0.328 0.908 0.305 -0.014 0.018 0.039 GPa. From the first points, with the atoms clamped, it is 0.690 1.552 0.602 0.002 -0.006 0.003 GPa. The atoms relaxed away from where the strain put them. Taking half the difference between the two signs, the root mean square and the largest shift of each element are, in mÅ: O 16.9 and 20.8; F 12.4 and 39.2; Mg 8.2 and 13.2; Sn 17.0 and 20.5.

Strain 3. Less the offset, the relaxed stress is 0.249 0.332 0.859 -0.010 -0.019 0.051 GPa, and the opposite strain's -0.152 -0.271 -0.809 0.026 0.023 -0.056. Half their difference is 0.201 0.301 0.834 -0.018 -0.021 0.053 GPa. From the first points, with the atoms clamped, it is 0.514 0.602 1.680 -0.023 -0.097 0.005 GPa. The atoms relaxed away from where the strain put them. Taking half the difference between the two signs, the root mean square and the largest shift of each element are, in mÅ: O 39.4 and 42.9; F 23.2 and 81.4; Mg 12.0 and 18.6; Sn 28.4 and 37.3.

Strain 4. Less the offset, the relaxed stress is 0.063 0.022 0.019 0.495 0.034 -0.027 GPa, and the opposite strain's 0.048 0.068 0.081 -0.485 -0.023 0.021. Half their difference is 0.008 -0.023 -0.031 0.490 0.028 -0.024 GPa. From the first points, with the atoms clamped, it is 0.022 0.004 -0.034 0.822 -0.001 0.000 GPa. The atoms relaxed away from where the strain put them. Taking half the difference between the two signs, the root mean square and the largest shift of each element are, in mÅ: O 14.7 and 18.9; F 11.9 and 33.8; Mg 8.6 and 15.2; Sn 18.0 and 22.4.

Strain 5. Less the offset, the relaxed stress is 0.000 0.079 0.032 0.026 0.245 0.016 GPa, and the opposite strain's 0.131 0.024 0.097 -0.031 -0.190 -0.028. Half their difference is -0.065 0.027 -0.033 0.029 0.217 0.022 GPa. From the first points, with the atoms clamped, it is -0.037 -0.011 -0.147 -0.001 0.676 0.029 GPa. The atoms relaxed away from where the strain put them. Taking half the difference between the two signs, the root mean square and the largest shift of each element are, in mÅ: O 28.5 and 38.1; F 27.5 and 105.2; Mg 14.3 and 23.2; Sn 15.5 and 29.0.

Strain 6. Less the offset, the relaxed stress is 0.136 0.112 0.152 -0.019 0.029 0.565 GPa, and the opposite strain's -0.026 -0.007 -0.011 0.027 -0.004 -0.579. Half their difference is 0.081 0.060 0.082 -0.023 0.016 0.572 GPa. From the first points, with the atoms clamped, it is 0.033 0.004 0.006 0.000 0.029 1.007 GPa. The atoms relaxed away from where the strain put them. Taking half the difference between the two signs, the root mean square and the largest shift of each element are, in mÅ: O 20.4 and 31.6; F 15.0 and 29.5; Mg 9.5 and 21.5; Sn 18.1 and 31.0.

### Checks

The energies give a second estimate of each strain's stiffness, ε·Cε/|ε|², which owes nothing to the stresses. It can be much noisier, since the number of plane waves changes in steps with the cell, and so is only a check against gross errors. The sag is the work done on a cell, by the trapezoid rule, less its rise in energy, as a mean over the two signs. It is near zero if the response is linear, and large if the atoms or electrons fell into another state.

| strain | stiffness from the stresses (GPa) | from the energies (GPa) | mean sag (meV/atom) | largest shift of an atom (mÅ) | largest stress that the fit misses (GPa) |
| --- | --- | --- | --- | --- | --- |
| 1 | 110.4 | 111.9 | -0.007 | 41.2 | 0.001 |
| 2 | 90.8 | 89.7 | 0.005 | 45.9 | 0.002 |
| 3 | 83.4 | 84.1 | -0.003 | 92.4 | 0.002 |
| 4 | 32.7 | 32.4 | 0.002 | 38.8 | 0.002 |
| 5 | 14.5 | 14.6 | -0.002 | 131.0 | 0.003 |
| 6 | 38.1 | 38.5 | -0.004 | 34.7 | 0.003 |

To test the k-mesh, strain 1's relaxed cells were calculated again on a 5×3×2 mesh, without relaxing further. Less the offset, the stress came out, in GPa, as:

```
strain 1          1.1414 0.3792 0.2484 0.0075 -0.0436 0.0500
strain 1 reversed -1.0655 -0.2742 -0.1482 0.0005 0.0416 -0.0563
```

Divided by the strain's smallest component, 1%, the change in half their difference moves a constant by at most 0.23 GPa.

To test the strain's size, strain 6 was repeated at half of it.

For ε₆ = 0.75%, the points were:

```
point 1
DAV:  14    -0.490647552203E+03    0.13404E-05   -0.19591E-06  2560   0.175E-02
   1 F= -.49064755E+03 E0= -.49064755E+03  d E =-.135365E-23
  in kB      -3.80846    -3.57378    -3.74823    -4.96733    -0.05741    -0.21529
  largest force 88.4 meV/Å
point 2
DAV:  12    -0.490650791499E+03   -0.18990E-07   -0.25569E-06  2552   0.265E-02
   1 F= -.49065079E+03 E0= -.49065079E+03  d E =-.334830E-21
  in kB      -4.19973    -4.03967    -4.19522    -2.74590     0.03595    -0.18680
  largest force 8.7 meV/Å
point 3
DAV:  10    -0.490650935534E+03    0.78272E-06   -0.84782E-06  3680   0.285E-02
   1 F= -.49065094E+03 E0= -.49065094E+03  d E =-.231474E-17
  in kB      -4.00237    -3.87402    -4.07643    -2.78651     0.08177    -0.10914
  largest force 10.0 meV/Å
point 4
DAV:  10    -0.490650910017E+03    0.25392E-06   -0.37231E-06  2600   0.303E-02
   1 F= -.49065091E+03 E0= -.49065091E+03  d E =-.536071E-15
  in kB      -4.04225    -3.83600    -3.99373    -2.80685     0.09993    -0.19274
  largest force 16.9 meV/Å
point 5
DAV:  14    -0.490650836735E+03   -0.56054E-07   -0.13890E-06  2176   0.167E-02
   1 F= -.49065084E+03 E0= -.49065084E+03  d E =-.223852E-12
  in kB      -4.01999    -3.89195    -4.06936    -2.79963     0.07198    -0.20873
  largest force 12.5 meV/Å
point 6
DAV:  14    -0.490650923969E+03    0.73560E-08   -0.60354E-07  2176   0.142E-02
   1 F= -.49065092E+03 E0= -.49065092E+03  d E =-.959969E-11
  in kB      -4.05936    -3.89843    -4.10016    -2.80951     0.05978    -0.08849
  largest force 9.4 meV/Å
point 7
DAV:  14    -0.490650784575E+03   -0.48240E-07   -0.47579E-07  2176   0.965E-03
   1 F= -.49065078E+03 E0= -.49065078E+03  d E =-.106659E-30
  in kB      -4.05210    -3.90092    -4.12867    -2.81101     0.09714    -0.06583
  largest force 6.5 meV/Å
point 8
DAV:  14    -0.490650942636E+03   -0.52911E-07   -0.58263E-07  2176   0.104E-02
   1 F= -.49065094E+03 E0= -.49065094E+03  d E =-.158012E-30
  in kB      -4.05666    -3.91017    -4.10418    -2.80438     0.08943    -0.09843
  largest force 8.0 meV/Å
point 9
DAV:  14    -0.490650930867E+03   -0.91830E-07   -0.90292E-07  2152   0.138E-02
   1 F= -.49065093E+03 E0= -.49065093E+03  d E =-.229581E-30
  in kB      -4.06712    -3.91643    -4.13653    -2.79371     0.11513    -0.13640
  largest force 10.7 meV/Å
point 10
DAV:  14    -0.490650867626E+03    0.38520E-06   -0.49984E-07  2176   0.866E-03
   1 F= -.49065087E+03 E0= -.49065087E+03  d E =-.423501E-30
  in kB      -4.09921    -3.90573    -4.18585    -2.83002     0.10802    -0.20248
  largest force 7.6 meV/Å
point 11
DAV:  14    -0.490650927108E+03   -0.70126E-07   -0.65771E-07  2128   0.128E-02
   1 F= -.49065093E+03 E0= -.49065093E+03  d E =-.154597E-29
  in kB      -4.11553    -3.91339    -4.16780    -2.86143     0.05987    -0.15207
  largest force 11.7 meV/Å
point 12
DAV:  14    -0.490650962531E+03   -0.98094E-07   -0.81201E-07  2176   0.155E-02
   1 F= -.49065096E+03 E0= -.49065096E+03  d E =-.619288E-29
  in kB      -4.09231    -3.92839    -4.14311    -2.80965     0.08289    -0.14526
  largest force 2.2 meV/Å
point 13
DAV:  14    -0.490650963021E+03   -0.10623E-07   -0.11437E-07  1984   0.539E-03
   1 F= -.49065096E+03 E0= -.49065096E+03  d E =-.166631E-28
  in kB      -4.09888    -3.93467    -4.14962    -2.80932     0.08302    -0.14480
  largest force 2.8 meV/Å
```

For ε₆ = −0.75%, the points were:

```
point 1
DAV:  14    -0.490647006901E+03    0.20245E-06   -0.82642E-07  2560   0.172E-02
   1 F= -.49064701E+03 E0= -.49064701E+03  d E =-.673486E-23
  in kB      -3.52156    -3.56332    -3.72427     5.10928    -0.06329     0.07264
  largest force 91.9 meV/Å
point 2
DAV:  11    -0.490650496833E+03    0.12193E-05   -0.75527E-06  2888   0.348E-02
   1 F= -.49065050E+03 E0= -.49065050E+03  d E =-.235386E-15
  in kB      -3.29667    -3.30972    -3.32937     2.86988    -0.08885     0.05884
  largest force 11.0 meV/Å
point 3
DAV:  17    -0.490650127834E+03   -0.27301E-06   -0.12971E-05  3392   0.272E-02
   1 F= -.49065013E+03 E0= -.49065013E+03  d E =-.452260E-29
  in kB      -3.30571    -3.36024    -3.26228     2.57715    -0.13700     0.14499
  largest force 22.1 meV/Å
point 4
DAV:  13    -0.490650494956E+03   -0.12494E-05   -0.73593E-06  2680   0.260E-02
   1 F= -.49065049E+03 E0= -.49065049E+03  d E =-.523399E-25
  in kB      -3.54266    -3.65352    -3.61464     2.77567    -0.13600     0.08505
  largest force 16.9 meV/Å
point 5
DAV:  14    -0.490650165753E+03   -0.93889E-07   -0.87359E-07  2176   0.141E-02
   1 F= -.49065017E+03 E0= -.49065017E+03  d E =-.494173E-25
  in kB      -3.17801    -3.35538    -3.32414     2.70405    -0.22524     0.15832
  largest force 21.9 meV/Å
point 6
DAV:  14    -0.490650541971E+03    0.34037E-07   -0.56820E-07  2176   0.161E-02
   1 F= -.49065054E+03 E0= -.49065054E+03  d E =-.713013E-25
  in kB      -3.21683    -3.31826    -3.29986     2.79199    -0.16060     0.10396
  largest force 7.1 meV/Å
point 7
DAV:  14    -0.490650568763E+03   -0.17957E-07   -0.60356E-07  2032   0.111E-02
   1 F= -.49065057E+03 E0= -.49065057E+03  d E =-.872315E-25
  in kB      -3.21902    -3.34545    -3.31559     2.82900    -0.19097     0.10152
  largest force 9.4 meV/Å
point 8
DAV:  14    -0.490650603766E+03   -0.10267E-06   -0.65294E-07  2152   0.122E-02
   1 F= -.49065060E+03 E0= -.49065060E+03  d E =-.122655E-24
  in kB      -3.17659    -3.27246    -3.27043     2.91314    -0.20593     0.08197
  largest force 22.5 meV/Å
point 9
DAV:  14    -0.490650619378E+03   -0.10240E-06   -0.59773E-07  2152   0.121E-02
   1 F= -.49065062E+03 E0= -.49065062E+03  d E =-.311462E-24
  in kB      -3.15973    -3.29634    -3.29612     2.89891    -0.18182     0.09744
  largest force 10.7 meV/Å
point 10
DAV:  14    -0.490650540799E+03   -0.13203E-06   -0.15816E-06  2312   0.229E-02
   1 F= -.49065054E+03 E0= -.49065054E+03  d E =-.720151E-24
  in kB      -3.15858    -3.29071    -3.28568     2.85995    -0.18550     0.01591
  largest force 12.3 meV/Å
point 11
DAV:  14    -0.490650026481E+03   -0.18095E-06   -0.14833E-06  2424   0.180E-02
   1 F= -.49065003E+03 E0= -.49065003E+03  d E =-.280340E-23
  in kB      -3.20237    -3.34508    -3.33183     2.77470    -0.18672    -0.13957
  largest force 32.0 meV/Å
point 12
DAV:  14    -0.490650458353E+03   -0.31558E-06   -0.19252E-06  2200   0.177E-02
   1 F= -.49065046E+03 E0= -.49065046E+03  d E =-.101179E-23
  in kB      -3.21327    -3.32523    -3.29314     2.80280    -0.17059    -0.03198
  largest force 11.0 meV/Å
point 13
DAV:  14    -0.490650526767E+03   -0.35747E-07   -0.91799E-07  2152   0.163E-02
   1 F= -.49065053E+03 E0= -.49065053E+03  d E =-.159049E-23
  in kB      -3.22395    -3.35782    -3.36328     2.85212    -0.17503    -0.01943
  largest force 10.2 meV/Å
point 14
DAV:  14    -0.490650558737E+03   -0.12209E-07   -0.57944E-07  2008   0.139E-02
   1 F= -.49065056E+03 E0= -.49065056E+03  d E =-.144055E-23
  in kB      -3.23498    -3.35744    -3.37133     2.87160    -0.17050    -0.02230
  largest force 6.6 meV/Å
point 15
DAV:  14    -0.490650540693E+03   -0.11754E-06   -0.11180E-06  2176   0.191E-02
   1 F= -.49065054E+03 E0= -.49065054E+03  d E =-.686236E-24
  in kB      -3.23933    -3.30182    -3.32337     2.92468    -0.13776    -0.04372
  largest force 8.9 meV/Å
point 16
DAV:  14    -0.490650607377E+03   -0.36896E-07   -0.36554E-07  2128   0.993E-03
   1 F= -.49065061E+03 E0= -.49065061E+03  d E =-.185645E-23
  in kB      -3.21855    -3.31497    -3.33533     2.89362    -0.15259    -0.01764
  largest force 3.8 meV/Å
point 17
DAV:  14    -0.490650607355E+03    0.85056E-08   -0.70342E-08  1984   0.323E-03
   1 F= -.49065061E+03 E0= -.49065061E+03  d E =-.242676E-23
  in kB      -3.22801    -3.32458    -3.34558     2.89395    -0.15253    -0.01790
  largest force 3.8 meV/Å
```

Less the offset, the relaxed stress is 0.101 0.084 0.106 -0.008 0.014 0.281 GPa, and the opposite strain's 0.014 0.023 0.025 0.015 0.002 -0.289. Half their difference is 0.044 0.031 0.040 -0.012 0.006 0.285 GPa. Doubled, that is 0.087 0.061 0.080 -0.024 0.013 0.570 GPa, against the whole strain's 0.081 0.060 0.082 -0.023 0.016 0.572. The difference has a part of 0.0020 GPa that is common to the three normal stresses, and at most 0.0042 GPa besides. The first is read as noise in the pressure, which any strain would have, and over a normal strain of 1% it is 0.20 GPa in a constant. The second holds noise as well as any curvature, and over the whole strain's smallest component, 1.5%, it is 0.28 GPa.

### The tensor

A least-squares fit of a tensor with the crystal's symmetry to all these stresses has 15 to spare. It leaves at most 0.27 GPa unexplained in a constant, and a standard deviation of 0.13 GPa. With the atoms relaxed it is, in GPa:

```
   110.4     32.8     20.0      0.4     -4.3      5.4
    32.8     90.8     30.3     -1.5      1.8      4.0
    20.0     30.3     83.4     -2.0     -2.2      5.4
     0.4     -1.5     -2.0     32.7      1.9     -1.6
    -4.3      1.8     -2.2      1.9     14.5      1.3
     5.4      4.0      5.4     -1.6      1.3     38.1
```

With the atoms clamped it is:

```
   160.4     69.0     51.5      1.5     -2.4      2.3
    69.0    155.2     60.2      0.2     -0.7      0.3
    51.5     60.2    168.0     -2.3     -9.8      0.5
     1.5      0.2     -2.3     54.8     -0.1      0.0
    -2.4     -0.7     -9.8     -0.1     45.0      1.9
     2.3      0.3      0.5      0.0      1.9     67.2
```

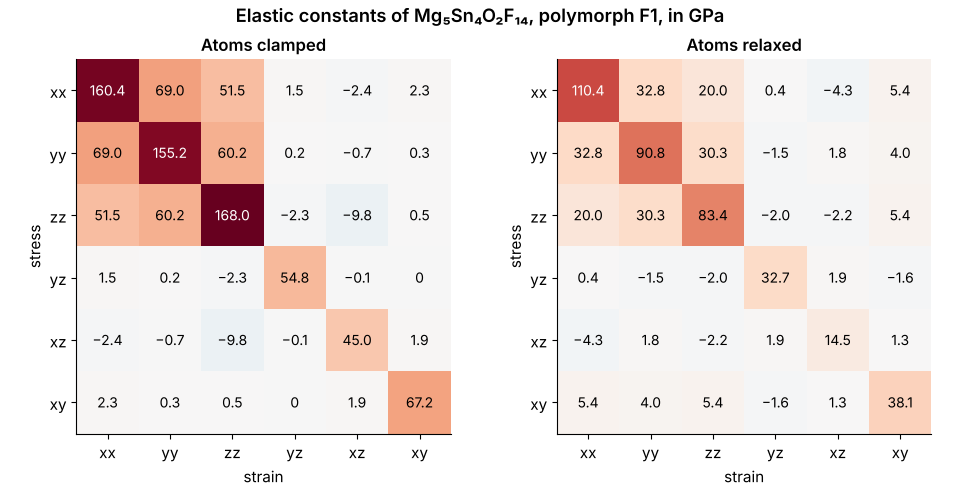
The elastic constants of polymorph F1 in GPa, with the atoms carried along by the strain (left) and after they relax (right). The atoms' own relaxation lowers the six diagonal constants by 31 to 68%.

The error bar of a constant is taken as the root of the summed squares of the fit's scatter, the change with the mesh and the change with the size of the strain, which is √(0.13² + 0.23² + 0.28²) = 0.38 GPa. A constant with an index of 1, 2 or 3 also has the noise in the pressure, which makes √(0.38² + 0.20²) = 0.43 GPa. It covers those alone, as far as the runs here test them. It leaves out the cutoff, the Fourier grids, the limit on forces, the stress left in the unstrained cell, the functional's error and the effect of temperature.

A crystal is mechanically stable if every strain costs energy, which needs all six eigenvalues to be positive in Kelvin's form, where each shear's row and column is multiplied by √2. They are 27.0, 55.9, 64.6, 74.4, 79.0 and 154.2 GPa. It is mechanically stable, since the tensor's least eigenvalue is 27.0 GPa, for a strain in the proportions ε₁ = 0.08, ε₂ = −0.1, ε₃ = 0.07, ε₄ = −0.11, ε₅ = 1, ε₆ = −0.08. This tests uniform strains only. The atoms relax within each strained cell's own size and symmetry, so an unstable vibration need not show.

In 3 of the 15 cells the relaxation stopped above the limit on forces, at up to 8 meV/Å.

### A polycrystal's moduli

The compliance is the tensor's inverse. In 1/TPa it is:

```
   10.49    -3.46    -1.10    -0.63     3.59    -1.11
   -3.46    13.77    -4.24     0.61    -3.45    -0.20
   -1.10    -4.24    13.96     0.47     2.35    -1.45
   -0.63     0.61     0.47    31.01    -4.37     1.39
    3.59    -3.45     2.35    -4.37    71.77    -3.07
   -1.11    -0.20    -1.45     1.39    -3.07    26.78
```

Voigt's bound gives every grain the same strain. With A = C₁₁ + C₂₂ + C₃₃ = 284.6, B = C₁₂ + C₁₃ + C₂₃ = 83.1 and D = C₄₄ + C₅₅ + C₆₆ = 85.3 GPa, the bulk modulus is (A + 2B)/9 = 50.1 GPa and the shear modulus (A − B + 3D)/15 = 30.5 GPa. Reuss's bound gives every grain the same stress. The same sums of the compliance are A′ = 38.21, B′ = -8.80 and D′ = 129.56 per TPa, so the bulk modulus is 1/(A′ + 2B′) = 48.5 GPa and the shear modulus 15/(4A′ − 4B′ + 3D′) = 26.0 GPa.

Hill's means of the two bounds are K = 49.3 GPa and G = 28.2 GPa. Young's modulus is then 9KG/(3K + G) = 71.1 GPa, and Poisson's ratio (3K − 2G)/(6K + 2G) = 0.259. The universal index of anisotropy comes from the ratios of the bounds, as 5 × 30.482/26.010 + 50.091/48.506 − 6 = 0.89, where an isotropic solid has 0.

Pugh's ratio K/G is 1.75. The larger it is, the more easily the crystal shears for its resistance to compression.

### How it depends on direction

Written with four indices, C_ijkl is the entry of Voigt's matrix, and S_ijkl is that of the compliance above, halved for each of its two pairs of indices that is a shear. Along a unit vector n, Young's modulus is 1/(S_ijkl n_i n_j n_k n_l), and the linear compressibility, by which a pressure shortens that direction, is S_ijkk n_i n_j. The shear modulus and Poisson's ratio also depend on a second direction at right angles, so the table has their ranges. The squares of the three sound speeds are the eigenvalues of C_ijkl n_j n_l over the density. The directions are those of the conventional cell.

| direction | Young's modulus (GPa) | linear compressibility (1/TPa) | shear modulus (GPa) | Poisson's ratio | sound speeds (km/s) |
| --- | --- | --- | --- | --- | --- |
| [1 0 0] | 95.3 | 5.93 | 13.9 to 37.6 | 0.10 to 0.33 | 1.81, 2.96, 5.06 |
| [0 1 0] | 72.6 | 6.06 | 31.9 to 37.9 | 0.15 to 0.41 | 2.73, 2.97, 4.59 |
| [0 0 1] | 67.9 | 8.82 | 14.0 to 32.6 | 0.08 to 0.32 | 1.81, 2.74, 4.36 |
| [1 1 0] | 84.5 | 4.86 | 26.7 to 34.8 | 0.15 to 0.44 | 2.62, 2.83, 4.97 |
| [1 −1 0] | 79.6 | 7.20 | 21.7 to 34.6 | 0.19 to 0.24 | 2.44, 2.86, 4.59 |
| [1 0 1] | 44.0 | 9.07 | 22.4 to 33.1 | 0.23 to 0.37 | 2.46, 2.78, 4.04 |
| [1 0 −1] | 62.0 | 7.62 | 18.2 to 33.8 | 0.19 to 0.33 | 2.32, 2.79, 4.33 |
| [0 1 1] | 76.6 | 7.92 | 18.1 to 28.9 | 0.15 to 0.24 | 2.31, 2.60, 4.49 |
| [0 1 −1] | 78.4 | 7.73 | 16.9 to 28.8 | 0.12 to 0.28 | 2.17, 2.60, 4.62 |
| [1 1 1] | 66.8 | 7.74 | 18.5 to 31.9 | 0.03 to 0.45 | 2.22, 2.78, 4.52 |
| [1 1 −1] | 79.2 | 6.48 | 19.9 to 28.7 | 0.05 to 0.44 | 2.41, 2.62, 4.72 |
| [1 −1 1] | 55.7 | 8.54 | 19.9 to 32.4 | 0.09 to 0.43 | 2.25, 2.79, 4.34 |
| [1 −1 −1] | 66.0 | 7.70 | 22.9 to 29.7 | 0.04 to 0.45 | 2.48, 2.69, 4.38 |

Over all directions, given as Cartesian unit vectors, Young's modulus runs from 37.2 GPa along (0.69, -0.10, 0.72) to 103.4 GPa along (0.91, 0.42, -0.03), and the linear compressibility runs from 4.34 per TPa along (0.74, 0.62, -0.25) to 9.14 per TPa along (0.40, -0.11, 0.91). The shear modulus runs from 13.8 to 39.0 GPa, and Poisson's ratio from -0.05 to 0.71.

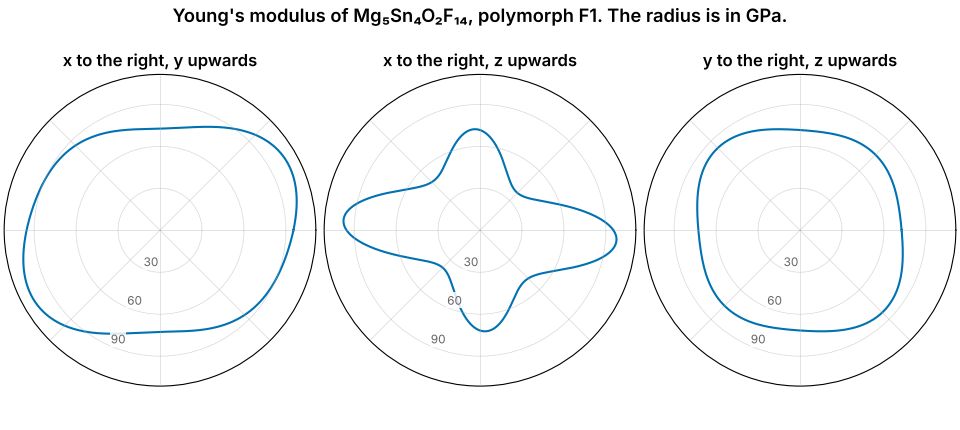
Young's modulus of polymorph F1 along each direction in the three Cartesian planes. An isotropic solid would give three equal circles. Over all directions, in these planes or not, it runs from 37.2 to 103.4 GPa.

### Sound and the Debye temperature

With the standard atomic masses, the cell's 1788.68 u in 685.71 Å³ make a density ρ of 4.332 g/cm³. In a polycrystal the longitudinal speed is √((K + 4G/3)/ρ) = 4.481 km/s and the transverse √(G/ρ) = 2.554 km/s. With these as v_l and v_t, Debye's mean speed is v = [(2/v_t³ + 1/v_l³)/3]^(−1/3) = 2.838 km/s. Averaging the single crystal's own 1/v³ over directions gives 2.810 km/s instead. With 50 atoms in the cell, Debye's wave number is k_D = (6π² N/V)^(1/3) = 1.6284 per Å, and the Debye temperature is ħ k_D v/k_B = 353 K. It governs the lattice's heat capacity at low temperatures, and ignores the optical branches.

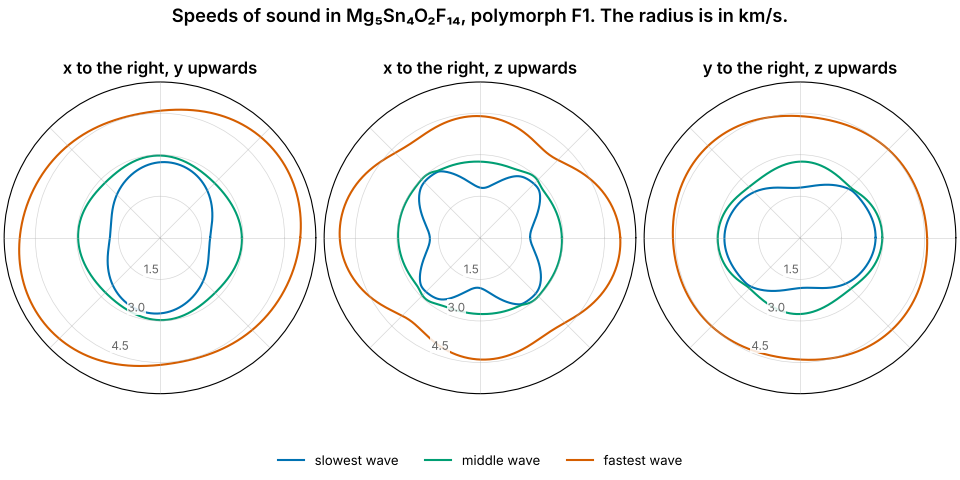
The phase speeds of the three sound waves of polymorph F1 along each direction in the three Cartesian planes. In these planes the slowest falls to 1.80 km/s, and the fastest reaches 5.21 km/s.

For error bars, the working above was repeated on 1,000 tensors. In each, every independent constant was shifted by a Gaussian draw with a standard deviation of 0.38 GPa. The noise in the pressure, 0.20 GPa, was drawn once for all the constants whose indices are both at most 3, and separately for each that has one such index. Half the range that holds the middle 68% of the results gives K = 49.3 ± 0.3 GPa, G = 28.2 ± 0.2 GPa, a Young's modulus of 71.1 ± 0.4 GPa, a Poisson's ratio of 0.259 ± 0.002, a longitudinal speed of 4.48 ± 0.01 km/s, a transverse speed of 2.55 ± 0.01 km/s and a Debye temperature of 353 ± 1 K. These leave out the uncertainty of Hill's mean itself, which the bounds put within ±0.8 GPa for K and ±2.2 GPa for G.

### Films

A film that is held to a substrate has an equal strain e in its plane and no stress on its faces. Its energy per volume is M e², where M is the plane's biaxial modulus, and its strain along the normal is proportional to e. The tensor gives these for the low-index planes:

| plane | biaxial modulus (GPa) | normal strain over e | energy at a misfit of 2% (meV/atom) |
| --- | --- | --- | --- |
| (1 0 0) | 103.3 | -0.47 | 3.5 |
| (0 1 0) | 94.0 | -0.69 | 3.2 |
| (0 0 1) | 118.2 | -0.60 | 4.0 |
| (1 1 0) | 95.5 | -0.49 | 3.3 |
| (1 0 1) | 85.9 | -0.84 | 2.9 |
| (1 0 −1) | 84.1 | -0.78 | 2.9 |
| (1 −1 0) | 115.4 | -0.47 | 4.0 |
| (0 1 1) | 107.8 | -0.61 | 3.7 |
| (0 1 −1) | 106.0 | -0.56 | 3.6 |
| (1 1 1) | 94.3 | -0.59 | 3.2 |
| (1 1 −1) | 85.9 | -0.65 | 2.9 |
| (1 −1 1) | 98.2 | -0.76 | 3.4 |
| (1 −1 −1) | 100.7 | -0.68 | 3.4 |

### How far to trust it

These are the constants of a perfect crystal at 0 K without vibrations. Warming usually softens a crystal, and pores soften a polycrystal much more. No error bar here covers the functional's own error. The cell has no centre of inversion, so a strain may polarise it. These constants are at zero electric field, and the sound speeds leave out the stiffening that such a polarisation would bring.

## Ideal strength of Mg5Sn4O2F14, polymorph F1

The ideal strength is the highest stress that a perfect crystal bears before it gives way. A real one fails at its flaws far sooner, but the ideal strength sets the limit, and shows which bonds go first and whether shear or tension is the easier way to fail.

This polymorph has several orderings, and the values are for one of them: F1-1, 50 atoms in P1, standing for 87% of the weight at 300 K.

The settings and the unstrained structure are those of the elastic constants: VASP with plane waves up to 600 eV and r²SCAN+rVV10, in a cell of 50 atoms with a 3×2×2 k-mesh. There is no spin polarisation or spin–orbit coupling. A load is applied in steps, each to the last one's relaxed cell. One strain is imposed, and the other five and the atoms relax until those stresses match the unstrained cell's, to forces under 10 meV/Å, or 20 after eight points. A relaxation starts from a guess in the open learned potential PET-OMat, where that stays near the start. That guess could break a bond too soon, so where the stress falls by over 3% straight after its highest, the step is done again without it. A load ends once its stress has fallen by about 2% from its highest, or after twelve steps, or at a step that doesn't settle. So only the first peak is found, which may be a slip or a change of structure rather than a fracture. The first pull is across the most widely spaced planes. The shear slides the most widely spaced planes along their shortest repeat, in one sense only. The cell keeps whatever symmetry the load leaves it, so a weaker way of failing that breaks that symmetry, or needs a larger cell, would be missed. The numbers of k-points and of points in the Fourier grids stay as they were, so along a stretch the k-mesh gets finer and the grids coarser.

For each point the listings have VASP's last cycle, its energy in eV and its stress, and then the largest force. The stress is in kbar, in the order xx, yy, zz, xy, yz, zx, and is positive in compression. In the tables it is multiplied by −0.1 and resolved on the load. It is the true stress, and the strain is the engineering one. Normal stresses first have the finite basis's offset taken off, which is 0.309 GPa, with tension positive, times the unstrained volume over the cell's own. The unstrained cell keeps a stress of 0.066 0.055 0.067 0.007 0.007 -0.007 GPa, with tension positive and in the order xx, yy, zz, yz, xz, xy. Indices are the conventional cell's, and Cartesian directions refer to the frame that has x along a and y along b. The unstrained cell's last point was:

```
DAV:  14    -0.490655332964E+03   -0.18284E-07   -0.71224E-08  1960   0.467E-03
   1 F= -.49065533E+03 E0= -.49065533E+03  d E =-.120274E-24
  in kB      -3.74857    -3.64278    -3.76367     0.06657    -0.06813    -0.06991
```

Gaps are followed on the k-mesh alone, whose points are in the calculated cell's reciprocal vectors, so the true one may be smaller.

The levels, in eV, are:

```
on the mesh  k = 0.0000 0.0000 0.5000  highest filled 2.6790  lowest empty 5.0875
on the mesh  k = 0.0000 0.5000 0.0000  highest filled 2.5316  lowest empty 5.0815
```

The gap is 5.0815 − 2.6790 = 2.4025 eV.

### The pull across (0 0 1)

In Cartesian axes the pull is along (0.00, 0.00, 1.00). Each step adds a strain of 4% to the last cell.

Step 1:

```
point 1
DAV:  13    -0.490117330981E+03    0.17718E-05   -0.18750E-06  2560   0.195E-02
   1 F= -.49011733E+03 E0= -.49011733E+03  d E =-.178415E-23
  in kB     -21.50826   -24.73257   -62.35780    -0.11963     0.58916     2.80977
  largest force 792.1 meV/Å
point 2
DAV:  16    -0.490406273486E+03   -0.11680E-05   -0.30720E-06  2584   0.268E-02
   1 F= -.49040627E+03 E0= -.49040627E+03  d E =-.391879E-29
  in kB      -4.38604    -5.20389   -33.68879    -0.15612    -0.01406     0.16358
  largest force 55.3 meV/Å
point 3
DAV:  13    -0.490416152619E+03    0.85988E-06   -0.18769E-05  4120   0.657E-02
   1 F= -.49041615E+03 E0= -.49041615E+03  d E =-.112535E-23
  in kB      -3.54694    -3.31450   -29.61091     0.09467     0.09757    -0.21475
  largest force 74.6 meV/Å
point 4
DAV:  15    -0.490416449494E+03    0.80872E-06   -0.61572E-06  3064   0.213E-02
   1 F= -.49041645E+03 E0= -.49041645E+03  d E =-.237626E-20
  in kB      -3.52125    -3.32900   -30.40398     0.08726    -0.17536    -0.13902
  largest force 29.6 meV/Å
point 5
DAV:  12    -0.490417262242E+03    0.15760E-06   -0.29390E-06  2464   0.261E-02
   1 F= -.49041726E+03 E0= -.49041726E+03  d E =-.159531E-19
  in kB      -3.53416    -3.47847   -30.61371     0.05053    -0.05168    -0.08645
  largest force 21.2 meV/Å
point 6
DAV:  17    -0.490408682186E+03   -0.45798E-06   -0.21426E-06  2392   0.204E-02
   1 F= -.49040868E+03 E0= -.49040868E+03  d E =-.302121E-18
  in kB      -4.55204    -5.04328   -32.09857     0.02003     0.50338     0.15120
  largest force 200.9 meV/Å
point 7
DAV:  14    -0.490417580146E+03   -0.44453E-06   -0.15097E-05  3600   0.304E-02
   1 F= -.49041758E+03 E0= -.49041758E+03  d E =-.280455E-17
  in kB      -3.84079    -3.80357   -30.75339     0.01924     0.05075    -0.02267
  largest force 33.2 meV/Å
point 8
DAV:  14    -0.490417748824E+03    0.19518E-05   -0.31939E-06  2352   0.211E-02
   1 F= -.49041775E+03 E0= -.49041775E+03  d E =-.366427E-17
  in kB      -3.56402    -3.61092   -30.34307     0.10276     0.08645    -0.01413
  largest force 67.2 meV/Å
point 9
DAV:  10    -0.490417885056E+03   -0.39188E-06   -0.22895E-05  4744   0.291E-02
   1 F= -.49041789E+03 E0= -.49041789E+03  d E =-.119979E-16
  in kB      -3.76184    -3.73988   -30.44376     0.06151    -0.00827    -0.06705
  largest force 21.7 meV/Å
point 10
DAV:   9    -0.490417892435E+03    0.18698E-05   -0.55359E-06  3240   0.791E-02
   1 F= -.49041789E+03 E0= -.49041789E+03  d E =-.254552E-16
  in kB      -3.55699    -3.45299   -30.02229     0.08542    -0.08889    -0.13973
  largest force 17.5 meV/Å
point 11
DAV:   8    -0.490417159255E+03    0.16282E-05   -0.22562E-05  5456   0.530E-02
   1 F= -.49041716E+03 E0= -.49041716E+03  d E =-.381340E-16
  in kB      -3.26788    -3.00600   -29.37976     0.09895    -0.16389    -0.24813
  largest force 32.7 meV/Å
point 12
DAV:  10    -0.490417221603E+03   -0.84788E-06   -0.56496E-06  2744   0.296E-02
   1 F= -.49041722E+03 E0= -.49041722E+03  d E =-.410321E-16
  in kB      -3.99506    -3.69926   -30.14419    -0.02382    -0.12351    -0.23739
  largest force 41.0 meV/Å
point 13
DAV:  10    -0.490417530538E+03    0.88614E-07   -0.38899E-06  2632   0.344E-02
   1 F= -.49041753E+03 E0= -.49041753E+03  d E =-.129332E-15
  in kB      -4.01483    -3.92697   -30.54780     0.03019    -0.11238    -0.03648
  largest force 18.8 meV/Å
```

The last point's cell, positions and forces are:

```
  volume of cell :      703.64
      direct lattice vectors                 reciprocal lattice vectors
     5.406093807 -0.009776133  0.020565966     0.185039267 -0.000339454 -0.016675856
     0.018119613  9.665386819  0.004310884     0.000188447  0.103461779 -0.000355332
     1.214090717  0.044053569 13.470943077    -0.000282558 -0.000032591  0.074259425

 POSITION                                       TOTAL-FORCE (eV/Angst)
 -----------------------------------------------------------------------------------
      4.32364      7.64913     12.42602        -0.000624     -0.006341     -0.000375
      1.62155      6.80200     12.40000        -0.003418      0.010470     -0.009842
      2.40106      2.11439      1.22526         0.006270      0.003791      0.007146
      5.06980      2.71789      1.08459         0.010939     -0.001574     -0.004809
      1.50681      2.95514      6.96013         0.001624      0.004321      0.008514
      4.20332      1.78968      6.99609         0.001757      0.005552      0.003577
      4.98812      4.29029      8.38760         0.001141     -0.001316     -0.000122
      2.26774      0.45127      8.37892         0.002538      0.004477     -0.006639
      1.66055      5.32913      5.16162        -0.000673      0.002081      0.004780
      4.35428      9.10912      5.17125         0.001818      0.000335     -0.000097
      3.21694      2.78227      9.44437        -0.001472      0.000306     -0.002382
      5.92466      1.97162      9.45694        -0.002344     -0.000017     -0.003489
      4.71465      2.69429     12.05743         0.004021     -0.005017     -0.001235
      2.03540      2.01990     12.06564         0.008247      0.003418     -0.003349
      4.67389      7.39132      1.54203        -0.001838     -0.003470      0.002031
      2.79386      9.35942      2.78383        -0.000478      0.002466     -0.001944
      1.17524      9.39916     10.95571        -0.001127      0.004746     -0.005227
      5.09944      9.17704      7.60277         0.000493     -0.001963     -0.008792
      0.66789      7.60960      4.09366        -0.003790     -0.002087      0.008289
      3.41447      6.80148      4.07475        -0.002208     -0.001818      0.009930
      1.51090      0.39412      5.96814         0.004671      0.002503      0.001119
      4.23186      4.35638      5.96574         0.005912      0.003872      0.008137
      2.43004      7.78875      6.56593        -0.000055     -0.000190     -0.004493
      5.13477      6.62282      6.59396        -0.000388      0.002701     -0.002029
      4.29995      2.25700      3.73409         0.006454     -0.007276     -0.003235
      1.98243      6.81533      1.50219        -0.002090      0.001965      0.003769
      2.39365      5.23098      7.58387         0.003544      0.006987     -0.005128
      3.88803      5.04218     10.94849        -0.007702     -0.008899      0.002693
      0.59127      4.69126      2.74512         0.004633     -0.007765      0.000288
      5.51692      0.08063      2.44934         0.004054      0.000189      0.006733
      1.12910      4.49965     10.72620        -0.002423      0.003382      0.001542
      3.81771      0.25216     10.72029         0.001110     -0.002517     -0.000996
      3.30726      6.12408      5.97023        -0.005321     -0.003605     -0.001324
      0.58602      8.29795      5.96572        -0.005565     -0.003108      0.000649
      6.03430      1.28845      7.59028        -0.004069     -0.002781      0.004592
      3.34429      3.46022      7.56724        -0.005708     -0.004636      0.002666
      6.01797      4.76844      6.76552        -0.005864     -0.004606     -0.003083
      3.32377      9.64183      6.76126        -0.005738     -0.003914      0.003315
      4.91649      3.48826     10.27648         0.000282      0.002761     -0.000815
      2.21047      1.25991     10.26245        -0.000495      0.000427      0.004933
      1.68611      6.15604      3.31037         0.004645     -0.000211     -0.002798
      4.39105      8.38591      3.25488         0.002869      0.000359     -0.000843
      4.00809      3.81999      2.49261        -0.004185      0.017813      0.004119
      1.57689      1.44555      3.12176        -0.011210     -0.008416     -0.009756
      2.23562      6.23664     10.47796        -0.002447      0.001429      0.001788
      4.94441      8.19218     10.49755        -0.000921      0.000402     -0.003157
      5.29837      6.08844     13.41803         0.005064      0.006110      0.001413
      1.38098      8.31932      0.01150         0.003739     -0.001298     -0.000172
      4.00097      1.18527      0.14181        -0.003225      0.001934     -0.001045
      1.32190      3.49767      0.02572        -0.000443     -0.011971     -0.004847
 -----------------------------------------------------------------------------------
    total drift:                                0.016107      0.002989      0.007218
```

The levels, in eV, are:

```
on the mesh  k = 0.0000 0.0000 0.5000  highest filled 2.4038  lowest empty 4.7173
on the mesh  k = 0.0000 0.5000 0.0000  highest filled 2.3377  lowest empty 4.7101
```

The gap is 4.7101 − 2.4038 = 2.3063 eV.

Step 2:

```
point 1
DAV:  15    -0.489443906683E+03    0.16996E-05   -0.25532E-06  2560   0.156E-02
   1 F= -.48944391E+03 E0= -.48944391E+03  d E =-.689368E-15
  in kB     -20.16936   -23.27242   -83.40078     0.08710     0.40335     2.40656
  largest force 815.4 meV/Å
point 2
DAV:  17    -0.489730662196E+03    0.75687E-06   -0.25889E-06  2720   0.226E-02
   1 F= -.48973066E+03 E0= -.48973066E+03  d E =-.802277E-21
  in kB      -4.09129    -4.94836   -55.62487    -0.07403    -0.09832    -0.05883
  largest force 48.3 meV/Å
point 3
DAV:  15    -0.489738632423E+03    0.36383E-06   -0.44329E-06  2568   0.273E-02
   1 F= -.48973863E+03 E0= -.48973863E+03  d E =-.380747E-13
  in kB      -3.50187    -3.49254   -52.98295     0.11748    -0.09966    -0.28228
  largest force 28.6 meV/Å
point 4
DAV:  16    -0.489734884449E+03   -0.59701E-06   -0.44554E-06  2640   0.274E-02
   1 F= -.48973488E+03 E0= -.48973488E+03  d E =-.579194E-26
  in kB      -3.64535    -3.10893   -51.71425     0.34717     0.07611    -0.00637
  largest force 80.9 meV/Å
point 5
DAV:  12    -0.489738724950E+03    0.64931E-06   -0.36977E-06  2632   0.270E-02
   1 F= -.48973872E+03 E0= -.48973872E+03  d E =-.237683E-24
  in kB      -3.46165    -3.19490   -52.27665     0.12004    -0.07516    -0.14759
  largest force 27.0 meV/Å
point 6
DAV:  34    -0.489725595271E+03    0.17034E-05   -0.11256E-06  2488   0.175E-02
   1 F= -.48972560E+03 E0= -.48972560E+03  d E =-.373931E-29
  in kB      -3.67926    -4.01385   -54.97197    -0.19559    -0.28611    -0.25138
  largest force 125.8 meV/Å
point 7
DAV:  21    -0.489739694167E+03    0.12996E-05   -0.26460E-06  2432   0.273E-02
   1 F= -.48973969E+03 E0= -.48973969E+03  d E =-.278668E-20
  in kB      -3.46363    -3.43681   -52.99390     0.06475    -0.09249    -0.12611
  largest force 6.9 meV/Å
```

The last point's cell, positions and forces are:

```
  volume of cell :      722.73
      direct lattice vectors                 reciprocal lattice vectors
     5.398043827 -0.015409483  0.043392221     0.185386860 -0.000137975 -0.016789172
     0.007835535  9.560262393  0.007953411     0.000301646  0.104599708 -0.000379624
     1.269255253  0.047203627 14.014790556    -0.000574161 -0.000058933  0.071405387

 POSITION                                       TOTAL-FORCE (eV/Angst)
 -----------------------------------------------------------------------------------
      4.37789      7.59428     13.00743        -0.000113      0.000476      0.003858
      1.68422      6.70437     12.97367         0.001746      0.001883      0.001829
      2.36168      2.00760      1.18627         0.000069     -0.002928     -0.002564
      5.04073      2.74081      1.04072        -0.001095     -0.003180     -0.000876
      1.52044      2.93264      7.33453         0.000180      0.000625      0.002109
      4.21433      1.77689      7.36836        -0.000490      0.000945      0.001646
      4.99547      4.27446      8.75918         0.000134      0.000599      0.002056
      2.28141      0.42405      8.72683        -0.002240     -0.000186      0.001411
      1.66612      5.24895      5.38031         0.000320      0.000245     -0.001973
      4.35554      9.03568      5.39898        -0.000989     -0.000642     -0.001009
      3.21831      2.76460      9.83419        -0.000753      0.000536      0.002915
      5.92033      1.93518      9.85324        -0.000731     -0.000140      0.003211
      4.74447      2.62889     12.50871         0.000333      0.000985     -0.001119
      2.07000      2.02611     12.49810        -0.000457     -0.001396     -0.002155
      4.67412      7.28831      1.65959        -0.000213     -0.000513     -0.001000
      2.85445      9.22325      2.88837        -0.002281     -0.004388     -0.000099
      1.15857      9.31813     11.41179         0.003430     -0.001422     -0.000158
      5.09192      9.04163      7.87344        -0.001526     -0.001320      0.000383
      0.69410      7.53884      4.27932         0.001871      0.002190     -0.000402
      3.44424      6.69968      4.26166         0.002865     -0.002875     -0.001621
      1.53179      0.43839      6.27294        -0.002197      0.000494     -0.000480
      4.24061      4.27482      6.30044        -0.000974     -0.001677     -0.000252
      2.43195      7.70959      6.76200        -0.000718      0.000027     -0.002147
      5.13481      6.55435      6.80853        -0.000295      0.001281     -0.001093
      4.52774      2.25441      3.75898         0.002922     -0.005799      0.000445
      1.97864      6.74273      1.63053         0.000048      0.000436     -0.000008
      2.39799      5.22329      7.84961        -0.000273      0.002198      0.001414
      3.87236      4.96431     11.41746         0.003102      0.000435     -0.001531
      0.63813      4.64084      2.85605        -0.005036      0.002353     -0.001021
      5.58936      0.04269      2.58310        -0.000305      0.004471     -0.003779
      1.11221      4.44854     11.18018         0.005773      0.002367      0.002983
      3.79989      0.25196     11.16973         0.005414     -0.001334      0.001979
      3.30916      6.03710      6.19207         0.000997      0.000384     -0.000184
      0.59023      8.24113      6.17347         0.002863     -0.001029     -0.001565
      6.04333      1.25079      7.96522         0.000452     -0.000641     -0.000096
      3.35328      3.45165      7.94364         0.000159      0.000585     -0.000677
      6.02253      4.72320      7.07848         0.000316     -0.000512      0.000319
      3.32509      9.53839      7.05235         0.000509     -0.000225      0.000006
      4.90898      3.44022     10.69478        -0.001350     -0.001402     -0.001060
      2.20557      1.25330     10.66319        -0.001105      0.001556     -0.001265
      1.71890      6.09408      3.48249         0.000558     -0.000291      0.000077
      4.43305      8.28207      3.43108         0.000481     -0.001511      0.001027
      4.08250      3.80217      2.55358        -0.001503      0.004681     -0.001211
      1.65431      1.42105      3.16165        -0.000954      0.002250      0.002862
      2.22613      6.17968     11.01100        -0.002727     -0.000967     -0.000019
      4.92351      8.09240     11.03594         0.000079      0.001449     -0.003013
      5.33759      6.03824     14.02497        -0.000770     -0.001070     -0.000529
      1.37025      8.20780      0.08696        -0.000163      0.000103      0.000082
      4.01351      1.17990      0.10359        -0.003826     -0.001247      0.001809
      2.62751      3.47759     13.98912        -0.001539      0.003142      0.000487
 -----------------------------------------------------------------------------------
    total drift:                               -0.006261      0.003780      0.006422
```

The levels, in eV, are:

```
on the mesh  k = 0.0000 0.0000 0.5000  highest filled 2.1291  lowest empty 4.3696
on the mesh  k = 0.0000 0.5000 0.0000  highest filled 2.1175  lowest empty 4.3622
```

The gap is 4.3622 − 2.1291 = 2.2331 eV.

Step 3:

```
point 1
DAV:  13    -0.488633278503E+03    0.13074E-06   -0.24580E-06  2680   0.245E-02
   1 F= -.48863328E+03 E0= -.48863328E+03  d E =-.316571E-26
  in kB      -1.85958    -0.64261   -66.95012    -0.22581    -0.05505    -0.25543
  largest force 106.5 meV/Å
point 2
DAV:  13    -0.488669155360E+03    0.18076E-05   -0.24562E-05  5304   0.345E-02
   1 F= -.48866916E+03 E0= -.48866916E+03  d E =-.564404E-21
  in kB      -3.73274    -3.97644   -71.26742     0.24243     0.15128    -0.33141
  largest force 152.4 meV/Å
point 3
DAV:  15    -0.488672730996E+03   -0.18447E-06   -0.40523E-06  2504   0.255E-02
   1 F= -.48867273E+03 E0= -.48867273E+03  d E =-.413656E-12
  in kB      -3.68626    -3.63173   -70.96197     0.09447    -0.06525     0.07079
  largest force 43.7 meV/Å
point 4
DAV:  15    -0.488674386255E+03    0.15272E-06   -0.76542E-06  3264   0.343E-02
   1 F= -.48867439E+03 E0= -.48867439E+03  d E =-.120716E-11
  in kB      -3.29457    -3.32156   -70.58068     0.11294     0.02715     0.11639
  largest force 31.7 meV/Å
point 5
DAV:  13    -0.488674633665E+03   -0.82888E-06   -0.29649E-06  2872   0.280E-02
   1 F= -.48867463E+03 E0= -.48867463E+03  d E =-.195088E-31
  in kB      -3.43931    -3.47120   -70.57505     0.09488     0.00002     0.07838
  largest force 31.4 meV/Å
point 6
DAV:  11    -0.488675303062E+03   -0.22660E-05   -0.86673E-06  3296   0.235E-02
   1 F= -.48867530E+03 E0= -.48867530E+03  d E =-.255321E-29
  in kB      -3.59580    -3.50526   -70.75341     0.09290    -0.07959     0.06622
  largest force 18.5 meV/Å
point 7
DAV:  16    -0.488669310759E+03    0.78404E-06   -0.19979E-06  2496   0.278E-02
   1 F= -.48866931E+03 E0= -.48866931E+03  d E =-.929607E-24
  in kB      -4.13735    -3.77440   -71.46880     0.24928     0.03125    -0.02062
  largest force 116.6 meV/Å
point 8
DAV:  16    -0.488675406495E+03    0.37441E-06   -0.24226E-06  2424   0.245E-02
   1 F= -.48867541E+03 E0= -.48867541E+03  d E =-.233691E-25
  in kB      -3.55910    -3.37818   -70.89653     0.03445    -0.13180     0.02402
  largest force 19.8 meV/Å
point 9
DAV:  11    -0.488675658904E+03   -0.48443E-07   -0.36181E-06  2784   0.175E-02
   1 F= -.48867566E+03 E0= -.48867566E+03  d E =-.391307E-25
  in kB      -3.56423    -3.45984   -70.91701     0.09754    -0.07142     0.04404
  largest force 19.2 meV/Å
point 10
DAV:  15    -0.488674399741E+03    0.22011E-05   -0.56360E-06  3200   0.262E-02
   1 F= -.48867440E+03 E0= -.48867440E+03  d E =-.205756E-24
  in kB      -3.38280    -3.44353   -70.77068     0.25925     0.06617     0.09721
  largest force 93.8 meV/Å
point 11
DAV:  13    -0.488675733686E+03    0.66513E-06   -0.44635E-06  3440   0.296E-02
   1 F= -.48867573E+03 E0= -.48867573E+03  d E =-.778601E-24
  in kB      -3.45145    -3.37289   -70.68112     0.09844    -0.08642     0.07946
  largest force 26.7 meV/Å
point 12
DAV:  11    -0.488675750391E+03   -0.67003E-06   -0.37612E-06  2720   0.190E-02
   1 F= -.48867575E+03 E0= -.48867575E+03  d E =-.153872E-23
  in kB      -3.48962    -3.38638   -70.61690     0.08815    -0.11312     0.06202
  largest force 11.7 meV/Å
```

The last point's cell, positions and forces are:

```
  volume of cell :      742.92
      direct lattice vectors                 reciprocal lattice vectors
     5.393295219 -0.018842841  0.058052656     0.185593883 -0.000018020 -0.016587387
     0.001541705  9.458048650  0.006974735     0.000373184  0.105730253 -0.000352014
     1.302932538  0.043937517 14.578276966    -0.000739238 -0.000050513  0.068661434

 POSITION                                       TOTAL-FORCE (eV/Angst)
 -----------------------------------------------------------------------------------
      4.39924      7.54316     13.60641        -0.001118     -0.003241     -0.001213
      1.71604      6.60186     13.57441         0.000987      0.000519     -0.001051
      2.36336      1.91954      1.13526         0.000130     -0.001742     -0.001581
      5.05357      2.74866      1.00954         0.000030     -0.001486     -0.000994
      1.53096      2.91170      7.72119         0.000173     -0.000241     -0.000371
      4.22314      1.76426      7.75479         0.000550     -0.000044     -0.000237
      4.99877      4.26449      9.12991        -0.000475     -0.000973     -0.000221
      2.28674      0.39674      9.08123        -0.000402      0.000593     -0.000395
      1.68047      5.16966      5.60958         0.000755     -0.000396      0.000079
      4.36426      8.96738      5.62881         0.000175     -0.000245      0.000217
      3.22387      2.74693     10.23886         0.000313      0.001141     -0.000782
      5.92231      1.90722     10.26252         0.000296     -0.000888     -0.001056
      4.78734      2.57154     12.98537        -0.001179      0.002433      0.000777
      2.11077      2.02903     12.95514         0.000581      0.000668     -0.000017
      4.65493      7.18261      1.74689         0.000086     -0.001273     -0.000126
      2.89417      9.10122      3.01091         0.000824      0.000026     -0.000951
      1.14184      9.24745     11.88470        -0.001386     -0.002670     -0.002160
      5.09035      8.91571      8.13830         0.000993      0.000581      0.000159
      0.70946      7.46656      4.46046         0.000371      0.000598      0.001592
      3.46551      6.60181      4.43634         0.000699      0.000267      0.000551
      1.55005      0.47879      6.59028         0.000191     -0.000207      0.000399
      4.25379      4.19854      6.63739         0.000042     -0.000048      0.001912
      2.43915      7.63403      6.95348         0.000682     -0.000285      0.002625
      5.14215      6.48894      7.01495         0.000180     -0.000280      0.001256
      4.52555      2.18191      3.72746        -0.008899     -0.002594     -0.004416
      1.95561      6.65569      1.76319         0.000931      0.000617     -0.001227
      2.40624      5.21293      8.11628         0.000746     -0.000196      0.001018
      3.85318      4.88063     11.90530        -0.002009      0.002673     -0.000194
      0.65822      4.57524      3.00953         0.007503      0.004046     -0.002344
      0.25434      9.45631      2.63230         0.000013     -0.002193     -0.002844
      1.09563      4.40573     11.63836         0.000236      0.002465     -0.000841
      3.78762      0.25275     11.61672        -0.000114     -0.002186     -0.001329
      3.31766      5.95226      6.41418         0.000075     -0.000239     -0.001561
      0.59821      8.18749      6.38262         0.000409      0.000596     -0.001246
      6.05263      1.21612      8.34442        -0.000085     -0.000257     -0.000828
      3.36362      3.44614      8.32426         0.000177     -0.001045     -0.001103
      6.03053      4.68228      7.39359         0.001379      0.000203     -0.001473
      3.33022      9.44079      7.34439         0.000329     -0.000346     -0.000956
      4.90349      3.39282     11.12902         0.000117      0.001179      0.000955
      2.20175      1.24958     11.08067         0.000366     -0.001765      0.000248
      1.73613      6.02368      3.66005         0.001013     -0.000339      0.001741
      4.46183      8.18000      3.59609        -0.000068      0.001036      0.000919
      4.12734      3.77936      2.57379        -0.007375     -0.006004      0.006802
      1.70683      1.40420      3.16422        -0.002187      0.004214      0.001949
      2.21816      6.13253     11.57820         0.001720     -0.005732      0.000775
      4.90634      7.99247     11.60294         0.002717      0.007485      0.003035
      4.04185      5.93342      0.05249         0.002559      0.001851      0.004349
      1.34988      8.09297      0.18004        -0.002074      0.003208      0.000355
      4.05409      1.17343      0.05522        -0.001284      0.001236     -0.001664
      2.70700      3.41672     14.49595         0.000306     -0.000724      0.001471
 -----------------------------------------------------------------------------------
    total drift:                               -0.014786      0.001302     -0.013589
```

The levels, in eV, are:

```
on the mesh  k = 0.0000 0.5000 0.5000  highest filled 1.8844  lowest empty 4.0202
on the mesh  k = 0.0000 0.5000 0.0000  highest filled 1.8836  lowest empty 4.0200
```

The gap is 4.0200 − 1.8844 = 2.1356 eV.

Step 4:

```
point 1
DAV:  15    -0.487009606460E+03   -0.19483E-05   -0.15659E-06  2560   0.186E-02
   1 F= -.48700961E+03 E0= -.48700961E+03  d E =-.180524E-13
  in kB     -17.52508   -19.83738  -111.79855     0.25010     0.21645     1.10198
  largest force 804.8 meV/Å
point 2
DAV:  14    -0.487289009420E+03    0.11221E-06   -0.23542E-05  4064   0.418E-02
   1 F= -.48728901E+03 E0= -.48728901E+03  d E =-.602360E-22
  in kB      -4.33329    -4.67030   -84.82719    -0.22403    -0.34142    -0.01516
  largest force 126.6 meV/Å
point 3
DAV:  15    -0.487302254341E+03    0.16372E-05   -0.34513E-06  2728   0.231E-02
   1 F= -.48730225E+03 E0= -.48730225E+03  d E =-.436237E-26
  in kB      -3.11108    -3.37794   -81.89293     0.25540     0.26832    -0.30865
  largest force 78.0 meV/Å
point 4
DAV:  11    -0.487301162811E+03    0.11701E-05   -0.44300E-06  2944   0.274E-02
   1 F= -.48730116E+03 E0= -.48730116E+03  d E =-.755862E-17
  in kB      -4.07393    -3.17710   -81.38536    -0.06680    -0.21921    -0.21276
  largest force 124.0 meV/Å
point 5
DAV:  11    -0.487306592567E+03    0.23208E-05   -0.27695E-06  2624   0.281E-02
   1 F= -.48730659E+03 E0= -.48730659E+03  d E =-.383204E-17
  in kB      -3.25663    -3.18195   -81.75870     0.04306     0.15252    -0.18212
  largest force 34.0 meV/Å
point 6
DAV:  12    -0.487309373055E+03    0.84875E-06   -0.15946E-06  2568   0.243E-02
   1 F= -.48730937E+03 E0= -.48730937E+03  d E =-.204842E-12
  in kB      -3.75592    -3.45163   -81.24506    -0.05212     0.12097    -0.21826
  largest force 47.5 meV/Å
point 7
DAV:  12    -0.487313640615E+03   -0.32075E-06   -0.36750E-06  3160   0.350E-02
   1 F= -.48731364E+03 E0= -.48731364E+03  d E =-.480863E-27
  in kB      -3.90214    -3.40535   -79.80085    -0.14343     0.23887    -0.24987
  largest force 56.8 meV/Å
point 8
DAV:  13    -0.487322123444E+03    0.19016E-06   -0.13463E-05  4408   0.391E-02
   1 F= -.48732212E+03 E0= -.48732212E+03  d E =-.659714E-19
  in kB      -4.42676    -3.82198   -77.18866    -0.21413     0.64034    -0.17986
  largest force 174.2 meV/Å
point 9
DAV:  19    -0.487342654128E+03    0.22789E-05   -0.41823E-06  2760   0.274E-02
   1 F= -.48734265E+03 E0= -.48734265E+03  d E =-.235797E-11
  in kB      -3.84446    -3.67413   -74.17634    -0.17985     0.31810    -0.08858
  largest force 349.7 meV/Å
point 10
DAV:  14    -0.487369324932E+03   -0.33739E-07   -0.62700E-06  3032   0.302E-02
   1 F= -.48736932E+03 E0= -.48736932E+03  d E =-.145398E-24
  in kB      -3.05948    -3.94061   -70.88348     0.04070    -0.37438    -0.27301
  largest force 409.0 meV/Å
point 11
DAV:  13    -0.487345788911E+03    0.16966E-05   -0.20597E-06  2608   0.303E-02
   1 F= -.48734579E+03 E0= -.48734579E+03  d E =-.741951E-11
  in kB      -1.30984    -3.72292   -73.61342     0.46922    -2.30786     0.04206
  largest force 519.7 meV/Å
point 12
DAV:  12    -0.487394615126E+03    0.19780E-05   -0.21975E-06  2752   0.254E-02
   1 F= -.48739462E+03 E0= -.48739462E+03  d E =-.253659E-30
  in kB      -2.65317    -3.30894   -70.43242     0.26362    -0.49219    -0.91820
  largest force 199.2 meV/Å
point 13
DAV:  10    -0.487412528277E+03   -0.20621E-05   -0.15226E-05  4080   0.377E-02
   1 F= -.48741253E+03 E0= -.48741253E+03  d E =-.192447E-27
  in kB      -3.18513    -3.34853   -71.40984     0.17209    -0.27571    -0.16797
  largest force 101.7 meV/Å
point 14
DAV:  16    -0.487428435595E+03    0.75556E-06   -0.20226E-05  4336   0.471E-02
   1 F= -.48742844E+03 E0= -.48742844E+03  d E =-.128119E-29
  in kB      -3.48977    -3.67555   -70.26682     0.18047    -0.34326    -0.59949
  largest force 111.1 meV/Å
point 15
DAV:  13    -0.487438297356E+03    0.17604E-05   -0.59085E-06  2904   0.312E-02
   1 F= -.48743830E+03 E0= -.48743830E+03  d E =-.133598E-10
  in kB      -4.33215    -3.83602   -67.13521    -0.00562    -0.14614    -0.18219
  largest force 194.3 meV/Å
point 16
DAV:  15    -0.487446190910E+03    0.17766E-06   -0.47075E-06  2712   0.265E-02
   1 F= -.48744619E+03 E0= -.48744619E+03  d E =-.109678E-11
  in kB      -3.91816    -3.07168   -67.32078    -0.32297    -0.65112    -0.04079
  largest force 89.1 meV/Å
point 17
DAV:  13    -0.487450932684E+03    0.33229E-06   -0.82099E-06  3152   0.389E-02
   1 F= -.48745093E+03 E0= -.48745093E+03  d E =-.896794E-14
  in kB      -3.22315    -3.03698   -67.49087    -0.07426    -0.50439    -0.01313
  largest force 97.0 meV/Å
point 18
DAV:  10    -0.487460725903E+03    0.21260E-05   -0.21923E-05  4688   0.430E-02
   1 F= -.48746073E+03 E0= -.48746073E+03  d E =-.696056E-14
  in kB      -3.39648    -3.17790   -66.28614     0.07919    -0.51831    -0.21154
  largest force 138.5 meV/Å
```

The last point's cell, positions and forces are:

```
  volume of cell :      761.65
      direct lattice vectors                 reciprocal lattice vectors
     5.380854374 -0.038113567  0.014644750     0.185889276  0.000849483 -0.014390451
    -0.033899251  9.346484489  0.113837784     0.000762183  0.107013598 -0.001538141
     1.171924450  0.209419746 15.150747636    -0.000185408 -0.000804886  0.066028810

 POSITION                                       TOTAL-FORCE (eV/Angst)
 -----------------------------------------------------------------------------------
      4.20928      7.43335     13.76498         0.096139     -0.015213     -0.098507
      1.64224      6.50032     14.04376        -0.000497      0.020583      0.010415
      2.35460      1.69531      0.97956         0.006559      0.003613     -0.003344
      5.11448      2.58527      1.04567        -0.013084     -0.004315     -0.003862
      1.46452      3.01448      8.15813        -0.005465     -0.006420      0.005748
      4.14894      1.87209      8.18194        -0.002035     -0.003774     -0.007846
      4.93189      4.34801      9.52021         0.003218     -0.000285     -0.009209
      2.21511      0.48259      9.48973         0.006331     -0.001085     -0.015472
      1.56967      5.24860      6.00119        -0.006064     -0.000173      0.003061
      4.26610      9.08189      6.09612        -0.005215     -0.003815     -0.010632
      3.15894      2.84004     10.66043        -0.003213     -0.013127     -0.004516
      5.86099      1.97692     10.66655        -0.009090     -0.004920     -0.001677
      4.75286      2.61628     13.50244        -0.003153      0.000904      0.008217
      2.05524      2.11358     13.38998        -0.001067      0.001984      0.008475
      4.64617      7.03721      1.11286        -0.014552      0.018139      0.002051
      2.71344      8.99737      3.37152        -0.005426     -0.014074     -0.006857
      1.09439      9.23172     12.44605         0.001276     -0.009607      0.004315
      4.99035      8.91261      8.58462        -0.001734      0.000231     -0.001438
      0.57496      7.55834      4.92566         0.008878      0.003068      0.010999
      3.34149      6.68129      4.80389        -0.002198      0.007757     -0.016724
      1.48969      0.63955      6.99811         0.000732     -0.004459     -0.002225
      4.15786      4.25561      7.02539        -0.004832     -0.005874      0.013501
      2.36933      7.68759      7.35907         0.001297      0.002653     -0.004300
      5.03620      6.54253      7.40005        -0.001885      0.001685     -0.003128
      4.10735      2.10476      3.64427         0.001844      0.016288     -0.016180
      1.79826      6.55279      2.10582        -0.010347      0.002527     -0.018453
      2.33193      5.30791      8.50819        -0.002504     -0.003620     -0.001046
      3.77176      4.85855     12.37007        -0.015916      0.022009     -0.001094
      0.52666      4.57564      3.43020        -0.006504     -0.011075     -0.010776
      5.44223      9.14809      2.86032         0.013732      0.011766     -0.051505
      1.01837      4.50614     12.08164        -0.013561     -0.042828     -0.006929
      3.78803      0.43302     11.94557         0.003325      0.028687      0.006032
      3.21806      5.99346      6.78810         0.001229     -0.003014      0.000760
      0.52233      8.24980      6.87045         0.001596     -0.002932      0.002541
      5.97980      1.31582      8.74008         0.006831      0.001008      0.001159
      3.28990      3.55447      8.75950         0.004110      0.005860      0.000248
      5.93451      4.74677      7.77805         0.005020      0.003544      0.001698
      3.25327      0.12257      7.75069        -0.011742      0.005424      0.024110
      4.84302      3.41557     11.58853        -0.001406      0.014313      0.007658
      2.14943      1.34717     11.52285        -0.010017      0.011006     -0.008982
      1.57381      6.10821      4.02232        -0.022107     -0.001755      0.002226
      4.29146      8.39924      4.22321         0.012455     -0.027334      0.057373
      4.13720      3.78548      2.48855         0.011497     -0.001585      0.022124
      1.57802      1.40119      2.99474         0.013696     -0.008549      0.017854
      2.21410      6.21823     12.06529         0.043312      0.007972      0.017417
      4.83518      8.04636     11.87947         0.015298     -0.034340     -0.012123
      5.14870      5.88435     14.77023        -0.005010     -0.012014     -0.002418
      1.26039      7.75764      0.26558        -0.088005      0.024516      0.102588
      5.26679      1.22968     15.14649         0.002657      0.017994     -0.010160
      2.58832      3.43274     14.97944         0.005595      0.002656     -0.001166
 -----------------------------------------------------------------------------------
    total drift:                                0.001530     -0.000352     -0.037572
```

The levels, in eV, are:

```
on the mesh  k = 0.0000 0.5000 0.5000  highest filled 1.8077  lowest empty 4.1846
on the mesh  k = 0.0000 0.0000 0.0000  highest filled 1.7779  lowest empty 4.1816
```

The gap is 4.1816 − 1.8077 = 2.3739 eV.

The table follows the longest of each kind of bond that the unstrained crystal has, which are the contacts within 1.2 times an atom's nearest distance and under 1 Å longer than the sum of the covalent radii, or else under 1.1 times that sum, counting only a cation's distances to anions. Together, the steps are:

| strain (%) | stress (GPa) | energy (meV/atom) | volume (Å³/atom) | space group | gap on the mesh (eV) | longest Mg–F (Å) | longest Sn–F (Å) | longest Sn–O (Å) |
| --- | --- | --- | --- | --- | --- | --- | --- | --- |
| 0.00 | 0.067 | 0.00 | 13.714 | P1 | 2.402 | 2.085 | 2.260 | 2.183 |
| 4.00 | 2.753 | 4.76 | 14.073 | P1 | 2.306 | 2.067 | 2.201 | 2.173 |
| 8.16 | 5.006 | 18.31 | 14.455 | P1 | 2.233 | 2.109 | 2.213 | 2.179 |
| 12.49 | 6.776 | 39.59 | 14.858 | P1 | 2.136 | 2.183 | 2.222 | 2.194 |
| 16.98 | 6.350 | 63.89 | 15.233 | P1 | 2.374 | 3.414 | 2.264 | 2.484 |

At step 4 the atoms were still moving when the relaxation stopped, with a force of 138 meV/Å, so that row is no relaxed state. In the relaxed steps the other five stresses stay within 0.036 GPa of the unstrained cell's. The first step's rise in stress over its strain is 67.2 GPa, where the elastic tensor, calculated separately, gives 71.7 for a very small one. The work of a step is the mean of stress times volume at its two ends, times its logarithmic strain, summed over the components. Up to step 3 that comes to 39.4 meV per atom, against a rise in energy of 39.6.

The stress was at its highest in the last relaxed step, and the next step did not settle, so that stress, 6.78 GPa at a strain of 12.5%, is only a lower bound on this path's strength.

### The shear on (0 0 −1) along [1 0 0]

In Cartesian axes the plane's normal is (0.00, 0.00, -1.00), and the side that it faces slides along (1.00, 0.00, 0.00). Each step adds a strain of 5.3% to the last cell.

Step 1:

```
point 1
DAV:  13    -0.490384917173E+03    0.89454E-06   -0.15601E-06  2560   0.229E-02
   1 F= -.49038492E+03 E0= -.49038492E+03  d E =-.461965E-31
  in kB      -4.10860    -3.21008    -6.44012     1.12255     0.02820    23.73315
  largest force 437.9 meV/Å
point 2
DAV:  17    -0.490566029979E+03    0.13186E-05   -0.47570E-06  2784   0.420E-02
   1 F= -.49056603E+03 E0= -.49056603E+03  d E =-.205709E-22
  in kB      -3.27255    -3.20061    -3.89414     0.65181     0.05379     8.64710
  largest force 81.3 meV/Å
point 3
DAV:  16    -0.490588091162E+03    0.17341E-05   -0.15935E-05  4072   0.668E-02
   1 F= -.49058809E+03 E0= -.49058809E+03  d E =-.172653E-22
  in kB      -3.18409    -3.50273    -4.04701     0.29728     0.26170     5.30857
  largest force 90.2 meV/Å
point 4
DAV:  17    -0.490591356925E+03    0.17593E-05   -0.28962E-06  2472   0.269E-02
   1 F= -.49059136E+03 E0= -.49059136E+03  d E =-.371079E-19
  in kB      -3.30964    -3.51328    -3.99359    -0.09354    -0.07331     3.29271
  largest force 162.6 meV/Å
point 5
DAV:  15    -0.490598927368E+03    0.18489E-06   -0.20548E-05  4648   0.417E-02
   1 F= -.49059893E+03 E0= -.49059893E+03  d E =-.457791E-13
  in kB      -4.45019    -3.93417    -3.97562    -0.07590    -0.02571     3.21969
  largest force 87.2 meV/Å
point 6
DAV:  14    -0.490601754510E+03   -0.16269E-05   -0.14403E-05  3672   0.358E-02
   1 F= -.49060175E+03 E0= -.49060175E+03  d E =-.186254E-13
  in kB      -4.01724    -3.60068    -3.68964     0.15833     0.04728     3.71923
  largest force 63.0 meV/Å
point 7
DAV:  13    -0.490602338245E+03    0.18309E-05   -0.10903E-05  3648   0.445E-02
   1 F= -.49060234E+03 E0= -.49060234E+03  d E =-.628265E-12
  in kB      -2.74736    -2.89516    -2.98823     0.01774    -0.18252     3.31498
  largest force 54.7 meV/Å
point 8
DAV:  11    -0.490601476261E+03   -0.10521E-05   -0.70186E-06  3016   0.387E-02
   1 F= -.49060148E+03 E0= -.49060148E+03  d E =-.602315E-11
  in kB      -3.91336    -4.19194    -4.30886     0.03338    -0.10846     3.28154
  largest force 43.5 meV/Å
point 9
DAV:  15    -0.490602566181E+03   -0.10589E-05   -0.61387E-06  2736   0.245E-02
   1 F= -.49060257E+03 E0= -.49060257E+03  d E =-.292489E-11
  in kB      -4.19295    -3.92480    -4.07274     0.16286     0.05451     3.52853
  largest force 46.7 meV/Å
point 10
DAV:  10    -0.490603233195E+03   -0.18772E-05   -0.21914E-05  4424   0.406E-02
   1 F= -.49060323E+03 E0= -.49060323E+03  d E =-.487695E-32
  in kB      -3.89339    -3.75854    -3.85736     0.09736    -0.05444     3.57859
  largest force 11.4 meV/Å
```

The last point's cell, positions and forces are:

```
  volume of cell :      682.88
      direct lattice vectors                 reciprocal lattice vectors
     5.406606309  0.008066896  0.002560543     0.184963571 -0.000936553 -0.006894127
     0.050305737  9.796806828  0.018784040    -0.000152055  0.102075853 -0.000519951
     0.480894730  0.066390180 12.892977735    -0.000036512 -0.000148530  0.077563728

 POSITION                                       TOTAL-FORCE (eV/Angst)
 -----------------------------------------------------------------------------------
      3.49356      7.66782     11.79124         0.002314      0.002830      0.001194
      0.77137      7.03011     11.74991         0.002919     -0.004436      0.004084
      2.57779      2.33026      1.24782        -0.000065     -0.000028      0.003920
      5.26267      2.55333      1.23480        -0.000732      0.007253     -0.005752
      1.07487      3.01689      6.57433        -0.000393     -0.000476     -0.000906
      3.75373      1.83373      6.62391        -0.000997     -0.000005      0.000820
      4.54525      4.35070      8.00387         0.000504      0.000509     -0.001330
      1.81906      0.51000      8.00577         0.001284      0.000383     -0.001844
      1.27595      5.47899      4.93541        -0.002177      0.000373      0.000272
      3.97616      9.21678      4.94144        -0.001112      0.000001     -0.000665
      2.78175      2.82760      9.05294        -0.001297      0.000526      0.000577
      5.48831      2.06147      9.04347        -0.000587     -0.000048      0.000967
      4.31999      2.84776     11.62496        -0.000660      0.001661     -0.000741
      1.59888      2.00845     11.63264        -0.001666     -0.002464     -0.000275
      4.58390      7.47635      1.46667         0.002530     -0.001684      0.004339
      2.53658      9.47645      2.50235         0.000140     -0.001365     -0.004682
      0.72543      9.55287     10.49962        -0.000691     -0.003324     -0.001749
      4.70754      9.37820      7.32983         0.000415     -0.000083      0.001187
      0.36200      7.72966      3.93700        -0.000505      0.002670      0.002313
      3.10834      6.92211      3.90417        -0.000156      0.001877     -0.000052
      1.07326      0.37410      5.64299        -0.001785     -0.000482      0.000125
      3.81333      4.48589      5.63838        -0.000690      0.001073     -0.000848
      2.05231      7.92170      6.37901        -0.000415     -0.000136      0.002675
      4.74873      6.73848      6.38906        -0.000568      0.000929      0.000931
      4.39932      2.32156      3.81278         0.002075     -0.001988     -0.001832
      1.88969      6.90284      1.35702         0.002533      0.000037      0.002517
      1.97576      5.27378      7.31434         0.000106      0.000977      0.001957
      3.41351      5.13493     10.49782        -0.000879      0.001840     -0.001351
      0.69802      4.68488      2.47817         0.000520      0.008047      0.000061
      5.21779      0.10378      2.37194        -0.000217     -0.000632      0.001097
      0.68837      4.61059     10.23550         0.002801      0.000071     -0.004792
      3.37263      0.27400     10.26295         0.002718      0.002849     -0.004536
      2.91691      6.25565      5.77495        -0.000701     -0.000192     -0.001576
      5.61023      8.40998      5.78649         0.000100      0.000697     -0.000587
      5.59251      1.36901      7.19246        -0.000626      0.000587     -0.000615
      2.91146      3.50454      7.19049        -0.000108     -0.000945     -0.000754
      5.60473      4.86043      6.44218        -0.002718     -0.000905      0.001723
      2.92669      9.80073      6.46587        -0.000884      0.001348      0.000580
      4.47650      3.58368      9.84740         0.000484     -0.000600     -0.000386
      1.76324      1.29260      9.84300        -0.000301     -0.000421     -0.000688
      1.40278      6.32007      3.12099        -0.001497     -0.005801     -0.006013
      4.09144      8.50382      3.07482         0.002885     -0.002555      0.000062
      3.95930      3.77427      2.45889         0.003738     -0.003212      0.008140
      1.27278      1.51981      2.97383        -0.009435     -0.001515     -0.006182
      1.77147      6.37844      9.98226         0.000836     -0.002546     -0.003967
      4.49691      8.30528     10.01807         0.000826      0.004110     -0.004026
      4.55793      6.15085     12.79137         0.000226     -0.004538      0.006592
      1.85194      8.54705     12.84102        -0.002793      0.001837      0.003814
      4.01368      1.17692      0.17799         0.005218     -0.003574      0.005353
      1.30950      3.58843      0.08323        -0.000517      0.001473      0.000850
 -----------------------------------------------------------------------------------
    total drift:                               -0.006226     -0.011340     -0.003406
```

The levels, in eV, are:

```
on the mesh  k = 0.0000 0.0000 0.5000  highest filled 2.7029  lowest empty 5.3112
on the mesh  k = 0.0000 0.0000 0.0000  highest filled 2.6982  lowest empty 5.3109
```

The gap is 5.3109 − 2.7029 = 2.6080 eV.

Step 2:

```
point 1
DAV:  13    -0.490259019341E+03   -0.95392E-06   -0.11026E-06  2560   0.206E-02
   1 F= -.49025902E+03 E0= -.49025902E+03  d E =-.829754E-28
  in kB      -3.09420    -3.85084    -4.74744     0.85255    -0.09756    26.66082
  largest force 374.5 meV/Å
point 2
DAV:  28    -0.490457924687E+03    0.15147E-05   -0.35912E-06  2720   0.494E-02
   1 F= -.49045792E+03 E0= -.49045792E+03  d E =-.196087E-19
  in kB      -4.33027    -4.17843    -4.78410     0.22023     0.24708    12.11184
  largest force 90.2 meV/Å
point 3
DAV:  24    -0.490499252535E+03   -0.77119E-06   -0.48224E-06  2600   0.393E-02
   1 F= -.49049925E+03 E0= -.49049925E+03  d E =-.187983E-21
  in kB      -2.58842    -3.19193    -3.00078    -0.06365    -0.27101     6.03744
  largest force 139.0 meV/Å
point 4
DAV:  16    -0.490511122328E+03   -0.78943E-06   -0.63249E-06  2840   0.380E-02
   1 F= -.49051112E+03 E0= -.49051112E+03  d E =-.214741E-27
  in kB      -3.18912    -3.31361    -2.72818    -0.03427    -0.23153     5.22093
  largest force 318.0 meV/Å
point 5
DAV:  14    -0.490521568261E+03    0.10130E-05   -0.37427E-06  2824   0.276E-02
   1 F= -.49052157E+03 E0= -.49052157E+03  d E =-.114834E-14
  in kB      -5.07148    -4.92969    -5.16689    -0.37714    -0.24698     5.33764
  largest force 126.3 meV/Å
point 6
DAV:  17    -0.490529318803E+03    0.63961E-06   -0.23060E-06  2392   0.274E-02
   1 F= -.49052932E+03 E0= -.49052932E+03  d E =-.804983E-20
  in kB      -4.53270    -5.22032    -5.03483    -0.96740    -0.57701     4.77276
  largest force 179.4 meV/Å
point 7
DAV:  18    -0.490529670491E+03    0.14177E-05   -0.36517E-06  2632   0.405E-02
   1 F= -.49052967E+03 E0= -.49052967E+03  d E =-.588513E-23
  in kB      -3.01480    -4.03929    -3.79995     0.13454    -0.07504     3.97220
  largest force 204.2 meV/Å
point 8
DAV:  16    -0.490544307245E+03    0.73917E-06   -0.30591E-06  2480   0.325E-02
   1 F= -.49054431E+03 E0= -.49054431E+03  d E =-.509317E-21
  in kB      -3.11308    -3.14621    -2.96084     0.22613    -0.19586     4.08009
  largest force 97.5 meV/Å
point 9
DAV:  15    -0.490549724850E+03    0.38999E-07   -0.44156E-06  2640   0.264E-02
   1 F= -.49054972E+03 E0= -.49054972E+03  d E =-.743283E-21
  in kB      -3.56336    -3.75757    -3.60172     0.13496    -0.01360     3.62584
  largest force 102.3 meV/Å
point 10
DAV:  15    -0.490553941601E+03   -0.19391E-05   -0.33135E-06  2488   0.241E-02
   1 F= -.49055394E+03 E0= -.49055394E+03  d E =-.211961E-19
  in kB      -3.90342    -4.62769    -4.65956    -0.01805     0.03044     2.94205
  largest force 186.6 meV/Å
point 11
DAV:  16    -0.490558284755E+03    0.23129E-05   -0.33391E-06  2616   0.279E-02
   1 F= -.49055828E+03 E0= -.49055828E+03  d E =-.110350E-26
  in kB      -4.02372    -5.04522    -4.65629    -0.15072     0.12653     1.44615
  largest force 276.6 meV/Å
point 12
DAV:  12    -0.490562882503E+03   -0.10418E-05   -0.86560E-06  3376   0.516E-02
   1 F= -.49056288E+03 E0= -.49056288E+03  d E =-.343978E-30
  in kB      -4.24857    -3.60245    -4.06039    -0.42730     0.02294     0.86842
  largest force 191.3 meV/Å
point 13
DAV:  15    -0.490567839758E+03    0.42131E-06   -0.33525E-06  2624   0.166E-02
   1 F= -.49056784E+03 E0= -.49056784E+03  d E =-.813630E-11
  in kB      -4.42684    -4.55754    -4.16867    -0.21768    -0.57850    -0.05188
  largest force 372.5 meV/Å
point 14
DAV:  15    -0.490581527481E+03   -0.19424E-05   -0.12273E-05  3848   0.463E-02
   1 F= -.49058153E+03 E0= -.49058153E+03  d E =-.281690E-30
  in kB      -3.37688    -3.50778    -3.41103     0.27593     0.39914    -0.06158
  largest force 151.0 meV/Å
point 15
DAV:  16    -0.490585603037E+03    0.65165E-06   -0.22248E-06  2384   0.240E-02
   1 F= -.49058560E+03 E0= -.49058560E+03  d E =-.477991E-19
  in kB      -4.08499    -4.20901    -4.41563     0.38324     0.02918    -0.69026
  largest force 134.6 meV/Å
point 16
DAV:  11    -0.490588335330E+03    0.72701E-07   -0.57690E-06  2936   0.413E-02
   1 F= -.49058834E+03 E0= -.49058834E+03  d E =-.116776E-16
  in kB      -3.85517    -3.64464    -3.35792    -0.05405    -0.28026    -0.74745
  largest force 62.3 meV/Å
point 17
DAV:  14    -0.490590204019E+03    0.71672E-06   -0.23355E-05  4712   0.289E-02
   1 F= -.49059020E+03 E0= -.49059020E+03  d E =-.348028E-11
  in kB      -3.78149    -4.12460    -3.53409    -0.09082     0.14032    -1.22276
  largest force 110.5 meV/Å
point 18
DAV:  12    -0.490590736546E+03   -0.19893E-05   -0.14391E-05  3640   0.342E-02
   1 F= -.49059074E+03 E0= -.49059074E+03  d E =-.169614E-11
  in kB      -4.10226    -3.74831    -4.63523    -0.09613    -0.04319    -1.02465
  largest force 120.6 meV/Å
```

The last point's cell, positions and forces are:

```
  volume of cell :      679.38
      direct lattice vectors                 reciprocal lattice vectors
     5.424048428 -0.029889997  0.002521800     0.184364824  0.000376808  0.002986560
    -0.019299692  9.763294701 -0.040415020     0.000564391  0.102425928  0.000089837
    -0.207800271 -0.010107237 12.829097244    -0.000034462  0.000322594  0.077947503

 POSITION                                       TOTAL-FORCE (eV/Angst)
 -----------------------------------------------------------------------------------
      2.29367      7.22340     11.58974        -0.014742      0.001987     -0.119646
      5.02019      7.22333     11.53323        -0.039253      0.012715     -0.074636
      2.80667      2.47597      1.28752        -0.009323     -0.027869     -0.053556
      0.04522      2.46097      1.29028         0.002394     -0.018804     -0.030875
      0.71689      2.94638      6.51123        -0.004474      0.004162      0.000105
      3.42216      1.75009      6.58120        -0.004584     -0.000389     -0.000844
      4.20202      4.23328      7.93959        -0.007898      0.006378      0.011619
      1.48866      0.46534      7.96373        -0.014568     -0.005788      0.009333
      0.85437      5.40190      4.86124         0.009058     -0.005129     -0.007586
      3.60192      9.12077      4.86683        -0.006669      0.000018      0.010526
      2.40012      2.73373      8.99973        -0.004666     -0.001164     -0.004832
      5.12631      1.97841      8.99962        -0.002101      0.001655     -0.005699
      3.90523      2.77382     11.58628         0.016895     -0.010771      0.003413
      1.18805      1.90110     11.62378         0.015595      0.011095      0.005542
      3.75006      7.56972      1.26785         0.010194      0.008906     -0.012338
      2.17480      9.43963      2.44364        -0.003272      0.016941     -0.003425
      0.21888      9.43181     10.22326        -0.004587      0.012342     -0.003994
      4.32877      9.26076      7.24088        -0.010117     -0.002333      0.009789
     -0.06369      7.61321      3.83265        -0.002327     -0.002207     -0.008612
      2.71623      6.86429      3.83248        -0.005025     -0.006791     -0.000163
      0.74918      0.30740      5.59932        -0.004713     -0.002092      0.003464
      3.43224      4.38636      5.56805        -0.007741      0.004149      0.005916
      1.65630      7.82626      6.28555        -0.004057     -0.002085      0.005657
      4.36550      6.62898      6.31732        -0.004798      0.000787      0.005610
      4.24997      2.28546      3.81956         0.018619      0.023677     -0.012394
      0.96346      6.83648      1.25721         0.018543      0.001144     -0.011627
      1.61523      5.19275      7.23352        -0.009475      0.000762      0.007783
      2.96642      5.07575     10.26284         0.001651     -0.016884     -0.014536
      1.63204      4.49849      2.46490         0.013991      0.034584      0.032013
      4.98525      0.07212      2.45952         0.018175      0.006193     -0.004586
      0.23703      4.52615     10.33248         0.003133     -0.011121     -0.001193
      2.94991      0.19785     10.36681        -0.003269     -0.004193     -0.004015
      2.53419      6.15664      5.69349         0.000149      0.002908     -0.004929
      5.22995      8.28015      5.68798        -0.001443     -0.000155     -0.003360
      5.26583      1.27672      7.15334        -0.002065      0.000221     -0.000788
      2.55047      3.41758      7.13681        -0.002084     -0.002317     -0.002725
      5.23781      4.74845      6.38097        -0.005478     -0.002166     -0.004149
      2.53315      9.69042      6.38472        -0.001125     -0.001431     -0.006470
      4.07459      3.49036      9.79758        -0.001271     -0.017883      0.000312
      1.36838      1.22420      9.81700         0.000450      0.009215     -0.001352
      1.05487      6.21633      3.05671        -0.010630     -0.031205      0.028474
      3.72671      8.44880      2.99910        -0.002290      0.015444      0.025758
      4.02949      3.77512      2.44081        -0.000426      0.004349      0.045154
      1.10922      1.50672      3.05049         0.002696     -0.016438      0.003723
      1.22070      6.32607      9.90382         0.045631      0.069429      0.073397
      3.93824      8.17842      9.86262         0.010382     -0.060854      0.085131
      3.69666      6.01743     12.61460        -0.002849     -0.033135      0.006951
      0.97722      8.46789     12.69441        -0.006869      0.025997     -0.001250
      4.08804      1.17183      0.21096         0.002544      0.017614      0.014368
      1.40552      3.60555      0.13598         0.014090     -0.009467      0.005545
 -----------------------------------------------------------------------------------
    total drift:                               -0.002175     -0.001727     -0.014808
```

The levels, in eV, are:

```
on the mesh  k = 0.0000 0.0000 0.5000  highest filled 2.7352  lowest empty 5.4228
```

The gap is 5.4228 − 2.7352 = 2.6876 eV.

The table follows the longest of each kind of bond that the unstrained crystal has, which are the contacts within 1.2 times an atom's nearest distance and under 1 Å longer than the sum of the covalent radii, or else under 1.1 times that sum, counting only a cation's distances to anions. Together, the steps are:

| strain (%) | stress (GPa) | energy (meV/atom) | volume (Å³/atom) | space group | gap on the mesh (eV) | longest Mg–F (Å) | longest Sn–F (Å) | longest Sn–O (Å) |
| --- | --- | --- | --- | --- | --- | --- | --- | --- |
| 0.00 | -0.007 | 0.00 | 13.714 | P1 | 2.402 | 2.085 | 2.260 | 2.183 |
| 5.32 | 0.358 | 1.04 | 13.658 | P1 | 2.608 | 2.074 | 2.334 | 2.311 |
| 10.67 | -0.102 | 1.29 | 13.588 | P1 | 2.688 | 2.074 | 3.105 | 2.632 |

At step 2 the atoms were still moving when the relaxation stopped, with a force of 121 meV/Å, so that row is no relaxed state. In the relaxed steps the other five stresses stay within 0.013 GPa of the unstrained cell's. The first step's rise in stress over its strain is 6.9 GPa, where the elastic tensor, calculated separately, gives 13.9 for a very small one. The work of a step is the mean of stress times volume at its two ends, times its logarithmic strain, summed over the components. Up to step 1 that comes to 0.8 meV per atom, against a rise in energy of 1.0.

The stress was at its highest in the last relaxed step, and the next step did not settle, so that stress, 0.36 GPa at a strain of 5.3%, is only a lower bound on this path's strength.

### All the loads

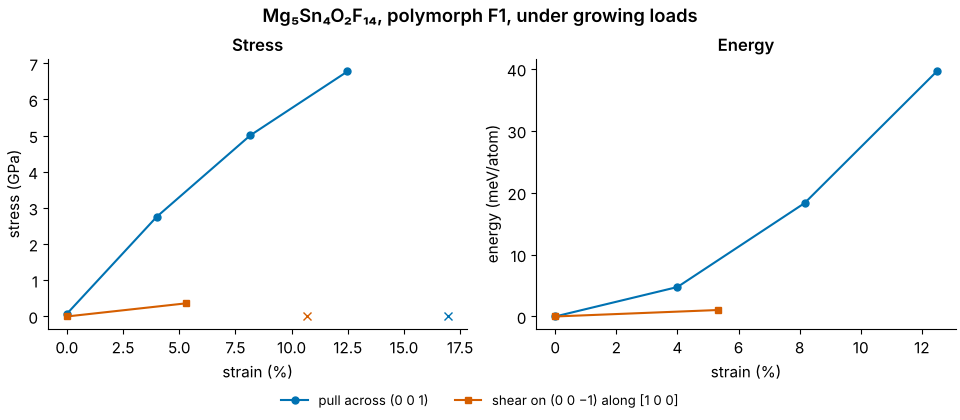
The stress (left) and the energy (right) of polymorph F1 along each load, with the other strains and the atoms relaxed at every step. A curve that ends without a peak gives only a lower bound on its strength. A cross at zero stress marks the strain of a further step, which isn't drawn since its atoms didn't settle.

In the pull across (0 0 1), the atoms were still moving when the last step stopped, with a force of 138 meV/Å. By then one Sn–F contact had come from 2.75 Å at rest to a bond's 2.27, so the structure may have been changing into another. In the shear on (0 0 −1) along [1 0 0], the atoms were still moving when the last step stopped, with a force of 121 meV/Å. By then one Sn–O contact had come from 3.05 Å at rest to a bond's 2.19, so the structure may have been changing into another. These strengths are for a perfect crystal at 0 K, with its symmetry kept, and along these loads alone. The weakest direction may be another, and vibrations and flaws would lower them all. Their ranges come from the steps' size alone, and leave out the k-mesh and the functional's error.

## Vibrations at the zone centre, in DFT: polymorph F1 of Mg5Sn4O2F14

Polymorph F1 of Mg5Sn4O2F14 has several orderings, and each that is calculated stands for those nearest to it. At 300 K, ordering F1-1 (P1) stands for 87% and ordering F1-4 (P1) stands for 13% of the polymorph.

### Ordering F1-1 (P1)

#### The relaxed cell

Frequencies are curvatures of the energy at its minimum, and a low one moves a lot with a small error in the structure. So the cell and the atoms were relaxed again with the settings that give the forces: r²SCAN+rVV10 in our DFT code, with projector-augmented waves up to 500 eV and a mesh of 4×3×2 k-points through Γ. All the runs here are without spin polarisation or spin–orbit coupling. Our DFT code's steps follow, between which the energy can also shift slightly as the basis follows the cell. The aim was forces under 0.004 eV/Å and stresses under 0.01 GPa.

| Step | Energy above the lowest (meV/atom) | Largest force component (eV/Å) | Pressure (GPa) |
| --- | --- | --- | --- |
| 1 | 0.245 | 0.0925 | 0.255 |
| 2 | 0.100 | 0.1126 | 0.292 |
| 3 | 0.038 | 0.0555 | -0.030 |
| 4 | 0.004 | 0.0136 | 0.001 |
| 5 | 0.000 | 0.0056 | 0.010 |
| 6 | 0.000 | 0.0021 | 0.001 |

The volume went from 13.688 to 13.765 Å³ per atom. The total energy at rest is -1851.0108 eV per atom, which compares only with runs of the same build and settings. The space group is P1 and the point group 1. The gap on this mesh is 2.38 eV. The primitive cell that it returned, averaged over that symmetry, has these vectors, as rows in Å. They fix the Cartesian axes x, y and z of every tensor below:

```
 5.4274  -0.0017   0.0114
 0.0328   9.7800  -0.0042
 1.1955   0.0347  12.9683
```

| Atom | Fractional coordinates in the primitive cell |
| --- | --- |
| O1 | 0.58614 0.78322 0.91688 |
| O2 | 0.08595 0.70494 0.91514 |
| O3 | 0.42732 0.22749 0.09610 |
| O4 | 0.92127 0.27639 0.08710 |
| F1 | 0.16344 0.30206 0.51048 |
| F2 | 0.66215 0.18171 0.51425 |
| F3 | 0.78096 0.43864 0.61969 |
| F4 | 0.27953 0.04563 0.62148 |
| F5 | 0.22253 0.55103 0.38197 |
| F6 | 0.71870 0.93847 0.38288 |
| F7 | 0.44275 0.28279 0.70125 |
| F8 | 0.94463 0.20433 0.70186 |
| F9 | 0.67770 0.27856 0.89832 |
| F10 | 0.18104 0.20381 0.90049 |
| F11 | 0.83676 0.76750 0.10936 |
| F12 | 0.45863 0.97404 0.20720 |
| F13 | 0.03408 0.97056 0.81444 |
| F14 | 0.81566 0.95046 0.56700 |
| F15 | 0.04953 0.78361 0.30200 |
| F16 | 0.55715 0.70586 0.30023 |
| F17 | 0.18143 0.03327 0.43873 |
| F18 | 0.68462 0.45183 0.43564 |
| F19 | 0.33859 0.80259 0.49202 |
| F20 | 0.83893 0.68228 0.49250 |
| F21 | 0.69490 0.22970 0.28482 |
| F22 | 0.34192 0.70570 0.10596 |
| F23 | 0.31585 0.53328 0.56531 |
| F24 | 0.53657 0.51778 0.81286 |
| F25 | 0.05752 0.48518 0.20170 |
| F26 | 0.97297 0.01011 0.18010 |
| F27 | 0.03526 0.46872 0.79215 |
| F28 | 0.53542 0.01772 0.79285 |
| Mg1 | 0.51216 0.63303 0.44426 |
| Mg2 | 0.00790 0.85276 0.44515 |
| Mg3 | 0.99045 0.13301 0.55936 |
| Mg4 | 0.49273 0.35228 0.55687 |
| Mg5 | 1.00021 0.49016 0.49894 |
| Mg6 | 0.50004 0.99483 0.50095 |
| Mg7 | 0.74410 0.36011 0.76291 |
| Mg8 | 0.24533 0.12623 0.76359 |
| Mg9 | 0.25182 0.63533 0.24222 |
| Mg10 | 0.74808 0.86877 0.23810 |
| Sn1 | 0.68645 0.39192 0.18841 |
| Sn2 | 0.22454 0.15132 0.23619 |
| Sn3 | 0.25061 0.64420 0.77109 |
| Sn4 | 0.75216 0.84321 0.77278 |
| Sn5 | 0.75713 0.62514 0.99194 |
| Sn6 | 0.25432 0.86317 0.99601 |
| Sn7 | 0.73277 0.12338 0.01352 |
| Sn8 | 0.23310 0.36524 0.00587 |

#### Displaced cells and force constants

Each atom that symmetry doesn't relate to an earlier one was moved by 0.015 Å, in as many directions as its site's symmetry needs, and in both senses unless symmetry turns one into the other. That takes 300 cells, where there would be 300 without symmetry. Our DFT code returned these energies in eV (at zero smearing) and forces along x, y and z in eV/Å, with the shifts in Å:

```
at rest; energy -92550.537669
O1 -0.00085 -0.00014 0.00102
O2 -0.00139 -0.00014 0.00125
O3 0.00097 0.00009 0.00023
O4 0.00071 0.00060 0.00029
F1 -0.00004 0.00012 -0.00012
F2 -0.00029 0.00022 -0.00049
F3 0.00008 0.00031 -0.00031
F4 0.00001 -0.00029 -0.00009
F5 0.00039 -0.00084 -0.00041
F6 0.00033 0.00032 -0.00007
F7 0.00020 0.00021 0.00017
F8 0.00023 -0.00033 -0.00004
F9 0.00025 0.00009 -0.00024
F10 0.00003 0.00073 0.00034
F11 -0.00017 -0.00024 0.00038
F12 0.00058 0.00028 0.00026
F13 -0.00046 -0.00120 0.00034
F14 -0.00001 0.00028 0.00021
F15 0.00036 -0.00013 0.00031
F16 0.00026 -0.00052 0.00015
F17 0.00048 0.00039 -0.00073
F18 -0.00023 0.00008 -0.00072
F19 -0.00007 0.00005 -0.00027
F20 0.00001 -0.00041 -0.00001
F21 0.00034 0.00066 -0.00083
F22 0.00005 -0.00074 0.00053
F23 0.00039 -0.00056 0.00006
F24 0.00015 0.00075 0.00076
F25 0.00039 0.00022 0.00006
F26 -0.00029 -0.00021 -0.00071
F27 -0.00003 0.00014 0.00057
F28 0.00034 -0.00039 0.00042
Mg1 -0.00033 0.00068 0.00022
Mg2 0.00001 -0.00001 0.00012
Mg3 -0.00015 -0.00017 0.00028
Mg4 -0.00011 -0.00009 0.00073
Mg5 0.00036 0.00025 0.00022
Mg6 0.00021 -0.00026 0.00026
Mg7 -0.00046 -0.00040 -0.00029
Mg8 -0.00064 0.00043 -0.00061
Mg9 -0.00021 0.00105 0.00050
Mg10 -0.00057 -0.00035 -0.00034
Sn1 -0.00174 -0.00064 0.00151
Sn2 -0.00011 0.00065 0.00027
Sn3 0.00059 0.00009 -0.00188
Sn4 0.00039 0.00019 -0.00175
Sn5 0.00062 0.00128 -0.00138
Sn6 0.00046 -0.00084 -0.00082
Sn7 -0.00207 -0.00011 0.00083
Sn8 0.00103 -0.00114 -0.00014

O1 moved by 0.01500 0.00000 0.00003; energy -92550.536493
O1 -0.15547 0.05918 0.05171
O2 0.05550 0.00216 0.00152
O3 0.00132 -0.00408 -0.00104
O4 0.00095 -0.00130 0.00029
F1 0.00001 0.00038 -0.00036
F2 -0.00051 0.00092 -0.00079
F3 0.00004 0.00018 -0.00022
F4 0.00004 0.00035 -0.00027
F5 0.00041 -0.00066 -0.00069
F6 0.00025 0.00025 -0.00189
F7 0.00024 0.00038 0.00054
F8 0.00020 0.00033 0.00045
F9 0.00041 -0.00199 0.00087
F10 0.00002 -0.00098 0.00105
F11 0.00757 0.00530 0.00495
F12 -0.00007 -0.00070 -0.00171
F13 0.00386 0.00049 0.00139
F14 0.00037 0.00266 -0.00466
F15 0.00065 0.00011 -0.00094
F16 -0.00006 0.00002 -0.00087
F17 0.00084 0.00065 -0.00189
F18 -0.00030 0.00004 -0.00072
F19 -0.00016 -0.00030 -0.00087
F20 0.00001 -0.00095 -0.00101
F21 0.00064 -0.00165 -0.00029
F22 0.00035 0.00464 -0.00731
F23 0.00031 -0.00010 0.00091
F24 -0.00057 0.00085 0.00189
F25 0.00088 0.00049 0.00002
F26 0.00139 -0.00343 -0.00583
F27 0.00060 0.00076 0.00009
F28 -0.00282 -0.00135 0.00742
Mg1 0.00012 0.00096 0.00105
Mg2 -0.00059 0.00036 0.00309
Mg3 -0.00076 -0.00196 0.00113
Mg4 0.00015 -0.00053 0.00071
Mg5 -0.00009 0.00060 0.00052
Mg6 0.00124 -0.00086 0.00241
Mg7 -0.00039 -0.00039 -0.00102
Mg8 -0.00137 -0.00075 -0.00260
Mg9 -0.00035 -0.00134 0.00315
Mg10 -0.00103 -0.00205 0.00166
Sn1 -0.00230 0.00307 0.00146
Sn2 0.00110 0.00450 0.00325
Sn3 -0.00461 -0.00309 -0.00683
Sn4 0.02174 0.00051 -0.03691
Sn5 0.02904 -0.03451 0.01516
Sn6 0.04273 -0.03503 -0.02810
Sn7 -0.00189 0.00566 0.00086
Sn8 0.00034 0.00223 -0.00074

O1 moved by -0.01500 0.00000 -0.00003; energy -92550.536501
O1 0.15737 -0.05978 -0.05335
O2 -0.05825 -0.00300 0.00103
O3 0.00063 0.00429 0.00150
O4 0.00045 0.00251 0.00029
F1 -0.00010 -0.00014 0.00012
F2 -0.00008 -0.00049 -0.00019
F3 0.00012 0.00044 -0.00040
F4 -0.00003 -0.00093 0.00009
F5 0.00037 -0.00102 -0.00013
F6 0.00041 0.00040 0.00176
F7 0.00017 0.00004 -0.00020
F8 0.00026 -0.00100 -0.00054
F9 0.00009 0.00220 -0.00135
F10 0.00004 0.00244 -0.00038
F11 -0.00791 -0.00582 -0.00407
F12 0.00123 0.00129 0.00225
F13 -0.00479 -0.00288 -0.00086
F14 -0.00038 -0.00215 0.00515
F15 0.00006 -0.00037 0.00157
F16 0.00059 -0.00107 0.00118
F17 0.00011 0.00012 0.00044
F18 -0.00015 0.00012 -0.00072
F19 0.00002 0.00042 0.00034
F20 0.00001 0.00015 0.00100
F21 0.00003 0.00299 -0.00138
F22 -0.00024 -0.00619 0.00856
F23 0.00048 -0.00103 -0.00081
F24 0.00088 0.00072 -0.00035
F25 -0.00011 -0.00006 0.00011
F26 -0.00198 0.00305 0.00445
F27 -0.00068 -0.00051 0.00106
F28 0.00357 0.00060 -0.00655
Mg1 -0.00078 0.00040 -0.00063
Mg2 0.00061 -0.00040 -0.00289
Mg3 0.00047 0.00165 -0.00057
Mg4 -0.00038 0.00035 0.00075
Mg5 0.00081 -0.00011 -0.00007
Mg6 -0.00084 0.00035 -0.00192
Mg7 -0.00052 -0.00042 0.00044
Mg8 0.00008 0.00162 0.00140
Mg9 -0.00007 0.00347 -0.00219
Mg10 -0.00011 0.00135 -0.00237
Sn1 -0.00117 -0.00437 0.00155
Sn2 -0.00132 -0.00323 -0.00275
Sn3 0.00579 0.00339 0.00326
Sn4 -0.02117 0.00017 0.03281
Sn5 -0.02709 0.03534 -0.01691
Sn6 -0.04602 0.03563 0.02926
Sn7 -0.00223 -0.00596 0.00079
Sn8 0.00173 -0.00454 0.00046

O1 moved by 0.00005 0.01500 -0.00001; energy -92550.536677
O1 0.05662 -0.13172 0.05486
O2 -0.00393 -0.01282 0.00365
O3 -0.00286 0.00985 0.00213
O4 0.00222 0.01087 0.00261
F1 -0.00005 0.00067 -0.00061
F2 -0.00034 0.00085 -0.00109
F3 0.00000 0.00048 -0.00032
F4 -0.00029 0.00010 -0.00168
F5 0.00068 -0.00136 -0.00166
F6 0.00026 0.00021 -0.00035
F7 0.00038 0.00204 0.00000
F8 0.00017 0.00095 -0.00037
F9 -0.00086 0.00614 -0.00115
F10 0.00114 0.00584 0.00262
F11 -0.00534 -0.01346 -0.00032
F12 0.00048 0.00131 0.00211
F13 0.00036 -0.00090 -0.00300
F14 -0.00011 0.00067 -0.00080
F15 0.00047 -0.00112 0.00008
F16 0.00012 -0.00179 -0.00023
F17 0.00050 0.00059 -0.00154
F18 -0.00040 0.00000 -0.00203
F19 -0.00011 -0.00047 -0.00077
F20 -0.00002 -0.00109 -0.00078
F21 -0.00073 0.00656 -0.00318
F22 0.00516 -0.00660 -0.00212
F23 0.00028 -0.00065 -0.00041
F24 0.00312 0.00597 0.00808
F25 -0.00024 0.00100 -0.00060
F26 -0.00048 0.00271 0.00466
F27 -0.00095 -0.00078 0.00194
F28 -0.00068 0.00867 -0.01221
Mg1 -0.00013 0.00194 0.00182
Mg2 -0.00019 0.00059 0.00133
Mg3 -0.00007 -0.00132 0.00183
Mg4 -0.00028 -0.00098 0.00176
Mg5 0.00040 0.00048 0.00146
Mg6 0.00029 -0.00044 0.00187
Mg7 0.00029 -0.00391 -0.00199
Mg8 0.00134 -0.00448 0.00042
Mg9 -0.00049 0.00426 0.00173
Mg10 0.00005 0.00207 -0.00146
Sn1 0.00059 -0.01124 0.00319
Sn2 -0.00175 -0.00426 -0.00161
Sn3 -0.00547 0.00447 -0.01276
Sn4 0.00193 0.02002 -0.01462
Sn5 -0.02940 0.08382 -0.03717
Sn6 -0.02262 0.04001 0.00965
Sn7 -0.00022 -0.01184 -0.00345
Sn8 0.00113 -0.01188 0.00047

O1 moved by -0.00005 -0.01500 0.00001; energy -92550.536661
O1 -0.06093 0.13540 -0.05578
O2 0.00132 0.01273 -0.00130
O3 0.00479 -0.00973 -0.00165
O4 -0.00077 -0.00966 -0.00200
F1 -0.00004 -0.00043 0.00037
F2 -0.00024 -0.00043 0.00011
F3 0.00017 0.00014 -0.00031
F4 0.00030 -0.00069 0.00149
F5 0.00009 -0.00031 0.00086
F6 0.00040 0.00044 0.00023
F7 0.00002 -0.00160 0.00031
F8 0.00029 -0.00163 0.00027
F9 0.00137 -0.00595 0.00065
F10 -0.00108 -0.00441 -0.00196
F11 0.00497 0.01310 0.00112
F12 0.00067 -0.00075 -0.00160
F13 -0.00127 -0.00153 0.00358
F14 0.00009 -0.00018 0.00132
F15 0.00025 0.00086 0.00055
F16 0.00041 0.00075 0.00055
F17 0.00046 0.00018 0.00010
F18 -0.00005 0.00016 0.00061
F19 -0.00003 0.00058 0.00025
F20 0.00003 0.00030 0.00078
F21 0.00141 -0.00528 0.00153
F22 -0.00506 0.00514 0.00327
F23 0.00050 -0.00045 0.00055
F24 -0.00294 -0.00473 -0.00680
F25 0.00102 -0.00057 0.00076
F26 -0.00008 -0.00314 -0.00609
F27 0.00093 0.00110 -0.00084
F28 0.00128 -0.00905 0.01265
Mg1 -0.00052 -0.00059 -0.00143
Mg2 0.00022 -0.00062 -0.00114
Mg3 -0.00022 0.00103 -0.00126
Mg4 0.00005 0.00079 -0.00029
Mg5 0.00031 0.00000 -0.00103
Mg6 0.00010 -0.00005 -0.00139
Mg7 -0.00125 0.00311 0.00143
Mg8 -0.00258 0.00535 -0.00162
Mg9 0.00006 -0.00217 -0.00077
Mg10 -0.00119 -0.00278 0.00075
Sn1 -0.00404 0.01007 -0.00029
Sn2 0.00154 0.00560 0.00213
Sn3 0.00670 -0.00442 0.00912
Sn4 -0.00114 -0.01978 0.01105
Sn5 0.03385 -0.08539 0.03764
Sn6 0.02279 -0.04178 -0.01085
Sn7 -0.00385 0.01164 0.00510
Sn8 0.00088 0.00967 -0.00074

O1 moved by 0.00138 0.00004 0.01494; energy -92550.536305
O1 0.03579 0.05928 -0.18621
O2 0.00408 -0.00322 -0.02993
O3 -0.00017 -0.00009 0.00391
O4 0.00192 -0.00023 0.00171
F1 0.00006 -0.00008 0.00178
F2 0.00022 -0.00162 0.00148
F3 0.00020 0.00144 0.00098
F4 0.00026 -0.00238 0.00205
F5 -0.00002 -0.00073 0.00388
F6 0.00049 0.00060 0.00531
F7 0.00024 -0.00038 -0.00070
F8 0.00016 -0.00237 -0.00138
F9 0.00009 0.00228 -0.00738
F10 -0.00011 -0.00232 -0.00652
F11 0.00467 -0.00386 0.01002
F12 0.00042 0.00066 0.00142
F13 -0.01126 -0.00940 -0.01393
F14 0.00003 -0.00540 0.01249
F15 0.00045 0.00072 0.00506
F16 0.00040 -0.00033 0.00453
F17 -0.00024 -0.00085 0.00394
F18 -0.00013 0.00049 0.00263
F19 0.00013 0.00061 0.00333
F20 0.00021 0.00112 0.00429
F21 0.00102 -0.00225 0.00204
F22 -0.00782 -0.00289 0.01267
F23 0.00031 0.00107 0.00376
F24 -0.00378 0.01088 -0.00431
F25 0.00083 -0.00067 0.00166
F26 -0.00032 0.00129 0.00191
F27 0.00401 0.00665 -0.00636
F28 0.00645 -0.01310 -0.00085
Mg1 -0.00089 -0.00092 -0.00758
Mg2 0.00113 -0.00064 -0.01016
Mg3 0.00107 0.00466 -0.00423
Mg4 -0.00009 -0.00048 -0.00250
Mg5 0.00037 -0.00163 -0.00534
Mg6 -0.00196 0.00191 -0.00760
Mg7 -0.00023 -0.00255 0.00561
Mg8 -0.00236 0.00749 0.00496
Mg9 -0.00031 0.00158 -0.00761
Mg10 -0.00002 -0.00258 -0.00918
Sn1 -0.00211 0.00406 -0.00411
Sn2 -0.00023 0.00101 -0.00540
Sn3 -0.00528 -0.01238 0.01704
Sn4 -0.02693 -0.00900 0.10905
Sn5 0.01597 -0.03659 0.04829
Sn6 -0.01601 0.01003 0.03592
Sn7 -0.00105 -0.00176 0.00519
Sn8 0.00031 0.00287 0.00439

O1 moved by -0.00138 -0.00004 -0.01494; energy -92550.536248
O1 -0.04131 -0.06058 0.19428
O2 -0.00677 0.00307 0.03259
O3 0.00213 0.00024 -0.00347
O4 -0.00051 0.00143 -0.00114
F1 -0.00015 0.00032 -0.00204
F2 -0.00081 0.00208 -0.00249
F3 -0.00003 -0.00083 -0.00161
F4 -0.00023 0.00182 -0.00225
F5 0.00080 -0.00096 -0.00474
F6 0.00017 0.00005 -0.00550
F7 0.00017 0.00083 0.00105
F8 0.00030 0.00172 0.00132
F9 0.00040 -0.00211 0.00697
F10 0.00016 0.00382 0.00727
F11 -0.00471 0.00333 -0.00898
F12 0.00071 -0.00006 -0.00093
F13 0.01044 0.00709 0.01478
F14 -0.00006 0.00597 -0.01216
F15 0.00026 -0.00098 -0.00445
F16 0.00013 -0.00073 -0.00425
F17 0.00120 0.00164 -0.00545
F18 -0.00033 -0.00034 -0.00410
F19 -0.00027 -0.00051 -0.00390
F20 -0.00020 -0.00194 -0.00435
F21 -0.00036 0.00362 -0.00374
F22 0.00756 0.00123 -0.01103
F23 0.00048 -0.00221 -0.00369
F24 0.00411 -0.00944 0.00594
F25 -0.00008 0.00108 -0.00154
F26 -0.00023 -0.00172 -0.00339
F27 -0.00412 -0.00649 0.00758
F28 -0.00585 0.01263 0.00163
Mg1 0.00023 0.00230 0.00808
Mg2 -0.00112 0.00061 0.01047
Mg3 -0.00138 -0.00504 0.00485
Mg4 -0.00014 0.00031 0.00400
Mg5 0.00035 0.00214 0.00585
Mg6 0.00237 -0.00245 0.00819
Mg7 -0.00067 0.00175 -0.00625
Mg8 0.00110 -0.00670 -0.00623
Mg9 -0.00013 0.00058 0.00861
Mg10 -0.00114 0.00184 0.00852
Sn1 -0.00132 -0.00539 0.00714
Sn2 0.00002 0.00029 0.00599
Sn3 0.00635 0.01264 -0.02126
Sn4 0.03126 0.01199 -0.12019
Sn5 -0.01350 0.03706 -0.05031
Sn6 0.01600 -0.01134 -0.03730
Sn7 -0.00307 0.00154 -0.00362
Sn8 0.00174 -0.00518 -0.00473

O2 moved by 0.01500 0.00000 0.00003; energy -92550.536491
O1 0.05596 -0.00266 0.00121
O2 -0.15514 -0.05197 0.05918
O3 0.00159 0.00180 0.00267
O4 0.00055 0.00534 0.00131
F1 -0.00027 -0.00062 -0.00075
F2 -0.00025 -0.00005 -0.00101
F3 0.00009 -0.00040 -0.00097
F4 -0.00003 -0.00012 -0.00036
F5 0.00055 -0.00105 -0.00255
F6 0.00045 0.00042 -0.00050
F7 0.00016 -0.00054 0.00042
F8 0.00025 -0.00057 0.00006
F9 0.00022 0.00136 0.00056
F10 0.00016 0.00298 0.00145
F11 0.00008 -0.00480 -0.00615
F12 0.00106 0.00106 0.00194
F13 -0.00160 -0.00106 0.00112
F14 -0.00007 -0.00012 0.00088
F15 0.00006 -0.00052 -0.00048
F16 0.00060 -0.00116 -0.00083
F17 0.00033 0.00066 -0.00137
F18 -0.00001 -0.00021 -0.00265
F19 -0.00009 0.00071 -0.00155
F20 -0.00011 -0.00013 -0.00085
F21 -0.00062 0.00534 -0.00290
F22 0.00820 -0.00684 0.00519
F23 0.00081 -0.00322 -0.00529
F24 0.00424 -0.00119 0.00142
F25 -0.00061 0.00005 0.00005
F26 -0.00092 0.00077 0.00145
F27 -0.00320 0.00045 0.00722
F28 0.00114 -0.00112 -0.00035
Mg1 -0.00100 0.00076 0.00384
Mg2 0.00047 -0.00065 0.00133
Mg3 0.00011 0.00026 0.00094
Mg4 -0.00078 0.00184 0.00240
Mg5 0.00150 0.00106 0.00314
Mg6 -0.00022 -0.00087 0.00113
Mg7 -0.00110 0.00130 -0.00176
Mg8 -0.00063 0.00029 -0.00098
Mg9 -0.00057 0.00319 0.00137
Mg10 -0.00092 0.00172 0.00122
Sn1 0.00077 -0.00783 0.00194
Sn2 -0.00016 -0.00235 -0.00117
Sn3 0.02127 0.00014 -0.03519
Sn4 -0.00473 0.00391 -0.00683
Sn5 0.05124 0.03969 -0.03509
Sn6 0.02129 0.02427 0.00877
Sn7 -0.00261 -0.00486 -0.00122
Sn8 0.00244 -0.00444 -0.00139

O2 moved by -0.01500 0.00000 -0.00003; energy -92550.536511
O1 -0.05779 0.00296 0.00092
O2 0.15675 0.05275 -0.06063
O3 0.00034 -0.00162 -0.00223
O4 0.00088 -0.00418 -0.00075
F1 0.00018 0.00087 0.00051
F2 -0.00034 0.00049 0.00003
F3 0.00007 0.00103 0.00035
F4 0.00005 -0.00047 0.00019
F5 0.00022 -0.00063 0.00176
F6 0.00021 0.00023 0.00036
F7 0.00024 0.00098 -0.00009
F8 0.00021 -0.00009 -0.00014
F9 0.00028 -0.00117 -0.00105
F10 -0.00011 -0.00154 -0.00078
F11 -0.00042 0.00438 0.00710
F12 0.00009 -0.00050 -0.00144
F13 0.00069 -0.00142 -0.00042
F14 0.00006 0.00068 -0.00048
F15 0.00066 0.00026 0.00111
F16 -0.00007 0.00012 0.00115
F17 0.00063 0.00011 -0.00009
F18 -0.00044 0.00037 0.00123
F19 -0.00005 -0.00061 0.00103
F20 0.00013 -0.00069 0.00083
F21 0.00131 -0.00406 0.00125
F22 -0.00809 0.00540 -0.00402
F23 -0.00001 0.00214 0.00548
F24 -0.00394 0.00267 -0.00004
F25 0.00139 0.00038 0.00008
F26 0.00034 -0.00118 -0.00288
F27 0.00322 -0.00018 -0.00607
F28 -0.00050 0.00039 0.00121
Mg1 0.00035 0.00061 -0.00346
Mg2 -0.00046 0.00063 -0.00110
Mg3 -0.00042 -0.00061 -0.00037
Mg4 0.00056 -0.00205 -0.00095
Mg5 -0.00081 -0.00057 -0.00272
Mg6 0.00065 0.00036 -0.00062
Mg7 0.00017 -0.00211 0.00119
Mg8 -0.00064 0.00057 -0.00025
Mg9 0.00015 -0.00108 -0.00039
Mg10 -0.00022 -0.00245 -0.00193
Sn1 -0.00427 0.00665 0.00103
Sn2 -0.00006 0.00368 0.00171
Sn3 -0.02028 -0.00024 0.03087
Sn4 0.00549 -0.00366 0.00355
Sn5 -0.05479 -0.03979 0.03557
Sn6 -0.01974 -0.02467 -0.00961
Sn7 -0.00154 0.00466 0.00289
Sn8 -0.00037 0.00220 0.00113

O2 moved by 0.00005 0.01500 -0.00001; energy -92550.536744
O1 0.00200 -0.01303 -0.00240
O2 -0.05512 -0.12357 -0.04562
O3 -0.00119 0.00966 -0.00027
O4 0.00457 0.01022 0.00135
F1 -0.00002 0.00069 0.00000
F2 -0.00031 0.00083 -0.00049
F3 0.00033 0.00063 0.00060
F4 0.00007 -0.00005 -0.00080
F5 0.00057 -0.00139 -0.00052
F6 0.00035 0.00026 0.00074
F7 0.00025 0.00149 0.00015
F8 0.00003 0.00156 -0.00026
F9 -0.00111 0.00503 -0.00213
F10 0.00125 0.00774 0.00161
F11 -0.00491 -0.00604 0.00326
F12 0.00132 0.00299 0.00486
F13 -0.00391 0.00558 -0.00805
F14 0.00019 0.00045 -0.00013
F15 0.00046 -0.00096 0.00105
F16 0.00016 -0.00188 0.00078
F17 0.00048 0.00056 -0.00065
F18 -0.00036 0.00000 -0.00103
F19 -0.00009 -0.00049 0.00017
F20 0.00001 -0.00106 0.00012
F21 -0.00042 0.00512 -0.00239
F22 0.00575 -0.01458 0.00123
F23 0.00055 -0.00038 0.00038
F24 -0.00054 0.00054 0.00360
F25 0.00007 -0.00014 -0.00039
F26 -0.00115 0.00255 0.00424
F27 0.00074 0.00796 0.01201
F28 0.00120 -0.00062 -0.00109
Mg1 -0.00017 0.00180 -0.00027
Mg2 -0.00025 0.00067 -0.00064
Mg3 -0.00006 -0.00121 0.00052
Mg4 -0.00024 -0.00111 0.00037
Mg5 0.00040 0.00039 -0.00030
Mg6 0.00034 -0.00035 0.00013
Mg7 -0.00228 -0.00470 -0.00092
Mg8 -0.00143 -0.00379 0.00169
Mg9 -0.00061 0.00434 0.00010
Mg10 -0.00084 0.00170 -0.00295
Sn1 0.00089 -0.00732 0.00144
Sn2 -0.00101 -0.00609 -0.00291
Sn3 -0.00127 0.02120 0.01274
Sn4 0.00693 0.00372 0.01069
Sn5 0.02742 0.04613 -0.01600
Sn6 0.02351 0.06912 0.02619
Sn7 -0.00108 -0.01369 -0.00223
Sn8 -0.00144 -0.01044 0.00243

O2 moved by -0.00005 -0.01500 0.00001; energy -92550.536764
O1 -0.00355 0.01256 0.00430
O2 0.05056 0.12010 0.04572
O3 0.00318 -0.00951 0.00080
O4 -0.00316 -0.00895 -0.00075
F1 -0.00006 -0.00043 -0.00024
F2 -0.00028 -0.00039 -0.00049
F3 -0.00017 0.00001 -0.00123
F4 -0.00005 -0.00054 0.00062
F5 0.00021 -0.00029 -0.00028
F6 0.00031 0.00038 -0.00086
F7 0.00016 -0.00105 0.00017
F8 0.00043 -0.00223 0.00016
F9 0.00161 -0.00482 0.00163
F10 -0.00119 -0.00629 -0.00095
F11 0.00458 0.00555 -0.00244
F12 -0.00016 -0.00240 -0.00430
F13 0.00288 -0.00769 0.00847
F14 -0.00021 0.00008 0.00058
F15 0.00026 0.00069 -0.00042
F16 0.00036 0.00083 -0.00046
F17 0.00048 0.00020 -0.00080
F18 -0.00011 0.00016 -0.00039
F19 -0.00005 0.00058 -0.00069
F20 0.00001 0.00025 -0.00014
F21 0.00109 -0.00379 0.00073
F22 -0.00568 0.01300 -0.00015
F23 0.00024 -0.00068 -0.00016
F24 0.00084 0.00101 -0.00216
F25 0.00071 0.00058 0.00052
F26 0.00056 -0.00296 -0.00565
F27 -0.00086 -0.00806 -0.01127
F28 -0.00049 -0.00019 0.00190
Mg1 -0.00047 -0.00043 0.00065
Mg2 0.00027 -0.00068 0.00085
Mg3 -0.00024 0.00088 0.00006
Mg4 0.00003 0.00089 0.00109
Mg5 0.00029 0.00008 0.00072
Mg6 0.00007 -0.00015 0.00037
Mg7 0.00140 0.00389 0.00035
Mg8 0.00012 0.00465 -0.00289
Mg9 0.00018 -0.00222 0.00087
Mg10 -0.00032 -0.00239 0.00223
Sn1 -0.00437 0.00603 0.00153
Sn2 0.00083 0.00737 0.00339
Sn3 0.00248 -0.02087 -0.01662
Sn4 -0.00611 -0.00320 -0.01406
Sn5 -0.02705 -0.04349 0.01374
Sn6 -0.02008 -0.06755 -0.02521
Sn7 -0.00312 0.01337 0.00387
Sn8 0.00359 0.00814 -0.00271

O2 moved by 0.00138 0.00004 0.01494; energy -92550.536338
O1 0.00475 0.00196 -0.03021
O2 0.04240 -0.05036 -0.18219
O3 0.00112 0.00124 0.00295
O4 0.00034 0.00155 0.00316
F1 0.00045 0.00197 0.00197
F2 -0.00016 0.00043 0.00125
F3 0.00033 0.00241 0.00172
F4 0.00018 -0.00153 0.00115
F5 0.00030 -0.00118 0.00518
F6 0.00023 0.00022 0.00409
F7 0.00013 0.00225 -0.00130
F8 0.00026 0.00025 -0.00100
F9 0.00027 0.00322 -0.00733
F10 -0.00027 -0.00139 -0.00679
F11 -0.00777 0.00093 0.01146
F12 0.00089 0.00177 0.00357
F13 -0.00447 -0.01133 -0.00504
F14 -0.00018 -0.00148 0.00409
F15 0.00050 0.00008 0.00466
F16 0.00031 -0.00103 0.00506
F17 0.00042 -0.00059 0.00297
F18 -0.00081 0.00070 0.00344
F19 0.00015 -0.00146 0.00418
F20 0.00019 -0.00091 0.00362
F21 0.00081 -0.00123 0.00176
F22 0.00467 0.00169 0.01037
F23 0.00041 0.00519 0.01194
F24 -0.01042 0.00873 -0.01346
F25 0.00085 0.00006 0.00120
F26 -0.00039 0.00087 0.00185
F27 0.00604 0.01340 -0.00138
F28 0.00486 -0.00750 -0.00673
Mg1 0.00072 0.00124 -0.01030
Mg2 -0.00049 0.00158 -0.00760
Mg3 -0.00003 0.00034 -0.00289
Mg4 0.00100 -0.00489 -0.00359
Mg5 -0.00162 -0.00189 -0.00755
Mg6 0.00007 0.00182 -0.00542
Mg7 -0.00229 -0.00748 0.00542
Mg8 -0.00049 0.00260 0.00577
Mg9 0.00039 0.00274 -0.00863
Mg10 -0.00102 -0.00162 -0.00832
Sn1 -0.00227 0.00114 -0.00328
Sn2 0.00022 -0.00092 -0.00576
Sn3 -0.02597 0.01038 0.10904
Sn4 -0.00567 0.01289 0.01843
Sn5 -0.01912 -0.01080 0.03915
Sn6 0.01035 0.02967 0.04094
Sn7 -0.00124 -0.00532 0.00436
Sn8 0.00105 -0.00040 0.00405

O2 moved by -0.00138 -0.00004 -0.01494; energy -92550.536276
O1 -0.00633 -0.00236 0.03236
O2 -0.04877 0.05146 0.19071
O3 0.00083 -0.00107 -0.00251
O4 0.00108 -0.00033 -0.00259
F1 -0.00054 -0.00174 -0.00223
F2 -0.00043 0.00001 -0.00225
F3 -0.00016 -0.00181 -0.00236
F4 -0.00016 0.00096 -0.00133
F5 0.00048 -0.00051 -0.00605
F6 0.00043 0.00044 -0.00427
F7 0.00028 -0.00183 0.00165
F8 0.00020 -0.00093 0.00093
F9 0.00023 -0.00308 0.00693
F10 0.00032 0.00287 0.00752
F11 0.00708 -0.00126 -0.01013
F12 0.00024 -0.00119 -0.00309
F13 0.00359 0.00899 0.00583
F14 0.00017 0.00206 -0.00373
F15 0.00022 -0.00034 -0.00406
F16 0.00022 -0.00003 -0.00477
F17 0.00054 0.00138 -0.00447
F18 0.00036 -0.00055 -0.00492
F19 -0.00030 0.00157 -0.00475
F20 -0.00017 0.00010 -0.00368
F21 -0.00015 0.00260 -0.00347
F22 -0.00427 -0.00313 -0.00905
F23 0.00036 -0.00634 -0.01190
F24 0.01081 -0.00730 0.01515
F25 -0.00010 0.00034 -0.00109
F26 -0.00016 -0.00129 -0.00333
F27 -0.00616 -0.01341 0.00247
F28 -0.00425 0.00686 0.00766
Mg1 -0.00137 0.00014 0.01082
Mg2 0.00050 -0.00163 0.00790
Mg3 -0.00028 -0.00069 0.00349
Mg4 -0.00123 0.00474 0.00511
Mg5 0.00234 0.00240 0.00806
Mg6 0.00035 -0.00236 0.00600
Mg7 0.00138 0.00674 -0.00605
Mg8 -0.00077 -0.00175 -0.00705
Mg9 -0.00083 -0.00059 0.00965
Mg10 -0.00012 0.00086 0.00764
Sn1 -0.00117 -0.00245 0.00631
Sn2 -0.00043 0.00223 0.00635
Sn3 0.03067 -0.01288 -0.12049
Sn4 0.00632 -0.01258 -0.02239
Sn5 0.01936 0.01295 -0.04165
Sn6 -0.00832 -0.02947 -0.04171
Sn7 -0.00293 0.00512 -0.00277
Sn8 0.00103 -0.00188 -0.00441

O3 moved by 0.01500 0.00000 0.00003; energy -92550.536518
O1 -0.00050 -0.00398 -0.00015
O2 -0.00075 -0.00234 0.00134
O3 -0.15496 0.05367 0.03345
O4 0.06932 0.00443 -0.00355
F1 -0.00015 -0.00095 -0.00143
F2 -0.00030 -0.00022 -0.00115
F3 0.00026 0.00021 -0.00047
F4 -0.00018 -0.00026 -0.00204
F5 -0.00011 -0.00096 0.00058
F6 0.00053 0.00135 -0.00012
F7 -0.00016 0.00043 -0.00060
F8 0.00058 -0.00022 -0.00122
F9 0.00079 0.00450 -0.00743
F10 0.00585 0.00600 0.00501
F11 -0.00022 -0.00113 0.00044
F12 -0.00380 0.00079 0.00587
F13 0.00070 -0.00294 -0.00255
F14 0.00048 0.00077 -0.00109
F15 0.00031 0.00120 0.00100
F16 0.00026 0.00146 0.00126
F17 0.00038 0.00382 -0.00703
F18 -0.00005 -0.00040 0.00044
F19 -0.00041 0.00129 -0.00048
F20 0.00009 0.00004 -0.00005
F21 0.00260 -0.00094 0.00657
F22 0.00020 -0.00187 0.00060
F23 0.00026 -0.00089 -0.00008
F24 -0.00072 0.00023 0.00164
F25 0.00619 0.00040 -0.00085
F26 0.00425 0.00185 0.00321
F27 0.00075 -0.00068 0.00205
F28 -0.00040 -0.00103 -0.00131
Mg1 -0.00010 -0.00015 -0.00097
Mg2 -0.00080 -0.00296 0.00092
Mg3 -0.00098 0.00026 0.00380
Mg4 0.00048 0.00097 0.00146
Mg5 -0.00007 0.00132 0.00013
Mg6 0.00165 -0.00130 0.00252
Mg7 -0.00079 -0.00225 0.00194
Mg8 -0.00079 -0.00122 0.00070
Mg9 0.00145 -0.00093 -0.00052
Mg10 -0.00138 -0.00268 -0.00216
Sn1 -0.01164 -0.00707 -0.00417
Sn2 0.01942 0.00138 -0.02475
Sn3 0.00075 0.00246 -0.00281
Sn4 0.00091 0.00288 0.00143
Sn5 -0.00058 0.00423 -0.00094
Sn6 0.00128 0.00316 -0.00081
Sn7 0.03562 -0.03362 -0.02557
Sn8 0.02446 -0.02810 0.01792

O3 moved by -0.01500 0.00000 -0.00003; energy -92550.536500
O1 -0.00120 0.00367 0.00219
O2 -0.00201 0.00204 0.00114
O3 0.15464 -0.05316 -0.02992
O4 -0.06748 -0.00274 0.00388
F1 0.00006 0.00119 0.00117
F2 -0.00028 0.00066 0.00017
F3 -0.00009 0.00041 -0.00016
F4 0.00020 -0.00033 0.00185
F5 0.00088 -0.00072 -0.00140
F6 0.00013 -0.00070 -0.00002
F7 0.00057 0.00001 0.00092
F8 -0.00012 -0.00045 0.00113
F9 -0.00027 -0.00429 0.00680
F10 -0.00584 -0.00454 -0.00446
F11 -0.00012 0.00065 0.00034
F12 0.00492 -0.00023 -0.00540
F13 -0.00162 0.00052 0.00322
F14 -0.00050 -0.00022 0.00150
F15 0.00041 -0.00146 -0.00038
F16 0.00027 -0.00250 -0.00096
F17 0.00056 -0.00303 0.00553
F18 -0.00041 0.00055 -0.00189
F19 0.00027 -0.00118 -0.00006
F20 -0.00007 -0.00085 0.00002
F21 -0.00177 0.00227 -0.00807
F22 -0.00010 0.00038 0.00047
F23 0.00053 -0.00023 0.00020
F24 0.00102 0.00129 -0.00011
F25 -0.00553 0.00007 0.00100
F26 -0.00485 -0.00227 -0.00453
F27 -0.00079 0.00096 -0.00091
F28 0.00107 0.00024 0.00214
Mg1 -0.00055 0.00152 0.00141
Mg2 0.00082 0.00292 -0.00067
Mg3 0.00067 -0.00060 -0.00320
Mg4 -0.00070 -0.00115 0.00001
Mg5 0.00078 -0.00082 0.00033
Mg6 -0.00123 0.00079 -0.00199
Mg7 -0.00014 0.00142 -0.00250
Mg8 -0.00049 0.00208 -0.00191
Mg9 -0.00188 0.00304 0.00151
Mg10 0.00024 0.00199 0.00146
Sn1 0.00845 0.00578 0.00712
Sn2 -0.01990 -0.00042 0.02601
Sn3 0.00043 -0.00226 -0.00097
Sn4 -0.00014 -0.00248 -0.00491
Sn5 0.00184 -0.00165 -0.00183
Sn6 -0.00037 -0.00480 -0.00084
Sn7 -0.03686 0.03125 0.02500
Sn8 -0.02343 0.02738 -0.01946

O3 moved by 0.00005 0.01500 -0.00001; energy -92550.536828
O1 -0.00502 0.00968 0.00120
O2 0.00031 0.00942 0.00221
O3 0.05413 -0.11262 0.03656
O4 -0.00015 -0.02027 -0.00039
F1 -0.00016 -0.00110 -0.00082
F2 -0.00023 -0.00054 -0.00088
F3 0.00011 -0.00019 -0.00050
F4 -0.00009 -0.00047 -0.00022
F5 -0.00018 -0.00047 0.00162
F6 0.00014 0.00141 -0.00119
F7 0.00012 -0.00081 -0.00004
F8 0.00034 -0.00135 -0.00004
F9 0.00407 -0.00813 -0.00114
F10 -0.00306 -0.01371 0.00138
F11 0.00105 0.00495 0.00122
F12 -0.00041 0.01002 -0.00967
F13 -0.00089 0.00148 0.00424
F14 0.00012 0.00066 -0.00027
F15 0.00021 0.00234 0.00037
F16 0.00016 0.00425 0.00111
F17 0.00026 0.00171 -0.00261
F18 0.00006 -0.00067 0.00169
F19 -0.00020 0.00133 -0.00021
F20 0.00009 0.00057 0.00024
F21 -0.00100 -0.00892 -0.00045
F22 -0.00176 0.00655 -0.00186
F23 0.00028 -0.00063 0.00045
F24 0.00078 0.00253 -0.00263
F25 0.01280 0.00202 0.00004
F26 -0.00041 0.00036 -0.00394
F27 -0.00099 0.00240 -0.00359
F28 0.00047 0.00091 0.00210
Mg1 -0.00015 -0.00135 -0.00196
Mg2 -0.00009 -0.00256 0.00074
Mg3 -0.00053 0.00058 0.00156
Mg4 0.00048 0.00173 0.00073
Mg5 -0.00014 0.00119 -0.00068
Mg6 0.00063 -0.00090 0.00143
Mg7 -0.00008 0.00266 0.00068
Mg8 -0.00002 0.00275 -0.00178
Mg9 0.00104 -0.00568 -0.00090
Mg10 0.00105 -0.00757 0.00168
Sn1 -0.01323 0.01906 -0.00069
Sn2 -0.00213 0.01759 -0.00157
Sn3 0.00098 -0.00560 0.00114
Sn4 -0.00093 -0.00449 -0.00380
Sn5 -0.00012 -0.01173 0.00241
Sn6 0.00188 -0.01362 -0.00426
Sn7 -0.02016 0.04813 0.01487
Sn8 -0.02943 0.06709 -0.03354

O3 moved by -0.00005 -0.01500 0.00001; energy -92550.536832
O1 0.00334 -0.00991 0.00082
O2 -0.00312 -0.00972 0.00027
O3 -0.05140 0.11146 -0.03400
O4 0.00149 0.02120 0.00106
F1 0.00007 0.00131 0.00055
F2 -0.00035 0.00098 -0.00011
F3 0.00006 0.00080 -0.00013
F4 0.00010 -0.00011 0.00001
F5 0.00095 -0.00121 -0.00242
F6 0.00053 -0.00074 0.00106
F7 0.00029 0.00123 0.00037
F8 0.00012 0.00068 -0.00006
F9 -0.00361 0.00830 0.00068
F10 0.00316 0.01509 -0.00070
F11 -0.00139 -0.00540 -0.00045
F12 0.00161 -0.00983 0.01054
F13 -0.00003 -0.00388 -0.00356
F14 -0.00013 -0.00009 0.00067
F15 0.00050 -0.00258 0.00026
F16 0.00036 -0.00528 -0.00079
F17 0.00069 -0.00087 0.00104
F18 -0.00051 0.00081 -0.00310
F19 0.00005 -0.00120 -0.00032
F20 -0.00007 -0.00138 -0.00027
F21 0.00166 0.01014 -0.00123
F22 0.00185 -0.00805 0.00293
F23 0.00051 -0.00049 -0.00033
F24 -0.00047 -0.00102 0.00415
F25 -0.01193 -0.00151 0.00008
F26 -0.00018 -0.00076 0.00263
F27 0.00093 -0.00211 0.00468
F28 0.00021 -0.00168 -0.00125
Mg1 -0.00050 0.00270 0.00237
Mg2 0.00009 0.00248 -0.00050
Mg3 0.00022 -0.00091 -0.00093
Mg4 -0.00069 -0.00189 0.00076
Mg5 0.00084 -0.00068 0.00113
Mg6 -0.00020 0.00036 -0.00088
Mg7 -0.00083 -0.00345 -0.00125
Mg8 -0.00126 -0.00189 0.00058
Mg9 -0.00147 0.00778 0.00190
Mg10 -0.00224 0.00685 -0.00238
Sn1 0.00999 -0.01969 0.00397
Sn2 0.00175 -0.01644 0.00237
Sn3 0.00018 0.00576 -0.00488
Sn4 0.00171 0.00485 0.00031
Sn5 0.00142 0.01422 -0.00514
Sn6 -0.00103 0.01196 0.00263
Sn7 0.01742 -0.04894 -0.01412
Sn8 0.02929 -0.06724 0.03099

O3 moved by 0.00138 0.00004 0.01494; energy -92550.536527
O1 -0.00210 0.00144 0.00472
O2 0.00112 -0.00086 0.00377
O3 0.02016 0.03971 -0.15549
O4 0.00651 -0.00176 -0.02434
F1 0.00036 0.00173 0.00387
F2 -0.00031 0.00084 0.00275
F3 -0.00005 0.00040 0.00323
F4 0.00016 0.00003 0.00492
F5 0.00048 -0.00026 0.00044
F6 0.00023 -0.00165 0.00161
F7 0.00028 0.00001 0.00428
F8 0.00028 0.00048 0.00449
F9 -0.00559 -0.00033 0.01062
F10 0.00306 -0.00052 0.00971
F11 -0.00040 -0.00270 -0.00565
F12 0.00553 -0.01053 -0.00355
F13 -0.00052 0.00035 0.00268
F14 -0.00074 -0.00082 0.00446
F15 0.00028 -0.00198 -0.00115
F16 0.00005 -0.00014 -0.00016
F17 0.00132 -0.00510 0.01068
F18 -0.00051 0.00109 0.00141
F19 0.00040 -0.00177 0.00164
F20 0.00013 -0.00076 0.00163
F21 -0.00063 0.01101 -0.00051
F22 -0.00035 0.00086 -0.00609
F23 0.00037 0.00020 0.00314
F24 -0.00048 -0.00051 0.00245
F25 0.00972 0.00271 -0.00613
F26 -0.00949 -0.00759 -0.01772
F27 0.00049 -0.00178 0.00381
F28 0.00028 0.00023 0.00184
Mg1 -0.00020 0.00081 -0.00273
Mg2 0.00113 0.00477 -0.00390
Mg3 0.00086 -0.00083 -0.00953
Mg4 -0.00063 -0.00177 -0.00586
Mg5 0.00040 -0.00173 -0.00449
Mg6 -0.00183 0.00171 -0.00679
Mg7 -0.00099 0.00103 -0.00811
Mg8 -0.00003 -0.00178 -0.00947
Mg9 0.00074 -0.00014 0.00563
Mg10 -0.00191 0.00498 0.00543
Sn1 -0.01566 -0.00955 0.02324
Sn2 -0.01485 -0.00509 0.07638
Sn3 0.00113 0.00233 -0.00747
Sn4 0.00011 -0.00035 -0.00699
Sn5 0.00015 0.00429 0.00129
Sn6 0.00100 -0.00327 0.00306
Sn7 -0.01637 0.01127 0.03811
Sn8 0.01692 -0.02869 0.04487

O3 moved by -0.00138 -0.00004 -0.01494; energy -92550.536527
O1 0.00040 -0.00168 -0.00266
O2 -0.00388 0.00058 -0.00127
O3 -0.01549 -0.03943 0.15380
O4 -0.00526 0.00285 0.02496
F1 -0.00044 -0.00147 -0.00410
F2 -0.00028 -0.00039 -0.00371
F3 0.00022 0.00023 -0.00384
F4 -0.00014 -0.00062 -0.00507
F5 0.00031 -0.00142 -0.00128
F6 0.00042 0.00227 -0.00174
F7 0.00012 0.00042 -0.00394
F8 0.00018 -0.00115 -0.00457
F9 0.00642 0.00060 -0.01161
F10 -0.00328 0.00200 -0.00932
F11 0.00006 0.00220 0.00639
F12 -0.00435 0.01093 0.00405
F13 -0.00042 -0.00274 -0.00196
F14 0.00072 0.00136 -0.00401
F15 0.00044 0.00168 0.00175
F16 0.00048 -0.00094 0.00046
F17 -0.00034 0.00585 -0.01207
F18 0.00005 -0.00092 -0.00287
F19 -0.00053 0.00186 -0.00217
F20 -0.00011 -0.00006 -0.00165
F21 0.00151 -0.00953 -0.00087
F22 0.00044 -0.00233 0.00713
F23 0.00042 -0.00131 -0.00301
F24 0.00075 0.00202 -0.00089
F25 -0.00899 -0.00226 0.00629
F26 0.00885 0.00709 0.01614
F27 -0.00052 0.00207 -0.00266
F28 0.00041 -0.00102 -0.00097
Mg1 -0.00045 0.00058 0.00317
Mg2 -0.00111 -0.00474 0.00411
Mg3 -0.00116 0.00049 0.01005
Mg4 0.00040 0.00156 0.00731
Mg5 0.00031 0.00221 0.00494
Mg6 0.00223 -0.00221 0.00726
Mg7 0.00007 -0.00189 0.00754
Mg8 -0.00126 0.00268 0.00823
Mg9 -0.00118 0.00230 -0.00461
Mg10 0.00077 -0.00561 -0.00609
Sn1 0.01236 0.00836 -0.01990
Sn2 0.01240 0.00471 -0.07182
Sn3 0.00004 -0.00213 0.00365
Sn4 0.00066 0.00072 0.00344
Sn5 0.00114 -0.00177 -0.00402
Sn6 -0.00011 0.00159 -0.00466
Sn7 0.01318 -0.01205 -0.03685
Sn8 -0.01649 0.02850 -0.04648

O4 moved by 0.01500 0.00000 0.00003; energy -92550.536094
O1 -0.00060 0.00136 0.00223
O2 -0.00155 0.00374 0.00090
O3 0.06923 -0.00115 -0.00020
O4 -0.21121 -0.04962 0.06894
F1 -0.00001 0.00059 -0.00037
F2 -0.00034 0.00046 -0.00101
F3 0.00005 0.00040 -0.00154
F4 0.00014 -0.00046 -0.00015
F5 0.00160 -0.00117 -0.00153
F6 0.00022 0.00001 -0.00031
F7 0.00057 0.00009 -0.00076
F8 -0.00011 -0.00063 -0.00059
F9 0.00769 -0.00470 0.00621
F10 0.00179 -0.00431 -0.00882
F11 -0.00020 0.00129 0.00168
F12 0.00235 -0.00210 -0.00126
F13 -0.00118 -0.00106 0.00146
F14 -0.00016 0.00017 0.00002
F15 0.00042 -0.00060 0.00041
F16 0.00026 -0.00341 -0.00081
F17 0.00040 -0.00050 0.00056
F18 -0.00068 0.00019 -0.00297
F19 0.00007 -0.00048 -0.00070
F20 -0.00012 -0.00080 -0.00052
F21 0.00344 0.00383 -0.00851
F22 0.00079 -0.00009 0.00174
F23 0.00054 -0.00052 -0.00089
F24 0.00163 0.00309 -0.00218
F25 0.00302 0.01072 0.00907
F26 -0.00195 -0.00158 0.00015
F27 -0.00079 0.00109 -0.00084
F28 0.00103 -0.00023 0.00160
Mg1 -0.00055 0.00182 0.00262
Mg2 0.00027 0.00101 0.00047
Mg3 0.00018 -0.00031 0.00053
Mg4 -0.00046 -0.00063 0.00264
Mg5 0.00073 -0.00008 0.00189
Mg6 -0.00027 -0.00004 0.00053
Mg7 -0.00082 0.00098 0.00054
Mg8 -0.00089 0.00277 0.00161
Mg9 -0.00499 0.00363 -0.00066
Mg10 -0.00011 0.00084 -0.00073
Sn1 0.04720 -0.03633 -0.03823
Sn2 -0.00839 0.00665 -0.00439
Sn3 0.00145 -0.00325 0.00056
Sn4 0.00058 -0.00140 -0.00329
Sn5 0.00185 -0.00351 -0.00208
Sn6 -0.00038 -0.00396 -0.00195
Sn7 0.03113 0.03581 0.01865
Sn8 0.05713 0.04241 -0.03973

O4 moved by -0.01500 0.00000 -0.00003; energy -92550.536083
O1 -0.00109 -0.00163 -0.00017
O2 -0.00123 -0.00399 0.00163
O3 -0.06756 0.00094 0.00069
O4 0.21069 0.04842 -0.06577
F1 -0.00007 -0.00034 0.00013
F2 -0.00025 -0.00001 0.00003
F3 0.00012 0.00022 0.00092
F4 -0.00012 -0.00013 -0.00001
F5 -0.00082 -0.00051 0.00070
F6 0.00044 0.00063 0.00016
F7 -0.00016 0.00034 0.00109
F8 0.00057 -0.00004 0.00051
F9 -0.00721 0.00486 -0.00679
F10 -0.00172 0.00570 0.00926
F11 -0.00014 -0.00176 -0.00092
F12 -0.00116 0.00264 0.00175
F13 0.00026 -0.00136 -0.00076
F14 0.00014 0.00037 0.00041
F15 0.00030 0.00034 0.00020
F16 0.00026 0.00236 0.00110
F17 0.00056 0.00126 -0.00199
F18 0.00022 -0.00003 0.00154
F19 -0.00021 0.00058 0.00017
F20 0.00014 -0.00001 0.00049
F21 -0.00269 -0.00250 0.00688
F22 -0.00069 -0.00139 -0.00068
F23 0.00025 -0.00060 0.00101
F24 -0.00132 -0.00156 0.00370
F25 -0.00225 -0.01019 -0.00889
F26 0.00132 0.00120 -0.00161
F27 0.00073 -0.00079 0.00196
F28 -0.00035 -0.00055 -0.00073
Mg1 -0.00010 -0.00046 -0.00218
Mg2 -0.00025 -0.00102 -0.00024
Mg3 -0.00048 -0.00002 0.00002
Mg4 0.00023 0.00043 -0.00118
Mg5 -0.00002 0.00056 -0.00144
Mg6 0.00068 -0.00046 -0.00002
Mg7 -0.00011 -0.00179 -0.00113
Mg8 -0.00041 -0.00189 -0.00283
Mg9 0.00454 -0.00149 0.00168
Mg10 -0.00104 -0.00153 0.00007
Sn1 -0.05194 0.03691 0.04355
Sn2 0.00824 -0.00522 0.00479
Sn3 -0.00027 0.00340 -0.00434
Sn4 0.00020 0.00177 -0.00024
Sn5 -0.00061 0.00602 -0.00071
Sn6 0.00130 0.00225 0.00030
Sn7 -0.03623 -0.03802 -0.01820
Sn8 -0.05071 -0.04193 0.03611

O4 moved by 0.00005 0.01500 -0.00001; energy -92550.536349
O1 -0.00275 0.01014 0.00031
O2 0.00337 0.00940 0.00173
O3 0.00474 -0.02053 -0.00233
O4 -0.04715 -0.17618 -0.06082
F1 -0.00007 -0.00092 0.00017
F2 -0.00028 -0.00043 -0.00030
F3 0.00014 -0.00018 0.00031
F4 0.00003 -0.00040 0.00072
F5 -0.00010 0.00009 0.00267
F6 0.00038 0.00117 -0.00065
F7 0.00008 -0.00091 0.00077
F8 0.00034 -0.00110 0.00072
F9 0.00447 -0.01310 0.00109
F10 -0.00563 -0.00537 0.00601
F11 0.00165 0.00695 0.00121
F12 0.00145 0.00093 -0.00188
F13 -0.00083 0.00083 0.00348
F14 0.00003 0.00056 0.00051
F15 -0.00013 0.00256 0.00018
F16 0.00073 0.00319 0.00094
F17 0.00059 0.00095 -0.00133
F18 0.00014 -0.00045 0.00156
F19 -0.00010 0.00114 0.00021
F20 0.00002 0.00051 0.00061
F21 0.00243 -0.00896 -0.00482
F22 -0.00225 0.00653 -0.00305
F23 0.00036 -0.00057 0.00122
F24 0.00044 0.00281 -0.00290
F25 0.00353 0.01555 0.01011
F26 -0.00335 0.00895 -0.00887
F27 -0.00030 0.00078 -0.00070
F28 0.00075 0.00218 0.00414
Mg1 -0.00059 -0.00132 -0.00256
Mg2 0.00011 -0.00201 -0.00013
Mg3 -0.00034 0.00061 -0.00033
Mg4 0.00019 0.00148 -0.00069
Mg5 0.00028 0.00089 -0.00209
Mg6 0.00038 -0.00074 0.00006
Mg7 -0.00101 0.00256 -0.00044
Mg8 -0.00097 0.00223 -0.00324
Mg9 0.00116 -0.00829 -0.00078
Mg10 -0.00177 -0.00666 0.00291
Sn1 -0.03545 0.06571 0.04107
Sn2 0.00952 0.00473 0.01184
Sn3 0.00197 -0.00364 -0.00054
Sn4 -0.00007 -0.00553 -0.00488
Sn5 -0.00237 -0.00820 0.00271
Sn6 0.00117 -0.01481 -0.00254
Sn7 0.02749 0.07337 0.02970
Sn8 0.03755 0.05355 -0.02108

O4 moved by -0.00005 -0.01500 0.00001; energy -92550.536321
O1 0.00105 -0.01040 0.00168
O2 -0.00615 -0.00977 0.00077
O3 -0.00289 0.02098 0.00284
O4 0.05220 0.17938 0.06212
F1 -0.00002 0.00115 -0.00043
F2 -0.00031 0.00087 -0.00069
F3 0.00003 0.00079 -0.00093
F4 -0.00002 -0.00018 -0.00091
F5 0.00089 -0.00176 -0.00348
F6 0.00028 -0.00052 0.00050
F7 0.00033 0.00135 -0.00044
F8 0.00012 0.00044 -0.00080
F9 -0.00391 0.01337 -0.00153
F10 0.00567 0.00686 -0.00542
F11 -0.00200 -0.00744 -0.00043
F12 -0.00032 -0.00031 0.00243
F13 -0.00009 -0.00323 -0.00280
F14 -0.00004 0.00000 -0.00010
F15 0.00085 -0.00282 0.00044
F16 -0.00020 -0.00424 -0.00064
F17 0.00037 -0.00016 -0.00016
F18 -0.00059 0.00060 -0.00300
F19 -0.00004 -0.00103 -0.00075
F20 0.00000 -0.00132 -0.00063
F21 -0.00168 0.01024 0.00312
F22 0.00235 -0.00803 0.00413
F23 0.00043 -0.00055 -0.00109
F24 -0.00015 -0.00131 0.00444
F25 -0.00250 -0.01463 -0.00952
F26 0.00285 -0.00975 0.00771
F27 0.00025 -0.00051 0.00185
F28 -0.00008 -0.00296 -0.00332
Mg1 -0.00006 0.00268 0.00300
Mg2 -0.00009 0.00197 0.00036
Mg3 0.00004 -0.00095 0.00092
Mg4 -0.00042 -0.00166 0.00216
Mg5 0.00043 -0.00038 0.00254
Mg6 0.00004 0.00022 0.00047
Mg7 0.00008 -0.00337 -0.00015
Mg8 -0.00031 -0.00138 0.00202
Mg9 -0.00163 0.01039 0.00179
Mg10 0.00067 0.00598 -0.00361
Sn1 0.03001 -0.06581 -0.03573
Sn2 -0.00976 -0.00361 -0.01133
Sn3 -0.00080 0.00385 -0.00325
Sn4 0.00082 0.00592 0.00141
Sn5 0.00353 0.01085 -0.00553
Sn6 -0.00018 0.01323 0.00091
Sn7 -0.03485 -0.07722 -0.03087
Sn8 -0.03420 -0.05583 0.01992

O4 moved by 0.00138 0.00004 0.01494; energy -92550.536519
O1 -0.00083 0.00233 0.00255
O2 -0.00037 0.00127 0.00400
O3 0.00364 -0.00077 -0.02420
O4 0.04982 -0.06637 -0.15888
F1 -0.00003 0.00013 0.00215
F2 -0.00006 0.00011 0.00190
F3 -0.00004 0.00007 0.00246
F4 0.00000 -0.00008 0.00276
F5 0.00004 0.00010 0.00245
F6 0.00049 -0.00032 0.00114
F7 0.00036 -0.00031 0.00344
F8 0.00020 0.00002 0.00294
F9 0.00566 0.00313 0.01033
F10 -0.00707 0.00157 0.01107
F11 -0.00026 -0.00172 -0.00493
F12 0.00490 -0.00564 -0.00665
F13 -0.00032 -0.00030 0.00156
F14 -0.00019 -0.00012 0.00273
F15 0.00023 0.00020 -0.00004
F16 0.00057 0.00193 0.00051
F17 0.00013 -0.00104 0.00297
F18 -0.00003 0.00061 0.00203
F19 0.00005 -0.00003 0.00119
F20 0.00009 -0.00003 0.00145
F21 -0.00850 0.00158 0.01414
F22 -0.00049 0.00216 -0.00539
F23 0.00034 -0.00020 0.00277
F24 -0.00017 -0.00070 0.00206
F25 0.00371 0.01580 0.00402
F26 -0.00224 -0.00835 -0.00416
F27 -0.00019 -0.00041 0.00088
F28 0.00022 0.00114 0.00240
Mg1 -0.00045 -0.00059 -0.00354
Mg2 0.00026 0.00068 -0.00256
Mg3 -0.00008 -0.00004 -0.00490
Mg4 -0.00006 -0.00017 -0.00470
Mg5 0.00029 -0.00022 -0.00432
Mg6 -0.00020 0.00069 -0.00408
Mg7 0.00027 0.00184 -0.00683
Mg8 -0.00114 -0.00116 -0.00663
Mg9 0.00136 -0.00624 0.00275
Mg10 -0.00061 0.00121 0.00384
Sn1 -0.03038 0.03149 0.05721
Sn2 -0.01215 0.01398 0.00824
Sn3 0.00032 0.00059 -0.00523
Sn4 0.00071 -0.00138 -0.00537
Sn5 0.00087 0.00085 0.00139
Sn6 0.00056 -0.00505 0.00243
Sn7 0.01963 0.03656 0.04710
Sn8 -0.02883 -0.01878 0.04353

O4 moved by -0.00138 -0.00004 -0.01494; energy -92550.536513
O1 -0.00086 -0.00260 -0.00050
O2 -0.00241 -0.00158 -0.00149
O3 -0.00165 0.00097 0.02451
O4 -0.04591 0.06655 0.15840
F1 -0.00006 0.00012 -0.00238
F2 -0.00053 0.00033 -0.00287
F3 0.00021 0.00056 -0.00307
F4 0.00002 -0.00051 -0.00292
F5 0.00075 -0.00178 -0.00327
F6 0.00017 0.00095 -0.00128
F7 0.00005 0.00074 -0.00311
F8 0.00026 -0.00069 -0.00302
F9 -0.00551 -0.00296 -0.01116
F10 0.00747 -0.00027 -0.01090
F11 -0.00008 0.00122 0.00567
F12 -0.00369 0.00612 0.00710
F13 -0.00061 -0.00212 -0.00085
F14 0.00017 0.00067 -0.00229
F15 0.00049 -0.00047 0.00064
F16 -0.00004 -0.00300 -0.00022
F17 0.00083 0.00180 -0.00439
F18 -0.00043 -0.00044 -0.00348
F19 -0.00019 0.00012 -0.00172
F20 -0.00007 -0.00078 -0.00148
F21 0.00884 -0.00032 -0.01524
F22 0.00060 -0.00362 0.00642
F23 0.00045 -0.00091 -0.00264
F24 0.00045 0.00220 -0.00050
F25 -0.00279 -0.01496 -0.00375
F26 0.00166 0.00789 0.00268
F27 0.00015 0.00071 0.00027
F28 0.00047 -0.00193 -0.00154
Mg1 -0.00021 0.00196 0.00398
Mg2 -0.00023 -0.00068 0.00278
Mg3 -0.00022 -0.00030 0.00544
Mg4 -0.00016 -0.00004 0.00614
Mg5 0.00042 0.00070 0.00476
Mg6 0.00060 -0.00118 0.00457
Mg7 -0.00119 -0.00269 0.00625
Mg8 -0.00014 0.00206 0.00542
Mg9 -0.00181 0.00834 -0.00175
Mg10 -0.00055 -0.00188 -0.00450
Sn1 0.02463 -0.03060 -0.05240
Sn2 0.01184 -0.01256 -0.00744
Sn3 0.00085 -0.00039 0.00142
Sn4 0.00006 0.00176 0.00183
Sn5 0.00037 0.00169 -0.00412
Sn6 0.00039 0.00338 -0.00404
Sn7 -0.02499 -0.03864 -0.04596
Sn8 0.03214 0.01706 -0.04405

F1 moved by 0.01500 0.00000 0.00003; energy -92550.536828
O1 -0.00079 -0.00014 0.00112
O2 -0.00162 -0.00012 0.00176
O3 0.00086 -0.00004 0.00065
O4 0.00074 0.00057 0.00031
F1 -0.11281 -0.03060 -0.00524
F2 0.02164 -0.00032 -0.00008
F3 0.01193 -0.00628 -0.00877
F4 -0.00090 -0.00286 0.00112
F5 -0.00137 -0.00081 -0.00092
F6 0.00047 0.00036 -0.00006
F7 0.00417 -0.00017 0.00598
F8 -0.00023 0.00167 -0.00608
F9 0.00051 0.00005 -0.00021
F10 -0.00020 0.00072 0.00049
F11 -0.00019 -0.00021 0.00047
F12 0.00044 0.00052 0.00037
F13 -0.00058 -0.00092 0.00036
F14 0.00053 0.00089 0.00023
F15 0.00031 -0.00008 0.00032
F16 0.00028 -0.00053 0.00012
F17 -0.00221 0.00090 -0.00074
F18 0.00923 -0.00013 -0.00085
F19 -0.00015 0.00065 -0.00063
F20 0.00032 -0.00106 0.00022
F21 0.00065 0.00062 -0.00095
F22 0.00005 -0.00076 0.00059
F23 0.00121 0.01539 0.00408
F24 0.00060 0.00069 0.00050
F25 0.00041 0.00017 0.00018
F26 -0.00025 -0.00021 -0.00067
F27 -0.00066 -0.00018 0.00034
F28 0.00063 -0.00059 0.00057
Mg1 -0.00194 -0.00065 0.00197
Mg2 0.00035 -0.00036 0.00011
Mg3 0.01980 0.01673 -0.00640
Mg4 0.03650 0.00932 0.01336
Mg5 0.01608 -0.00431 0.00039
Mg6 -0.00114 0.00189 0.00088
Mg7 -0.00287 -0.00099 0.00229
Mg8 0.00149 0.00116 -0.00187
Mg9 -0.00013 0.00108 0.00053
Mg10 -0.00055 -0.00044 -0.00041
Sn1 -0.00206 -0.00060 0.00148
Sn2 0.00030 0.00065 -0.00009
Sn3 0.00086 0.00017 -0.00310
Sn4 0.00018 0.00001 -0.00169
Sn5 0.00070 0.00139 -0.00148
Sn6 0.00044 -0.00095 -0.00099
Sn7 -0.00200 -0.00017 0.00074
Sn8 0.00099 -0.00111 -0.00035

F1 moved by -0.01500 0.00000 -0.00003; energy -92550.536851
O1 -0.00090 -0.00013 0.00091
O2 -0.00116 -0.00016 0.00073
O3 0.00108 0.00020 -0.00019
O4 0.00068 0.00062 0.00027
F1 0.10838 0.02952 0.00256
F2 -0.02222 0.00046 -0.00087
F3 -0.01185 0.00711 0.00838
F4 0.00087 0.00230 -0.00130
F5 0.00213 -0.00092 0.00014
F6 0.00019 0.00028 -0.00010
F7 -0.00378 0.00059 -0.00556
F8 0.00077 -0.00233 0.00597
F9 -0.00001 0.00014 -0.00027
F10 0.00025 0.00074 0.00019
F11 -0.00016 -0.00027 0.00030
F12 0.00071 0.00005 0.00014
F13 -0.00034 -0.00148 0.00032
F14 -0.00053 -0.00036 0.00020
F15 0.00041 -0.00019 0.00029
F16 0.00024 -0.00052 0.00018
F17 0.00317 -0.00002 -0.00068
F18 -0.00969 0.00043 -0.00065
F19 0.00000 -0.00055 0.00009
F20 -0.00029 0.00026 -0.00025
F21 0.00002 0.00070 -0.00074
F22 0.00005 -0.00072 0.00047
F23 -0.00061 -0.01653 -0.00394
F24 -0.00031 0.00082 0.00104
F25 0.00037 0.00027 -0.00006
F26 -0.00032 -0.00021 -0.00075
F27 0.00061 0.00046 0.00079
F28 0.00005 -0.00019 0.00028
Mg1 0.00134 0.00198 -0.00155
Mg2 -0.00035 0.00033 0.00013
Mg3 -0.02038 -0.01817 0.00735
Mg4 -0.03162 -0.00805 -0.01011
Mg5 -0.01567 0.00562 -0.00003
Mg6 0.00162 -0.00233 -0.00036
Mg7 0.00191 0.00021 -0.00291
Mg8 -0.00274 -0.00030 0.00066
Mg9 -0.00029 0.00103 0.00045
Mg10 -0.00059 -0.00026 -0.00027
Sn1 -0.00142 -0.00068 0.00156
Sn2 -0.00051 0.00067 0.00061
Sn3 0.00032 0.00001 -0.00066
Sn4 0.00059 0.00036 -0.00181
Sn5 0.00055 0.00116 -0.00129
Sn6 0.00048 -0.00073 -0.00065
Sn7 -0.00213 -0.00005 0.00091
Sn8 0.00108 -0.00117 0.00007

F1 moved by 0.00005 0.01500 -0.00001; energy -92550.536521
O1 -0.00059 0.00041 0.00080
O2 -0.00214 0.00042 0.00319
O3 -0.00010 -0.00112 0.00193
O4 0.00117 -0.00044 0.00025
F1 -0.02861 -0.15309 0.00670
F2 -0.00013 -0.00102 -0.00102
F3 -0.00780 -0.00040 0.00740
F4 -0.00300 0.00756 -0.00633
F5 0.00192 0.00738 -0.00826
F6 0.00028 0.00250 0.00136
F7 -0.00125 -0.00409 -0.00028
F8 0.00293 -0.00247 -0.00807
F9 0.00038 -0.00036 -0.00063
F10 -0.00013 0.00017 -0.00059
F11 -0.00015 0.00015 0.00040
F12 0.00043 0.00078 0.00073
F13 0.00045 0.00055 -0.00036
F14 0.00139 0.00460 -0.00059
F15 -0.00010 0.00227 0.00031
F16 0.00110 0.00138 -0.00125
F17 0.00042 0.01688 0.00691
F18 -0.00064 -0.00027 -0.00273
F19 -0.00068 0.00605 -0.00034
F20 -0.00058 0.00425 -0.00053
F21 0.00035 -0.00089 -0.00019
F22 0.00001 -0.00029 0.00002
F23 0.01643 0.03260 0.01188
F24 -0.00006 0.00072 0.00134
F25 -0.00023 -0.00066 -0.00125
F26 0.00001 0.00041 -0.00033
F27 0.00022 -0.00006 0.00144
F28 -0.00070 0.00127 -0.00044
Mg1 -0.00336 -0.00727 0.00434
Mg2 -0.00138 -0.00926 -0.00050
Mg3 0.01620 0.04345 -0.01251
Mg4 0.01004 0.02584 0.00276
Mg5 -0.00604 0.03084 -0.00087
Mg6 0.00435 -0.00880 -0.00139
Mg7 -0.00096 0.00484 -0.00241
Mg8 0.00085 0.00103 0.00520
Mg9 -0.00020 -0.00088 0.00469
Mg10 -0.00060 -0.00259 -0.00100
Sn1 -0.00131 0.00211 0.00269
Sn2 0.00035 0.00140 -0.00386
Sn3 0.00130 -0.00162 -0.00652
Sn4 -0.00009 -0.00332 -0.00071
Sn5 0.00095 0.00115 -0.00157
Sn6 0.00033 -0.00209 -0.00091
Sn7 -0.00184 -0.00017 0.00102
Sn8 0.00081 0.00017 0.00005

F1 moved by -0.00005 -0.01500 0.00001; energy -92550.536518
O1 -0.00111 -0.00069 0.00125
O2 -0.00064 -0.00071 -0.00068
O3 0.00205 0.00128 -0.00147
O4 0.00024 0.00164 0.00033
F1 0.03235 0.15330 -0.00868
F2 -0.00048 0.00157 0.00004
F3 0.00790 0.00094 -0.00799
F4 0.00308 -0.00826 0.00629
F5 -0.00112 -0.00894 0.00731
F6 0.00037 -0.00185 -0.00151
F7 0.00160 0.00454 0.00053
F8 -0.00246 0.00188 0.00796
F9 0.00012 0.00055 0.00013
F10 0.00018 0.00129 0.00125
F11 -0.00019 -0.00063 0.00037
F12 0.00072 -0.00019 -0.00022
F13 -0.00137 -0.00294 0.00104
F14 -0.00143 -0.00405 0.00102
F15 0.00081 -0.00254 0.00028
F16 -0.00057 -0.00242 0.00154
F17 0.00053 -0.01657 -0.00858
F18 0.00017 0.00036 0.00130
F19 0.00055 -0.00595 -0.00020
F20 0.00059 -0.00506 0.00050
F21 0.00033 0.00220 -0.00146
F22 0.00009 -0.00119 0.00104
F23 -0.01509 -0.03275 -0.01133
F24 0.00037 0.00077 0.00018
F25 0.00100 0.00109 0.00136
F26 -0.00058 -0.00081 -0.00109
F27 -0.00028 0.00032 -0.00031
F28 0.00138 -0.00203 0.00129
Mg1 0.00267 0.00867 -0.00387
Mg2 0.00142 0.00926 0.00074
Mg3 -0.01903 -0.04787 0.01489
Mg4 -0.01006 -0.02610 -0.00124
Mg5 0.00487 -0.02672 0.00098
Mg6 -0.00401 0.00826 0.00190
Mg7 0.00004 -0.00562 0.00186
Mg8 -0.00213 -0.00023 -0.00643
Mg9 -0.00022 0.00300 -0.00366
Mg10 -0.00054 0.00189 0.00034
Sn1 -0.00217 -0.00337 0.00031
Sn2 -0.00056 -0.00013 0.00440
Sn3 -0.00012 0.00184 0.00271
Sn4 0.00087 0.00369 -0.00281
Sn5 0.00030 0.00142 -0.00119
Sn6 0.00059 0.00040 -0.00074
Sn7 -0.00229 -0.00007 0.00064
Sn8 0.00125 -0.00245 -0.00032

F1 moved by 0.00138 0.00004 0.01494; energy -92550.537204
O1 -0.00108 -0.00063 0.00295
O2 -0.00204 -0.00001 0.00345
O3 -0.00033 -0.00060 0.00437
O4 0.00046 0.00090 0.00258
F1 -0.01426 0.00469 -0.06087
F2 0.00201 0.00030 -0.00508
F3 -0.00526 0.00522 -0.00092
F4 0.00167 -0.00582 -0.00070
F5 -0.00112 -0.00766 0.00135
F6 0.00042 0.00043 -0.00110
F7 0.00539 -0.00032 0.00644
F8 -0.00455 -0.00508 0.01061
F9 0.00013 -0.00064 0.00285
F10 0.00007 0.00153 0.00309
F11 -0.00020 0.00027 0.00152
F12 -0.00058 0.00190 0.00128
F13 -0.00067 -0.00226 0.00163
F14 -0.00010 -0.00069 -0.00139
F15 0.00063 -0.00051 0.00040
F16 -0.00023 -0.00109 0.00046
F17 0.00013 0.00568 -0.00217
F18 0.00171 -0.00222 -0.00325
F19 -0.00042 0.00014 -0.00172
F20 0.00025 -0.00104 -0.00143
F21 0.00056 -0.00036 0.00056
F22 0.00005 -0.00123 0.00170
F23 0.00437 0.01142 -0.00498
F24 -0.00003 0.00175 0.00215
F25 0.00054 0.00014 0.00133
F26 0.00136 0.00158 0.00094
F27 0.00052 0.00187 0.00204
F28 0.00080 -0.00176 0.00147
Mg1 0.00009 0.00252 0.00440
Mg2 -0.00047 -0.00013 0.00248
Mg3 -0.00536 -0.01353 0.01947
Mg4 0.01648 0.00298 0.02307
Mg5 0.00105 0.00171 0.01587
Mg6 0.00030 0.00019 0.00511
Mg7 -0.00008 -0.00376 -0.00538
Mg8 -0.00190 0.00438 -0.00608
Mg9 -0.00006 0.00226 -0.00199
Mg10 -0.00052 -0.00085 -0.00083
Sn1 -0.00187 0.00046 -0.00160
Sn2 0.00047 -0.00094 -0.00406
Sn3 0.00060 -0.00205 -0.00408
Sn4 0.00054 0.00170 -0.00323
Sn5 0.00081 0.00178 -0.00336
Sn6 0.00050 -0.00119 -0.00300
Sn7 -0.00179 -0.00041 -0.00266
Sn8 0.00101 -0.00096 -0.00369

F1 moved by -0.00138 -0.00004 -0.01494; energy -92550.537207
O1 -0.00061 0.00035 -0.00093
O2 -0.00073 -0.00027 -0.00097
O3 0.00229 0.00078 -0.00393
O4 0.00095 0.00031 -0.00200
F1 0.01365 -0.00421 0.06075
F2 -0.00260 0.00019 0.00410
F3 0.00539 -0.00457 0.00024
F4 -0.00164 0.00520 0.00050
F5 0.00191 0.00608 -0.00217
F6 0.00024 0.00022 0.00097
F7 -0.00485 0.00074 -0.00599
F8 0.00486 0.00428 -0.01045
F9 0.00037 0.00083 -0.00333
F10 -0.00002 -0.00008 -0.00241
F11 -0.00014 -0.00074 -0.00075
F12 0.00175 -0.00135 -0.00077
F13 -0.00025 -0.00015 -0.00095
F14 0.00008 0.00126 0.00180
F15 0.00008 0.00025 0.00022
F16 0.00076 0.00005 -0.00015
F17 0.00084 -0.00489 0.00075
F18 -0.00219 0.00238 0.00185
F19 0.00028 -0.00004 0.00118
F20 -0.00023 0.00022 0.00141
F21 0.00011 0.00168 -0.00223
F22 0.00004 -0.00025 -0.00064
F23 -0.00362 -0.01260 0.00498
F24 0.00034 -0.00023 -0.00062
F25 0.00023 0.00030 -0.00121
F26 -0.00196 -0.00201 -0.00236
F27 -0.00057 -0.00158 -0.00092
F28 -0.00012 0.00097 -0.00063
Mg1 -0.00074 -0.00114 -0.00401
Mg2 0.00048 0.00010 -0.00226
Mg3 0.00495 0.01298 -0.01910
Mg4 -0.01604 -0.00298 -0.02168
Mg5 -0.00029 -0.00132 -0.01547
Mg6 0.00011 -0.00074 -0.00460
Mg7 -0.00085 0.00292 0.00481
Mg8 0.00061 -0.00348 0.00485
Mg9 -0.00036 -0.00017 0.00299
Mg10 -0.00062 0.00016 0.00013
Sn1 -0.00160 -0.00174 0.00461
Sn2 -0.00069 0.00227 0.00460
Sn3 0.00057 0.00223 0.00034
Sn4 0.00023 -0.00131 -0.00024
Sn5 0.00044 0.00077 0.00060
Sn6 0.00042 -0.00048 0.00136
Sn7 -0.00235 0.00019 0.00432
Sn8 0.00105 -0.00133 0.00342

F2 moved by 0.01500 0.00000 0.00003; energy -92550.536764
O1 -0.00106 -0.00019 0.00156
O2 -0.00135 -0.00016 0.00138
O3 0.00097 0.00015 0.00021
O4 0.00066 0.00062 0.00053
F1 0.02189 0.00037 0.00017
F2 -0.12116 0.03657 -0.00763
F3 -0.00080 0.00323 0.00100
F4 0.01245 0.00645 -0.00873
F5 0.00052 -0.00089 -0.00038
F6 -0.00155 0.00045 -0.00052
F7 -0.00023 -0.00216 -0.00650
F8 0.00455 0.00015 0.00610
F9 -0.00001 0.00012 -0.00008
F10 0.00028 0.00078 0.00035
F11 -0.00017 -0.00022 0.00044
F12 0.00064 0.00023 0.00030
F13 0.00001 -0.00117 0.00007
F14 0.00067 -0.01613 0.00416
F15 0.00036 -0.00011 0.00026
F16 0.00022 -0.00056 0.00016
F17 0.00955 0.00036 -0.00091
F18 -0.00279 -0.00028 -0.00081
F19 0.00027 0.00069 -0.00002
F20 -0.00006 -0.00098 -0.00039
F21 -0.00040 0.00028 -0.00004
F22 0.00004 -0.00077 0.00061
F23 0.00094 -0.00126 0.00009
F24 0.00002 0.00047 0.00081
F25 0.00038 0.00019 0.00008
F26 -0.00019 -0.00002 -0.00060
F27 0.00029 0.00036 0.00073
F28 -0.00032 -0.00007 0.00019
Mg1 0.00006 0.00100 0.00021
Mg2 -0.00151 0.00136 0.00195
Mg3 0.04407 -0.01129 0.01548
Mg4 0.02132 -0.02104 -0.00638
Mg5 -0.00110 -0.00176 0.00094
Mg6 0.01609 0.00491 0.00051
Mg7 0.00180 -0.00121 -0.00168
Mg8 -0.00317 0.00106 0.00205
Mg9 -0.00025 0.00113 0.00044
Mg10 -0.00052 -0.00042 -0.00034
Sn1 -0.00169 -0.00033 0.00111
Sn2 -0.00086 0.00054 0.00005
Sn3 0.00037 0.00027 -0.00184
Sn4 0.00067 0.00012 -0.00301
Sn5 0.00061 0.00142 -0.00154
Sn6 0.00054 -0.00095 -0.00093
Sn7 -0.00210 -0.00015 0.00061
Sn8 0.00107 -0.00111 -0.00021

F2 moved by -0.01500 0.00000 -0.00003; energy -92550.536798
O1 -0.00063 -0.00009 0.00047
O2 -0.00143 -0.00013 0.00111
O3 0.00099 0.00003 0.00023
O4 0.00075 0.00058 0.00004
F1 -0.02198 0.00016 -0.00040
F2 0.11565 -0.03473 0.00406
F3 0.00091 -0.00263 -0.00162
F4 -0.01253 -0.00725 0.00879
F5 0.00026 -0.00078 -0.00045
F6 0.00220 0.00025 0.00042
F7 0.00072 0.00259 0.00681
F8 -0.00410 -0.00081 -0.00609
F9 0.00051 0.00007 -0.00040
F10 -0.00022 0.00068 0.00032
F11 -0.00017 -0.00026 0.00033
F12 0.00053 0.00034 0.00022
F13 -0.00093 -0.00124 0.00062
F14 -0.00088 0.01671 -0.00372
F15 0.00035 -0.00016 0.00035
F16 0.00032 -0.00048 0.00015
F17 -0.00859 0.00028 -0.00061
F18 0.00233 0.00034 -0.00060
F19 -0.00040 -0.00059 -0.00051
F20 0.00007 0.00017 0.00036
F21 0.00107 0.00103 -0.00158
F22 0.00006 -0.00071 0.00046
F23 -0.00013 0.00017 0.00004
F24 0.00029 0.00104 0.00072
F25 0.00040 0.00025 0.00004
F26 -0.00040 -0.00041 -0.00082
F27 -0.00035 -0.00008 0.00041
F28 0.00100 -0.00070 0.00065
Mg1 -0.00074 0.00038 0.00023
Mg2 0.00157 -0.00135 -0.00173
Mg3 -0.03871 0.00935 -0.01295
Mg4 -0.02177 0.02204 0.00820
Mg5 0.00188 0.00217 -0.00049
Mg6 -0.01599 -0.00627 -0.00009
Mg7 -0.00270 0.00040 0.00111
Mg8 0.00186 -0.00022 -0.00330
Mg9 -0.00018 0.00098 0.00056
Mg10 -0.00062 -0.00028 -0.00036
Sn1 -0.00179 -0.00094 0.00189
Sn2 0.00064 0.00077 0.00052
Sn3 0.00080 -0.00008 -0.00193
Sn4 0.00011 0.00026 -0.00047
Sn5 0.00064 0.00113 -0.00123
Sn6 0.00038 -0.00072 -0.00071
Sn7 -0.00204 -0.00008 0.00104
Sn8 0.00099 -0.00118 -0.00006

F2 moved by 0.00005 0.01500 -0.00001; energy -92550.536447
O1 -0.00014 0.00050 -0.00089
O2 -0.00166 0.00047 0.00149
O3 0.00053 -0.00068 0.00089
O4 0.00094 -0.00006 0.00016
F1 -0.00037 -0.00123 -0.00002
F2 0.03705 -0.16341 -0.01037
F3 0.00343 0.00891 0.00623
F4 0.00819 -0.00091 -0.00775
F5 0.00048 0.00141 -0.00204
F6 -0.00090 0.00826 0.00778
F7 -0.00289 -0.00172 0.00911
F8 0.00178 -0.00474 0.00064
F9 0.00040 -0.00052 0.00091
F10 -0.00011 0.00035 0.00092
F11 -0.00011 0.00026 0.00091
F12 0.00140 -0.00068 0.00111
F13 -0.00025 -0.00126 -0.00020
F14 -0.01594 0.03378 -0.01110
F15 -0.00048 0.00192 0.00155
F16 0.00070 0.00175 0.00007
F17 0.00066 -0.00046 0.00184
F18 0.00001 0.01600 -0.00756
F19 0.00053 0.00462 0.00029
F20 0.00063 0.00565 0.00006
F21 0.00010 -0.00065 -0.00242
F22 0.00000 -0.00035 0.00053
F23 -0.00111 0.00396 0.00083
F24 -0.00080 0.00258 0.00151
F25 0.00032 0.00023 -0.00039
F26 -0.00089 -0.00106 -0.00017
F27 0.00105 0.00186 0.00151
F28 0.00010 -0.00058 -0.00040
Mg1 0.00104 -0.00859 0.00099
Mg2 0.00311 -0.00785 -0.00399
Mg3 -0.01176 0.02590 -0.00250
Mg4 -0.02290 0.05651 0.01659
Mg5 -0.00390 -0.00833 0.00212
Mg6 0.00541 0.02819 0.00108
Mg7 -0.00203 0.00011 -0.00657
Mg8 -0.00014 0.00591 0.00126
Mg9 -0.00013 -0.00109 0.00121
Mg10 -0.00073 -0.00203 -0.00453
Sn1 -0.00158 -0.00004 0.00363
Sn2 0.00018 0.00326 -0.00150
Sn3 0.00112 -0.00354 -0.00298
Sn4 -0.00027 -0.00154 0.00294
Sn5 0.00077 0.00000 -0.00156
Sn6 0.00017 -0.00107 -0.00084
Sn7 -0.00203 0.00096 0.00033
Sn8 0.00102 -0.00093 -0.00074

F2 moved by -0.00005 -0.01500 0.00001; energy -92550.536443
O1 -0.00155 -0.00077 0.00295
O2 -0.00112 -0.00075 0.00102
O3 0.00142 0.00084 -0.00042
O4 0.00047 0.00125 0.00042
F1 0.00026 0.00136 -0.00022
F2 -0.03337 0.16336 0.00766
F3 -0.00319 -0.00815 -0.00670
F4 -0.00824 0.00040 0.00760
F5 0.00029 -0.00310 0.00120
F6 0.00157 -0.00773 -0.00806
F7 0.00329 0.00207 -0.00880
F8 -0.00138 0.00405 -0.00081
F9 0.00011 0.00071 -0.00140
F10 0.00016 0.00111 -0.00027
F11 -0.00023 -0.00074 -0.00015
F12 -0.00025 0.00126 -0.00060
F13 -0.00066 -0.00113 0.00088
F14 0.01650 -0.03426 0.01196
F15 0.00120 -0.00219 -0.00095
F16 -0.00017 -0.00279 0.00021
F17 0.00029 0.00130 -0.00329
F18 -0.00047 -0.01546 0.00594
F19 -0.00068 -0.00451 -0.00083
F20 -0.00061 -0.00645 -0.00009
F21 0.00058 0.00193 0.00079
F22 0.00009 -0.00113 0.00052
F23 0.00187 -0.00507 -0.00070
F24 0.00110 -0.00108 0.00002
F25 0.00045 0.00020 0.00050
F26 0.00032 0.00066 -0.00125
F27 -0.00110 -0.00159 -0.00037
F28 0.00057 -0.00017 0.00125
Mg1 -0.00167 0.00993 -0.00055
Mg2 -0.00312 0.00780 0.00426
Mg3 0.01161 -0.02611 0.00309
Mg4 0.01981 -0.05194 -0.01330
Mg5 0.00454 0.00885 -0.00167
Mg6 -0.00695 -0.03240 -0.00096
Mg7 0.00110 -0.00084 0.00597
Mg8 -0.00114 -0.00508 -0.00244
Mg9 -0.00029 0.00320 -0.00019
Mg10 -0.00041 0.00132 0.00388
Sn1 -0.00190 -0.00119 -0.00062
Sn2 -0.00039 -0.00197 0.00201
Sn3 0.00006 0.00373 -0.00081
Sn4 0.00105 0.00189 -0.00648
Sn5 0.00048 0.00256 -0.00121
Sn6 0.00076 -0.00062 -0.00081
Sn7 -0.00210 -0.00120 0.00133
Sn8 0.00105 -0.00134 0.00047

F2 moved by 0.00138 0.00004 0.01494; energy -92550.537174
O1 -0.00116 -0.00074 0.00307
O2 -0.00190 -0.00014 0.00305
O3 0.00031 -0.00029 0.00352
O4 0.00018 0.00080 0.00274
F1 0.00237 -0.00043 -0.00472
F2 -0.01702 -0.00597 -0.06417
F3 0.00176 0.00577 -0.00117
F4 -0.00521 -0.00505 -0.00094
F5 0.00045 -0.00091 -0.00114
F6 -0.00105 0.00732 0.00194
F7 -0.00499 0.00563 0.01124
F8 0.00564 0.00035 0.00617
F9 0.00025 -0.00058 0.00257
F10 -0.00003 0.00150 0.00313
F11 -0.00022 0.00025 0.00152
F12 0.00055 0.00086 0.00147
F13 -0.00071 -0.00223 0.00155
F14 0.00374 -0.01147 -0.00511
F15 -0.00015 0.00068 0.00069
F16 0.00054 0.00000 0.00033
F17 0.00216 0.00236 -0.00287
F18 -0.00062 -0.00543 -0.00179
F19 0.00021 0.00075 -0.00161
F20 -0.00035 -0.00049 -0.00141
F21 0.00093 -0.00347 0.00690
F22 0.00009 -0.00117 0.00161
F23 0.00031 0.00024 -0.00155
F24 0.00002 0.00178 0.00207
F25 0.00022 0.00000 0.00065
F26 0.00015 0.00057 0.00079
F27 0.00038 0.00148 0.00162
F28 0.00088 -0.00216 0.00176
Mg1 -0.00081 0.00076 0.00230
Mg2 0.00052 -0.00202 0.00419
Mg3 0.01954 -0.00399 0.02281
Mg4 -0.00566 0.01493 0.01882
Mg5 0.00048 0.00024 0.00482
Mg6 0.00109 -0.00129 0.01519
Mg7 -0.00171 -0.00447 -0.00550
Mg8 -0.00023 0.00373 -0.00542
Mg9 -0.00028 0.00099 -0.00018
Mg10 -0.00047 -0.00189 -0.00303
Sn1 -0.00166 0.00255 -0.00249
Sn2 -0.00014 0.00018 -0.00422
Sn3 0.00070 -0.00128 -0.00319
Sn4 0.00038 0.00245 -0.00378
Sn5 0.00071 0.00184 -0.00321
Sn6 0.00059 -0.00108 -0.00294
Sn7 -0.00193 -0.00038 -0.00268
Sn8 0.00113 -0.00107 -0.00338

F2 moved by -0.00138 -0.00004 -0.01494; energy -92550.537188
O1 -0.00053 0.00046 -0.00105
O2 -0.00087 -0.00015 -0.00057
O3 0.00164 0.00046 -0.00307
O4 0.00124 0.00040 -0.00217
F1 -0.00246 0.00063 0.00448
F2 0.01583 0.00627 0.06355
F3 -0.00158 -0.00511 0.00053
F4 0.00520 0.00444 0.00071
F5 0.00032 -0.00078 0.00033
F6 0.00172 -0.00679 -0.00210
F7 0.00522 -0.00504 -0.01063
F8 -0.00503 -0.00100 -0.00613
F9 0.00025 0.00077 -0.00304
F10 0.00008 -0.00005 -0.00245
F11 -0.00013 -0.00073 -0.00075
F12 0.00060 -0.00030 -0.00095
F13 -0.00021 -0.00018 -0.00087
F14 -0.00379 0.01209 0.00540
F15 0.00087 -0.00095 -0.00007
F16 -0.00002 -0.00104 -0.00002
F17 -0.00122 -0.00159 0.00144
F18 0.00018 0.00558 0.00039
F19 -0.00035 -0.00064 0.00108
F20 0.00036 -0.00032 0.00139
F21 -0.00027 0.00485 -0.00876
F22 0.00000 -0.00030 -0.00055
F23 0.00048 -0.00137 0.00167
F24 0.00028 -0.00026 -0.00054
F25 0.00056 0.00044 -0.00052
F26 -0.00073 -0.00099 -0.00221
F27 -0.00043 -0.00119 -0.00049
F28 -0.00020 0.00138 -0.00091
Mg1 0.00016 0.00062 -0.00188
Mg2 -0.00050 0.00198 -0.00399
Mg3 -0.01917 0.00347 -0.02236
Mg4 0.00541 -0.01507 -0.01763
Mg5 0.00023 0.00029 -0.00437
Mg6 -0.00062 0.00090 -0.01470
Mg7 0.00078 0.00363 0.00491
Mg8 -0.00106 -0.00283 0.00421
Mg9 -0.00014 0.00112 0.00117
Mg10 -0.00068 0.00121 0.00234
Sn1 -0.00183 -0.00386 0.00551
Sn2 -0.00007 0.00113 0.00476
Sn3 0.00047 0.00145 -0.00056
Sn4 0.00039 -0.00207 0.00031
Sn5 0.00054 0.00070 0.00044
Sn6 0.00033 -0.00060 0.00130
Sn7 -0.00221 0.00016 0.00434
Sn8 0.00094 -0.00122 0.00310

F3 moved by 0.01500 0.00000 0.00003; energy -92550.536840
O1 -0.00089 -0.00022 0.00114
O2 -0.00139 0.00011 0.00150
O3 0.00115 0.00011 0.00008
O4 0.00067 0.00066 0.00017
F1 0.01190 -0.00787 -0.00665
F2 -0.00112 0.00357 0.00127
F3 -0.11026 -0.02831 0.01838
F4 0.00096 0.00012 0.00044
F5 0.00155 -0.00020 -0.00132
F6 0.00024 0.00061 -0.00004
F7 0.01715 0.01932 -0.01292
F8 0.00140 -0.00761 0.00342
F9 -0.00027 0.00021 -0.00078
F10 0.00046 0.00068 -0.00036
F11 -0.00018 -0.00028 0.00032
F12 0.00064 0.00027 0.00021
F13 -0.00014 -0.00105 0.00057
F14 -0.00031 0.00069 0.00016
F15 0.00033 -0.00005 0.00011
F16 0.00039 -0.00060 0.00009
F17 0.00054 -0.00003 -0.00083
F18 -0.00201 -0.00207 0.01282
F19 0.00006 0.00008 -0.00020
F20 -0.00197 0.00103 -0.00141
F21 0.00038 0.00074 -0.00063
F22 0.00005 -0.00074 0.00049
F23 0.02114 -0.00315 0.00241
F24 0.00194 -0.00244 -0.00416
F25 0.00032 0.00016 -0.00001
F26 -0.00039 -0.00023 -0.00079
F27 0.00585 0.00314 0.00985
F28 -0.00020 0.00056 0.00024
Mg1 -0.00113 0.00301 -0.00099
Mg2 -0.00012 -0.00067 0.00031
Mg3 0.00165 0.00340 0.00062
Mg4 0.02392 0.01138 0.00729
Mg5 0.02650 0.00895 -0.02794
Mg6 -0.00034 -0.00117 -0.00014
Mg7 0.01194 0.00138 -0.00035
Mg8 -0.00417 -0.00230 0.00044
Mg9 -0.00028 0.00107 0.00094
Mg10 -0.00051 -0.00040 -0.00023
Sn1 -0.00172 -0.00072 0.00111
Sn2 -0.00016 0.00062 0.00061
Sn3 -0.00476 -0.00078 -0.00199
Sn4 0.00097 -0.00028 -0.00210
Sn5 0.00108 0.00140 -0.00144
Sn6 0.00037 -0.00098 -0.00087
Sn7 -0.00208 -0.00031 0.00110
Sn8 0.00081 -0.00077 0.00008

F3 moved by -0.01500 0.00000 -0.00003; energy -92550.536825
O1 -0.00081 -0.00006 0.00090
O2 -0.00140 -0.00039 0.00101
O3 0.00080 0.00007 0.00037
O4 0.00074 0.00054 0.00041
F1 -0.01187 0.00789 0.00620
F2 0.00059 -0.00308 -0.00223
F3 0.11288 0.03043 -0.01534
F4 -0.00095 -0.00071 -0.00062
F5 -0.00078 -0.00147 0.00046
F6 0.00042 0.00004 -0.00010
F7 -0.01700 -0.01937 0.01358
F8 -0.00104 0.00696 -0.00350
F9 0.00077 -0.00001 0.00028
F10 -0.00041 0.00078 0.00103
F11 -0.00017 -0.00020 0.00045
F12 0.00052 0.00030 0.00031
F13 -0.00077 -0.00135 0.00011
F14 0.00029 -0.00013 0.00026
F15 0.00038 -0.00021 0.00050
F16 0.00015 -0.00044 0.00021
F17 0.00041 0.00080 -0.00064
F18 0.00174 0.00218 -0.01416
F19 -0.00020 0.00004 -0.00034
F20 0.00197 -0.00189 0.00142
F21 0.00029 0.00058 -0.00103
F22 0.00005 -0.00074 0.00057
F23 -0.02051 0.00225 -0.00250
F24 -0.00158 0.00393 0.00571
F25 0.00046 0.00028 0.00013
F26 -0.00020 -0.00018 -0.00063
F27 -0.00590 -0.00285 -0.00856
F28 0.00088 -0.00134 0.00061
Mg1 0.00041 -0.00165 0.00148
Mg2 0.00015 0.00065 -0.00007
Mg3 -0.00189 -0.00376 -0.00008
Mg4 -0.02722 -0.01329 -0.00751
Mg5 -0.02504 -0.00781 0.02650
Mg6 0.00074 0.00065 0.00066
Mg7 -0.01288 -0.00208 -0.00048
Mg8 0.00292 0.00317 -0.00167
Mg9 -0.00014 0.00104 0.00007
Mg10 -0.00063 -0.00029 -0.00045
Sn1 -0.00176 -0.00055 0.00189
Sn2 -0.00005 0.00069 -0.00007
Sn3 0.00592 0.00095 -0.00185
Sn4 -0.00020 0.00065 -0.00139
Sn5 0.00017 0.00116 -0.00132
Sn6 0.00055 -0.00070 -0.00078
Sn7 -0.00206 0.00008 0.00055
Sn8 0.00125 -0.00152 -0.00035

F3 moved by 0.00005 0.01500 -0.00001; energy -92550.537122
O1 -0.00098 0.00003 0.00218
O2 -0.00211 0.00017 0.00344
O3 0.00087 -0.00040 0.00032
O4 0.00080 0.00012 0.00003
F1 -0.00668 -0.00053 0.00537
F2 0.00258 0.00867 0.00462
F3 -0.02934 -0.07304 0.03850
F4 -0.00040 0.00257 0.00064
F5 0.00107 -0.00141 -0.00218
F6 0.00003 0.00203 0.00027
F7 0.01718 0.01046 -0.01142
F8 -0.00752 0.01324 -0.00802
F9 0.00031 0.00031 -0.00273
F10 0.00003 0.00026 -0.00197
F11 -0.00018 -0.00005 0.00039
F12 0.00044 0.00079 0.00027
F13 0.00088 0.00182 0.00009
F14 -0.00017 0.00373 0.00028
F15 0.00041 0.00055 -0.00055
F16 0.00014 -0.00023 -0.00077
F17 0.00060 0.00213 0.00034
F18 -0.00151 -0.00839 -0.00410
F19 -0.00014 0.00227 -0.00038
F20 0.00010 0.00871 -0.00804
F21 0.00043 -0.00004 -0.00018
F22 -0.00001 -0.00061 0.00035
F23 -0.00092 -0.00304 -0.00177
F24 -0.00139 -0.00089 0.00442
F25 0.00020 -0.00024 -0.00034
F26 -0.00018 0.00027 -0.00069
F27 0.00118 -0.00343 0.00297
F28 -0.00109 0.00305 0.00007
Mg1 0.00267 -0.00001 0.00522
Mg2 -0.00102 -0.00541 0.00091
Mg3 0.00310 -0.00873 -0.00384
Mg4 0.01103 0.02342 0.00350
Mg5 0.00882 0.01772 -0.01111
Mg6 -0.00037 -0.00609 -0.00122
Mg7 0.00144 0.02005 -0.01215
Mg8 0.00041 -0.00521 0.00404
Mg9 -0.00028 0.00129 0.00180
Mg10 -0.00043 -0.00150 0.00005
Sn1 -0.00168 0.00072 0.00165
Sn2 -0.00005 0.00025 -0.00066
Sn3 0.00127 -0.00005 -0.00631
Sn4 0.00020 -0.00448 -0.00317
Sn5 0.00082 0.00180 -0.00211
Sn6 0.00049 -0.00213 -0.00114
Sn7 -0.00200 -0.00097 0.00220
Sn8 0.00093 0.00044 0.00091

F3 moved by -0.00005 -0.01500 0.00001; energy -92550.537108
O1 -0.00072 -0.00032 -0.00012
O2 -0.00067 -0.00046 -0.00094
O3 0.00108 0.00058 0.00014
O4 0.00061 0.00109 0.00055
F1 0.00666 0.00082 -0.00566
F2 -0.00326 -0.00839 -0.00573
F3 0.03031 0.07456 -0.03969
F4 0.00043 -0.00315 -0.00082
F5 -0.00030 -0.00029 0.00136
F6 0.00063 -0.00139 -0.00044
F7 -0.01713 -0.01010 0.01196
F8 0.00822 -0.01428 0.00821
F9 0.00019 -0.00012 0.00224
F10 0.00002 0.00120 0.00265
F11 -0.00016 -0.00043 0.00038
F12 0.00071 -0.00021 0.00024
F13 -0.00179 -0.00423 0.00060
F14 0.00015 -0.00318 0.00014
F15 0.00031 -0.00082 0.00115
F16 0.00039 -0.00083 0.00107
F17 0.00036 -0.00135 -0.00181
F18 0.00114 0.00844 0.00294
F19 0.00000 -0.00218 -0.00016
F20 -0.00007 -0.00933 0.00779
F21 0.00025 0.00136 -0.00148
F22 0.00011 -0.00088 0.00071
F23 0.00172 0.00184 0.00189
F24 0.00171 0.00233 -0.00290
F25 0.00058 0.00068 0.00046
F26 -0.00040 -0.00069 -0.00073
F27 -0.00130 0.00364 -0.00191
F28 0.00176 -0.00382 0.00078
Mg1 -0.00329 0.00146 -0.00475
Mg2 0.00102 0.00536 -0.00065
Mg3 -0.00345 0.00840 0.00445
Mg4 -0.01203 -0.02378 -0.00241
Mg5 -0.00802 -0.01739 0.01147
Mg6 0.00080 0.00558 0.00174
Mg7 -0.00239 -0.02087 0.01228
Mg8 -0.00172 0.00606 -0.00528
Mg9 -0.00014 0.00083 -0.00081
Mg10 -0.00071 0.00080 -0.00072
Sn1 -0.00180 -0.00200 0.00134
Sn2 -0.00017 0.00105 0.00119
Sn3 -0.00010 0.00030 0.00251
Sn4 0.00058 0.00486 -0.00035
Sn5 0.00043 0.00077 -0.00066
Sn6 0.00044 0.00046 -0.00051
Sn7 -0.00214 0.00073 -0.00056
Sn8 0.00114 -0.00274 -0.00118

F3 moved by 0.00138 0.00004 0.01494; energy -92550.536256
O1 -0.00077 -0.00015 0.00231
O2 -0.00205 0.00080 0.00336
O3 0.00083 -0.00010 0.00377
O4 -0.00052 0.00122 0.00315
F1 -0.00748 0.00709 -0.00048
F2 0.00094 0.00698 -0.00128
F3 0.00634 0.03686 -0.18962
F4 0.00068 -0.00101 -0.00322
F5 -0.00064 -0.00264 0.00267
F6 0.00035 -0.00007 0.00033
F7 -0.01216 -0.01066 -0.00046
F8 0.00449 -0.01100 -0.00136
F9 -0.00004 -0.00242 0.00441
F10 0.00008 0.00107 0.00246
F11 -0.00008 0.00071 0.00246
F12 0.00042 0.00035 0.00146
F13 -0.00016 -0.00134 0.00105
F14 -0.00027 0.00036 -0.00226
F15 0.00042 -0.00088 0.00184
F16 0.00038 -0.00175 0.00251
F17 0.00053 0.00067 -0.00075
F18 0.01530 -0.00605 0.03997
F19 -0.00002 -0.00149 -0.00122
F20 -0.00081 -0.00882 0.00185
F21 0.00077 -0.00004 0.00165
F22 -0.00003 -0.00125 0.00247
F23 0.00403 -0.00289 -0.00491
F24 -0.00743 0.00780 0.01129
F25 0.00073 0.00081 0.00223
F26 0.00026 0.00019 0.00076
F27 0.01186 0.00630 0.01221
F28 0.00012 -0.00062 0.00075
Mg1 -0.00478 0.00905 -0.00077
Mg2 0.00074 0.00309 0.00033
Mg3 0.00089 -0.00385 0.00785
Mg4 0.01268 0.00396 0.02876
Mg5 -0.02239 -0.01064 0.05443
Mg6 -0.00046 -0.00134 0.00247
Mg7 -0.00043 -0.01340 0.04084
Mg8 -0.00117 0.00388 -0.00085
Mg9 -0.00022 0.00170 -0.00421
Mg10 -0.00052 0.00050 -0.00321
Sn1 -0.00207 -0.00123 -0.00424
Sn2 0.00005 0.00035 -0.00316
Sn3 0.00111 -0.00896 0.00006
Sn4 0.00022 -0.00062 -0.00154
Sn5 0.00068 0.00035 -0.00515
Sn6 0.00035 -0.00134 -0.00326
Sn7 -0.00219 0.00048 -0.00289
Sn8 0.00141 0.00001 -0.00489

F3 moved by -0.00138 -0.00004 -0.01494; energy -92550.536266
O1 -0.00093 -0.00012 -0.00030
O2 -0.00072 -0.00107 -0.00089
O3 0.00112 0.00026 -0.00331
O4 0.00194 -0.00003 -0.00257
F1 0.00743 -0.00685 0.00030
F2 -0.00153 -0.00653 0.00034
F3 -0.00750 -0.03501 0.18901
F4 -0.00066 0.00044 0.00304
F5 0.00141 0.00097 -0.00347
F6 0.00031 0.00072 -0.00046
F7 0.01256 0.01111 0.00060
F8 -0.00403 0.01028 0.00120
F9 0.00053 0.00258 -0.00485
F10 -0.00003 0.00037 -0.00180
F11 -0.00026 -0.00118 -0.00169
F12 0.00073 0.00021 -0.00094
F13 -0.00076 -0.00106 -0.00038
F14 0.00025 0.00021 0.00267
F15 0.00030 0.00062 -0.00122
F16 0.00015 0.00072 -0.00220
F17 0.00042 0.00010 -0.00070
F18 -0.01635 0.00637 -0.04295
F19 -0.00012 0.00159 0.00069
F20 0.00084 0.00804 -0.00185
F21 -0.00010 0.00134 -0.00332
F22 0.00012 -0.00023 -0.00140
F23 -0.00324 0.00172 0.00512
F24 0.00755 -0.00615 -0.00951
F25 0.00005 -0.00037 -0.00210
F26 -0.00084 -0.00061 -0.00218
F27 -0.01159 -0.00592 -0.01076
F28 0.00054 -0.00014 0.00009
Mg1 0.00415 -0.00772 0.00110
Mg2 -0.00072 -0.00311 -0.00011
Mg3 -0.00117 0.00343 -0.00730
Mg4 -0.01397 -0.00474 -0.02758
Mg5 0.02602 0.01250 -0.05747
Mg6 0.00087 0.00081 -0.00196
Mg7 -0.00063 0.01044 -0.03666
Mg8 -0.00012 -0.00305 -0.00033
Mg9 -0.00020 0.00040 0.00520
Mg10 -0.00063 -0.00120 0.00251
Sn1 -0.00141 -0.00002 0.00727
Sn2 -0.00026 0.00097 0.00367
Sn3 0.00006 0.00907 -0.00373
Sn4 0.00055 0.00098 -0.00193
Sn5 0.00056 0.00218 0.00237
Sn6 0.00057 -0.00035 0.00162
Sn7 -0.00196 -0.00069 0.00453
Sn8 0.00066 -0.00227 0.00460

F4 moved by 0.01500 0.00000 0.00003; energy -92550.536831
O1 -0.00082 -0.00044 0.00128
O2 -0.00143 -0.00008 0.00143
O3 0.00078 -0.00001 0.00041
O4 0.00083 0.00063 0.00027
F1 -0.00091 -0.00295 0.00164
F2 0.01225 0.00849 -0.00700
F3 0.00104 -0.00011 0.00027
F4 -0.11140 0.02868 0.01796
F5 0.00030 -0.00112 -0.00042
F6 0.00151 -0.00033 -0.00107
F7 0.00132 0.00716 0.00334
F8 0.01683 -0.01985 -0.01289
F9 0.00073 0.00015 -0.00092
F10 -0.00048 0.00065 -0.00011
F11 -0.00018 -0.00025 0.00035
F12 0.00044 0.00039 0.00024
F13 0.00148 0.00201 -0.00482
F14 0.02040 0.00292 0.00261
F15 0.00049 -0.00007 0.00023
F16 0.00023 -0.00062 -0.00006
F17 -0.00107 0.00239 0.01356
F18 -0.00015 0.00051 -0.00081
F19 -0.00198 -0.00133 -0.00163
F20 0.00014 -0.00044 0.00005
F21 0.00031 0.00081 -0.00122
F22 0.00004 -0.00072 0.00048
F23 0.00010 -0.00093 0.00000
F24 0.00049 0.00056 0.00101
F25 0.00038 0.00014 0.00002
F26 -0.00018 -0.00008 -0.00074
F27 -0.00058 -0.00083 0.00040
F28 0.00651 -0.00346 0.01008
Mg1 -0.00045 0.00133 0.00044
Mg2 -0.00083 -0.00222 -0.00104
Mg3 0.02432 -0.01210 0.00685
Mg4 0.00160 -0.00364 0.00107
Mg5 -0.00015 0.00111 -0.00013
Mg6 0.02647 -0.00904 -0.02802
Mg7 -0.00399 0.00235 0.00070
Mg8 0.01179 -0.00132 -0.00039
Mg9 -0.00014 0.00115 0.00065
Mg10 -0.00060 -0.00036 0.00013
Sn1 -0.00171 -0.00060 0.00177
Sn2 0.00002 0.00070 -0.00047
Sn3 0.00116 0.00058 -0.00228
Sn4 -0.00517 0.00114 -0.00187
Sn5 0.00055 0.00146 -0.00147
Sn6 0.00090 -0.00095 -0.00093
Sn7 -0.00220 -0.00052 0.00101
Sn8 0.00100 -0.00090 0.00005

F4 moved by -0.01500 0.00000 -0.00003; energy -92550.536818
O1 -0.00088 0.00016 0.00078
O2 -0.00135 -0.00020 0.00107
O3 0.00117 0.00018 0.00005
O4 0.00058 0.00057 0.00031
F1 0.00087 0.00315 -0.00186
F2 -0.01272 -0.00782 0.00580
F3 -0.00088 0.00073 -0.00089
F4 0.11388 -0.03079 -0.01443
F5 0.00048 -0.00056 -0.00040
F6 -0.00085 0.00097 0.00089
F7 -0.00100 -0.00674 -0.00301
F8 -0.01661 0.01966 0.01312
F9 -0.00024 0.00004 0.00044
F10 0.00053 0.00080 0.00076
F11 -0.00017 -0.00023 0.00042
F12 0.00071 0.00019 0.00028
F13 -0.00234 -0.00440 0.00552
F14 -0.02058 -0.00259 -0.00240
F15 0.00024 -0.00020 0.00038
F16 0.00029 -0.00042 0.00036
F17 0.00222 -0.00157 -0.01493
F18 -0.00031 -0.00035 -0.00063
F19 0.00182 0.00147 0.00112
F20 -0.00012 -0.00039 -0.00008
F21 0.00037 0.00051 -0.00045
F22 0.00005 -0.00076 0.00058
F23 0.00069 -0.00019 0.00012
F24 -0.00019 0.00095 0.00052
F25 0.00039 0.00030 0.00010
F26 -0.00040 -0.00034 -0.00068
F27 0.00053 0.00112 0.00073
F28 -0.00582 0.00268 -0.00906
Mg1 -0.00018 0.00004 -0.00001
Mg2 0.00078 0.00221 0.00133
Mg3 -0.02773 0.01353 -0.00798
Mg4 -0.00177 0.00347 0.00035
Mg5 0.00085 -0.00060 0.00058
Mg6 -0.02530 0.00787 0.02663
Mg7 0.00309 -0.00316 -0.00130
Mg8 -0.01310 0.00206 -0.00108
Mg9 -0.00028 0.00096 0.00035
Mg10 -0.00054 -0.00034 -0.00080
Sn1 -0.00177 -0.00067 0.00125
Sn2 -0.00023 0.00060 0.00099
Sn3 0.00002 -0.00039 -0.00149
Sn4 0.00593 -0.00075 -0.00170
Sn5 0.00070 0.00110 -0.00130
Sn6 0.00003 -0.00074 -0.00071
Sn7 -0.00194 0.00029 0.00064
Sn8 0.00107 -0.00138 -0.00032

F4 moved by 0.00005 0.01500 -0.00001; energy -92550.537108
O1 -0.00020 0.00026 -0.00115
O2 -0.00122 0.00011 -0.00001
O3 0.00101 -0.00010 0.00056
O4 0.00054 0.00049 0.00052
F1 -0.00266 0.00810 -0.00550
F2 0.00665 -0.00046 -0.00593
F3 0.00051 0.00316 -0.00109
F4 0.02981 -0.07480 -0.03983
F5 0.00069 0.00088 -0.00077
F6 -0.00031 -0.00028 0.00168
F7 0.00791 0.01375 0.00780
F8 -0.01750 0.01083 0.01194
F9 0.00019 -0.00035 0.00220
F10 0.00001 0.00100 0.00279
F11 -0.00010 -0.00006 0.00057
F12 0.00090 -0.00039 0.00046
F13 0.00104 -0.00300 -0.00323
F14 0.00138 -0.00204 0.00205
F15 0.00048 0.00023 0.00116
F16 0.00022 0.00016 0.00098
F17 0.00187 -0.00811 0.00335
F18 -0.00036 0.00191 -0.00171
F19 -0.00006 0.00852 0.00728
F20 0.00008 0.00182 0.00011
F21 0.00023 0.00080 -0.00143
F22 0.00004 -0.00050 0.00051
F23 0.00053 0.00285 0.00000
F24 -0.00123 0.00380 0.00096
F25 0.00043 0.00049 0.00016
F26 -0.00053 -0.00079 -0.00067
F27 0.00143 0.00366 0.00089
F28 -0.00081 -0.00407 -0.00185
Mg1 0.00068 -0.00457 -0.00055
Mg2 -0.00281 -0.00070 -0.00469
Mg3 -0.01229 0.02362 -0.00285
Mg4 -0.00322 -0.00830 0.00493
Mg5 0.00086 -0.00548 0.00168
Mg6 -0.00807 0.01732 0.01125
Mg7 -0.00144 -0.00617 -0.00496
Mg8 -0.00245 0.02148 0.01254
Mg9 -0.00030 -0.00004 0.00009
Mg10 -0.00059 -0.00002 -0.00161
Sn1 -0.00169 -0.00120 0.00188
Sn2 -0.00003 0.00179 0.00019
Sn3 0.00079 -0.00462 -0.00036
Sn4 -0.00030 0.00018 0.00271
Sn5 0.00058 -0.00012 -0.00111
Sn6 0.00030 -0.00037 -0.00010
Sn7 -0.00208 0.00139 -0.00027
Sn8 0.00110 -0.00202 -0.00160

F4 moved by -0.00005 -0.01500 0.00001; energy -92550.537121
O1 -0.00149 -0.00053 0.00319
O2 -0.00157 -0.00038 0.00253
O3 0.00094 0.00026 -0.00008
O4 0.00087 0.00071 0.00006
F1 0.00249 -0.00772 0.00513
F2 -0.00717 0.00085 0.00490
F3 -0.00033 -0.00254 0.00046
F4 -0.02895 0.07329 0.03898
F5 0.00008 -0.00255 -0.00007
F6 0.00097 0.00094 -0.00181
F7 -0.00727 -0.01297 -0.00722
F8 0.01759 -0.01140 -0.01179
F9 0.00031 0.00053 -0.00267
F10 0.00004 0.00045 -0.00212
F11 -0.00024 -0.00041 0.00020
F12 0.00026 0.00096 0.00006
F13 -0.00193 0.00066 0.00389
F14 -0.00139 0.00268 -0.00163
F15 0.00023 -0.00048 -0.00055
F16 0.00031 -0.00120 -0.00069
F17 -0.00082 0.00898 -0.00452
F18 -0.00010 -0.00176 0.00026
F19 -0.00007 -0.00859 -0.00802
F20 -0.00006 -0.00263 -0.00014
F21 0.00045 0.00051 -0.00024
F22 0.00006 -0.00098 0.00055
F23 0.00026 -0.00397 0.00013
F24 0.00154 -0.00229 0.00058
F25 0.00034 -0.00005 -0.00004
F26 -0.00005 0.00038 -0.00075
F27 -0.00149 -0.00338 0.00025
F28 0.00142 0.00336 0.00262
Mg1 -0.00135 0.00596 0.00100
Mg2 0.00286 0.00060 0.00497
Mg3 0.01121 -0.02379 0.00306
Mg4 0.00295 0.00812 -0.00343
Mg5 -0.00014 0.00597 -0.00122
Mg6 0.00856 -0.01767 -0.01081
Mg7 0.00049 0.00537 0.00435
Mg8 0.00115 -0.02058 -0.01297
Mg9 -0.00012 0.00215 0.00093
Mg10 -0.00055 -0.00069 0.00092
Sn1 -0.00178 -0.00006 0.00113
Sn2 -0.00018 -0.00047 0.00031
Sn3 0.00039 0.00480 -0.00344
Sn4 0.00106 0.00012 -0.00624
Sn5 0.00068 0.00267 -0.00167
Sn6 0.00062 -0.00133 -0.00155
Sn7 -0.00206 -0.00161 0.00192
Sn8 0.00097 -0.00025 0.00131

F4 moved by 0.00138 0.00004 0.01494; energy -92550.536248
O1 -0.00102 -0.00175 0.00319
O2 -0.00167 -0.00085 0.00252
O3 -0.00099 -0.00003 0.00542
O4 0.00064 0.00142 0.00313
F1 0.00108 -0.00643 -0.00065
F2 -0.00783 -0.00665 -0.00106
F3 0.00071 0.00099 -0.00344
F4 0.00562 -0.03783 -0.19065
F5 0.00032 -0.00041 0.00007
F6 -0.00054 0.00204 0.00275
F7 0.00426 0.01027 -0.00145
F8 -0.01211 0.01083 -0.00072
F9 0.00024 -0.00012 0.00213
F10 -0.00016 0.00342 0.00494
F11 -0.00030 0.00030 0.00235
F12 0.00055 0.00021 0.00240
F13 -0.00840 -0.00816 0.01108
F14 0.00348 0.00255 -0.00471
F15 0.00045 0.00144 0.00252
F16 0.00034 0.00039 0.00170
F17 0.01649 0.00534 0.04220
F18 -0.00012 -0.00042 -0.00087
F19 -0.00077 0.00811 0.00163
F20 0.00005 0.00110 -0.00096
F21 0.00055 -0.00119 0.00107
F22 0.00022 -0.00175 0.00264
F23 0.00016 -0.00066 -0.00238
F24 0.00054 0.00077 0.00160
F25 0.00052 0.00032 0.00125
F26 0.00030 0.00027 0.00148
F27 -0.00028 0.00028 0.00100
F28 0.01260 -0.00652 0.01221
Mg1 0.00037 -0.00235 0.00036
Mg2 -0.00423 -0.00804 -0.00061
Mg3 0.01310 -0.00448 0.02806
Mg4 0.00085 0.00362 0.00803
Mg5 -0.00026 0.00137 0.00246
Mg6 -0.02311 0.01092 0.05423
Mg7 -0.00089 -0.00384 -0.00054
Mg8 -0.00031 0.01417 0.04102
Mg9 -0.00005 -0.00003 -0.00242
Mg10 -0.00068 -0.00124 -0.00507
Sn1 -0.00175 0.00064 -0.00156
Sn2 0.00056 0.00215 -0.00793
Sn3 0.00034 0.00115 -0.00169
Sn4 0.00091 0.00957 0.00023
Sn5 0.00057 0.00223 -0.00373
Sn6 0.00045 0.00036 -0.00506
Sn7 -0.00154 -0.00168 -0.00409
Sn8 0.00077 -0.00179 -0.00405

F4 moved by -0.00138 -0.00004 -0.01494; energy -92550.536251
O1 -0.00066 0.00146 -0.00118
O2 -0.00111 0.00055 -0.00004
O3 0.00294 0.00021 -0.00497
O4 0.00077 -0.00021 -0.00255
F1 -0.00116 0.00666 0.00044
F2 0.00728 0.00708 0.00015
F3 -0.00054 -0.00038 0.00282
F4 -0.00697 0.03594 0.19050
F5 0.00046 -0.00127 -0.00088
F6 0.00119 -0.00141 -0.00288
F7 -0.00385 -0.00980 0.00170
F8 0.01257 -0.01152 0.00045
F9 0.00026 0.00032 -0.00263
F10 0.00020 -0.00193 -0.00423
F11 -0.00004 -0.00078 -0.00158
F12 0.00061 0.00036 -0.00188
F13 0.00729 0.00562 -0.01014
F14 -0.00350 -0.00195 0.00521
F15 0.00026 -0.00171 -0.00190
F16 0.00019 -0.00144 -0.00138
F17 -0.01616 -0.00472 -0.04528
F18 -0.00033 0.00057 -0.00055
F19 0.00065 -0.00804 -0.00213
F20 -0.00003 -0.00190 0.00094
F21 0.00013 0.00251 -0.00273
F22 -0.00012 0.00026 -0.00156
F23 0.00063 -0.00047 0.00250
F24 -0.00024 0.00074 -0.00008
F25 0.00025 0.00012 -0.00112
F26 -0.00088 -0.00069 -0.00290
F27 0.00022 -0.00001 0.00012
F28 -0.01159 0.00566 -0.01104
Mg1 -0.00102 0.00370 0.00006
Mg2 0.00427 0.00805 0.00075
Mg3 -0.01445 0.00473 -0.02776
Mg4 -0.00105 -0.00373 -0.00659
Mg5 0.00097 -0.00086 -0.00202
Mg6 0.02645 -0.01280 -0.05718
Mg7 -0.00004 0.00306 0.00000
Mg8 -0.00106 -0.01106 -0.03750
Mg9 -0.00038 0.00214 0.00340
Mg10 -0.00046 0.00055 0.00437
Sn1 -0.00173 -0.00192 0.00456
Sn2 -0.00078 -0.00086 0.00850
Sn3 0.00083 -0.00095 -0.00205
Sn4 -0.00014 -0.00911 -0.00362
Sn5 0.00068 0.00033 0.00097
Sn6 0.00047 -0.00201 0.00340
Sn7 -0.00259 0.00143 0.00573
Sn8 0.00130 -0.00052 0.00377

F5 moved by 0.01500 0.00000 0.00003; energy -92550.536794
O1 -0.00083 0.00015 0.00061
O2 -0.00123 0.00004 0.00115
O3 0.00048 -0.00047 0.00036
O4 0.00192 0.00010 -0.00017
F1 -0.00178 0.00165 -0.00150
F2 -0.00016 0.00030 -0.00044
F3 0.00125 0.00098 -0.00142
F4 -0.00008 0.00001 -0.00015
F5 -0.11764 -0.03684 0.00863
F6 0.00138 0.00060 0.00049
F7 0.00032 0.00018 0.00000
F8 0.00020 -0.00023 -0.00033
F9 0.00020 0.00014 -0.00037
F10 0.00009 0.00088 0.00026
F11 0.00038 -0.00023 -0.00013
F12 -0.00007 0.00133 0.00024
F13 -0.00050 -0.00114 0.00024
F14 0.00007 -0.00017 -0.00003
F15 0.00199 -0.00849 0.00417
F16 0.01798 0.01942 -0.01405
F17 0.00020 0.00070 -0.00078
F18 0.02005 -0.00275 0.00156
F19 -0.00100 0.00318 0.00155
F20 0.01239 -0.00839 -0.00692
F21 0.00048 0.00026 -0.00029
F22 -0.00051 -0.00084 0.00027
F23 -0.00179 -0.00253 0.01316
F24 0.00016 0.00062 0.00056
F25 0.00433 0.00401 0.01109
F26 0.00005 -0.00022 -0.00033
F27 -0.00013 0.00000 0.00047
F28 0.00034 -0.00032 0.00032
Mg1 0.03176 0.01626 0.01110
Mg2 0.00166 0.00406 0.00075
Mg3 -0.00029 -0.00089 0.00060
Mg4 -0.00076 0.00184 -0.00023
Mg5 0.02634 0.01009 -0.02577
Mg6 -0.00027 -0.00108 -0.00003
Mg7 -0.00050 -0.00038 0.00040
Mg8 -0.00057 0.00028 -0.00034
Mg9 0.01181 0.00313 0.00063
Mg10 -0.00408 -0.00303 0.00036
Sn1 -0.00520 -0.00084 0.00005
Sn2 0.00046 0.00018 -0.00065
Sn3 0.00071 0.00014 -0.00224
Sn4 0.00029 0.00003 -0.00120
Sn5 0.00052 0.00122 -0.00122
Sn6 0.00045 -0.00103 -0.00078
Sn7 -0.00200 -0.00015 0.00094
Sn8 0.00112 -0.00176 -0.00056

F5 moved by -0.01500 0.00000 -0.00003; energy -92550.536797
O1 -0.00087 -0.00043 0.00143
O2 -0.00155 -0.00032 0.00134
O3 0.00146 0.00064 0.00009
O4 -0.00050 0.00109 0.00075
F1 0.00171 -0.00137 0.00122
F2 -0.00042 0.00012 -0.00054
F3 -0.00108 -0.00037 0.00084
F4 0.00010 -0.00059 -0.00003
F5 0.11553 0.03369 -0.01348
F6 -0.00072 0.00005 -0.00064
F7 0.00008 0.00025 0.00034
F8 0.00026 -0.00044 0.00025
F9 0.00030 0.00005 -0.00011
F10 -0.00004 0.00058 0.00042
F11 -0.00072 -0.00024 0.00090
F12 0.00122 -0.00075 0.00028
F13 -0.00042 -0.00126 0.00045
F14 -0.00009 0.00072 0.00046
F15 -0.00118 0.00823 -0.00357
F16 -0.01719 -0.01995 0.01401
F17 0.00076 0.00007 -0.00068
F18 -0.02034 0.00269 -0.00278
F19 0.00081 -0.00313 -0.00211
F20 -0.01250 0.00781 0.00712
F21 0.00019 0.00106 -0.00139
F22 0.00060 -0.00065 0.00082
F23 0.00239 0.00146 -0.01315
F24 0.00014 0.00089 0.00097
F25 -0.00347 -0.00358 -0.01103
F26 -0.00063 -0.00020 -0.00109
F27 0.00008 0.00029 0.00066
F28 0.00034 -0.00046 0.00053
Mg1 -0.02898 -0.01305 -0.00879
Mg2 -0.00170 -0.00407 -0.00048
Mg3 -0.00002 0.00055 -0.00003
Mg4 0.00060 -0.00201 0.00164
Mg5 -0.02646 -0.01038 0.02815
Mg6 0.00069 0.00057 0.00055
Mg7 -0.00043 -0.00043 -0.00100
Mg8 -0.00071 0.00058 -0.00089
Mg9 -0.01221 -0.00117 0.00068
Mg10 0.00291 0.00232 -0.00103
Sn1 0.00171 -0.00043 0.00299
Sn2 -0.00067 0.00113 0.00118
Sn3 0.00047 0.00005 -0.00151
Sn4 0.00048 0.00034 -0.00230
Sn5 0.00073 0.00133 -0.00155
Sn6 0.00047 -0.00065 -0.00087
Sn7 -0.00214 -0.00008 0.00071
Sn8 0.00095 -0.00053 0.00029

F5 moved by 0.00005 0.01500 -0.00001; energy -92550.537056
O1 -0.00066 -0.00066 0.00111
O2 -0.00159 -0.00069 0.00092
O3 0.00086 0.00046 0.00081
O4 0.00038 0.00153 0.00126
F1 0.00002 0.00820 -0.00696
F2 -0.00035 0.00248 -0.00056
F3 0.00073 -0.00024 -0.00219
F4 -0.00027 0.00143 0.00037
F5 -0.03567 -0.08089 0.04465
F6 -0.00009 0.00308 0.00085
F7 0.00009 0.00064 -0.00072
F8 0.00025 0.00034 -0.00081
F9 0.00019 0.00035 -0.00052
F10 0.00005 0.00101 0.00030
F11 -0.00014 -0.00095 -0.00241
F12 -0.00085 0.00354 -0.00023
F13 -0.00040 -0.00089 0.00027
F14 0.00009 0.00191 0.00138
F15 -0.00810 0.01417 -0.00802
F16 0.01866 0.01025 -0.01256
F17 0.00031 0.00372 -0.00052
F18 -0.00168 -0.00241 -0.00286
F19 0.00294 0.00847 0.00564
F20 -0.00652 -0.00156 0.00553
F21 0.00073 0.00073 0.00012
F22 0.00014 -0.00060 -0.00221
F23 -0.00136 -0.00868 -0.00521
F24 0.00050 0.00017 0.00074
F25 0.00250 -0.00203 0.00591
F26 0.00105 0.00267 -0.00108
F27 -0.00038 -0.00054 0.00038
F28 0.00025 -0.00003 0.00042
Mg1 0.01354 0.02478 0.00379
Mg2 0.00337 -0.00825 -0.00447
Mg3 -0.00106 -0.00539 0.00091
Mg4 0.00266 -0.00124 0.00553
Mg5 0.01066 0.01896 -0.01323
Mg6 -0.00037 -0.00601 -0.00129
Mg7 -0.00044 -0.00024 0.00103
Mg8 -0.00054 -0.00069 -0.00024
Mg9 0.00132 0.02339 -0.01556
Mg10 0.00047 -0.00608 0.00439
Sn1 -0.00235 -0.00089 -0.00060
Sn2 -0.00007 -0.00371 -0.00116
Sn3 0.00044 0.00136 -0.00156
Sn4 0.00049 -0.00007 -0.00246
Sn5 0.00061 0.00318 0.00013
Sn6 0.00047 -0.00150 0.00091
Sn7 -0.00207 -0.00140 0.00083
Sn8 0.00120 -0.00112 -0.00077

F5 moved by -0.00005 -0.01500 0.00001; energy -92550.537086
O1 -0.00103 0.00038 0.00092
O2 -0.00118 0.00040 0.00156
O3 0.00111 -0.00027 -0.00037
O4 0.00103 -0.00032 -0.00068
F1 -0.00012 -0.00813 0.00690
F2 -0.00024 -0.00203 -0.00042
F3 -0.00056 0.00088 0.00156
F4 0.00030 -0.00201 -0.00053
F5 0.03583 0.07829 -0.04478
F6 0.00074 -0.00243 -0.00099
F7 0.00032 -0.00020 0.00106
F8 0.00020 -0.00100 0.00075
F9 0.00031 -0.00016 0.00004
F10 0.00000 0.00046 0.00037
F11 -0.00020 0.00047 0.00316
F12 0.00202 -0.00298 0.00074
F13 -0.00052 -0.00151 0.00042
F14 -0.00011 -0.00137 -0.00096
F15 0.00855 -0.01406 0.00836
F16 -0.01775 -0.01121 0.01263
F17 0.00065 -0.00295 -0.00094
F18 0.00122 0.00264 0.00142
F19 -0.00299 -0.00820 -0.00604
F20 0.00648 0.00069 -0.00552
F21 -0.00006 0.00061 -0.00180
F22 -0.00005 -0.00089 0.00327
F23 0.00206 0.00767 0.00506
F24 -0.00020 0.00134 0.00079
F25 -0.00169 0.00255 -0.00573
F26 -0.00164 -0.00309 -0.00035
F27 0.00033 0.00083 0.00075
F28 0.00043 -0.00075 0.00043
Mg1 -0.01347 -0.02332 -0.00302
Mg2 -0.00330 0.00822 0.00467
Mg3 0.00078 0.00507 -0.00037
Mg4 -0.00291 0.00099 -0.00410
Mg5 -0.01017 -0.01832 0.01397
Mg6 0.00077 0.00549 0.00179
Mg7 -0.00048 -0.00058 -0.00162
Mg8 -0.00075 0.00155 -0.00100
Mg9 -0.00173 -0.02121 0.01563
Mg10 -0.00159 0.00539 -0.00506
Sn1 -0.00116 -0.00042 0.00363
Sn2 -0.00015 0.00501 0.00173
Sn3 0.00073 -0.00116 -0.00218
Sn4 0.00028 0.00046 -0.00104
Sn5 0.00064 -0.00062 -0.00289
Sn6 0.00045 -0.00017 -0.00254
Sn7 -0.00207 0.00117 0.00082
Sn8 0.00088 -0.00118 0.00049

F5 moved by 0.00138 0.00004 0.01494; energy -92550.536232
O1 -0.00113 -0.00136 0.00532
O2 -0.00354 -0.00023 0.00705
O3 0.00191 0.00204 0.00102
O4 -0.00030 0.00361 0.00320
F1 -0.00074 -0.00747 0.00154
F2 -0.00024 -0.00137 -0.00122
F3 -0.00070 -0.00139 0.00273
F4 -0.00001 -0.00061 0.00038
F5 0.00174 0.03944 -0.19226
F6 0.00103 -0.00040 -0.00333
F7 0.00030 -0.00135 0.00261
F8 0.00030 -0.00102 0.00160
F9 0.00012 -0.00046 0.00195
F10 0.00013 0.00207 0.00277
F11 -0.00017 -0.00015 0.00252
F12 0.00047 -0.00016 0.00042
F13 0.00003 -0.00064 0.00189
F14 0.00004 0.00062 0.00023
F15 0.00466 -0.01088 -0.00115
F16 -0.01281 -0.01144 0.00031
F17 0.00016 0.00053 -0.00318
F18 0.00352 -0.00176 -0.00480
F19 0.00124 0.00719 -0.00066
F20 -0.00780 0.00677 0.00002
F21 0.00022 0.00219 -0.00302
F22 -0.00045 -0.00306 0.00498
F23 0.01621 -0.00604 0.04483
F24 0.00055 0.00060 0.00302
F25 0.01112 0.00808 0.01841
F26 -0.00021 -0.00061 -0.00019
F27 0.00014 0.00047 0.00277
F28 0.00024 -0.00024 0.00170
Mg1 0.01652 0.00581 0.02856
Mg2 0.00108 -0.00382 0.00776
Mg3 0.00050 0.00282 0.00036
Mg4 -0.00418 0.00806 -0.00031
Mg5 -0.02617 -0.01473 0.05464
Mg6 -0.00046 -0.00129 0.00256
Mg7 -0.00061 0.00042 -0.00549
Mg8 -0.00058 0.00118 -0.00393
Mg9 0.00199 -0.01470 0.04344
Mg10 -0.00107 0.00306 -0.00036
Sn1 -0.00596 -0.00645 0.00238
Sn2 -0.00018 -0.00042 0.00227
Sn3 0.00148 -0.00145 -0.01062
Sn4 0.00053 -0.00039 -0.00593
Sn5 0.00139 0.00301 -0.00563
Sn6 0.00017 -0.00060 -0.00470
Sn7 -0.00244 -0.00112 -0.00174
Sn8 0.00191 -0.00230 -0.00472

F5 moved by -0.00138 -0.00004 -0.01494; energy -92550.536240
O1 -0.00056 0.00109 -0.00329
O2 0.00075 -0.00005 -0.00455
O3 0.00003 -0.00188 -0.00054
O4 0.00171 -0.00244 -0.00264
F1 0.00064 0.00770 -0.00183
F2 -0.00035 0.00183 0.00023
F3 0.00087 0.00200 -0.00337
F4 0.00003 0.00002 -0.00057
F5 0.00042 -0.04255 0.19203
F6 -0.00037 0.00104 0.00319
F7 0.00011 0.00177 -0.00228
F8 0.00016 0.00035 -0.00169
F9 0.00038 0.00064 -0.00243
F10 -0.00008 -0.00063 -0.00211
F11 -0.00018 -0.00031 -0.00173
F12 0.00069 0.00072 0.00011
F13 -0.00095 -0.00176 -0.00121
F14 -0.00006 -0.00007 0.00018
F15 -0.00394 0.01065 0.00186
F16 0.01335 0.01040 0.00019
F17 0.00080 0.00024 0.00172
F18 -0.00398 0.00196 0.00326
F19 -0.00138 -0.00709 0.00009
F20 0.00777 -0.00758 -0.00012
F21 0.00045 -0.00089 0.00138
F22 0.00056 0.00161 -0.00395
F23 -0.01481 0.00474 -0.04309
F24 -0.00024 0.00091 -0.00149
F25 -0.01072 -0.00786 -0.01887
F26 -0.00037 0.00020 -0.00122
F27 -0.00020 -0.00018 -0.00164
F28 0.00044 -0.00053 -0.00086
Mg1 -0.01602 -0.00384 -0.02787
Mg2 -0.00108 0.00387 -0.00750
Mg3 -0.00080 -0.00317 0.00023
Mg4 0.00393 -0.00821 0.00188
Mg5 0.02409 0.01371 -0.05109
Mg6 0.00087 0.00079 -0.00203
Mg7 -0.00032 -0.00122 0.00491
Mg8 -0.00070 -0.00031 0.00272
Mg9 -0.00239 0.01936 -0.04747
Mg10 -0.00007 -0.00372 -0.00037
Sn1 0.00254 0.00524 0.00057
Sn2 -0.00003 0.00175 -0.00178
Sn3 -0.00030 0.00162 0.00680
Sn4 0.00023 0.00075 0.00245
Sn5 -0.00015 -0.00047 0.00287
Sn6 0.00075 -0.00110 0.00306
Sn7 -0.00170 0.00091 0.00339
Sn8 0.00014 0.00004 0.00447

F6 moved by 0.01500 0.00000 0.00003; energy -92550.536798
O1 -0.00093 -0.00021 0.00120
O2 -0.00127 -0.00012 0.00114
O3 0.00118 -0.00011 0.00011
O4 0.00059 0.00065 0.00046
F1 0.00009 0.00009 -0.00005
F2 -0.00216 -0.00102 -0.00172
F3 -0.00001 0.00001 -0.00028
F4 0.00119 -0.00093 -0.00104
F5 0.00144 -0.00126 0.00019
F6 -0.11702 0.03615 0.01800
F7 0.00017 0.00012 -0.00002
F8 0.00035 -0.00028 -0.00010
F9 0.00028 0.00008 -0.00028
F10 0.00000 0.00070 0.00029
F11 -0.00073 -0.00035 -0.00019
F12 0.00570 -0.00233 0.00856
F13 -0.00036 -0.00110 0.00029
F14 -0.00175 0.00206 0.01374
F15 0.01865 -0.02168 -0.01423
F16 0.00162 0.00712 0.00374
F17 0.02083 0.00327 0.00178
F18 -0.00051 -0.00030 -0.00074
F19 0.01208 0.00808 -0.00692
F20 -0.00087 -0.00352 0.00175
F21 0.00041 -0.00039 -0.00013
F22 0.00055 -0.00069 -0.00004
F23 0.00048 -0.00013 -0.00005
F24 0.00010 0.00070 0.00074
F25 0.00016 -0.00053 -0.00021
F26 0.00095 0.00212 -0.00450
F27 0.00000 0.00011 0.00054
F28 0.00021 -0.00030 0.00041
Mg1 0.00142 -0.00302 0.00059
Mg2 0.02923 -0.01425 0.00938
Mg3 -0.00092 -0.00233 -0.00096
Mg4 -0.00022 0.00057 0.00092
Mg5 -0.00011 0.00115 -0.00015
Mg6 0.02811 -0.01092 -0.02985
Mg7 -0.00041 -0.00031 -0.00018
Mg8 -0.00068 0.00044 -0.00016
Mg9 -0.00401 0.00357 0.00150
Mg10 0.01172 -0.00187 0.00021
Sn1 -0.00145 0.00000 0.00109
Sn2 -0.00535 0.00129 0.00056
Sn3 0.00053 0.00020 -0.00164
Sn4 0.00052 0.00022 -0.00250
Sn5 0.00060 0.00156 -0.00114
Sn6 0.00026 -0.00120 -0.00063
Sn7 -0.00167 -0.00011 0.00066
Sn8 0.00101 -0.00099 -0.00013

F6 moved by -0.01500 0.00000 -0.00003; energy -92550.536801
O1 -0.00076 -0.00007 0.00083
O2 -0.00151 -0.00016 0.00135
O3 0.00078 0.00029 0.00033
O4 0.00082 0.00055 0.00011
F1 -0.00018 0.00017 -0.00019
F2 0.00159 0.00142 0.00071
F3 0.00017 0.00061 -0.00034
F4 -0.00117 0.00036 0.00090
F5 -0.00066 -0.00042 -0.00102
F6 0.11504 -0.03398 -0.02209
F7 0.00023 0.00031 0.00036
F8 0.00011 -0.00039 0.00003
F9 0.00022 0.00011 -0.00020
F10 0.00005 0.00076 0.00038
F11 0.00038 -0.00012 0.00098
F12 -0.00454 0.00291 -0.00817
F13 -0.00056 -0.00131 0.00040
F14 0.00155 -0.00154 -0.01342
F15 -0.01767 0.02088 0.01449
F16 -0.00099 -0.00815 -0.00344
F17 -0.01971 -0.00228 -0.00302
F18 0.00006 0.00046 -0.00070
F19 -0.01234 -0.00819 0.00660
F20 0.00085 0.00275 -0.00181
F21 0.00027 0.00168 -0.00153
F22 -0.00045 -0.00079 0.00111
F23 0.00031 -0.00099 0.00018
F24 0.00020 0.00081 0.00080
F25 0.00061 0.00097 0.00033
F26 -0.00158 -0.00255 0.00307
F27 -0.00005 0.00017 0.00060
F28 0.00046 -0.00048 0.00044
Mg1 -0.00213 0.00437 -0.00012
Mg2 -0.02599 0.01243 -0.00738
Mg3 0.00069 0.00198 0.00147
Mg4 -0.00002 -0.00075 0.00054
Mg5 0.00084 -0.00067 0.00060
Mg6 -0.02848 0.01118 0.03239
Mg7 -0.00052 -0.00050 -0.00041
Mg8 -0.00061 0.00042 -0.00108
Mg9 0.00356 -0.00145 -0.00050
Mg10 -0.01284 0.00129 -0.00061
Sn1 -0.00203 -0.00127 0.00192
Sn2 0.00515 0.00000 0.00004
Sn3 0.00065 -0.00002 -0.00214
Sn4 0.00025 0.00016 -0.00098
Sn5 0.00065 0.00099 -0.00164
Sn6 0.00066 -0.00048 -0.00102
Sn7 -0.00247 -0.00011 0.00099
Sn8 0.00105 -0.00130 -0.00014

F6 moved by 0.00005 0.01500 -0.00001; energy -92550.537095
O1 -0.00092 -0.00025 0.00129
O2 -0.00129 -0.00020 0.00112
O3 0.00200 0.00115 -0.00184
O4 0.00040 0.00144 -0.00033
F1 0.00000 0.00229 -0.00003
F2 -0.00022 0.00829 0.00665
F3 0.00037 0.00202 -0.00073
F4 -0.00064 -0.00091 0.00170
F5 0.00067 0.00191 -0.00116
F6 0.03466 -0.07687 -0.04271
F7 0.00015 0.00087 0.00097
F8 0.00036 0.00003 0.00083
F9 0.00026 0.00027 -0.00026
F10 0.00007 0.00086 0.00056
F11 -0.00018 0.00011 0.00287
F12 -0.00035 -0.00324 -0.00198
F13 -0.00073 -0.00177 0.00046
F14 0.00122 -0.00788 0.00392
F15 -0.01825 0.01151 0.01286
F16 0.00797 0.01341 0.00846
F17 0.00185 -0.00190 0.00108
F18 -0.00003 0.00327 -0.00119
F19 0.00672 -0.00048 -0.00582
F20 -0.00263 0.00736 -0.00516
F21 -0.00019 0.00672 -0.00489
F22 -0.00005 -0.00110 0.00287
F23 0.00031 0.00110 -0.00101
F24 0.00002 0.00111 0.00075
F25 0.00105 0.00210 0.00088
F26 0.00029 -0.00231 -0.00314
F27 0.00010 0.00055 0.00053
F28 0.00067 -0.00106 0.00063
Mg1 -0.00351 -0.00755 0.00413
Mg2 -0.01243 0.02362 -0.00335
Mg3 -0.00291 -0.00091 -0.00444
Mg4 0.00078 -0.00533 0.00006
Mg5 0.00089 -0.00541 0.00160
Mg6 -0.01076 0.01776 0.01515
Mg7 -0.00058 -0.00148 -0.00064
Mg8 -0.00065 0.00069 -0.00191
Mg9 -0.00066 -0.00426 -0.00401
Mg10 -0.00189 0.01901 0.01286
Sn1 -0.00228 -0.00535 0.00318
Sn2 -0.00064 0.00073 0.00538
Sn3 0.00051 -0.00028 -0.00117
Sn4 0.00048 0.00134 -0.00200
Sn5 0.00053 0.00021 -0.00284
Sn6 0.00049 0.00060 -0.00186
Sn7 -0.00227 0.00039 0.00157
Sn8 0.00122 -0.00217 0.00007

F6 moved by -0.00005 -0.01500 0.00001; energy -92550.537082
O1 -0.00077 -0.00002 0.00073
O2 -0.00149 -0.00007 0.00137
O3 -0.00006 -0.00099 0.00230
O4 0.00102 -0.00025 0.00089
F1 -0.00008 -0.00206 -0.00021
F2 -0.00038 -0.00769 -0.00745
F3 -0.00020 -0.00140 0.00012
F4 0.00066 0.00031 -0.00188
F5 0.00010 -0.00359 0.00034
F6 -0.03474 0.07826 0.04299
F7 0.00025 -0.00044 -0.00062
F8 0.00010 -0.00071 -0.00091
F9 0.00025 -0.00009 -0.00022
F10 -0.00002 0.00059 0.00011
F11 -0.00017 -0.00058 -0.00210
F12 0.00156 0.00375 0.00256
F13 -0.00018 -0.00063 0.00022
F14 -0.00132 0.00834 -0.00377
F15 0.01938 -0.01187 -0.01250
F16 -0.00769 -0.01483 -0.00843
F17 -0.00090 0.00260 -0.00254
F18 -0.00043 -0.00311 -0.00025
F19 -0.00693 0.00063 0.00534
F20 0.00274 -0.00832 0.00526
F21 0.00085 -0.00530 0.00316
F22 0.00014 -0.00037 -0.00182
F23 0.00048 -0.00221 0.00114
F24 0.00027 0.00041 0.00078
F25 -0.00028 -0.00166 -0.00077
F26 -0.00089 0.00185 0.00174
F27 -0.00015 -0.00026 0.00060
F28 0.00001 0.00029 0.00021
Mg1 0.00291 0.00893 -0.00373
Mg2 0.01319 -0.02378 0.00395
Mg3 0.00258 0.00064 0.00498
Mg4 -0.00099 0.00512 0.00138
Mg5 -0.00020 0.00591 -0.00115
Mg6 0.01102 -0.01850 -0.01443
Mg7 -0.00035 0.00068 0.00004
Mg8 -0.00063 0.00018 0.00068
Mg9 0.00026 0.00636 0.00502
Mg10 0.00075 -0.01962 -0.01410
Sn1 -0.00120 0.00407 -0.00014
Sn2 0.00043 0.00064 -0.00482
Sn3 0.00067 0.00046 -0.00260
Sn4 0.00029 -0.00097 -0.00147
Sn5 0.00072 0.00233 0.00008
Sn6 0.00043 -0.00229 0.00021
Sn7 -0.00187 -0.00060 0.00007
Sn8 0.00084 -0.00011 -0.00034

F6 moved by 0.00138 0.00004 0.01494; energy -92550.536222
O1 -0.00268 -0.00043 0.00662
O2 -0.00181 0.00065 0.00545
O3 0.00094 -0.00104 0.00190
O4 0.00046 0.00004 0.00154
F1 0.00000 0.00155 -0.00116
F2 -0.00094 0.00803 0.00145
F3 0.00011 0.00064 0.00008
F4 -0.00086 0.00139 0.00271
F5 0.00105 0.00005 -0.00367
F6 0.01096 -0.03900 -0.19461
F7 0.00025 0.00092 0.00170
F8 0.00034 0.00119 0.00218
F9 0.00034 -0.00106 0.00208
F10 -0.00007 0.00138 0.00236
F11 -0.00050 0.00239 0.00486
F12 0.01078 -0.00519 0.01040
F13 -0.00012 -0.00109 0.00238
F14 0.01570 0.00484 0.04340
F15 -0.01337 0.01224 0.00031
F16 0.00470 0.01067 -0.00077
F17 0.00412 0.00263 -0.00560
F18 -0.00053 0.00025 -0.00267
F19 -0.00777 -0.00693 -0.00063
F20 0.00121 -0.00694 -0.00074
F21 0.00028 -0.00227 -0.00091
F22 0.00003 -0.00088 0.00285
F23 0.00039 -0.00089 -0.00007
F24 0.00069 0.00016 0.00232
F25 0.00035 0.00052 0.00023
F26 -0.00612 -0.00550 0.00769
F27 -0.00015 -0.00005 0.00185
F28 0.00050 -0.00074 0.00241
Mg1 0.00072 0.00402 0.00785
Mg2 0.01504 -0.00519 0.02865
Mg3 -0.00438 -0.00807 -0.00033
Mg4 0.00067 -0.00300 0.00107
Mg5 -0.00040 0.00121 0.00264
Mg6 -0.02969 0.01595 0.06207
Mg7 -0.00040 -0.00118 -0.00336
Mg8 -0.00077 -0.00047 -0.00546
Mg9 -0.00065 -0.00274 0.00032
Mg10 0.00071 0.01054 0.04068
Sn1 -0.00169 0.00064 0.00103
Sn2 0.00020 0.00882 0.00264
Sn3 0.00069 0.00080 -0.00580
Sn4 0.00123 0.00177 -0.01029
Sn5 0.00040 0.00120 -0.00543
Sn6 0.00123 -0.00265 -0.00609
Sn7 -0.00228 0.00141 -0.00347
Sn8 0.00109 -0.00056 -0.00269

F6 moved by -0.00138 -0.00004 -0.01494; energy -92550.536221
O1 0.00099 0.00014 -0.00457
O2 -0.00096 -0.00095 -0.00296
O3 0.00100 0.00122 -0.00142
O4 0.00095 0.00117 -0.00095
F1 -0.00008 -0.00132 0.00091
F2 0.00034 -0.00756 -0.00246
F3 0.00006 -0.00002 -0.00071
F4 0.00088 -0.00197 -0.00291
F5 -0.00028 -0.00171 0.00286
F6 -0.00871 0.04071 0.19485
F7 0.00016 -0.00049 -0.00137
F8 0.00013 -0.00184 -0.00226
F9 0.00016 0.00126 -0.00257
F10 0.00012 0.00009 -0.00169
F11 0.00016 -0.00290 -0.00412
F12 -0.00989 0.00585 -0.01014
F13 -0.00079 -0.00131 -0.00170
F14 -0.01512 -0.00414 -0.04144
F15 0.01411 -0.01250 0.00050
F16 -0.00418 -0.01178 0.00116
F17 -0.00316 -0.00190 0.00405
F18 0.00007 -0.00008 0.00123
F19 0.00760 0.00704 0.00003
F20 -0.00119 0.00614 0.00067
F21 0.00039 0.00358 -0.00073
F22 0.00006 -0.00061 -0.00177
F23 0.00040 -0.00023 0.00018
F24 -0.00038 0.00135 -0.00079
F25 0.00042 -0.00008 -0.00010
F26 0.00567 0.00517 -0.00930
F27 0.00009 0.00033 -0.00072
F28 0.00017 -0.00004 -0.00156
Mg1 -0.00140 -0.00274 -0.00740
Mg2 -0.01393 0.00457 -0.02815
Mg3 0.00405 0.00770 0.00100
Mg4 -0.00090 0.00282 0.00041
Mg5 0.00111 -0.00073 -0.00218
Mg6 0.02702 -0.01485 -0.05803
Mg7 -0.00052 0.00037 0.00279
Mg8 -0.00051 0.00132 0.00424
Mg9 0.00024 0.00482 0.00063
Mg10 -0.00185 -0.01337 -0.04668
Sn1 -0.00179 -0.00192 0.00195
Sn2 -0.00041 -0.00759 -0.00221
Sn3 0.00048 -0.00061 0.00204
Sn4 -0.00045 -0.00137 0.00675
Sn5 0.00085 0.00138 0.00266
Sn6 -0.00031 0.00099 0.00446
Sn7 -0.00185 -0.00167 0.00513
Sn8 0.00098 -0.00173 0.00241

F7 moved by 0.01500 0.00000 0.00003; energy -92550.536876
O1 -0.00081 0.00004 0.00104
O2 -0.00143 -0.00010 0.00117
O3 0.00061 0.00000 0.00035
O4 0.00107 0.00047 0.00042
F1 0.00394 -0.00131 0.00463
F2 -0.00081 -0.00284 -0.00554
F3 0.01728 0.01760 -0.01450
F4 0.00121 0.00728 0.00384
F5 0.00050 -0.00095 -0.00032
F6 0.00030 0.00028 -0.00002
F7 -0.10649 -0.05074 0.00797
F8 0.03060 -0.00191 0.00039
F9 0.00211 -0.00137 0.00600
F10 0.00085 0.00089 -0.00541
F11 -0.00011 -0.00012 0.00047
F12 0.00051 0.00032 0.00032
F13 0.00067 0.00011 -0.00008
F14 0.00035 0.00028 0.00031
F15 0.00042 -0.00006 0.00032
F16 0.00020 -0.00046 0.00013
F17 0.00074 0.00065 0.00015
F18 -0.00090 0.00022 -0.00193
F19 -0.00013 0.00050 0.00002
F20 0.00004 0.00048 -0.00055
F21 0.00032 0.00063 -0.00093
F22 -0.00001 -0.00066 0.00050
F23 0.00009 -0.00251 0.00126
F24 -0.00195 0.00579 0.00319
F25 0.00043 0.00020 0.00001
F26 -0.00015 -0.00017 -0.00059
F27 0.00421 -0.00257 -0.00080
F28 -0.00089 -0.00187 0.00091
Mg1 0.00058 0.00025 0.00028
Mg2 -0.00050 -0.00067 -0.00009
Mg3 -0.00634 -0.00026 -0.00066
Mg4 0.01350 0.00318 -0.00182
Mg5 -0.00334 0.00105 0.00297
Mg6 0.00214 -0.00010 -0.00137
Mg7 0.02478 0.01068 0.00807
Mg8 0.01673 0.01559 -0.00712
Mg9 -0.00020 0.00105 0.00050
Mg10 -0.00056 -0.00039 -0.00042
Sn1 -0.00172 -0.00057 0.00153
Sn2 -0.00010 0.00066 -0.00005
Sn3 0.00275 0.00067 -0.00128
Sn4 -0.00044 -0.00040 -0.00163
Sn5 0.00027 0.00100 -0.00164
Sn6 0.00063 -0.00107 -0.00072
Sn7 -0.00291 0.00115 -0.00035
Sn8 0.00195 0.00011 0.00105

F7 moved by -0.01500 0.00000 -0.00003; energy -92550.536883
O1 -0.00088 -0.00032 0.00099
O2 -0.00135 -0.00018 0.00132
O3 0.00134 0.00017 0.00011
O4 0.00035 0.00073 0.00016
F1 -0.00402 0.00156 -0.00496
F2 0.00014 0.00330 0.00456
F3 -0.01686 -0.01652 0.01356
F4 -0.00110 -0.00790 -0.00403
F5 0.00027 -0.00073 -0.00050
F6 0.00036 0.00037 -0.00013
F7 0.10422 0.05074 -0.00994
F8 -0.03019 0.00093 -0.00049
F9 -0.00163 0.00155 -0.00642
F10 -0.00077 0.00056 0.00611
F11 -0.00023 -0.00035 0.00030
F12 0.00065 0.00025 0.00020
F13 -0.00159 -0.00254 0.00077
F14 -0.00037 0.00028 0.00010
F15 0.00030 -0.00020 0.00030
F16 0.00033 -0.00059 0.00017
F17 0.00022 0.00012 -0.00161
F18 0.00043 -0.00007 0.00050
F19 -0.00001 -0.00040 -0.00056
F20 -0.00002 -0.00128 0.00052
F21 0.00035 0.00069 -0.00074
F22 0.00011 -0.00082 0.00056
F23 0.00072 0.00137 -0.00113
F24 0.00222 -0.00434 -0.00170
F25 0.00034 0.00024 0.00011
F26 -0.00043 -0.00025 -0.00082
F27 -0.00427 0.00297 0.00198
F28 0.00153 0.00114 -0.00008
Mg1 -0.00123 0.00112 0.00015
Mg2 0.00051 0.00064 0.00032
Mg3 0.00605 -0.00003 0.00134
Mg4 -0.01380 -0.00345 0.00358
Mg5 0.00404 -0.00056 -0.00249
Mg6 -0.00173 -0.00044 0.00187
Mg7 -0.02260 -0.01000 -0.00707
Mg8 -0.01850 -0.01591 0.00652
Mg9 -0.00022 0.00106 0.00050
Mg10 -0.00058 -0.00030 -0.00027
Sn1 -0.00176 -0.00070 0.00147
Sn2 -0.00011 0.00065 0.00058
Sn3 -0.00162 -0.00048 -0.00248
Sn4 0.00123 0.00078 -0.00186
Sn5 0.00099 0.00155 -0.00113
Sn6 0.00028 -0.00060 -0.00092
Sn7 -0.00123 -0.00137 0.00198
Sn8 0.00012 -0.00240 -0.00133

F7 moved by 0.00005 0.01500 -0.00001; energy -92550.536865
O1 -0.00068 0.00168 0.00040
O2 -0.00216 0.00113 0.00337
O3 0.00118 -0.00094 0.00000
O4 0.00058 -0.00053 -0.00023
F1 -0.00039 -0.00421 -0.00057
F2 -0.00269 -0.00164 0.00508
F3 0.01971 0.01062 -0.01322
F4 0.00683 0.01290 0.00921
F5 0.00035 -0.00042 -0.00198
F6 0.00023 0.00098 0.00064
F7 -0.05034 -0.10677 0.02873
F8 0.00222 -0.00418 0.00032
F9 -0.00007 -0.00225 -0.00058
F10 0.00144 -0.00153 -0.00517
F11 0.00000 0.00045 0.00070
F12 0.00066 0.00031 0.00019
F13 0.00177 0.00238 -0.00054
F14 0.00008 0.00205 0.00080
F15 0.00028 0.00043 0.00027
F16 0.00033 -0.00002 -0.00024
F17 0.00087 0.00060 0.00129
F18 -0.00009 0.00004 -0.00306
F19 -0.00012 0.00240 0.00016
F20 0.00001 0.00168 -0.00075
F21 0.00037 0.00014 -0.00073
F22 -0.00017 -0.00015 0.00024
F23 -0.00115 0.00430 -0.00396
F24 0.00084 0.01392 0.00879
F25 0.00026 -0.00002 -0.00023
F26 -0.00042 -0.00020 -0.00090
F27 -0.00113 0.00318 0.00315
F28 -0.00519 0.01302 -0.00373
Mg1 -0.00056 -0.00222 0.00267
Mg2 -0.00021 -0.00273 -0.00078
Mg3 -0.00165 0.00305 -0.00458
Mg4 0.00241 0.01980 -0.01103
Mg5 -0.00027 -0.00005 0.00538
Mg6 0.00156 -0.00309 -0.00471
Mg7 0.00772 0.01968 -0.00011
Mg8 0.01406 0.03331 -0.01058
Mg9 -0.00021 0.00062 0.00132
Mg10 -0.00056 -0.00106 -0.00052
Sn1 -0.00177 0.00040 0.00213
Sn2 -0.00002 0.00100 0.00002
Sn3 0.00431 -0.00944 -0.00467
Sn4 0.00170 -0.00827 -0.00171
Sn5 0.00068 -0.00012 -0.00291
Sn6 0.00010 -0.00289 -0.00030
Sn7 -0.00230 0.00059 0.00261
Sn8 0.00157 0.00209 0.00029

F7 moved by -0.00005 -0.01500 0.00001; energy -92550.536846
O1 -0.00102 -0.00196 0.00166
O2 -0.00063 -0.00141 -0.00086
O3 0.00077 0.00111 0.00045
O4 0.00083 0.00173 0.00080
F1 0.00034 0.00443 0.00037
F2 0.00209 0.00217 -0.00603
F3 -0.01916 -0.00993 0.01237
F4 -0.00705 -0.01383 -0.00963
F5 0.00042 -0.00126 0.00115
F6 0.00042 -0.00033 -0.00079
F7 0.05204 0.10982 -0.02964
F8 -0.00180 0.00363 -0.00039
F9 0.00054 0.00245 0.00002
F10 -0.00138 0.00302 0.00580
F11 -0.00035 -0.00092 0.00007
F12 0.00050 0.00027 0.00033
F13 -0.00270 -0.00478 0.00123
F14 -0.00011 -0.00148 -0.00039
F15 0.00043 -0.00069 0.00035
F16 0.00020 -0.00102 0.00054
F17 0.00008 0.00019 -0.00277
F18 -0.00036 0.00009 0.00163
F19 -0.00002 -0.00230 -0.00071
F20 0.00001 -0.00250 0.00071
F21 0.00030 0.00118 -0.00093
F22 0.00026 -0.00133 0.00083
F23 0.00191 -0.00537 0.00400
F24 -0.00043 -0.01217 -0.00702
F25 0.00051 0.00046 0.00035
F26 -0.00016 -0.00021 -0.00052
F27 0.00101 -0.00292 -0.00199
F28 0.00594 -0.01403 0.00470
Mg1 -0.00010 0.00359 -0.00223
Mg2 0.00024 0.00270 0.00103
Mg3 0.00139 -0.00348 0.00514
Mg4 -0.00263 -0.01998 0.01193
Mg5 0.00099 0.00059 -0.00492
Mg6 -0.00118 0.00253 0.00526
Mg7 -0.00808 -0.02036 -0.00018
Mg8 -0.01742 -0.03510 0.01104
Mg9 -0.00021 0.00149 -0.00032
Mg10 -0.00058 0.00036 -0.00017
Sn1 -0.00171 -0.00166 0.00087
Sn2 -0.00019 0.00030 0.00051
Sn3 -0.00309 0.00960 0.00087
Sn4 -0.00095 0.00868 -0.00179
Sn5 0.00057 0.00268 0.00012
Sn6 0.00083 0.00121 -0.00137
Sn7 -0.00184 -0.00085 -0.00095
Sn8 0.00049 -0.00436 -0.00054

F7 moved by 0.00138 0.00004 0.01494; energy -92550.536790
O1 -0.00047 -0.00027 0.00010
O2 -0.00114 -0.00015 -0.00027
O3 0.00018 -0.00012 0.00442
O4 -0.00019 0.00119 0.00366
F1 0.00598 -0.00043 0.00595
F2 -0.00690 0.00878 0.01045
F3 -0.01150 -0.00970 -0.00082
F4 0.00330 0.00789 -0.00154
F5 0.00022 -0.00173 0.00205
F6 0.00014 0.00111 0.00148
F7 -0.00098 0.02320 -0.11709
F8 0.00338 -0.00082 -0.00851
F9 0.00553 -0.00196 0.01063
F10 -0.00446 -0.00025 0.01089
F11 -0.00011 0.00026 0.00166
F12 0.00044 0.00021 0.00158
F13 -0.00119 -0.00251 -0.00055
F14 -0.00030 0.00235 -0.00133
F15 0.00038 -0.00008 0.00172
F16 0.00026 -0.00064 0.00177
F17 0.00069 0.00142 0.00122
F18 -0.00090 -0.00221 0.00240
F19 -0.00007 0.00003 -0.00008
F20 -0.00006 -0.00171 0.00029
F21 0.00057 -0.00059 0.00161
F22 0.00009 -0.00102 0.00176
F23 0.00167 -0.00666 0.00093
F24 0.00053 0.01086 0.00248
F25 0.00061 0.00077 0.00174
F26 0.00039 0.00003 0.00084
F27 -0.00069 0.00275 -0.00109
F28 0.00273 -0.00777 -0.00003
Mg1 -0.00016 0.00325 -0.00239
Mg2 -0.00006 -0.00050 -0.00109
Mg3 -0.00006 -0.00562 0.00332
Mg4 -0.00087 -0.01102 0.04737
Mg5 -0.00016 0.00478 -0.00268
Mg6 -0.00028 -0.00565 -0.00126
Mg7 0.00918 0.00110 0.02264
Mg8 -0.00475 -0.00865 0.02072
Mg9 -0.00019 0.00082 -0.00277
Mg10 -0.00060 -0.00013 -0.00330
Sn1 -0.00174 -0.00073 -0.00275
Sn2 0.00019 0.00107 -0.00453
Sn3 0.00198 -0.00227 0.00313
Sn4 -0.00101 0.00214 0.00149
Sn5 0.00016 -0.00008 -0.00234
Sn6 0.00056 0.00034 -0.00160
Sn7 -0.00199 0.00275 -0.00507
Sn8 0.00166 -0.00381 -0.00721

F7 moved by -0.00138 -0.00004 -0.01494; energy -92550.536759
O1 -0.00122 0.00000 0.00191
O2 -0.00164 -0.00013 0.00274
O3 0.00177 0.00030 -0.00396
O4 0.00160 0.00001 -0.00307
F1 -0.00621 0.00069 -0.00631
F2 0.00650 -0.00853 -0.01169
F3 0.01166 0.01030 0.00038
F4 -0.00329 -0.00850 0.00146
F5 0.00056 0.00006 -0.00288
F6 0.00052 -0.00047 -0.00163
F7 0.00023 -0.02488 0.12259
F8 -0.00292 0.00021 0.00845
F9 -0.00487 0.00213 -0.01092
F10 0.00439 0.00163 -0.01005
F11 -0.00023 -0.00074 -0.00090
F12 0.00072 0.00035 -0.00106
F13 0.00028 0.00012 0.00121
F14 0.00028 -0.00180 0.00178
F15 0.00034 -0.00018 -0.00111
F16 0.00027 -0.00040 -0.00147
F17 0.00027 -0.00065 -0.00267
F18 0.00046 0.00240 -0.00384
F19 -0.00007 0.00008 -0.00044
F20 0.00008 0.00090 -0.00031
F21 0.00010 0.00191 -0.00329
F22 0.00000 -0.00046 -0.00070
F23 -0.00089 0.00559 -0.00079
F24 -0.00020 -0.00927 -0.00098
F25 0.00016 -0.00033 -0.00162
F26 -0.00097 -0.00045 -0.00226
F27 0.00063 -0.00249 0.00219
F28 -0.00206 0.00700 0.00083
Mg1 -0.00050 -0.00190 0.00281
Mg2 0.00008 0.00048 0.00131
Mg3 -0.00025 0.00531 -0.00288
Mg4 0.00104 0.01304 -0.05140
Mg5 0.00090 -0.00432 0.00309
Mg6 0.00072 0.00516 0.00173
Mg7 -0.00916 -0.00144 -0.02293
Mg8 0.00313 0.00900 -0.02188
Mg9 -0.00023 0.00129 0.00377
Mg10 -0.00054 -0.00056 0.00262
Sn1 -0.00174 -0.00056 0.00577
Sn2 -0.00041 0.00025 0.00507
Sn3 -0.00081 0.00250 -0.00688
Sn4 0.00179 -0.00180 -0.00497
Sn5 0.00108 0.00262 -0.00040
Sn6 0.00036 -0.00201 -0.00002
Sn7 -0.00215 -0.00294 0.00671
Sn8 0.00042 0.00149 0.00691

F8 moved by 0.01500 0.00000 0.00003; energy -92550.536865
O1 -0.00087 -0.00020 0.00095
O2 -0.00137 -0.00034 0.00127
O3 0.00133 0.00020 0.00026
O4 0.00037 0.00071 0.00029
F1 -0.00058 0.00279 -0.00478
F2 0.00403 0.00178 0.00443
F3 0.00135 -0.00756 0.00387
F4 0.01685 -0.01811 -0.01413
F5 0.00035 -0.00082 -0.00033
F6 0.00045 0.00045 0.00003
F7 0.03060 0.00228 0.00050
F8 -0.10791 0.05343 0.00669
F9 0.00135 -0.00021 -0.00645
F10 0.00182 0.00217 0.00617
F11 -0.00023 -0.00031 0.00037
F12 0.00063 0.00030 0.00026
F13 -0.00274 -0.00619 0.00276
F14 -0.00025 0.00215 0.00128
F15 0.00029 -0.00019 0.00031
F16 0.00032 -0.00059 0.00018
F17 -0.00021 0.00031 -0.00199
F18 0.00003 -0.00025 0.00012
F19 -0.00005 -0.00080 -0.00081
F20 -0.00005 -0.00089 0.00028
F21 0.00037 0.00057 -0.00057
F22 0.00012 -0.00087 0.00063
F23 0.00075 -0.00057 0.00012
F24 0.00127 -0.00057 0.00036
F25 0.00035 0.00024 0.00016
F26 -0.00039 -0.00019 -0.00075
F27 -0.00123 0.00171 0.00106
F28 0.00452 0.00210 -0.00085
Mg1 -0.00085 0.00136 0.00000
Mg2 0.00089 0.00039 0.00017
Mg3 0.01317 -0.00345 -0.00184
Mg4 -0.00619 0.00004 -0.00001
Mg5 0.00229 0.00013 -0.00139
Mg6 -0.00349 -0.00112 0.00306
Mg7 0.01749 -0.01676 -0.00725
Mg8 0.02585 -0.01130 0.00834
Mg9 -0.00022 0.00111 0.00040
Mg10 -0.00058 -0.00036 -0.00037
Sn1 -0.00177 -0.00059 0.00132
Sn2 -0.00011 0.00058 0.00037
Sn3 -0.00023 0.00066 -0.00177
Sn4 0.00249 -0.00039 -0.00110
Sn5 0.00080 0.00153 -0.00130
Sn6 0.00012 -0.00056 -0.00109
Sn7 -0.00116 -0.00129 0.00201
Sn8 0.00018 -0.00252 -0.00122

F8 moved by -0.01500 0.00000 -0.00003; energy -92550.536872
O1 -0.00082 -0.00008 0.00108
O2 -0.00141 0.00006 0.00122
O3 0.00062 -0.00003 0.00020
O4 0.00105 0.00049 0.00029
F1 0.00042 -0.00257 0.00454
F2 -0.00462 -0.00136 -0.00550
F3 -0.00108 0.00822 -0.00451
F4 -0.01659 0.01706 0.01365
F5 0.00042 -0.00086 -0.00049
F6 0.00021 0.00019 -0.00017
F7 -0.03019 -0.00154 -0.00018
F8 0.10562 -0.05371 -0.00919
F9 -0.00082 0.00041 0.00600
F10 -0.00179 -0.00071 -0.00544
F11 -0.00012 -0.00017 0.00040
F12 0.00053 0.00026 0.00026
F13 0.00178 0.00385 -0.00212
F14 0.00026 -0.00157 -0.00085
F15 0.00042 -0.00007 0.00031
F16 0.00021 -0.00045 0.00012
F17 0.00115 0.00047 0.00053
F18 -0.00049 0.00041 -0.00155
F19 -0.00009 0.00090 0.00027
F20 0.00007 0.00008 -0.00031
F21 0.00030 0.00074 -0.00110
F22 -0.00002 -0.00061 0.00044
F23 0.00003 -0.00054 -0.00001
F24 -0.00097 0.00210 0.00118
F25 0.00042 0.00020 -0.00003
F26 -0.00019 -0.00023 -0.00067
F27 0.00114 -0.00147 0.00005
F28 -0.00386 -0.00299 0.00175
Mg1 0.00019 0.00000 0.00044
Mg2 -0.00087 -0.00042 0.00006
Mg3 -0.01354 0.00323 0.00278
Mg4 0.00597 -0.00028 0.00158
Mg5 -0.00158 0.00039 0.00183
Mg6 0.00389 0.00061 -0.00251
Mg7 -0.01894 0.01719 0.00731
Mg8 -0.02399 0.01062 -0.00794
Mg9 -0.00021 0.00100 0.00060
Mg10 -0.00057 -0.00033 -0.00031
Sn1 -0.00171 -0.00068 0.00169
Sn2 -0.00011 0.00072 0.00016
Sn3 0.00143 -0.00048 -0.00200
Sn4 -0.00176 0.00077 -0.00238
Sn5 0.00044 0.00102 -0.00147
Sn6 0.00080 -0.00112 -0.00055
Sn7 -0.00298 0.00106 -0.00036
Sn8 0.00189 0.00022 0.00093

F8 moved by 0.00005 0.01500 -0.00001; energy -92550.536819
O1 -0.00018 0.00114 -0.00109
O2 -0.00163 0.00176 0.00187
O3 0.00109 -0.00093 0.00104
O4 0.00041 -0.00017 0.00067
F1 0.00196 -0.00209 -0.00500
F2 0.00022 -0.00416 0.00019
F3 -0.00730 0.01425 -0.01048
F4 -0.01950 0.01079 0.01276
F5 0.00049 -0.00017 -0.00111
F6 0.00038 0.00070 0.00144
F7 -0.00114 -0.00373 -0.00020
F8 0.05414 -0.11369 -0.03281
F9 -0.00139 -0.00223 0.00541
F10 0.00028 -0.00150 0.00051
F11 0.00003 0.00036 0.00068
F12 0.00073 -0.00002 0.00039
F13 -0.00097 0.01203 -0.00779
F14 0.00142 0.00488 0.00385
F15 0.00029 0.00042 0.00065
F16 0.00033 0.00003 0.00017
F17 0.00035 0.00024 0.00194
F18 -0.00064 0.00035 -0.00262
F19 -0.00006 0.00212 0.00048
F20 0.00008 0.00198 -0.00046
F21 0.00033 0.00022 -0.00065
F22 -0.00015 0.00002 0.00022
F23 0.00028 0.00115 -0.00057
F24 -0.00210 0.00439 0.00165
F25 0.00034 0.00027 0.00015
F26 -0.00035 -0.00048 -0.00070
F27 0.00567 0.01395 0.00490
F28 0.00124 0.00259 -0.00202
Mg1 -0.00006 -0.00203 0.00114
Mg2 0.00021 -0.00287 -0.00228
Mg3 -0.00261 0.02073 0.01448
Mg4 0.00150 0.00344 0.00550
Mg5 -0.00114 -0.00239 0.00522
Mg6 0.00087 -0.00070 -0.00499
Mg7 -0.01831 0.03621 0.01184
Mg8 -0.00888 0.02062 -0.00075
Mg9 -0.00022 0.00031 0.00070
Mg10 -0.00060 -0.00073 -0.00114
Sn1 -0.00171 -0.00032 0.00141
Sn2 0.00005 0.00154 -0.00070
Sn3 -0.00068 -0.00838 -0.00188
Sn4 -0.00325 -0.00930 0.00101
Sn5 0.00102 -0.00088 -0.00193
Sn6 0.00042 -0.00218 0.00067
Sn7 -0.00260 0.00288 0.00023
Sn8 0.00131 -0.00037 -0.00203

F8 moved by -0.00005 -0.01500 0.00001; energy -92550.536842
O1 -0.00152 -0.00143 0.00315
O2 -0.00115 -0.00203 0.00065
O3 0.00086 0.00110 -0.00059
O4 0.00100 0.00136 -0.00010
F1 -0.00206 0.00225 0.00480
F2 -0.00076 0.00463 -0.00112
F3 0.00722 -0.01327 0.00959
F4 0.01993 -0.01145 -0.01318
F5 0.00028 -0.00152 0.00029
F6 0.00027 -0.00004 -0.00159
F7 0.00150 0.00405 0.00054
F8 -0.05234 0.11036 0.03159
F9 0.00190 0.00239 -0.00593
F10 -0.00025 0.00294 0.00008
F11 -0.00038 -0.00083 0.00010
F12 0.00043 0.00060 0.00013
F13 0.00015 -0.01470 0.00872
F14 -0.00147 -0.00437 -0.00351
F15 0.00042 -0.00068 -0.00004
F16 0.00019 -0.00107 0.00013
F17 0.00060 0.00056 -0.00339
F18 0.00018 -0.00021 0.00117
F19 -0.00008 -0.00201 -0.00102
F20 -0.00006 -0.00279 0.00042
F21 0.00035 0.00109 -0.00101
F22 0.00025 -0.00150 0.00085
F23 0.00050 -0.00229 0.00068
F24 0.00239 -0.00288 -0.00011
F25 0.00043 0.00016 -0.00002
F26 -0.00023 0.00007 -0.00072
F27 -0.00564 -0.01342 -0.00364
F28 -0.00062 -0.00334 0.00289
Mg1 -0.00059 0.00340 -0.00069
Mg2 -0.00020 0.00284 0.00254
Mg3 0.00232 -0.02108 -0.01458
Mg4 -0.00169 -0.00354 -0.00406
Mg5 0.00182 0.00293 -0.00474
Mg6 -0.00045 0.00014 0.00551
Mg7 0.01524 -0.03434 -0.01074
Mg8 0.00816 -0.01987 -0.00018
Mg9 -0.00020 0.00180 0.00030
Mg10 -0.00054 0.00003 0.00045
Sn1 -0.00177 -0.00094 0.00159
Sn2 -0.00027 -0.00024 0.00122
Sn3 0.00183 0.00854 -0.00189
Sn4 0.00407 0.00970 -0.00454
Sn5 0.00023 0.00345 -0.00086
Sn6 0.00049 0.00049 -0.00234
Sn7 -0.00154 -0.00313 0.00144
Sn8 0.00076 -0.00188 0.00177

F8 moved by 0.00138 0.00004 0.01494; energy -92550.536744
O1 -0.00035 -0.00046 -0.00040
O2 -0.00128 -0.00037 0.00027
O3 -0.00017 0.00011 0.00487
O4 0.00012 0.00137 0.00332
F1 -0.00603 -0.00752 0.01041
F2 0.00609 0.00104 0.00550
F3 0.00361 -0.00845 -0.00148
F4 -0.01146 0.00999 -0.00066
F5 0.00009 -0.00160 0.00127
F6 0.00027 0.00120 0.00216
F7 0.00344 0.00070 -0.00832
F8 -0.00176 -0.02666 -0.12270
F9 -0.00497 0.00140 0.01104
F10 0.00492 0.00280 0.01040
F11 -0.00016 0.00015 0.00162
F12 0.00046 0.00021 0.00173
F13 -0.00020 -0.01178 0.00218
F14 0.00116 0.00605 0.00079
F15 0.00033 0.00023 0.00184
F16 0.00030 -0.00035 0.00161
F17 -0.00023 0.00216 0.00286
F18 0.00006 -0.00138 0.00088
F19 -0.00012 0.00127 0.00003
F20 -0.00001 -0.00048 0.00018
F21 0.00055 -0.00065 0.00146
F22 0.00014 -0.00114 0.00180
F23 0.00017 -0.00260 -0.00142
F24 -0.00055 0.00205 -0.00007
F25 0.00058 0.00068 0.00155
F26 0.00040 0.00004 0.00096
F27 0.00240 0.00765 0.00015
F28 -0.00018 -0.00286 -0.00128
Mg1 -0.00048 0.00126 -0.00111
Mg2 0.00021 -0.00244 -0.00228
Mg3 -0.00062 0.01387 0.05272
Mg4 -0.00025 0.00530 0.00361
Mg5 0.00009 0.00560 -0.00136
Mg6 -0.00039 -0.00479 -0.00260
Mg7 -0.00497 0.00924 0.02097
Mg8 0.00971 -0.00134 0.02242
Mg9 -0.00015 0.00060 -0.00244
Mg10 -0.00064 -0.00036 -0.00359
Sn1 -0.00177 -0.00058 -0.00237
Sn2 0.00029 0.00125 -0.00508
Sn3 -0.00084 -0.00179 0.00135
Sn4 0.00191 0.00260 0.00327
Sn5 0.00076 0.00027 -0.00200
Sn6 -0.00002 0.00064 -0.00200
Sn7 -0.00162 0.00218 -0.00623
Sn8 0.00113 -0.00427 -0.00585

F8 moved by -0.00138 -0.00004 -0.01494; energy -92550.536718
O1 -0.00134 0.00019 0.00241
O2 -0.00149 0.00008 0.00220
O3 0.00212 0.00006 -0.00441
O4 0.00129 -0.00017 -0.00274
F1 0.00611 0.00792 -0.01091
F2 -0.00682 -0.00063 -0.00659
F3 -0.00345 0.00910 0.00096
F4 0.01146 -0.01055 0.00066
F5 0.00068 -0.00007 -0.00209
F6 0.00039 -0.00056 -0.00231
F7 -0.00305 -0.00033 0.00867
F8 0.00118 0.02844 0.12813
F9 0.00533 -0.00113 -0.01134
F10 -0.00473 -0.00134 -0.00955
F11 -0.00018 -0.00063 -0.00086
F12 0.00070 0.00036 -0.00122
F13 -0.00069 0.00928 -0.00152
F14 -0.00120 -0.00553 -0.00035
F15 0.00038 -0.00050 -0.00123
F16 0.00023 -0.00069 -0.00131
F17 0.00121 -0.00141 -0.00433
F18 -0.00052 0.00155 -0.00230
F19 -0.00002 -0.00117 -0.00056
F20 0.00003 -0.00033 -0.00020
F21 0.00012 0.00198 -0.00313
F22 -0.00005 -0.00033 -0.00074
F23 0.00063 0.00149 0.00157
F24 0.00086 -0.00055 0.00158
F25 0.00019 -0.00024 -0.00142
F26 -0.00099 -0.00046 -0.00239
F27 -0.00246 -0.00736 0.00094
F28 0.00086 0.00211 0.00210
Mg1 -0.00018 0.00010 0.00153
Mg2 -0.00020 0.00244 0.00251
Mg3 0.00067 -0.01672 -0.05800
Mg4 0.00002 -0.00552 -0.00228
Mg5 0.00064 -0.00514 0.00176
Mg6 0.00082 0.00431 0.00307
Mg7 0.00372 -0.00954 -0.02151
Mg8 -0.01004 0.00173 -0.02336
Mg9 -0.00027 0.00151 0.00344
Mg10 -0.00051 -0.00033 0.00291
Sn1 -0.00171 -0.00071 0.00538
Sn2 -0.00051 0.00006 0.00562
Sn3 0.00202 0.00201 -0.00511
Sn4 -0.00114 -0.00227 -0.00674
Sn5 0.00049 0.00228 -0.00074
Sn6 0.00093 -0.00231 0.00038
Sn7 -0.00252 -0.00238 0.00785
Sn8 0.00094 0.00194 0.00556

F9 moved by 0.01500 0.00000 0.00003; energy -92550.537382
O1 -0.00069 -0.00124 0.00084
O2 -0.00141 -0.00149 0.00125
O3 0.00152 0.00391 -0.00578
O4 0.00812 0.00471 0.00530
F1 0.00021 0.00025 -0.00026
F2 -0.00055 0.00037 -0.00046
F3 -0.00044 0.00036 -0.00053
F4 0.00049 -0.00035 -0.00014
F5 0.00034 -0.00090 -0.00053
F6 0.00036 0.00033 0.00002
F7 0.00208 -0.00009 0.00521
F8 0.00129 -0.00197 -0.00529
F9 -0.03844 0.00660 -0.00120
F10 0.02374 -0.00002 0.00050
F11 -0.00019 -0.00072 0.00054
F12 -0.00006 0.00027 0.00120
F13 -0.00048 -0.00140 0.00043
F14 -0.00007 0.00019 0.00014
F15 0.00040 -0.00029 0.00035
F16 0.00023 -0.00069 0.00018
F17 0.00047 0.00050 -0.00095
F18 -0.00024 0.00006 -0.00080
F19 -0.00008 0.00002 -0.00028
F20 0.00001 -0.00046 -0.00003
F21 0.00030 0.00087 -0.00084
F22 0.00011 -0.00172 0.00056
F23 0.00047 -0.00064 0.00006
F24 0.00145 -0.00480 0.00285
F25 0.00101 0.00030 -0.00110
F26 0.00083 0.00016 0.00047
F27 0.00422 0.00592 -0.00196
F28 -0.00007 0.00172 0.00104
Mg1 -0.00030 0.00081 0.00026
Mg2 -0.00003 0.00002 0.00011
Mg3 -0.00021 0.00014 0.00138
Mg4 0.00003 0.00022 -0.00012
Mg5 0.00033 0.00021 0.00045
Mg6 0.00025 -0.00034 0.00025
Mg7 0.00765 0.00216 -0.00698
Mg8 -0.00584 -0.00055 -0.00156
Mg9 -0.00004 0.00163 0.00089
Mg10 -0.00071 0.00020 -0.00102
Sn1 -0.00083 -0.00155 0.00129
Sn2 -0.00124 -0.00092 0.00044
Sn3 -0.00181 -0.00043 -0.00239
Sn4 0.00111 0.00006 -0.00156
Sn5 0.00111 0.00270 -0.00165
Sn6 0.00013 0.00088 -0.00038
Sn7 0.00667 -0.00942 0.00454
Sn8 -0.01119 -0.00553 0.00524

F9 moved by -0.01500 0.00000 -0.00003; energy -92550.537372
O1 -0.00101 0.00100 0.00120
O2 -0.00136 0.00124 0.00123
O3 0.00046 -0.00377 0.00635
O4 -0.00679 -0.00364 -0.00455
F1 -0.00030 -0.00001 0.00002
F2 -0.00003 0.00007 -0.00052
F3 0.00061 0.00025 -0.00007
F4 -0.00047 -0.00023 -0.00004
F5 0.00044 -0.00077 -0.00029
F6 0.00030 0.00032 -0.00017
F7 -0.00166 0.00053 -0.00494
F8 -0.00088 0.00130 0.00519
F9 0.03939 -0.00613 0.00023
F10 -0.02377 0.00122 0.00021
F11 -0.00015 0.00026 0.00023
F12 0.00124 0.00029 -0.00071
F13 -0.00045 -0.00102 0.00025
F14 0.00005 0.00037 0.00028
F15 0.00032 0.00004 0.00026
F16 0.00030 -0.00035 0.00012
F17 0.00049 0.00028 -0.00052
F18 -0.00021 0.00010 -0.00063
F19 -0.00006 0.00008 -0.00026
F20 0.00001 -0.00036 0.00001
F21 0.00037 0.00044 -0.00081
F22 -0.00001 0.00027 0.00050
F23 0.00032 -0.00048 0.00007
F24 -0.00109 0.00631 -0.00133
F25 -0.00025 0.00014 0.00127
F26 -0.00145 -0.00058 -0.00194
F27 -0.00425 -0.00556 0.00303
F28 0.00077 -0.00249 -0.00020
Mg1 -0.00035 0.00056 0.00017
Mg2 0.00005 -0.00005 0.00012
Mg3 -0.00009 -0.00048 -0.00082
Mg4 -0.00026 -0.00041 0.00157
Mg5 0.00038 0.00029 -0.00001
Mg6 0.00016 -0.00018 0.00027
Mg7 -0.00879 -0.00314 0.00685
Mg8 0.00455 0.00146 0.00043
Mg9 -0.00039 0.00045 0.00009
Mg10 -0.00043 -0.00091 0.00036
Sn1 -0.00263 0.00028 0.00170
Sn2 0.00104 0.00227 0.00008
Sn3 0.00296 0.00061 -0.00138
Sn4 -0.00033 0.00031 -0.00194
Sn5 0.00014 -0.00019 -0.00110
Sn6 0.00078 -0.00260 -0.00128
Sn7 -0.01092 0.00937 -0.00288
Sn8 0.01326 0.00326 -0.00571

F9 moved by 0.00005 0.01500 -0.00001; energy -92550.537074
O1 -0.00294 0.00592 0.00338
O2 -0.00013 0.00477 0.00428
O3 0.00537 -0.00809 -0.00070
O4 -0.00408 -0.01257 0.00378
F1 -0.00009 -0.00034 -0.00085
F2 -0.00027 -0.00039 -0.00116
F3 0.00019 0.00051 -0.00282
F4 0.00006 -0.00072 -0.00030
F5 0.00044 -0.00059 -0.00097
F6 0.00032 0.00051 -0.00123
F7 -0.00122 -0.00214 -0.00168
F8 -0.00010 -0.00262 0.00129
F9 0.00601 -0.07925 0.06658
F10 0.00138 -0.00186 0.00108
F11 0.00067 0.00535 0.00278
F12 0.00255 0.00040 -0.00303
F13 0.00025 -0.00006 0.00208
F14 0.00001 0.00032 -0.00038
F15 0.00025 0.00070 -0.00023
F16 0.00033 0.00011 -0.00035
F17 0.00050 0.00044 -0.00169
F18 -0.00027 0.00012 -0.00150
F19 -0.00009 0.00043 -0.00082
F20 -0.00001 0.00011 -0.00057
F21 0.00036 -0.00137 -0.00048
F22 -0.00123 0.00232 0.00058
F23 0.00042 -0.00023 -0.00068
F24 -0.00923 0.01780 -0.00501
F25 -0.00047 -0.00022 0.00138
F26 -0.00538 -0.00015 -0.00660
F27 0.00673 0.00769 -0.00282
F28 0.00031 0.00427 0.00290
Mg1 -0.00034 -0.00006 0.00147
Mg2 0.00006 -0.00070 0.00152
Mg3 -0.00029 0.00074 0.00138
Mg4 0.00027 0.00053 0.00309
Mg5 0.00010 0.00002 0.00207
Mg6 0.00027 -0.00012 0.00151
Mg7 0.00186 0.01795 -0.02318
Mg8 -0.00115 0.00305 -0.00322
Mg9 -0.00037 -0.00018 0.00027
Mg10 -0.00033 -0.00397 0.00235
Sn1 -0.00123 0.00316 0.00057
Sn2 0.00030 0.00460 0.00260
Sn3 0.00314 -0.00785 -0.00235
Sn4 0.00053 -0.00383 -0.00465
Sn5 -0.00005 -0.00712 -0.00294
Sn6 0.00043 -0.00991 -0.00460
Sn7 -0.00842 0.05222 -0.02232
Sn8 0.00459 0.01032 -0.00978

F9 moved by -0.00005 -0.01500 0.00001; energy -92550.537064
O1 0.00125 -0.00619 -0.00138
O2 -0.00264 -0.00506 -0.00180
O3 -0.00342 0.00834 0.00105
O4 0.00546 0.01384 -0.00332
F1 0.00000 0.00057 0.00062
F2 -0.00032 0.00084 0.00020
F3 -0.00003 0.00008 0.00222
F4 -0.00005 0.00016 0.00014
F5 0.00034 -0.00109 0.00015
F6 0.00034 0.00014 0.00110
F7 0.00168 0.00255 0.00213
F8 0.00052 0.00201 -0.00127
F9 -0.00614 0.08084 -0.06813
F10 -0.00131 0.00338 -0.00048
F11 -0.00099 -0.00581 -0.00198
F12 -0.00142 0.00018 0.00360
F13 -0.00115 -0.00230 -0.00140
F14 -0.00003 0.00025 0.00080
F15 0.00046 -0.00097 0.00086
F16 0.00020 -0.00116 0.00067
F17 0.00046 0.00034 0.00024
F18 -0.00018 0.00003 0.00007
F19 -0.00005 -0.00032 0.00028
F20 0.00003 -0.00093 0.00055
F21 0.00032 0.00269 -0.00118
F22 0.00131 -0.00380 0.00049
F23 0.00037 -0.00090 0.00080
F24 0.00931 -0.01590 0.00628
F25 0.00124 0.00065 -0.00125
F26 0.00487 -0.00026 0.00525
F27 -0.00672 -0.00741 0.00388
F28 0.00030 -0.00510 -0.00212
Mg1 -0.00031 0.00143 -0.00105
Mg2 -0.00005 0.00066 -0.00129
Mg3 -0.00001 -0.00111 -0.00087
Mg4 -0.00050 -0.00068 -0.00167
Mg5 0.00062 0.00050 -0.00164
Mg6 0.00014 -0.00042 -0.00101
Mg7 -0.00265 -0.01852 0.02137
Mg8 -0.00013 -0.00230 0.00197
Mg9 -0.00005 0.00230 0.00071
Mg10 -0.00081 0.00329 -0.00308
Sn1 -0.00226 -0.00440 0.00246
Sn2 -0.00052 -0.00336 -0.00207
Sn3 -0.00192 0.00804 -0.00141
Sn4 0.00023 0.00415 0.00117
Sn5 0.00130 0.00966 0.00019
Sn6 0.00049 0.00826 0.00299
Sn7 0.00498 -0.05471 0.02655
Sn8 -0.00258 -0.01246 0.00963

F9 moved by 0.00138 0.00004 0.01494; energy -92550.536611
O1 0.00028 -0.00113 -0.00625
O2 -0.00058 -0.00213 -0.00592
O3 -0.00617 -0.00055 0.01165
O4 0.00798 0.00222 0.01105
F1 0.00000 -0.00024 0.00294
F2 -0.00016 0.00138 0.00229
F3 -0.00050 -0.00214 0.00433
F4 -0.00062 0.00212 0.00234
F5 0.00025 -0.00112 0.00177
F6 0.00028 0.00031 0.00226
F7 0.00646 -0.00013 0.01072
F8 -0.00582 0.00514 0.01113
F9 -0.00443 0.06712 -0.14072
F10 0.00231 -0.00061 -0.00955
F11 0.00000 -0.00219 -0.00051
F12 -0.00006 -0.00078 0.00211
F13 -0.00031 0.00042 -0.00294
F14 -0.00003 0.00151 0.00165
F15 0.00043 -0.00055 0.00172
F16 0.00024 -0.00069 0.00165
F17 0.00052 0.00018 0.00274
F18 -0.00008 -0.00038 0.00190
F19 0.00000 0.00002 0.00099
F20 0.00004 -0.00105 0.00127
F21 0.00001 0.00140 0.00068
F22 0.00014 -0.00087 0.00028
F23 0.00049 -0.00200 0.00150
F24 0.00672 -0.01315 0.00097
F25 0.00122 0.00152 0.00060
F26 0.00243 -0.00117 0.00252
F27 -0.00666 -0.00867 0.00005
F28 0.00009 0.00625 -0.00061
Mg1 -0.00039 0.00154 -0.00313
Mg2 0.00009 0.00024 -0.00323
Mg3 0.00015 -0.00332 -0.00712
Mg4 -0.00047 0.00170 -0.00685
Mg5 0.00083 0.00185 -0.00440
Mg6 0.00006 -0.00169 -0.00401
Mg7 -0.00495 -0.02010 0.05993
Mg8 -0.00223 -0.00796 0.00214
Mg9 -0.00017 0.00069 -0.00140
Mg10 -0.00075 0.00230 -0.00368
Sn1 -0.00057 -0.00599 -0.00334
Sn2 -0.00022 0.00202 -0.00557
Sn3 -0.00150 0.00804 0.00241
Sn4 0.00117 -0.00315 0.00383
Sn5 0.00050 0.00243 0.00459
Sn6 0.00040 0.00408 0.00488
Sn7 0.00378 -0.03063 0.03713
Sn8 -0.00021 -0.00206 0.01320

F9 moved by -0.00138 -0.00004 -0.01494; energy -92550.536599
O1 -0.00198 0.00084 0.00832
O2 -0.00221 0.00185 0.00846
O3 0.00793 0.00055 -0.01078
O4 -0.00627 -0.00105 -0.01016
F1 -0.00009 0.00049 -0.00321
F2 -0.00042 -0.00095 -0.00329
F3 0.00067 0.00279 -0.00499
F4 0.00065 -0.00273 -0.00252
F5 0.00052 -0.00055 -0.00261
F6 0.00037 0.00033 -0.00242
F7 -0.00621 0.00057 -0.01061
F8 0.00642 -0.00589 -0.01140
F9 0.00344 -0.06770 0.14396
F10 -0.00225 0.00209 0.01023
F11 -0.00034 0.00170 0.00126
F12 0.00123 0.00134 -0.00161
F13 -0.00060 -0.00283 0.00364
F14 0.00001 -0.00097 -0.00123
F15 0.00028 0.00028 -0.00112
F16 0.00028 -0.00035 -0.00136
F17 0.00044 0.00058 -0.00420
F18 -0.00037 0.00055 -0.00336
F19 -0.00015 0.00008 -0.00153
F20 -0.00002 0.00025 -0.00130
F21 0.00066 -0.00006 -0.00236
F22 -0.00004 -0.00061 0.00077
F23 0.00029 0.00089 -0.00138
F24 -0.00642 0.01473 0.00061
F25 -0.00044 -0.00108 -0.00050
F26 -0.00304 0.00074 -0.00397
F27 0.00661 0.00897 0.00113
F28 0.00057 -0.00706 0.00148
Mg1 -0.00026 -0.00018 0.00358
Mg2 -0.00007 -0.00025 0.00348
Mg3 -0.00045 0.00301 0.00773
Mg4 0.00024 -0.00192 0.00837
Mg5 -0.00012 -0.00138 0.00488
Mg6 0.00034 0.00120 0.00454
Mg7 0.00491 0.02259 -0.06681
Mg8 0.00096 0.00888 -0.00350
Mg9 -0.00025 0.00142 0.00243
Mg10 -0.00039 -0.00299 0.00302
Sn1 -0.00290 0.00467 0.00637
Sn2 0.00002 -0.00066 0.00611
Sn3 0.00269 -0.00787 -0.00622
Sn4 -0.00040 0.00353 -0.00736
Sn5 0.00075 0.00020 -0.00738
Sn6 0.00052 -0.00577 -0.00654
Sn7 -0.00731 0.02799 -0.03340
Sn8 0.00215 -0.00023 -0.01326

F10 moved by 0.01500 0.00000 0.00003; energy -92550.537371
O1 -0.00085 0.00096 0.00086
O2 -0.00126 0.00106 0.00092
O3 0.00679 -0.00295 0.00296
O4 0.00247 -0.00502 -0.00706
F1 -0.00026 -0.00004 -0.00005
F2 -0.00004 0.00009 -0.00057
F3 0.00052 0.00031 -0.00029
F4 -0.00050 -0.00029 -0.00021
F5 0.00045 -0.00081 -0.00031
F6 0.00030 0.00037 -0.00016
F7 0.00099 0.00161 -0.00434
F8 0.00204 -0.00008 0.00462
F9 0.02403 0.00149 -0.00015
F10 -0.03974 -0.00967 0.00007
F11 -0.00011 0.00056 0.00052
F12 0.00101 0.00052 -0.00041
F13 0.00130 0.00522 0.00281
F14 0.00006 0.00036 0.00021
F15 0.00033 0.00005 0.00034
F16 0.00030 -0.00042 0.00016
F17 0.00047 0.00041 -0.00075
F18 -0.00022 0.00007 -0.00070
F19 -0.00007 0.00011 -0.00028
F20 0.00000 -0.00036 -0.00001
F21 0.00068 0.00042 -0.00099
F22 0.00005 -0.00013 0.00076
F23 0.00033 -0.00049 0.00001
F24 0.00012 0.00081 0.00081
F25 -0.00039 0.00008 0.00157
F26 -0.00102 -0.00031 -0.00126
F27 -0.00037 -0.00182 0.00104
F28 0.00446 -0.00610 -0.00235
Mg1 -0.00035 0.00059 0.00021
Mg2 0.00003 -0.00014 0.00015
Mg3 -0.00006 -0.00049 -0.00061
Mg4 -0.00016 -0.00028 0.00158
Mg5 0.00037 0.00033 0.00014
Mg6 0.00020 -0.00024 0.00041
Mg7 -0.00515 0.00054 -0.00094
Mg8 0.00690 -0.00205 -0.00714
Mg9 -0.00048 0.00063 -0.00008
Mg10 -0.00040 -0.00096 0.00006
Sn1 -0.00287 0.00124 0.00196
Sn2 0.00061 0.00136 0.00026
Sn3 0.00123 0.00029 -0.00152
Sn4 -0.00214 0.00055 -0.00207
Sn5 0.00039 -0.00039 -0.00087
Sn6 0.00092 -0.00231 -0.00100
Sn7 -0.01264 0.00335 0.00565
Sn8 0.01174 0.01202 0.00606

F10 moved by -0.01500 0.00000 -0.00003; energy -92550.537368
O1 -0.00084 -0.00127 0.00117
O2 -0.00153 -0.00138 0.00158
O3 -0.00492 0.00330 -0.00238
O4 -0.00104 0.00627 0.00779
F1 0.00018 0.00028 -0.00019
F2 -0.00054 0.00036 -0.00041
F3 -0.00035 0.00031 -0.00033
F4 0.00052 -0.00028 0.00005
F5 0.00032 -0.00087 -0.00051
F6 0.00036 0.00027 0.00002
F7 -0.00063 -0.00118 0.00466
F8 -0.00157 -0.00060 -0.00477
F9 -0.02348 -0.00104 -0.00030
F10 0.04016 0.01089 0.00016
F11 -0.00024 -0.00107 0.00025
F12 0.00014 0.00005 0.00095
F13 -0.00217 -0.00764 -0.00215
F14 -0.00008 0.00019 0.00021
F15 0.00039 -0.00032 0.00027
F16 0.00023 -0.00062 0.00014
F17 0.00049 0.00036 -0.00070
F18 -0.00023 0.00009 -0.00074
F19 -0.00007 -0.00001 -0.00026
F20 0.00002 -0.00046 -0.00001
F21 -0.00002 0.00091 -0.00067
F22 0.00004 -0.00137 0.00030
F23 0.00046 -0.00063 0.00011
F24 0.00018 0.00071 0.00073
F25 0.00119 0.00036 -0.00148
F26 0.00046 -0.00011 -0.00014
F27 0.00033 0.00211 0.00008
F28 -0.00377 0.00525 0.00313
Mg1 -0.00030 0.00078 0.00022
Mg2 -0.00001 0.00012 0.00008
Mg3 -0.00025 0.00016 0.00117
Mg4 -0.00006 0.00010 -0.00013
Mg5 0.00034 0.00017 0.00031
Mg6 0.00021 -0.00028 0.00009
Mg7 0.00423 -0.00139 0.00046
Mg8 -0.00839 0.00308 0.00639
Mg9 0.00006 0.00149 0.00109
Mg10 -0.00075 0.00029 -0.00076
Sn1 -0.00061 -0.00256 0.00105
Sn2 -0.00082 -0.00006 0.00026
Sn3 -0.00005 -0.00010 -0.00226
Sn4 0.00289 -0.00017 -0.00143
Sn5 0.00086 0.00298 -0.00191
Sn6 0.00001 0.00068 -0.00062
Sn7 0.00850 -0.00361 -0.00421
Sn8 -0.00989 -0.01452 -0.00637

F10 moved by 0.00005 0.01500 -0.00001; energy -92550.536963
O1 -0.00254 0.00499 -0.00193
O2 0.00088 0.00686 -0.00114
O3 0.00626 -0.01441 -0.00152
O4 -0.00428 -0.00557 0.00161
F1 -0.00006 -0.00045 0.00070
F2 -0.00025 -0.00015 0.00029
F3 0.00003 -0.00017 0.00006
F4 -0.00007 0.00000 0.00261
F5 0.00054 -0.00056 0.00094
F6 0.00030 0.00046 0.00058
F7 0.00036 -0.00208 -0.00075
F8 0.00169 -0.00255 0.00198
F9 -0.00028 -0.00255 -0.00157
F10 -0.01073 -0.09524 -0.07803
F11 0.00110 0.00296 0.00043
F12 0.00129 -0.00077 -0.00108
F13 0.00945 0.01624 0.00649
F14 -0.00006 0.00062 0.00109
F15 0.00028 0.00056 0.00077
F16 0.00034 0.00022 0.00063
F17 0.00054 0.00024 0.00059
F18 -0.00025 -0.00002 0.00032
F19 -0.00003 0.00051 0.00036
F20 0.00002 -0.00005 0.00059
F21 0.00023 -0.00095 0.00040
F22 -0.00096 0.00590 -0.00183
F23 0.00039 -0.00055 0.00076
F24 -0.00056 0.00172 -0.00122
F25 -0.00209 0.00144 0.00599
F26 -0.00128 -0.00147 -0.00228
F27 0.00015 0.00403 -0.00160
F28 -0.00672 0.00752 0.00412
Mg1 -0.00042 0.00003 -0.00128
Mg2 0.00007 -0.00059 -0.00130
Mg3 -0.00048 0.00033 -0.00244
Mg4 0.00000 0.00083 -0.00065
Mg5 0.00033 0.00042 -0.00129
Mg6 0.00038 -0.00050 -0.00189
Mg7 -0.00009 0.00241 0.00201
Mg8 -0.00237 0.01677 0.01851
Mg9 -0.00111 -0.00232 -0.00158
Mg10 -0.00055 -0.00137 0.00007
Sn1 -0.00001 0.00230 -0.00101
Sn2 0.00034 0.00408 -0.00053
Sn3 0.00064 -0.00371 0.00123
Sn4 -0.00206 -0.00799 -0.00113
Sn5 0.00069 -0.00829 0.00288
Sn6 0.00137 -0.00968 0.00106
Sn7 -0.00558 0.01162 0.01173
Sn8 0.01514 0.06894 0.03726

F10 moved by -0.00005 -0.01500 0.00001; energy -92550.536954
O1 0.00086 -0.00527 0.00394
O2 -0.00366 -0.00716 0.00358
O3 -0.00432 0.01445 0.00190
O4 0.00572 0.00667 -0.00113
F1 -0.00003 0.00068 -0.00092
F2 -0.00034 0.00061 -0.00126
F3 0.00013 0.00077 -0.00066
F4 0.00009 -0.00055 -0.00277
F5 0.00024 -0.00112 -0.00174
F6 0.00036 0.00019 -0.00072
F7 0.00001 0.00246 0.00119
F8 -0.00118 0.00191 -0.00195
F9 0.00079 0.00268 0.00101
F10 0.00986 0.09425 0.07664
F11 -0.00146 -0.00344 0.00035
F12 -0.00013 0.00134 0.00161
F13 -0.01061 -0.01906 -0.00608
F14 0.00005 -0.00005 -0.00067
F15 0.00043 -0.00082 -0.00014
F16 0.00019 -0.00126 -0.00032
F17 0.00042 0.00054 -0.00204
F18 -0.00021 0.00016 -0.00174
F19 -0.00011 -0.00040 -0.00089
F20 0.00000 -0.00076 -0.00062
F21 0.00045 0.00225 -0.00206
F22 0.00107 -0.00739 0.00292
F23 0.00040 -0.00059 -0.00063
F24 0.00087 -0.00026 0.00275
F25 0.00283 -0.00099 -0.00580
F26 0.00069 0.00106 0.00085
F27 -0.00026 -0.00372 0.00268
F28 0.00746 -0.00828 -0.00335
Mg1 -0.00024 0.00134 0.00170
Mg2 -0.00005 0.00056 0.00152
Mg3 0.00018 -0.00070 0.00296
Mg4 -0.00023 -0.00099 0.00205
Mg5 0.00038 0.00009 0.00171
Mg6 0.00004 -0.00003 0.00239
Mg7 -0.00084 -0.00310 -0.00263
Mg8 0.00120 -0.01610 -0.02082
Mg9 0.00068 0.00441 0.00253
Mg10 -0.00060 0.00066 -0.00077
Sn1 -0.00347 -0.00349 0.00403
Sn2 -0.00055 -0.00278 0.00106
Sn3 0.00052 0.00396 -0.00499
Sn4 0.00287 0.00836 -0.00235
Sn5 0.00055 0.01082 -0.00560
Sn6 -0.00045 0.00801 -0.00269
Sn7 0.00140 -0.01200 -0.00993
Sn8 -0.01202 -0.06789 -0.03410

F10 moved by 0.00138 0.00004 0.01494; energy -92550.536603
O1 -0.00013 0.00225 -0.00595
O2 -0.00025 0.00126 -0.00602
O3 0.00631 0.00083 0.00966
O4 -0.00830 0.00592 0.01162
F1 0.00008 -0.00080 0.00261
F2 -0.00026 0.00080 0.00228
F3 -0.00057 -0.00197 0.00189
F4 -0.00047 0.00214 0.00450
F5 0.00031 -0.00087 0.00204
F6 0.00028 0.00055 0.00194
F7 -0.00542 -0.00505 0.01068
F8 0.00609 -0.00012 0.00973
F9 0.00259 0.00096 -0.01012
F10 -0.00407 -0.07744 -0.14186
F11 -0.00003 0.00024 0.00024
F12 0.00106 -0.00089 0.00048
F13 0.00657 0.01321 0.00109
F14 0.00002 0.00165 0.00159
F15 0.00031 0.00026 0.00166
F16 0.00034 0.00009 0.00166
F17 0.00061 0.00035 0.00253
F18 -0.00017 -0.00042 0.00178
F19 -0.00001 0.00058 0.00099
F20 0.00004 -0.00050 0.00119
F21 0.00018 -0.00033 0.00165
F22 0.00016 0.00153 -0.00024
F23 0.00046 -0.00180 0.00141
F24 0.00032 -0.00058 -0.00270
F25 -0.00016 0.00176 0.00351
F26 -0.00077 -0.00126 -0.00128
F27 -0.00037 -0.00596 -0.00077
F28 -0.00642 0.00871 0.00046
Mg1 -0.00038 0.00073 -0.00310
Mg2 0.00004 -0.00063 -0.00306
Mg3 -0.00040 -0.00210 -0.00711
Mg4 0.00006 0.00275 -0.00611
Mg5 0.00044 0.00172 -0.00374
Mg6 0.00048 -0.00184 -0.00434
Mg7 -0.00183 0.00777 0.00242
Mg8 -0.00470 0.01920 0.05965
Mg9 -0.00041 -0.00139 -0.00248
Mg10 -0.00076 -0.00009 -0.00215
Sn1 -0.00099 -0.00351 -0.00355
Sn2 0.00104 0.00451 -0.00506
Sn3 0.00135 0.00283 0.00372
Sn4 -0.00164 -0.00814 0.00245
Sn5 0.00052 -0.00373 0.00403
Sn6 0.00044 -0.00239 0.00521
Sn7 -0.00169 0.00201 0.01280
Sn8 0.01007 0.03724 0.04216

F10 moved by -0.00138 -0.00004 -0.01494; energy -92550.536574
O1 -0.00158 -0.00253 0.00803
O2 -0.00254 -0.00154 0.00857
O3 -0.00418 -0.00056 -0.00898
O4 0.00945 -0.00446 -0.01062
F1 -0.00017 0.00106 -0.00288
F2 -0.00033 -0.00036 -0.00328
F3 0.00075 0.00262 -0.00252
F4 0.00050 -0.00276 -0.00472
F5 0.00046 -0.00080 -0.00288
F6 0.00038 0.00009 -0.00210
F7 0.00596 0.00557 -0.01053
F8 -0.00577 -0.00056 -0.01002
F9 -0.00210 -0.00081 0.00967
F10 0.00283 0.07914 0.14651
F11 -0.00031 -0.00072 0.00052
F12 0.00010 0.00145 0.00001
F13 -0.00751 -0.01571 -0.00036
F14 -0.00004 -0.00112 -0.00117
F15 0.00040 -0.00053 -0.00106
F16 0.00019 -0.00113 -0.00137
F17 0.00035 0.00042 -0.00401
F18 -0.00028 0.00059 -0.00324
F19 -0.00013 -0.00048 -0.00153
F20 -0.00002 -0.00030 -0.00122
F21 0.00049 0.00165 -0.00331
F22 -0.00007 -0.00300 0.00129
F23 0.00033 0.00070 -0.00129
F24 -0.00001 0.00210 0.00425
F25 0.00097 -0.00131 -0.00342
F26 0.00018 0.00083 -0.00017
F27 0.00031 0.00628 0.00192
F28 0.00712 -0.00951 0.00043
Mg1 -0.00028 0.00063 0.00355
Mg2 -0.00003 0.00061 0.00332
Mg3 0.00010 0.00179 0.00774
Mg4 -0.00029 -0.00297 0.00762
Mg5 0.00027 -0.00124 0.00420
Mg6 -0.00008 0.00134 0.00488
Mg7 0.00092 -0.00863 -0.00313
Mg8 0.00423 -0.02152 -0.06723
Mg9 0.00000 0.00349 0.00351
Mg10 -0.00038 -0.00060 0.00149
Sn1 -0.00250 0.00217 0.00657
Sn2 -0.00124 -0.00317 0.00561
Sn3 -0.00018 -0.00266 -0.00753
Sn4 0.00242 0.00855 -0.00599
Sn5 0.00072 0.00630 -0.00682
Sn6 0.00049 0.00065 -0.00687
Sn7 -0.00254 -0.00222 -0.01096
Sn8 -0.00737 -0.03679 -0.04049

F11 moved by 0.01500 0.00000 0.00003; energy -92550.537318
O1 0.00694 -0.00538 0.00499
O2 -0.00114 -0.00489 -0.00626
O3 0.00092 0.00132 -0.00001
O4 0.00068 0.00245 0.00018
F1 -0.00006 0.00014 -0.00015
F2 -0.00029 0.00028 -0.00054
F3 0.00008 0.00030 -0.00021
F4 0.00000 -0.00022 -0.00022
F5 0.00094 -0.00082 -0.00045
F6 -0.00023 0.00032 -0.00035
F7 0.00026 0.00039 0.00022
F8 0.00017 -0.00013 -0.00002
F9 0.00023 0.00094 -0.00007
F10 0.00009 0.00203 0.00047
F11 -0.04666 -0.01241 -0.00270
F12 0.00396 -0.00403 -0.00128
F13 -0.00140 -0.00134 -0.00061
F14 -0.00004 0.00030 0.00016
F15 0.00251 0.00070 0.00678
F16 0.00198 0.00125 -0.00580
F17 0.00054 0.00051 -0.00074
F18 -0.00028 0.00014 -0.00087
F19 0.00022 -0.00007 -0.00042
F20 -0.00026 -0.00058 0.00004
F21 0.00041 0.00106 -0.00101
F22 0.02652 0.00082 0.00050
F23 0.00043 -0.00072 -0.00021
F24 0.00158 0.00029 0.00229
F25 0.00043 -0.00171 0.00026
F26 0.00089 0.00623 0.00142
F27 -0.00069 -0.00007 0.00138
F28 0.00074 -0.00028 -0.00010
Mg1 -0.00040 0.00041 0.00141
Mg2 0.00017 -0.00042 -0.00084
Mg3 -0.00011 -0.00031 0.00037
Mg4 -0.00018 -0.00011 0.00077
Mg5 0.00045 0.00038 0.00025
Mg6 0.00015 -0.00026 0.00050
Mg7 -0.00050 -0.00098 -0.00109
Mg8 -0.00057 -0.00029 -0.00010
Mg9 -0.00671 0.00265 -0.00150
Mg10 0.00914 -0.00529 -0.00866
Sn1 -0.00076 -0.00110 0.00258
Sn2 -0.00245 0.00056 -0.00010
Sn3 -0.00050 0.00219 -0.00127
Sn4 0.00138 0.00116 -0.00212
Sn5 0.01295 0.01609 0.00713
Sn6 -0.01097 0.00361 0.00534
Sn7 -0.00137 -0.00208 0.00030
Sn8 0.00078 -0.00298 0.00034

F11 moved by -0.01500 0.00000 -0.00003; energy -92550.537326
O1 -0.00854 0.00497 -0.00307
O2 -0.00165 0.00459 0.00863
O3 0.00102 -0.00113 0.00047
O4 0.00074 -0.00121 0.00039
F1 -0.00003 0.00010 -0.00010
F2 -0.00030 0.00016 -0.00045
F3 0.00009 0.00032 -0.00040
F4 0.00002 -0.00036 0.00004
F5 -0.00016 -0.00086 -0.00037
F6 0.00089 0.00032 0.00019
F7 0.00015 0.00004 0.00011
F8 0.00029 -0.00053 -0.00006
F9 0.00027 -0.00073 -0.00041
F10 -0.00004 -0.00054 0.00021
F11 0.04592 0.01234 0.00389
F12 -0.00282 0.00465 0.00184
F13 0.00046 -0.00106 0.00127
F14 0.00002 0.00025 0.00025
F15 -0.00182 -0.00095 -0.00608
F16 -0.00141 -0.00230 0.00614
F17 0.00041 0.00027 -0.00072
F18 -0.00017 0.00002 -0.00057
F19 -0.00036 0.00018 -0.00012
F20 0.00028 -0.00023 -0.00007
F21 0.00026 0.00026 -0.00066
F22 -0.02646 -0.00255 0.00051
F23 0.00036 -0.00040 0.00033
F24 -0.00124 0.00121 -0.00072
F25 0.00033 0.00212 -0.00013
F26 -0.00154 -0.00664 -0.00283
F27 0.00063 0.00034 -0.00024
F28 -0.00006 -0.00050 0.00093
Mg1 -0.00026 0.00096 -0.00097
Mg2 -0.00015 0.00040 0.00108
Mg3 -0.00019 -0.00003 0.00020
Mg4 -0.00004 -0.00008 0.00070
Mg5 0.00027 0.00011 0.00020
Mg6 0.00026 -0.00025 0.00003
Mg7 -0.00042 0.00016 0.00048
Mg8 -0.00071 0.00113 -0.00112
Mg9 0.00628 -0.00049 0.00237
Mg10 -0.01004 0.00451 0.00778
Sn1 -0.00271 -0.00019 0.00045
Sn2 0.00226 0.00074 0.00062
Sn3 0.00166 -0.00196 -0.00250
Sn4 -0.00061 -0.00077 -0.00136
Sn5 -0.01155 -0.01356 -0.01010
Sn6 0.01189 -0.00527 -0.00680
Sn7 -0.00277 0.00181 0.00133
Sn8 0.00130 0.00066 -0.00061

F11 moved by 0.00005 0.01500 -0.00001; energy -92550.537026
O1 0.00475 -0.01341 -0.00301
O2 -0.00598 -0.00590 0.00280
O3 0.00009 0.00527 -0.00216
O4 0.00224 0.00780 -0.00133
F1 -0.00001 0.00051 0.00038
F2 -0.00028 0.00072 0.00000
F3 0.00004 0.00050 0.00063
F4 0.00000 -0.00012 0.00045
F5 0.00040 -0.00154 -0.00033
F6 0.00021 0.00065 0.00259
F7 0.00031 0.00090 0.00065
F8 0.00016 0.00026 0.00036
F9 -0.00024 0.00568 -0.00217
F10 0.00084 0.00393 0.00073
F11 -0.01210 -0.08543 -0.07026
F12 -0.00501 0.00677 0.00278
F13 -0.00149 -0.00214 -0.00100
F14 0.00003 0.00022 0.00129
F15 0.00222 -0.00270 0.00300
F16 0.00054 -0.00346 -0.00079
F17 0.00044 0.00071 -0.00002
F18 -0.00029 0.00001 -0.00065
F19 -0.00002 -0.00038 0.00048
F20 -0.00002 -0.00108 0.00069
F21 0.00035 0.00410 -0.00205
F22 -0.00098 -0.00417 -0.00022
F23 0.00041 -0.00053 0.00090
F24 0.00401 0.00047 0.00552
F25 -0.00003 0.00234 -0.00125
F26 0.01049 0.02008 0.00533
F27 -0.00132 0.00004 0.00275
F28 0.00095 -0.00119 -0.00054
Mg1 -0.00021 0.00190 -0.00080
Mg2 -0.00035 0.00045 -0.00248
Mg3 -0.00009 -0.00080 -0.00090
Mg4 -0.00023 -0.00077 -0.00037
Mg5 0.00039 0.00041 -0.00073
Mg6 0.00040 -0.00060 -0.00162
Mg7 -0.00054 -0.00330 -0.00238
Mg8 -0.00066 -0.00068 -0.00035
Mg9 0.00084 0.00494 0.00327
Mg10 -0.00436 0.02002 0.01934
Sn1 -0.00188 -0.00650 0.00569
Sn2 -0.00306 -0.00791 0.00013
Sn3 0.00012 0.00311 -0.00435
Sn4 0.00069 0.00274 -0.00166
Sn5 0.01220 0.05516 0.02683
Sn6 -0.00452 0.01145 0.00929
Sn7 -0.00128 -0.00929 0.00248
Sn8 0.00179 -0.00924 0.00305

F11 moved by -0.00005 -0.01500 0.00001; energy -92550.537030
O1 -0.00643 0.01321 0.00514
O2 0.00320 0.00569 -0.00022
O3 0.00185 -0.00509 0.00262
O4 -0.00082 -0.00659 0.00194
F1 -0.00007 -0.00027 -0.00063
F2 -0.00031 -0.00028 -0.00098
F3 0.00013 0.00012 -0.00126
F4 0.00002 -0.00047 -0.00063
F5 0.00038 -0.00012 -0.00050
F6 0.00045 -0.00003 -0.00273
F7 0.00009 -0.00047 -0.00033
F8 0.00030 -0.00093 -0.00044
F9 0.00073 -0.00548 0.00167
F10 -0.00079 -0.00248 -0.00006
F11 0.01273 0.08557 0.07182
F12 0.00612 -0.00620 -0.00222
F13 0.00058 -0.00027 0.00169
F14 -0.00004 0.00033 -0.00087
F15 -0.00156 0.00240 -0.00250
F16 0.00004 0.00247 0.00098
F17 0.00052 0.00005 -0.00144
F18 -0.00017 0.00016 -0.00079
F19 -0.00012 0.00047 -0.00104
F20 0.00004 0.00027 -0.00074
F21 0.00033 -0.00278 0.00039
F22 0.00106 0.00276 0.00136
F23 0.00038 -0.00058 -0.00078
F24 -0.00376 0.00104 -0.00405
F25 0.00084 -0.00191 0.00140
F26 -0.01080 -0.01996 -0.00647
F27 0.00129 0.00025 -0.00165
F28 -0.00027 0.00041 0.00138
Mg1 -0.00044 -0.00057 0.00128
Mg2 0.00036 -0.00045 0.00275
Mg3 -0.00021 0.00047 0.00147
Mg4 0.00000 0.00058 0.00184
Mg5 0.00032 0.00007 0.00120
Mg6 0.00001 0.00011 0.00215
Mg7 -0.00039 0.00250 0.00182
Mg8 -0.00063 0.00155 -0.00087
Mg9 -0.00125 -0.00295 -0.00224
Mg10 0.00291 -0.02006 -0.01840
Sn1 -0.00162 0.00516 -0.00269
Sn2 0.00279 0.00921 0.00038
Sn3 0.00107 -0.00298 0.00057
Sn4 0.00009 -0.00235 -0.00184
Sn5 -0.01192 -0.05462 -0.03226
Sn6 0.00550 -0.01298 -0.01105
Sn7 -0.00287 0.00905 -0.00083
Sn8 0.00028 0.00697 -0.00334

F11 moved by 0.00138 0.00004 0.01494; energy -92550.536702
O1 0.00423 -0.00138 0.01035
O2 -0.00791 0.00218 0.01175
O3 0.00104 0.00104 -0.00585
O4 0.00201 0.00159 -0.00516
F1 0.00003 0.00014 0.00101
F2 -0.00024 0.00076 0.00064
F3 0.00001 0.00031 0.00179
F4 -0.00003 -0.00010 0.00188
F5 -0.00008 -0.00362 0.00176
F6 -0.00032 0.00282 0.00447
F7 0.00029 0.00054 0.00146
F8 0.00021 -0.00002 0.00121
F9 0.00040 0.00255 -0.00112
F10 0.00017 0.00089 0.00021
F11 -0.00653 -0.07237 -0.12923
F12 -0.00464 0.00755 -0.00100
F13 -0.00119 -0.00251 -0.00009
F14 0.00006 0.00024 0.00350
F15 0.00819 0.00130 0.01430
F16 -0.00724 -0.00684 0.01223
F17 0.00052 0.00183 0.00068
F18 -0.00035 -0.00105 0.00040
F19 0.00004 0.00048 0.00281
F20 0.00008 -0.00150 0.00287
F21 0.00029 0.00341 -0.00217
F22 0.00271 0.00003 -0.00927
F23 0.00038 -0.00044 0.00319
F24 0.00217 0.00156 0.00370
F25 -0.00019 -0.00442 -0.00205
F26 0.00626 0.01465 -0.00131
F27 -0.00031 0.00116 0.00189
F28 0.00092 -0.00184 0.00069
Mg1 -0.00011 0.00407 -0.00679
Mg2 -0.00019 -0.00218 -0.00794
Mg3 -0.00008 -0.00079 -0.00275
Mg4 -0.00009 -0.00025 -0.00219
Mg5 0.00033 0.00173 -0.00358
Mg6 0.00046 -0.00193 -0.00419
Mg7 -0.00058 -0.00271 -0.00316
Mg8 -0.00084 0.00088 -0.00235
Mg9 -0.00438 0.01097 0.00219
Mg10 -0.00583 0.01763 0.04403
Sn1 -0.00008 -0.00034 0.00796
Sn2 -0.00223 -0.00695 0.00291
Sn3 0.00072 -0.00115 -0.00754
Sn4 0.00178 0.00415 -0.00657
Sn5 0.01076 0.03574 0.04026
Sn6 -0.00007 -0.00052 0.01247
Sn7 -0.00208 -0.00163 0.00653
Sn8 0.00152 -0.00558 0.00522

F11 moved by -0.00138 -0.00004 -0.01494; energy -92550.536697
O1 -0.00616 0.00110 -0.00855
O2 0.00532 -0.00265 -0.00968
O3 0.00093 -0.00087 0.00626
O4 -0.00060 -0.00040 0.00570
F1 -0.00012 0.00010 -0.00125
F2 -0.00035 -0.00031 -0.00161
F3 0.00015 0.00030 -0.00239
F4 0.00005 -0.00048 -0.00204
F5 0.00085 0.00192 -0.00258
F6 0.00097 -0.00214 -0.00458
F7 0.00012 -0.00012 -0.00111
F8 0.00026 -0.00064 -0.00128
F9 0.00010 -0.00237 0.00066
F10 -0.00012 0.00056 0.00048
F11 0.00809 0.07199 0.12879
F12 0.00580 -0.00698 0.00146
F13 0.00029 0.00013 0.00081
F14 -0.00008 0.00032 -0.00307
F15 -0.00724 -0.00152 -0.01335
F16 0.00758 0.00570 -0.01170
F17 0.00044 -0.00103 -0.00214
F18 -0.00011 0.00120 -0.00183
F19 -0.00018 -0.00036 -0.00332
F20 -0.00006 0.00067 -0.00288
F21 0.00038 -0.00209 0.00049
F22 -0.00260 -0.00148 0.01032
F23 0.00041 -0.00069 -0.00306
F24 -0.00185 -0.00006 -0.00214
F25 0.00096 0.00484 0.00214
F26 -0.00686 -0.01503 -0.00019
F27 0.00024 -0.00089 -0.00074
F28 -0.00025 0.00108 0.00018
Mg1 -0.00054 -0.00267 0.00718
Mg2 0.00021 0.00212 0.00811
Mg3 -0.00022 0.00045 0.00331
Mg4 -0.00014 0.00008 0.00364
Mg5 0.00038 -0.00121 0.00402
Mg6 -0.00004 0.00139 0.00469
Mg7 -0.00035 0.00191 0.00254
Mg8 -0.00044 -0.00002 0.00109
Mg9 0.00392 -0.00879 -0.00104
Mg10 0.00373 -0.01544 -0.04049
Sn1 -0.00341 -0.00090 -0.00491
Sn2 0.00202 0.00825 -0.00234
Sn3 0.00045 0.00138 0.00376
Sn4 -0.00102 -0.00381 0.00305
Sn5 -0.01060 -0.03610 -0.04571
Sn6 0.00115 -0.00114 -0.01434
Sn7 -0.00207 0.00147 -0.00486
Sn8 0.00055 0.00328 -0.00549

F12 moved by 0.01500 0.00000 0.00003; energy -92550.536802
O1 -0.00150 -0.00023 0.00093
O2 -0.00090 0.00061 0.00153
O3 -0.00336 -0.00096 0.00560
O4 0.00245 0.00147 0.00443
F1 -0.00018 -0.00002 -0.00128
F2 -0.00024 0.00105 -0.00052
F3 0.00014 0.00017 -0.00047
F4 -0.00013 0.00003 -0.00011
F5 -0.00025 -0.00227 -0.00046
F6 0.00544 -0.00066 0.00992
F7 0.00013 0.00029 0.00003
F8 0.00028 -0.00019 -0.00016
F9 -0.00039 0.00208 -0.00083
F10 0.00046 0.00144 0.00078
F11 0.00324 -0.00586 -0.00519
F12 -0.11676 0.06396 -0.01536
F13 -0.00007 -0.00133 0.00045
F14 0.00051 0.00074 0.00149
F15 0.00428 0.00068 -0.00043
F16 -0.00091 -0.00591 0.00248
F17 0.00044 0.00169 -0.00132
F18 -0.00009 -0.00065 -0.00094
F19 -0.00070 -0.00007 0.00028
F20 0.00030 -0.00131 0.00036
F21 0.00380 0.00423 0.00003
F22 -0.00058 -0.00086 0.00028
F23 0.00034 -0.00102 -0.00001
F24 0.00006 0.00067 0.00084
F25 0.00044 -0.00233 0.00083
F26 0.03556 0.00430 -0.00121
F27 0.00003 0.00006 0.00073
F28 0.00016 -0.00050 0.00028
Mg1 0.00011 0.00291 -0.00120
Mg2 -0.00246 0.00022 -0.00056
Mg3 -0.00070 -0.00143 0.00108
Mg4 0.00030 0.00008 0.00144
Mg5 0.00008 0.00175 0.00097
Mg6 0.00205 -0.00206 -0.00229
Mg7 -0.00052 -0.00052 -0.00003
Mg8 -0.00061 0.00019 -0.00069
Mg9 0.00148 0.00379 0.00106
Mg10 0.04732 -0.03135 0.01255
Sn1 -0.00168 0.00117 0.00057
Sn2 0.01989 -0.02871 -0.01257
Sn3 0.00070 0.00039 -0.00226
Sn4 0.00035 0.00042 -0.00194
Sn5 0.00115 0.00422 0.00140
Sn6 0.00125 -0.00269 0.00042
Sn7 -0.00151 -0.00734 0.00199
Sn8 0.00079 -0.00030 -0.00296

F12 moved by -0.01500 0.00000 -0.00003; energy -92550.536800
O1 -0.00019 -0.00006 0.00110
O2 -0.00187 -0.00089 0.00097
O3 0.00536 0.00107 -0.00512
O4 -0.00103 -0.00028 -0.00385
F1 0.00009 0.00026 0.00103
F2 -0.00035 -0.00061 -0.00046
F3 0.00003 0.00045 -0.00015
F4 0.00015 -0.00061 -0.00007
F5 0.00103 0.00060 -0.00037
F6 -0.00479 0.00128 -0.00994
F7 0.00027 0.00014 0.00030
F8 0.00018 -0.00048 0.00009
F9 0.00089 -0.00188 0.00034
F10 -0.00041 0.00002 -0.00011
F11 -0.00356 0.00529 0.00590
F12 0.11480 -0.06192 0.01425
F13 -0.00084 -0.00107 0.00024
F14 -0.00053 -0.00018 -0.00107
F15 -0.00356 -0.00102 0.00109
F16 0.00140 0.00492 -0.00220
F17 0.00052 -0.00091 -0.00014
F18 -0.00037 0.00080 -0.00050
F19 0.00056 0.00018 -0.00082
F20 -0.00028 0.00050 -0.00038
F21 -0.00308 -0.00290 -0.00169
F22 0.00069 -0.00060 0.00081
F23 0.00045 -0.00010 0.00014
F24 0.00024 0.00084 0.00069
F25 0.00033 0.00278 -0.00071
F26 -0.03635 -0.00443 -0.00035
F27 -0.00008 0.00022 0.00040
F28 0.00052 -0.00027 0.00056
Mg1 -0.00076 -0.00155 0.00164
Mg2 0.00245 -0.00024 0.00078
Mg3 0.00040 0.00110 -0.00051
Mg4 -0.00053 -0.00026 0.00002
Mg5 0.00063 -0.00126 -0.00053
Mg6 -0.00163 0.00155 0.00282
Mg7 -0.00040 -0.00028 -0.00056
Mg8 -0.00067 0.00067 -0.00054
Mg9 -0.00194 -0.00172 -0.00005
Mg10 -0.04407 0.02734 -0.01199
Sn1 -0.00180 -0.00243 0.00244
Sn2 -0.02127 0.03177 0.01344
Sn3 0.00048 -0.00021 -0.00151
Sn4 0.00043 -0.00004 -0.00156
Sn5 0.00011 -0.00165 -0.00415
Sn6 -0.00037 0.00101 -0.00210
Sn7 -0.00258 0.00706 -0.00029
Sn8 0.00127 -0.00198 0.00268

F12 moved by 0.00005 0.01500 -0.00001; energy -92550.536928
O1 -0.00186 0.00091 0.00146
O2 -0.00060 0.00258 0.00265
O3 0.00144 0.01016 -0.01070
O4 -0.00165 0.00120 -0.00541
F1 0.00019 0.00060 0.00148
F2 -0.00035 -0.00075 0.00010
F3 0.00007 0.00081 -0.00024
F4 0.00011 -0.00097 -0.00018
F5 0.00142 0.00241 -0.00095
F6 -0.00231 -0.00314 -0.00540
F7 0.00024 0.00023 0.00009
F8 0.00025 -0.00064 -0.00012
F9 0.00024 0.00019 -0.00129
F10 0.00026 -0.00034 -0.00086
F11 -0.00447 0.00623 0.00802
F12 0.06364 -0.09985 0.00221
F13 -0.00006 -0.00191 0.00060
F14 -0.00031 -0.00066 -0.00078
F15 0.00278 0.00229 -0.00248
F16 -0.00132 0.01230 -0.00637
F17 0.00121 -0.00316 -0.00051
F18 -0.00050 0.00209 -0.00030
F19 0.00025 -0.00035 -0.00191
F20 -0.00019 0.00094 -0.00125
F21 -0.00402 0.00701 -0.00145
F22 0.00208 0.00445 0.00722
F23 0.00041 0.00051 -0.00004
F24 0.00000 0.00162 0.00029
F25 0.00131 0.00546 -0.00048
F26 -0.00521 -0.01156 -0.00151
F27 0.00017 0.00112 0.00013
F28 0.00033 -0.00105 0.00039
Mg1 -0.00063 -0.00365 0.00425
Mg2 0.00015 0.00176 0.00467
Mg3 0.00002 0.00193 -0.00094
Mg4 -0.00047 -0.00114 -0.00037
Mg5 0.00043 -0.00296 -0.00033
Mg6 -0.00051 0.00335 0.00235
Mg7 -0.00053 -0.00104 0.00038
Mg8 -0.00073 0.00162 -0.00008
Mg9 -0.00362 -0.01212 0.00005
Mg10 -0.01997 0.02489 -0.00682
Sn1 -0.00215 -0.01004 0.00469
Sn2 -0.02398 0.06275 0.01814
Sn3 0.00086 -0.00150 -0.00201
Sn4 0.00036 0.00091 -0.00177
Sn5 0.00027 -0.00513 -0.00581
Sn6 -0.00150 -0.00004 -0.00932
Sn7 -0.00392 0.00656 0.00533
Sn8 0.00235 -0.00487 0.00518

F12 moved by -0.00005 -0.01500 0.00001; energy -92550.536933
O1 0.00014 -0.00115 0.00056
O2 -0.00216 -0.00281 -0.00016
O3 0.00040 -0.00969 0.01097
O4 0.00305 -0.00006 0.00594
F1 -0.00027 -0.00037 -0.00172
F2 -0.00024 0.00118 -0.00108
F3 0.00010 -0.00019 -0.00038
F4 -0.00009 0.00038 0.00000
F5 -0.00066 -0.00409 0.00014
F6 0.00288 0.00385 0.00513
F7 0.00017 0.00019 0.00025
F8 0.00021 -0.00003 0.00004
F9 0.00027 -0.00005 0.00083
F10 -0.00022 0.00177 0.00152
F11 0.00421 -0.00673 -0.00731
F12 -0.06138 0.09757 -0.00289
F13 -0.00085 -0.00049 0.00009
F14 0.00028 0.00121 0.00118
F15 -0.00211 -0.00253 0.00314
F16 0.00193 -0.01357 0.00684
F17 -0.00024 0.00391 -0.00097
F18 0.00005 -0.00194 -0.00113
F19 -0.00039 0.00048 0.00138
F20 0.00021 -0.00174 0.00123
F21 0.00469 -0.00560 -0.00017
F22 -0.00205 -0.00606 -0.00629
F23 0.00038 -0.00162 0.00018
F24 0.00030 -0.00011 0.00124
F25 -0.00055 -0.00501 0.00059
F26 0.00452 0.01099 0.00011
F27 -0.00022 -0.00083 0.00100
F28 0.00034 0.00028 0.00046
Mg1 -0.00003 0.00500 -0.00387
Mg2 -0.00012 -0.00184 -0.00442
Mg3 -0.00032 -0.00224 0.00151
Mg4 0.00025 0.00097 0.00182
Mg5 0.00028 0.00345 0.00076
Mg6 0.00091 -0.00386 -0.00177
Mg7 -0.00040 0.00024 -0.00098
Mg8 -0.00055 -0.00075 -0.00115
Mg9 0.00326 0.01428 0.00093
Mg10 0.02077 -0.02650 0.00660
Sn1 -0.00131 0.00878 -0.00165
Sn2 0.02084 -0.05765 -0.01669
Sn3 0.00032 0.00167 -0.00176
Sn4 0.00041 -0.00055 -0.00173
Sn5 0.00097 0.00767 0.00310
Sn6 0.00246 -0.00176 0.00771
Sn7 -0.00021 -0.00664 -0.00374
Sn8 -0.00026 0.00260 -0.00542

F12 moved by 0.00138 0.00004 0.01494; energy -92550.537390
O1 -0.00287 0.00170 0.00237
O2 0.00031 0.00444 0.00443
O3 0.00618 -0.00999 -0.00358
O4 -0.00062 -0.00145 -0.00603
F1 0.00006 0.00058 0.00078
F2 -0.00025 0.00115 0.00071
F3 0.00003 0.00032 0.00088
F4 -0.00002 -0.00006 0.00205
F5 0.00031 -0.00145 -0.00027
F6 0.00923 -0.00210 0.01045
F7 0.00025 0.00016 0.00147
F8 0.00023 -0.00019 0.00142
F9 0.00113 -0.00300 0.00148
F10 -0.00060 -0.00053 0.00068
F11 -0.00143 0.00177 -0.00117
F12 -0.02474 0.00856 -0.03539
F13 0.00017 -0.00091 0.00249
F14 0.00016 0.00019 0.00340
F15 -0.00059 -0.00270 -0.00134
F16 0.00066 -0.00581 -0.00024
F17 -0.00042 0.00255 0.00072
F18 -0.00035 -0.00002 -0.00044
F19 -0.00033 -0.00094 0.00132
F20 0.00018 -0.00145 0.00107
F21 -0.00130 0.00509 -0.00300
F22 0.00056 0.00201 -0.00075
F23 0.00039 -0.00050 0.00144
F24 0.00007 0.00079 0.00114
F25 -0.00013 0.00080 -0.00155
F26 0.00298 -0.00260 -0.00569
F27 0.00018 0.00054 0.00121
F28 0.00034 -0.00037 0.00194
Mg1 -0.00020 0.00290 -0.00160
Mg2 -0.00058 0.00230 -0.00350
Mg3 -0.00013 -0.00129 -0.00306
Mg4 -0.00013 -0.00073 -0.00123
Mg5 0.00032 0.00043 -0.00133
Mg6 0.00063 -0.00146 -0.00629
Mg7 -0.00049 -0.00031 -0.00258
Mg8 -0.00065 0.00103 -0.00361
Mg9 0.00009 0.00259 0.00504
Mg10 0.01662 -0.01073 0.01711
Sn1 -0.00054 -0.00218 0.00679
Sn2 -0.00576 0.01193 0.02220
Sn3 0.00116 -0.00071 -0.00472
Sn4 0.00022 -0.00033 -0.00515
Sn5 0.00005 -0.00062 -0.00088
Sn6 0.00048 -0.00721 -0.00281
Sn7 -0.00044 0.00838 0.00180
Sn8 -0.00044 -0.00055 0.00181

F12 moved by -0.00138 -0.00004 -0.01494; energy -92550.537379
O1 0.00120 -0.00200 -0.00031
O2 -0.00314 -0.00482 -0.00196
O3 -0.00425 0.01030 0.00407
O4 0.00204 0.00268 0.00671
F1 -0.00014 -0.00034 -0.00105
F2 -0.00033 -0.00070 -0.00170
F3 0.00013 0.00030 -0.00151
F4 0.00005 -0.00051 -0.00223
F5 0.00046 -0.00024 -0.00057
F6 -0.00831 0.00267 -0.01036
F7 0.00015 0.00028 -0.00114
F8 0.00023 -0.00048 -0.00151
F9 -0.00064 0.00324 -0.00198
F10 0.00067 0.00202 0.00000
F11 0.00108 -0.00224 0.00200
F12 0.02548 -0.00761 0.03629
F13 -0.00111 -0.00150 -0.00184
F14 -0.00018 0.00037 -0.00297
F15 0.00130 0.00243 0.00191
F16 -0.00013 0.00476 0.00050
F17 0.00133 -0.00173 -0.00213
F18 -0.00011 0.00018 -0.00101
F19 0.00019 0.00103 -0.00186
F20 -0.00016 0.00062 -0.00111
F21 0.00202 -0.00381 0.00133
F22 -0.00046 -0.00352 0.00185
F23 0.00040 -0.00063 -0.00133
F24 0.00024 0.00071 0.00040
F25 0.00091 -0.00038 0.00169
F26 -0.00365 0.00215 0.00435
F27 -0.00024 -0.00027 -0.00008
F28 0.00034 -0.00041 -0.00111
Mg1 -0.00046 -0.00152 0.00206
Mg2 0.00059 -0.00230 0.00375
Mg3 -0.00017 0.00092 0.00365
Mg4 -0.00009 0.00055 0.00272
Mg5 0.00039 0.00007 0.00181
Mg6 -0.00022 0.00093 0.00678
Mg7 -0.00044 -0.00050 0.00200
Mg8 -0.00063 -0.00019 0.00240
Mg9 -0.00052 -0.00051 -0.00405
Mg10 -0.01758 0.00985 -0.01810
Sn1 -0.00294 0.00097 -0.00385
Sn2 0.00566 -0.01084 -0.02193
Sn3 0.00001 0.00092 0.00096
Sn4 0.00056 0.00072 0.00167
Sn5 0.00122 0.00320 -0.00194
Sn6 0.00042 0.00563 0.00110
Sn7 -0.00369 -0.00870 -0.00026
Sn8 0.00251 -0.00173 -0.00214

F13 moved by 0.01500 0.00000 0.00003; energy -92550.536858
O1 0.00346 0.00061 -0.01028
O2 -0.00254 -0.00353 -0.00271
O3 0.00213 -0.00035 0.00007
O4 -0.00001 0.00024 0.00050
F1 -0.00017 0.00102 -0.00032
F2 0.00018 0.00042 -0.00078
F3 0.00040 0.00163 -0.00004
F4 0.00189 0.00119 -0.00813
F5 0.00035 -0.00078 0.00009
F6 0.00042 0.00005 0.00026
F7 0.00133 0.00245 -0.00069
F8 -0.00199 -0.00096 0.00046
F9 0.00024 0.00080 -0.00010
F10 0.00171 0.01078 0.00721
F11 -0.00111 -0.00127 -0.00027
F12 0.00096 0.00069 0.00087
F13 -0.10716 -0.07717 -0.00890
F14 -0.00089 -0.00173 0.00087
F15 0.00029 -0.00027 0.00076
F16 0.00036 -0.00067 0.00062
F17 0.00001 -0.00006 -0.00144
F18 -0.00022 0.00049 -0.00041
F19 0.00009 -0.00073 0.00006
F20 -0.00001 -0.00029 0.00130
F21 0.00029 0.00097 -0.00087
F22 0.00164 -0.00472 0.00224
F23 0.00021 0.00013 0.00080
F24 0.00046 0.00259 0.00005
F25 0.00022 0.00021 0.00033
F26 -0.00093 0.00032 -0.00021
F27 0.00089 0.00357 -0.00066
F28 0.03525 -0.00551 -0.00024
Mg1 -0.00071 0.00057 -0.00114
Mg2 0.00051 0.00122 -0.00097
Mg3 0.00172 -0.00054 0.00174
Mg4 -0.00043 -0.00203 0.00106
Mg5 0.00056 -0.00109 -0.00085
Mg6 -0.00138 0.00152 0.00137
Mg7 -0.00087 -0.00367 -0.00032
Mg8 0.01463 0.01706 -0.00758
Mg9 -0.00013 0.00141 -0.00059
Mg10 -0.00062 -0.00002 -0.00079
Sn1 -0.00161 -0.00124 0.00145
Sn2 -0.00018 -0.00007 -0.00004
Sn3 0.00118 -0.00099 0.00324
Sn4 0.05218 0.05310 0.02772
Sn5 0.00222 -0.00063 0.00215
Sn6 -0.00464 0.00934 -0.00289
Sn7 -0.00070 0.00016 -0.00150
Sn8 0.00050 -0.00414 -0.00253

F13 moved by -0.01500 0.00000 -0.00003; energy -92550.536856
O1 -0.00523 -0.00097 0.01238
O2 -0.00026 0.00330 0.00517
O3 -0.00017 0.00050 0.00038
O4 0.00142 0.00096 0.00007
F1 0.00008 -0.00079 0.00008
F2 -0.00076 0.00002 -0.00020
F3 -0.00023 -0.00103 -0.00058
F4 -0.00194 -0.00175 0.00794
F5 0.00043 -0.00090 -0.00091
F6 0.00023 0.00060 -0.00040
F7 -0.00093 -0.00201 0.00101
F8 0.00251 0.00018 -0.00046
F9 0.00027 -0.00061 -0.00038
F10 -0.00174 -0.00929 -0.00655
F11 0.00076 0.00079 0.00104
F12 0.00020 -0.00011 -0.00035
F13 0.10948 0.07683 0.01205
F14 0.00087 0.00228 -0.00044
F15 0.00043 0.00001 -0.00015
F16 0.00016 -0.00037 -0.00032
F17 0.00094 0.00084 -0.00002
F18 -0.00024 -0.00034 -0.00103
F19 -0.00023 0.00084 -0.00060
F20 0.00003 -0.00052 -0.00133
F21 0.00039 0.00035 -0.00079
F22 -0.00153 0.00320 -0.00115
F23 0.00058 -0.00125 -0.00068
F24 -0.00015 -0.00110 0.00149
F25 0.00055 0.00022 -0.00020
F26 0.00035 -0.00073 -0.00120
F27 -0.00095 -0.00330 0.00179
F28 -0.03449 0.00488 0.00088
Mg1 0.00006 0.00080 0.00157
Mg2 -0.00049 -0.00125 0.00120
Mg3 -0.00203 0.00020 -0.00122
Mg4 0.00020 0.00186 0.00040
Mg5 0.00015 0.00160 0.00129
Mg6 0.00180 -0.00205 -0.00086
Mg7 -0.00009 0.00291 -0.00025
Mg8 -0.01498 -0.01459 0.00571
Mg9 -0.00029 0.00070 0.00158
Mg10 -0.00052 -0.00068 0.00009
Sn1 -0.00186 -0.00002 0.00156
Sn2 -0.00003 0.00137 0.00057
Sn3 0.00007 0.00125 -0.00703
Sn4 -0.05555 -0.05657 -0.03283
Sn5 -0.00101 0.00321 -0.00493
Sn6 0.00562 -0.01096 0.00113
Sn7 -0.00346 -0.00037 0.00320
Sn8 0.00156 0.00188 0.00226

F13 moved by 0.00005 0.01500 -0.00001; energy -92550.536758
O1 0.00087 0.00018 -0.00746
O2 -0.00116 0.00635 -0.00892
O3 -0.00075 0.00275 0.00194
O4 0.00084 0.00261 0.00118
F1 0.00024 0.00187 -0.00122
F2 -0.00026 0.00015 -0.00152
F3 0.00024 0.00335 -0.00048
F4 0.00323 -0.00217 -0.00730
F5 0.00045 -0.00053 0.00014
F6 0.00043 -0.00025 0.00003
F7 0.00155 0.00380 -0.00130
F8 -0.00483 0.01318 -0.01033
F9 0.00006 0.00121 0.00143
F10 0.00655 0.01862 0.01441
F11 -0.00031 -0.00117 -0.00093
F12 0.00045 -0.00043 0.00056
F13 -0.07762 -0.12030 0.00198
F14 -0.00147 -0.00337 0.00156
F15 0.00037 -0.00046 0.00040
F16 0.00028 -0.00054 0.00033
F17 0.00007 -0.00055 -0.00156
F18 -0.00039 0.00092 -0.00055
F19 0.00013 -0.00112 0.00034
F20 0.00002 -0.00020 0.00141
F21 0.00015 0.00145 -0.00101
F22 0.00052 -0.00085 -0.00033
F23 0.00003 0.00153 0.00231
F24 -0.00154 0.00471 -0.00074
F25 0.00045 0.00091 0.00056
F26 0.00027 -0.00086 -0.00040
F27 0.00342 0.00871 -0.00154
F28 0.00541 -0.01296 -0.00257
Mg1 -0.00048 0.00026 -0.00150
Mg2 0.00033 0.00194 -0.00086
Mg3 0.00114 0.00106 0.00673
Mg4 -0.00018 -0.00382 0.00206
Mg5 0.00014 -0.00244 -0.00074
Mg6 -0.00118 0.00281 0.00152
Mg7 0.00054 -0.01007 -0.00185
Mg8 0.01551 0.03304 -0.01228
Mg9 -0.00028 0.00051 0.00061
Mg10 -0.00072 0.00090 -0.00026
Sn1 -0.00155 -0.00289 0.00087
Sn2 0.00004 0.00130 -0.00036
Sn3 0.00195 -0.00515 0.00299
Sn4 0.04852 0.06100 0.02537
Sn5 -0.00096 -0.00255 0.00332
Sn6 -0.00059 0.00750 0.00238
Sn7 -0.00030 -0.00173 -0.00450
Sn8 0.00036 -0.00821 -0.00392

F13 moved by -0.00005 -0.01500 0.00001; energy -92550.536800
O1 -0.00257 -0.00045 0.00947
O2 -0.00156 -0.00690 0.01159
O3 0.00271 -0.00261 -0.00147
O4 0.00055 -0.00145 -0.00060
F1 -0.00033 -0.00163 0.00096
F2 -0.00033 0.00028 0.00053
F3 -0.00007 -0.00271 -0.00015
F4 -0.00323 0.00152 0.00718
F5 0.00033 -0.00115 -0.00097
F6 0.00023 0.00089 -0.00018
F7 -0.00113 -0.00336 0.00161
F8 0.00518 -0.01358 0.00996
F9 0.00044 -0.00104 -0.00187
F10 -0.00627 -0.01671 -0.01341
F11 -0.00003 0.00071 0.00170
F12 0.00071 0.00099 -0.00006
F13 0.07716 0.11657 0.00100
F14 0.00147 0.00392 -0.00115
F15 0.00035 0.00020 0.00021
F16 0.00024 -0.00050 -0.00004
F17 0.00089 0.00132 0.00010
F18 -0.00007 -0.00076 -0.00089
F19 -0.00027 0.00123 -0.00088
F20 0.00000 -0.00060 -0.00144
F21 0.00052 -0.00013 -0.00066
F22 -0.00044 -0.00057 0.00136
F23 0.00076 -0.00265 -0.00220
F24 0.00185 -0.00319 0.00227
F25 0.00032 -0.00047 -0.00044
F26 -0.00085 0.00043 -0.00104
F27 -0.00349 -0.00844 0.00269
F28 -0.00474 0.01217 0.00348
Mg1 -0.00017 0.00109 0.00195
Mg2 -0.00032 -0.00197 0.00109
Mg3 -0.00145 -0.00135 -0.00613
Mg4 -0.00004 0.00363 -0.00057
Mg5 0.00058 0.00292 0.00121
Mg6 0.00160 -0.00332 -0.00101
Mg7 -0.00144 0.00922 0.00125
Mg8 -0.01435 -0.02931 0.00963
Mg9 -0.00014 0.00158 0.00040
Mg10 -0.00042 -0.00160 -0.00041
Sn1 -0.00193 0.00162 0.00214
Sn2 -0.00025 0.00003 0.00090
Sn3 -0.00067 0.00521 -0.00678
Sn4 -0.05102 -0.06229 -0.02994
Sn5 0.00225 0.00505 -0.00608
Sn6 0.00154 -0.00929 -0.00395
Sn7 -0.00381 0.00156 0.00608
Sn8 0.00170 0.00589 0.00355

F13 moved by 0.00138 0.00004 0.01494; energy -92550.537280
O1 0.00071 -0.00336 -0.01454
O2 -0.00071 -0.00871 -0.00467
O3 -0.00183 0.00398 0.00281
O4 0.00176 0.00371 0.00141
F1 -0.00003 -0.00049 0.00115
F2 -0.00052 -0.00029 0.00072
F3 0.00034 0.00019 0.00042
F4 -0.00489 -0.00362 0.01014
F5 0.00027 -0.00091 0.00121
F6 0.00028 0.00042 0.00201
F7 -0.00012 -0.00046 -0.00075
F8 0.00243 -0.00852 0.00164
F9 0.00034 0.00190 -0.00355
F10 0.00268 0.00797 0.00145
F11 -0.00120 -0.00169 -0.00005
F12 0.00072 0.00058 0.00249
F13 -0.02079 -0.00806 -0.05052
F14 -0.00019 0.00102 0.00049
F15 0.00031 -0.00011 0.00192
F16 0.00038 -0.00060 0.00172
F17 0.00076 0.00027 0.00209
F18 -0.00020 0.00004 0.00065
F19 0.00002 0.00057 0.00114
F20 0.00003 -0.00022 0.00139
F21 0.00041 0.00061 0.00014
F22 0.00195 -0.00616 0.00341
F23 0.00021 -0.00038 0.00128
F24 -0.00042 0.00238 -0.00183
F25 0.00059 0.00049 0.00073
F26 -0.00003 0.00046 0.00160
F27 0.00109 0.00299 -0.00215
F28 0.00238 -0.00179 -0.00417
Mg1 -0.00042 0.00037 -0.00262
Mg2 -0.00009 -0.00032 -0.00332
Mg3 -0.00158 0.00145 -0.00454
Mg4 -0.00002 0.00056 -0.00088
Mg5 0.00036 0.00019 -0.00218
Mg6 0.00115 -0.00073 -0.00440
Mg7 -0.00145 -0.00033 0.00339
Mg8 -0.00950 -0.01228 0.01665
Mg9 -0.00001 0.00138 -0.00241
Mg10 -0.00079 0.00057 -0.00331
Sn1 -0.00184 -0.00164 -0.00027
Sn2 0.00008 -0.00020 -0.00341
Sn3 0.00065 -0.00048 0.00852
Sn4 0.02981 0.02755 0.03223
Sn5 0.00180 0.00147 0.00186
Sn6 -0.00353 0.00950 0.00138
Sn7 -0.00216 -0.00578 0.00224
Sn8 0.00078 -0.00347 0.00129

F13 moved by -0.00138 -0.00004 -0.01494; energy -92550.537275
O1 -0.00240 0.00306 0.01649
O2 -0.00205 0.00834 0.00707
O3 0.00373 -0.00374 -0.00233
O4 -0.00032 -0.00248 -0.00083
F1 -0.00005 0.00073 -0.00139
F2 -0.00006 0.00074 -0.00169
F3 -0.00017 0.00044 -0.00102
F4 0.00509 0.00315 -0.01054
F5 0.00050 -0.00077 -0.00201
F6 0.00038 0.00023 -0.00214
F7 0.00052 0.00087 0.00110
F8 -0.00198 0.00796 -0.00169
F9 0.00016 -0.00169 0.00302
F10 -0.00261 -0.00645 -0.00085
F11 0.00084 0.00119 0.00080
F12 0.00044 0.00000 -0.00194
F13 0.02012 0.00573 0.05055
F14 0.00015 -0.00050 -0.00005
F15 0.00041 -0.00015 -0.00129
F16 0.00015 -0.00045 -0.00140
F17 0.00020 0.00050 -0.00354
F18 -0.00026 0.00011 -0.00207
F19 -0.00016 -0.00047 -0.00166
F20 -0.00001 -0.00059 -0.00140
F21 0.00026 0.00072 -0.00180
F22 -0.00182 0.00454 -0.00227
F23 0.00058 -0.00073 -0.00113
F24 0.00070 -0.00086 0.00333
F25 0.00018 -0.00006 -0.00061
F26 -0.00055 -0.00086 -0.00300
F27 -0.00113 -0.00268 0.00326
F28 -0.00176 0.00101 0.00503
Mg1 -0.00024 0.00100 0.00301
Mg2 0.00011 0.00030 0.00352
Mg3 0.00129 -0.00181 0.00509
Mg4 -0.00021 -0.00076 0.00231
Mg5 0.00035 0.00030 0.00260
Mg6 -0.00075 0.00023 0.00490
Mg7 0.00052 -0.00046 -0.00397
Mg8 0.00841 0.01340 -0.01764
Mg9 -0.00040 0.00075 0.00337
Mg10 -0.00036 -0.00126 0.00260
Sn1 -0.00164 0.00035 0.00328
Sn2 -0.00028 0.00149 0.00391
Sn3 0.00057 0.00063 -0.01219
Sn4 -0.02960 -0.02772 -0.03532
Sn5 -0.00057 0.00109 -0.00457
Sn6 0.00446 -0.01101 -0.00288
Sn7 -0.00203 0.00550 -0.00050
Sn8 0.00129 0.00119 -0.00151

F14 moved by 0.01500 0.00000 0.00003; energy -92550.536939
O1 -0.00047 -0.00024 0.00102
O2 -0.00146 0.00006 0.00109
O3 0.00147 0.00021 -0.00055
O4 0.00056 0.00064 0.00012
F1 0.00048 0.00153 -0.00027
F2 0.00059 -0.01604 0.00325
F3 -0.00021 0.00015 -0.00055
F4 0.02057 0.00117 0.00159
F5 0.00047 -0.00074 -0.00037
F6 -0.00123 0.00163 0.01569
F7 0.00057 0.00032 -0.00016
F8 -0.00005 0.00112 0.00116
F9 0.00019 0.00011 -0.00025
F10 0.00009 0.00068 0.00036
F11 -0.00021 -0.00020 0.00046
F12 0.00110 -0.00001 0.00039
F13 -0.00135 -0.00267 0.00027
F14 -0.09694 -0.00133 -0.00556
F15 -0.00033 -0.00026 -0.00039
F16 0.00051 -0.00012 0.00032
F17 0.01960 0.00860 -0.01795
F18 -0.00030 -0.00056 -0.00052
F19 0.00923 0.00029 0.00063
F20 -0.00267 -0.00068 -0.00022
F21 0.00034 0.00048 -0.00049
F22 0.00007 -0.00073 0.00051
F23 0.00065 -0.00048 0.00009
F24 -0.00006 0.00115 0.00055
F25 0.00039 0.00033 0.00004
F26 -0.00072 -0.00064 -0.00051
F27 -0.00004 0.00011 0.00063
F28 0.00044 0.00047 -0.00028
Mg1 -0.00069 -0.00026 -0.00014
Mg2 0.01569 -0.00147 -0.00518
Mg3 0.01809 0.01104 -0.00204
Mg4 -0.00170 0.00148 0.00141
Mg5 0.00075 0.00029 0.00027
Mg6 0.01980 -0.00418 0.00952
Mg7 0.00008 -0.00085 -0.00027
Mg8 -0.00223 0.00033 -0.00164
Mg9 -0.00044 0.00105 0.00049
Mg10 -0.00035 -0.00107 -0.00214
Sn1 -0.00176 -0.00076 0.00132
Sn2 -0.00029 0.00071 0.00227
Sn3 0.00001 -0.00025 -0.00188
Sn4 0.00183 0.00042 -0.00122
Sn5 0.00054 0.00113 -0.00121
Sn6 0.00041 -0.00077 -0.00065
Sn7 -0.00215 0.00018 0.00095
Sn8 0.00108 -0.00132 0.00003

F14 moved by -0.01500 0.00000 -0.00003; energy -92550.536927
O1 -0.00120 -0.00003 0.00094
O2 -0.00133 -0.00034 0.00141
O3 0.00049 -0.00004 0.00099
O4 0.00086 0.00057 0.00045
F1 -0.00057 -0.00128 0.00002
F2 -0.00097 0.01646 -0.00424
F3 0.00038 0.00047 -0.00007
F4 -0.02041 -0.00148 -0.00161
F5 0.00030 -0.00094 -0.00045
F6 0.00208 -0.00096 -0.01572
F7 -0.00015 0.00013 0.00050
F8 0.00047 -0.00179 -0.00125
F9 0.00031 0.00007 -0.00023
F10 -0.00004 0.00079 0.00032
F11 -0.00014 -0.00028 0.00031
F12 0.00006 0.00058 0.00013
F13 0.00042 0.00025 0.00044
F14 0.09933 -0.00027 0.00895
F15 0.00103 0.00000 0.00100
F16 0.00002 -0.00092 -0.00003
F17 -0.01844 -0.00759 0.01602
F18 -0.00015 0.00071 -0.00092
F19 -0.00940 -0.00030 -0.00127
F20 0.00269 -0.00003 0.00022
F21 0.00034 0.00083 -0.00117
F22 0.00003 -0.00075 0.00055
F23 0.00014 -0.00065 0.00004
F24 0.00037 0.00036 0.00098
F25 0.00038 0.00011 0.00008
F26 0.00014 0.00022 -0.00091
F27 -0.00001 0.00018 0.00051
F28 0.00025 -0.00125 0.00117
Mg1 -0.00001 0.00168 0.00059
Mg2 -0.01538 0.00101 0.00476
Mg3 -0.01797 -0.01028 0.00257
Mg4 0.00145 -0.00166 0.00007
Mg5 -0.00002 0.00020 0.00018
Mg6 -0.02314 0.00461 -0.01089
Mg7 -0.00102 0.00004 -0.00032
Mg8 0.00096 0.00049 0.00032
Mg9 0.00002 0.00106 0.00052
Mg10 -0.00080 0.00036 0.00144
Sn1 -0.00172 -0.00052 0.00169
Sn2 0.00007 0.00060 -0.00171
Sn3 0.00117 0.00042 -0.00191
Sn4 -0.00109 0.00005 -0.00230
Sn5 0.00071 0.00141 -0.00155
Sn6 0.00050 -0.00090 -0.00099
Sn7 -0.00199 -0.00040 0.00070
Sn8 0.00099 -0.00097 -0.00030

F14 moved by 0.00005 0.01500 -0.00001; energy -92550.536810
O1 0.00157 0.00027 -0.00492
O2 -0.00179 0.00005 -0.00049
O3 0.00147 0.00046 -0.00091
O4 0.00061 0.00088 -0.00010
F1 0.00059 0.00445 -0.00118
F2 -0.01698 0.03476 -0.01110
F3 0.00049 0.00376 -0.00027
F4 0.00283 -0.00270 0.00192
F5 -0.00005 0.00081 -0.00004
F6 0.00215 -0.00775 0.00450
F7 0.00020 0.00197 0.00225
F8 0.00210 0.00432 0.00563
F9 0.00016 0.00013 0.00102
F10 0.00011 0.00106 0.00172
F11 -0.00015 -0.00029 0.00035
F12 0.00105 -0.00066 0.00013
F13 -0.00247 -0.00484 0.00130
F14 -0.00209 -0.11558 0.00555
F15 0.00028 -0.00038 0.00204
F16 0.00051 -0.00032 0.00119
F17 0.00867 -0.00406 -0.00937
F18 0.00039 0.00461 -0.00149
F19 0.00017 -0.00080 0.00180
F20 0.00042 0.01581 0.00556
F21 0.00011 0.00174 -0.00244
F22 0.00017 -0.00063 0.00036
F23 0.00029 0.00243 -0.00003
F24 -0.00056 0.00287 0.00059
F25 0.00057 0.00083 0.00020
F26 -0.00074 -0.00124 -0.00092
F27 0.00085 0.00262 0.00070
F28 0.00135 -0.00379 0.00264
Mg1 -0.00294 -0.00436 -0.00196
Mg2 -0.00200 0.01930 0.00526
Mg3 0.01119 0.03816 -0.00133
Mg4 0.00171 -0.00977 -0.00069
Mg5 0.00146 -0.00818 0.00112
Mg6 -0.00643 0.02180 -0.00015
Mg7 -0.00001 -0.00498 -0.00339
Mg8 -0.00161 0.00185 -0.00628
Mg9 -0.00007 -0.00008 -0.00041
Mg10 -0.00093 0.00091 -0.00138
Sn1 -0.00181 -0.00244 0.00252
Sn2 -0.00022 0.00152 0.00305
Sn3 0.00089 -0.00355 -0.00053
Sn4 -0.00090 0.01011 -0.00128
Sn5 0.00094 -0.00052 -0.00039
Sn6 -0.00043 0.00096 -0.00017
Sn7 -0.00225 0.00088 0.00031
Sn8 0.00113 -0.00238 -0.00049

F14 moved by -0.00005 -0.01500 0.00001; energy -92550.536821
O1 -0.00326 -0.00055 0.00695
O2 -0.00099 -0.00033 0.00299
O3 0.00047 -0.00029 0.00138
O4 0.00081 0.00032 0.00068
F1 -0.00067 -0.00420 0.00092
F2 0.01581 -0.03328 0.00970
F3 -0.00033 -0.00314 -0.00033
F4 -0.00280 0.00203 -0.00212
F5 0.00084 -0.00248 -0.00080
F6 -0.00140 0.00847 -0.00430
F7 0.00020 -0.00155 -0.00190
F8 -0.00160 -0.00494 -0.00564
F9 0.00034 0.00005 -0.00149
F10 -0.00005 0.00040 -0.00104
F11 -0.00020 -0.00018 0.00043
F12 0.00012 0.00122 0.00040
F13 0.00156 0.00244 -0.00062
F14 -0.00021 0.11212 -0.00390
F15 0.00043 0.00014 -0.00142
F16 0.00002 -0.00070 -0.00089
F17 -0.00777 0.00470 0.00796
F18 -0.00085 -0.00445 0.00004
F19 -0.00030 0.00095 -0.00236
F20 -0.00040 -0.01709 -0.00582
F21 0.00056 -0.00043 0.00076
F22 -0.00007 -0.00085 0.00070
F23 0.00049 -0.00354 0.00016
F24 0.00086 -0.00135 0.00095
F25 0.00021 -0.00039 -0.00008
F26 0.00015 0.00081 -0.00049
F27 -0.00090 -0.00232 0.00043
F28 -0.00069 0.00303 -0.00180
Mg1 0.00234 0.00569 0.00243
Mg2 0.00251 -0.01974 -0.00582
Mg3 -0.00918 -0.03456 0.00168
Mg4 -0.00191 0.00955 0.00213
Mg5 -0.00078 0.00869 -0.00067
Mg6 0.00676 -0.02240 0.00067
Mg7 -0.00091 0.00416 0.00277
Mg8 0.00031 -0.00095 0.00505
Mg9 -0.00036 0.00217 0.00142
Mg10 -0.00021 -0.00164 0.00064
Sn1 -0.00167 0.00118 0.00050
Sn2 0.00001 -0.00019 -0.00253
Sn3 0.00029 0.00371 -0.00326
Sn4 0.00168 -0.00973 -0.00216
Sn5 0.00031 0.00307 -0.00238
Sn6 0.00135 -0.00265 -0.00148
Sn7 -0.00189 -0.00110 0.00133
Sn8 0.00094 0.00009 0.00020

F14 moved by 0.00138 0.00004 0.01494; energy -92550.536863
O1 -0.00576 -0.00118 0.01388
O2 -0.00072 -0.00048 0.00510
O3 -0.00029 -0.00037 0.00453
O4 0.00049 0.00091 0.00281
F1 0.00002 -0.00057 -0.00173
F2 0.00370 -0.01277 -0.00569
F3 0.00001 0.00036 -0.00281
F4 0.00442 0.00164 -0.00518
F5 0.00015 0.00034 -0.00035
F6 0.01334 0.00417 0.04181
F7 0.00034 0.00082 -0.00144
F8 0.00128 0.00349 0.00053
F9 0.00017 -0.00049 0.00120
F10 0.00003 0.00160 0.00172
F11 -0.00022 0.00084 0.00369
F12 0.00189 -0.00072 0.00334
F13 0.00010 0.00000 0.00053
F14 -0.01582 0.00532 -0.10614
F15 -0.00098 0.00259 0.00401
F16 0.00118 0.00184 0.00215
F17 -0.01476 -0.00742 0.00654
F18 0.00011 0.00063 -0.00098
F19 0.00076 0.00292 -0.00254
F20 -0.00030 0.00759 -0.00130
F21 0.00063 -0.00184 0.00110
F22 -0.00017 -0.00168 0.00377
F23 0.00045 -0.00048 -0.00267
F24 0.00097 -0.00169 0.00207
F25 0.00059 0.00050 0.00130
F26 -0.00071 -0.00064 0.00232
F27 -0.00072 -0.00168 0.00125
F28 -0.00001 -0.00064 0.00175
Mg1 -0.00176 -0.00387 0.00138
Mg2 -0.00269 0.00323 0.02395
Mg3 0.00053 0.00048 0.01803
Mg4 -0.00079 0.00146 0.00481
Mg5 0.00114 -0.00155 0.00294
Mg6 0.01196 -0.00094 0.02682
Mg7 0.00022 -0.00040 0.00046
Mg8 -0.00115 -0.00182 -0.00115
Mg9 0.00006 -0.00111 -0.00333
Mg10 -0.00059 -0.00315 -0.01094
Sn1 -0.00194 0.00099 -0.00158
Sn2 0.00034 0.00335 -0.00572
Sn3 -0.00031 0.00471 -0.00311
Sn4 0.00330 -0.00403 -0.00907
Sn5 -0.00012 0.00400 -0.00612
Sn6 0.00240 -0.00284 -0.00601
Sn7 -0.00180 -0.00127 -0.00285
Sn8 0.00097 -0.00009 -0.00307

F14 moved by -0.00138 -0.00004 -0.01494; energy -92550.536840
O1 0.00398 0.00090 -0.01166
O2 -0.00204 0.00019 -0.00257
O3 0.00222 0.00054 -0.00404
O4 0.00092 0.00030 -0.00221
F1 -0.00012 0.00076 0.00149
F2 -0.00421 0.01301 0.00485
F3 0.00015 0.00024 0.00216
F4 -0.00436 -0.00224 0.00490
F5 0.00062 -0.00202 -0.00045
F6 -0.01324 -0.00363 -0.04343
F7 0.00006 -0.00040 0.00174
F8 -0.00080 -0.00412 -0.00065
F9 0.00033 0.00068 -0.00169
F10 0.00002 -0.00014 -0.00105
F11 -0.00012 -0.00132 -0.00290
F12 -0.00075 0.00130 -0.00283
F13 -0.00103 -0.00240 0.00013
F14 0.01613 -0.00331 0.10989
F15 0.00171 -0.00286 -0.00338
F16 -0.00066 -0.00290 -0.00182
F17 0.01590 0.00827 -0.00796
F18 -0.00056 -0.00048 -0.00044
F19 -0.00092 -0.00276 0.00205
F20 0.00033 -0.00835 0.00131
F21 0.00005 0.00314 -0.00274
F22 0.00026 0.00019 -0.00268
F23 0.00034 -0.00065 0.00276
F24 -0.00066 0.00316 -0.00053
F25 0.00018 -0.00006 -0.00117
F26 0.00014 0.00024 -0.00374
F27 0.00066 0.00193 -0.00012
F28 0.00066 -0.00013 -0.00087
Mg1 0.00109 0.00521 -0.00098
Mg2 0.00398 -0.00466 -0.02569
Mg3 -0.00087 -0.00091 -0.01733
Mg4 0.00055 -0.00156 -0.00330
Mg5 -0.00042 0.00205 -0.00248
Mg6 -0.01282 0.00070 -0.02668
Mg7 -0.00114 -0.00037 -0.00100
Mg8 -0.00013 0.00266 0.00001
Mg9 -0.00048 0.00323 0.00429
Mg10 -0.00056 0.00248 0.01026
Sn1 -0.00154 -0.00225 0.00455
Sn2 -0.00055 -0.00206 0.00619
Sn3 0.00147 -0.00445 -0.00066
Sn4 -0.00245 0.00430 0.00552
Sn5 0.00136 -0.00141 0.00331
Sn6 -0.00145 0.00114 0.00434
Sn7 -0.00234 0.00102 0.00449
Sn8 0.00109 -0.00218 0.00278

F15 moved by 0.01500 0.00000 0.00003; energy -92550.536884
O1 -0.00056 -0.00003 0.00109
O2 -0.00169 -0.00004 0.00142
O3 0.00092 -0.00006 0.00015
O4 0.00077 0.00011 0.00015
F1 -0.00010 -0.00034 0.00016
F2 -0.00029 -0.00062 -0.00100
F3 0.00006 0.00036 -0.00024
F4 0.00013 -0.00016 0.00000
F5 0.00192 -0.00921 0.00380
F6 0.01835 -0.01828 -0.01532
F7 0.00026 0.00014 0.00018
F8 0.00016 -0.00040 -0.00005
F9 0.00029 -0.00001 -0.00017
F10 -0.00001 0.00066 0.00029
F11 0.00200 0.00165 0.00792
F12 0.00450 0.00276 -0.00108
F13 -0.00053 -0.00119 0.00030
F14 -0.00068 0.00020 -0.00107
F15 -0.10469 0.06441 0.02045
F16 0.03069 0.00125 0.00046
F17 0.00023 0.00224 0.00041
F18 0.00013 0.00013 -0.00057
F19 0.00391 0.00145 0.00432
F20 -0.00057 0.00232 -0.00477
F21 0.00027 -0.00003 -0.00050
F22 0.00139 -0.00109 -0.00497
F23 0.00064 -0.00081 0.00097
F24 0.00025 0.00074 0.00085
F25 -0.00105 -0.00019 -0.00029
F26 -0.00247 -0.00489 0.00201
F27 -0.00007 0.00013 0.00061
F28 0.00037 -0.00038 0.00042
Mg1 -0.00652 0.00060 -0.00046
Mg2 0.01291 -0.00307 -0.00213
Mg3 0.00072 0.00024 0.00034
Mg4 -0.00061 0.00058 0.00051
Mg5 0.00230 0.00015 -0.00142
Mg6 -0.00346 -0.00088 0.00307
Mg7 -0.00046 -0.00036 -0.00037
Mg8 -0.00065 0.00044 -0.00062
Mg9 0.02763 -0.02990 -0.01421
Mg10 0.01245 -0.00626 0.00264
Sn1 -0.00158 -0.00018 0.00153
Sn2 0.00193 0.00038 0.00081
Sn3 0.00061 0.00006 -0.00218
Sn4 0.00039 0.00014 -0.00162
Sn5 -0.00058 -0.00010 -0.00264
Sn6 0.00169 -0.00194 0.00022
Sn7 -0.00242 0.00023 0.00060
Sn8 0.00108 -0.00094 0.00000

F15 moved by -0.01500 0.00000 -0.00003; energy -92550.536864
O1 -0.00114 -0.00025 0.00094
O2 -0.00109 -0.00025 0.00107
O3 0.00102 0.00023 0.00030
O4 0.00065 0.00109 0.00042
F1 0.00001 0.00058 -0.00040
F2 -0.00030 0.00106 0.00003
F3 0.00011 0.00026 -0.00038
F4 -0.00012 -0.00041 -0.00018
F5 -0.00125 0.00748 -0.00460
F6 -0.01797 0.01944 0.01554
F7 0.00014 0.00029 0.00015
F8 0.00030 -0.00027 -0.00003
F9 0.00021 0.00020 -0.00031
F10 0.00006 0.00080 0.00038
F11 -0.00233 -0.00213 -0.00722
F12 -0.00335 -0.00209 0.00155
F13 -0.00039 -0.00121 0.00038
F14 0.00067 0.00034 0.00149
F15 0.10741 -0.06423 -0.01750
F16 -0.03026 -0.00262 -0.00016
F17 0.00070 -0.00149 -0.00189
F18 -0.00058 0.00002 -0.00086
F19 -0.00405 -0.00134 -0.00477
F20 0.00066 -0.00311 0.00472
F21 0.00040 0.00135 -0.00117
F22 -0.00132 -0.00040 0.00600
F23 0.00015 -0.00031 -0.00086
F24 0.00005 0.00077 0.00068
F25 0.00183 0.00066 0.00043
F26 0.00193 0.00441 -0.00338
F27 0.00002 0.00015 0.00052
F28 0.00030 -0.00040 0.00042
Mg1 0.00586 0.00082 0.00078
Mg2 -0.01284 0.00294 0.00200
Mg3 -0.00103 -0.00057 0.00024
Mg4 0.00039 -0.00077 0.00095
Mg5 -0.00159 0.00031 0.00189
Mg6 0.00389 0.00036 -0.00258
Mg7 -0.00047 -0.00045 -0.00022
Mg8 -0.00063 0.00042 -0.00061
Mg9 -0.02737 0.03022 0.01424
Mg10 -0.01598 0.00679 -0.00456
Sn1 -0.00192 -0.00109 0.00148
Sn2 -0.00210 0.00093 -0.00029
Sn3 0.00057 0.00013 -0.00158
Sn4 0.00038 0.00024 -0.00186
Sn5 0.00183 0.00266 -0.00012
Sn6 -0.00076 0.00026 -0.00186
Sn7 -0.00172 -0.00046 0.00105
Sn8 0.00099 -0.00134 -0.00028

F15 moved by 0.00005 0.01500 -0.00001; energy -92550.536763
O1 -0.00061 -0.00113 0.00185
O2 -0.00178 -0.00096 0.00150
O3 0.00231 0.00254 -0.00175
O4 0.00024 0.00329 0.00065
F1 0.00001 0.00252 -0.00051
F2 -0.00027 0.00227 0.00032
F3 0.00016 0.00100 -0.00108
F4 0.00007 0.00006 0.00149
F5 -0.00781 0.01310 -0.01035
F6 -0.02114 0.01207 0.01438
F7 0.00028 0.00077 0.00021
F8 0.00017 0.00022 0.00033
F9 0.00009 0.00093 -0.00065
F10 0.00021 0.00142 0.00071
F11 0.00067 -0.00277 0.00180
F12 0.00147 0.00269 -0.00242
F13 -0.00060 -0.00153 0.00037
F14 -0.00015 0.00001 0.00295
F15 0.06329 -0.12050 -0.03962
F16 -0.00017 -0.00431 0.00011
F17 0.00188 0.00496 0.00317
F18 -0.00023 0.00168 -0.00186
F19 0.00031 -0.00429 0.00034
F20 0.00207 -0.00254 -0.00527
F21 0.00038 0.00356 -0.00187
F22 -0.00147 -0.00289 0.00558
F23 0.00003 -0.00038 -0.00206
F24 0.00028 0.00070 0.00095
F25 0.00254 0.00789 0.00408
F26 -0.00115 0.01177 -0.01017
F27 -0.00009 0.00012 0.00063
F28 0.00052 -0.00077 0.00055
Mg1 0.00115 0.00425 0.00500
Mg2 -0.00205 0.02041 0.01454
Mg3 0.00008 -0.00301 -0.00223
Mg4 0.00006 -0.00295 0.00167
Mg5 -0.00105 -0.00284 0.00536
Mg6 0.00082 -0.00081 -0.00509
Mg7 -0.00046 -0.00115 -0.00008
Mg8 -0.00068 0.00001 -0.00148
Mg9 -0.02808 0.05121 0.01975
Mg10 -0.00496 0.01802 0.00114
Sn1 -0.00456 -0.00699 0.00057
Sn2 -0.00327 -0.00825 0.00343
Sn3 0.00048 0.00046 -0.00174
Sn4 0.00059 0.00115 -0.00272
Sn5 0.00095 0.00157 -0.00323
Sn6 -0.00019 0.00245 -0.00102
Sn7 -0.00184 -0.00180 0.00264
Sn8 0.00149 -0.00322 -0.00088

F15 moved by -0.00005 -0.01500 0.00001; energy -92550.536751
O1 -0.00109 0.00085 0.00019
O2 -0.00100 0.00068 0.00100
O3 -0.00036 -0.00237 0.00219
O4 0.00118 -0.00209 -0.00009
F1 -0.00010 -0.00228 0.00027
F2 -0.00032 -0.00183 -0.00130
F3 0.00001 -0.00037 0.00046
F4 -0.00005 -0.00065 -0.00166
F5 0.00886 -0.01514 0.00979
F6 0.02134 -0.01132 -0.01424
F7 0.00013 -0.00034 0.00013
F8 0.00029 -0.00088 -0.00041
F9 0.00042 -0.00074 0.00016
F10 -0.00016 0.00003 -0.00005
F11 -0.00098 0.00232 -0.00094
F12 -0.00027 -0.00214 0.00291
F13 -0.00032 -0.00088 0.00031
F14 0.00013 0.00052 -0.00253
F15 -0.06474 0.12324 0.04182
F16 0.00073 0.00338 0.00019
F17 -0.00090 -0.00414 -0.00455
F18 -0.00022 -0.00151 0.00043
F19 -0.00049 0.00437 -0.00093
F20 -0.00204 0.00180 0.00521
F21 0.00029 -0.00224 0.00020
F22 0.00156 0.00144 -0.00447
F23 0.00076 -0.00073 0.00220
F24 0.00003 0.00081 0.00057
F25 -0.00177 -0.00755 -0.00402
F26 0.00048 -0.01196 0.00849
F27 0.00003 0.00017 0.00050
F28 0.00015 -0.00001 0.00029
Mg1 -0.00184 -0.00297 -0.00456
Mg2 0.00205 -0.02045 -0.01370
Mg3 -0.00037 0.00268 0.00278
Mg4 -0.00029 0.00276 -0.00022
Mg5 0.00179 0.00330 -0.00495
Mg6 -0.00042 0.00034 0.00560
Mg7 -0.00047 0.00034 -0.00050
Mg8 -0.00060 0.00085 0.00025
Mg9 0.03056 -0.05234 -0.02097
Mg10 0.00328 -0.01853 -0.00211
Sn1 0.00111 0.00573 0.00246
Sn2 0.00302 0.00954 -0.00287
Sn3 0.00070 -0.00028 -0.00202
Sn4 0.00018 -0.00077 -0.00077
Sn5 0.00030 0.00095 0.00044
Sn6 0.00112 -0.00411 -0.00064
Sn7 -0.00229 0.00158 -0.00097
Sn8 0.00057 0.00093 0.00063

F15 moved by 0.00138 0.00004 0.01494; energy -92550.536708
O1 -0.00208 -0.00036 0.00590
O2 -0.00222 0.00060 0.00570
O3 0.00166 0.00013 -0.00129
O4 0.00081 0.00044 -0.00006
F1 -0.00003 0.00010 -0.00001
F2 -0.00034 0.00139 -0.00016
F3 -0.00011 -0.00053 0.00124
F4 -0.00005 0.00058 0.00214
F5 0.00436 -0.00975 -0.00195
F6 -0.01236 0.01129 -0.00036
F7 0.00022 0.00017 0.00159
F8 0.00022 0.00001 0.00149
F9 0.00029 -0.00046 0.00119
F10 0.00006 0.00118 0.00169
F11 0.00630 0.00264 0.01416
F12 0.00019 -0.00230 -0.00140
F13 -0.00002 -0.00111 0.00190
F14 -0.00078 0.00201 0.00386
F15 0.01038 -0.03639 -0.13086
F16 0.00368 -0.00003 -0.00822
F17 0.00167 0.00629 0.00003
F18 -0.00060 -0.00160 -0.00187
F19 0.00583 0.00053 0.00548
F20 -0.00611 -0.00842 0.01103
F21 0.00000 0.00165 -0.00256
F22 -0.00443 0.00041 0.00957
F23 0.00053 -0.00156 0.00194
F24 0.00060 0.00060 0.00221
F25 0.00101 0.00447 -0.00012
F26 -0.00019 -0.01111 0.00224
F27 -0.00001 0.00029 0.00181
F28 0.00039 -0.00060 0.00176
Mg1 -0.00010 0.00583 0.00352
Mg2 -0.00024 0.01617 0.05888
Mg3 0.00005 -0.00261 -0.00206
Mg4 -0.00012 0.00045 -0.00042
Mg5 -0.00010 0.00544 -0.00096
Mg6 -0.00034 -0.00467 -0.00241
Mg7 -0.00048 -0.00061 -0.00335
Mg8 -0.00070 0.00042 -0.00397
Mg9 -0.01084 0.01897 0.02539
Mg10 0.00346 0.00061 0.01949
Sn1 -0.00310 -0.00247 0.00351
Sn2 0.00137 0.00294 0.00588
Sn3 0.00093 -0.00024 -0.00662
Sn4 0.00083 0.00080 -0.00709
Sn5 0.00054 -0.00189 -0.00812
Sn6 0.00133 0.00101 -0.00806
Sn7 -0.00273 0.00152 -0.00052
Sn8 0.00135 -0.00219 -0.00115

F15 moved by -0.00138 -0.00004 -0.01494; energy -92550.536725
O1 0.00038 0.00008 -0.00386
O2 -0.00055 -0.00088 -0.00320
O3 0.00029 0.00004 0.00177
O4 0.00060 0.00077 0.00066
F1 -0.00005 0.00014 -0.00024
F2 -0.00025 -0.00095 -0.00083
F3 0.00028 0.00114 -0.00186
F4 0.00007 -0.00115 -0.00231
F5 -0.00359 0.00804 0.00102
F6 0.01301 -0.01065 0.00002
F7 0.00019 0.00026 -0.00125
F8 0.00024 -0.00067 -0.00157
F9 0.00021 0.00064 -0.00166
F10 -0.00001 0.00028 -0.00102
F11 -0.00685 -0.00315 -0.01369
F12 0.00097 0.00284 0.00195
F13 -0.00090 -0.00129 -0.00121
F14 0.00074 -0.00143 -0.00343
F15 -0.00883 0.03381 0.12587
F16 -0.00313 -0.00095 0.00851
F17 -0.00070 -0.00547 -0.00150
F18 0.00014 0.00176 0.00041
F19 -0.00584 -0.00041 -0.00592
F20 0.00596 0.00744 -0.01080
F21 0.00067 -0.00034 0.00089
F22 0.00464 -0.00195 -0.00863
F23 0.00025 0.00043 -0.00183
F24 -0.00030 0.00091 -0.00067
F25 -0.00023 -0.00402 0.00028
F26 -0.00042 0.01081 -0.00365
F27 -0.00005 -0.00001 -0.00068
F28 0.00029 -0.00017 -0.00091
Mg1 -0.00055 -0.00444 -0.00296
Mg2 -0.00002 -0.01373 -0.05271
Mg3 -0.00035 0.00225 0.00263
Mg4 -0.00010 -0.00064 0.00190
Mg5 0.00079 -0.00492 0.00146
Mg6 0.00073 0.00413 0.00298
Mg7 -0.00045 -0.00019 0.00276
Mg8 -0.00058 0.00044 0.00273
Mg9 0.01085 -0.01744 -0.02433
Mg10 -0.00540 -0.00087 -0.02047
Sn1 -0.00039 0.00119 -0.00052
Sn2 -0.00159 -0.00159 -0.00536
Sn3 0.00024 0.00043 0.00284
Sn4 -0.00006 -0.00043 0.00358
Sn5 0.00071 0.00449 0.00538
Sn6 -0.00042 -0.00272 0.00643
Sn7 -0.00140 -0.00175 0.00215
Sn8 0.00072 -0.00008 0.00085

F16 moved by 0.01500 0.00000 0.00003; energy -92550.536857
O1 -0.00117 -0.00029 0.00119
O2 -0.00106 -0.00024 0.00127
O3 0.00098 -0.00001 0.00002
O4 0.00069 0.00107 0.00060
F1 -0.00002 0.00095 -0.00062
F2 -0.00035 0.00066 -0.00021
F3 0.00020 0.00018 -0.00020
F4 -0.00002 -0.00034 -0.00001
F5 0.01784 0.01703 -0.01504
F6 0.00158 0.00819 0.00425
F7 0.00014 0.00028 0.00017
F8 0.00029 -0.00026 -0.00001
F9 0.00021 0.00016 -0.00025
F10 0.00006 0.00081 0.00041
F11 0.00151 0.00001 -0.00722
F12 -0.00055 -0.00137 0.00077
F13 -0.00036 -0.00118 0.00045
F14 0.00023 0.00052 0.00112
F15 0.03090 -0.00053 0.00092
F16 -0.10796 -0.05005 0.00465
F17 0.00083 0.00041 -0.00063
F18 -0.00054 -0.00183 0.00045
F19 -0.00065 -0.00252 -0.00479
F20 0.00383 -0.00181 0.00445
F21 0.00044 0.00123 -0.00108
F22 0.00201 -0.00213 0.00793
F23 -0.00028 -0.00048 -0.00121
F24 0.00009 0.00074 0.00075
F25 0.00183 0.00102 0.00068
F26 0.00081 0.00106 -0.00121
F27 0.00001 0.00013 0.00058
F28 0.00030 -0.00037 0.00048
Mg1 0.01340 0.00382 -0.00218
Mg2 -0.00596 -0.00006 -0.00087
Mg3 -0.00064 -0.00080 0.00005
Mg4 0.00077 -0.00050 0.00075
Mg5 -0.00337 0.00082 0.00300
Mg6 0.00207 -0.00019 -0.00136
Mg7 -0.00047 -0.00041 -0.00034
Mg8 -0.00064 0.00039 -0.00072
Mg9 0.03146 0.01295 0.01062
Mg10 0.01368 0.01094 -0.00462
Sn1 -0.00244 0.00018 0.00191
Sn2 -0.00084 0.00015 0.00036
Sn3 0.00058 0.00015 -0.00179
Sn4 0.00040 0.00020 -0.00208
Sn5 0.00194 0.00254 -0.00009
Sn6 -0.00085 0.00055 -0.00192
Sn7 -0.00207 -0.00035 0.00092
Sn8 0.00114 -0.00137 -0.00031

F16 moved by -0.01500 0.00000 -0.00003; energy -92550.536831
O1 -0.00052 0.00000 0.00084
O2 -0.00172 -0.00004 0.00122
O3 0.00098 0.00019 0.00045
O4 0.00070 0.00014 -0.00001
F1 -0.00007 -0.00072 0.00038
F2 -0.00024 -0.00021 -0.00078
F3 -0.00004 0.00044 -0.00042
F4 0.00004 -0.00025 -0.00017
F5 -0.01733 -0.01919 0.01457
F6 -0.00102 -0.00749 -0.00438
F7 0.00027 0.00015 0.00016
F8 0.00017 -0.00040 -0.00007
F9 0.00029 0.00003 -0.00023
F10 -0.00001 0.00065 0.00026
F11 -0.00189 -0.00047 0.00792
F12 0.00174 0.00190 -0.00024
F13 -0.00056 -0.00122 0.00023
F14 -0.00025 0.00003 -0.00070
F15 -0.03005 0.00057 -0.00027
F16 0.11208 0.04986 -0.00195
F17 0.00014 0.00037 -0.00083
F18 0.00005 0.00200 -0.00189
F19 0.00058 0.00261 0.00424
F20 -0.00382 0.00099 -0.00440
F21 0.00023 0.00010 -0.00060
F22 -0.00189 0.00066 -0.00694
F23 0.00109 -0.00063 0.00134
F24 0.00021 0.00077 0.00078
F25 -0.00109 -0.00066 -0.00059
F26 -0.00139 -0.00146 -0.00022
F27 -0.00006 0.00015 0.00055
F28 0.00037 -0.00040 0.00036
Mg1 -0.01399 -0.00237 0.00231
Mg2 0.00597 -0.00002 0.00100
Mg3 0.00034 0.00047 0.00051
Mg4 -0.00100 0.00031 0.00072
Mg5 0.00409 -0.00031 -0.00259
Mg6 -0.00165 -0.00030 0.00189
Mg7 -0.00046 -0.00040 -0.00025
Mg8 -0.00065 0.00047 -0.00051
Mg9 -0.03575 -0.01253 -0.01148
Mg10 -0.01444 -0.01073 0.00347
Sn1 -0.00099 -0.00140 0.00112
Sn2 0.00060 0.00115 0.00018
Sn3 0.00060 0.00003 -0.00197
Sn4 0.00037 0.00018 -0.00141
Sn5 -0.00069 0.00002 -0.00267
Sn6 0.00177 -0.00224 0.00029
Sn7 -0.00207 0.00012 0.00072
Sn8 0.00093 -0.00090 0.00003

F16 moved by 0.00005 0.01500 -0.00001; energy -92550.536908
O1 -0.00030 -0.00141 0.00117
O2 -0.00203 -0.00149 0.00080
O3 0.00295 0.00483 0.00042
O4 -0.00217 0.00432 0.00300
F1 -0.00005 0.00202 -0.00070
F2 -0.00034 0.00249 0.00003
F3 0.00001 0.00061 -0.00154
F4 -0.00009 0.00039 0.00084
F5 0.01996 0.00985 -0.01314
F6 0.00808 0.01462 0.01062
F7 0.00027 0.00072 0.00004
F8 0.00016 0.00022 0.00014
F9 0.00008 0.00073 -0.00040
F10 0.00013 0.00147 0.00093
F11 0.00162 -0.00323 -0.00607
F12 -0.00487 0.01334 -0.00464
F13 -0.00061 -0.00122 0.00028
F14 0.00039 0.00046 0.00256
F15 0.00242 -0.00404 0.00060
F16 -0.05069 -0.10122 0.03022
F17 0.00053 0.00226 -0.00007
F18 -0.00134 0.00379 -0.00447
F19 -0.00215 -0.00187 0.00510
F20 -0.00028 -0.00459 -0.00031
F21 -0.00021 0.00480 -0.00273
F22 -0.00022 -0.00308 -0.00060
F23 0.00054 -0.00083 -0.00216
F24 0.00040 0.00041 0.00102
F25 0.00032 0.00037 0.00120
F26 0.00187 0.00327 -0.00218
F27 -0.00022 -0.00020 0.00063
F28 0.00044 -0.00043 0.00051
Mg1 0.00204 0.02096 -0.01294
Mg2 -0.00155 0.00305 -0.00514
Mg3 -0.00037 -0.00283 -0.00092
Mg4 -0.00037 -0.00275 0.00275
Mg5 -0.00018 -0.00015 0.00481
Mg6 0.00168 -0.00340 -0.00509
Mg7 -0.00043 -0.00082 0.00005
Mg8 -0.00066 -0.00030 -0.00121
Mg9 0.01304 0.02102 0.00250
Mg10 0.00983 0.02756 -0.00706
Sn1 -0.00031 -0.00363 0.00181
Sn2 0.00119 -0.00793 0.00181
Sn3 0.00039 0.00102 -0.00152
Sn4 0.00054 0.00058 -0.00241
Sn5 0.00136 0.00498 0.00019
Sn6 0.00011 -0.00026 0.00178
Sn7 -0.00235 -0.00309 0.00126
Sn8 0.00142 -0.00132 -0.00179

F16 moved by -0.00005 -0.01500 0.00001; energy -92550.536937
O1 -0.00139 0.00113 0.00086
O2 -0.00075 0.00121 0.00169
O3 -0.00102 -0.00468 0.00000
O4 0.00362 -0.00314 -0.00247
F1 -0.00004 -0.00178 0.00046
F2 -0.00025 -0.00205 -0.00101
F3 0.00016 0.00001 0.00092
F4 0.00011 -0.00098 -0.00102
F5 -0.01960 -0.01160 0.01259
F6 -0.00716 -0.01361 -0.01048
F7 0.00014 -0.00028 0.00029
F8 0.00030 -0.00088 -0.00022
F9 0.00042 -0.00054 -0.00009
F10 -0.00007 -0.00001 -0.00027
F11 -0.00198 0.00272 0.00690
F12 0.00595 -0.01256 0.00504
F13 -0.00031 -0.00119 0.00040
F14 -0.00040 0.00008 -0.00213
F15 -0.00166 0.00367 0.00001
F16 0.05013 0.09748 -0.02925
F17 0.00044 -0.00151 -0.00138
F18 0.00091 -0.00367 0.00310
F19 0.00202 0.00189 -0.00568
F20 0.00025 0.00379 0.00023
F21 0.00089 -0.00347 0.00108
F22 0.00035 0.00158 0.00177
F23 0.00025 -0.00027 0.00227
F24 -0.00010 0.00111 0.00051
F25 0.00047 0.00011 -0.00106
F26 -0.00244 -0.00368 0.00075
F27 0.00017 0.00049 0.00050
F28 0.00024 -0.00035 0.00033
Mg1 -0.00270 -0.01964 0.01403
Mg2 0.00152 -0.00298 0.00539
Mg3 0.00006 0.00250 0.00147
Mg4 0.00016 0.00255 -0.00129
Mg5 0.00088 0.00060 -0.00436
Mg6 -0.00123 0.00292 0.00557
Mg7 -0.00050 0.00001 -0.00063
Mg8 -0.00063 0.00117 -0.00001
Mg9 -0.01400 -0.01893 -0.00178
Mg10 -0.00922 -0.02574 0.00488
Sn1 -0.00320 0.00229 0.00116
Sn2 -0.00138 0.00922 -0.00130
Sn3 0.00078 -0.00084 -0.00224
Sn4 0.00023 -0.00019 -0.00107
Sn5 -0.00011 -0.00246 -0.00299
Sn6 0.00081 -0.00138 -0.00344
Sn7 -0.00180 0.00287 0.00042
Sn8 0.00065 -0.00098 0.00153

F16 moved by 0.00138 0.00004 0.01494; energy -92550.536782
O1 -0.00190 -0.00054 0.00552
O2 -0.00236 0.00047 0.00625
O3 0.00209 0.00103 -0.00019
O4 -0.00026 0.00145 0.00079
F1 -0.00008 -0.00119 0.00014
F2 -0.00029 0.00020 -0.00029
F3 0.00003 -0.00062 0.00206
F4 -0.00021 0.00054 0.00148
F5 -0.01192 -0.01163 -0.00052
F6 0.00405 0.00950 -0.00102
F7 0.00018 -0.00016 0.00179
F8 0.00026 -0.00030 0.00142
F9 0.00028 -0.00041 0.00127
F10 0.00003 0.00121 0.00186
F11 -0.00590 -0.00104 0.01208
F12 0.00279 -0.00641 -0.00025
F13 0.00002 -0.00102 0.00187
F14 0.00019 0.00134 0.00226
F15 0.00349 -0.00026 -0.00805
F16 -0.00583 0.02521 -0.11935
F17 0.00017 0.00260 -0.00229
F18 0.00080 -0.00552 0.00069
F19 -0.00622 0.00791 0.01073
F20 0.00579 -0.00094 0.00588
F21 -0.00028 0.00298 -0.00350
F22 0.00604 -0.00251 0.01318
F23 -0.00041 -0.00227 0.00372
F24 0.00055 0.00063 0.00232
F25 0.00017 0.00087 -0.00163
F26 -0.00110 -0.00132 -0.00156
F27 0.00005 0.00033 0.00197
F28 0.00034 -0.00052 0.00169
Mg1 -0.00088 -0.01233 0.04890
Mg2 -0.00003 -0.00557 0.00274
Mg3 -0.00024 -0.00068 -0.00087
Mg4 0.00021 0.00253 -0.00177
Mg5 -0.00035 0.00482 -0.00267
Mg6 -0.00010 -0.00566 -0.00115
Mg7 -0.00051 -0.00032 -0.00379
Mg8 -0.00066 0.00064 -0.00382
Mg9 0.01440 0.00303 0.02492
Mg10 -0.00220 -0.00710 0.01935
Sn1 -0.00107 -0.00060 0.00498
Sn2 -0.00156 0.00188 0.00422
Sn3 0.00107 -0.00051 -0.00729
Sn4 0.00070 0.00048 -0.00665
Sn5 0.00118 -0.00107 -0.00855
Sn6 0.00042 0.00180 -0.00696
Sn7 -0.00213 0.00069 -0.00044
Sn8 0.00117 -0.00162 -0.00145

F16 moved by -0.00138 -0.00004 -0.01494; energy -92550.536800
O1 0.00021 0.00025 -0.00348
O2 -0.00043 -0.00076 -0.00375
O3 -0.00014 -0.00085 0.00067
O4 0.00166 -0.00024 -0.00019
F1 -0.00001 0.00143 -0.00040
F2 -0.00029 0.00024 -0.00069
F3 0.00014 0.00123 -0.00267
F4 0.00023 -0.00111 -0.00166
F5 0.01269 0.00996 -0.00049
F6 -0.00338 -0.00880 0.00077
F7 0.00023 0.00059 -0.00145
F8 0.00020 -0.00036 -0.00150
F9 0.00022 0.00059 -0.00173
F10 0.00002 0.00025 -0.00118
F11 0.00572 0.00064 -0.01153
F12 -0.00163 0.00698 0.00081
F13 -0.00093 -0.00138 -0.00119
F14 -0.00021 -0.00078 -0.00185
F15 -0.00277 -0.00006 0.00863
F16 0.00749 -0.02420 0.11487
F17 0.00079 -0.00182 0.00081
F18 -0.00124 0.00563 -0.00213
F19 0.00590 -0.00764 -0.01101
F20 -0.00564 0.00011 -0.00580
F21 0.00096 -0.00168 0.00183
F22 -0.00615 0.00106 -0.01241
F23 0.00117 0.00112 -0.00359
F24 -0.00025 0.00087 -0.00078
F25 0.00060 -0.00042 0.00176
F26 0.00051 0.00089 0.00016
F27 -0.00011 -0.00005 -0.00083
F28 0.00034 -0.00025 -0.00084
Mg1 -0.00007 0.01148 -0.04324
Mg2 0.00005 0.00551 -0.00238
Mg3 -0.00006 0.00034 0.00146
Mg4 -0.00043 -0.00270 0.00324
Mg5 0.00103 -0.00430 0.00316
Mg6 0.00049 0.00511 0.00172
Mg7 -0.00041 -0.00048 0.00319
Mg8 -0.00062 0.00022 0.00258
Mg9 -0.01583 -0.00138 -0.02414
Mg10 0.00134 0.00687 -0.02011
Sn1 -0.00240 -0.00069 -0.00196
Sn2 0.00134 -0.00055 -0.00369
Sn3 0.00011 0.00070 0.00351
Sn4 0.00007 -0.00012 0.00314
Sn5 0.00006 0.00366 0.00580
Sn6 0.00050 -0.00353 0.00534
Sn7 -0.00201 -0.00093 0.00206
Sn8 0.00090 -0.00065 0.00115

F17 moved by 0.01500 0.00000 0.00003; energy -92550.536861
O1 -0.00049 -0.00012 0.00028
O2 -0.00154 -0.00014 0.00121
O3 0.00084 -0.00014 0.00113
O4 0.00064 0.00070 -0.00005
F1 -0.00274 0.00004 -0.00025
F2 0.00878 0.00044 0.00041
F3 0.00015 0.00043 -0.00026
F4 -0.00174 0.00107 0.01648
F5 0.00010 -0.00101 -0.00071
F6 0.02052 0.00150 0.00162
F7 0.00046 0.00061 0.00037
F8 -0.00044 -0.00045 -0.00069
F9 0.00024 0.00011 -0.00019
F10 0.00002 0.00079 0.00047
F11 -0.00011 -0.00028 0.00041
F12 0.00053 0.00102 -0.00063
F13 -0.00092 -0.00161 0.00067
F14 0.01891 0.00829 -0.01671
F15 0.00014 0.00127 0.00152
F16 0.00061 -0.00049 -0.00020
F17 -0.10873 -0.00134 -0.01329
F18 0.00000 0.00017 -0.00074
F19 0.00087 -0.01635 0.00370
F20 0.00056 0.00101 -0.00015
F21 -0.00067 0.00095 -0.00117
F22 0.00001 -0.00074 0.00051
F23 0.00032 -0.00116 0.00033
F24 0.00017 0.00091 0.00076
F25 0.00036 0.00035 0.00004
F26 -0.00087 -0.00130 -0.00103
F27 -0.00004 0.00020 0.00059
F28 0.00088 -0.00067 0.00063
Mg1 -0.00192 0.00228 0.00098
Mg2 0.01966 0.01411 -0.00237
Mg3 0.01555 -0.00169 -0.00517
Mg4 -0.00054 -0.00116 0.00034
Mg5 0.00075 0.00022 0.00029
Mg6 0.03150 -0.00602 0.01451
Mg7 -0.00068 -0.00044 -0.00040
Mg8 -0.00037 -0.00041 -0.00250
Mg9 0.00029 0.00075 0.00060
Mg10 -0.00220 -0.00025 -0.00112
Sn1 -0.00157 -0.00089 0.00172
Sn2 0.00193 0.00007 0.00112
Sn3 0.00069 -0.00016 -0.00210
Sn4 0.00015 0.00037 0.00022
Sn5 0.00069 0.00112 -0.00126
Sn6 0.00035 -0.00061 -0.00070
Sn7 -0.00194 -0.00017 0.00091
Sn8 0.00081 -0.00118 -0.00015

F17 moved by -0.01500 0.00000 -0.00003; energy -92550.536862
O1 -0.00121 -0.00016 0.00177
O2 -0.00124 -0.00014 0.00129
O3 0.00106 0.00030 -0.00061
O4 0.00079 0.00049 0.00063
F1 0.00264 0.00011 -0.00002
F2 -0.00935 0.00012 -0.00129
F3 0.00002 0.00019 -0.00036
F4 0.00156 -0.00168 -0.01678
F5 0.00067 -0.00067 -0.00011
F6 -0.02002 -0.00112 -0.00193
F7 -0.00007 -0.00019 -0.00002
F8 0.00092 -0.00021 0.00062
F9 0.00026 0.00008 -0.00028
F10 0.00003 0.00067 0.00020
F11 -0.00024 -0.00020 0.00035
F12 0.00061 -0.00044 0.00111
F13 0.00001 -0.00079 0.00001
F14 -0.01913 -0.00798 0.01760
F15 0.00061 -0.00152 -0.00089
F16 -0.00009 -0.00058 0.00049
F17 0.10661 0.00440 0.00861
F18 -0.00045 0.00000 -0.00071
F19 -0.00121 0.01646 -0.00422
F20 -0.00053 -0.00183 0.00013
F21 0.00134 0.00040 -0.00054
F22 0.00009 -0.00074 0.00055
F23 0.00046 0.00004 -0.00021
F24 0.00013 0.00060 0.00077
F25 0.00041 0.00008 0.00009
F26 0.00030 0.00091 -0.00041
F27 -0.00001 0.00008 0.00054
F28 -0.00022 -0.00010 0.00022
Mg1 0.00129 -0.00092 -0.00056
Mg2 -0.02005 -0.01534 0.00264
Mg3 -0.01614 0.00181 0.00640
Mg4 0.00036 0.00092 0.00110
Mg5 -0.00006 0.00027 0.00016
Mg6 -0.02667 0.00453 -0.01188
Mg7 -0.00025 -0.00036 -0.00020
Mg8 -0.00091 0.00128 0.00129
Mg9 -0.00071 0.00137 0.00041
Mg10 0.00104 -0.00040 0.00053
Sn1 -0.00191 -0.00039 0.00131
Sn2 -0.00209 0.00114 -0.00054
Sn3 0.00049 0.00035 -0.00168
Sn4 0.00062 0.00001 -0.00374
Sn5 0.00056 0.00144 -0.00151
Sn6 0.00057 -0.00108 -0.00094
Sn7 -0.00219 -0.00008 0.00074
Sn8 0.00125 -0.00109 -0.00014

F17 moved by 0.00005 0.01500 -0.00001; energy -92550.536789
O1 -0.00058 0.00007 -0.00027
O2 -0.00112 0.00004 0.00024
O3 0.00442 0.00136 -0.00559
O4 -0.00017 0.00116 -0.00106
F1 0.00041 0.01708 0.00521
F2 -0.00023 -0.00068 0.00150
F3 -0.00033 0.00205 0.00002
F4 0.00192 -0.00888 0.00466
F5 0.00070 0.00249 -0.00031
F6 0.00316 -0.00189 0.00198
F7 0.00047 0.00041 0.00119
F8 0.00015 -0.00051 0.00176
F9 0.00036 0.00014 -0.00045
F10 0.00005 0.00058 0.00029
F11 -0.00005 0.00010 0.00180
F12 0.00188 -0.00325 0.00230
F13 -0.00091 -0.00213 0.00026
F14 0.00821 -0.00404 -0.00850
F15 0.00219 0.00440 0.00600
F16 0.00028 0.00137 0.00235
F17 -0.00147 -0.11708 0.00342
F18 -0.00032 0.00299 -0.00103
F19 -0.01629 0.03283 -0.01079
F20 0.00067 0.00395 -0.00099
F21 0.00004 0.00127 -0.00142
F22 -0.00006 -0.00064 0.00172
F23 0.00106 0.00393 -0.00065
F24 -0.00035 0.00172 0.00050
F25 0.00086 0.00199 0.00047
F26 -0.00266 -0.00436 -0.00030
F27 0.00042 0.00123 0.00044
F28 0.00080 -0.00126 0.00034
Mg1 0.00140 -0.00864 -0.00145
Mg2 0.01295 0.04093 -0.00137
Mg3 -0.00296 0.01977 0.00725
Mg4 -0.00278 -0.00527 -0.00132
Mg5 0.00158 -0.00816 0.00116
Mg6 -0.00754 0.02162 -0.00037
Mg7 -0.00042 -0.00170 -0.00112
Mg8 -0.00099 0.00164 -0.00173
Mg9 0.00044 -0.00331 -0.00272
Mg10 -0.00143 0.00135 -0.00608
Sn1 -0.00224 -0.00355 0.00190
Sn2 -0.00183 0.00984 0.00093
Sn3 0.00053 -0.00145 -0.00040
Sn4 0.00022 0.00117 0.00081
Sn5 0.00053 -0.00019 -0.00171
Sn6 0.00032 0.00012 -0.00130
Sn7 -0.00282 0.00197 0.00150
Sn8 0.00151 -0.00254 0.00092

F17 moved by -0.00005 -0.01500 0.00001; energy -92550.536756
O1 -0.00111 -0.00034 0.00229
O2 -0.00167 -0.00032 0.00226
O3 -0.00247 -0.00119 0.00605
O4 0.00159 0.00004 0.00164
F1 -0.00049 -0.01636 -0.00523
F2 -0.00037 0.00108 -0.00246
F3 0.00049 -0.00143 -0.00062
F4 -0.00200 0.00821 -0.00520
F5 0.00007 -0.00417 -0.00053
F6 -0.00252 0.00262 -0.00209
F7 -0.00006 -0.00001 -0.00084
F8 0.00032 -0.00019 -0.00183
F9 0.00014 0.00004 -0.00003
F10 0.00000 0.00087 0.00037
F11 -0.00029 -0.00057 -0.00104
F12 -0.00071 0.00382 -0.00178
F13 0.00000 -0.00026 0.00041
F14 -0.00816 0.00472 0.00885
F15 -0.00152 -0.00471 -0.00545
F16 0.00025 -0.00240 -0.00207
F17 0.00515 0.12216 -0.00608
F18 -0.00014 -0.00284 -0.00041
F19 0.01672 -0.03374 0.01067
F20 -0.00066 -0.00478 0.00097
F21 0.00063 0.00004 -0.00024
F22 0.00016 -0.00083 -0.00066
F23 -0.00026 -0.00504 0.00080
F24 0.00065 -0.00021 0.00103
F25 -0.00009 -0.00157 -0.00035
F26 0.00206 0.00394 -0.00113
F27 -0.00048 -0.00094 0.00070
F28 -0.00014 0.00050 0.00049
Mg1 -0.00207 0.01004 0.00191
Mg2 -0.01555 -0.04531 0.00180
Mg3 0.00214 -0.01966 -0.00583
Mg4 0.00251 0.00511 0.00274
Mg5 -0.00085 0.00864 -0.00071
Mg6 0.00794 -0.02201 0.00083
Mg7 -0.00051 0.00091 0.00052
Mg8 -0.00029 -0.00074 0.00055
Mg9 -0.00088 0.00544 0.00375
Mg10 0.00030 -0.00209 0.00539
Sn1 -0.00124 0.00230 0.00112
Sn2 0.00161 -0.00854 -0.00046
Sn3 0.00065 0.00162 -0.00338
Sn4 0.00055 -0.00082 -0.00428
Sn5 0.00072 0.00274 -0.00105
Sn6 0.00060 -0.00181 -0.00034
Sn7 -0.00131 -0.00220 0.00015
Sn8 0.00055 0.00026 -0.00120

F17 moved by 0.00138 0.00004 0.01494; energy -92550.536798
O1 -0.00197 -0.00095 0.00573
O2 -0.00205 -0.00006 0.00500
O3 -0.00525 -0.00171 0.01216
O4 0.00195 0.00003 0.00380
F1 -0.00032 0.00784 -0.00162
F2 0.00040 0.00276 -0.00257
F3 -0.00001 0.00140 -0.00034
F4 0.01427 0.00377 0.04466
F5 0.00032 -0.00063 -0.00287
F6 0.00457 0.00224 -0.00490
F7 0.00110 0.00228 0.00203
F8 -0.00110 0.00232 0.00360
F9 0.00003 -0.00086 0.00324
F10 -0.00001 0.00204 0.00361
F11 -0.00018 0.00047 0.00180
F12 0.00000 0.00057 0.00165
F13 -0.00122 -0.00208 0.00325
F14 -0.01527 -0.00759 0.00742
F15 0.00147 0.00382 0.00110
F16 0.00040 0.00015 -0.00142
F17 -0.02025 0.00369 -0.11473
F18 -0.00021 0.00061 -0.00266
F19 0.00381 -0.01230 -0.00566
F20 0.00013 -0.00081 -0.00168
F21 0.00046 -0.00034 -0.00183
F22 -0.00001 -0.00128 0.00185
F23 0.00058 0.00017 -0.00022
F24 0.00063 0.00032 0.00253
F25 0.00009 -0.00132 0.00041
F26 0.00086 0.00190 -0.00012
F27 -0.00007 0.00018 0.00209
F28 0.00195 -0.00173 0.00341
Mg1 -0.00089 0.00164 0.00432
Mg2 0.00060 0.00075 0.01714
Mg3 -0.00485 0.00581 0.02701
Mg4 -0.00136 -0.00431 0.00206
Mg5 0.00095 -0.00167 0.00306
Mg6 0.01733 -0.00148 0.02836
Mg7 -0.00036 -0.00225 -0.00424
Mg8 -0.00066 -0.00263 -0.01120
Mg9 0.00055 0.00052 0.00125
Mg10 -0.00096 -0.00253 -0.00101
Sn1 -0.00125 0.00273 0.00124
Sn2 0.00291 -0.00425 -0.00503
Sn3 0.00065 0.00069 -0.00555
Sn4 0.00096 0.00315 -0.00800
Sn5 0.00071 0.00284 -0.00424
Sn6 0.00083 -0.00208 -0.00459
Sn7 -0.00060 -0.00242 -0.00425
Sn8 0.00028 0.00065 -0.00503

F17 moved by -0.00138 -0.00004 -0.01494; energy -92550.536835
O1 0.00029 0.00067 -0.00374
O2 -0.00073 -0.00022 -0.00254
O3 0.00731 0.00191 -0.01188
O4 -0.00056 0.00118 -0.00326
F1 0.00022 -0.00766 0.00133
F2 -0.00097 -0.00237 0.00155
F3 0.00018 -0.00078 -0.00030
F4 -0.01365 -0.00422 -0.04327
F5 0.00046 -0.00103 0.00208
F6 -0.00396 -0.00158 0.00486
F7 -0.00069 -0.00183 -0.00172
F8 0.00155 -0.00298 -0.00370
F9 0.00048 0.00106 -0.00375
F10 0.00006 -0.00059 -0.00295
F11 -0.00017 -0.00094 -0.00102
F12 0.00118 0.00000 -0.00116
F13 0.00029 -0.00034 -0.00257
F14 0.01506 0.00808 -0.00704
F15 -0.00078 -0.00413 -0.00045
F16 0.00013 -0.00118 0.00176
F17 0.02080 -0.00455 0.10999
F18 -0.00025 -0.00045 0.00124
F19 -0.00403 0.01259 0.00498
F20 -0.00011 0.00004 0.00165
F21 0.00021 0.00163 0.00020
F22 0.00011 -0.00020 -0.00078
F23 0.00020 -0.00128 0.00033
F24 -0.00033 0.00119 -0.00101
F25 0.00069 0.00179 -0.00029
F26 -0.00144 -0.00232 -0.00126
F27 0.00002 0.00011 -0.00097
F28 -0.00125 0.00095 -0.00256
Mg1 0.00026 -0.00035 -0.00394
Mg2 -0.00051 -0.00060 -0.01704
Mg3 0.00327 -0.00470 -0.02450
Mg4 0.00114 0.00416 -0.00056
Mg5 -0.00025 0.00216 -0.00262
Mg6 -0.01563 0.00074 -0.02755
Mg7 -0.00057 0.00143 0.00369
Mg8 -0.00062 0.00347 0.00996
Mg9 -0.00098 0.00155 -0.00030
Mg10 -0.00018 0.00185 0.00024
Sn1 -0.00224 -0.00404 0.00175
Sn2 -0.00320 0.00569 0.00556
Sn3 0.00052 -0.00051 0.00183
Sn4 -0.00019 -0.00275 0.00456
Sn5 0.00054 -0.00030 0.00149
Sn6 0.00008 0.00042 0.00296
Sn7 -0.00356 0.00223 0.00593
Sn8 0.00179 -0.00297 0.00480

F18 moved by 0.01500 0.00000 0.00003; energy -92550.536841
O1 -0.00092 -0.00032 0.00113
O2 -0.00118 -0.00027 0.00065
O3 0.00116 0.00039 -0.00007
O4 0.00025 0.00097 0.00054
F1 0.00943 -0.00038 0.00101
F2 -0.00286 0.00050 -0.00067
F3 -0.00190 -0.00099 0.01577
F4 0.00009 -0.00042 0.00002
F5 0.02050 -0.00222 0.00142
F6 0.00004 0.00052 -0.00035
F7 -0.00045 0.00035 -0.00045
F8 0.00049 -0.00074 0.00024
F9 0.00024 0.00005 -0.00009
F10 0.00003 0.00071 0.00040
F11 -0.00023 -0.00030 0.00027
F12 0.00072 0.00001 0.00013
F13 -0.00045 -0.00136 0.00037
F14 -0.00008 0.00089 0.00055
F15 0.00071 -0.00013 -0.00010
F16 -0.00001 -0.00166 0.00121
F17 0.00070 0.00029 -0.00074
F18 -0.11077 0.00249 -0.01496
F19 0.00048 -0.00133 -0.00039
F20 0.00091 0.01570 0.00422
F21 -0.00095 0.00074 -0.00074
F22 0.00016 -0.00072 0.00049
F23 0.01897 -0.00824 -0.01633
F24 -0.00026 0.00117 0.00116
F25 0.00032 0.00023 -0.00116
F26 -0.00038 -0.00023 -0.00085
F27 0.00050 0.00044 0.00081
F28 0.00033 -0.00048 0.00047
Mg1 0.01971 -0.01323 -0.00269
Mg2 -0.00159 -0.00174 0.00084
Mg3 -0.00051 0.00103 -0.00027
Mg4 0.01555 0.00065 -0.00386
Mg5 0.03257 0.00633 0.01486
Mg6 0.00058 -0.00030 0.00029
Mg7 -0.00016 0.00036 -0.00229
Mg8 -0.00087 0.00048 -0.00080
Mg9 -0.00193 0.00095 0.00004
Mg10 -0.00016 -0.00004 -0.00011
Sn1 0.00082 -0.00079 0.00259
Sn2 -0.00045 0.00077 0.00080
Sn3 0.00035 -0.00007 -0.00015
Sn4 0.00050 0.00047 -0.00210
Sn5 0.00055 0.00132 -0.00126
Sn6 0.00051 -0.00065 -0.00062
Sn7 -0.00217 -0.00009 0.00079
Sn8 0.00109 -0.00108 -0.00007

F18 moved by -0.01500 0.00000 -0.00003; energy -92550.536863
O1 -0.00077 0.00004 0.00090
O2 -0.00161 -0.00002 0.00185
O3 0.00079 -0.00020 0.00052
O4 0.00116 0.00023 0.00004
F1 -0.00949 0.00050 -0.00116
F2 0.00227 0.00004 -0.00034
F3 0.00187 0.00164 -0.01653
F4 -0.00007 -0.00016 -0.00019
F5 -0.01989 0.00082 -0.00239
F6 0.00061 0.00013 0.00021
F7 0.00087 0.00009 0.00078
F8 -0.00004 0.00008 -0.00031
F9 0.00027 0.00014 -0.00039
F10 0.00002 0.00074 0.00027
F11 -0.00012 -0.00018 0.00050
F12 0.00044 0.00056 0.00039
F13 -0.00047 -0.00104 0.00031
F14 0.00006 -0.00034 -0.00014
F15 0.00000 -0.00012 0.00071
F16 0.00058 0.00061 -0.00090
F17 0.00025 0.00047 -0.00073
F18 0.10715 -0.00457 0.01026
F19 -0.00062 0.00145 -0.00015
F20 -0.00110 -0.01654 -0.00423
F21 0.00163 0.00060 -0.00090
F22 -0.00006 -0.00075 0.00057
F23 -0.01837 0.00735 0.01690
F24 0.00057 0.00034 0.00036
F25 0.00045 0.00020 0.00125
F26 -0.00021 -0.00019 -0.00057
F27 -0.00056 -0.00016 0.00032
F28 0.00034 -0.00030 0.00037
Mg1 -0.02076 0.01579 0.00316
Mg2 0.00163 0.00172 -0.00063
Mg3 0.00025 -0.00133 0.00081
Mg4 -0.01609 -0.00130 0.00601
Mg5 -0.02734 -0.00482 -0.01218
Mg6 -0.00019 -0.00022 0.00023
Mg7 -0.00076 -0.00118 0.00173
Mg8 -0.00042 0.00037 -0.00043
Mg9 0.00148 0.00112 0.00103
Mg10 -0.00098 -0.00065 -0.00058
Sn1 -0.00427 -0.00049 0.00040
Sn2 0.00023 0.00055 -0.00025
Sn3 0.00083 0.00026 -0.00364
Sn4 0.00028 -0.00010 -0.00139
Sn5 0.00070 0.00124 -0.00150
Sn6 0.00041 -0.00103 -0.00102
Sn7 -0.00196 -0.00014 0.00086
Sn8 0.00097 -0.00120 -0.00020

F18 moved by 0.00005 0.01500 -0.00001; energy -92550.536765
O1 -0.00089 -0.00022 0.00144
O2 -0.00168 -0.00022 0.00189
O3 0.00050 -0.00064 0.00127
O4 0.00081 0.00008 0.00080
F1 -0.00029 -0.00017 -0.00239
F2 -0.00059 0.01575 -0.00593
F3 -0.00209 -0.00806 -0.00646
F4 0.00044 0.00154 -0.00062
F5 -0.00227 -0.00340 -0.00200
F6 -0.00005 0.00352 0.00011
F7 0.00036 0.00020 -0.00216
F8 -0.00010 -0.00004 -0.00147
F9 0.00023 0.00015 -0.00071
F10 0.00001 0.00064 -0.00017
F11 -0.00011 -0.00032 -0.00076
F12 -0.00015 0.00231 0.00021
F13 -0.00004 -0.00036 0.00027
F14 -0.00064 0.00481 0.00083
F15 0.00042 0.00146 -0.00140
F16 -0.00167 0.00324 -0.00531
F17 0.00057 0.00331 -0.00022
F18 0.00431 -0.12136 -0.00698
F19 -0.00076 0.00415 0.00073
F20 0.01591 0.03129 0.01114
F21 0.00144 0.00236 0.00655
F22 0.00000 -0.00056 -0.00066
F23 -0.00677 -0.00562 0.00745
F24 0.00066 -0.00016 0.00056
F25 -0.00022 -0.00129 -0.00100
F26 0.00038 0.00140 -0.00046
F27 -0.00059 -0.00080 0.00034
F28 -0.00010 0.00064 0.00025
Mg1 -0.01590 0.04880 0.00262
Mg2 -0.00170 -0.00904 0.00141
Mg3 0.00256 -0.00604 0.00279
Mg4 0.00076 0.01805 -0.00207
Mg5 0.00998 0.02342 0.00210
Mg6 -0.00103 -0.00882 -0.00072
Mg7 -0.00011 0.00062 0.00193
Mg8 -0.00069 -0.00097 0.00102
Mg9 0.00042 0.00248 0.00518
Mg10 -0.00093 -0.00428 0.00203
Sn1 -0.00163 0.00443 -0.00272
Sn2 -0.00012 -0.00156 -0.00232
Sn3 0.00068 0.00126 -0.00351
Sn4 0.00044 -0.00121 -0.00252
Sn5 0.00074 0.00220 -0.00070
Sn6 0.00050 -0.00168 -0.00034
Sn7 -0.00198 -0.00083 0.00064
Sn8 0.00095 -0.00041 0.00006

F18 moved by -0.00005 -0.01500 0.00001; energy -92550.536784
O1 -0.00080 -0.00007 0.00060
O2 -0.00110 -0.00007 0.00059
O3 0.00146 0.00084 -0.00083
O4 0.00059 0.00113 -0.00023
F1 0.00020 0.00046 0.00217
F2 0.00000 -0.01571 0.00515
F3 0.00217 0.00877 0.00550
F4 -0.00043 -0.00212 0.00047
F5 0.00303 0.00164 0.00121
F6 0.00071 -0.00287 -0.00027
F7 0.00006 0.00025 0.00250
F8 0.00055 -0.00060 0.00141
F9 0.00027 0.00005 0.00022
F10 0.00004 0.00082 0.00084
F11 -0.00023 -0.00017 0.00151
F12 0.00130 -0.00173 0.00029
F13 -0.00087 -0.00205 0.00042
F14 0.00063 -0.00426 -0.00038
F15 0.00030 -0.00173 0.00199
F16 0.00215 -0.00423 0.00554
F17 0.00039 -0.00252 -0.00125
F18 -0.00206 0.11724 0.00437
F19 0.00061 -0.00403 -0.00125
F20 -0.01536 -0.03116 -0.01075
F21 -0.00077 -0.00112 -0.00836
F22 0.00010 -0.00092 0.00172
F23 0.00763 0.00438 -0.00739
F24 -0.00035 0.00166 0.00097
F25 0.00100 0.00172 0.00113
F26 -0.00096 -0.00182 -0.00097
F27 0.00052 0.00107 0.00078
F28 0.00078 -0.00141 0.00061
Mg1 0.01265 -0.04300 -0.00190
Mg2 0.00170 0.00899 -0.00114
Mg3 -0.00291 0.00568 -0.00226
Mg4 -0.00149 -0.01868 0.00434
Mg5 -0.00927 -0.02308 -0.00169
Mg6 0.00147 0.00833 0.00123
Mg7 -0.00082 -0.00146 -0.00247
Mg8 -0.00059 0.00181 -0.00227
Mg9 -0.00083 -0.00033 -0.00418
Mg10 -0.00022 0.00358 -0.00268
Sn1 -0.00185 -0.00575 0.00573
Sn2 -0.00009 0.00285 0.00288
Sn3 0.00049 -0.00104 -0.00024
Sn4 0.00033 0.00160 -0.00099
Sn5 0.00051 0.00036 -0.00206
Sn6 0.00042 0.00000 -0.00129
Sn7 -0.00216 0.00060 0.00102
Sn8 0.00112 -0.00188 -0.00033

F18 moved by 0.00138 0.00004 0.01494; energy -92550.536815
O1 -0.00086 -0.00146 0.00438
O2 -0.00330 -0.00046 0.00554
O3 0.00213 0.00247 0.00223
O4 -0.00157 0.00290 0.00326
F1 0.00073 -0.00191 -0.00258
F2 -0.00064 -0.00642 -0.00160
F3 0.01354 -0.00343 0.04214
F4 -0.00007 -0.00128 -0.00024
F5 0.00437 -0.00313 -0.00442
F6 0.00029 -0.00012 -0.00204
F7 -0.00108 -0.00211 0.00333
F8 0.00109 -0.00227 0.00149
F9 0.00016 -0.00069 0.00241
F10 0.00004 0.00175 0.00284
F11 -0.00033 -0.00017 0.00151
F12 0.00037 0.00068 0.00056
F13 -0.00015 -0.00105 0.00167
F14 0.00018 -0.00042 -0.00005
F15 0.00053 -0.00127 -0.00087
F16 0.00138 -0.00436 0.00156
F17 0.00049 0.00007 -0.00267
F18 -0.02275 -0.00480 -0.11202
F19 0.00005 0.00013 -0.00188
F20 0.00372 0.01107 -0.00519
F21 0.00115 0.00375 0.00268
F22 0.00021 -0.00178 0.00211
F23 -0.01386 0.00663 0.00628
F24 -0.00037 0.00169 0.00363
F25 0.00054 0.00047 0.00167
F26 0.00002 0.00040 -0.00016
F27 0.00143 0.00149 0.00341
F28 0.00036 -0.00067 0.00156
Mg1 -0.00127 0.00336 0.01740
Mg2 -0.00058 -0.00042 0.00374
Mg3 -0.00136 0.00352 0.00165
Mg4 -0.00493 -0.00627 0.02874
Mg5 0.02050 0.00247 0.03078
Mg6 0.00084 0.00157 0.00265
Mg7 -0.00041 0.00206 -0.00992
Mg8 -0.00057 0.00217 -0.00380
Mg9 -0.00092 0.00352 -0.00080
Mg10 0.00008 0.00103 -0.00012
Sn1 -0.00093 -0.00478 -0.00563
Sn2 -0.00062 -0.00125 0.00098
Sn3 0.00110 -0.00260 -0.00738
Sn4 0.00052 0.00011 -0.00494
Sn5 0.00119 0.00316 -0.00425
Sn6 0.00036 -0.00113 -0.00317
Sn7 -0.00209 -0.00112 -0.00227
Sn8 0.00130 -0.00110 -0.00418

F18 moved by -0.00138 -0.00004 -0.01494; energy -92550.536854
O1 -0.00084 0.00120 -0.00238
O2 0.00054 0.00019 -0.00308
O3 -0.00021 -0.00235 -0.00177
O4 0.00302 -0.00174 -0.00270
F1 -0.00081 0.00219 0.00229
F2 0.00004 0.00690 0.00058
F3 -0.01280 0.00393 -0.04125
F4 0.00010 0.00070 0.00004
F5 -0.00365 0.00144 0.00369
F6 0.00037 0.00076 0.00191
F7 0.00147 0.00253 -0.00301
F8 -0.00062 0.00158 -0.00159
F9 0.00035 0.00088 -0.00290
F10 0.00001 -0.00030 -0.00218
F11 -0.00001 -0.00030 -0.00073
F12 0.00079 -0.00011 -0.00003
F13 -0.00076 -0.00136 -0.00100
F14 -0.00020 0.00097 0.00045
F15 0.00018 0.00100 0.00152
F16 -0.00088 0.00337 -0.00124
F17 0.00047 0.00070 0.00122
F18 0.02182 0.00647 0.10735
F19 -0.00018 -0.00006 0.00134
F20 -0.00376 -0.01204 0.00503
F21 -0.00049 -0.00254 -0.00441
F22 -0.00011 0.00031 -0.00104
F23 0.01447 -0.00768 -0.00618
F24 0.00066 -0.00017 -0.00210
F25 0.00024 -0.00003 -0.00155
F26 -0.00060 -0.00082 -0.00125
F27 -0.00147 -0.00119 -0.00227
F28 0.00032 -0.00011 -0.00072
Mg1 0.00071 -0.00222 -0.01715
Mg2 0.00062 0.00046 -0.00354
Mg3 0.00107 -0.00388 -0.00104
Mg4 0.00346 0.00471 -0.02541
Mg5 -0.01843 -0.00172 -0.03005
Mg6 -0.00044 -0.00209 -0.00214
Mg7 -0.00050 -0.00284 0.00931
Mg8 -0.00071 -0.00130 0.00260
Mg9 0.00050 -0.00144 0.00173
Mg10 -0.00123 -0.00172 -0.00060
Sn1 -0.00258 0.00360 0.00870
Sn2 0.00041 0.00259 -0.00049
Sn3 0.00007 0.00277 0.00365
Sn4 0.00025 0.00026 0.00149
Sn5 0.00005 -0.00065 0.00149
Sn6 0.00056 -0.00055 0.00153
Sn7 -0.00204 0.00091 0.00393
Sn8 0.00077 -0.00118 0.00393

F19 moved by 0.01500 0.00000 0.00003; energy -92550.536882
O1 -0.00094 -0.00018 0.00124
O2 -0.00141 -0.00016 0.00148
O3 0.00063 -0.00004 0.00073
O4 0.00084 0.00057 0.00040
F1 -0.00011 -0.00050 -0.00047
F2 0.00004 0.00083 -0.00025
F3 0.00021 0.00023 -0.00027
F4 -0.00188 -0.00030 -0.00065
F5 -0.00049 0.00215 0.00098
F6 0.01259 0.00720 -0.00905
F7 0.00014 0.00016 0.00018
F8 0.00025 -0.00032 -0.00009
F9 0.00024 0.00008 -0.00016
F10 0.00003 0.00077 0.00040
F11 0.00011 -0.00019 0.00047
F12 -0.00006 0.00060 0.00006
F13 -0.00030 -0.00100 0.00042
F14 0.00931 0.00055 0.00022
F15 0.00434 0.00025 0.00577
F16 -0.00038 -0.00259 -0.00584
F17 0.00161 -0.01615 0.00313
F18 0.00031 -0.00062 -0.00066
F19 -0.10424 0.03316 -0.00157
F20 0.02213 -0.00023 0.00028
F21 0.00033 0.00080 -0.00096
F22 -0.00021 -0.00073 0.00064
F23 -0.00228 -0.00088 -0.00006
F24 0.00013 0.00075 0.00080
F25 0.00055 0.00039 0.00033
F26 0.00014 -0.00014 -0.00086
F27 -0.00007 0.00004 0.00065
F28 0.00031 -0.00037 0.00044
Mg1 0.01987 -0.01751 -0.00653
Mg2 0.02940 -0.00740 0.01032
Mg3 -0.00178 0.00118 0.00216
Mg4 0.00029 0.00027 0.00071
Mg5 -0.00107 -0.00146 0.00091
Mg6 0.01415 0.00077 0.00009
Mg7 -0.00046 -0.00032 -0.00039
Mg8 -0.00059 0.00039 -0.00055
Mg9 0.00194 0.00028 -0.00101
Mg10 -0.00268 0.00029 0.00232
Sn1 -0.00191 -0.00054 0.00160
Sn2 0.00012 0.00062 -0.00101
Sn3 0.00082 0.00012 -0.00212
Sn4 -0.00013 0.00004 -0.00212
Sn5 0.00065 0.00136 -0.00150
Sn6 0.00048 -0.00087 -0.00103
Sn7 -0.00201 -0.00026 0.00072
Sn8 0.00101 -0.00109 -0.00032

F19 moved by -0.01500 0.00000 -0.00003; energy -92550.536863
O1 -0.00076 -0.00010 0.00081
O2 -0.00137 -0.00013 0.00100
O3 0.00131 0.00021 -0.00027
O4 0.00057 0.00063 0.00018
F1 0.00003 0.00074 0.00023
F2 -0.00064 -0.00038 -0.00074
F3 -0.00005 0.00037 -0.00034
F4 0.00192 -0.00034 0.00042
F5 0.00132 -0.00381 -0.00180
F6 -0.01184 -0.00634 0.00867
F7 0.00026 0.00027 0.00016
F8 0.00021 -0.00034 0.00001
F9 0.00027 0.00011 -0.00032
F10 0.00002 0.00068 0.00027
F11 -0.00046 -0.00029 0.00030
F12 0.00121 -0.00003 0.00046
F13 -0.00062 -0.00140 0.00026
F14 -0.00933 0.00014 0.00026
F15 -0.00362 -0.00053 -0.00523
F16 0.00084 0.00155 0.00617
F17 -0.00047 0.01691 -0.00462
F18 -0.00079 0.00075 -0.00079
F19 0.10829 -0.03418 0.00343
F20 -0.02211 -0.00088 -0.00033
F21 0.00034 0.00052 -0.00071
F22 0.00031 -0.00075 0.00043
F23 0.00308 -0.00013 0.00015
F24 0.00017 0.00076 0.00073
F25 0.00023 0.00004 -0.00020
F26 -0.00072 -0.00027 -0.00057
F27 0.00002 0.00025 0.00048
F28 0.00036 -0.00040 0.00040
Mg1 -0.02024 0.01776 0.00659
Mg2 -0.03433 0.00877 -0.01182
Mg3 0.00143 -0.00155 -0.00158
Mg4 -0.00049 -0.00046 0.00075
Mg5 0.00171 0.00204 -0.00046
Mg6 -0.01345 -0.00060 0.00048
Mg7 -0.00046 -0.00049 -0.00021
Mg8 -0.00069 0.00048 -0.00066
Mg9 -0.00239 0.00183 0.00199
Mg10 0.00157 -0.00097 -0.00297
Sn1 -0.00157 -0.00073 0.00142
Sn2 -0.00034 0.00068 0.00153
Sn3 0.00036 0.00007 -0.00164
Sn4 0.00091 0.00033 -0.00141
Sn5 0.00060 0.00120 -0.00127
Sn6 0.00044 -0.00081 -0.00062
Sn7 -0.00212 0.00003 0.00093
Sn8 0.00105 -0.00120 0.00005

F19 moved by 0.00005 0.01500 -0.00001; energy -92550.536563
O1 -0.00121 -0.00066 0.00161
O2 -0.00072 -0.00068 -0.00034
O3 0.00222 0.00135 -0.00172
O4 0.00017 0.00168 0.00026
F1 0.00056 0.00611 -0.00011
F2 0.00035 0.00479 0.00014
F3 0.00011 0.00254 -0.00186
F4 -0.00142 0.00834 0.00820
F5 0.00349 0.00742 0.00637
F6 0.00856 -0.00027 -0.00789
F7 0.00065 0.00257 0.00011
F8 -0.00062 0.00174 0.00127
F9 0.00022 0.00047 -0.00027
F10 0.00008 0.00119 0.00086
F11 -0.00030 -0.00066 0.00083
F12 0.00046 -0.00014 -0.00071
F13 -0.00125 -0.00238 0.00094
F14 0.00032 -0.00063 0.00303
F15 0.00179 -0.00446 0.00072
F16 -0.00232 -0.00236 0.00819
F17 -0.01619 0.03417 -0.01201
F18 -0.00160 0.00417 -0.00051
F19 0.03148 -0.14757 -0.00643
F20 -0.00039 -0.00169 0.00024
F21 0.00029 0.00235 -0.00158
F22 0.00018 -0.00128 0.00150
F23 0.00092 0.01560 -0.00759
F24 0.00003 0.00096 0.00056
F25 0.00111 0.00138 0.00142
F26 -0.00031 -0.00064 -0.00137
F27 -0.00001 0.00037 0.00017
F28 0.00132 -0.00164 0.00125
Mg1 -0.01670 0.04506 0.01262
Mg2 -0.00921 0.02553 -0.00200
Mg3 0.00302 -0.00804 -0.00381
Mg4 0.00117 -0.00935 0.00148
Mg5 -0.00340 -0.00808 0.00183
Mg6 0.00211 0.02137 0.00021
Mg7 -0.00039 -0.00260 0.00041
Mg8 -0.00082 -0.00140 -0.00493
Mg9 -0.00150 0.00189 -0.00545
Mg10 -0.00019 0.00475 0.00191
Sn1 -0.00216 -0.00366 0.00081
Sn2 -0.00062 -0.00100 0.00533
Sn3 -0.00001 0.00092 0.00173
Sn4 0.00081 0.00322 -0.00368
Sn5 0.00033 0.00131 -0.00168
Sn6 0.00063 0.00045 -0.00095
Sn7 -0.00233 -0.00020 0.00104
Sn8 0.00127 -0.00228 -0.00017

F19 moved by -0.00005 -0.01500 0.00001; energy -92550.536560
O1 -0.00048 0.00038 0.00042
O2 -0.00205 0.00040 0.00283
O3 -0.00026 -0.00117 0.00216
O4 0.00124 -0.00048 0.00032
F1 -0.00065 -0.00588 -0.00014
F2 -0.00093 -0.00434 -0.00112
F3 0.00006 -0.00191 0.00125
F4 0.00142 -0.00878 -0.00823
F5 -0.00279 -0.00924 -0.00735
F6 -0.00783 0.00085 0.00770
F7 -0.00024 -0.00214 0.00025
F8 0.00108 -0.00240 -0.00133
F9 0.00028 -0.00029 -0.00021
F10 -0.00003 0.00027 -0.00018
F11 -0.00005 0.00019 -0.00004
F12 0.00071 0.00069 0.00124
F13 0.00033 -0.00003 -0.00025
F14 -0.00032 0.00112 -0.00262
F15 -0.00102 0.00421 -0.00003
F16 0.00284 0.00139 -0.00786
F17 0.01656 -0.03240 0.01012
F18 0.00117 -0.00402 -0.00094
F19 -0.03507 0.14814 0.00772
F20 0.00044 0.00099 -0.00028
F21 0.00038 -0.00103 -0.00010
F22 -0.00009 -0.00019 -0.00043
F23 -0.00014 -0.01716 0.00792
F24 0.00026 0.00057 0.00097
F25 -0.00034 -0.00093 -0.00131
F26 -0.00028 0.00020 -0.00005
F27 -0.00004 -0.00007 0.00096
F28 -0.00063 0.00085 -0.00040
Mg1 0.01858 -0.04783 -0.01396
Mg2 0.00903 -0.02561 0.00219
Mg3 -0.00329 0.00772 0.00434
Mg4 -0.00142 0.00919 -0.00002
Mg5 0.00417 0.00854 -0.00138
Mg6 -0.00017 -0.01876 0.00052
Mg7 -0.00054 0.00179 -0.00102
Mg8 -0.00046 0.00227 0.00367
Mg9 0.00108 0.00015 0.00645
Mg10 -0.00096 -0.00541 -0.00264
Sn1 -0.00132 0.00238 0.00221
Sn2 0.00040 0.00233 -0.00475
Sn3 0.00119 -0.00077 -0.00551
Sn4 -0.00004 -0.00282 0.00020
Sn5 0.00092 0.00123 -0.00110
Sn6 0.00029 -0.00212 -0.00070
Sn7 -0.00181 -0.00002 0.00061
Sn8 0.00080 -0.00002 -0.00011

F19 moved by 0.00138 0.00004 0.01494; energy -92550.537211
O1 -0.00146 -0.00065 0.00472
O2 -0.00269 0.00029 0.00586
O3 0.00073 0.00013 0.00220
O4 0.00028 0.00108 0.00179
F1 -0.00040 0.00001 -0.00157
F2 -0.00002 0.00084 -0.00184
F3 0.00017 0.00020 -0.00128
F4 -0.00155 0.00742 0.00188
F5 0.00213 0.00524 -0.00081
F6 -0.00524 -0.00458 -0.00057
F7 0.00049 0.00065 0.00032
F8 -0.00031 0.00042 0.00030
F9 0.00023 -0.00045 0.00103
F10 0.00001 0.00136 0.00160
F11 -0.00031 0.00052 0.00347
F12 0.00107 -0.00132 0.00178
F13 -0.00012 -0.00058 0.00172
F14 0.00181 0.00236 -0.00219
F15 0.00518 0.00051 0.00604
F16 -0.00425 0.00460 0.01077
F17 0.00451 -0.01177 -0.00600
F18 -0.00030 0.00102 -0.00231
F19 -0.01183 -0.00420 -0.06004
F20 0.00240 -0.00065 -0.00481
F21 0.00036 0.00013 -0.00067
F22 0.00007 -0.00138 0.00335
F23 -0.00012 -0.00606 -0.00139
F24 0.00157 -0.00074 0.00215
F25 0.00081 0.00115 0.00121
F26 -0.00048 -0.00108 0.00069
F27 -0.00093 -0.00132 0.00156
F28 0.00036 0.00006 0.00153
Mg1 -0.00521 0.01386 0.01954
Mg2 0.01486 -0.00272 0.02250
Mg3 0.00036 -0.00204 0.00468
Mg4 -0.00060 0.00004 0.00307
Mg5 0.00035 -0.00026 0.00502
Mg6 0.00037 -0.00287 0.01620
Mg7 -0.00039 -0.00006 -0.00102
Mg8 -0.00057 -0.00111 -0.00340
Mg9 -0.00128 -0.00310 -0.00513
Mg10 -0.00012 0.00281 -0.00536
Sn1 -0.00201 -0.00122 0.00014
Sn2 -0.00016 0.00265 -0.00145
Sn3 0.00098 0.00195 -0.00613
Sn4 0.00049 -0.00043 -0.00606
Sn5 0.00104 0.00188 -0.00480
Sn6 0.00054 -0.00138 -0.00454
Sn7 -0.00200 -0.00039 -0.00144
Sn8 0.00112 -0.00081 -0.00232

F19 moved by -0.00138 -0.00004 -0.01494; energy -92550.537219
O1 -0.00023 0.00037 -0.00267
O2 -0.00010 -0.00057 -0.00334
O3 0.00121 0.00004 -0.00172
O4 0.00113 0.00012 -0.00121
F1 0.00031 0.00023 0.00132
F2 -0.00057 -0.00040 0.00085
F3 0.00000 0.00043 0.00064
F4 0.00155 -0.00788 -0.00204
F5 -0.00137 -0.00697 0.00001
F6 0.00593 0.00525 0.00049
F7 -0.00008 -0.00021 0.00001
F8 0.00076 -0.00108 -0.00038
F9 0.00027 0.00064 -0.00151
F10 0.00004 0.00010 -0.00093
F11 -0.00004 -0.00100 -0.00270
F12 0.00009 0.00190 -0.00126
F13 -0.00079 -0.00182 -0.00104
F14 -0.00181 -0.00180 0.00258
F15 -0.00459 -0.00078 -0.00553
F16 0.00492 -0.00578 -0.01072
F17 -0.00351 0.01247 0.00466
F18 -0.00016 -0.00085 0.00088
F19 0.01218 0.00448 0.05936
F20 -0.00238 -0.00012 0.00478
F21 0.00031 0.00118 -0.00099
F22 0.00002 -0.00010 -0.00229
F23 0.00090 0.00495 0.00147
F24 -0.00126 0.00223 -0.00061
F25 -0.00004 -0.00072 -0.00109
F26 -0.00010 0.00067 -0.00210
F27 0.00086 0.00158 -0.00042
F28 0.00031 -0.00083 -0.00069
Mg1 0.00466 -0.01270 -0.01890
Mg2 -0.01550 0.00288 -0.02221
Mg3 -0.00066 0.00171 -0.00407
Mg4 0.00037 -0.00024 -0.00159
Mg5 0.00036 0.00071 -0.00457
Mg6 0.00001 0.00229 -0.01561
Mg7 -0.00053 -0.00074 0.00045
Mg8 -0.00072 0.00196 0.00218
Mg9 0.00087 0.00524 0.00613
Mg10 -0.00102 -0.00354 0.00465
Sn1 -0.00147 -0.00004 0.00286
Sn2 -0.00005 -0.00134 0.00194
Sn3 0.00020 -0.00175 0.00235
Sn4 0.00028 0.00079 0.00256
Sn5 0.00021 0.00069 0.00203
Sn6 0.00038 -0.00031 0.00289
Sn7 -0.00214 0.00016 0.00308
Sn8 0.00095 -0.00148 0.00204

F20 moved by 0.01500 0.00000 0.00003; energy -92550.536853
O1 -0.00084 -0.00016 0.00123
O2 -0.00151 -0.00014 0.00145
O3 0.00105 0.00017 0.00035
O4 0.00057 0.00061 0.00038
F1 0.00026 -0.00047 0.00009
F2 -0.00036 0.00084 -0.00084
F3 -0.00187 0.00041 -0.00097
F4 0.00014 -0.00022 -0.00006
F5 0.01289 -0.00748 -0.00949
F6 -0.00050 -0.00238 0.00122
F7 0.00023 0.00021 0.00010
F8 0.00017 -0.00027 -0.00006
F9 0.00025 0.00007 -0.00021
F10 0.00002 0.00074 0.00037
F11 -0.00044 -0.00027 0.00049
F12 0.00087 0.00008 0.00040
F13 -0.00047 -0.00119 0.00036
F14 -0.00268 0.00065 0.00011
F15 -0.00029 0.00191 -0.00566
F16 0.00409 -0.00079 0.00551
F17 0.00101 0.00106 -0.00067
F18 0.00087 0.01573 0.00288
F19 0.02205 -0.00029 0.00007
F20 -0.10807 -0.03377 -0.00300
F21 0.00040 0.00067 -0.00038
F22 0.00033 -0.00078 0.00061
F23 0.00981 -0.00096 0.00008
F24 0.00034 0.00054 0.00084
F25 0.00000 -0.00011 -0.00043
F26 -0.00041 0.00002 -0.00073
F27 -0.00006 0.00013 0.00057
F28 0.00030 -0.00029 0.00048
Mg1 0.03316 0.00928 0.01204
Mg2 0.02002 0.01858 -0.00688
Mg3 0.00023 -0.00056 0.00028
Mg4 -0.00180 -0.00147 0.00269
Mg5 0.01476 -0.00188 0.00018
Mg6 -0.00114 0.00149 0.00092
Mg7 -0.00041 -0.00038 -0.00016
Mg8 -0.00064 0.00034 -0.00065
Mg9 -0.00260 0.00042 0.00318
Mg10 0.00133 0.00028 -0.00159
Sn1 -0.00149 -0.00057 0.00070
Sn2 -0.00030 0.00057 0.00031
Sn3 0.00005 0.00026 -0.00226
Sn4 0.00062 0.00015 -0.00197
Sn5 0.00065 0.00134 -0.00154
Sn6 0.00047 -0.00090 -0.00089
Sn7 -0.00203 -0.00016 0.00072
Sn8 0.00100 -0.00104 -0.00018

F20 moved by -0.01500 0.00000 -0.00003; energy -92550.536831
O1 -0.00085 -0.00011 0.00080
O2 -0.00127 -0.00014 0.00106
O3 0.00090 0.00000 0.00011
O4 0.00084 0.00059 0.00019
F1 -0.00035 0.00070 -0.00034
F2 -0.00022 -0.00040 -0.00014
F3 0.00206 0.00027 0.00031
F4 -0.00012 -0.00035 -0.00010
F5 -0.01201 0.00559 0.00842
F6 0.00121 0.00301 -0.00137
F7 0.00018 0.00022 0.00024
F8 0.00029 -0.00040 -0.00002
F9 0.00025 0.00011 -0.00027
F10 0.00003 0.00072 0.00030
F11 0.00010 -0.00021 0.00028
F12 0.00029 0.00049 0.00011
F13 -0.00045 -0.00121 0.00032
F14 0.00267 -0.00020 0.00027
F15 0.00093 -0.00218 0.00631
F16 -0.00355 -0.00024 -0.00528
F17 -0.00008 -0.00026 -0.00080
F18 -0.00114 -0.01556 -0.00434
F19 -0.02219 0.00068 -0.00063
F20 0.11254 0.03419 0.00553
F21 0.00027 0.00064 -0.00128
F22 -0.00023 -0.00070 0.00046
F23 -0.00901 -0.00030 0.00010
F24 -0.00003 0.00097 0.00069
F25 0.00077 0.00055 0.00054
F26 -0.00017 -0.00045 -0.00069
F27 0.00000 0.00015 0.00056
F28 0.00038 -0.00048 0.00036
Mg1 -0.03899 -0.00939 -0.01351
Mg2 -0.01976 -0.01753 0.00676
Mg3 -0.00051 0.00023 0.00028
Mg4 0.00153 0.00132 -0.00122
Mg5 -0.01376 0.00168 0.00032
Mg6 0.00149 -0.00208 -0.00040
Mg7 -0.00051 -0.00043 -0.00041
Mg8 -0.00064 0.00052 -0.00058
Mg9 0.00221 0.00167 -0.00216
Mg10 -0.00249 -0.00097 0.00089
Sn1 -0.00199 -0.00070 0.00230
Sn2 0.00009 0.00074 0.00022
Sn3 0.00113 -0.00007 -0.00155
Sn4 0.00015 0.00022 -0.00152
Sn5 0.00061 0.00121 -0.00123
Sn6 0.00045 -0.00079 -0.00076
Sn7 -0.00210 -0.00006 0.00093
Sn8 0.00107 -0.00124 -0.00010

F20 moved by 0.00005 0.01500 -0.00001; energy -92550.536530
O1 -0.00140 -0.00083 0.00260
O2 -0.00111 -0.00080 0.00071
O3 0.00142 0.00106 -0.00017
O4 0.00031 0.00152 0.00070
F1 -0.00069 0.00478 -0.00071
F2 -0.00087 0.00628 -0.00054
F3 0.00155 0.00925 -0.00887
F4 -0.00002 0.00193 0.00142
F5 -0.00765 -0.00192 0.00750
F6 -0.00283 0.00823 -0.00644
F7 0.00108 0.00230 -0.00122
F8 -0.00025 0.00205 -0.00007
F9 0.00020 0.00061 -0.00088
F10 0.00008 0.00108 0.00023
F11 -0.00035 -0.00091 -0.00068
F12 -0.00032 0.00162 -0.00070
F13 -0.00035 -0.00101 0.00051
F14 -0.00036 0.01695 0.00831
F15 0.00309 -0.00234 -0.00791
F16 -0.00110 -0.00472 -0.00018
F17 0.00192 0.00475 -0.00131
F18 0.01561 0.03083 0.00913
F19 0.00035 -0.00135 -0.00056
F20 -0.03619 -0.15151 0.00810
F21 0.00056 0.00194 0.00000
F22 0.00019 -0.00122 0.00014
F23 0.00011 -0.00143 -0.00274
F24 0.00099 -0.00045 0.00019
F25 0.00063 0.00020 0.00113
F26 0.00043 0.00115 -0.00148
F27 -0.00103 -0.00111 -0.00028
F28 0.00032 -0.00019 0.00078
Mg1 0.00971 0.02690 0.00279
Mg2 0.01932 0.04987 -0.01471
Mg3 -0.00148 -0.00950 -0.00038
Mg4 -0.00346 -0.00817 0.00499
Mg5 -0.00038 0.02108 0.00058
Mg6 0.00412 -0.00870 -0.00143
Mg7 -0.00031 -0.00225 0.00423
Mg8 -0.00071 -0.00180 -0.00119
Mg9 -0.00081 0.00639 -0.00150
Mg10 0.00084 0.00032 0.00537
Sn1 -0.00199 -0.00207 -0.00125
Sn2 -0.00046 -0.00240 0.00143
Sn3 0.00012 0.00318 -0.00001
Sn4 0.00095 0.00103 -0.00545
Sn5 0.00047 0.00269 -0.00094
Sn6 0.00070 -0.00062 -0.00029
Sn7 -0.00208 -0.00117 0.00114
Sn8 0.00111 -0.00151 -0.00009

F20 moved by -0.00005 -0.01500 0.00001; energy -92550.536545
O1 -0.00030 0.00055 -0.00057
O2 -0.00167 0.00051 0.00178
O3 0.00053 -0.00089 0.00062
O4 0.00110 -0.00031 -0.00012
F1 0.00062 -0.00454 0.00046
F2 0.00027 -0.00583 -0.00044
F3 -0.00140 -0.00878 0.00840
F4 0.00004 -0.00252 -0.00159
F5 0.00849 0.00032 -0.00835
F6 0.00342 -0.00745 0.00616
F7 -0.00068 -0.00187 0.00157
F8 0.00071 -0.00272 0.00001
F9 0.00030 -0.00043 0.00041
F10 -0.00003 0.00038 0.00044
F11 0.00000 0.00044 0.00146
F12 0.00148 -0.00106 0.00122
F13 -0.00057 -0.00141 0.00017
F14 0.00034 -0.01595 -0.00768
F15 -0.00238 0.00201 0.00856
F16 0.00168 0.00366 0.00056
F17 -0.00094 -0.00397 -0.00016
F18 -0.01662 -0.03161 -0.01098
F19 -0.00045 0.00134 0.00002
F20 0.03261 0.15019 -0.00624
F21 0.00011 -0.00062 -0.00169
F22 -0.00009 -0.00026 0.00094
F23 0.00069 0.00038 0.00286
F24 -0.00070 0.00197 0.00135
F25 0.00015 0.00025 -0.00100
F26 -0.00101 -0.00158 0.00006
F27 0.00098 0.00141 0.00142
F28 0.00036 -0.00060 0.00007
Mg1 -0.01056 -0.02545 -0.00241
Mg2 -0.01672 -0.04561 0.01312
Mg3 0.00115 0.00914 0.00094
Mg4 0.00327 0.00796 -0.00356
Mg5 0.00269 -0.02390 0.00004
Mg6 -0.00364 0.00821 0.00195
Mg7 -0.00061 0.00143 -0.00486
Mg8 -0.00058 0.00267 -0.00007
Mg9 0.00038 -0.00431 0.00245
Mg10 -0.00199 -0.00095 -0.00605
Sn1 -0.00149 0.00078 0.00429
Sn2 0.00025 0.00371 -0.00087
Sn3 0.00105 -0.00302 -0.00374
Sn4 -0.00017 -0.00062 0.00193
Sn5 0.00078 -0.00015 -0.00183
Sn6 0.00022 -0.00105 -0.00137
Sn7 -0.00206 0.00095 0.00051
Sn8 0.00096 -0.00078 -0.00019

F20 moved by 0.00138 0.00004 0.01494; energy -92550.537202
O1 -0.00186 -0.00092 0.00547
O2 -0.00225 -0.00001 0.00499
O3 0.00095 0.00035 0.00189
O4 0.00019 0.00122 0.00181
F1 0.00022 -0.00043 -0.00155
F2 -0.00067 0.00037 -0.00189
F3 -0.00152 -0.00760 0.00161
F4 0.00009 -0.00016 -0.00105
F5 -0.00546 0.00407 -0.00048
F6 0.00201 -0.00508 -0.00081
F7 -0.00033 -0.00051 0.00050
F8 0.00052 -0.00076 0.00012
F9 0.00023 -0.00046 0.00105
F10 0.00002 0.00134 0.00154
F11 -0.00015 0.00047 0.00326
F12 0.00097 -0.00096 0.00133
F13 0.00085 0.00022 0.00162
F14 -0.00047 0.00602 -0.00110
F15 -0.00437 -0.00507 0.01097
F16 0.00495 -0.00083 0.00603
F17 0.00040 -0.00052 -0.00238
F18 0.00415 0.01250 -0.00583
F19 0.00228 0.00024 -0.00506
F20 -0.01399 0.00310 -0.06131
F21 0.00039 0.00031 -0.00050
F22 -0.00006 -0.00141 0.00346
F23 0.00231 -0.00266 -0.00242
F24 0.00054 0.00011 0.00223
F25 0.00081 0.00144 0.00151
F26 -0.00046 -0.00121 0.00066
F27 -0.00001 -0.00032 0.00175
F28 -0.00052 0.00098 0.00131
Mg1 0.01675 0.00423 0.02309
Mg2 -0.00496 -0.01339 0.01960
Mg3 -0.00069 -0.00038 0.00262
Mg4 0.00037 0.00166 0.00528
Mg5 0.00065 0.00288 0.01616
Mg6 0.00033 0.00014 0.00502
Mg7 -0.00037 0.00107 -0.00311
Mg8 -0.00058 0.00007 -0.00133
Mg9 0.00066 -0.00220 -0.00463
Mg10 -0.00181 0.00339 -0.00536
Sn1 -0.00224 -0.00176 -0.00045
Sn2 0.00000 0.00193 -0.00061
Sn3 0.00067 0.00077 -0.00620
Sn4 0.00077 -0.00156 -0.00596
Sn5 0.00077 0.00194 -0.00483
Sn6 0.00081 -0.00129 -0.00438
Sn7 -0.00207 -0.00041 -0.00131
Sn8 0.00117 -0.00090 -0.00236

F20 moved by -0.00138 -0.00004 -0.01494; energy -92550.537203
O1 0.00016 0.00063 -0.00341
O2 -0.00053 -0.00027 -0.00249
O3 0.00100 -0.00018 -0.00142
O4 0.00122 -0.00002 -0.00123
F1 -0.00031 0.00068 0.00129
F2 0.00008 0.00007 0.00090
F3 0.00167 0.00809 -0.00223
F4 -0.00007 -0.00042 0.00086
F5 0.00627 -0.00578 -0.00028
F6 -0.00136 0.00576 0.00069
F7 0.00073 0.00094 -0.00018
F8 -0.00005 0.00009 -0.00021
F9 0.00027 0.00065 -0.00153
F10 0.00003 0.00012 -0.00087
F11 -0.00019 -0.00095 -0.00250
F12 0.00019 0.00154 -0.00081
F13 -0.00176 -0.00261 -0.00093
F14 0.00044 -0.00547 0.00147
F15 0.00524 0.00496 -0.01061
F16 -0.00454 -0.00020 -0.00583
F17 0.00056 0.00128 0.00092
F18 -0.00457 -0.01229 0.00451
F19 -0.00242 -0.00018 0.00452
F20 0.01461 -0.00406 0.06113
F21 0.00028 0.00100 -0.00116
F22 0.00016 -0.00007 -0.00240
F23 -0.00149 0.00154 0.00251
F24 -0.00024 0.00139 -0.00069
F25 -0.00004 -0.00101 -0.00138
F26 -0.00012 0.00080 -0.00207
F27 -0.00005 0.00059 -0.00062
F28 0.00118 -0.00174 -0.00046
Mg1 -0.01816 -0.00307 -0.02260
Mg2 0.00507 0.01355 -0.01914
Mg3 0.00040 0.00006 -0.00203
Mg4 -0.00060 -0.00186 -0.00377
Mg5 0.00003 -0.00230 -0.01563
Mg6 0.00008 -0.00061 -0.00450
Mg7 -0.00056 -0.00187 0.00252
Mg8 -0.00070 0.00078 0.00011
Mg9 -0.00109 0.00434 0.00561
Mg10 0.00068 -0.00412 0.00467
Sn1 -0.00124 0.00050 0.00344
Sn2 -0.00021 -0.00063 0.00112
Sn3 0.00050 -0.00057 0.00242
Sn4 0.00000 0.00191 0.00246
Sn5 0.00048 0.00063 0.00206
Sn6 0.00011 -0.00040 0.00273
Sn7 -0.00207 0.00017 0.00295
Sn8 0.00089 -0.00139 0.00208

F21 moved by 0.01500 0.00000 0.00003; energy -92550.537581
O1 -0.00053 -0.00126 0.00170
O2 -0.00239 -0.00093 0.00183
O3 0.00318 -0.00118 -0.00119
O4 0.00369 0.00267 -0.00872
F1 0.00028 0.00014 0.00009
F2 -0.00103 -0.00001 0.00019
F3 0.00013 0.00040 0.00013
F4 -0.00002 -0.00040 0.00014
F5 0.00054 -0.00044 -0.00056
F6 0.00039 -0.00021 -0.00013
F7 0.00019 0.00025 0.00042
F8 0.00026 -0.00034 0.00018
F9 0.00022 0.00013 -0.00057
F10 0.00038 0.00063 0.00016
F11 -0.00010 -0.00025 0.00031
F12 0.00408 -0.00419 -0.00176
F13 -0.00051 -0.00139 0.00042
F14 -0.00001 0.00004 0.00052
F15 0.00030 -0.00011 -0.00003
F16 0.00037 -0.00110 -0.00050
F17 -0.00053 0.00009 -0.00049
F18 -0.00153 0.00119 0.00021
F19 -0.00007 0.00000 -0.00024
F20 0.00007 -0.00019 0.00004
F21 -0.01205 0.02154 -0.01123
F22 0.00026 -0.00096 0.00048
F23 0.00026 -0.00035 0.00042
F24 0.00039 0.00095 0.00115
F25 -0.00298 0.00159 -0.00172
F26 0.00687 0.00502 0.00213
F27 -0.00004 0.00037 0.00085
F28 0.00044 -0.00066 0.00055
Mg1 -0.00015 0.00013 0.00048
Mg2 -0.00007 0.00019 0.00027
Mg3 -0.00053 0.00024 -0.00057
Mg4 0.00035 -0.00014 0.00034
Mg5 -0.00020 -0.00060 -0.00069
Mg6 0.00044 0.00008 0.00002
Mg7 -0.00052 -0.00076 -0.00072
Mg8 -0.00066 0.00066 -0.00088
Mg9 -0.00096 0.00073 0.00122
Mg10 -0.00138 0.00008 0.00050
Sn1 0.01125 -0.02217 0.01971
Sn2 -0.00906 -0.00159 0.00129
Sn3 0.00063 -0.00015 -0.00257
Sn4 0.00051 0.00060 -0.00242
Sn5 0.00079 0.00244 -0.00101
Sn6 0.00047 -0.00038 -0.00059
Sn7 -0.00091 0.00119 0.00101
Sn8 -0.00050 -0.00155 -0.00021

F21 moved by -0.01500 0.00000 -0.00003; energy -92550.537572
O1 -0.00113 0.00091 0.00035
O2 -0.00045 0.00059 0.00068
O3 -0.00123 0.00149 0.00137
O4 -0.00244 -0.00141 0.00920
F1 -0.00036 0.00012 -0.00032
F2 0.00044 0.00047 -0.00119
F3 0.00004 0.00022 -0.00075
F4 0.00004 -0.00018 -0.00030
F5 0.00025 -0.00123 -0.00028
F6 0.00026 0.00085 -0.00001
F7 0.00022 0.00018 -0.00007
F8 0.00020 -0.00032 -0.00025
F9 0.00028 0.00008 0.00007
F10 -0.00032 0.00085 0.00052
F11 -0.00025 -0.00027 0.00042
F12 -0.00281 0.00455 0.00220
F13 -0.00041 -0.00102 0.00026
F14 -0.00001 0.00050 -0.00008
F15 0.00042 -0.00019 0.00064
F16 0.00016 0.00001 0.00078
F17 0.00149 0.00067 -0.00092
F18 0.00106 -0.00106 -0.00168
F19 -0.00007 0.00009 -0.00029
F20 -0.00005 -0.00064 -0.00006
F21 0.01263 -0.01968 0.00944
F22 -0.00015 -0.00055 0.00058
F23 0.00053 -0.00077 -0.00029
F24 -0.00008 0.00056 0.00041
F25 0.00384 -0.00106 0.00179
F26 -0.00760 -0.00569 -0.00372
F27 -0.00002 -0.00008 0.00029
F28 0.00024 -0.00012 0.00030
Mg1 -0.00051 0.00126 -0.00004
Mg2 0.00010 -0.00018 -0.00006
Mg3 0.00024 -0.00058 0.00109
Mg4 -0.00060 -0.00006 0.00112
Mg5 0.00092 0.00108 0.00112
Mg6 -0.00004 -0.00059 0.00046
Mg7 -0.00040 -0.00006 0.00012
Mg8 -0.00062 0.00020 -0.00036
Mg9 0.00047 0.00145 -0.00018
Mg10 0.00024 -0.00069 -0.00120
Sn1 -0.01421 0.02027 -0.01640
Sn2 0.00864 0.00323 -0.00032
Sn3 0.00054 0.00034 -0.00123
Sn4 0.00026 -0.00021 -0.00110
Sn5 0.00047 0.00020 -0.00174
Sn6 0.00044 -0.00123 -0.00100
Sn7 -0.00325 -0.00145 0.00065
Sn8 0.00259 -0.00082 -0.00005

F21 moved by 0.00005 0.01500 -0.00001; energy -92550.536759
O1 -0.00316 0.00580 -0.00174
O2 0.00333 0.00430 -0.00113
O3 -0.00064 -0.00948 0.01077
O4 0.00387 -0.00907 0.00102
F1 -0.00008 -0.00142 -0.00115
F2 -0.00066 -0.00105 -0.00464
F3 0.00016 -0.00039 -0.00101
F4 0.00017 -0.00014 -0.00197
F5 -0.00002 -0.00079 0.00117
F6 -0.00068 0.00627 -0.00289
F7 0.00017 -0.00030 -0.00109
F8 0.00015 -0.00076 -0.00135
F9 0.00046 -0.00193 0.00048
F10 -0.00022 -0.00088 -0.00063
F11 0.00023 0.00320 0.00309
F12 0.00405 0.00653 0.00434
F13 -0.00015 -0.00041 0.00026
F14 -0.00018 0.00137 -0.00227
F15 -0.00033 0.00277 0.00136
F16 0.00082 0.00360 0.00243
F17 0.00075 0.00101 -0.00176
F18 -0.00017 0.00185 0.00248
F19 0.00007 0.00174 -0.00081
F20 0.00003 0.00087 -0.00036
F21 0.02111 -0.12311 0.08277
F22 -0.00084 0.00209 0.00013
F23 0.00025 -0.00111 -0.00048
F24 -0.00087 0.00052 -0.00134
F25 0.00033 -0.00147 0.00220
F26 -0.00349 0.00773 0.00660
F27 0.00014 -0.00041 -0.00054
F28 -0.00010 0.00072 -0.00002
Mg1 -0.00037 -0.00118 -0.00076
Mg2 0.00118 -0.00393 0.00197
Mg3 0.00082 0.00013 0.00450
Mg4 -0.00008 0.00338 0.00257
Mg5 -0.00002 0.00162 0.00012
Mg6 -0.00103 -0.00364 0.00649
Mg7 -0.00037 0.00136 0.00168
Mg8 -0.00053 0.00038 0.00141
Mg9 0.00324 -0.00551 -0.00429
Mg10 -0.00018 -0.01153 -0.00353
Sn1 -0.02246 0.12726 -0.07848
Sn2 -0.00528 -0.00014 -0.01535
Sn3 0.00071 0.00016 0.00088
Sn4 -0.00025 -0.00192 0.00116
Sn5 -0.00089 -0.00588 -0.00230
Sn6 0.00142 -0.00557 -0.00408
Sn7 -0.00100 0.00233 -0.00555
Sn8 0.00057 0.00509 -0.00037

F21 moved by -0.00005 -0.01500 0.00001; energy -92550.536770
O1 0.00146 -0.00605 0.00376
O2 -0.00608 -0.00457 0.00361
O3 0.00262 0.00957 -0.01020
O4 -0.00247 0.01013 -0.00028
F1 0.00000 0.00166 0.00089
F2 0.00008 0.00154 0.00364
F3 0.00001 0.00101 0.00038
F4 -0.00015 -0.00043 0.00179
F5 0.00080 -0.00091 -0.00200
F6 0.00137 -0.00576 0.00283
F7 0.00023 0.00074 0.00142
F8 0.00031 0.00010 0.00127
F9 0.00004 0.00212 -0.00095
F10 0.00027 0.00233 0.00131
F11 -0.00057 -0.00368 -0.00233
F12 -0.00308 -0.00604 -0.00389
F13 -0.00077 -0.00199 0.00042
F14 0.00016 -0.00080 0.00270
F15 0.00106 -0.00305 -0.00075
F16 -0.00030 -0.00467 -0.00212
F17 0.00020 -0.00021 0.00027
F18 -0.00029 -0.00164 -0.00382
F19 -0.00022 -0.00164 0.00028
F20 -0.00001 -0.00170 0.00034
F21 -0.01965 0.11829 -0.07805
F22 0.00093 -0.00355 0.00093
F23 0.00054 -0.00002 0.00060
F24 0.00117 0.00098 0.00286
F25 0.00041 0.00193 -0.00208
F26 0.00315 -0.00819 -0.00811
F27 -0.00020 0.00068 0.00167
F28 0.00077 -0.00149 0.00086
Mg1 -0.00029 0.00259 0.00121
Mg2 -0.00119 0.00392 -0.00175
Mg3 -0.00112 -0.00050 -0.00391
Mg4 -0.00015 -0.00355 -0.00105
Mg5 0.00073 -0.00109 0.00035
Mg6 0.00146 0.00311 -0.00604
Mg7 -0.00055 -0.00216 -0.00226
Mg8 -0.00076 0.00047 -0.00263
Mg9 -0.00367 0.00764 0.00525
Mg10 -0.00098 0.01092 0.00288
Sn1 0.01808 -0.12188 0.07494
Sn2 0.00513 0.00121 0.01580
Sn3 0.00046 0.00003 -0.00464
Sn4 0.00102 0.00228 -0.00465
Sn5 0.00213 0.00838 -0.00042
Sn6 -0.00049 0.00389 0.00245
Sn7 -0.00313 -0.00262 0.00718
Sn8 0.00153 -0.00730 0.00007

F21 moved by 0.00138 0.00004 0.01494; energy -92550.536907
O1 -0.00029 -0.00259 0.00394
O2 -0.00356 -0.00175 0.00412
O3 0.00836 0.00033 -0.00047
O4 -0.00657 -0.00306 0.01462
F1 -0.00012 0.00076 0.00130
F2 0.00040 -0.00143 0.00745
F3 0.00028 0.00097 0.00220
F4 -0.00038 -0.00090 0.00188
F5 0.00095 0.00016 -0.00268
F6 0.00103 -0.00375 -0.00025
F7 0.00010 0.00032 0.00266
F8 0.00050 -0.00016 0.00226
F9 0.00023 0.00044 0.00126
F10 -0.00011 0.00194 0.00281
F11 -0.00034 -0.00144 -0.00092
F12 0.00176 -0.00072 -0.00214
F13 -0.00050 -0.00139 0.00133
F14 0.00033 -0.00135 0.00213
F15 0.00069 -0.00115 -0.00149
F16 0.00004 -0.00246 -0.00255
F17 0.00007 -0.00023 -0.00172
F18 -0.00027 0.00769 0.00293
F19 -0.00019 -0.00068 -0.00009
F20 0.00046 0.00047 0.00027
F21 -0.01065 0.07976 -0.10005
F22 0.00044 -0.00185 0.00035
F23 -0.00016 0.00077 0.00167
F24 0.00053 0.00071 0.00269
F25 -0.00120 0.00103 -0.00263
F26 -0.00273 0.00046 -0.00265
F27 0.00010 0.00050 0.00199
F28 0.00062 -0.00093 0.00153
Mg1 0.00082 -0.00167 0.00170
Mg2 -0.00084 0.00206 0.00034
Mg3 -0.00231 0.00188 -0.00434
Mg4 0.00139 -0.00331 -0.00624
Mg5 -0.00158 -0.00315 -0.00170
Mg6 0.00180 0.00494 -0.00364
Mg7 -0.00057 -0.00121 -0.00445
Mg8 -0.00068 0.00068 -0.00448
Mg9 -0.00237 0.00385 0.00504
Mg10 -0.00065 0.00258 0.00405
Sn1 0.01274 -0.08033 0.07367
Sn2 -0.00072 0.00162 0.01604
Sn3 0.00066 -0.00019 -0.00550
Sn4 0.00075 0.00122 -0.00525
Sn5 0.00142 0.00511 -0.00186
Sn6 0.00026 -0.00011 -0.00062
Sn7 -0.00339 -0.00384 -0.00191
Sn8 0.00343 -0.00054 -0.00261

F21 moved by -0.00138 -0.00004 -0.01494; energy -92550.536917
O1 -0.00140 0.00227 -0.00186
O2 0.00074 0.00145 -0.00159
O3 -0.00663 -0.00010 0.00070
O4 0.00825 0.00446 -0.01454
F1 0.00004 -0.00051 -0.00153
F2 -0.00097 0.00182 -0.00818
F3 -0.00011 -0.00034 -0.00280
F4 0.00039 0.00030 -0.00203
F5 -0.00018 -0.00182 0.00183
F6 -0.00037 0.00434 0.00007
F7 0.00030 0.00011 -0.00230
F8 -0.00003 -0.00051 -0.00231
F9 0.00027 -0.00026 -0.00172
F10 0.00016 -0.00048 -0.00214
F11 -0.00001 0.00097 0.00169
F12 -0.00062 0.00133 0.00268
F13 -0.00041 -0.00102 -0.00063
F14 -0.00034 0.00187 -0.00169
F15 0.00003 0.00089 0.00207
F16 0.00048 0.00142 0.00282
F17 0.00088 0.00100 0.00021
F18 -0.00018 -0.00737 -0.00429
F19 0.00005 0.00078 -0.00045
F20 -0.00044 -0.00126 -0.00030
F21 0.01162 -0.08340 0.10120
F22 -0.00034 0.00037 0.00072
F23 0.00094 -0.00187 -0.00153
F24 -0.00022 0.00080 -0.00115
F25 0.00199 -0.00060 0.00274
F26 0.00219 -0.00084 0.00127
F27 -0.00015 -0.00020 -0.00084
F28 0.00006 0.00015 -0.00067
Mg1 -0.00146 0.00300 -0.00125
Mg2 0.00084 -0.00207 -0.00007
Mg3 0.00197 -0.00218 0.00486
Mg4 -0.00159 0.00307 0.00762
Mg5 0.00226 0.00360 0.00214
Mg6 -0.00136 -0.00537 0.00414
Mg7 -0.00036 0.00039 0.00382
Mg8 -0.00061 0.00020 0.00322
Mg9 0.00193 -0.00172 -0.00399
Mg10 -0.00049 -0.00331 -0.00468
Sn1 -0.01653 0.08377 -0.07300
Sn2 0.00047 -0.00037 -0.01555
Sn3 0.00052 0.00036 0.00169
Sn4 0.00003 -0.00083 0.00171
Sn5 -0.00016 -0.00253 -0.00090
Sn6 0.00066 -0.00156 -0.00104
Sn7 -0.00076 0.00365 0.00353
Sn8 -0.00139 -0.00182 0.00232

F22 moved by 0.01500 0.00000 0.00003; energy -92550.537317
O1 -0.00056 0.00497 -0.00677
O2 0.00681 0.00563 0.00492
O3 0.00113 -0.00175 -0.00019
O4 0.00145 -0.00172 -0.00033
F1 -0.00005 0.00008 -0.00012
F2 -0.00030 0.00018 -0.00044
F3 0.00009 0.00025 -0.00038
F4 0.00000 -0.00030 0.00009
F5 -0.00017 -0.00074 -0.00087
F6 0.00083 0.00023 -0.00013
F7 0.00014 0.00000 0.00022
F8 0.00030 -0.00054 0.00006
F9 0.00031 -0.00119 -0.00015
F10 0.00003 -0.00030 0.00045
F11 0.02637 -0.00122 0.00058
F12 -0.00007 0.00236 0.00082
F13 0.00114 -0.00072 0.00211
F14 0.00001 0.00040 0.00000
F15 0.00173 -0.00164 -0.00434
F16 0.00221 -0.00081 0.00615
F17 0.00044 0.00028 -0.00079
F18 -0.00012 0.00003 -0.00056
F19 -0.00033 0.00019 -0.00022
F20 0.00029 -0.00026 -0.00015
F21 0.00054 -0.00023 -0.00046
F22 -0.04718 0.00157 0.00922
F23 0.00034 -0.00055 0.00003
F24 -0.00080 0.00093 -0.00015
F25 0.00433 0.00662 -0.00215
F26 -0.00037 -0.00044 -0.00086
F27 0.00043 0.00005 0.00003
F28 -0.00036 -0.00019 0.00127
Mg1 -0.00009 0.00099 -0.00070
Mg2 -0.00007 0.00031 0.00123
Mg3 -0.00023 -0.00011 0.00018
Mg4 -0.00005 0.00002 0.00068
Mg5 0.00023 0.00017 0.00044
Mg6 0.00028 -0.00030 0.00019
Mg7 -0.00039 0.00031 0.00021
Mg8 -0.00067 0.00114 -0.00155
Mg9 0.00926 0.00586 -0.01338
Mg10 -0.00521 -0.00177 -0.00158
Sn1 -0.00363 -0.00028 0.00026
Sn2 0.00069 0.00087 0.00056
Sn3 0.00150 -0.00093 -0.00224
Sn4 -0.00080 -0.00194 -0.00116
Sn5 -0.00959 -0.00458 0.00514
Sn6 0.01115 -0.01381 0.00344
Sn7 -0.00238 0.00259 0.00180
Sn8 0.00134 0.00036 -0.00045

F22 moved by -0.01500 0.00000 -0.00003; energy -92550.537319
O1 -0.00115 -0.00523 0.00870
O2 -0.00950 -0.00576 -0.00256
O3 0.00083 0.00188 0.00065
O4 -0.00003 0.00290 0.00091
F1 -0.00004 0.00016 -0.00013
F2 -0.00029 0.00026 -0.00054
F3 0.00008 0.00037 -0.00024
F4 0.00002 -0.00028 -0.00026
F5 0.00094 -0.00092 0.00002
F6 -0.00017 0.00041 -0.00002
F7 0.00026 0.00043 0.00011
F8 0.00016 -0.00013 -0.00013
F9 0.00019 0.00135 -0.00032
F10 0.00002 0.00174 0.00022
F11 -0.02661 0.00099 0.00017
F12 0.00120 -0.00180 -0.00030
F13 -0.00203 -0.00167 -0.00139
F14 -0.00003 0.00016 0.00042
F15 -0.00098 0.00138 0.00498
F16 -0.00170 -0.00023 -0.00578
F17 0.00052 0.00049 -0.00068
F18 -0.00033 0.00013 -0.00087
F19 0.00018 -0.00008 -0.00033
F20 -0.00027 -0.00055 0.00011
F21 0.00013 0.00154 -0.00121
F22 0.04658 -0.00343 -0.00759
F23 0.00045 -0.00057 0.00008
F24 0.00108 0.00058 0.00166
F25 -0.00353 -0.00622 0.00232
F26 -0.00020 0.00004 -0.00056
F27 -0.00047 0.00023 0.00109
F28 0.00102 -0.00058 -0.00041
Mg1 -0.00056 0.00037 0.00114
Mg2 0.00008 -0.00033 -0.00098
Mg3 -0.00007 -0.00022 0.00039
Mg4 -0.00018 -0.00020 0.00079
Mg5 0.00048 0.00032 0.00002
Mg6 0.00013 -0.00021 0.00033
Mg7 -0.00054 -0.00110 -0.00079
Mg8 -0.00061 -0.00027 0.00030
Mg9 -0.00934 -0.00365 0.01405
Mg10 0.00409 0.00103 0.00080
Sn1 0.00015 -0.00099 0.00274
Sn2 -0.00091 0.00045 -0.00003
Sn3 -0.00033 0.00111 -0.00152
Sn4 0.00156 0.00228 -0.00234
Sn5 0.01089 0.00706 -0.00777
Sn6 -0.01017 0.01219 -0.00528
Sn7 -0.00175 -0.00278 -0.00015
Sn8 0.00072 -0.00260 0.00016

F22 moved by 0.00005 0.01500 -0.00001; energy -92550.537127
O1 0.00457 -0.00605 -0.00152
O2 -0.00748 -0.01392 0.00432
O3 -0.00015 0.00739 0.00193
O4 0.00135 0.00787 0.00311
F1 -0.00006 0.00057 -0.00062
F2 -0.00033 0.00061 -0.00093
F3 0.00009 0.00045 -0.00083
F4 0.00004 -0.00005 -0.00111
F5 0.00029 -0.00068 -0.00276
F6 0.00038 -0.00006 -0.00022
F7 0.00028 0.00081 -0.00013
F8 0.00010 0.00043 -0.00044
F9 -0.00074 0.00315 -0.00029
F10 0.00064 0.00737 0.00253
F11 0.00160 -0.00374 0.00104
F12 0.00047 0.00558 0.00308
F13 -0.00443 -0.00133 -0.00470
F14 0.00001 0.00038 -0.00073
F15 0.00003 -0.00233 0.00147
F16 -0.00115 -0.00283 -0.00155
F17 0.00048 0.00047 -0.00128
F18 -0.00021 0.00027 -0.00176
F19 -0.00006 -0.00050 -0.00092
F20 -0.00003 -0.00088 -0.00069
F21 0.00013 0.00346 -0.00193
F22 0.00280 -0.07185 0.06023
F23 0.00038 -0.00070 -0.00100
F24 0.00122 -0.00055 0.00233
F25 0.00728 0.00972 -0.00390
F26 0.00046 0.00074 0.00117
F27 -0.00064 -0.00097 0.00175
F28 0.00163 -0.00030 -0.00172
Mg1 0.00000 0.00133 0.00244
Mg2 -0.00012 0.00083 0.00107
Mg3 -0.00010 -0.00087 0.00147
Mg4 -0.00019 -0.00068 0.00189
Mg5 0.00023 0.00006 0.00209
Mg6 0.00026 -0.00023 0.00133
Mg7 -0.00042 -0.00137 -0.00089
Mg8 -0.00059 -0.00284 0.00137
Mg9 0.00455 0.01807 -0.02178
Mg10 -0.00164 0.00199 -0.00304
Sn1 -0.00534 -0.00641 0.00019
Sn2 0.00032 -0.00402 -0.00127
Sn3 0.00016 0.00317 -0.00197
Sn4 0.00087 0.00299 0.00096
Sn5 0.00423 0.01472 -0.01027
Sn6 -0.00978 0.04957 -0.02302
Sn7 -0.00251 -0.01002 -0.00283
Sn8 0.00108 -0.00880 -0.00168

F22 moved by -0.00005 -0.01500 0.00001; energy -92550.537159
O1 -0.00628 0.00570 0.00363
O2 0.00473 0.01357 -0.00174
O3 0.00210 -0.00721 -0.00144
O4 0.00005 -0.00668 -0.00253
F1 -0.00003 -0.00033 0.00037
F2 -0.00026 -0.00017 -0.00006
F3 0.00008 0.00018 0.00020
F4 -0.00001 -0.00053 0.00092
F5 0.00049 -0.00097 0.00192
F6 0.00028 0.00068 0.00006
F7 0.00012 -0.00037 0.00045
F8 0.00036 -0.00109 0.00035
F9 0.00125 -0.00296 -0.00019
F10 -0.00060 -0.00592 -0.00188
F11 -0.00195 0.00321 -0.00019
F12 0.00074 -0.00493 -0.00248
F13 0.00346 -0.00108 0.00531
F14 -0.00003 0.00016 0.00115
F15 0.00072 0.00202 -0.00094
F16 0.00162 0.00182 0.00173
F17 0.00047 0.00029 -0.00019
F18 -0.00024 -0.00010 0.00033
F19 -0.00008 0.00059 0.00036
F20 0.00005 0.00008 0.00064
F21 0.00054 -0.00217 0.00028
F22 -0.00159 0.06850 -0.05772
F23 0.00041 -0.00041 0.00112
F24 -0.00092 0.00207 -0.00080
F25 -0.00664 -0.00938 0.00415
F26 -0.00105 -0.00120 -0.00259
F27 0.00059 0.00126 -0.00063
F28 -0.00094 -0.00048 0.00254
Mg1 -0.00065 0.00000 -0.00196
Mg2 0.00014 -0.00083 -0.00078
Mg3 -0.00020 0.00054 -0.00089
Mg4 -0.00004 0.00049 -0.00042
Mg5 0.00048 0.00041 -0.00163
Mg6 0.00015 -0.00027 -0.00079
Mg7 -0.00051 0.00056 0.00032
Mg8 -0.00069 0.00369 -0.00256
Mg9 -0.00512 -0.01598 0.02362
Mg10 0.00050 -0.00257 0.00238
Sn1 0.00188 0.00511 0.00285
Sn2 -0.00052 0.00538 0.00178
Sn3 0.00102 -0.00300 -0.00180
Sn4 -0.00008 -0.00256 -0.00446
Sn5 -0.00290 -0.01231 0.00735
Sn6 0.00975 -0.04904 0.01901
Sn7 -0.00162 0.00978 0.00445
Sn8 0.00097 0.00651 0.00138

F22 moved by 0.00138 0.00004 0.01494; energy -92550.536584
O1 -0.00862 -0.00222 0.01265
O2 0.00380 0.00103 0.01077
O3 0.00107 -0.00245 -0.00644
O4 0.00200 -0.00317 -0.00578
F1 0.00002 -0.00039 0.00104
F2 -0.00022 0.00023 0.00058
F3 0.00004 0.00012 0.00163
F4 -0.00004 -0.00031 0.00203
F5 0.00005 -0.00357 0.00406
F6 -0.00020 0.00266 0.00228
F7 0.00016 -0.00009 0.00142
F8 0.00033 -0.00066 0.00123
F9 0.00029 0.00003 -0.00048
F10 0.00026 -0.00171 -0.00042
F11 0.00227 -0.00116 -0.00940
F12 0.00027 0.00723 -0.00099
F13 0.00137 -0.00200 0.00319
F14 -0.00004 0.00012 0.00342
F15 -0.00506 0.00478 0.00953
F16 0.00792 -0.00176 0.01296
F17 0.00045 0.00157 0.00058
F18 -0.00026 -0.00112 0.00087
F19 0.00000 0.00103 0.00255
F20 0.00010 -0.00079 0.00291
F21 0.00030 0.00019 -0.00099
F22 0.00554 0.05838 -0.14728
F23 0.00046 -0.00049 0.00326
F24 -0.00064 0.00208 0.00015
F25 -0.00554 -0.00895 -0.00107
F26 -0.00014 0.00134 -0.00449
F27 0.00055 0.00161 0.00079
F28 0.00016 -0.00144 0.00169
Mg1 -0.00056 0.00283 -0.00733
Mg2 0.00021 -0.00293 -0.00679
Mg3 -0.00008 -0.00001 -0.00271
Mg4 -0.00007 0.00052 -0.00227
Mg5 0.00064 0.00181 -0.00419
Mg6 0.00012 -0.00164 -0.00362
Mg7 -0.00067 -0.00084 -0.00198
Mg8 -0.00074 0.00271 -0.00349
Mg9 -0.01340 -0.02190 0.07718
Mg10 -0.00328 -0.00889 0.00235
Sn1 0.00124 0.00334 0.00765
Sn2 0.00081 -0.00197 0.00400
Sn3 0.00198 -0.00385 -0.00659
Sn4 0.00048 0.00155 -0.00755
Sn5 0.00110 0.00102 0.00978
Sn6 0.00683 -0.02616 0.03103
Sn7 -0.00198 0.00475 0.00636
Sn8 0.00069 -0.00045 0.00587

F22 moved by -0.00138 -0.00004 -0.01494; energy -92550.536592
O1 0.00714 0.00217 -0.01108
O2 -0.00681 -0.00129 -0.00850
O3 0.00089 0.00262 0.00685
O4 -0.00057 0.00437 0.00632
F1 -0.00010 0.00062 -0.00128
F2 -0.00037 0.00022 -0.00156
F3 0.00013 0.00049 -0.00223
F4 0.00006 -0.00027 -0.00220
F5 0.00072 0.00186 -0.00484
F6 0.00086 -0.00199 -0.00242
F7 0.00024 0.00052 -0.00107
F8 0.00013 0.00000 -0.00130
F9 0.00021 0.00016 0.00001
F10 -0.00020 0.00318 0.00111
F11 -0.00263 0.00065 0.01015
F12 0.00090 -0.00664 0.00148
F13 -0.00226 -0.00039 -0.00248
F14 0.00002 0.00044 -0.00299
F15 0.00567 -0.00498 -0.00880
F16 -0.00718 0.00071 -0.01235
F17 0.00051 -0.00078 -0.00204
F18 -0.00019 0.00125 -0.00231
F19 -0.00014 -0.00092 -0.00307
F20 -0.00008 -0.00002 -0.00292
F21 0.00037 0.00113 -0.00069
F22 -0.00329 -0.05903 0.14347
F23 0.00033 -0.00064 -0.00312
F24 0.00096 -0.00059 0.00141
F25 0.00630 0.00939 0.00112
F26 -0.00046 -0.00175 0.00305
F27 -0.00061 -0.00133 0.00036
F28 0.00051 0.00068 -0.00084
Mg1 -0.00009 -0.00144 0.00771
Mg2 -0.00020 0.00287 0.00700
Mg3 -0.00023 -0.00033 0.00327
Mg4 -0.00016 -0.00070 0.00372
Mg5 0.00008 -0.00129 0.00462
Mg6 0.00030 0.00111 0.00413
Mg7 -0.00026 0.00004 0.00136
Mg8 -0.00054 -0.00185 0.00223
Mg9 0.01139 0.02085 -0.06916
Mg10 0.00211 0.00814 -0.00290
Sn1 -0.00474 -0.00459 -0.00460
Sn2 -0.00103 0.00327 -0.00344
Sn3 -0.00082 0.00407 0.00279
Sn4 0.00029 -0.00122 0.00406
Sn5 0.00029 0.00152 -0.01278
Sn6 -0.00665 0.02658 -0.03439
Sn7 -0.00216 -0.00497 -0.00471
Sn8 0.00137 -0.00190 -0.00613

F23 moved by 0.01500 0.00000 0.00003; energy -92550.536946
O1 -0.00093 -0.00025 0.00095
O2 -0.00097 0.00001 0.00122
O3 0.00084 -0.00003 0.00022
O4 0.00085 0.00057 0.00022
F1 0.00097 0.01590 0.00374
F2 0.00024 -0.00128 -0.00062
F3 0.02098 -0.00122 0.00149
F4 -0.00028 -0.00015 -0.00030
F5 -0.00161 -0.00256 0.01552
F6 0.00041 0.00024 -0.00009
F7 -0.00013 -0.00132 0.00148
F8 0.00060 -0.00046 -0.00030
F9 0.00032 0.00011 -0.00014
F10 -0.00004 0.00072 0.00041
F11 -0.00014 -0.00022 0.00037
F12 0.00052 0.00030 0.00026
F13 -0.00064 -0.00156 0.00017
F14 0.00025 0.00018 0.00024
F15 0.00061 -0.00050 0.00042
F16 -0.00043 -0.00038 -0.00058
F17 0.00041 0.00104 -0.00054
F18 0.01853 -0.00728 -0.01686
F19 -0.00275 0.00052 -0.00052
F20 0.00940 -0.00067 0.00097
F21 0.00020 0.00051 -0.00138
F22 -0.00001 -0.00076 0.00061
F23 -0.09646 0.00504 -0.00690
F24 -0.00073 0.00218 0.00072
F25 0.00077 0.00049 0.00042
F26 -0.00024 -0.00023 -0.00069
F27 0.00008 -0.00067 -0.00015
F28 0.00032 -0.00035 0.00051
Mg1 0.01479 0.00116 -0.00382
Mg2 -0.00032 0.00090 -0.00017
Mg3 -0.00176 -0.00165 0.00101
Mg4 0.01943 -0.01357 -0.00200
Mg5 0.01913 0.00394 0.00888
Mg6 0.00060 -0.00031 0.00034
Mg7 -0.00208 -0.00027 -0.00144
Mg8 -0.00009 0.00089 -0.00069
Mg9 0.00012 0.00184 -0.00111
Mg10 -0.00078 -0.00040 -0.00030
Sn1 -0.00183 -0.00063 0.00267
Sn2 -0.00002 0.00072 0.00008
Sn3 0.00211 -0.00013 -0.00134
Sn4 -0.00021 0.00051 -0.00176
Sn5 0.00054 0.00117 -0.00127
Sn6 0.00041 -0.00076 -0.00071
Sn7 -0.00208 -0.00003 0.00085
Sn8 0.00109 -0.00127 -0.00012

F23 moved by -0.01500 0.00000 -0.00003; energy -92550.536922
O1 -0.00077 -0.00003 0.00109
O2 -0.00177 -0.00029 0.00120
O3 0.00111 0.00020 0.00024
O4 0.00057 0.00063 0.00035
F1 -0.00085 -0.01564 -0.00400
F2 -0.00083 0.00171 -0.00036
F3 -0.02067 0.00156 -0.00196
F4 0.00030 -0.00043 0.00013
F5 0.00258 0.00085 -0.01621
F6 0.00024 0.00041 -0.00006
F7 0.00049 0.00176 -0.00116
F8 -0.00012 -0.00023 0.00023
F9 0.00018 0.00007 -0.00033
F10 0.00009 0.00073 0.00026
F11 -0.00021 -0.00025 0.00040
F12 0.00063 0.00027 0.00026
F13 -0.00027 -0.00085 0.00051
F14 -0.00027 0.00038 0.00018
F15 0.00011 0.00024 0.00018
F16 0.00094 -0.00066 0.00087
F17 0.00055 -0.00027 -0.00093
F18 -0.01880 0.00722 0.01498
F19 0.00261 -0.00051 0.00001
F20 -0.00941 -0.00001 -0.00111
F21 0.00047 0.00081 -0.00030
F22 0.00010 -0.00072 0.00045
F23 0.09959 -0.00398 0.00996
F24 0.00102 -0.00066 0.00083
F25 0.00001 -0.00004 -0.00029
F26 -0.00035 -0.00019 -0.00073
F27 -0.00011 0.00097 0.00132
F28 0.00035 -0.00042 0.00034
Mg1 -0.01511 0.00064 0.00359
Mg2 0.00030 -0.00098 0.00043
Mg3 0.00144 0.00131 -0.00042
Mg4 -0.01923 0.01221 0.00341
Mg5 -0.02213 -0.00436 -0.01029
Mg6 -0.00017 -0.00020 0.00018
Mg7 0.00117 -0.00049 0.00076
Mg8 -0.00120 -0.00002 -0.00055
Mg9 -0.00054 0.00028 0.00209
Mg10 -0.00037 -0.00030 -0.00037
Sn1 -0.00165 -0.00065 0.00035
Sn2 -0.00019 0.00059 0.00046
Sn3 -0.00097 0.00024 -0.00246
Sn4 0.00099 -0.00012 -0.00174
Sn5 0.00070 0.00137 -0.00150
Sn6 0.00051 -0.00091 -0.00092
Sn7 -0.00206 -0.00019 0.00080
Sn8 0.00098 -0.00101 -0.00016

F23 moved by 0.00005 0.01500 -0.00001; energy -92550.536804
O1 -0.00038 -0.00024 0.00263
O2 -0.00408 0.00002 0.00728
O3 0.00065 0.00002 0.00102
O4 0.00074 0.00059 0.00065
F1 0.01564 0.03231 0.01019
F2 -0.00100 0.00473 0.00037
F3 -0.00254 -0.00208 -0.00238
F4 -0.00036 0.00312 -0.00015
F5 -0.00157 -0.00906 -0.00541
F6 0.00077 0.00197 -0.00046
F7 -0.00170 0.00503 -0.00578
F8 0.00022 0.00139 -0.00209
F9 0.00018 0.00043 -0.00168
F10 0.00010 0.00075 -0.00092
F11 -0.00033 -0.00022 0.00053
F12 0.00012 0.00135 0.00036
F13 0.00023 0.00088 0.00045
F14 0.00007 0.00325 0.00028
F15 0.00011 0.00003 -0.00068
F16 0.00034 -0.00082 -0.00156
F17 -0.00013 0.00488 0.00003
F18 -0.00800 -0.00486 0.00717
F19 -0.00044 0.01667 -0.00592
F20 -0.00028 -0.00133 -0.00210
F21 0.00054 0.00012 0.00047
F22 0.00006 -0.00088 0.00061
F23 0.00336 -0.11413 -0.00378
F24 0.00218 -0.00288 -0.00013
F25 0.00013 -0.00033 -0.00008
F26 0.00019 0.00077 -0.00040
F27 -0.00106 -0.00324 -0.00157
F28 -0.00054 0.00210 0.00025
Mg1 0.00169 0.01981 -0.00441
Mg2 0.00262 -0.00506 0.00226
Mg3 -0.00190 -0.00968 0.00191
Mg4 -0.01135 0.03802 0.00256
Mg5 0.00663 0.02232 0.00063
Mg6 -0.00095 -0.00871 -0.00065
Mg7 0.00057 0.00109 0.00538
Mg8 -0.00113 -0.00417 0.00256
Mg9 0.00005 0.00217 0.00158
Mg10 -0.00059 -0.00161 0.00050
Sn1 -0.00173 0.00056 -0.00008
Sn2 -0.00002 -0.00071 -0.00140
Sn3 0.00198 0.00983 -0.00279
Sn4 0.00014 -0.00341 -0.00309
Sn5 0.00162 0.00328 -0.00190
Sn6 0.00011 -0.00238 -0.00189
Sn7 -0.00194 -0.00135 0.00118
Sn8 0.00095 -0.00029 0.00047

F23 moved by -0.00005 -0.01500 0.00001; energy -92550.536800
O1 -0.00131 -0.00004 -0.00058
O2 0.00130 -0.00030 -0.00478
O3 0.00131 0.00016 -0.00057
O4 0.00066 0.00062 -0.00006
F1 -0.01627 -0.03304 -0.01085
F2 0.00042 -0.00430 -0.00136
F3 0.00272 0.00279 0.00173
F4 0.00038 -0.00370 -0.00001
F5 0.00243 0.00728 0.00494
F6 -0.00010 -0.00134 0.00029
F7 0.00215 -0.00464 0.00619
F8 0.00024 -0.00205 0.00203
F9 0.00033 -0.00024 0.00121
F10 -0.00005 0.00071 0.00160
F11 -0.00001 -0.00026 0.00025
F12 0.00104 -0.00078 0.00015
F13 -0.00115 -0.00329 0.00024
F14 -0.00009 -0.00271 0.00015
F15 0.00061 -0.00032 0.00128
F16 0.00018 -0.00025 0.00186
F17 0.00108 -0.00410 -0.00151
F18 0.00748 0.00514 -0.00855
F19 0.00030 -0.01609 0.00516
F20 0.00031 0.00047 0.00205
F21 0.00013 0.00121 -0.00214
F22 0.00004 -0.00060 0.00046
F23 -0.00503 0.11715 0.00512
F24 -0.00187 0.00438 0.00167
F25 0.00065 0.00078 0.00022
F26 -0.00078 -0.00119 -0.00102
F27 0.00100 0.00351 0.00270
F28 0.00122 -0.00288 0.00061
Mg1 -0.00185 -0.01801 0.00408
Mg2 -0.00256 0.00506 -0.00199
Mg3 0.00162 0.00936 -0.00137
Mg4 0.01359 -0.04235 -0.00136
Mg5 -0.00601 -0.02174 -0.00019
Mg6 0.00133 0.00817 0.00117
Mg7 -0.00151 -0.00194 -0.00596
Mg8 -0.00015 0.00505 -0.00382
Mg9 -0.00047 -0.00002 -0.00064
Mg10 -0.00055 0.00093 -0.00117
Sn1 -0.00175 -0.00185 0.00308
Sn2 -0.00020 0.00201 0.00196
Sn3 -0.00080 -0.00964 -0.00092
Sn4 0.00063 0.00380 -0.00042
Sn5 -0.00038 -0.00072 -0.00087
Sn6 0.00082 0.00070 0.00024
Sn7 -0.00220 0.00112 0.00046
Sn8 0.00112 -0.00200 -0.00076

F23 moved by 0.00138 0.00004 0.01494; energy -92550.536871
O1 0.00001 -0.00063 0.00468
O2 -0.00679 0.00016 0.01377
O3 0.00081 0.00046 0.00333
O4 -0.00023 0.00175 0.00308
F1 0.00413 0.01327 -0.00505
F2 -0.00022 0.00088 -0.00211
F3 0.00446 -0.00165 -0.00544
F4 -0.00007 -0.00033 -0.00256
F5 0.01292 -0.00607 0.04302
F6 0.00022 -0.00075 -0.00018
F7 0.00137 -0.00390 0.00102
F8 0.00033 -0.00095 -0.00159
F9 0.00025 -0.00064 0.00120
F10 -0.00003 0.00142 0.00169
F11 -0.00045 0.00061 0.00355
F12 0.00049 0.00019 0.00166
F13 0.00027 0.00103 0.00146
F14 0.00005 0.00018 -0.00252
F15 0.00128 -0.00228 0.00214
F16 -0.00107 -0.00270 0.00387
F17 0.00074 -0.00026 -0.00100
F18 -0.01499 0.00681 0.00559
F19 -0.00041 -0.00760 -0.00168
F20 0.00086 -0.00325 -0.00236
F21 0.00068 0.00010 0.00070
F22 0.00001 -0.00180 0.00375
F23 -0.01651 -0.00559 -0.10487
F24 0.00080 -0.00042 0.00120
F25 0.00177 0.00164 0.00364
F26 0.00014 0.00010 0.00097
F27 -0.00040 0.00039 0.00209
F28 -0.00032 0.00131 0.00101
Mg1 -0.00237 -0.00132 0.02199
Mg2 -0.00133 0.00437 0.00155
Mg3 -0.00087 -0.00172 0.00448
Mg4 0.00034 -0.00040 0.01844
Mg5 0.01231 0.00126 0.02654
Mg6 0.00096 0.00145 0.00302
Mg7 -0.00105 0.00168 -0.00101
Mg8 0.00007 0.00050 0.00006
Mg9 0.00009 0.00385 -0.00976
Mg10 -0.00050 0.00140 -0.00395
Sn1 -0.00265 -0.00181 -0.00311
Sn2 0.00001 0.00028 -0.00269
Sn3 0.00361 0.00394 -0.00936
Sn4 -0.00036 -0.00405 -0.00307
Sn5 0.00267 0.00351 -0.00583
Sn6 -0.00032 -0.00292 -0.00560
Sn7 -0.00200 -0.00123 -0.00199
Sn8 0.00127 -0.00026 -0.00373

F23 moved by -0.00138 -0.00004 -0.01494; energy -92550.536852
O1 -0.00168 0.00035 -0.00261
O2 0.00393 -0.00045 -0.01109
O3 0.00113 -0.00029 -0.00284
O4 0.00164 -0.00055 -0.00249
F1 -0.00414 -0.01286 0.00495
F2 -0.00037 -0.00039 0.00113
F3 -0.00425 0.00229 0.00471
F4 0.00009 -0.00024 0.00236
F5 -0.01271 0.00456 -0.04540
F6 0.00043 0.00140 0.00005
F7 -0.00094 0.00429 -0.00071
F8 0.00013 0.00030 0.00147
F9 0.00025 0.00083 -0.00169
F10 0.00008 0.00004 -0.00102
F11 0.00010 -0.00107 -0.00275
F12 0.00066 0.00039 -0.00112
F13 -0.00118 -0.00339 -0.00077
F14 -0.00007 0.00038 0.00291
F15 -0.00057 0.00204 -0.00150
F16 0.00161 0.00167 -0.00354
F17 0.00022 0.00104 -0.00044
F18 0.01472 -0.00673 -0.00700
F19 0.00029 0.00765 0.00119
F20 -0.00085 0.00239 0.00238
F21 0.00000 0.00120 -0.00234
F22 0.00009 0.00031 -0.00267
F23 0.01775 0.00307 0.10823
F24 -0.00050 0.00193 0.00031
F25 -0.00101 -0.00122 -0.00352
F26 -0.00072 -0.00051 -0.00237
F27 0.00031 -0.00011 -0.00093
F28 0.00098 -0.00205 -0.00017
Mg1 0.00290 0.00398 -0.02335
Mg2 0.00134 -0.00437 -0.00134
Mg3 0.00055 0.00130 -0.00386
Mg4 -0.00063 0.00035 -0.01683
Mg5 -0.01287 -0.00103 -0.02648
Mg6 -0.00054 -0.00197 -0.00250
Mg7 0.00012 -0.00247 0.00051
Mg8 -0.00135 0.00032 -0.00124
Mg9 -0.00053 -0.00177 0.01076
Mg10 -0.00064 -0.00211 0.00323
Sn1 -0.00082 0.00057 0.00608
Sn2 -0.00022 0.00103 0.00317
Sn3 -0.00236 -0.00366 0.00553
Sn4 0.00112 0.00435 -0.00042
Sn5 -0.00140 -0.00093 0.00304
Sn6 0.00123 0.00121 0.00392
Sn7 -0.00213 0.00099 0.00362
Sn8 0.00079 -0.00201 0.00344

F24 moved by 0.01500 0.00000 0.00003; energy -92550.536881
O1 -0.00157 0.00288 -0.00291
O2 0.00269 -0.00081 -0.00978
O3 0.00011 0.00070 -0.00031
O4 0.00219 0.00089 -0.00017
F1 0.00041 -0.00009 -0.00035
F2 -0.00043 -0.00073 -0.00060
F3 0.00182 -0.00125 -0.00798
F4 0.00035 -0.00167 0.00028
F5 0.00040 -0.00049 -0.00001
F6 0.00028 0.00020 0.00047
F7 -0.00185 0.00092 0.00076
F8 0.00135 -0.00259 -0.00085
F9 0.00147 -0.00920 0.00626
F10 0.00000 0.00001 0.00050
F11 0.00124 0.00367 0.00228
F12 0.00049 0.00013 0.00018
F13 -0.00016 -0.00289 -0.00024
F14 -0.00023 -0.00043 0.00105
F15 0.00046 -0.00001 0.00075
F16 0.00020 -0.00027 0.00056
F17 0.00049 -0.00011 -0.00024
F18 -0.00064 0.00058 -0.00119
F19 -0.00009 -0.00006 0.00116
F20 0.00019 0.00044 0.00036
F21 0.00057 -0.00037 -0.00047
F22 -0.00090 0.00034 -0.00019
F23 -0.00048 0.00147 0.00080
F24 -0.10465 0.07546 -0.00747
F25 0.00078 0.00012 -0.00020
F26 -0.00004 -0.00026 -0.00075
F27 0.03457 0.00510 -0.00036
F28 0.00132 -0.00399 -0.00076
Mg1 0.00020 -0.00069 -0.00100
Mg2 -0.00039 0.00016 -0.00136
Mg3 -0.00047 0.00186 0.00045
Mg4 0.00172 0.00029 0.00195
Mg5 -0.00124 -0.00155 0.00119
Mg6 0.00040 0.00118 -0.00101
Mg7 0.01446 -0.01717 -0.00703
Mg8 -0.00113 0.00376 -0.00064
Mg9 -0.00014 0.00055 0.00023
Mg10 -0.00044 -0.00060 -0.00124
Sn1 -0.00233 0.00092 0.00165
Sn2 -0.00016 0.00114 0.00035
Sn3 0.05112 -0.05169 0.02769
Sn4 0.00125 0.00140 0.00323
Sn5 -0.00447 -0.00922 -0.00374
Sn6 0.00183 0.00101 0.00278
Sn7 -0.00267 0.00262 -0.00140
Sn8 0.00211 -0.00163 -0.00272

F24 moved by -0.01500 0.00000 -0.00003; energy -92550.536860
O1 -0.00014 -0.00321 0.00491
O2 -0.00554 0.00060 0.01235
O3 0.00184 -0.00053 0.00076
O4 -0.00076 0.00033 0.00073
F1 -0.00050 0.00034 0.00011
F2 -0.00016 0.00118 -0.00038
F3 -0.00172 0.00185 0.00735
F4 -0.00033 0.00111 -0.00046
F5 0.00038 -0.00119 -0.00081
F6 0.00038 0.00045 -0.00062
F7 0.00232 -0.00038 -0.00035
F8 -0.00089 0.00191 0.00076
F9 -0.00104 0.00938 -0.00676
F10 0.00006 0.00145 0.00017
F11 -0.00158 -0.00411 -0.00148
F12 0.00067 0.00044 0.00034
F13 -0.00076 0.00051 0.00093
F14 0.00021 0.00099 -0.00063
F15 0.00026 -0.00026 -0.00013
F16 0.00033 -0.00077 -0.00026
F17 0.00046 0.00089 -0.00122
F18 0.00018 -0.00043 -0.00024
F19 -0.00005 0.00016 -0.00170
F20 -0.00017 -0.00125 -0.00039
F21 0.00010 0.00168 -0.00120
F22 0.00099 -0.00182 0.00125
F23 0.00127 -0.00259 -0.00066
F24 0.10822 -0.07598 0.01142
F25 0.00000 0.00032 0.00032
F26 -0.00054 -0.00015 -0.00066
F27 -0.03446 -0.00497 0.00129
F28 -0.00065 0.00323 0.00160
Mg1 -0.00085 0.00207 0.00142
Mg2 0.00040 -0.00019 0.00160
Mg3 0.00017 -0.00221 0.00012
Mg4 -0.00195 -0.00048 -0.00055
Mg5 0.00195 0.00206 -0.00075
Mg6 0.00001 -0.00171 0.00152
Mg7 -0.01453 0.01480 0.00584
Mg8 -0.00019 -0.00293 -0.00057
Mg9 -0.00029 0.00156 0.00076
Mg10 -0.00070 -0.00010 0.00055
Sn1 -0.00115 -0.00217 0.00136
Sn2 -0.00005 0.00017 0.00018
Sn3 -0.05410 0.05566 -0.03307
Sn4 -0.00040 -0.00111 -0.00674
Sn5 0.00578 0.01171 0.00085
Sn6 -0.00095 -0.00271 -0.00444
Sn7 -0.00147 -0.00286 0.00306
Sn8 -0.00007 -0.00069 0.00250

F24 moved by 0.00005 0.01500 -0.00001; energy -92550.536814
O1 -0.00078 0.00535 0.01127
O2 -0.00332 -0.00037 0.00943
O3 0.00043 0.00189 -0.00099
O4 0.00305 0.00267 -0.00138
F1 -0.00011 0.00010 0.00087
F2 -0.00058 0.00205 0.00055
F3 -0.00312 -0.00126 0.00699
F4 -0.00018 0.00274 -0.00007
F5 0.00026 -0.00142 -0.00055
F6 0.00028 0.00067 -0.00067
F7 0.00519 0.01312 0.00964
F8 -0.00109 0.00329 0.00137
F9 -0.00517 0.01671 -0.01360
F10 0.00008 0.00173 -0.00099
F11 -0.00063 -0.00054 0.00123
F12 0.00049 0.00115 0.00031
F13 0.00139 0.00273 0.00179
F14 0.00039 0.00238 -0.00227
F15 0.00035 -0.00019 0.00015
F16 0.00025 -0.00087 0.00003
F17 0.00063 0.00135 -0.00119
F18 0.00018 -0.00083 0.00018
F19 -0.00007 0.00024 -0.00176
F20 -0.00021 -0.00162 -0.00063
F21 0.00053 0.00044 -0.00090
F22 0.00023 -0.00205 0.00186
F23 0.00182 -0.00419 -0.00124
F24 0.07561 -0.11482 0.00145
F25 0.00057 -0.00046 -0.00093
F26 -0.00052 0.00067 -0.00053
F27 -0.00547 -0.01231 0.00368
F28 -0.00326 0.00834 0.00247
Mg1 -0.00064 0.00264 0.00118
Mg2 0.00014 -0.00048 0.00197
Mg3 -0.00010 -0.00400 -0.00085
Mg4 -0.00137 0.00096 -0.00552
Mg5 0.00173 0.00328 -0.00106
Mg6 0.00048 -0.00299 0.00142
Mg7 -0.01441 0.03065 0.01012
Mg8 -0.00154 -0.00914 0.00104
Mg9 -0.00004 0.00225 0.00037
Mg10 -0.00047 -0.00103 -0.00042
Sn1 -0.00227 0.00080 0.00252
Sn2 -0.00027 -0.00073 0.00096
Sn3 -0.04861 0.05980 -0.02943
Sn4 -0.00092 -0.00466 -0.00679
Sn5 0.00151 0.01018 -0.00459
Sn6 0.00203 -0.00417 -0.00569
Sn7 -0.00105 -0.00685 0.00453
Sn8 -0.00145 -0.00317 0.00470

F24 moved by -0.00005 -0.01500 0.00001; energy -92550.536783
O1 -0.00086 -0.00538 -0.00908
O2 0.00055 0.00009 -0.00697
O3 0.00149 -0.00168 0.00146
O4 -0.00162 -0.00144 0.00197
F1 0.00002 0.00015 -0.00113
F2 0.00000 -0.00161 -0.00154
F3 0.00327 0.00195 -0.00756
F4 0.00020 -0.00334 -0.00012
F5 0.00052 -0.00025 -0.00027
F6 0.00038 -0.00003 0.00052
F7 -0.00489 -0.01295 -0.00958
F8 0.00157 -0.00397 -0.00147
F9 0.00588 -0.01696 0.01343
F10 -0.00003 -0.00025 0.00171
F11 0.00028 0.00001 -0.00049
F12 0.00066 -0.00058 0.00022
F13 -0.00230 -0.00515 -0.00110
F14 -0.00041 -0.00183 0.00268
F15 0.00037 -0.00008 0.00046
F16 0.00028 -0.00018 0.00027
F17 0.00032 -0.00057 -0.00028
F18 -0.00064 0.00099 -0.00162
F19 -0.00007 -0.00015 0.00122
F20 0.00022 0.00080 0.00060
F21 0.00014 0.00090 -0.00078
F22 -0.00012 0.00056 -0.00079
F23 -0.00102 0.00307 0.00135
F24 -0.07504 0.11793 0.00236
F25 0.00020 0.00091 0.00106
F26 -0.00006 -0.00109 -0.00088
F27 0.00540 0.01262 -0.00250
F28 0.00391 -0.00910 -0.00161
Mg1 -0.00002 -0.00127 -0.00074
Mg2 -0.00012 0.00046 -0.00172
Mg3 -0.00020 0.00366 0.00144
Mg4 0.00113 -0.00119 0.00702
Mg5 -0.00101 -0.00278 0.00151
Mg6 -0.00006 0.00249 -0.00089
Mg7 0.01595 -0.03448 -0.01215
Mg8 0.00028 0.01004 -0.00229
Mg9 -0.00038 -0.00014 0.00063
Mg10 -0.00068 0.00034 -0.00026
Sn1 -0.00120 -0.00211 0.00049
Sn2 0.00005 0.00203 -0.00043
Sn3 0.04670 -0.05810 0.02467
Sn4 0.00180 0.00516 0.00328
Sn5 -0.00024 -0.00752 0.00189
Sn6 -0.00108 0.00254 0.00404
Sn7 -0.00310 0.00665 -0.00297
Sn8 0.00356 0.00083 -0.00505

F24 moved by 0.00138 0.00004 0.01494; energy -92550.537295
O1 0.00023 0.00760 -0.00461
O2 -0.00026 0.00266 -0.01417
O3 0.00177 -0.00325 0.00177
O4 -0.00211 -0.00305 0.00181
F1 -0.00027 0.00068 0.00127
F2 -0.00027 0.00088 0.00081
F3 -0.00461 0.00377 0.00975
F4 0.00028 -0.00022 0.00077
F5 0.00018 -0.00083 0.00191
F6 0.00029 0.00030 0.00154
F7 0.00245 0.00813 0.00175
F8 -0.00008 0.00035 -0.00089
F9 0.00244 -0.00636 0.00029
F10 0.00007 -0.00132 -0.00316
F11 0.00147 0.00495 0.00337
F12 0.00065 -0.00020 0.00062
F13 -0.00115 -0.00285 -0.00223
F14 -0.00024 0.00004 0.00161
F15 0.00045 0.00007 0.00179
F16 0.00023 -0.00024 0.00175
F17 0.00047 0.00008 0.00109
F18 0.00013 -0.00008 0.00208
F19 -0.00004 -0.00016 0.00125
F20 0.00010 -0.00091 0.00148
F21 0.00072 -0.00154 0.00110
F22 -0.00095 0.00093 -0.00009
F23 0.00025 -0.00126 0.00059
F24 -0.01855 0.00693 -0.04936
F25 0.00061 0.00062 0.00168
F26 -0.00012 -0.00041 -0.00047
F27 0.00191 0.00165 -0.00406
F28 0.00159 -0.00343 -0.00221
Mg1 -0.00047 0.00088 -0.00354
Mg2 -0.00004 0.00043 -0.00281
Mg3 0.00001 -0.00082 -0.00158
Mg4 -0.00155 -0.00175 -0.00424
Mg5 0.00134 0.00067 -0.00467
Mg6 0.00011 -0.00007 -0.00242
Mg7 -0.00896 0.01240 0.01664
Mg8 -0.00164 0.00045 0.00306
Mg9 -0.00023 -0.00026 -0.00218
Mg10 -0.00047 -0.00066 -0.00292
Sn1 -0.00228 0.00156 -0.00090
Sn2 0.00020 0.00211 -0.00210
Sn3 0.02877 -0.02577 0.03121
Sn4 0.00060 0.00079 0.00862
Sn5 -0.00332 -0.00909 0.00100
Sn6 0.00162 -0.00085 0.00257
Sn7 -0.00218 0.00261 0.00274
Sn8 0.00082 0.00392 0.00270

F24 moved by -0.00138 -0.00004 -0.01494; energy -92550.537274
O1 -0.00190 -0.00779 0.00656
O2 -0.00252 -0.00292 0.01659
O3 0.00020 0.00338 -0.00132
O4 0.00348 0.00418 -0.00122
F1 0.00019 -0.00044 -0.00151
F2 -0.00032 -0.00044 -0.00178
F3 0.00495 -0.00327 -0.01057
F4 -0.00026 -0.00036 -0.00093
F5 0.00060 -0.00084 -0.00271
F6 0.00037 0.00035 -0.00167
F7 -0.00206 -0.00778 -0.00138
F8 0.00054 -0.00100 0.00083
F9 -0.00192 0.00650 -0.00084
F10 -0.00002 0.00276 0.00377
F11 -0.00178 -0.00529 -0.00252
F12 0.00051 0.00077 -0.00010
F13 0.00021 0.00043 0.00289
F14 0.00022 0.00051 -0.00117
F15 0.00026 -0.00033 -0.00116
F16 0.00029 -0.00080 -0.00143
F17 0.00048 0.00069 -0.00254
F18 -0.00058 0.00024 -0.00350
F19 -0.00010 0.00027 -0.00176
F20 -0.00008 0.00010 -0.00150
F21 -0.00005 0.00283 -0.00275
F22 0.00103 -0.00239 0.00113
F23 0.00052 0.00018 -0.00044
F24 0.01914 -0.00547 0.05022
F25 0.00016 -0.00019 -0.00154
F26 -0.00046 -0.00001 -0.00095
F27 -0.00203 -0.00135 0.00520
F28 -0.00090 0.00262 0.00303
Mg1 -0.00018 0.00047 0.00394
Mg2 0.00005 -0.00046 0.00301
Mg3 -0.00031 0.00049 0.00212
Mg4 0.00134 0.00159 0.00568
Mg5 -0.00064 -0.00018 0.00509
Mg6 0.00030 -0.00043 0.00290
Mg7 0.00822 -0.01346 -0.01699
Mg8 0.00035 0.00040 -0.00427
Mg9 -0.00019 0.00235 0.00315
Mg10 -0.00067 -0.00005 0.00220
Sn1 -0.00120 -0.00277 0.00388
Sn2 -0.00041 -0.00079 0.00262
Sn3 -0.02814 0.02648 -0.03461
Sn4 0.00021 -0.00038 -0.01202
Sn5 0.00458 0.01147 -0.00362
Sn6 -0.00071 -0.00083 -0.00415
Sn7 -0.00195 -0.00283 -0.00103
Sn8 0.00118 -0.00618 -0.00286

F25 moved by 0.01500 0.00000 0.00003; energy -92550.537056
O1 -0.00035 -0.00076 0.00143
O2 -0.00239 -0.00046 0.00181
O3 0.00680 0.01236 0.00897
O4 0.00341 0.00359 0.00327
F1 -0.00003 -0.00050 0.00003
F2 -0.00031 0.00016 -0.00066
F3 0.00001 0.00012 0.00004
F4 0.00001 -0.00025 0.00005
F5 0.00421 0.00128 0.01026
F6 0.00011 0.00098 -0.00009
F7 0.00025 0.00009 0.00039
F8 0.00019 -0.00038 0.00016
F9 0.00087 -0.00076 0.00053
F10 -0.00076 -0.00171 -0.00015
F11 -0.00011 -0.00069 -0.00018
F12 0.00064 0.00120 -0.00028
F13 -0.00062 -0.00113 0.00056
F14 -0.00001 0.00046 0.00041
F15 -0.00109 0.00199 0.00103
F16 0.00174 -0.00059 -0.00019
F17 0.00046 0.00086 -0.00103
F18 -0.00029 -0.00053 -0.00056
F19 0.00009 0.00078 0.00014
F20 -0.00037 -0.00016 0.00044
F21 -0.00308 0.00062 -0.00211
F22 0.00395 0.00624 -0.00581
F23 0.00077 -0.00082 0.00143
F24 0.00054 0.00093 0.00096
F25 -0.08165 -0.06416 -0.03232
F26 -0.00030 0.00073 -0.00104
F27 -0.00021 0.00033 0.00063
F28 0.00044 -0.00036 0.00070
Mg1 -0.00211 0.00035 -0.00066
Mg2 0.00025 -0.00144 -0.00067
Mg3 -0.00006 -0.00007 0.00029
Mg4 -0.00036 0.00064 0.00052
Mg5 0.00175 0.00138 -0.00191
Mg6 0.00016 -0.00089 0.00027
Mg7 -0.00049 -0.00023 -0.00096
Mg8 -0.00069 0.00058 -0.00088
Mg9 0.02748 0.04408 0.01582
Mg10 -0.00033 -0.00198 0.00073
Sn1 0.04073 -0.00437 0.00130
Sn2 -0.00232 -0.00137 0.00344
Sn3 0.00066 -0.00025 -0.00257
Sn4 0.00047 0.00002 -0.00255
Sn5 0.00100 0.00347 -0.00067
Sn6 0.00132 -0.00349 0.00144
Sn7 -0.00004 -0.00209 -0.00203
Sn8 -0.00036 0.00622 0.00024

F25 moved by -0.01500 0.00000 -0.00003; energy -92550.537032
O1 -0.00134 0.00050 0.00060
O2 -0.00038 0.00018 0.00067
O3 -0.00489 -0.01234 -0.00865
O4 -0.00188 -0.00245 -0.00276
F1 -0.00006 0.00075 -0.00028
F2 -0.00028 0.00029 -0.00032
F3 0.00016 0.00050 -0.00067
F4 0.00001 -0.00033 -0.00023
F5 -0.00359 -0.00291 -0.01101
F6 0.00056 -0.00035 -0.00006
F7 0.00016 0.00034 -0.00006
F8 0.00027 -0.00029 -0.00024
F9 -0.00038 0.00095 -0.00102
F10 0.00082 0.00318 0.00081
F11 -0.00021 0.00019 0.00099
F12 0.00052 -0.00065 0.00080
F13 -0.00030 -0.00127 0.00011
F14 -0.00001 0.00009 0.00000
F15 0.00179 -0.00234 -0.00047
F16 -0.00118 -0.00043 0.00051
F17 0.00050 -0.00010 -0.00043
F18 -0.00015 0.00069 -0.00089
F19 -0.00023 -0.00068 -0.00068
F20 0.00040 -0.00065 -0.00048
F21 0.00374 0.00066 0.00048
F22 -0.00393 -0.00762 0.00685
F23 0.00002 -0.00030 -0.00132
F24 -0.00024 0.00057 0.00057
F25 0.08495 0.06354 0.03193
F26 -0.00030 -0.00117 -0.00038
F27 0.00015 -0.00005 0.00050
F28 0.00024 -0.00041 0.00015
Mg1 0.00146 0.00102 0.00110
Mg2 -0.00024 0.00144 0.00095
Mg3 -0.00024 -0.00027 0.00028
Mg4 0.00014 -0.00084 0.00095
Mg5 -0.00103 -0.00089 0.00241
Mg6 0.00026 0.00039 0.00024
Mg7 -0.00044 -0.00058 0.00038
Mg8 -0.00059 0.00028 -0.00034
Mg9 -0.02638 -0.03925 -0.01388
Mg10 -0.00085 0.00134 -0.00142
Sn1 -0.04820 0.00159 0.00146
Sn2 0.00216 0.00272 -0.00294
Sn3 0.00051 0.00044 -0.00118
Sn4 0.00030 0.00036 -0.00093
Sn5 0.00017 -0.00094 -0.00219
Sn6 -0.00038 0.00183 -0.00310
Sn7 -0.00412 0.00187 0.00370
Sn8 0.00252 -0.00858 -0.00053

F25 moved by 0.00005 0.01500 -0.00001; energy -92550.536943
O1 -0.00056 0.00062 0.00010
O2 -0.00157 -0.00052 0.00112
O3 0.00118 0.00196 0.00275
O4 0.01099 0.01545 0.01449
F1 -0.00009 -0.00075 -0.00019
F2 -0.00032 0.00024 -0.00071
F3 0.00002 -0.00015 0.00029
F4 -0.00007 -0.00002 0.00002
F5 0.00415 -0.00318 0.00723
F6 -0.00042 0.00221 0.00030
F7 0.00018 -0.00002 0.00072
F8 0.00025 -0.00027 0.00043
F9 0.00032 -0.00033 0.00105
F10 -0.00011 0.00196 0.00189
F11 -0.00210 0.00191 -0.00414
F12 -0.00197 0.00553 0.00106
F13 -0.00047 -0.00051 0.00062
F14 0.00010 0.00089 0.00049
F15 -0.00008 0.00765 0.00463
F16 0.00111 -0.00040 0.00074
F17 0.00062 0.00217 -0.00230
F18 -0.00021 -0.00143 -0.00047
F19 0.00010 0.00121 0.00066
F20 -0.00032 -0.00044 0.00125
F21 0.00160 -0.00103 -0.00015
F22 0.00658 0.00888 -0.00939
F23 0.00066 -0.00112 0.00147
F24 0.00005 0.00006 0.00119
F25 -0.06529 -0.09742 -0.03423
F26 0.00184 0.00368 0.00003
F27 -0.00005 -0.00048 0.00109
F28 0.00023 0.00032 0.00080
Mg1 -0.00110 0.00120 -0.00268
Mg2 0.00004 -0.00343 -0.00291
Mg3 -0.00026 -0.00043 0.00056
Mg4 -0.00016 0.00122 0.00030
Mg5 0.00118 0.00279 -0.00204
Mg6 0.00055 -0.00192 0.00025
Mg7 -0.00041 0.00034 -0.00163
Mg8 -0.00059 -0.00024 -0.00178
Mg9 0.03686 0.06456 0.02120
Mg10 0.00168 -0.00783 0.00093
Sn1 0.00250 0.00789 0.00148
Sn2 0.00044 -0.00561 -0.00040
Sn3 0.00057 0.00098 -0.00253
Sn4 0.00025 -0.00084 -0.00199
Sn5 0.00108 0.00436 0.00404
Sn6 0.00130 -0.00637 0.00352
Sn7 -0.00364 -0.00521 -0.00247
Sn8 0.00332 0.00189 -0.00669

F25 moved by -0.00005 -0.01500 0.00001; energy -92550.536954
O1 -0.00112 -0.00093 0.00192
O2 -0.00123 0.00020 0.00136
O3 0.00082 -0.00166 -0.00226
O4 -0.00987 -0.01468 -0.01441
F1 0.00001 0.00100 -0.00005
F2 -0.00026 0.00021 -0.00027
F3 0.00014 0.00077 -0.00091
F4 0.00009 -0.00056 -0.00019
F5 -0.00341 0.00140 -0.00814
F6 0.00107 -0.00156 -0.00043
F7 0.00023 0.00046 -0.00038
F8 0.00022 -0.00039 -0.00050
F9 0.00016 0.00054 -0.00155
F10 0.00019 -0.00045 -0.00120
F11 0.00171 -0.00235 0.00482
F12 0.00315 -0.00497 -0.00057
F13 -0.00045 -0.00189 0.00006
F14 -0.00012 -0.00033 -0.00005
F15 0.00080 -0.00781 -0.00393
F16 -0.00058 -0.00065 -0.00040
F17 0.00034 -0.00139 0.00086
F18 -0.00024 0.00158 -0.00098
F19 -0.00024 -0.00111 -0.00119
F20 0.00034 -0.00039 -0.00127
F21 -0.00103 0.00238 -0.00155
F22 -0.00633 -0.01022 0.01031
F23 0.00013 0.00000 -0.00136
F24 0.00025 0.00143 0.00036
F25 0.06286 0.09445 0.03315
F26 -0.00244 -0.00408 -0.00147
F27 -0.00001 0.00075 0.00006
F28 0.00044 -0.00109 0.00004
Mg1 0.00047 0.00021 0.00310
Mg2 -0.00002 0.00341 0.00310
Mg3 -0.00004 0.00007 -0.00001
Mg4 -0.00007 -0.00142 0.00117
Mg5 -0.00048 -0.00229 0.00251
Mg6 -0.00014 0.00140 0.00024
Mg7 -0.00051 -0.00116 0.00103
Mg8 -0.00069 0.00109 0.00054
Mg9 -0.03349 -0.05844 -0.01838
Mg10 -0.00280 0.00709 -0.00161
Sn1 -0.00635 -0.00953 0.00147
Sn2 -0.00069 0.00686 0.00100
Sn3 0.00060 -0.00076 -0.00125
Sn4 0.00052 0.00123 -0.00150
Sn5 0.00019 -0.00171 -0.00676
Sn6 -0.00037 0.00468 -0.00510
Sn7 -0.00045 0.00496 0.00413
Sn8 -0.00130 -0.00431 0.00641

F25 moved by 0.00138 0.00004 0.01494; energy -92550.537288
O1 -0.00086 -0.00086 0.00267
O2 -0.00151 -0.00063 0.00246
O3 0.00063 0.00126 -0.00501
O4 0.00985 0.01052 0.00360
F1 0.00008 -0.00125 0.00115
F2 -0.00028 -0.00023 0.00007
F3 0.00000 -0.00011 0.00190
F4 -0.00003 -0.00018 0.00111
F5 0.01193 0.00523 0.01848
F6 0.00004 0.00121 0.00011
F7 0.00015 -0.00009 0.00187
F8 0.00032 -0.00025 0.00145
F9 -0.00086 0.00131 0.00049
F10 0.00145 0.00631 0.00358
F11 0.00003 -0.00159 -0.00177
F12 0.00135 -0.00015 -0.00147
F13 -0.00021 -0.00070 0.00101
F14 -0.00003 0.00043 0.00146
F15 -0.00013 0.00412 0.00019
F16 0.00103 0.00060 -0.00166
F17 0.00045 0.00085 -0.00042
F18 -0.00145 -0.00104 0.00103
F19 0.00021 0.00149 0.00089
F20 -0.00051 0.00069 0.00151
F21 -0.00174 0.00280 -0.00350
F22 -0.00180 -0.00409 -0.00091
F23 0.00078 -0.00074 0.00375
F24 -0.00007 -0.00021 0.00241
F25 -0.03966 -0.03951 -0.04743
F26 -0.00137 -0.00035 -0.00273
F27 0.00030 -0.00055 0.00243
F28 0.00026 -0.00014 0.00112
Mg1 -0.00242 -0.00169 -0.00285
Mg2 0.00035 -0.00269 -0.00181
Mg3 -0.00004 0.00040 -0.00158
Mg4 -0.00030 0.00161 -0.00251
Mg5 0.00172 0.00174 -0.00743
Mg6 0.00008 -0.00099 -0.00098
Mg7 -0.00047 -0.00033 -0.00361
Mg8 -0.00057 -0.00020 -0.00371
Mg9 0.01416 0.02257 0.01924
Mg10 0.00004 -0.00243 0.00331
Sn1 0.00846 0.00444 0.01432
Sn2 -0.00053 0.00023 0.00577
Sn3 0.00062 0.00128 -0.00517
Sn4 0.00056 0.00012 -0.00392
Sn5 0.00084 0.00446 -0.00166
Sn6 0.00026 -0.00072 -0.00037
Sn7 -0.00369 -0.00284 0.00185
Sn8 0.00258 -0.00911 0.00125

F25 moved by -0.00138 -0.00004 -0.01494; energy -92550.537286
O1 -0.00085 0.00061 -0.00062
O2 -0.00128 0.00035 0.00007
O3 0.00137 -0.00098 0.00561
O4 -0.00857 -0.00960 -0.00309
F1 -0.00016 0.00147 -0.00140
F2 -0.00031 0.00067 -0.00106
F3 0.00016 0.00072 -0.00251
F4 0.00006 -0.00040 -0.00129
F5 -0.01077 -0.00667 -0.01874
F6 0.00062 -0.00057 -0.00027
F7 0.00025 0.00052 -0.00154
F8 0.00014 -0.00042 -0.00154
F9 0.00139 -0.00116 -0.00096
F10 -0.00143 -0.00497 -0.00295
F11 -0.00037 0.00112 0.00258
F12 -0.00020 0.00073 0.00200
F13 -0.00071 -0.00171 -0.00032
F14 0.00001 0.00012 -0.00105
F15 0.00085 -0.00439 0.00039
F16 -0.00051 -0.00163 0.00192
F17 0.00051 -0.00007 -0.00106
F18 0.00097 0.00119 -0.00244
F19 -0.00035 -0.00137 -0.00143
F20 0.00053 -0.00149 -0.00154
F21 0.00237 -0.00146 0.00180
F22 0.00189 0.00258 0.00206
F23 0.00001 -0.00038 -0.00360
F24 0.00038 0.00174 -0.00090
F25 0.03974 0.03959 0.04748
F26 0.00080 -0.00006 0.00133
F27 -0.00035 0.00084 -0.00131
F28 0.00042 -0.00064 -0.00028
Mg1 0.00175 0.00302 0.00330
Mg2 -0.00033 0.00264 0.00208
Mg3 -0.00026 -0.00073 0.00216
Mg4 0.00008 -0.00177 0.00397
Mg5 -0.00100 -0.00123 0.00783
Mg6 0.00033 0.00047 0.00152
Mg7 -0.00046 -0.00048 0.00303
Mg8 -0.00071 0.00107 0.00249
Mg9 -0.01426 -0.01995 -0.01850
Mg10 -0.00119 0.00175 -0.00398
Sn1 -0.01179 -0.00586 -0.01126
Sn2 0.00030 0.00104 -0.00524
Sn3 0.00056 -0.00113 0.00139
Sn4 0.00021 0.00026 0.00041
Sn5 0.00038 -0.00193 -0.00120
Sn6 0.00066 -0.00095 -0.00133
Sn7 -0.00041 0.00261 -0.00026
Sn8 -0.00049 0.00692 -0.00174

F26 moved by 0.01500 0.00000 0.00003; energy -92550.536922
O1 0.00082 -0.00033 0.00083
O2 -0.00201 -0.00099 0.00120
O3 0.00557 -0.00003 -0.00942
O4 -0.00091 -0.00255 -0.00150
F1 -0.00001 0.00042 0.00154
F2 -0.00019 -0.00038 -0.00006
F3 -0.00001 0.00042 0.00026
F4 0.00012 -0.00053 0.00050
F5 0.00072 0.00051 -0.00037
F6 0.00163 0.00090 -0.00609
F7 0.00034 0.00008 0.00084
F8 0.00013 -0.00040 0.00067
F9 0.00138 -0.00502 0.00240
F10 -0.00071 -0.00025 -0.00007
F11 0.00108 0.01040 0.00684
F12 0.03662 -0.00476 0.00041
F13 -0.00109 -0.00064 0.00066
F14 -0.00044 -0.00017 -0.00017
F15 -0.00187 -0.00090 0.00060
F16 0.00136 0.00162 -0.00076
F17 -0.00011 -0.00197 0.00048
F18 -0.00031 0.00075 -0.00040
F19 0.00036 0.00004 -0.00050
F20 -0.00011 0.00031 -0.00018
F21 0.00756 -0.00266 -0.00395
F22 -0.00004 0.00002 0.00069
F23 0.00045 -0.00007 0.00049
F24 0.00040 0.00053 0.00092
F25 0.00039 0.00237 -0.00104
F26 -0.09957 -0.06907 -0.00426
F27 -0.00020 0.00001 0.00061
F28 0.00072 0.00020 0.00121
Mg1 -0.00066 -0.00095 0.00066
Mg2 0.00167 0.00015 0.00140
Mg3 0.00041 0.00096 -0.00140
Mg4 -0.00065 -0.00047 -0.00080
Mg5 0.00070 -0.00133 -0.00092
Mg6 -0.00131 0.00154 0.00085
Mg7 -0.00033 0.00011 -0.00183
Mg8 -0.00072 0.00058 -0.00148
Mg9 -0.00041 -0.00164 0.00076
Mg10 0.02275 0.02391 -0.01234
Sn1 -0.00417 -0.00233 0.00457
Sn2 0.03167 0.04471 0.02920
Sn3 0.00048 0.00000 -0.00194
Sn4 0.00040 -0.00081 -0.00230
Sn5 -0.00012 -0.00133 -0.00456
Sn6 0.00186 -0.00072 -0.00411
Sn7 -0.00585 0.01149 -0.00106
Sn8 0.00221 -0.00169 0.00293

F26 moved by -0.01500 0.00000 -0.00003; energy -92550.536937
O1 -0.00254 0.00007 0.00122
O2 -0.00077 0.00070 0.00129
O3 -0.00358 0.00025 0.00991
O4 0.00235 0.00368 0.00211
F1 -0.00007 -0.00018 -0.00179
F2 -0.00039 0.00082 -0.00093
F3 0.00018 0.00020 -0.00088
F4 -0.00010 -0.00005 -0.00068
F5 0.00005 -0.00217 -0.00046
F6 -0.00091 -0.00026 0.00595
F7 0.00006 0.00035 -0.00051
F8 0.00033 -0.00027 -0.00075
F9 -0.00089 0.00527 -0.00292
F10 0.00077 0.00172 0.00074
F11 -0.00134 -0.01090 -0.00604
F12 -0.03529 0.00521 0.00037
F13 0.00018 -0.00177 0.00002
F14 0.00042 0.00072 0.00059
F15 0.00252 0.00075 -0.00007
F16 -0.00084 -0.00268 0.00108
F17 0.00107 0.00275 -0.00195
F18 -0.00015 -0.00059 -0.00103
F19 -0.00050 0.00007 -0.00004
F20 0.00013 -0.00112 0.00014
F21 -0.00693 0.00400 0.00232
F22 0.00013 -0.00149 0.00038
F23 0.00034 -0.00104 -0.00037
F24 -0.00010 0.00099 0.00061
F25 0.00039 -0.00191 0.00116
F26 0.09776 0.06826 0.00016
F27 0.00015 0.00028 0.00052
F28 -0.00005 -0.00099 -0.00037
Mg1 0.00001 0.00231 -0.00023
Mg2 -0.00165 -0.00017 -0.00111
Mg3 -0.00071 -0.00129 0.00198
Mg4 0.00042 0.00028 0.00227
Mg5 0.00001 0.00182 0.00138
Mg6 0.00172 -0.00205 -0.00033
Mg7 -0.00060 -0.00093 0.00125
Mg8 -0.00056 0.00028 0.00026
Mg9 0.00002 0.00372 0.00022
Mg10 -0.02522 -0.02672 0.01274
Sn1 0.00066 0.00105 -0.00156
Sn2 -0.02958 -0.04076 -0.02739
Sn3 0.00069 0.00018 -0.00183
Sn4 0.00037 0.00120 -0.00119
Sn5 0.00137 0.00386 0.00179
Sn6 -0.00090 -0.00099 0.00240
Sn7 0.00166 -0.01181 0.00279
Sn8 -0.00011 -0.00061 -0.00320

F26 moved by 0.00005 0.01500 -0.00001; energy -92550.536755
O1 -0.00409 0.00281 0.00281
O2 -0.00040 0.00263 0.00223
O3 0.00306 0.00062 -0.00734
O4 -0.00071 0.01012 -0.00788
F1 -0.00005 0.00073 0.00169
F2 -0.00010 -0.00064 0.00028
F3 0.00006 0.00079 0.00010
F4 0.00014 -0.00088 0.00038
F5 0.00038 0.00204 -0.00082
F6 0.00269 -0.00174 -0.00570
F7 0.00024 0.00022 0.00041
F8 0.00025 -0.00061 0.00022
F9 0.00063 0.00010 -0.00121
F10 -0.00008 -0.00055 -0.00071
F11 0.00612 0.01951 0.01450
F12 0.00507 -0.01100 -0.00252
F13 0.00006 -0.00184 0.00096
F14 -0.00044 -0.00075 -0.00019
F15 -0.00423 0.01163 -0.01016
F16 0.00153 0.00295 -0.00108
F17 -0.00064 -0.00377 0.00152
F18 -0.00025 0.00169 -0.00011
F19 0.00001 -0.00037 -0.00115
F20 0.00024 0.00097 -0.00104
F21 0.00571 0.00864 -0.00066
F22 -0.00020 0.00024 0.00209
F23 0.00037 0.00042 0.00038
F24 0.00009 0.00164 0.00056
F25 0.00134 0.00409 -0.00018
F26 -0.06918 -0.12138 -0.00352
F27 0.00020 0.00109 0.00042
F28 0.00029 -0.00116 0.00069
Mg1 -0.00057 -0.00230 0.00155
Mg2 0.00125 0.00206 0.00584
Mg3 0.00032 0.00161 -0.00147
Mg4 -0.00057 -0.00119 -0.00099
Mg5 0.00048 -0.00270 -0.00056
Mg6 -0.00128 0.00304 0.00072
Mg7 -0.00055 -0.00110 -0.00015
Mg8 -0.00075 0.00171 -0.00083
Mg9 0.00192 -0.00755 -0.00054
Mg10 0.02145 0.03539 -0.01546
Sn1 -0.00343 -0.00957 0.00468
Sn2 0.03218 0.05841 0.03177
Sn3 0.00079 -0.00146 -0.00249
Sn4 0.00049 0.00109 -0.00271
Sn5 -0.00101 -0.00586 -0.00623
Sn6 0.00361 -0.00364 -0.00669
Sn7 -0.00234 0.00793 0.00436
Sn8 -0.00013 -0.00411 0.00425

F26 moved by -0.00005 -0.01500 0.00001; energy -92550.536757
O1 0.00238 -0.00306 -0.00079
O2 -0.00235 -0.00286 0.00027
O3 -0.00112 -0.00047 0.00784
O4 0.00205 -0.00857 0.00824
F1 -0.00004 -0.00050 -0.00193
F2 -0.00049 0.00108 -0.00126
F3 0.00011 -0.00017 -0.00071
F4 -0.00012 0.00030 -0.00055
F5 0.00040 -0.00373 0.00001
F6 -0.00202 0.00243 0.00548
F7 0.00016 0.00021 -0.00007
F8 0.00021 -0.00006 -0.00029
F9 -0.00012 0.00002 0.00076
F10 0.00012 0.00199 0.00137
F11 -0.00672 -0.02056 -0.01406
F12 -0.00390 0.01161 0.00298
F13 -0.00098 -0.00055 -0.00027
F14 0.00042 0.00130 0.00061
F15 0.00504 -0.01213 0.01106
F16 -0.00101 -0.00400 0.00139
F17 0.00159 0.00453 -0.00296
F18 -0.00021 -0.00153 -0.00133
F19 -0.00014 0.00048 0.00062
F20 -0.00023 -0.00178 0.00103
F21 -0.00505 -0.00722 -0.00091
F22 0.00029 -0.00170 -0.00106
F23 0.00042 -0.00154 -0.00025
F24 0.00020 -0.00013 0.00096
F25 -0.00056 -0.00368 0.00030
F26 0.06889 0.12170 -0.00084
F27 -0.00026 -0.00081 0.00071
F28 0.00038 0.00040 0.00016
Mg1 -0.00008 0.00366 -0.00114
Mg2 -0.00122 -0.00213 -0.00562
Mg3 -0.00062 -0.00195 0.00203
Mg4 0.00034 0.00101 0.00245
Mg5 0.00023 0.00320 0.00100
Mg6 0.00168 -0.00355 -0.00019
Mg7 -0.00037 0.00030 -0.00045
Mg8 -0.00053 -0.00084 -0.00041
Mg9 -0.00236 0.00970 0.00154
Mg10 -0.02529 -0.03867 0.01647
Sn1 -0.00006 0.00832 -0.00168
Sn2 -0.02962 -0.05510 -0.02987
Sn3 0.00039 0.00164 -0.00127
Sn4 0.00028 -0.00074 -0.00079
Sn5 0.00228 0.00843 0.00357
Sn6 -0.00274 0.00190 0.00512
Sn7 -0.00183 -0.00801 -0.00278
Sn8 0.00215 0.00186 -0.00452

F26 moved by 0.00138 0.00004 0.01494; energy -92550.537224
O1 -0.00578 0.00518 0.00409
O2 0.00069 0.00468 0.00362
O3 0.00529 -0.00320 -0.01791
O4 0.00142 -0.00789 -0.00333
F1 0.00000 0.00052 0.00167
F2 -0.00018 0.00070 0.00103
F3 -0.00001 0.00034 0.00122
F4 -0.00002 -0.00027 0.00215
F5 0.00079 -0.00107 0.00007
F6 -0.00340 -0.00208 0.00828
F7 0.00033 0.00001 0.00176
F8 0.00018 -0.00033 0.00170
F9 0.00154 -0.00621 0.00311
F10 -0.00060 -0.00091 -0.00019
F11 0.00208 0.00666 0.00030
F12 0.00349 -0.00101 -0.00474
F13 -0.00002 -0.00083 0.00262
F14 0.00014 0.00002 0.00318
F15 0.00282 -0.00953 0.00302
F16 -0.00011 -0.00176 -0.00076
F17 0.00012 0.00060 -0.00004
F18 -0.00037 0.00039 -0.00014
F19 -0.00018 -0.00060 0.00112
F20 -0.00002 -0.00110 0.00133
F21 0.00391 0.00766 -0.00336
F22 -0.00010 0.00119 -0.00318
F23 0.00042 -0.00021 0.00176
F24 0.00013 0.00091 0.00102
F25 0.00007 0.00118 -0.00203
F26 -0.01181 -0.00833 -0.05764
F27 0.00011 0.00067 0.00097
F28 0.00051 -0.00018 0.00257
Mg1 -0.00025 0.00161 -0.00130
Mg2 -0.00123 0.00166 -0.00504
Mg3 -0.00014 -0.00029 -0.00358
Mg4 -0.00035 -0.00080 -0.00220
Mg5 0.00046 -0.00019 -0.00218
Mg6 0.00093 -0.00046 -0.00457
Mg7 -0.00039 0.00005 -0.00325
Mg8 -0.00087 0.00151 -0.00381
Mg9 -0.00131 0.00227 0.00447
Mg10 -0.01478 -0.01668 0.02032
Sn1 -0.00365 -0.00387 0.01040
Sn2 0.02080 0.02917 0.03809
Sn3 0.00091 -0.00120 -0.00440
Sn4 0.00059 -0.00056 -0.00589
Sn5 0.00024 -0.00182 0.00012
Sn6 0.00076 -0.00758 0.00182
Sn7 -0.00594 0.01264 0.00452
Sn8 0.00274 -0.00059 0.00320

F26 moved by -0.00138 -0.00004 -0.01494; energy -92550.537244
O1 0.00418 -0.00554 -0.00209
O2 -0.00351 -0.00501 -0.00113
O3 -0.00334 0.00341 0.01845
O4 -0.00003 0.00915 0.00399
F1 -0.00008 -0.00029 -0.00194
F2 -0.00041 -0.00025 -0.00203
F3 0.00018 0.00028 -0.00185
F4 0.00004 -0.00031 -0.00235
F5 -0.00002 -0.00060 -0.00090
F6 0.00393 0.00265 -0.00828
F7 0.00008 0.00042 -0.00144
F8 0.00028 -0.00033 -0.00180
F9 -0.00105 0.00654 -0.00367
F10 0.00065 0.00239 0.00088
F11 -0.00242 -0.00714 0.00058
F12 -0.00228 0.00158 0.00523
F13 -0.00089 -0.00157 -0.00195
F14 -0.00015 0.00054 -0.00277
F15 -0.00210 0.00915 -0.00243
F16 0.00065 0.00074 0.00104
F17 0.00085 0.00022 -0.00147
F18 -0.00008 -0.00024 -0.00131
F19 0.00004 0.00071 -0.00166
F20 0.00004 0.00029 -0.00137
F21 -0.00328 -0.00640 0.00171
F22 0.00020 -0.00269 0.00431
F23 0.00037 -0.00091 -0.00165
F24 0.00017 0.00060 0.00051
F25 0.00071 -0.00074 0.00217
F26 0.01083 0.00764 0.05671
F27 -0.00017 -0.00039 0.00016
F28 0.00016 -0.00060 -0.00176
Mg1 -0.00041 -0.00024 0.00175
Mg2 0.00124 -0.00168 0.00530
Mg3 -0.00017 -0.00006 0.00420
Mg4 0.00013 0.00062 0.00370
Mg5 0.00024 0.00070 0.00266
Mg6 -0.00051 -0.00007 0.00512
Mg7 -0.00054 -0.00087 0.00270
Mg8 -0.00041 -0.00066 0.00261
Mg9 0.00089 -0.00019 -0.00348
Mg10 0.01324 0.01551 -0.02120
Sn1 0.00016 0.00266 -0.00748
Sn2 -0.02014 -0.02690 -0.03767
Sn3 0.00026 0.00140 0.00064
Sn4 0.00017 0.00095 0.00243
Sn5 0.00099 0.00437 -0.00297
Sn6 0.00024 0.00594 -0.00362
Sn7 0.00172 -0.01302 -0.00307
Sn8 -0.00066 -0.00171 -0.00353

F27 moved by 0.01500 0.00000 0.00003; energy -92550.536807
O1 -0.00022 -0.00107 0.00503
O2 -0.00462 0.00067 0.00765
O3 0.00174 -0.00088 0.00067
O4 -0.00006 0.00032 0.00019
F1 -0.00068 0.00037 0.00049
F2 0.00003 0.00129 -0.00011
F3 0.00595 0.00153 0.01086
F4 -0.00054 0.00117 -0.00029
F5 0.00028 -0.00119 -0.00022
F6 0.00035 0.00045 -0.00019
F7 0.00445 -0.00091 -0.00092
F8 -0.00094 0.00535 0.00250
F9 0.00448 0.00674 -0.00727
F10 -0.00033 0.00093 0.00002
F11 -0.00083 -0.00153 0.00018
F12 0.00063 0.00048 0.00047
F13 0.00045 0.00223 0.00135
F14 -0.00002 0.00115 -0.00048
F15 0.00031 -0.00019 0.00033
F16 0.00030 -0.00072 0.00023
F17 0.00046 0.00083 -0.00078
F18 0.00030 -0.00048 0.00069
F19 -0.00011 0.00007 -0.00116
F20 -0.00002 -0.00141 0.00002
F21 0.00032 0.00083 -0.00070
F22 0.00049 -0.00135 0.00107
F23 0.00049 -0.00159 -0.00030
F24 0.03460 -0.00459 -0.00039
F25 0.00021 0.00020 0.00041
F26 -0.00046 0.00002 -0.00055
F27 -0.11456 -0.07961 -0.00883
F28 -0.00007 0.00172 0.00065
Mg1 -0.00085 0.00204 0.00053
Mg2 0.00030 -0.00004 0.00078
Mg3 0.00026 -0.00273 -0.00114
Mg4 -0.00262 -0.00068 -0.00007
Mg5 0.00221 0.00199 -0.00266
Mg6 0.00005 -0.00158 0.00085
Mg7 0.03353 0.02158 0.00876
Mg8 0.00079 -0.00304 0.00028
Mg9 -0.00025 0.00135 0.00003
Mg10 -0.00062 -0.00038 -0.00039
Sn1 -0.00167 -0.00071 0.00111
Sn2 0.00003 0.00028 -0.00020
Sn3 0.03408 0.05226 -0.01537
Sn4 0.00019 -0.00389 -0.00409
Sn5 0.00165 0.00733 -0.00047
Sn6 0.00003 -0.00231 -0.00395
Sn7 -0.00146 -0.00325 0.00358
Sn8 0.00196 0.00099 0.00179

F27 moved by -0.01500 0.00000 -0.00003; energy -92550.536794
O1 -0.00148 0.00080 -0.00300
O2 0.00179 -0.00100 -0.00517
O3 0.00020 0.00106 -0.00022
O4 0.00147 0.00087 0.00039
F1 0.00059 -0.00013 -0.00073
F2 -0.00061 -0.00086 -0.00087
F3 -0.00579 -0.00094 -0.01165
F4 0.00056 -0.00176 0.00011
F5 0.00050 -0.00048 -0.00060
F6 0.00031 0.00020 0.00005
F7 -0.00404 0.00125 0.00120
F8 0.00144 -0.00597 -0.00256
F9 -0.00401 -0.00666 0.00688
F10 0.00037 0.00053 0.00064
F11 0.00049 0.00106 0.00060
F12 0.00053 0.00009 0.00005
F13 -0.00138 -0.00466 -0.00068
F14 0.00001 -0.00060 0.00090
F15 0.00040 -0.00007 0.00028
F16 0.00023 -0.00032 0.00007
F17 0.00050 -0.00006 -0.00069
F18 -0.00076 0.00064 -0.00214
F19 -0.00003 0.00004 0.00063
F20 0.00004 0.00061 -0.00004
F21 0.00035 0.00049 -0.00097
F22 -0.00040 -0.00012 -0.00001
F23 0.00030 0.00048 0.00042
F24 -0.03441 0.00649 0.00200
F25 0.00057 0.00024 -0.00029
F26 -0.00012 -0.00044 -0.00087
F27 0.11719 0.08014 0.01142
F28 0.00075 -0.00248 0.00020
Mg1 0.00020 -0.00068 -0.00010
Mg2 -0.00029 0.00001 -0.00055
Mg3 -0.00056 0.00239 0.00170
Mg4 0.00242 0.00049 0.00156
Mg5 -0.00152 -0.00150 0.00311
Mg6 0.00036 0.00107 -0.00034
Mg7 -0.03819 -0.02526 -0.01034
Mg8 -0.00204 0.00389 -0.00153
Mg9 -0.00018 0.00075 0.00097
Mg10 -0.00053 -0.00031 -0.00029
Sn1 -0.00181 -0.00056 0.00190
Sn2 -0.00025 0.00103 0.00073
Sn3 -0.03161 -0.04957 0.01123
Sn4 0.00052 0.00426 0.00060
Sn5 -0.00044 -0.00482 -0.00233
Sn6 0.00090 0.00064 0.00232
Sn7 -0.00268 0.00305 -0.00195
Sn8 0.00013 -0.00328 -0.00204

F27 moved by 0.00005 0.01500 -0.00001; energy -92550.536697
O1 -0.00020 -0.00110 0.00761
O2 -0.00105 0.00802 0.01479
O3 0.00015 0.00237 -0.00163
O4 0.00166 0.00126 -0.00036
F1 -0.00037 -0.00005 0.00164
F2 -0.00008 0.00196 0.00082
F3 0.00313 -0.00319 0.00565
F4 -0.00096 0.00323 0.00013
F5 0.00024 -0.00153 -0.00007
F6 0.00030 0.00073 -0.00027
F7 -0.00253 0.00328 0.00302
F8 0.00176 0.01323 0.00722
F9 0.00597 0.00762 -0.00962
F10 -0.00190 0.00456 -0.00558
F11 -0.00039 -0.00037 0.00143
F12 0.00050 0.00126 0.00067
F13 0.00299 0.00739 0.00287
F14 -0.00004 0.00275 -0.00162
F15 0.00035 -0.00016 0.00046
F16 0.00025 -0.00087 0.00035
F17 0.00054 0.00147 -0.00071
F18 0.00008 -0.00086 0.00061
F19 -0.00018 0.00027 -0.00172
F20 0.00000 -0.00168 -0.00047
F21 0.00056 0.00012 -0.00050
F22 -0.00004 -0.00186 0.00203
F23 -0.00044 -0.00394 0.00041
F24 0.00538 -0.01185 0.00184
F25 0.00058 -0.00040 -0.00066
F26 -0.00043 0.00074 -0.00016
F27 -0.08186 -0.13038 -0.00014
F28 -0.00176 0.00541 0.00082
Mg1 -0.00046 0.00293 0.00082
Mg2 0.00022 -0.00064 0.00140
Mg3 0.00010 -0.00533 -0.00380
Mg4 -0.00025 0.00113 -0.00418
Mg5 0.00102 0.00361 -0.00268
Mg6 0.00032 -0.00327 0.00083
Mg7 0.01241 0.01999 0.00464
Mg8 0.00236 -0.01366 0.00082
Mg9 -0.00002 0.00222 -0.00028
Mg10 -0.00049 -0.00100 -0.00099
Sn1 -0.00206 0.00098 0.00198
Sn2 -0.00043 -0.00092 0.00045
Sn3 0.05045 0.10039 -0.02140
Sn4 0.00152 -0.00970 -0.00630
Sn5 0.00306 0.00875 -0.00587
Sn6 -0.00088 -0.00569 -0.00718
Sn7 -0.00131 -0.00673 0.00470
Sn8 0.00222 -0.00048 0.00816

F27 moved by -0.00005 -0.01500 0.00001; energy -92550.536717
O1 -0.00145 0.00079 -0.00551
O2 -0.00161 -0.00800 -0.01209
O3 0.00178 -0.00214 0.00209
O4 -0.00023 -0.00003 0.00095
F1 0.00028 0.00032 -0.00189
F2 -0.00052 -0.00150 -0.00181
F3 -0.00287 0.00389 -0.00615
F4 0.00099 -0.00382 -0.00032
F5 0.00053 -0.00015 -0.00075
F6 0.00036 -0.00009 0.00011
F7 0.00300 -0.00283 -0.00274
F8 -0.00139 -0.01417 -0.00750
F9 -0.00558 -0.00748 0.00924
F10 0.00201 -0.00320 0.00638
F11 0.00003 -0.00014 -0.00067
F12 0.00066 -0.00069 -0.00015
F13 -0.00389 -0.00977 -0.00216
F14 0.00002 -0.00220 0.00202
F15 0.00037 -0.00011 0.00015
F16 0.00027 -0.00017 -0.00004
F17 0.00042 -0.00070 -0.00076
F18 -0.00053 0.00101 -0.00203
F19 0.00003 -0.00018 0.00117
F20 0.00002 0.00085 0.00044
F21 0.00011 0.00121 -0.00117
F22 0.00015 0.00036 -0.00095
F23 0.00121 0.00281 -0.00026
F24 -0.00491 0.01316 -0.00031
F25 0.00020 0.00084 0.00077
F26 -0.00015 -0.00116 -0.00125
F27 0.07875 0.12573 0.00249
F28 0.00245 -0.00620 0.00003
Mg1 -0.00019 -0.00154 -0.00039
Mg2 -0.00020 0.00064 -0.00115
Mg3 -0.00040 0.00498 0.00443
Mg4 0.00001 -0.00138 0.00563
Mg5 -0.00030 -0.00311 0.00307
Mg6 0.00009 0.00275 -0.00029
Mg7 -0.01511 -0.02175 -0.00561
Mg8 -0.00371 0.01457 -0.00203
Mg9 -0.00040 -0.00010 0.00127
Mg10 -0.00065 0.00031 0.00031
Sn1 -0.00141 -0.00228 0.00103
Sn2 0.00021 0.00221 0.00008
Sn3 -0.04456 -0.09416 0.01651
Sn4 -0.00083 0.01011 0.00277
Sn5 -0.00183 -0.00606 0.00316
Sn6 0.00178 0.00400 0.00549
Sn7 -0.00282 0.00649 -0.00311
Sn8 -0.00019 -0.00192 -0.00850

F27 moved by 0.00138 0.00004 0.01494; energy -92550.537387
O1 -0.00125 0.00116 -0.00557
O2 0.00496 0.01162 -0.00070
O3 0.00253 -0.00417 0.00339
O4 -0.00077 -0.00070 0.00070
F1 -0.00033 0.00101 0.00144
F2 -0.00011 0.00125 0.00059
F3 0.00961 0.00277 0.01122
F4 -0.00021 0.00017 0.00036
F5 0.00027 -0.00105 0.00183
F6 0.00030 0.00030 0.00121
F7 -0.00079 0.00268 -0.00142
F8 0.00063 0.00446 -0.00022
F9 -0.00184 -0.00260 -0.00124
F10 0.00047 -0.00139 -0.00110
F11 0.00058 0.00185 0.00161
F12 0.00075 -0.00013 0.00091
F13 -0.00160 -0.00299 -0.00216
F14 0.00005 0.00049 0.00083
F15 0.00039 -0.00007 0.00155
F16 0.00028 -0.00047 0.00156
F17 0.00050 0.00030 0.00080
F18 0.00006 -0.00019 0.00223
F19 0.00001 -0.00034 0.00064
F20 0.00001 -0.00134 0.00118
F21 0.00061 -0.00043 0.00057
F22 -0.00044 0.00040 0.00084
F23 -0.00031 -0.00276 0.00158
F24 0.00257 0.00327 -0.00393
F25 0.00043 0.00073 0.00196
F26 -0.00026 -0.00033 -0.00029
F27 -0.02058 -0.00850 -0.03655
F28 0.00058 -0.00068 -0.00104
Mg1 -0.00038 0.00179 -0.00317
Mg2 0.00003 0.00052 -0.00197
Mg3 0.00000 -0.00214 -0.00187
Mg4 -0.00090 -0.00226 -0.00278
Mg5 0.00099 0.00144 -0.00603
Mg6 0.00013 -0.00056 -0.00155
Mg7 0.01355 0.00786 0.01520
Mg8 -0.00004 -0.00015 0.00369
Mg9 -0.00028 0.00023 -0.00222
Mg10 -0.00061 -0.00026 -0.00236
Sn1 -0.00237 0.00015 -0.00081
Sn2 0.00056 0.00165 -0.00257
Sn3 -0.00821 -0.01394 0.01812
Sn4 0.00032 0.00161 0.00379
Sn5 0.00251 -0.00500 -0.00064
Sn6 -0.00150 -0.00145 0.00122
Sn7 -0.00268 0.00169 0.00188
Sn8 0.00173 0.00451 -0.00069

F27 moved by -0.00138 -0.00004 -0.01494; energy -92550.537371
O1 -0.00044 -0.00142 0.00750
O2 -0.00770 -0.01170 0.00320
O3 -0.00054 0.00424 -0.00290
O4 0.00216 0.00188 -0.00015
F1 0.00024 -0.00078 -0.00168
F2 -0.00048 -0.00082 -0.00156
F3 -0.00977 -0.00224 -0.01214
F4 0.00023 -0.00076 -0.00052
F5 0.00050 -0.00062 -0.00265
F6 0.00036 0.00034 -0.00134
F7 0.00120 -0.00226 0.00180
F8 -0.00017 -0.00515 0.00018
F9 0.00233 0.00278 0.00071
F10 -0.00041 0.00282 0.00175
F11 -0.00091 -0.00229 -0.00082
F12 0.00041 0.00069 -0.00039
F13 0.00066 0.00054 0.00281
F14 -0.00007 0.00005 -0.00039
F15 0.00032 -0.00019 -0.00093
F16 0.00025 -0.00057 -0.00125
F17 0.00046 0.00047 -0.00225
F18 -0.00052 0.00035 -0.00368
F19 -0.00015 0.00045 -0.00115
F20 0.00001 0.00055 -0.00120
F21 0.00006 0.00174 -0.00224
F22 0.00053 -0.00185 0.00021
F23 0.00115 0.00169 -0.00152
F24 -0.00217 -0.00179 0.00541
F25 0.00034 -0.00029 -0.00182
F26 -0.00032 -0.00009 -0.00114
F27 0.02110 0.00944 0.03729
F28 0.00010 -0.00012 0.00188
Mg1 -0.00028 -0.00045 0.00359
Mg2 -0.00001 -0.00056 0.00218
Mg3 -0.00030 0.00183 0.00241
Mg4 0.00068 0.00211 0.00422
Mg5 -0.00028 -0.00095 0.00652
Mg6 0.00028 0.00006 0.00203
Mg7 -0.01459 -0.00880 -0.01553
Mg8 -0.00123 0.00102 -0.00491
Mg9 -0.00015 0.00186 0.00321
Mg10 -0.00053 -0.00044 0.00167
Sn1 -0.00112 -0.00140 0.00381
Sn2 -0.00076 -0.00032 0.00308
Sn3 0.00904 0.01354 -0.02157
Sn4 0.00042 -0.00119 -0.00721
Sn5 -0.00127 0.00747 -0.00204
Sn6 0.00241 -0.00022 -0.00281
Sn7 -0.00148 -0.00190 -0.00018
Sn8 0.00038 -0.00671 0.00049

F28 moved by 0.01500 0.00000 0.00003; energy -92550.536770
O1 -0.00407 -0.00111 0.00749
O2 -0.00058 0.00070 0.00573
O3 0.00024 0.00023 0.00023
O4 0.00140 0.00102 0.00010
F1 0.00025 -0.00092 0.00032
F2 -0.00095 -0.00001 0.00012
F3 -0.00046 -0.00111 -0.00047
F4 0.00617 -0.00141 0.01143
F5 0.00039 -0.00093 -0.00051
F6 0.00020 0.00065 0.00010
F7 -0.00099 -0.00538 0.00271
F8 0.00442 0.00062 -0.00098
F9 -0.00018 0.00010 -0.00045
F10 0.00413 -0.00631 -0.00678
F11 0.00023 0.00037 0.00093
F12 0.00040 0.00028 0.00028
F13 0.03439 0.00357 -0.00077
F14 0.00009 0.00130 -0.00014
F15 0.00039 0.00005 0.00036
F16 0.00023 -0.00042 0.00015
F17 0.00103 0.00086 0.00082
F18 -0.00023 -0.00036 -0.00069
F19 -0.00009 0.00103 -0.00024
F20 -0.00003 -0.00042 -0.00086
F21 0.00044 0.00022 -0.00056
F22 -0.00064 0.00054 0.00043
F23 0.00038 -0.00144 -0.00058
F24 0.00112 -0.00282 0.00192
F25 0.00049 0.00011 -0.00002
F26 0.00009 -0.00025 -0.00056
F27 -0.00044 -0.00196 0.00085
F28 -0.11975 0.08577 -0.00981
Mg1 -0.00004 0.00068 0.00084
Mg2 -0.00050 -0.00131 0.00044
Mg3 -0.00271 0.00039 -0.00056
Mg4 0.00030 0.00239 -0.00075
Mg5 0.00021 0.00153 0.00074
Mg6 0.00208 -0.00202 -0.00268
Mg7 0.00093 0.00307 0.00059
Mg8 0.03687 -0.02419 0.00950
Mg9 -0.00021 0.00099 0.00051
Mg10 -0.00055 -0.00064 -0.00071
Sn1 -0.00183 0.00019 0.00128
Sn2 -0.00010 0.00074 -0.00014
Sn3 0.00023 0.00427 -0.00433
Sn4 0.03574 -0.05522 -0.01555
Sn5 0.00018 0.00290 -0.00456
Sn6 0.00139 -0.00684 -0.00014
Sn7 -0.00165 -0.00179 0.00243
Sn8 0.00159 0.00235 0.00254

F28 moved by -0.01500 0.00000 -0.00003; energy -92550.536746
O1 0.00232 0.00088 -0.00547
O2 -0.00220 -0.00099 -0.00325
O3 0.00171 -0.00005 0.00023
O4 0.00001 0.00018 0.00047
F1 -0.00033 0.00116 -0.00056
F2 0.00037 0.00045 -0.00110
F3 0.00062 0.00173 -0.00015
F4 -0.00616 0.00086 -0.01179
F5 0.00039 -0.00075 -0.00031
F6 0.00045 -0.00001 -0.00025
F7 0.00144 0.00577 -0.00235
F8 -0.00396 -0.00120 0.00085
F9 0.00066 0.00008 -0.00004
F10 -0.00411 0.00789 0.00755
F11 -0.00057 -0.00085 -0.00016
F12 0.00076 0.00029 0.00024
F13 -0.03536 -0.00634 0.00154
F14 -0.00010 -0.00076 0.00055
F15 0.00032 -0.00032 0.00026
F16 0.00030 -0.00062 0.00015
F17 -0.00007 -0.00009 -0.00230
F18 -0.00022 0.00052 -0.00074
F19 -0.00005 -0.00093 -0.00030
F20 0.00005 -0.00039 0.00084
F21 0.00023 0.00110 -0.00111
F22 0.00074 -0.00203 0.00065
F23 0.00041 0.00033 0.00071
F24 -0.00084 0.00435 -0.00040
F25 0.00029 0.00032 0.00015
F26 -0.00068 -0.00016 -0.00086
F27 0.00038 0.00224 0.00029
F28 0.12318 -0.08683 0.01218
Mg1 -0.00061 0.00068 -0.00041
Mg2 0.00052 0.00129 -0.00020
Mg3 0.00243 -0.00073 0.00115
Mg4 -0.00053 -0.00258 0.00220
Mg5 0.00050 -0.00104 -0.00029
Mg6 -0.00168 0.00151 0.00319
Mg7 -0.00182 -0.00386 -0.00119
Mg8 -0.04207 0.02810 -0.01179
Mg9 -0.00022 0.00112 0.00049
Mg10 -0.00059 -0.00005 0.00003
Sn1 -0.00165 -0.00147 0.00173
Sn2 -0.00011 0.00057 0.00067
Sn3 0.00089 -0.00407 0.00057
Sn4 -0.03363 0.05294 0.01168
Sn5 0.00108 -0.00035 0.00181
Sn6 -0.00051 0.00521 -0.00154
Sn7 -0.00246 0.00157 -0.00076
Sn8 0.00046 -0.00467 -0.00284

F28 moved by 0.00005 0.01500 -0.00001; energy -92550.536668
O1 -0.00175 0.00857 -0.01172
O2 -0.00211 -0.00034 -0.00585
O3 0.00035 0.00137 0.00091
O4 0.00086 0.00315 0.00181
F1 -0.00024 0.00176 -0.00148
F2 0.00003 0.00000 -0.00230
F3 0.00104 0.00374 -0.00065
F4 -0.00299 -0.00404 -0.00581
F5 0.00046 -0.00048 -0.00027
F6 0.00042 -0.00035 -0.00043
F7 -0.00133 0.01385 -0.00724
F8 0.00283 0.00261 -0.00281
F9 0.00237 0.00483 0.00630
F10 -0.00571 0.00865 0.01002
F11 -0.00005 -0.00103 -0.00108
F12 0.00046 -0.00038 0.00029
F13 -0.00546 -0.01364 -0.00055
F14 0.00084 -0.00313 -0.00010
F15 0.00037 -0.00051 0.00009
F16 0.00028 -0.00056 0.00001
F17 0.00020 -0.00049 -0.00203
F18 -0.00031 0.00110 -0.00100
F19 -0.00006 -0.00118 0.00018
F20 0.00010 -0.00019 0.00134
F21 0.00007 0.00175 -0.00135
F22 0.00023 -0.00063 -0.00056
F23 0.00042 0.00193 0.00173
F24 -0.00343 0.00946 -0.00195
F25 0.00041 0.00092 0.00031
F26 0.00030 -0.00099 -0.00056
F27 0.00208 0.00594 0.00008
F28 0.08461 -0.13257 0.00165
Mg1 -0.00055 0.00012 -0.00093
Mg2 0.00014 0.00222 -0.00049
Mg3 -0.00011 0.00115 0.00525
Mg4 -0.00039 -0.00512 0.00501
Mg5 0.00026 -0.00267 -0.00015
Mg6 -0.00043 0.00314 0.00314
Mg7 -0.00352 -0.01443 -0.00156
Mg8 -0.01772 0.02296 -0.00683
Mg9 -0.00029 0.00058 0.00117
Mg10 -0.00070 0.00093 0.00037
Sn1 -0.00117 -0.00338 0.00121
Sn2 -0.00016 0.00117 0.00035
Sn3 -0.00015 -0.01000 0.00257
Sn4 -0.04795 0.09914 0.01679
Sn5 0.00176 -0.00412 0.00459
Sn6 -0.00158 0.00613 0.00374
Sn7 -0.00347 0.00102 -0.00709
Sn8 0.00072 -0.00795 -0.00415

F28 moved by -0.00005 -0.01500 0.00001; energy -92550.536654
O1 0.00017 -0.00916 0.01395
O2 -0.00063 0.00008 0.00840
O3 0.00162 -0.00123 -0.00044
O4 0.00054 -0.00199 -0.00123
F1 0.00015 -0.00154 0.00123
F2 -0.00061 0.00041 0.00131
F3 -0.00086 -0.00312 0.00002
F4 0.00310 0.00339 0.00577
F5 0.00031 -0.00120 -0.00056
F6 0.00024 0.00100 0.00029
F7 0.00165 -0.01316 0.00737
F8 -0.00231 -0.00330 0.00268
F9 -0.00181 -0.00453 -0.00665
F10 0.00564 -0.00714 -0.00924
F11 -0.00028 0.00057 0.00186
F12 0.00069 0.00094 0.00022
F13 0.00470 0.01143 0.00124
F14 -0.00088 0.00370 0.00055
F15 0.00035 0.00025 0.00053
F16 0.00025 -0.00048 0.00028
F17 0.00076 0.00126 0.00059
F18 -0.00014 -0.00094 -0.00045
F19 -0.00008 0.00130 -0.00072
F20 -0.00008 -0.00061 -0.00137
F21 0.00061 -0.00045 -0.00031
F22 -0.00015 -0.00082 0.00162
F23 0.00036 -0.00304 -0.00162
F24 0.00376 -0.00798 0.00350
F25 0.00036 -0.00048 -0.00018
F26 -0.00089 0.00057 -0.00087
F27 -0.00212 -0.00564 0.00106
F28 -0.08713 0.13691 0.00039
Mg1 -0.00011 0.00123 0.00137
Mg2 -0.00012 -0.00227 0.00072
Mg3 -0.00021 -0.00142 -0.00469
Mg4 0.00016 0.00494 -0.00349
Mg5 0.00045 0.00317 0.00062
Mg6 0.00085 -0.00365 -0.00269
Mg7 0.00254 0.01357 0.00098
Mg8 0.01458 -0.02114 0.00519
Mg9 -0.00014 0.00152 -0.00018
Mg10 -0.00044 -0.00163 -0.00106
Sn1 -0.00231 0.00212 0.00179
Sn2 -0.00005 0.00016 0.00018
Sn3 0.00123 0.01016 -0.00638
Sn4 0.05365 -0.10501 -0.02140
Sn5 -0.00054 0.00668 -0.00739
Sn6 0.00249 -0.00794 -0.00533
Sn7 -0.00069 -0.00114 0.00868
Sn8 0.00135 0.00566 0.00382

F28 moved by 0.00138 0.00004 0.01494; energy -92550.537385
O1 0.00583 -0.01271 -0.00026
O2 -0.00208 -0.00156 -0.00553
O3 -0.00083 0.00179 0.00178
O4 0.00194 0.00440 0.00213
F1 0.00012 -0.00082 0.00096
F2 -0.00059 -0.00061 0.00092
F3 -0.00015 -0.00016 0.00003
F4 0.00990 -0.00262 0.01156
F5 0.00028 -0.00085 0.00088
F6 0.00030 0.00056 0.00192
F7 0.00058 -0.00445 -0.00007
F8 -0.00067 -0.00267 -0.00167
F9 0.00084 0.00262 -0.00137
F10 -0.00235 0.00383 -0.00006
F11 -0.00065 -0.00115 0.00073
F12 0.00042 0.00025 0.00181
F13 0.00223 -0.00377 -0.00433
F14 -0.00070 0.00255 0.00151
F15 0.00036 0.00001 0.00165
F16 0.00032 -0.00043 0.00141
F17 0.00072 0.00035 0.00236
F18 -0.00018 -0.00014 0.00042
F19 -0.00005 0.00095 0.00084
F20 0.00006 -0.00006 0.00080
F21 0.00047 0.00019 0.00028
F22 0.00083 -0.00276 0.00172
F23 0.00048 -0.00081 0.00060
F24 -0.00095 0.00251 -0.00167
F25 0.00067 0.00059 0.00073
F26 0.00054 0.00005 0.00141
F27 0.00017 0.00037 -0.00090
F28 -0.02113 0.00747 -0.03668
Mg1 -0.00035 0.00025 -0.00180
Mg2 0.00000 -0.00111 -0.00298
Mg3 -0.00084 0.00192 -0.00306
Mg4 -0.00002 0.00182 -0.00121
Mg5 0.00036 0.00062 -0.00138
Mg6 0.00077 -0.00149 -0.00580
Mg7 0.00012 0.00013 0.00395
Mg8 0.01488 -0.00917 0.01492
Mg9 -0.00011 0.00088 -0.00161
Mg10 -0.00062 0.00024 -0.00312
Sn1 -0.00147 -0.00107 -0.00059
Sn2 -0.00024 0.00038 -0.00293
Sn3 0.00061 -0.00125 0.00344
Sn4 -0.00923 0.01564 0.01821
Sn5 -0.00157 0.00210 0.00070
Sn6 0.00251 0.00545 -0.00077
Sn7 -0.00195 -0.00540 -0.00049
Sn8 0.00038 -0.00284 0.00061

F28 moved by -0.00138 -0.00004 -0.01494; energy -92550.537373
O1 -0.00749 0.01222 0.00231
O2 -0.00070 0.00126 0.00792
O3 0.00275 -0.00159 -0.00134
O4 -0.00050 -0.00311 -0.00154
F1 -0.00021 0.00108 -0.00120
F2 0.00000 0.00107 -0.00190
F3 0.00031 0.00079 -0.00064
F4 -0.01022 0.00212 -0.01204
F5 0.00050 -0.00083 -0.00169
F6 0.00036 0.00008 -0.00207
F7 -0.00018 0.00490 0.00044
F8 0.00113 0.00202 0.00163
F9 -0.00033 -0.00240 0.00086
F10 0.00238 -0.00236 0.00069
F11 0.00030 0.00065 0.00003
F12 0.00073 0.00032 -0.00128
F13 -0.00305 0.00140 0.00496
F14 0.00073 -0.00205 -0.00116
F15 0.00036 -0.00028 -0.00103
F16 0.00021 -0.00062 -0.00110
F17 0.00023 0.00042 -0.00384
F18 -0.00027 0.00030 -0.00185
F19 -0.00009 -0.00086 -0.00138
F20 -0.00005 -0.00076 -0.00081
F21 0.00020 0.00114 -0.00195
F22 -0.00071 0.00125 -0.00064
F23 0.00031 -0.00030 -0.00045
F24 0.00123 -0.00095 0.00317
F25 0.00011 -0.00015 -0.00060
F26 -0.00110 -0.00046 -0.00280
F27 -0.00021 -0.00007 0.00202
F28 0.02242 -0.00895 0.03711
Mg1 -0.00030 0.00113 0.00221
Mg2 0.00002 0.00111 0.00321
Mg3 0.00055 -0.00230 0.00362
Mg4 -0.00021 -0.00203 0.00264
Mg5 0.00035 -0.00014 0.00180
Mg6 -0.00035 0.00099 0.00636
Mg7 -0.00104 -0.00095 -0.00453
Mg8 -0.01626 0.01016 -0.01586
Mg9 -0.00031 0.00124 0.00260
Mg10 -0.00053 -0.00092 0.00243
Sn1 -0.00200 -0.00022 0.00359
Sn2 0.00001 0.00091 0.00345
Sn3 0.00054 0.00138 -0.00713
Sn4 0.00962 -0.01461 -0.02136
Sn5 0.00281 0.00045 -0.00341
Sn6 -0.00158 -0.00705 -0.00080
Sn7 -0.00216 0.00508 0.00219
Sn8 0.00168 0.00054 -0.00084

Mg1 moved by 0.01500 0.00000 0.00003; energy -92550.536282
O1 -0.00039 0.00006 0.00039
O2 -0.00206 0.00001 0.00234
O3 0.00120 0.00025 0.00033
O4 0.00049 0.00033 0.00018
F1 -0.00169 -0.00287 0.00045
F2 0.00011 0.00157 -0.00101
F3 -0.00067 0.00332 -0.00475
F4 -0.00013 0.00073 0.00062
F5 0.02900 0.01168 0.01229
F6 0.00213 -0.00289 0.00086
F7 0.00111 -0.00001 0.00025
F8 -0.00029 -0.00006 -0.00015
F9 0.00027 0.00008 -0.00032
F10 0.00000 0.00064 0.00028
F11 -0.00023 -0.00012 0.00059
F12 0.00100 0.00000 0.00034
F13 -0.00085 -0.00136 0.00028
F14 -0.00035 -0.00238 -0.00118
F15 -0.00583 0.00136 0.00115
F16 0.01391 0.00168 -0.00121
F17 -0.00114 0.00213 -0.00116
F18 0.02020 -0.01470 -0.00352
F19 0.01986 -0.01711 -0.00682
F20 0.03874 0.01034 0.01519
F21 0.00051 0.00061 0.00029
F22 0.00027 -0.00041 0.00026
F23 0.01518 0.00097 -0.00366
F24 0.00067 0.00044 0.00056
F25 -0.00139 -0.00056 -0.00186
F26 -0.00062 -0.00045 -0.00060
F27 -0.00056 0.00000 0.00056
F28 0.00062 -0.00061 0.00037
Mg1 -0.18489 0.01166 -0.01866
Mg2 0.02386 0.00605 -0.00234
Mg3 0.00210 0.00021 0.00002
Mg4 -0.01112 0.00106 0.00486
Mg5 0.04568 -0.00461 -0.00308
Mg6 -0.00588 -0.00361 0.00099
Mg7 -0.00056 -0.00093 0.00132
Mg8 -0.00057 0.00038 -0.00091
Mg9 0.00340 -0.00329 0.01751
Mg10 -0.00067 0.00113 -0.00365
Sn1 -0.00150 -0.00075 -0.00092
Sn2 -0.00017 0.00101 0.00061
Sn3 0.00095 -0.00044 -0.00525
Sn4 0.00018 0.00029 -0.00039
Sn5 0.00088 0.00122 -0.00142
Sn6 0.00030 -0.00109 -0.00087
Sn7 -0.00200 -0.00005 0.00078
Sn8 0.00090 -0.00089 0.00003

Mg1 moved by -0.01500 0.00000 -0.00003; energy -92550.536300
O1 -0.00130 -0.00033 0.00164
O2 -0.00072 -0.00029 0.00016
O3 0.00075 -0.00008 0.00013
O4 0.00093 0.00087 0.00039
F1 0.00159 0.00313 -0.00071
F2 -0.00069 -0.00114 0.00003
F3 0.00086 -0.00266 0.00411
F4 0.00014 -0.00130 -0.00079
F5 -0.03173 -0.01518 -0.01487
F6 -0.00141 0.00352 -0.00099
F7 -0.00070 0.00044 0.00009
F8 0.00075 -0.00060 0.00007
F9 0.00023 0.00011 -0.00016
F10 0.00005 0.00082 0.00039
F11 -0.00010 -0.00035 0.00018
F12 0.00015 0.00058 0.00017
F13 -0.00007 -0.00104 0.00040
F14 0.00033 0.00290 0.00159
F15 0.00655 -0.00169 -0.00044
F16 -0.01347 -0.00290 0.00192
F17 0.00207 -0.00135 -0.00031
F18 -0.02028 0.01395 0.00206
F19 -0.02026 0.01822 0.00663
F20 -0.03340 -0.00974 -0.01333
F21 0.00016 0.00070 -0.00196
F22 -0.00019 -0.00107 0.00081
F23 -0.01473 -0.00242 0.00428
F24 -0.00037 0.00107 0.00097
F25 0.00218 0.00102 0.00200
F26 0.00004 0.00002 -0.00081
F27 0.00050 0.00028 0.00058
F28 0.00005 -0.00016 0.00048
Mg1 0.18258 -0.00922 0.01759
Mg2 -0.02377 -0.00570 0.00263
Mg3 -0.00239 -0.00055 0.00055
Mg4 0.01088 -0.00114 -0.00347
Mg5 -0.04494 0.00451 0.00380
Mg6 0.00625 0.00304 -0.00048
Mg7 -0.00037 0.00012 -0.00190
Mg8 -0.00072 0.00048 -0.00032
Mg9 -0.00368 0.00539 -0.01671
Mg10 -0.00058 -0.00185 0.00296
Sn1 -0.00200 -0.00051 0.00394
Sn2 -0.00003 0.00030 -0.00008
Sn3 0.00024 0.00062 0.00146
Sn4 0.00059 0.00008 -0.00310
Sn5 0.00037 0.00134 -0.00135
Sn6 0.00062 -0.00059 -0.00078
Sn7 -0.00214 -0.00018 0.00087
Sn8 0.00117 -0.00140 -0.00031

Mg1 moved by 0.00005 0.01500 -0.00001; energy -92550.536268
O1 -0.00056 0.00113 -0.00062
O2 -0.00133 0.00098 0.00181
O3 0.00014 -0.00194 0.00044
O4 0.00185 -0.00141 -0.00109
F1 -0.00135 -0.00786 0.00185
F2 0.00001 -0.00904 -0.00043
F3 0.00238 -0.00044 0.00787
F4 0.00066 -0.00555 -0.00318
F5 0.01481 0.02314 0.00292
F6 -0.00341 -0.00797 0.00372
F7 -0.00024 -0.00269 0.00280
F8 0.00091 -0.00306 0.00048
F9 0.00037 -0.00065 0.00062
F10 -0.00007 0.00007 0.00039
F11 -0.00045 0.00100 0.00379
F12 0.00281 -0.00405 0.00229
F13 -0.00057 -0.00161 0.00004
F14 -0.00099 -0.00475 -0.00427
F15 0.00021 0.00352 0.00547
F16 0.00344 0.01979 -0.01241
F17 0.00207 -0.00895 0.00013
F18 -0.01343 0.04371 0.00319
F19 -0.01895 0.04862 0.01546
F20 0.00944 0.02570 0.00276
F21 -0.00023 -0.00124 -0.00310
F22 0.00035 -0.00007 0.00264
F23 0.00056 0.01816 -0.00239
F24 -0.00122 0.00271 0.00110
F25 0.00004 0.00070 -0.00229
F26 -0.00193 -0.00318 0.00039
F27 0.00132 0.00237 0.00157
F28 0.00034 -0.00093 -0.00002
Mg1 0.01002 -0.18734 0.00577
Mg2 -0.00483 0.00844 -0.00178
Mg3 -0.00072 0.01245 0.00108
Mg4 0.00151 0.02558 -0.01847
Mg5 -0.00199 -0.00908 -0.00923
Mg6 0.00295 0.02517 0.00622
Mg7 -0.00084 0.00099 -0.00526
Mg8 -0.00052 0.00406 0.00019
Mg9 -0.00357 -0.01455 0.00212
Mg10 0.00194 0.00495 -0.01335
Sn1 -0.00193 0.00245 0.00911
Sn2 0.00005 0.00739 -0.00101
Sn3 0.00131 -0.00521 -0.00484
Sn4 -0.00013 -0.00026 0.00225
Sn5 0.00065 -0.00184 -0.00301
Sn6 0.00031 -0.00076 -0.00258
Sn7 -0.00198 0.00213 0.00051
Sn8 0.00082 -0.00077 0.00036

Mg1 moved by -0.00005 -0.01500 0.00001; energy -92550.536243
O1 -0.00113 -0.00141 0.00266
O2 -0.00146 -0.00126 0.00070
O3 0.00181 0.00211 0.00004
O4 -0.00043 0.00260 0.00167
F1 0.00130 0.00809 -0.00212
F2 -0.00061 0.00948 -0.00057
F3 -0.00224 0.00103 -0.00853
F4 -0.00064 0.00497 0.00299
F5 -0.01466 -0.02495 -0.00401
F6 0.00399 0.00852 -0.00379
F7 0.00064 0.00312 -0.00247
F8 -0.00045 0.00238 -0.00057
F9 0.00013 0.00084 -0.00109
F10 0.00012 0.00138 0.00027
F11 0.00012 -0.00147 -0.00304
F12 -0.00165 0.00463 -0.00176
F13 -0.00034 -0.00078 0.00064
F14 0.00094 0.00531 0.00466
F15 0.00050 -0.00371 -0.00485
F16 -0.00291 -0.02080 0.01216
F17 -0.00111 0.00973 -0.00161
F18 0.01550 -0.04809 -0.00482
F19 0.01627 -0.04428 -0.01421
F20 -0.00941 -0.02666 -0.00279
F21 0.00090 0.00253 0.00146
F22 -0.00026 -0.00140 -0.00160
F23 -0.00009 -0.01967 0.00311
F24 0.00153 -0.00121 0.00044
F25 0.00071 -0.00029 0.00239
F26 0.00135 0.00277 -0.00179
F27 -0.00138 -0.00209 -0.00043
F28 0.00033 0.00017 0.00086
Mg1 -0.00972 0.18974 -0.00716
Mg2 0.00490 -0.00859 0.00206
Mg3 0.00043 -0.01278 -0.00048
Mg4 -0.00173 -0.02604 0.02026
Mg5 0.00272 0.00983 0.00967
Mg6 -0.00259 -0.02550 -0.00559
Mg7 -0.00009 -0.00178 0.00468
Mg8 -0.00076 -0.00320 -0.00140
Mg9 0.00324 0.01666 -0.00096
Mg10 -0.00308 -0.00575 0.01256
Sn1 -0.00153 -0.00368 -0.00612
Sn2 -0.00026 -0.00607 0.00151
Sn3 -0.00013 0.00539 0.00102
Sn4 0.00090 0.00061 -0.00574
Sn5 0.00060 0.00440 0.00026
Sn6 0.00061 -0.00094 0.00094
Sn7 -0.00215 -0.00236 0.00113
Sn8 0.00124 -0.00150 -0.00064

Mg1 moved by 0.00138 0.00004 0.01494; energy -92550.536545
O1 0.00005 0.00149 -0.00696
O2 0.00221 -0.00060 -0.00956
O3 -0.00018 -0.00205 -0.00261
O4 0.00308 -0.00220 -0.00370
F1 0.00155 0.00389 0.00398
F2 -0.00027 0.00108 0.00156
F3 -0.00123 0.00557 -0.00150
F4 0.00022 -0.00098 0.00012
F5 0.01258 0.00361 0.02797
F6 0.00082 0.00393 0.00757
F7 0.00036 0.00263 -0.00242
F8 -0.00003 0.00060 -0.00134
F9 0.00031 0.00135 -0.00360
F10 0.00002 -0.00077 -0.00298
F11 0.00102 -0.00127 -0.00668
F12 -0.00079 0.00429 -0.00144
F13 -0.00184 -0.00294 -0.00235
F14 -0.00041 -0.00216 0.00131
F15 -0.00083 0.00477 0.00364
F16 -0.00071 -0.01257 0.04362
F17 0.00109 -0.00113 0.00328
F18 -0.00145 0.00133 0.01662
F19 -0.00487 0.01186 0.01884
F20 0.01637 0.00325 0.02297
F21 0.00060 -0.00031 0.00069
F22 -0.00083 0.00148 -0.00693
F23 -0.00256 -0.00519 0.02361
F24 -0.00100 0.00169 -0.00289
F25 -0.00066 -0.00273 -0.00313
F26 0.00012 0.00110 -0.00228
F27 0.00025 0.00075 -0.00284
F28 0.00099 -0.00157 -0.00164
Mg1 -0.03397 0.00703 -0.14681
Mg2 -0.00023 0.00309 -0.01780
Mg3 -0.00019 -0.00085 -0.00221
Mg4 0.00264 -0.01887 -0.00399
Mg5 0.00158 -0.00889 -0.02318
Mg6 0.00143 0.00502 -0.00669
Mg7 -0.00030 -0.00282 0.00673
Mg8 -0.00087 0.00010 0.00326
Mg9 0.01702 0.00497 0.02290
Mg10 -0.00696 -0.01553 0.00726
Sn1 -0.00218 0.00668 0.00542
Sn2 0.00072 -0.00050 -0.00105
Sn3 -0.00150 0.00123 0.01405
Sn4 0.00030 0.00254 0.00618
Sn5 -0.00061 -0.00017 0.00707
Sn6 0.00057 -0.00055 0.00696
Sn7 -0.00197 0.00065 0.00544
Sn8 0.00052 -0.00130 0.00552

Mg1 moved by -0.00138 -0.00004 -0.01494; energy -92550.536516
O1 -0.00174 -0.00178 0.00899
O2 -0.00498 0.00031 0.01202
O3 0.00215 0.00225 0.00304
O4 -0.00168 0.00342 0.00428
F1 -0.00164 -0.00367 -0.00420
F2 -0.00032 -0.00065 -0.00252
F3 0.00135 -0.00490 0.00093
F4 -0.00021 0.00041 -0.00026
F5 -0.01271 -0.00572 -0.02913
F6 -0.00016 -0.00327 -0.00778
F7 0.00005 -0.00219 0.00278
F8 0.00049 -0.00126 0.00129
F9 0.00019 -0.00115 0.00313
F10 0.00003 0.00223 0.00366
F11 -0.00136 0.00079 0.00745
F12 0.00194 -0.00373 0.00195
F13 0.00092 0.00052 0.00304
F14 0.00039 0.00272 -0.00085
F15 0.00156 -0.00505 -0.00310
F16 0.00144 0.01377 -0.04865
F17 -0.00014 0.00195 -0.00477
F18 0.00080 -0.00082 -0.01796
F19 0.00468 -0.01162 -0.01958
F20 -0.01558 -0.00385 -0.02300
F21 0.00006 0.00166 -0.00241
F22 0.00093 -0.00296 0.00800
F23 0.00220 0.00283 -0.02169
F24 0.00130 -0.00018 0.00442
F25 0.00142 0.00317 0.00322
F26 -0.00070 -0.00152 0.00084
F27 -0.00030 -0.00044 0.00398
F28 -0.00031 0.00078 0.00249
Mg1 0.03502 -0.00689 0.15187
Mg2 0.00027 -0.00326 0.01810
Mg3 -0.00011 0.00051 0.00274
Mg4 -0.00288 0.01863 0.00528
Mg5 -0.00086 0.00950 0.02340
Mg6 -0.00104 -0.00562 0.00716
Mg7 -0.00063 0.00199 -0.00734
Mg8 -0.00041 0.00076 -0.00453
Mg9 -0.01776 -0.00287 -0.02213
Mg10 0.00585 0.01492 -0.00794
Sn1 -0.00127 -0.00800 -0.00236
Sn2 -0.00094 0.00180 0.00165
Sn3 0.00265 -0.00107 -0.01780
Sn4 0.00048 -0.00213 -0.00969
Sn5 0.00185 0.00272 -0.00983
Sn6 0.00035 -0.00111 -0.00859
Sn7 -0.00217 -0.00088 -0.00379
Sn8 0.00155 -0.00100 -0.00579

Mg2 moved by 0.01500 0.00000 0.00003; energy -92550.536349
O1 -0.00144 -0.00034 0.00218
O2 -0.00092 -0.00040 0.00069
O3 0.00017 0.00000 0.00141
O4 0.00096 0.00070 0.00051
F1 0.00031 -0.00127 -0.00062
F2 -0.00184 0.00333 0.00015
F3 -0.00006 -0.00071 0.00044
F4 -0.00077 -0.00316 -0.00429
F5 0.00209 0.00249 0.00054
F6 0.02628 -0.01172 0.01122
F7 -0.00030 -0.00001 0.00015
F8 0.00111 -0.00013 0.00008
F9 0.00021 0.00015 -0.00016
F10 0.00004 0.00079 0.00036
F11 -0.00002 -0.00060 0.00015
F12 -0.00187 0.00042 -0.00010
F13 0.00004 -0.00088 0.00018
F14 0.01537 -0.00186 -0.00425
F15 0.01320 -0.00211 -0.00062
F16 -0.00570 -0.00201 0.00073
F17 0.02054 0.01500 -0.00202
F18 -0.00184 -0.00162 -0.00117
F19 0.03434 -0.00988 0.01301
F20 0.01978 0.01698 -0.00672
F21 0.00025 0.00185 -0.00167
F22 -0.00002 -0.00087 0.00073
F23 0.00009 0.00205 -0.00126
F24 -0.00025 0.00089 0.00075
F25 0.00063 0.00024 0.00037
F26 0.00136 0.00104 -0.00212
F27 0.00027 0.00036 0.00055
F28 -0.00017 -0.00026 0.00046
Mg1 0.02352 -0.00446 -0.00223
Mg2 -0.17635 -0.01215 -0.01190
Mg3 -0.01088 -0.00121 0.00427
Mg4 0.00214 -0.00061 0.00043
Mg5 -0.00571 0.00362 0.00106
Mg6 0.04516 0.00336 -0.00384
Mg7 -0.00040 -0.00035 -0.00073
Mg8 -0.00070 0.00091 0.00079
Mg9 -0.00021 -0.00092 -0.00362
Mg10 0.00270 0.00326 0.01567
Sn1 -0.00178 -0.00095 0.00201
Sn2 -0.00065 0.00112 -0.00384
Sn3 0.00035 0.00001 -0.00058
Sn4 0.00071 0.00071 -0.00529
Sn5 0.00045 0.00160 -0.00147
Sn6 0.00065 -0.00075 -0.00086
Sn7 -0.00179 -0.00061 0.00084
Sn8 0.00094 -0.00103 -0.00038

Mg2 moved by -0.01500 0.00000 -0.00003; energy -92550.536357
O1 -0.00025 0.00006 -0.00014
O2 -0.00186 0.00012 0.00180
O3 0.00179 0.00017 -0.00096
O4 0.00045 0.00050 0.00007
F1 -0.00039 0.00152 0.00038
F2 0.00124 -0.00290 -0.00115
F3 0.00022 0.00132 -0.00105
F4 0.00082 0.00253 0.00409
F5 -0.00126 -0.00415 -0.00135
F6 -0.02893 0.01416 -0.01302
F7 0.00071 0.00044 0.00019
F8 -0.00064 -0.00053 -0.00016
F9 0.00029 0.00004 -0.00032
F10 0.00001 0.00067 0.00031
F11 -0.00034 0.00012 0.00062
F12 0.00304 0.00012 0.00064
F13 -0.00095 -0.00152 0.00050
F14 -0.01570 0.00274 0.00517
F15 -0.01255 0.00204 0.00173
F16 0.00624 0.00104 -0.00032
F17 -0.01917 -0.01326 0.00054
F18 0.00137 0.00176 -0.00028
F19 -0.02939 0.00864 -0.01181
F20 -0.01999 -0.01877 0.00703
F21 0.00042 -0.00054 0.00001
F22 0.00013 -0.00061 0.00033
F23 0.00070 -0.00314 0.00137
F24 0.00055 0.00062 0.00078
F25 0.00014 0.00019 -0.00026
F26 -0.00196 -0.00144 0.00070
F27 -0.00032 -0.00007 0.00058
F28 0.00084 -0.00052 0.00039
Mg1 -0.02410 0.00545 0.00271
Mg2 0.17470 0.01093 0.01057
Mg3 0.01056 0.00076 -0.00377
Mg4 -0.00236 0.00043 0.00103
Mg5 0.00638 -0.00307 -0.00061
Mg6 -0.04475 -0.00327 0.00463
Mg7 -0.00053 -0.00045 0.00014
Mg8 -0.00059 -0.00005 -0.00201
Mg9 -0.00033 0.00305 0.00461
Mg10 -0.00371 -0.00394 -0.01652
Sn1 -0.00169 -0.00032 0.00099
Sn2 0.00041 0.00018 0.00440
Sn3 0.00082 0.00017 -0.00318
Sn4 0.00007 -0.00033 0.00177
Sn5 0.00080 0.00095 -0.00130
Sn6 0.00027 -0.00093 -0.00078
Sn7 -0.00234 0.00038 0.00081
Sn8 0.00113 -0.00126 0.00010

Mg2 moved by 0.00005 0.01500 -0.00001; energy -92550.536230
O1 -0.00047 0.00046 0.00037
O2 -0.00203 0.00053 0.00292
O3 -0.00198 -0.00242 0.00530
O4 0.00172 -0.00139 0.00089
F1 -0.00039 -0.00914 -0.00019
F2 0.00108 -0.00759 -0.00261
F3 -0.00058 -0.00508 0.00287
F4 -0.00221 -0.00092 -0.00800
F5 0.00442 -0.00903 -0.00459
F6 -0.01321 0.02411 -0.00393
F7 -0.00045 -0.00249 -0.00026
F8 0.00064 -0.00318 -0.00253
F9 0.00028 -0.00058 0.00001
F10 -0.00010 0.00016 -0.00027
F11 -0.00058 0.00021 -0.00175
F12 0.00079 0.00210 0.00253
F13 0.00078 0.00076 -0.00009
F14 -0.00136 0.01998 0.00450
F15 -0.00262 0.02031 0.01522
F16 0.00023 0.00245 -0.00541
F17 0.01658 0.04572 -0.00160
F18 -0.00196 -0.00894 -0.00099
F19 -0.00801 0.02568 -0.00238
F20 0.01692 0.04514 -0.01448
F21 0.00051 -0.00326 0.00124
F22 0.00038 0.00008 -0.00242
F23 0.00130 -0.00562 0.00436
F24 0.00033 0.00028 0.00120
F25 -0.00104 -0.00320 -0.00246
F26 -0.00012 0.00191 0.00094
F27 -0.00006 -0.00050 0.00111
F28 -0.00097 0.00187 -0.00057
Mg1 0.00564 0.00923 0.00286
Mg2 -0.01175 -0.19203 -0.01219
Mg3 -0.00133 0.02488 0.01928
Mg4 0.00055 0.01263 -0.00012
Mg5 -0.00263 0.02573 -0.00518
Mg6 0.00118 -0.00977 0.00985
Mg7 -0.00056 0.00324 -0.00138
Mg8 -0.00026 0.00172 0.00410
Mg9 -0.00381 0.00645 0.01440
Mg10 0.00233 -0.01542 -0.00342
Sn1 -0.00042 0.00611 0.00210
Sn2 0.00214 0.00496 -0.01381
Sn3 0.00110 -0.00023 -0.00595
Sn4 -0.00027 -0.00503 0.00137
Sn5 0.00089 0.00194 -0.00016
Sn6 0.00032 -0.00346 0.00002
Sn7 -0.00142 -0.00051 -0.00023
Sn8 0.00047 0.00121 -0.00048

Mg2 moved by -0.00005 -0.01500 0.00001; energy -92550.536234
O1 -0.00123 -0.00074 0.00168
O2 -0.00075 -0.00082 -0.00042
O3 0.00392 0.00259 -0.00481
O4 -0.00030 0.00260 -0.00030
F1 0.00030 0.00939 -0.00007
F2 -0.00163 0.00804 0.00161
F3 0.00076 0.00569 -0.00351
F4 0.00220 0.00038 0.00779
F5 -0.00374 0.00745 0.00384
F6 0.01321 -0.02329 0.00349
F7 0.00086 0.00293 0.00059
F8 -0.00018 0.00253 0.00243
F9 0.00022 0.00078 -0.00049
F10 0.00015 0.00130 0.00094
F11 0.00023 -0.00070 0.00249
F12 0.00035 -0.00149 -0.00203
F13 -0.00170 -0.00315 0.00077
F14 0.00102 -0.01905 -0.00346
F15 0.00335 -0.02056 -0.01513
F16 0.00029 -0.00357 0.00573
F17 -0.01309 -0.04051 0.00002
F18 0.00151 0.00909 -0.00047
F19 0.00788 -0.02545 0.00184
F20 -0.01948 -0.05034 0.01629
F21 0.00016 0.00458 -0.00289
F22 -0.00028 -0.00157 0.00346
F23 -0.00055 0.00449 -0.00427
F24 -0.00002 0.00122 0.00033
F25 0.00182 0.00363 0.00260
F26 -0.00044 -0.00229 -0.00237
F27 -0.00001 0.00077 0.00002
F28 0.00164 -0.00263 0.00142
Mg1 -0.00626 -0.00774 -0.00239
Mg2 0.01279 0.19118 0.01052
Mg3 0.00104 -0.02496 -0.01839
Mg4 -0.00077 -0.01282 0.00162
Mg5 0.00329 -0.02542 0.00574
Mg6 -0.00075 0.00899 -0.00934
Mg7 -0.00037 -0.00404 0.00081
Mg8 -0.00102 -0.00088 -0.00532
Mg9 0.00339 -0.00423 -0.01351
Mg10 -0.00339 0.01470 0.00289
Sn1 -0.00306 -0.00738 0.00088
Sn2 -0.00233 -0.00370 0.01427
Sn3 0.00007 0.00044 0.00219
Sn4 0.00105 0.00541 -0.00492
Sn5 0.00036 0.00064 -0.00259
Sn6 0.00060 0.00177 -0.00166
Sn7 -0.00271 0.00026 0.00188
Sn8 0.00159 -0.00349 0.00019

Mg2 moved by 0.00138 0.00004 0.01494; energy -92550.536484
O1 0.00210 0.00107 -0.00949
O2 -0.00012 -0.00091 -0.00666
O3 0.00170 0.00068 -0.00374
O4 0.00109 0.00035 -0.00240
F1 -0.00003 -0.00064 0.00221
F2 0.00139 -0.00362 0.00351
F3 0.00026 0.00097 -0.00001
F4 -0.00127 -0.00539 -0.00103
F5 0.00115 -0.00511 0.00721
F6 0.01067 -0.00424 0.02850
F7 -0.00005 -0.00072 -0.00100
F8 0.00037 -0.00273 -0.00241
F9 0.00025 0.00149 -0.00358
F10 0.00007 -0.00068 -0.00285
F11 -0.00110 -0.00287 -0.00757
F12 -0.00031 0.00481 -0.00335
F13 -0.00149 -0.00214 -0.00299
F14 -0.00422 0.00635 0.02604
F15 -0.00055 0.01263 0.05317
F16 -0.00121 -0.00588 0.00281
F17 -0.00029 0.00007 0.01649
F18 0.00034 0.00115 0.00280
F19 0.01411 -0.00293 0.02221
F20 -0.00497 -0.01249 0.01924
F21 0.00049 0.00261 -0.00073
F22 0.00116 0.00017 -0.00646
F23 0.00007 0.00178 0.00144
F24 -0.00136 0.00262 -0.00202
F25 -0.00040 -0.00278 -0.00179
F26 0.00112 0.00558 -0.00612
F27 0.00067 0.00144 -0.00157
F28 0.00062 -0.00098 -0.00270
Mg1 -0.00055 -0.00159 -0.01769
Mg2 -0.02605 -0.01236 -0.15557
Mg3 0.00289 0.01846 -0.00452
Mg4 -0.00031 0.00054 -0.00193
Mg5 0.00177 -0.00462 -0.00701
Mg6 0.00059 0.00875 -0.02336
Mg7 -0.00071 -0.00006 0.00337
Mg8 -0.00047 0.00300 0.00600
Mg9 -0.00817 0.01768 0.00957
Mg10 0.01613 -0.00498 0.02147
Sn1 -0.00074 -0.00047 0.00309
Sn2 -0.00244 -0.00927 0.00322
Sn3 0.00058 -0.00257 0.00577
Sn4 -0.00161 -0.00100 0.01414
Sn5 0.00063 0.00079 0.00653
Sn6 -0.00071 0.00030 0.00871
Sn7 -0.00197 -0.00062 0.00659
Sn8 0.00090 -0.00162 0.00448

Mg2 moved by -0.00138 -0.00004 -0.01494; energy -92550.536454
O1 -0.00379 -0.00133 0.01149
O2 -0.00266 0.00063 0.00915
O3 0.00026 -0.00052 0.00417
O4 0.00032 0.00084 0.00296
F1 -0.00006 0.00089 -0.00244
F2 -0.00198 0.00407 -0.00447
F3 -0.00009 -0.00037 -0.00057
F4 0.00125 0.00475 0.00090
F5 -0.00037 0.00342 -0.00810
F6 -0.01085 0.00530 -0.02900
F7 0.00045 0.00114 0.00136
F8 0.00009 0.00205 0.00236
F9 0.00025 -0.00131 0.00311
F10 -0.00002 0.00213 0.00353
F11 0.00076 0.00240 0.00835
F12 0.00146 -0.00427 0.00386
F13 0.00056 -0.00027 0.00367
F14 0.00296 -0.00444 -0.02364
F15 0.00145 -0.01536 -0.05859
F16 0.00176 0.00486 -0.00258
F17 0.00104 0.00036 -0.01791
F18 -0.00081 -0.00103 -0.00426
F19 -0.01358 0.00286 -0.02275
F20 0.00495 0.01157 -0.01949
F21 0.00018 -0.00129 -0.00096
F22 -0.00106 -0.00164 0.00752
F23 0.00071 -0.00291 -0.00127
F24 0.00165 -0.00109 0.00355
F25 0.00117 0.00322 0.00190
F26 -0.00172 -0.00606 0.00473
F27 -0.00071 -0.00114 0.00271
F28 0.00006 0.00019 0.00355
Mg1 -0.00007 0.00309 0.01819
Mg2 0.02781 0.01362 0.16095
Mg3 -0.00321 -0.01873 0.00493
Mg4 0.00009 -0.00072 0.00336
Mg5 -0.00108 0.00520 0.00742
Mg6 -0.00015 -0.00937 0.02366
Mg7 -0.00022 -0.00075 -0.00400
Mg8 -0.00081 -0.00211 -0.00725
Mg9 0.00778 -0.01567 -0.00858
Mg10 -0.01757 0.00431 -0.02237
Sn1 -0.00274 -0.00080 -0.00005
Sn2 0.00226 0.01065 -0.00262
Sn3 0.00060 0.00273 -0.00955
Sn4 0.00237 0.00141 -0.01760
Sn5 0.00062 0.00174 -0.00930
Sn6 0.00163 -0.00198 -0.01036
Sn7 -0.00217 0.00041 -0.00494
Sn8 0.00117 -0.00067 -0.00475

Mg3 moved by 0.01500 0.00000 0.00003; energy -92550.536298
O1 -0.00147 -0.00006 0.00230
O2 -0.00112 -0.00005 0.00134
O3 0.00016 -0.00028 0.00129
O4 0.00104 0.00040 0.00032
F1 0.02018 0.01810 -0.00735
F2 0.03820 -0.01087 0.01427
F3 0.00182 0.00356 0.00056
F4 0.02762 -0.01304 0.01225
F5 0.00025 -0.00175 0.00025
F6 -0.00048 -0.00241 -0.00421
F7 -0.00600 -0.00133 0.00079
F8 0.01362 -0.00291 -0.00204
F9 0.00019 -0.00005 0.00006
F10 0.00013 0.00039 0.00006
F11 -0.00013 -0.00018 0.00044
F12 0.00003 0.00045 0.00032
F13 0.00143 0.00009 -0.00128
F14 0.01782 0.00994 -0.00073
F15 0.00123 0.00009 0.00042
F16 -0.00022 -0.00074 0.00011
F17 0.01647 -0.00238 -0.00644
F18 -0.00061 0.00280 -0.00190
F19 -0.00166 0.00321 0.00040
F20 0.00038 -0.00172 -0.00059
F21 -0.00005 0.00163 -0.00295
F22 -0.00003 -0.00069 0.00061
F23 -0.00120 -0.00230 -0.00048
F24 -0.00017 0.00080 0.00095
F25 0.00048 0.00011 0.00016
F26 0.00027 0.00025 -0.00076
F27 0.00039 0.00039 0.00068
F28 -0.00224 -0.00031 -0.00005
Mg1 0.00192 0.00010 -0.00003
Mg2 -0.01070 -0.00108 0.00418
Mg3 -0.18229 -0.00442 -0.01180
Mg4 0.02383 -0.00590 -0.00157
Mg5 -0.00595 0.00343 0.00097
Mg6 0.04604 0.00329 -0.00381
Mg7 -0.00032 -0.00218 -0.00400
Mg8 0.00263 0.00449 0.01641
Mg9 -0.00007 0.00109 0.00011
Mg10 -0.00062 0.00008 0.00106
Sn1 -0.00172 -0.00113 0.00261
Sn2 0.00006 0.00124 -0.00310
Sn3 0.00055 0.00002 -0.00156
Sn4 0.00004 0.00062 -0.00613
Sn5 0.00047 0.00138 -0.00165
Sn6 0.00080 -0.00129 -0.00087
Sn7 -0.00197 -0.00011 0.00070
Sn8 0.00097 -0.00078 -0.00031

Mg3 moved by -0.01500 0.00000 -0.00003; energy -92550.536290
O1 -0.00023 -0.00022 -0.00026
O2 -0.00166 -0.00023 0.00115
O3 0.00180 0.00046 -0.00085
O4 0.00037 0.00080 0.00026
F1 -0.02000 -0.01684 0.00673
F2 -0.04458 0.01285 -0.01721
F3 -0.00171 -0.00296 -0.00119
F4 -0.02441 0.01070 -0.01084
F5 0.00053 0.00008 -0.00108
F6 0.00112 0.00310 0.00409
F7 0.00640 0.00169 -0.00056
F8 -0.01308 0.00206 0.00147
F9 0.00030 0.00024 -0.00053
F10 -0.00006 0.00106 0.00061
F11 -0.00022 -0.00030 0.00033
F12 0.00113 0.00011 0.00020
F13 -0.00233 -0.00251 0.00197
F14 -0.01824 -0.01022 0.00117
F15 -0.00052 -0.00035 0.00019
F16 0.00075 -0.00030 0.00020
F17 -0.01522 0.00281 0.00449
F18 0.00015 -0.00268 0.00048
F19 0.00153 -0.00309 -0.00092
F20 -0.00036 0.00090 0.00056
F21 0.00072 -0.00032 0.00130
F22 0.00012 -0.00079 0.00046
F23 0.00200 0.00119 0.00062
F24 0.00047 0.00070 0.00058
F25 0.00029 0.00033 -0.00004
F26 -0.00085 -0.00067 -0.00066
F27 -0.00043 -0.00009 0.00046
F28 0.00290 -0.00044 0.00088
Mg1 -0.00257 0.00127 0.00046
Mg2 0.01074 0.00116 -0.00389
Mg3 0.18446 0.00489 0.01425
Mg4 -0.02413 0.00609 0.00297
Mg5 0.00670 -0.00300 -0.00051
Mg6 -0.04563 -0.00440 0.00402
Mg7 -0.00049 0.00135 0.00342
Mg8 -0.00406 -0.00364 -0.01746
Mg9 -0.00035 0.00102 0.00089
Mg10 -0.00053 -0.00078 -0.00176
Sn1 -0.00176 -0.00014 0.00039
Sn2 -0.00029 0.00006 0.00366
Sn3 0.00061 0.00017 -0.00221
Sn4 0.00077 -0.00024 0.00262
Sn5 0.00078 0.00118 -0.00112
Sn6 0.00012 -0.00039 -0.00077
Sn7 -0.00217 -0.00012 0.00095
Sn8 0.00109 -0.00151 0.00004

Mg3 moved by 0.00005 0.01500 -0.00001; energy -92550.536288
O1 -0.00266 -0.00131 0.00605
O2 -0.00095 -0.00119 0.00172
O3 0.00141 0.00083 -0.00048
O4 0.00056 0.00138 0.00043
F1 0.01882 0.04787 -0.01614
F2 -0.01042 0.02613 -0.00331
F3 0.00372 -0.00831 -0.00431
F4 -0.01235 0.02332 -0.00342
F5 -0.00035 -0.00607 0.00269
F6 -0.00180 -0.00047 -0.00778
F7 0.00008 0.00352 -0.00533
F8 -0.00309 0.02058 0.01580
F9 0.00056 0.00102 -0.00343
F10 -0.00029 0.00125 -0.00158
F11 -0.00031 -0.00087 -0.00022
F12 -0.00068 0.00237 -0.00074
F13 -0.00083 -0.00001 0.00201
F14 0.00964 0.03463 -0.00012
F15 0.00077 -0.00299 -0.00215
F16 -0.00037 -0.00319 -0.00029
F17 -0.00104 0.01990 0.00427
F18 0.00096 -0.00577 0.00291
F19 0.00127 -0.00782 -0.00225
F20 -0.00039 -0.00973 -0.00017
F21 0.00074 0.00099 0.00115
F22 0.00010 -0.00145 0.00069
F23 -0.00109 -0.01008 -0.00129
F24 0.00219 -0.00308 -0.00007
F25 0.00048 -0.00003 0.00063
F26 0.00083 0.00156 -0.00093
F27 -0.00259 -0.00499 -0.00119
F28 0.00089 0.00087 0.00250
Mg1 0.00007 0.01330 -0.00055
Mg2 -0.00105 0.02477 0.01868
Mg3 -0.00621 -0.18391 -0.01087
Mg4 0.00488 0.00868 0.00285
Mg5 -0.00220 0.02631 -0.00590
Mg6 0.00094 -0.01069 0.00981
Mg7 -0.00324 0.00540 0.01329
Mg8 0.00253 -0.01543 -0.00280
Mg9 -0.00035 0.00461 -0.00041
Mg10 -0.00023 0.00073 0.00439
Sn1 -0.00199 -0.00039 -0.00106
Sn2 -0.00044 -0.00438 0.00272
Sn3 0.00011 0.00797 -0.00107
Sn4 0.00300 0.00453 -0.01484
Sn5 0.00026 0.00401 -0.00162
Sn6 0.00120 -0.00103 -0.00160
Sn7 -0.00207 -0.00252 0.00203
Sn8 0.00099 -0.00080 0.00130

Mg3 moved by -0.00005 -0.01500 0.00001; energy -92550.536290
O1 0.00097 0.00103 -0.00405
O2 -0.00182 0.00090 0.00075
O3 0.00055 -0.00065 0.00092
O4 0.00085 -0.00018 0.00014
F1 -0.01638 -0.04345 0.01407
F2 0.00987 -0.02587 0.00234
F3 -0.00346 0.00883 0.00362
F4 0.01304 -0.02410 0.00354
F5 0.00112 0.00439 -0.00349
F6 0.00248 0.00108 0.00768
F7 0.00033 -0.00301 0.00565
F8 0.00354 -0.02124 -0.01529
F9 -0.00007 -0.00082 0.00297
F10 0.00035 0.00022 0.00227
F11 -0.00003 0.00039 0.00099
F12 0.00185 -0.00181 0.00125
F13 -0.00010 -0.00243 -0.00132
F14 -0.01189 -0.03809 0.00068
F15 -0.00005 0.00271 0.00278
F16 0.00090 0.00214 0.00061
F17 0.00235 -0.01953 -0.00642
F18 -0.00138 0.00593 -0.00432
F19 -0.00145 0.00792 0.00173
F20 0.00041 0.00892 0.00015
F21 -0.00007 0.00035 -0.00283
F22 -0.00001 -0.00003 0.00037
F23 0.00188 0.00897 0.00143
F24 -0.00188 0.00460 0.00159
F25 0.00029 0.00047 -0.00050
F26 -0.00142 -0.00199 -0.00049
F27 0.00253 0.00529 0.00230
F28 -0.00020 -0.00169 -0.00163
Mg1 -0.00073 -0.01193 0.00095
Mg2 0.00106 -0.02506 -0.01876
Mg3 0.00460 0.18426 0.01332
Mg4 -0.00516 -0.00900 -0.00143
Mg5 0.00297 -0.02562 0.00623
Mg6 -0.00056 0.01045 -0.00930
Mg7 0.00231 -0.00632 -0.01377
Mg8 -0.00390 0.01630 0.00140
Mg9 -0.00007 -0.00250 0.00139
Mg10 -0.00092 -0.00141 -0.00508
Sn1 -0.00150 -0.00091 0.00407
Sn2 0.00022 0.00569 -0.00213
Sn3 0.00107 -0.00778 -0.00266
Sn4 -0.00225 -0.00410 0.01141
Sn5 0.00098 -0.00146 -0.00114
Sn6 -0.00028 -0.00063 -0.00004
Sn7 -0.00207 0.00230 -0.00039
Sn8 0.00108 -0.00151 -0.00158

Mg3 moved by 0.00138 0.00004 0.01494; energy -92550.536454
O1 -0.00005 0.00140 -0.00346
O2 -0.00071 0.00009 -0.00198
O3 0.00440 0.00126 -0.00977
O4 0.00100 -0.00005 -0.00490
F1 -0.00501 -0.01166 0.01925
F2 0.01720 -0.00352 0.02227
F3 0.00058 -0.00353 0.00734
F4 0.01006 -0.00448 0.02838
F5 0.00069 -0.00029 -0.00032
F6 -0.00094 -0.00459 -0.00104
F7 -0.00138 -0.00476 0.00346
F8 -0.00110 0.01528 0.05835
F9 0.00135 0.00119 -0.00774
F10 -0.00084 -0.00200 -0.00704
F11 -0.00008 -0.00141 -0.00265
F12 0.00132 -0.00091 -0.00317
F13 0.00121 0.00536 -0.00479
F14 -0.00057 -0.00003 0.01800
F15 0.00049 -0.00261 -0.00204
F16 -0.00001 -0.00173 -0.00101
F17 -0.00327 0.00605 0.02407
F18 -0.00079 0.00283 0.00055
F19 0.00164 -0.00375 0.00399
F20 0.00003 -0.00121 0.00225
F21 -0.00051 0.00492 -0.00555
F22 -0.00006 0.00044 -0.00245
F23 0.00095 0.00091 0.00412
F24 0.00030 -0.00039 -0.00108
F25 0.00040 0.00049 -0.00181
F26 -0.00190 -0.00189 -0.00444
F27 -0.00140 -0.00394 -0.00142
F28 -0.00074 0.00459 -0.00288
Mg1 -0.00038 0.00144 -0.00224
Mg2 0.00305 0.01865 -0.00453
Mg3 -0.03039 -0.01386 -0.16112
Mg4 -0.00043 -0.00326 -0.01720
Mg5 0.00157 -0.00562 -0.00676
Mg6 0.00069 0.00926 -0.02277
Mg7 -0.00754 0.01585 0.00844
Mg8 0.01779 -0.00352 0.02299
Mg9 -0.00051 0.00201 0.00387
Mg10 -0.00046 0.00227 0.00598
Sn1 -0.00181 -0.00434 0.00759
Sn2 -0.00213 -0.00049 0.01656
Sn3 0.00143 0.00155 -0.00095
Sn4 -0.00237 -0.01090 0.00234
Sn5 0.00054 0.00020 0.00275
Sn6 0.00031 -0.00110 0.00490
Sn7 -0.00294 0.00063 0.01004
Sn8 0.00130 -0.00077 0.00762

Mg3 moved by -0.00138 -0.00004 -0.01494; energy -92550.536472
O1 -0.00165 -0.00168 0.00552
O2 -0.00208 -0.00037 0.00450
O3 -0.00247 -0.00111 0.01027
O4 0.00041 0.00123 0.00548
F1 0.00499 0.01205 -0.01929
F2 -0.01848 0.00415 -0.02317
F3 -0.00042 0.00417 -0.00790
F4 -0.00924 0.00348 -0.02821
F5 0.00009 -0.00137 -0.00054
F6 0.00164 0.00529 0.00085
F7 0.00177 0.00517 -0.00305
F8 0.00131 -0.01344 -0.05248
F9 -0.00086 -0.00101 0.00727
F10 0.00089 0.00345 0.00770
F11 -0.00027 0.00094 0.00342
F12 -0.00017 0.00150 0.00368
F13 -0.00211 -0.00768 0.00544
F14 0.00072 0.00087 -0.01762
F15 0.00022 0.00235 0.00263
F16 0.00054 0.00070 0.00128
F17 0.00548 -0.00669 -0.02749
F18 0.00035 -0.00266 -0.00203
F19 -0.00178 0.00384 -0.00455
F20 -0.00002 0.00039 -0.00229
F21 0.00119 -0.00363 0.00390
F22 0.00015 -0.00192 0.00351
F23 -0.00015 -0.00198 -0.00397
F24 0.00001 0.00190 0.00262
F25 0.00037 -0.00006 0.00192
F26 0.00133 0.00149 0.00303
F27 0.00135 0.00422 0.00256
F28 0.00142 -0.00533 0.00374
Mg1 -0.00027 -0.00007 0.00271
Mg2 -0.00301 -0.01874 0.00493
Mg3 0.02843 0.01229 0.15651
Mg4 0.00018 0.00293 0.01860
Mg5 -0.00083 0.00603 0.00726
Mg6 -0.00031 -0.00967 0.02352
Mg7 0.00658 -0.01657 -0.00903
Mg8 -0.01875 0.00436 -0.02397
Mg9 0.00009 0.00010 -0.00284
Mg10 -0.00068 -0.00300 -0.00665
Sn1 -0.00166 0.00311 -0.00458
Sn2 0.00195 0.00177 -0.01608
Sn3 -0.00025 -0.00136 -0.00287
Sn4 0.00310 0.01119 -0.00591
Sn5 0.00071 0.00236 -0.00552
Sn6 0.00061 -0.00060 -0.00655
Sn7 -0.00119 -0.00087 -0.00839
Sn8 0.00077 -0.00149 -0.00790

Mg4 moved by 0.01500 0.00000 0.00003; energy -92550.536329
O1 -0.00058 -0.00030 0.00101
O2 -0.00206 -0.00027 0.00242
O3 0.00157 0.00066 -0.00036
O4 0.00037 0.00090 0.00036
F1 0.03139 0.00939 0.01224
F2 0.02136 -0.02171 -0.00812
F3 0.02722 0.01264 0.01155
F4 0.00167 -0.00336 0.00073
F5 -0.00030 0.00193 -0.00442
F6 0.00023 0.00120 0.00072
F7 0.01389 0.00274 -0.00215
F8 -0.00586 0.00132 0.00033
F9 0.00040 0.00048 -0.00063
F10 -0.00003 0.00084 0.00050
F11 -0.00024 -0.00035 0.00041
F12 0.00099 -0.00008 0.00020
F13 -0.00077 -0.00126 0.00046
F14 -0.00157 0.00209 -0.00031
F15 -0.00014 0.00005 0.00034
F16 0.00114 -0.00078 0.00038
F17 0.00003 -0.00224 -0.00193
F18 0.01576 0.00131 -0.00657
F19 0.00032 0.00135 -0.00079
F20 -0.00165 -0.00376 0.00065
F21 0.00081 0.00070 0.00059
F22 0.00011 -0.00081 0.00056
F23 0.01952 -0.01261 -0.00115
F24 0.00200 -0.00051 -0.00086
F25 0.00014 0.00017 -0.00011
F26 -0.00083 -0.00067 -0.00090
F27 -0.00256 0.00000 -0.00001
F28 0.00075 -0.00066 0.00048
Mg1 -0.01132 0.00223 0.00403
Mg2 0.00226 0.00064 -0.00030
Mg3 0.02379 0.00458 -0.00231
Mg4 -0.17827 0.01315 -0.01016
Mg5 0.04676 -0.00310 -0.00385
Mg6 -0.00610 -0.00334 0.00077
Mg7 0.00225 -0.00433 0.01669
Mg8 -0.00036 0.00218 -0.00406
Mg9 -0.00035 0.00061 0.00173
Mg10 -0.00049 -0.00023 -0.00085
Sn1 -0.00185 -0.00094 -0.00046
Sn2 -0.00031 0.00100 0.00189
Sn3 0.00032 -0.00028 -0.00600
Sn4 0.00035 0.00028 -0.00133
Sn5 0.00098 0.00176 -0.00127
Sn6 0.00030 -0.00084 -0.00093
Sn7 -0.00209 -0.00031 0.00090
Sn8 0.00102 -0.00142 -0.00011

Mg4 moved by -0.01500 0.00000 -0.00003; energy -92550.536323
O1 -0.00111 0.00002 0.00103
O2 -0.00072 -0.00001 0.00008
O3 0.00038 -0.00050 0.00082
O4 0.00105 0.00030 0.00022
F1 -0.03672 -0.01054 -0.01426
F2 -0.02173 0.02106 0.00680
F3 -0.02389 -0.01030 -0.01060
F4 -0.00170 0.00280 -0.00091
F5 0.00105 -0.00366 0.00363
F6 0.00044 -0.00057 -0.00088
F7 -0.01340 -0.00215 0.00206
F8 0.00631 -0.00192 -0.00051
F9 0.00011 -0.00030 0.00015
F10 0.00007 0.00061 0.00017
F11 -0.00010 -0.00012 0.00036
F12 0.00016 0.00065 0.00032
F13 -0.00015 -0.00113 0.00022
F14 0.00157 -0.00155 0.00074
F15 0.00086 -0.00031 0.00027
F16 -0.00062 -0.00026 -0.00009
F17 0.00092 0.00305 0.00048
F18 -0.01589 -0.00081 0.00464
F19 -0.00046 -0.00124 0.00025
F20 0.00168 0.00293 -0.00067
F21 -0.00013 0.00062 -0.00228
F22 -0.00002 -0.00067 0.00050
F23 -0.01914 0.01241 0.00130
F24 -0.00169 0.00203 0.00239
F25 0.00064 0.00027 0.00024
F26 0.00025 0.00025 -0.00051
F27 0.00248 0.00026 0.00113
F28 -0.00007 -0.00013 0.00037
Mg1 0.01068 -0.00098 -0.00353
Mg2 -0.00225 -0.00066 0.00054
Mg3 -0.02417 -0.00530 0.00283
Mg4 0.18000 -0.01423 0.01325
Mg5 -0.04605 0.00420 0.00400
Mg6 0.00655 0.00289 -0.00025
Mg7 -0.00332 0.00354 -0.01711
Mg8 -0.00082 -0.00129 0.00284
Mg9 -0.00007 0.00150 -0.00074
Mg10 -0.00065 -0.00046 0.00017
Sn1 -0.00163 -0.00034 0.00349
Sn2 0.00010 0.00030 -0.00137
Sn3 0.00089 0.00047 0.00221
Sn4 0.00041 0.00010 -0.00217
Sn5 0.00027 0.00080 -0.00149
Sn6 0.00062 -0.00084 -0.00071
Sn7 -0.00205 0.00008 0.00075
Sn8 0.00105 -0.00087 -0.00017

Mg4 moved by 0.00005 0.01500 -0.00001; energy -92550.536194
O1 -0.00128 -0.00102 0.00065
O2 0.00057 -0.00115 -0.00377
O3 0.00204 0.00189 -0.00154
O4 0.00018 0.00217 0.00027
F1 0.00872 0.02616 0.00203
F2 -0.02038 0.05201 0.01549
F3 0.01281 0.02401 0.00303
F4 -0.00351 -0.00846 0.00392
F5 0.00231 -0.00193 0.00759
F6 0.00099 -0.00490 -0.00304
F7 0.00359 0.02010 -0.01204
F8 0.00036 0.00313 0.00536
F9 0.00056 0.00069 0.00156
F10 -0.00018 0.00164 0.00324
F11 -0.00018 -0.00091 0.00023
F12 0.00075 -0.00078 -0.00039
F13 -0.00241 -0.00493 0.00119
F14 0.00155 -0.00938 0.00161
F15 0.00103 -0.00299 0.00081
F16 -0.00014 -0.00316 0.00283
F17 -0.00054 -0.00481 -0.00486
F18 0.00099 0.01865 -0.00671
F19 0.00030 -0.00921 -0.00013
F20 -0.00142 -0.00848 0.00192
F21 0.00031 0.00412 -0.00404
F22 0.00016 -0.00132 0.00114
F23 -0.01364 0.04174 0.00085
F24 0.00054 0.00185 -0.00095
F25 0.00112 0.00154 0.00169
F26 -0.00067 -0.00132 -0.00138
F27 -0.00061 0.00142 -0.00157
F28 0.00281 -0.00543 0.00213
Mg1 0.00078 0.02663 -0.01894
Mg2 -0.00051 0.01271 0.00075
Mg3 -0.00607 0.00877 -0.00231
Mg4 0.01229 -0.19674 0.00966
Mg5 0.00014 -0.01045 -0.00931
Mg6 0.00327 0.02589 0.00607
Mg7 -0.00354 -0.01596 0.00237
Mg8 0.00199 0.00590 -0.01366
Mg9 -0.00033 0.00259 -0.00425
Mg10 -0.00053 0.00347 0.00062
Sn1 -0.00219 -0.00608 0.00031
Sn2 -0.00036 0.00068 0.00535
Sn3 -0.00209 0.00442 0.01090
Sn4 0.00078 0.00793 -0.00266
Sn5 -0.00017 0.00098 -0.00049
Sn6 0.00081 0.00174 -0.00030
Sn7 -0.00226 0.00046 -0.00010
Sn8 0.00126 -0.00383 -0.00111

Mg4 moved by -0.00005 -0.01500 0.00001; energy -92550.536197
O1 -0.00040 0.00075 0.00136
O2 -0.00334 0.00087 0.00623
O3 -0.00009 -0.00172 0.00200
O4 0.00124 -0.00097 0.00030
F1 -0.00883 -0.02579 -0.00228
F2 0.02266 -0.05644 -0.01831
F3 -0.01198 -0.02318 -0.00335
F4 0.00362 0.00796 -0.00416
F5 -0.00150 0.00029 -0.00838
F6 -0.00034 0.00555 0.00291
F7 -0.00320 -0.01968 0.01284
F8 0.00010 -0.00387 -0.00546
F9 -0.00006 -0.00052 -0.00202
F10 0.00022 -0.00019 -0.00255
F11 -0.00016 0.00044 0.00055
F12 0.00041 0.00134 0.00091
F13 0.00149 0.00252 -0.00052
F14 -0.00157 0.00993 -0.00118
F15 -0.00031 0.00273 -0.00018
F16 0.00067 0.00213 -0.00251
F17 0.00153 0.00558 0.00343
F18 -0.00110 -0.01808 0.00463
F19 -0.00043 0.00932 -0.00039
F20 0.00140 0.00768 -0.00192
F21 0.00037 -0.00281 0.00236
F22 -0.00006 -0.00015 -0.00007
F23 0.01204 -0.03863 -0.00054
F24 -0.00025 -0.00030 0.00249
F25 -0.00034 -0.00110 -0.00157
F26 0.00008 0.00089 -0.00003
F27 0.00057 -0.00109 0.00272
F28 -0.00214 0.00465 -0.00130
Mg1 -0.00143 -0.02499 0.01904
Mg2 0.00052 -0.01274 -0.00055
Mg3 0.00573 -0.00898 0.00284
Mg4 -0.01397 0.19641 -0.00623
Mg5 0.00055 0.01067 0.00976
Mg6 -0.00280 -0.02661 -0.00566
Mg7 0.00252 0.01513 -0.00312
Mg8 -0.00327 -0.00493 0.01253
Mg9 -0.00009 -0.00049 0.00524
Mg10 -0.00061 -0.00416 -0.00132
Sn1 -0.00129 0.00481 0.00273
Sn2 0.00014 0.00065 -0.00482
Sn3 0.00324 -0.00428 -0.01462
Sn4 -0.00001 -0.00756 -0.00080
Sn5 0.00141 0.00156 -0.00227
Sn6 0.00011 -0.00341 -0.00134
Sn7 -0.00187 -0.00067 0.00175
Sn8 0.00081 0.00154 0.00082

Mg4 moved by 0.00138 0.00004 0.01494; energy -92550.536539
O1 -0.00084 0.00086 -0.00222
O2 0.00023 -0.00053 -0.00315
O3 0.00177 0.00013 -0.00648
O4 0.00258 -0.00080 -0.00529
F1 0.01437 0.00297 0.02241
F2 -0.00567 0.01330 0.01786
F3 0.01017 0.00457 0.02838
F4 0.00050 0.00356 0.00729
F5 -0.00058 0.00419 -0.00181
F6 0.00051 -0.00027 0.00029
F7 -0.00149 -0.01204 0.05240
F8 -0.00113 0.00460 0.00305
F9 -0.00056 0.00251 -0.00781
F10 0.00088 -0.00061 -0.00658
F11 -0.00014 -0.00135 -0.00253
F12 0.00133 -0.00084 -0.00179
F13 -0.00016 0.00009 -0.00126
F14 0.00051 -0.00101 0.00417
F15 0.00010 0.00081 -0.00085
F16 0.00036 0.00146 -0.00235
F17 0.00005 -0.00190 0.00048
F18 -0.00315 -0.00228 0.02532
F19 -0.00006 0.00090 0.00200
F20 0.00179 0.00353 0.00437
F21 0.00000 0.00247 -0.00758
F22 0.00001 0.00040 -0.00245
F23 -0.00050 0.00020 0.01781
F24 0.00158 -0.00564 -0.00446
F25 0.00016 -0.00022 -0.00317
F26 -0.00186 -0.00195 -0.00353
F27 -0.00106 -0.00476 -0.00290
F28 -0.00108 0.00381 -0.00137
Mg1 0.00283 -0.01836 -0.00437
Mg2 -0.00008 -0.00079 -0.00251
Mg3 -0.00020 0.00251 -0.01769
Mg4 -0.02855 0.00902 -0.15038
Mg5 0.00038 -0.00959 -0.02319
Mg6 0.00133 0.00517 -0.00681
Mg7 0.01760 0.00400 0.02314
Mg8 -0.00761 -0.01554 0.00807
Mg9 -0.00011 -0.00095 0.00677
Mg10 -0.00080 -0.00064 0.00297
Sn1 -0.00165 -0.00172 0.01278
Sn2 -0.00003 0.00278 0.00766
Sn3 -0.00202 0.01063 0.00205
Sn4 0.00114 -0.00167 -0.00080
Sn5 0.00033 0.00096 0.00351
Sn6 0.00049 -0.00051 0.00351
Sn7 -0.00216 -0.00036 0.00833
Sn8 0.00047 -0.00106 0.00869

Mg4 moved by -0.00138 -0.00004 -0.01494; energy -92550.536542
O1 -0.00086 -0.00115 0.00428
O2 -0.00302 0.00024 0.00567
O3 0.00018 0.00005 0.00694
O4 -0.00117 0.00200 0.00588
F1 -0.01514 -0.00291 -0.02263
F2 0.00507 -0.01285 -0.01856
F3 -0.00917 -0.00352 -0.02863
F4 -0.00048 -0.00416 -0.00741
F5 0.00139 -0.00592 0.00094
F6 0.00015 0.00091 -0.00047
F7 0.00160 0.01027 -0.04647
F8 0.00158 -0.00524 -0.00306
F9 0.00106 -0.00231 0.00732
F10 -0.00083 0.00207 0.00725
F11 -0.00021 0.00087 0.00330
F12 -0.00018 0.00143 0.00230
F13 -0.00076 -0.00249 0.00196
F14 -0.00052 0.00152 -0.00373
F15 0.00062 -0.00108 0.00144
F16 0.00016 -0.00250 0.00263
F17 0.00091 0.00266 -0.00198
F18 0.00391 0.00378 -0.02869
F19 -0.00008 -0.00078 -0.00256
F20 -0.00177 -0.00432 -0.00443
F21 0.00066 -0.00116 0.00598
F22 0.00009 -0.00188 0.00352
F23 0.00148 -0.00164 -0.01773
F24 -0.00127 0.00708 0.00596
F25 0.00061 0.00065 0.00329
F26 0.00129 0.00155 0.00211
F27 0.00102 0.00502 0.00404
F28 0.00176 -0.00458 0.00222
Mg1 -0.00346 0.01979 0.00497
Mg2 0.00010 0.00076 0.00279
Mg3 -0.00013 -0.00271 0.01819
Mg4 0.02681 -0.00835 0.14692
Mg5 0.00029 0.00998 0.02387
Mg6 -0.00089 -0.00560 0.00738
Mg7 -0.01821 -0.00479 -0.02348
Mg8 0.00629 0.01631 -0.00930
Mg9 -0.00032 0.00309 -0.00576
Mg10 -0.00034 -0.00006 -0.00362
Sn1 -0.00181 0.00049 -0.00981
Sn2 -0.00019 -0.00150 -0.00712
Sn3 0.00316 -0.01036 -0.00589
Sn4 -0.00036 0.00204 -0.00274
Sn5 0.00092 0.00161 -0.00628
Sn6 0.00043 -0.00117 -0.00516
Sn7 -0.00198 0.00011 -0.00669
Sn8 0.00160 -0.00122 -0.00897

Mg5 moved by 0.01500 0.00000 0.00003; energy -92550.536101
O1 -0.00130 -0.00009 0.00105
O2 -0.00022 -0.00009 -0.00087
O3 0.00055 -0.00040 0.00030
O4 0.00108 0.00052 0.00018
F1 0.01599 -0.00567 -0.00082
F2 -0.00179 -0.00396 -0.00021
F3 0.02548 0.00831 -0.02604
F4 -0.00049 0.00021 -0.00066
F5 0.02720 0.00982 -0.02884
F6 -0.00015 0.00088 -0.00079
F7 -0.00349 -0.00039 -0.00004
F8 0.00216 -0.00181 -0.00049
F9 0.00022 -0.00016 0.00023
F10 0.00004 0.00070 0.00041
F11 -0.00008 -0.00020 0.00034
F12 0.00031 0.00036 0.00025
F13 -0.00026 -0.00142 0.00032
F14 0.00037 0.00141 0.00097
F15 0.00230 -0.00154 -0.00033
F16 -0.00345 -0.00103 -0.00020
F17 0.00088 0.00160 -0.00016
F18 0.02744 0.00915 0.01511
F19 -0.00145 -0.00375 -0.00012
F20 0.01413 -0.00176 -0.00101
F21 -0.00022 0.00028 -0.00271
F22 -0.00007 -0.00086 0.00082
F23 0.02290 0.00614 0.01172
F24 -0.00144 0.00212 0.00189
F25 0.00177 0.00104 0.00127
F26 0.00005 -0.00008 -0.00064
F27 0.00184 0.00080 0.00102
F28 0.00019 -0.00048 0.00044
Mg1 0.04498 -0.00158 -0.00293
Mg2 -0.00605 -0.00300 0.00210
Mg3 -0.00646 -0.00273 0.00206
Mg4 0.04628 -0.00074 -0.00338
Mg5 -0.20941 -0.01917 0.03739
Mg6 0.00294 0.00050 0.00014
Mg7 -0.00055 0.00263 -0.00758
Mg8 -0.00066 0.00071 -0.00021
Mg9 -0.00025 0.00409 -0.00626
Mg10 -0.00062 -0.00026 0.00032
Sn1 -0.00160 -0.00066 0.00545
Sn2 0.00008 0.00062 -0.00047
Sn3 0.00048 0.00027 0.00486
Sn4 0.00054 0.00057 -0.00239
Sn5 0.00014 0.00064 -0.00141
Sn6 0.00067 -0.00043 -0.00065
Sn7 -0.00213 0.00022 0.00081
Sn8 0.00113 -0.00129 -0.00027

Mg5 moved by -0.01500 0.00000 -0.00003; energy -92550.536087
O1 -0.00039 -0.00019 0.00098
O2 -0.00255 -0.00019 0.00335
O3 0.00140 0.00058 0.00015
O4 0.00032 0.00068 0.00040
F1 -0.01576 0.00533 0.00066
F2 0.00119 0.00445 -0.00078
F3 -0.02606 -0.00829 0.02708
F4 0.00052 -0.00080 0.00049
F5 -0.02560 -0.01075 0.02628
F6 0.00080 -0.00023 0.00064
F7 0.00388 0.00083 0.00036
F8 -0.00170 0.00114 0.00042
F9 0.00028 0.00035 -0.00071
F10 0.00002 0.00076 0.00026
F11 -0.00026 -0.00027 0.00042
F12 0.00085 0.00021 0.00027
F13 -0.00066 -0.00098 0.00036
F14 -0.00040 -0.00084 -0.00054
F15 -0.00158 0.00129 0.00093
F16 0.00400 -0.00001 0.00052
F17 0.00008 -0.00084 -0.00130
F18 -0.03246 -0.00995 -0.01860
F19 0.00133 0.00380 -0.00041
F20 -0.01440 0.00139 0.00092
F21 0.00090 0.00104 0.00105
F22 0.00017 -0.00062 0.00025
F23 -0.01835 -0.00640 -0.00989
F24 0.00174 -0.00061 -0.00035
F25 -0.00100 -0.00060 -0.00116
F26 -0.00063 -0.00034 -0.00078
F27 -0.00188 -0.00050 0.00012
F28 0.00048 -0.00029 0.00041
Mg1 -0.04564 0.00348 0.00305
Mg2 0.00605 0.00292 -0.00186
Mg3 0.00619 0.00245 -0.00150
Mg4 -0.04653 0.00002 0.00517
Mg5 0.21087 0.01974 -0.03658
Mg6 -0.00253 -0.00102 0.00037
Mg7 -0.00036 -0.00343 0.00696
Mg8 -0.00063 0.00015 -0.00102
Mg9 -0.00020 -0.00199 0.00729
Mg10 -0.00052 -0.00043 -0.00100
Sn1 -0.00186 -0.00062 -0.00246
Sn2 -0.00030 0.00069 0.00101
Sn3 0.00068 -0.00008 -0.00858
Sn4 0.00023 -0.00019 -0.00111
Sn5 0.00111 0.00192 -0.00136
Sn6 0.00025 -0.00124 -0.00099
Sn7 -0.00201 -0.00045 0.00084
Sn8 0.00093 -0.00100 0.00000

Mg5 moved by 0.00005 0.01500 -0.00001; energy -92550.536681
O1 -0.00049 0.00010 -0.00092
O2 -0.00057 0.00002 -0.00098
O3 0.00204 0.00100 -0.00184
O4 0.00039 0.00123 -0.00015
F1 -0.00405 0.02703 0.00195
F2 -0.00223 -0.00836 -0.00032
F3 0.00859 0.01796 -0.01284
F4 0.00086 -0.00602 0.00096
F5 0.01083 0.01772 -0.01590
F6 0.00123 -0.00534 0.00084
F7 0.00097 -0.00014 0.00467
F8 0.00010 -0.00301 0.00535
F9 0.00021 -0.00015 0.00139
F10 0.00010 0.00089 0.00181
F11 -0.00004 -0.00006 0.00185
F12 0.00208 -0.00292 0.00032
F13 -0.00180 -0.00388 0.00042
F14 0.00004 -0.00815 -0.00159
F15 0.00027 -0.00320 0.00555
F16 0.00082 -0.00087 0.00468
F17 0.00045 -0.00801 -0.00262
F18 0.00549 0.02342 0.00088
F19 -0.00186 -0.00827 -0.00057
F20 -0.00252 0.02378 0.00258
F21 -0.00049 0.00200 -0.00415
F22 -0.00003 -0.00091 0.00210
F23 0.00458 0.02143 0.00078
F24 -0.00167 0.00381 0.00136
F25 0.00152 0.00276 0.00143
F26 -0.00186 -0.00315 -0.00100
F27 0.00173 0.00351 0.00161
F28 0.00162 -0.00331 0.00069
Mg1 -0.00474 -0.00893 -0.00859
Mg2 0.00334 0.02564 -0.00523
Mg3 0.00309 0.02567 -0.00588
Mg4 -0.00358 -0.01047 -0.00872
Mg5 -0.02012 -0.13192 0.04411
Mg6 -0.00057 0.01556 0.00229
Mg7 0.00032 -0.00321 -0.00861
Mg8 -0.00166 0.00494 -0.00529
Mg9 0.00108 -0.00115 -0.00847
Mg10 -0.00163 0.00432 -0.00464
Sn1 -0.00188 -0.00481 0.00459
Sn2 -0.00051 0.00445 0.00496
Sn3 0.00077 -0.00415 0.00331
Sn4 0.00018 0.00413 0.00126
Sn5 0.00039 -0.00069 -0.00196
Sn6 0.00029 0.00086 -0.00113
Sn7 -0.00240 0.00146 0.00044
Sn8 0.00132 -0.00260 -0.00080

Mg5 moved by -0.00005 -0.01500 0.00001; energy -92550.536672
O1 -0.00120 -0.00037 0.00293
O2 -0.00222 -0.00029 0.00348
O3 -0.00011 -0.00086 0.00232
O4 0.00103 -0.00005 0.00072
F1 0.00582 -0.03053 -0.00182
F2 0.00172 0.00884 -0.00068
F3 -0.00842 -0.01715 0.01223
F4 -0.00084 0.00543 -0.00116
F5 -0.00990 -0.01956 0.01485
F6 -0.00058 0.00599 -0.00096
F7 -0.00059 0.00051 -0.00433
F8 0.00037 0.00232 -0.00547
F9 0.00029 0.00033 -0.00186
F10 -0.00005 0.00056 -0.00115
F11 -0.00030 -0.00040 -0.00108
F12 -0.00092 0.00349 0.00021
F13 0.00089 0.00148 0.00026
F14 -0.00006 0.00871 0.00199
F15 0.00044 0.00295 -0.00488
F16 -0.00026 -0.00012 -0.00438
F17 0.00050 0.00878 0.00117
F18 -0.00582 -0.02310 -0.00225
F19 0.00165 0.00836 0.00004
F20 0.00099 -0.02121 -0.00281
F21 0.00117 -0.00071 0.00250
F22 0.00013 -0.00056 -0.00104
F23 -0.00383 -0.02265 -0.00067
F24 0.00195 -0.00228 0.00018
F25 -0.00076 -0.00233 -0.00134
F26 0.00128 0.00274 -0.00041
F27 -0.00176 -0.00321 -0.00046
F28 -0.00095 0.00254 0.00015
Mg1 0.00405 0.00996 0.00899
Mg2 -0.00335 -0.02547 0.00538
Mg3 -0.00335 -0.02622 0.00655
Mg4 0.00337 0.01063 0.01022
Mg5 0.02031 0.13269 -0.04367
Mg6 0.00098 -0.01608 -0.00177
Mg7 -0.00125 0.00248 0.00796
Mg8 0.00039 -0.00406 0.00409
Mg9 -0.00149 0.00317 0.00953
Mg10 0.00047 -0.00503 0.00392
Sn1 -0.00158 0.00360 -0.00155
Sn2 0.00031 -0.00313 -0.00447
Sn3 0.00041 0.00426 -0.00714
Sn4 0.00059 -0.00377 -0.00472
Sn5 0.00086 0.00323 -0.00081
Sn6 0.00063 -0.00255 -0.00052
Sn7 -0.00174 -0.00168 0.00121
Sn8 0.00074 0.00033 0.00053

Mg5 moved by 0.00138 0.00004 0.01494; energy -92550.536425
O1 -0.00058 0.00110 -0.00460
O2 0.00165 -0.00066 -0.00703
O3 0.00085 -0.00085 -0.00448
O4 0.00241 -0.00171 -0.00440
F1 0.00153 -0.00112 0.01547
F2 0.00026 0.00168 0.00407
F3 -0.02623 -0.01073 0.05749
F4 -0.00040 0.00118 0.00215
F5 -0.02275 -0.01251 0.05081
F6 -0.00009 0.00174 0.00229
F7 0.00259 0.00527 -0.00296
F8 -0.00119 0.00450 -0.00147
F9 0.00049 0.00192 -0.00485
F10 -0.00005 -0.00076 -0.00361
F11 -0.00013 -0.00120 -0.00342
F12 0.00130 -0.00026 -0.00139
F13 -0.00151 -0.00220 -0.00195
F14 0.00006 0.00125 0.00300
F15 -0.00111 0.00486 -0.00083
F16 0.00273 0.00399 -0.00308
F17 0.00058 0.00140 0.00213
F18 0.01528 0.00275 0.02984
F19 0.00047 0.00130 0.00447
F20 0.00126 -0.00030 0.01579
F21 -0.00061 0.00053 -0.00287
F22 0.00025 0.00110 -0.00387
F23 0.01233 0.00059 0.02688
F24 0.00097 -0.00039 -0.00409
F25 -0.00162 -0.00196 -0.00721
F26 -0.00140 -0.00097 -0.00302
F27 -0.00272 -0.00266 -0.00542
F28 0.00085 -0.00080 -0.00121
Mg1 0.00043 -0.00902 -0.02293
Mg2 0.00030 -0.00570 -0.00696
Mg3 0.00003 -0.00634 -0.00667
Mg4 0.00029 -0.00961 -0.02294
Mg5 0.01844 0.04152 -0.16868
Mg6 0.00022 -0.00219 -0.00454
Mg7 -0.00286 -0.00684 0.01700
Mg8 -0.00032 -0.00279 0.00282
Mg9 -0.00321 -0.00595 0.01700
Mg10 -0.00032 -0.00344 0.00252
Sn1 0.00145 0.00323 0.01058
Sn2 -0.00042 0.00272 0.00340
Sn3 0.00152 0.00714 0.01068
Sn4 0.00023 0.00203 0.00254
Sn5 -0.00034 -0.00028 0.00511
Sn6 0.00063 0.00014 0.00492
Sn7 -0.00202 0.00080 0.00632
Sn8 0.00046 -0.00146 0.00720

Mg5 moved by -0.00138 -0.00004 -0.01494; energy -92550.536420
O1 -0.00112 -0.00139 0.00665
O2 -0.00443 0.00037 0.00952
O3 0.00111 0.00104 0.00493
O4 -0.00099 0.00292 0.00498
F1 -0.00171 0.00156 -0.01571
F2 -0.00086 -0.00128 -0.00504
F3 0.02349 0.00995 -0.05454
F4 0.00042 -0.00177 -0.00229
F5 0.02630 0.01239 -0.05480
F6 0.00075 -0.00108 -0.00247
F7 -0.00220 -0.00485 0.00335
F8 0.00165 -0.00514 0.00143
F9 0.00001 -0.00172 0.00438
F10 0.00010 0.00223 0.00429
F11 -0.00021 0.00072 0.00418
F12 -0.00016 0.00084 0.00189
F13 0.00058 -0.00021 0.00263
F14 -0.00008 -0.00069 -0.00254
F15 0.00182 -0.00515 0.00140
F16 -0.00218 -0.00502 0.00333
F17 0.00038 -0.00063 -0.00363
F18 -0.01700 -0.00283 -0.03160
F19 -0.00061 -0.00115 -0.00501
F20 -0.00115 -0.00069 -0.01585
F21 0.00129 0.00081 0.00118
F22 -0.00016 -0.00258 0.00493
F23 -0.01040 -0.00146 -0.02637
F24 -0.00067 0.00191 0.00563
F25 0.00239 0.00240 0.00740
F26 0.00083 0.00056 0.00160
F27 0.00264 0.00291 0.00650
F28 -0.00017 0.00001 0.00206
Mg1 -0.00111 0.01031 0.02356
Mg2 -0.00030 0.00559 0.00727
Mg3 -0.00032 0.00608 0.00716
Mg4 -0.00048 0.00949 0.02419
Mg5 -0.01747 -0.04124 0.16870
Mg6 0.00019 0.00168 0.00506
Mg7 0.00185 0.00597 -0.01758
Mg8 -0.00096 0.00365 -0.00409
Mg9 0.00288 0.00813 -0.01600
Mg10 -0.00083 0.00274 -0.00315
Sn1 -0.00498 -0.00453 -0.00759
Sn2 0.00020 -0.00144 -0.00283
Sn3 -0.00028 -0.00690 -0.01444
Sn4 0.00054 -0.00163 -0.00607
Sn5 0.00159 0.00284 -0.00787
Sn6 0.00029 -0.00181 -0.00656
Sn7 -0.00212 -0.00104 -0.00467
Sn8 0.00161 -0.00084 -0.00748

Mg6 moved by 0.01500 0.00000 0.00003; energy -92550.536092
O1 0.00021 -0.00004 -0.00128
O2 -0.00182 -0.00001 0.00113
O3 0.00242 0.00050 -0.00195
O4 0.00024 0.00077 -0.00008
F1 -0.00143 0.00428 0.00010
F2 0.01591 0.00662 -0.00104
F3 -0.00045 -0.00027 -0.00092
F4 0.02552 -0.00839 -0.02636
F5 -0.00010 -0.00141 -0.00103
F6 0.02902 -0.01102 -0.03190
F7 0.00213 0.00157 -0.00051
F8 -0.00346 0.00033 -0.00032
F9 0.00030 0.00016 -0.00039
F10 0.00002 0.00089 0.00061
F11 -0.00023 -0.00005 0.00063
F12 0.00241 -0.00043 0.00050
F13 -0.00205 -0.00259 0.00144
F14 0.02336 -0.00685 0.01164
F15 -0.00330 0.00050 0.00011
F16 0.00212 0.00091 -0.00033
F17 0.02732 -0.00701 0.01227
F18 0.00015 -0.00117 -0.00011
F19 0.01358 0.00090 -0.00136
F20 -0.00130 0.00350 0.00024
F21 0.00057 -0.00057 0.00072
F22 0.00013 -0.00068 0.00043
F23 0.00077 -0.00170 0.00079
F24 0.00035 0.00103 0.00065
F25 0.00034 0.00056 -0.00006
F26 -0.00180 -0.00168 0.00014
F27 -0.00018 0.00026 0.00050
F28 0.00221 -0.00103 0.00080
Mg1 -0.00640 0.00351 0.00200
Mg2 0.04497 0.00056 -0.00386
Mg3 0.04567 0.00071 -0.00333
Mg4 -0.00643 0.00294 0.00240
Mg5 0.00309 -0.00054 -0.00002
Mg6 -0.21056 0.02219 0.04065
Mg7 -0.00044 -0.00066 0.00036
Mg8 -0.00087 -0.00264 -0.00758
Mg9 -0.00026 0.00087 0.00114
Mg10 -0.00093 -0.00309 -0.00746
Sn1 -0.00178 -0.00064 0.00072
Sn2 0.00021 0.00012 0.00742
Sn3 0.00078 -0.00036 -0.00242
Sn4 0.00032 0.00004 0.00546
Sn5 0.00083 0.00066 -0.00105
Sn6 0.00004 -0.00030 -0.00068
Sn7 -0.00240 0.00052 0.00096
Sn8 0.00119 -0.00174 0.00024

Mg6 moved by -0.01500 0.00000 -0.00003; energy -92550.536082
O1 -0.00190 -0.00023 0.00330
O2 -0.00096 -0.00028 0.00136
O3 -0.00048 -0.00033 0.00243
O4 0.00118 0.00043 0.00066
F1 0.00133 -0.00409 -0.00035
F2 -0.01617 -0.00557 0.00016
F3 0.00062 0.00090 0.00031
F4 -0.02626 0.00841 0.02787
F5 0.00086 -0.00028 0.00020
F6 -0.02758 0.01094 0.02992
F7 -0.00173 -0.00113 0.00086
F8 0.00391 -0.00100 0.00023
F9 0.00021 0.00003 -0.00008
F10 0.00003 0.00056 0.00007
F11 -0.00012 -0.00043 0.00014
F12 -0.00126 0.00100 0.00001
F13 0.00113 0.00018 -0.00075
F14 -0.01958 0.00652 -0.00949
F15 0.00404 -0.00076 0.00052
F16 -0.00160 -0.00196 0.00062
F17 -0.03084 0.00871 -0.01569
F18 -0.00061 0.00134 -0.00134
F19 -0.01403 -0.00123 0.00076
F20 0.00133 -0.00426 -0.00026
F21 0.00010 0.00190 -0.00240
F22 -0.00003 -0.00080 0.00064
F23 0.00001 0.00058 -0.00067
F24 -0.00005 0.00048 0.00088
F25 0.00044 -0.00013 0.00018
F26 0.00123 0.00127 -0.00157
F27 0.00012 0.00002 0.00063
F28 -0.00153 0.00025 0.00005
Mg1 0.00573 -0.00208 -0.00156
Mg2 -0.04494 -0.00111 0.00379
Mg3 -0.04599 -0.00052 0.00423
Mg4 0.00623 -0.00319 -0.00094
Mg5 -0.00238 0.00103 0.00047
Mg6 0.21161 -0.02278 -0.03981
Mg7 -0.00050 -0.00015 -0.00095
Mg8 -0.00039 0.00349 0.00632
Mg9 -0.00016 0.00124 -0.00014
Mg10 -0.00023 0.00241 0.00681
Sn1 -0.00169 -0.00064 0.00230
Sn2 -0.00040 0.00119 -0.00694
Sn3 0.00040 0.00054 -0.00136
Sn4 0.00043 0.00034 -0.00891
Sn5 0.00042 0.00190 -0.00172
Sn6 0.00088 -0.00137 -0.00097
Sn7 -0.00173 -0.00075 0.00069
Sn8 0.00088 -0.00054 -0.00052

Mg6 moved by 0.00005 0.01500 -0.00001; energy -92550.536695
O1 -0.00146 -0.00034 0.00327
O2 -0.00201 -0.00024 0.00339
O3 -0.00006 -0.00053 0.00228
O4 0.00091 0.00013 0.00121
F1 0.00210 -0.00842 0.00017
F2 0.00636 0.03242 -0.00197
F3 -0.00083 -0.00552 -0.00130
F4 -0.00836 0.01711 0.01242
F5 -0.00044 -0.00659 -0.00135
F6 -0.01059 0.01856 0.01615
F7 0.00040 -0.00258 -0.00529
F8 -0.00065 -0.00072 -0.00453
F9 0.00017 0.00025 -0.00168
F10 0.00005 0.00050 -0.00126
F11 -0.00017 -0.00060 -0.00128
F12 -0.00123 0.00390 -0.00080
F13 0.00131 0.00184 -0.00030
F14 -0.00433 0.02242 -0.00025
F15 -0.00025 -0.00073 -0.00406
F16 0.00033 -0.00368 -0.00523
F17 -0.00461 0.02212 -0.00135
F18 -0.00028 -0.00850 0.00115
F19 -0.00005 0.01851 -0.00311
F20 0.00175 -0.00884 0.00022
F21 0.00066 -0.00273 0.00435
F22 0.00001 -0.00072 -0.00084
F23 0.00033 -0.00900 0.00180
F24 0.00160 -0.00199 0.00082
F25 -0.00025 -0.00143 -0.00060
F26 0.00151 0.00309 -0.00108
F27 -0.00136 -0.00287 0.00038
F28 -0.00141 0.00300 -0.00065
Mg1 -0.00369 0.02594 0.00576
Mg2 0.00344 -0.00923 0.00891
Mg3 0.00383 -0.01091 0.00948
Mg4 -0.00323 0.02628 0.00641
Mg5 0.00113 0.01606 -0.00183
Mg6 0.02162 -0.12986 -0.04559
Mg7 0.00059 0.00418 0.00431
Mg8 -0.00147 -0.00243 0.00768
Mg9 0.00045 0.00551 0.00511
Mg10 -0.00127 -0.00319 0.00832
Sn1 -0.00146 0.00403 -0.00126
Sn2 -0.00075 -0.00355 -0.00603
Sn3 0.00079 0.00414 -0.00511
Sn4 0.00024 -0.00409 -0.00708
Sn5 0.00089 0.00337 -0.00099
Sn6 0.00063 -0.00249 -0.00032
Sn7 -0.00181 -0.00193 0.00128
Sn8 0.00089 0.00039 0.00027

Mg6 moved by -0.00005 -0.01500 0.00001; energy -92550.536706
O1 -0.00024 0.00005 -0.00122
O2 -0.00076 -0.00005 -0.00092
O3 0.00202 0.00072 -0.00184
O4 0.00050 0.00109 -0.00063
F1 -0.00210 0.00863 -0.00043
F2 -0.00502 -0.02817 0.00142
F3 0.00100 0.00615 0.00066
F4 0.00839 -0.01788 -0.01260
F5 0.00121 0.00491 0.00056
F6 0.01133 -0.01770 -0.01642
F7 0.00001 0.00303 0.00558
F8 0.00109 0.00011 0.00445
F9 0.00033 -0.00005 0.00120
F10 0.00000 0.00097 0.00193
F11 -0.00017 0.00011 0.00204
F12 0.00237 -0.00331 0.00129
F13 -0.00225 -0.00427 0.00100
F14 0.00427 -0.02176 0.00066
F15 0.00100 0.00041 0.00467
F16 0.00019 0.00262 0.00558
F17 0.00570 -0.02149 -0.00005
F18 -0.00018 0.00865 -0.00258
F19 -0.00158 -0.02162 0.00233
F20 -0.00181 0.00805 -0.00024
F21 0.00001 0.00404 -0.00597
F22 0.00009 -0.00076 0.00191
F23 0.00046 0.00788 -0.00170
F24 -0.00130 0.00349 0.00071
F25 0.00103 0.00187 0.00073
F26 -0.00207 -0.00349 -0.00035
F27 0.00130 0.00315 0.00075
F28 0.00210 -0.00380 0.00153
Mg1 0.00300 -0.02477 -0.00542
Mg2 -0.00345 0.00954 -0.00872
Mg3 -0.00412 0.01024 -0.00887
Mg4 0.00305 -0.02626 -0.00485
Mg5 -0.00042 -0.01556 0.00228
Mg6 -0.02182 0.12876 0.04597
Mg7 -0.00150 -0.00500 -0.00487
Mg8 0.00018 0.00321 -0.00897
Mg9 -0.00089 -0.00339 -0.00414
Mg10 0.00013 0.00257 -0.00893
Sn1 -0.00202 -0.00531 0.00424
Sn2 0.00053 0.00479 0.00662
Sn3 0.00038 -0.00393 0.00137
Sn4 0.00053 0.00454 0.00353
Sn5 0.00035 -0.00081 -0.00178
Sn6 0.00029 0.00083 -0.00133
Sn7 -0.00233 0.00169 0.00038
Sn8 0.00118 -0.00269 -0.00055

Mg6 moved by 0.00138 0.00004 0.01494; energy -92550.536386
O1 0.00142 0.00148 -0.00729
O2 -0.00055 -0.00025 -0.00454
O3 0.00336 0.00126 -0.00720
O4 0.00095 0.00040 -0.00409
F1 0.00044 -0.00114 0.00470
F2 0.00141 0.00178 0.01437
F3 -0.00037 -0.00122 0.00190
F4 -0.02644 0.01080 0.05742
F5 0.00005 -0.00244 0.00184
F6 -0.02670 0.01342 0.05820
F7 -0.00123 -0.00464 -0.00122
F8 0.00266 -0.00550 -0.00313
F9 0.00026 0.00135 -0.00453
F10 0.00019 -0.00140 -0.00426
F11 0.00007 -0.00210 -0.00406
F12 -0.00178 0.00228 -0.00600
F13 0.00052 -0.00007 -0.00431
F14 0.01260 -0.00084 0.02718
F15 0.00285 -0.00541 -0.00269
F16 -0.00118 -0.00569 -0.00120
F17 0.01559 -0.00080 0.02716
F18 -0.00017 -0.00102 0.00172
F19 0.00101 0.00012 0.01553
F20 0.00054 -0.00178 0.00472
F21 0.00015 0.00675 -0.00455
F22 -0.00001 0.00032 -0.00336
F23 0.00050 -0.00159 0.00291
F24 -0.00108 0.00193 -0.00179
F25 0.00040 0.00024 -0.00121
F26 0.00018 0.00012 -0.00553
F27 0.00056 0.00070 -0.00128
F28 -0.00242 0.00249 -0.00538
Mg1 -0.00015 0.00692 -0.00657
Mg2 -0.00004 0.00964 -0.02326
Mg3 0.00024 0.00934 -0.02295
Mg4 -0.00017 0.00605 -0.00630
Mg5 0.00050 0.00224 -0.00460
Mg6 0.02137 -0.04417 -0.17390
Mg7 -0.00016 0.00288 0.00323
Mg8 -0.00301 0.00733 0.01669
Mg9 -0.00001 0.00480 0.00351
Mg10 -0.00311 0.00656 0.01689
Sn1 -0.00175 -0.00461 0.00589
Sn2 0.00168 -0.00597 0.01254
Sn3 0.00054 -0.00215 0.00246
Sn4 0.00141 -0.00714 0.01110
Sn5 0.00064 -0.00049 0.00430
Sn6 -0.00034 0.00038 0.00678
Sn7 -0.00257 0.00081 0.00841
Sn8 0.00114 -0.00197 0.00576

Mg6 moved by -0.00138 -0.00004 -0.01494; energy -92550.536378
O1 -0.00311 -0.00176 0.00932
O2 -0.00224 -0.00002 0.00705
O3 -0.00141 -0.00110 0.00766
O4 0.00047 0.00079 0.00467
F1 -0.00053 0.00142 -0.00495
F2 -0.00209 -0.00153 -0.01535
F3 0.00054 0.00186 -0.00249
F4 0.02355 -0.00998 -0.05404
F5 0.00073 0.00075 -0.00270
F6 0.03043 -0.01442 -0.06195
F7 0.00163 0.00504 0.00160
F8 -0.00222 0.00485 0.00310
F9 0.00024 -0.00117 0.00406
F10 -0.00014 0.00285 0.00494
F11 -0.00041 0.00163 0.00482
F12 0.00296 -0.00172 0.00657
F13 -0.00144 -0.00234 0.00500
F14 -0.01147 0.00114 -0.02639
F15 -0.00211 0.00513 0.00325
F16 0.00171 0.00467 0.00146
F17 -0.01582 0.00179 -0.02890
F18 -0.00029 0.00119 -0.00319
F19 -0.00108 0.00013 -0.01610
F20 -0.00052 0.00093 -0.00475
F21 0.00052 -0.00548 0.00290
F22 0.00011 -0.00179 0.00441
F23 0.00029 0.00047 -0.00275
F24 0.00138 -0.00041 0.00333
F25 0.00037 0.00018 0.00132
F26 -0.00076 -0.00053 0.00411
F27 -0.00060 -0.00041 0.00242
F28 0.00307 -0.00323 0.00619
Mg1 -0.00052 -0.00547 0.00708
Mg2 0.00002 -0.00958 0.02369
Mg3 -0.00050 -0.00975 0.02331
Mg4 -0.00004 -0.00632 0.00768
Mg5 0.00020 -0.00174 0.00505
Mg6 -0.02104 0.04402 0.17442
Mg7 -0.00076 -0.00369 -0.00387
Mg8 0.00164 -0.00641 -0.01791
Mg9 -0.00042 -0.00269 -0.00246
Mg10 0.00206 -0.00733 -0.01759
Sn1 -0.00172 0.00338 -0.00287
Sn2 -0.00197 0.00732 -0.01203
Sn3 0.00063 0.00231 -0.00626
Sn4 -0.00058 0.00746 -0.01458
Sn5 0.00061 0.00304 -0.00707
Sn6 0.00125 -0.00207 -0.00842
Sn7 -0.00156 -0.00103 -0.00677
Sn8 0.00093 -0.00031 -0.00605

Mg7 moved by 0.01500 0.00000 0.00003; energy -92550.536519
O1 -0.00078 0.00063 0.00125
O2 -0.00203 -0.00198 -0.00052
O3 0.00064 0.00047 -0.00029
O4 0.00037 0.00006 0.00104
F1 -0.00242 -0.00038 0.00048
F2 0.00194 -0.00136 -0.00195
F3 0.01248 0.00205 -0.00105
F4 -0.00351 -0.00126 -0.00018
F5 0.00035 -0.00082 -0.00056
F6 0.00039 0.00020 -0.00002
F7 0.02229 0.00732 0.00646
F8 0.01871 -0.01775 -0.00631
F9 0.00856 0.00237 -0.00605
F10 -0.00467 0.00114 -0.00068
F11 -0.00021 -0.00031 0.00027
F12 0.00052 0.00022 0.00023
F13 -0.00084 -0.00020 -0.00060
F14 0.00054 0.00072 0.00084
F15 0.00036 -0.00013 0.00028
F16 0.00026 -0.00048 0.00009
F17 0.00027 0.00043 -0.00061
F18 0.00006 0.00044 -0.00074
F19 -0.00007 0.00013 -0.00020
F20 0.00006 -0.00024 0.00007
F21 0.00028 0.00075 -0.00094
F22 0.00012 -0.00070 0.00031
F23 -0.00124 0.00048 -0.00037
F24 0.01431 -0.01370 -0.00885
F25 0.00036 0.00027 0.00005
F26 -0.00015 -0.00030 -0.00065
F27 0.03774 0.01527 0.01190
F28 0.00170 -0.00341 0.00089
Mg1 -0.00041 0.00029 0.00041
Mg2 0.00007 -0.00011 -0.00013
Mg3 -0.00007 -0.00292 -0.00678
Mg4 0.00273 -0.00311 0.01842
Mg5 0.00021 0.00102 -0.00208
Mg6 0.00024 0.00080 0.00055
Mg7 -0.15305 0.00244 0.00142
Mg8 0.02102 0.00443 -0.00299
Mg9 -0.00023 0.00095 0.00067
Mg10 -0.00058 -0.00025 -0.00029
Sn1 -0.00149 -0.00090 0.00145
Sn2 -0.00023 0.00072 0.00035
Sn3 0.02570 0.00488 -0.00177
Sn4 -0.00184 0.00039 -0.00094
Sn5 -0.00258 0.00142 -0.00105
Sn6 0.00127 -0.00039 -0.00023
Sn7 -0.00303 0.00119 0.00001
Sn8 0.00587 -0.00077 -0.00062

Mg7 moved by -0.01500 0.00000 -0.00003; energy -92550.536536
O1 -0.00091 -0.00091 0.00079
O2 -0.00075 0.00170 0.00301
O3 0.00128 -0.00028 0.00075
O4 0.00108 0.00116 -0.00046
F1 0.00236 0.00062 -0.00072
F2 -0.00255 0.00180 0.00098
F3 -0.01235 -0.00163 0.00087
F4 0.00356 0.00067 0.00001
F5 0.00042 -0.00086 -0.00026
F6 0.00027 0.00044 -0.00012
F7 -0.02510 -0.00836 -0.00768
F8 -0.01772 0.01587 0.00561
F9 -0.00788 -0.00197 0.00507
F10 0.00471 0.00035 0.00121
F11 -0.00013 -0.00016 0.00050
F12 0.00064 0.00035 0.00029
F13 -0.00006 -0.00219 0.00129
F14 -0.00056 -0.00016 -0.00043
F15 0.00035 -0.00014 0.00033
F16 0.00027 -0.00056 0.00021
F17 0.00069 0.00034 -0.00085
F18 -0.00053 -0.00028 -0.00073
F19 -0.00007 -0.00002 -0.00034
F20 -0.00004 -0.00056 -0.00011
F21 0.00039 0.00057 -0.00073
F22 -0.00003 -0.00078 0.00075
F23 0.00202 -0.00163 0.00052
F24 -0.01469 0.01670 0.01095
F25 0.00042 0.00017 0.00006
F26 -0.00042 -0.00012 -0.00076
F27 -0.03396 -0.01208 -0.00977
F28 -0.00105 0.00266 -0.00005
Mg1 -0.00023 0.00107 0.00002
Mg2 -0.00006 0.00008 0.00037
Mg3 -0.00026 0.00259 0.00738
Mg4 -0.00283 0.00294 -0.01714
Mg5 0.00043 -0.00053 0.00256
Mg6 0.00018 -0.00132 -0.00004
Mg7 0.15149 -0.00501 -0.00112
Mg8 -0.02235 -0.00389 0.00171
Mg9 -0.00019 0.00116 0.00034
Mg10 -0.00056 -0.00045 -0.00040
Sn1 -0.00199 -0.00037 0.00157
Sn2 0.00002 0.00058 0.00018
Sn3 -0.02443 -0.00449 -0.00195
Sn4 0.00261 -0.00002 -0.00256
Sn5 0.00381 0.00113 -0.00173
Sn6 -0.00035 -0.00128 -0.00142
Sn7 -0.00116 -0.00136 0.00155
Sn8 -0.00377 -0.00151 0.00049

Mg7 moved by 0.00005 0.01500 -0.00001; energy -92550.536365
O1 -0.00082 -0.00363 -0.00116
O2 0.00033 -0.00444 -0.00606
O3 -0.00087 0.00314 0.00187
O4 0.00208 0.00355 0.00244
F1 -0.00064 0.00534 -0.00344
F2 -0.00108 0.00068 -0.00448
F3 0.00191 0.02079 -0.01278
F4 0.00277 -0.00609 -0.00379
F5 0.00041 -0.00067 0.00041
F6 0.00043 -0.00076 -0.00085
F7 0.01037 0.02017 0.00035
F8 -0.01564 0.03355 0.01001
F9 0.00293 0.01829 -0.02142
F10 0.00095 0.00346 0.00846
F11 -0.00074 -0.00314 -0.00188
F12 0.00046 -0.00036 0.00037
F13 -0.00376 -0.01082 0.00072
F14 -0.00046 -0.00429 0.00026
F15 0.00040 -0.00088 0.00009
F16 0.00026 -0.00094 0.00023
F17 0.00044 -0.00092 -0.00257
F18 0.00053 0.00112 0.00165
F19 0.00001 -0.00214 0.00007
F20 0.00004 -0.00223 0.00147
F21 -0.00001 0.00242 -0.00161
F22 0.00075 -0.00170 0.00002
F23 0.00049 0.00097 0.00213
F24 -0.01705 0.03484 0.01585
F25 0.00056 0.00097 0.00012
F26 0.00023 -0.00091 -0.00030
F27 0.02431 0.02136 0.00694
F28 0.00382 -0.01435 0.00068
Mg1 -0.00085 0.00206 -0.00215
Mg2 0.00006 0.00362 0.00044
Mg3 -0.00192 0.00571 0.01666
Mg4 -0.00403 -0.01563 0.00567
Mg5 0.00339 -0.00263 -0.00648
Mg6 -0.00006 0.00434 0.00356
Mg7 0.00234 -0.17369 0.00045
Mg8 -0.00476 0.01610 -0.00696
Mg9 -0.00026 0.00113 0.00078
Mg10 -0.00072 0.00150 0.00046
Sn1 -0.00111 -0.00459 0.00062
Sn2 -0.00028 0.00088 0.00050
Sn3 -0.00694 0.02440 -0.00211
Sn4 0.00084 0.01848 -0.00018
Sn5 0.00099 0.00599 0.00859
Sn6 0.00081 0.00574 0.00135
Sn7 -0.00330 0.00685 -0.01243
Sn8 0.00238 -0.01261 -0.00258

Mg7 moved by -0.00005 -0.01500 0.00001; energy -92550.536382
O1 -0.00086 0.00338 0.00315
O2 -0.00311 0.00418 0.00853
O3 0.00282 -0.00299 -0.00139
O4 -0.00067 -0.00236 -0.00185
F1 0.00056 -0.00512 0.00318
F2 0.00050 -0.00027 0.00351
F3 -0.00170 -0.02012 0.01158
F4 -0.00273 0.00548 0.00362
F5 0.00037 -0.00100 -0.00124
F6 0.00023 0.00140 0.00071
F7 -0.01044 -0.01985 -0.00021
F8 0.01824 -0.03700 -0.01178
F9 -0.00254 -0.01818 0.02204
F10 -0.00091 -0.00204 -0.00781
F11 0.00040 0.00266 0.00264
F12 0.00070 0.00092 0.00015
F13 0.00283 0.00844 -0.00005
F14 0.00044 0.00484 0.00018
F15 0.00031 0.00061 0.00052
F16 0.00027 -0.00010 0.00007
F17 0.00052 0.00169 0.00111
F18 -0.00100 -0.00095 -0.00313
F19 -0.00015 0.00225 -0.00060
F20 -0.00002 0.00144 -0.00149
F21 0.00068 -0.00110 -0.00006
F22 -0.00066 0.00023 0.00103
F23 0.00029 -0.00206 -0.00201
F24 0.01489 -0.03030 -0.01286
F25 0.00021 -0.00053 0.00000
F26 -0.00081 0.00049 -0.00113
F27 -0.02270 -0.02031 -0.00544
F28 -0.00311 0.01369 0.00015
Mg1 0.00020 -0.00072 0.00259
Mg2 -0.00004 -0.00365 -0.00022
Mg3 0.00167 -0.00601 -0.01615
Mg4 0.00387 0.01546 -0.00406
Mg5 -0.00270 0.00307 0.00696
Mg6 0.00046 -0.00485 -0.00306
Mg7 -0.00415 0.17185 -0.00153
Mg8 0.00345 -0.01517 0.00568
Mg9 -0.00016 0.00097 0.00023
Mg10 -0.00042 -0.00219 -0.00114
Sn1 -0.00237 0.00331 0.00239
Sn2 0.00007 0.00044 0.00003
Sn3 0.00808 -0.02422 -0.00160
Sn4 -0.00004 -0.01817 -0.00330
Sn5 0.00027 -0.00345 -0.01129
Sn6 0.00011 -0.00741 -0.00296
Sn7 -0.00087 -0.00697 0.01408
Sn8 -0.00029 0.01033 0.00224

Mg7 moved by 0.00138 0.00004 0.01494; energy -92550.536116
O1 -0.00158 -0.00179 0.00707
O2 -0.00294 -0.00094 0.00698
O3 0.00316 0.00109 -0.00784
O4 0.00153 0.00042 -0.00625
F1 0.00232 -0.00203 -0.00541
F2 -0.00146 -0.00613 -0.00569
F3 0.00126 -0.01059 0.03595
F4 0.00070 -0.00504 -0.00048
F5 0.00109 0.00047 -0.00569
F6 0.00045 -0.00003 -0.00316
F7 0.00951 0.00086 0.02275
F8 -0.00533 0.00930 0.02131
F9 -0.00648 -0.02351 0.06643
F10 -0.00112 0.00310 0.00313
F11 -0.00096 -0.00236 -0.00241
F12 0.00084 0.00096 -0.00206
F13 -0.00054 -0.00268 0.00396
F14 0.00006 -0.00276 0.00099
F15 0.00029 0.00007 -0.00274
F16 0.00023 -0.00018 -0.00334
F17 0.00037 -0.00042 -0.00469
F18 -0.00218 0.00229 -0.01015
F19 -0.00016 0.00076 -0.00099
F20 0.00015 0.00412 -0.00284
F21 -0.00008 0.00264 -0.00494
F22 0.00056 -0.00135 -0.00120
F23 -0.00084 0.00518 -0.00065
F24 -0.00504 0.01059 0.01717
F25 -0.00028 -0.00110 -0.00320
F26 -0.00180 -0.00006 -0.00354
F27 0.01281 0.00657 0.01593
F28 0.00135 -0.00198 0.00464
Mg1 0.00125 -0.00429 0.00713
Mg2 -0.00043 -0.00110 0.00383
Mg3 -0.00382 0.01303 0.00875
Mg4 0.01675 0.00226 0.02400
Mg5 -0.00691 -0.00787 0.01792
Mg6 0.00085 0.00441 0.00379
Mg7 -0.01186 0.00143 -0.20670
Mg8 -0.00097 0.00701 -0.02037
Mg9 -0.00026 0.00186 0.00702
Mg10 -0.00048 -0.00143 0.00544
Sn1 -0.00168 0.00038 0.00999
Sn2 -0.00060 -0.00080 0.00852
Sn3 0.00073 0.00331 -0.01478
Sn4 0.00132 0.00335 -0.00927
Sn5 0.00167 0.01027 0.00004
Sn6 0.00064 -0.00231 -0.00244
Sn7 0.00111 -0.01401 0.01765
Sn8 -0.00321 -0.00093 0.01044

Mg7 moved by -0.00138 -0.00004 -0.01494; energy -92550.536128
O1 -0.00011 0.00149 -0.00496
O2 0.00013 0.00067 -0.00440
O3 -0.00122 -0.00090 0.00832
O4 -0.00011 0.00081 0.00682
F1 -0.00244 0.00230 0.00516
F2 0.00089 0.00664 0.00473
F3 -0.00098 0.01331 -0.04136
F4 -0.00065 0.00444 0.00026
F5 -0.00032 -0.00216 0.00487
F6 0.00020 0.00068 0.00301
F7 -0.00983 -0.00072 -0.02274
F8 0.00600 -0.01032 -0.02141
F9 0.00608 0.02033 -0.06056
F10 0.00114 -0.00162 -0.00241
F11 0.00061 0.00185 0.00317
F12 0.00031 -0.00038 0.00258
F13 -0.00037 0.00027 -0.00325
F14 -0.00008 0.00332 -0.00059
F15 0.00042 -0.00034 0.00336
F16 0.00030 -0.00086 0.00364
F17 0.00059 0.00121 0.00321
F18 0.00173 -0.00216 0.00872
F19 0.00002 -0.00066 0.00044
F20 -0.00013 -0.00495 0.00281
F21 0.00075 -0.00131 0.00328
F22 -0.00046 -0.00015 0.00228
F23 0.00164 -0.00632 0.00076
F24 0.00525 -0.00898 -0.01584
F25 0.00105 0.00153 0.00332
F26 0.00122 -0.00034 0.00213
F27 -0.01282 -0.00619 -0.01503
F28 -0.00068 0.00119 -0.00377
Mg1 -0.00191 0.00568 -0.00670
Mg2 0.00045 0.00108 -0.00358
Mg3 0.00359 -0.01347 -0.00811
Mg4 -0.01731 -0.00248 -0.02280
Mg5 0.00766 0.00844 -0.01757
Mg6 -0.00045 -0.00495 -0.00324
Mg7 0.01257 -0.00036 0.20550
Mg8 -0.00032 -0.00606 0.01909
Mg9 -0.00016 0.00026 -0.00602
Mg10 -0.00066 0.00074 -0.00612
Sn1 -0.00180 -0.00165 -0.00698
Sn2 0.00039 0.00209 -0.00799
Sn3 0.00047 -0.00332 0.01101
Sn4 -0.00055 -0.00297 0.00573
Sn5 -0.00040 -0.00761 -0.00287
Sn6 0.00028 0.00063 0.00074
Sn7 -0.00528 0.01369 -0.01595
Sn8 0.00527 -0.00136 -0.01067

Mg8 moved by 0.01500 0.00000 0.00003; energy -92550.536490
O1 -0.00157 0.00183 -0.00065
O2 -0.00139 -0.00091 0.00140
O3 0.00084 0.00069 0.00084
O4 0.00046 0.00026 -0.00020
F1 0.00206 0.00162 -0.00159
F2 -0.00279 0.00073 0.00015
F3 -0.00344 0.00140 -0.00051
F4 0.01244 -0.00201 -0.00055
F5 0.00045 -0.00073 -0.00036
F6 0.00030 0.00031 -0.00021
F7 0.01806 0.01642 -0.00571
F8 0.02352 -0.00820 0.00687
F9 -0.00495 -0.00043 -0.00143
F10 0.00774 -0.00115 -0.00496
F11 -0.00010 -0.00025 0.00018
F12 0.00061 0.00019 0.00024
F13 0.01396 0.01285 -0.00971
F14 -0.00161 -0.00068 -0.00014
F15 0.00035 -0.00017 0.00024
F16 0.00027 -0.00054 0.00012
F17 0.00074 0.00003 -0.00081
F18 -0.00045 0.00003 -0.00063
F19 -0.00002 -0.00014 -0.00021
F20 0.00001 -0.00047 0.00004
F21 0.00032 0.00078 -0.00088
F22 0.00002 -0.00068 0.00043
F23 0.00095 -0.00104 0.00073
F24 -0.00031 -0.00015 -0.00017
F25 0.00034 0.00027 0.00013
F26 -0.00038 -0.00032 -0.00095
F27 0.00138 0.00317 0.00103
F28 0.04182 -0.01827 0.01306
Mg1 -0.00025 0.00081 -0.00001
Mg2 -0.00003 0.00038 0.00030
Mg3 0.00325 0.00303 0.01827
Mg4 0.00011 0.00250 -0.00624
Mg5 0.00035 -0.00079 0.00056
Mg6 -0.00008 -0.00106 -0.00200
Mg7 0.02120 -0.00444 -0.00268
Mg8 -0.15672 0.00243 -0.00228
Mg9 -0.00024 0.00100 0.00058
Mg10 -0.00062 -0.00025 -0.00016
Sn1 -0.00188 -0.00085 0.00161
Sn2 0.00004 0.00081 0.00036
Sn3 -0.00150 -0.00013 -0.00108
Sn4 0.02600 -0.00477 -0.00144
Sn5 0.00144 0.00079 -0.00085
Sn6 -0.00263 -0.00095 -0.00048
Sn7 0.00187 -0.00051 0.00039
Sn8 0.00004 -0.00239 -0.00063

Mg8 moved by -0.01500 0.00000 -0.00003; energy -92550.536512
O1 -0.00013 -0.00210 0.00268
O2 -0.00140 0.00063 0.00110
O3 0.00114 -0.00054 -0.00038
O4 0.00093 0.00093 0.00078
F1 -0.00217 -0.00138 0.00135
F2 0.00223 -0.00029 -0.00112
F3 0.00364 -0.00078 -0.00011
F4 -0.01245 0.00163 0.00082
F5 0.00032 -0.00095 -0.00046
F6 0.00037 0.00034 0.00007
F7 -0.01716 -0.01484 0.00545
F8 -0.02633 0.00905 -0.00856
F9 0.00545 0.00057 0.00079
F10 -0.00753 0.00240 0.00512
F11 -0.00025 -0.00022 0.00059
F12 0.00055 0.00038 0.00028
F13 -0.01565 -0.01680 0.01101
F14 0.00158 0.00126 0.00058
F15 0.00036 -0.00009 0.00037
F16 0.00026 -0.00051 0.00018
F17 0.00020 0.00074 -0.00068
F18 0.00000 0.00013 -0.00080
F19 -0.00012 0.00024 -0.00034
F20 0.00001 -0.00034 -0.00007
F21 0.00035 0.00054 -0.00079
F22 0.00008 -0.00080 0.00064
F23 -0.00016 -0.00007 -0.00061
F24 0.00063 0.00165 0.00171
F25 0.00043 0.00017 -0.00001
F26 -0.00022 -0.00010 -0.00048
F27 -0.00146 -0.00291 0.00010
F28 -0.03712 0.01438 -0.01114
Mg1 -0.00040 0.00056 0.00045
Mg2 0.00007 -0.00040 -0.00007
Mg3 -0.00343 -0.00339 -0.01789
Mg4 -0.00037 -0.00269 0.00773
Mg5 0.00037 0.00129 -0.00011
Mg6 0.00042 0.00055 0.00255
Mg7 -0.02217 0.00396 0.00203
Mg8 0.15479 0.00047 0.00189
Mg9 -0.00019 0.00111 0.00042
Mg10 -0.00052 -0.00045 -0.00052
Sn1 -0.00160 -0.00042 0.00140
Sn2 -0.00025 0.00050 0.00018
Sn3 0.00267 0.00032 -0.00270
Sn4 -0.02515 0.00494 -0.00200
Sn5 -0.00019 0.00176 -0.00191
Sn6 0.00353 -0.00072 -0.00117
Sn7 -0.00597 0.00027 0.00140
Sn8 0.00198 0.00003 0.00027

Mg8 moved by 0.00005 0.01500 -0.00001; energy -92550.536394
O1 -0.00205 -0.00505 0.00825
O2 -0.00153 -0.00437 0.00343
O3 -0.00067 0.00243 -0.00185
O4 0.00304 0.00241 -0.00154
F1 0.00069 0.00077 0.00375
F2 0.00033 0.00573 0.00273
F3 -0.00267 -0.00529 0.00344
F4 -0.00164 0.02070 0.01231
F5 0.00024 -0.00196 0.00036
F6 0.00034 0.00058 -0.00097
F7 0.01711 0.03580 -0.01114
F8 -0.01086 0.01997 -0.00071
F9 -0.00076 0.00279 -0.00863
F10 -0.00259 0.01718 0.02137
F11 -0.00089 -0.00135 0.00090
F12 0.00034 0.00147 0.00089
F13 0.01426 0.02853 -0.01344
F14 -0.00009 0.00165 -0.00204
F15 0.00037 -0.00055 0.00030
F16 0.00022 -0.00126 0.00037
F17 -0.00036 0.00157 -0.00373
F18 -0.00018 -0.00131 0.00102
F19 -0.00011 -0.00179 -0.00179
F20 -0.00008 -0.00264 -0.00036
F21 0.00056 0.00061 -0.00061
F22 0.00075 -0.00400 0.00276
F23 0.00085 -0.00517 0.00014
F24 0.00349 -0.00886 0.00049
F25 0.00054 -0.00044 -0.00059
F26 -0.00014 0.00106 0.00036
F27 -0.00348 -0.01401 0.00033
F28 -0.02476 0.02130 -0.00671
Mg1 -0.00037 0.00432 -0.00013
Mg2 0.00048 0.00130 0.00263
Mg3 0.00395 -0.01604 -0.00388
Mg4 0.00168 0.00531 -0.01550
Mg5 0.00064 0.00474 -0.00305
Mg6 -0.00289 -0.00305 0.00745
Mg7 0.00375 0.01517 0.00582
Mg8 -0.00080 -0.17033 -0.00124
Mg9 -0.00004 0.00283 -0.00048
Mg10 -0.00047 -0.00052 -0.00071
Sn1 -0.00202 0.00062 0.00192
Sn2 -0.00051 -0.00185 0.00087
Sn3 0.00006 0.01854 -0.00345
Sn4 0.00737 0.02481 -0.00150
Sn5 0.00028 0.00843 -0.00351
Sn6 0.00009 0.00385 -0.01089
Sn7 -0.00311 -0.01113 0.00343
Sn8 0.00163 0.00658 0.01316

Mg8 moved by -0.00005 -0.01500 0.00001; energy -92550.536376
O1 0.00036 0.00475 -0.00623
O2 -0.00123 0.00407 -0.00098
O3 0.00262 -0.00223 0.00232
O4 -0.00163 -0.00118 0.00213
F1 -0.00077 -0.00050 -0.00400
F2 -0.00092 -0.00526 -0.00373
F3 0.00286 0.00595 -0.00405
F4 0.00170 -0.02136 -0.01313
F5 0.00054 0.00028 -0.00118
F6 0.00032 0.00006 0.00082
F7 -0.01462 -0.03262 0.00977
F8 0.01085 -0.02054 0.00043
F9 0.00125 -0.00256 0.00812
F10 0.00256 -0.01570 -0.01974
F11 0.00054 0.00087 -0.00014
F12 0.00082 -0.00091 -0.00037
F13 -0.01761 -0.03381 0.01556
F14 0.00007 -0.00113 0.00246
F15 0.00035 0.00029 0.00031
F16 0.00031 0.00021 -0.00007
F17 0.00131 -0.00081 0.00224
F18 -0.00028 0.00147 -0.00246
F19 -0.00003 0.00188 0.00126
F20 0.00010 0.00182 0.00033
F21 0.00011 0.00071 -0.00106
F22 -0.00065 0.00253 -0.00171
F23 -0.00006 0.00406 0.00001
F24 -0.00320 0.01035 0.00102
F25 0.00023 0.00089 0.00071
F26 -0.00044 -0.00149 -0.00179
F27 0.00346 0.01418 0.00078
F28 0.02718 -0.02285 0.00795
Mg1 -0.00028 -0.00294 0.00055
Mg2 -0.00047 -0.00130 -0.00239
Mg3 -0.00419 0.01569 0.00460
Mg4 -0.00186 -0.00553 0.01690
Mg5 0.00007 -0.00425 0.00349
Mg6 0.00328 0.00258 -0.00690
Mg7 -0.00470 -0.01605 -0.00646
Mg8 -0.00144 0.17219 -0.00027
Mg9 -0.00038 -0.00072 0.00149
Mg10 -0.00068 -0.00017 0.00004
Sn1 -0.00146 -0.00191 0.00109
Sn2 0.00029 0.00316 -0.00033
Sn3 0.00114 -0.01829 -0.00030
Sn4 -0.00664 -0.02442 -0.00194
Sn5 0.00096 -0.00588 0.00077
Sn6 0.00084 -0.00551 0.00931
Sn7 -0.00100 0.01090 -0.00184
Sn8 0.00041 -0.00898 -0.01341

Mg8 moved by 0.00138 0.00004 0.01494; energy -92550.536102
O1 -0.00293 0.00104 0.00671
O2 -0.00177 0.00207 0.00774
O3 0.00228 -0.00105 -0.00869
O4 0.00291 -0.00206 -0.00598
F1 -0.00109 0.00602 -0.00560
F2 0.00214 0.00210 -0.00549
F3 0.00082 0.00504 -0.00071
F4 0.00144 0.01125 0.03669
F5 0.00068 -0.00046 -0.00376
F6 0.00079 -0.00097 -0.00498
F7 -0.00487 -0.00878 0.02156
F8 0.01015 -0.00122 0.02265
F9 -0.00124 -0.00254 0.00258
F10 -0.00657 0.02191 0.06716
F11 0.00035 0.00002 -0.00139
F12 0.00051 0.00081 -0.00275
F13 -0.00575 -0.01066 0.01704
F14 -0.00113 -0.00543 -0.00031
F15 0.00036 -0.00099 -0.00305
F16 0.00016 -0.00112 -0.00304
F17 -0.00137 -0.00076 -0.01114
F18 -0.00042 0.00170 -0.00390
F19 -0.00001 -0.00424 -0.00305
F20 -0.00003 -0.00097 -0.00073
F21 0.00008 0.00267 -0.00466
F22 -0.00087 0.00122 -0.00225
F23 0.00037 0.00256 0.00075
F24 0.00007 0.00231 0.00436
F25 0.00012 -0.00094 -0.00301
F26 -0.00116 -0.00042 -0.00386
F27 0.00099 0.00181 0.00483
F28 0.01445 -0.00788 0.01581
Mg1 -0.00062 0.00150 0.00413
Mg2 0.00138 0.00470 0.00663
Mg3 0.01681 -0.00204 0.02373
Mg4 -0.00351 -0.01281 0.00911
Mg5 0.00074 -0.00449 0.00370
Mg6 -0.00676 0.00794 0.01793
Mg7 -0.00077 -0.00708 -0.02002
Mg8 -0.01569 -0.00149 -0.20789
Mg9 -0.00028 0.00245 0.00640
Mg10 -0.00039 -0.00071 0.00628
Sn1 -0.00182 0.00025 0.00838
Sn2 -0.00090 -0.00112 0.01067
Sn3 0.00164 -0.00317 -0.00957
Sn4 0.00054 -0.00304 -0.01482
Sn5 0.00081 0.00252 -0.00324
Sn6 0.00154 -0.00999 0.00110
Sn7 -0.00626 0.00009 0.01151
Sn8 0.00409 0.01446 0.01643

Mg8 moved by -0.00138 -0.00004 -0.01494; energy -92550.536125
O1 0.00121 -0.00134 -0.00458
O2 -0.00101 -0.00234 -0.00517
O3 -0.00032 0.00119 0.00914
O4 -0.00151 0.00325 0.00657
F1 0.00102 -0.00584 0.00538
F2 -0.00276 -0.00169 0.00450
F3 -0.00063 -0.00440 0.00004
F4 -0.00136 -0.01403 -0.04164
F5 0.00010 -0.00122 0.00293
F6 -0.00013 0.00162 0.00483
F7 0.00549 0.00959 -0.02127
F8 -0.01043 0.00086 -0.02305
F9 0.00171 0.00270 -0.00301
F10 0.00580 -0.01720 -0.06004
F11 -0.00068 -0.00048 0.00217
F12 0.00065 -0.00024 0.00326
F13 0.00474 0.00816 -0.01655
F14 0.00112 0.00601 0.00072
F15 0.00036 0.00074 0.00366
F16 0.00036 0.00008 0.00334
F17 0.00232 0.00156 0.00969
F18 -0.00003 -0.00156 0.00245
F19 -0.00014 0.00437 0.00251
F20 0.00004 0.00017 0.00069
F21 0.00059 -0.00137 0.00300
F22 0.00096 -0.00268 0.00331
F23 0.00041 -0.00368 -0.00066
F24 0.00024 -0.00080 -0.00280
F25 0.00066 0.00137 0.00313
F26 0.00058 0.00001 0.00243
F27 -0.00104 -0.00151 -0.00368
F28 -0.01374 0.00701 -0.01523
Mg1 -0.00003 -0.00014 -0.00367
Mg2 -0.00137 -0.00475 -0.00639
Mg3 -0.01746 0.00173 -0.02342
Mg4 0.00335 0.01273 -0.00759
Mg5 -0.00004 0.00501 -0.00321
Mg6 0.00721 -0.00853 -0.01752
Mg7 -0.00017 0.00619 0.01937
Mg8 0.01607 0.00066 0.20596
Mg9 -0.00014 -0.00035 -0.00540
Mg10 -0.00075 0.00000 -0.00696
Sn1 -0.00165 -0.00150 -0.00537
Sn2 0.00069 0.00243 -0.01014
Sn3 -0.00046 0.00336 0.00576
Sn4 0.00026 0.00361 0.01132
Sn5 0.00043 0.00004 0.00042
Sn6 -0.00060 0.00820 -0.00281
Sn7 0.00212 -0.00030 -0.00981
Sn8 -0.00204 -0.01665 -0.01664

Mg9 moved by 0.01500 0.00000 0.00003; energy -92550.536627
O1 -0.00097 -0.00042 0.00093
O2 -0.00177 -0.00055 0.00188
O3 0.00265 0.00137 0.00106
O4 -0.00409 0.00201 0.00232
F1 0.00004 0.00013 0.00002
F2 -0.00033 0.00030 -0.00056
F3 0.00001 0.00024 -0.00032
F4 0.00008 -0.00038 0.00007
F5 0.01241 0.00073 0.00055
F6 -0.00347 -0.00013 -0.00017
F7 0.00021 0.00021 0.00018
F8 0.00022 -0.00034 0.00002
F9 0.00043 -0.00007 -0.00022
F10 -0.00025 -0.00017 0.00015
F11 -0.00665 0.00080 -0.00309
F12 0.00230 -0.00316 0.00042
F13 -0.00039 -0.00127 0.00052
F14 -0.00024 0.00042 0.00050
F15 0.02751 -0.02857 -0.01250
F16 0.03588 0.01381 0.01323
F17 0.00098 0.00105 -0.00001
F18 -0.00193 0.00073 -0.00129
F19 0.00210 -0.00125 -0.00155
F20 -0.00241 -0.00100 0.00108
F21 -0.00039 0.00413 -0.00295
F22 0.00920 0.00396 -0.01242
F23 0.00073 -0.00030 0.00034
F24 0.00023 0.00092 0.00074
F25 0.02666 0.03393 0.01131
F26 -0.00051 0.00193 -0.00180
F27 -0.00006 0.00033 0.00050
F28 0.00034 -0.00046 0.00052
Mg1 0.00315 -0.00272 0.01750
Mg2 0.00010 -0.00360 -0.00790
Mg3 -0.00001 -0.00031 -0.00003
Mg4 -0.00026 -0.00022 0.00086
Mg5 0.00036 0.00152 -0.00282
Mg6 0.00015 0.00042 0.00047
Mg7 -0.00048 -0.00046 -0.00034
Mg8 -0.00067 0.00060 -0.00068
Mg9 -0.13914 -0.03298 -0.00456
Mg10 0.02085 0.00284 -0.00227
Sn1 0.01766 -0.00025 0.00174
Sn2 -0.00260 0.00106 0.00147
Sn3 0.00066 -0.00023 -0.00207
Sn4 0.00036 0.00021 -0.00203
Sn5 0.00499 0.00282 -0.00087
Sn6 -0.00174 0.00031 -0.00107
Sn7 -0.00204 -0.00031 0.00052
Sn8 0.00009 0.00241 0.00259

Mg9 moved by -0.01500 0.00000 -0.00003; energy -92550.536642
O1 -0.00070 0.00013 0.00112
O2 -0.00105 0.00025 0.00062
O3 -0.00067 -0.00114 -0.00057
O4 0.00545 -0.00081 -0.00174
F1 -0.00012 0.00009 -0.00026
F2 -0.00026 0.00014 -0.00042
F3 0.00015 0.00037 -0.00030
F4 -0.00006 -0.00019 -0.00024
F5 -0.01161 -0.00216 -0.00184
F6 0.00409 0.00079 0.00003
F7 0.00019 0.00022 0.00016
F8 0.00024 -0.00032 -0.00009
F9 0.00008 0.00025 -0.00026
F10 0.00029 0.00162 0.00052
F11 0.00633 -0.00134 0.00405
F12 -0.00111 0.00372 0.00009
F13 -0.00054 -0.00113 0.00016
F14 0.00022 0.00013 -0.00008
F15 -0.02749 0.03017 0.01411
F16 -0.03134 -0.01306 -0.01102
F17 -0.00002 -0.00026 -0.00145
F18 0.00148 -0.00055 -0.00018
F19 -0.00222 0.00137 0.00102
F20 0.00240 0.00019 -0.00111
F21 0.00104 -0.00277 0.00125
F22 -0.00940 -0.00553 0.01383
F23 0.00008 -0.00082 -0.00018
F24 0.00008 0.00058 0.00080
F25 -0.02721 -0.03625 -0.01215
F26 -0.00009 -0.00235 0.00037
F27 0.00001 -0.00005 0.00064
F28 0.00033 -0.00031 0.00033
Mg1 -0.00393 0.00408 -0.01689
Mg2 -0.00004 0.00355 0.00808
Mg3 -0.00029 -0.00002 0.00059
Mg4 0.00001 0.00004 0.00060
Mg5 0.00043 -0.00101 0.00323
Mg6 0.00025 -0.00094 0.00004
Mg7 -0.00045 -0.00035 -0.00026
Mg8 -0.00062 0.00026 -0.00056
Mg9 0.13685 0.03399 0.00340
Mg10 -0.02194 -0.00325 0.00166
Sn1 -0.02098 -0.00119 0.00124
Sn2 0.00237 0.00024 -0.00092
Sn3 0.00051 0.00042 -0.00171
Sn4 0.00041 0.00017 -0.00147
Sn5 -0.00381 -0.00029 -0.00202
Sn6 0.00273 -0.00206 -0.00048
Sn7 -0.00209 0.00007 0.00111
Sn8 0.00197 -0.00465 -0.00286

Mg9 moved by 0.00005 0.01500 -0.00001; energy -92550.536322
O1 -0.00325 0.00309 0.00173
O2 0.00074 0.00313 0.00271
O3 -0.00101 -0.00666 -0.00078
O4 0.00325 -0.00875 -0.00722
F1 -0.00002 -0.00183 0.00110
F2 -0.00022 -0.00192 -0.00056
F3 0.00010 0.00053 0.00035
F4 0.00011 -0.00138 -0.00118
F5 0.00259 0.02140 -0.01734
F6 0.00282 -0.00497 -0.00409
F7 0.00020 -0.00022 -0.00006
F8 0.00028 -0.00108 -0.00049
F9 0.00084 -0.00115 -0.00065
F10 -0.00040 -0.00263 -0.00206
F11 0.00136 0.00373 0.01014
F12 0.00331 -0.01299 0.00161
F13 -0.00011 -0.00174 0.00063
F14 -0.00001 -0.00084 -0.00196
F15 -0.03112 0.05332 0.02232
F16 0.01331 0.01947 0.00125
F17 0.00017 -0.00398 -0.00122
F18 -0.00032 0.00147 0.00177
F19 -0.00083 0.00094 -0.00439
F20 -0.00062 0.00495 -0.00324
F21 -0.00002 -0.00591 0.00201
F22 0.00495 0.01622 -0.02184
F23 0.00118 0.00053 0.00284
F24 -0.00035 0.00195 -0.00050
F25 0.04013 0.05969 0.01657
F26 -0.00297 -0.00882 0.00080
F27 0.00028 0.00130 -0.00028
F28 0.00027 -0.00086 0.00025
Mg1 -0.00471 -0.01492 0.00456
Mg2 -0.00203 0.00530 0.01702
Mg3 -0.00012 0.00339 0.00123
Mg4 -0.00056 0.00146 -0.00127
Mg5 0.00343 -0.00189 -0.00715
Mg6 0.00002 0.00418 0.00404
Mg7 -0.00057 -0.00032 0.00051
Mg8 -0.00070 0.00220 0.00078
Mg9 -0.03094 -0.18045 -0.00519
Mg10 -0.00343 0.01477 -0.00700
Sn1 0.00482 0.01874 0.00772
Sn2 -0.00055 0.01827 -0.00087
Sn3 0.00104 -0.00244 -0.00174
Sn4 0.00014 0.00035 -0.00098
Sn5 0.00202 -0.01012 -0.00653
Sn6 -0.00038 0.00488 -0.01448
Sn7 -0.00131 0.00741 0.00205
Sn8 -0.00082 0.00323 0.00907

Mg9 moved by -0.00005 -0.01500 0.00001; energy -92550.536284
O1 0.00156 -0.00336 0.00029
O2 -0.00353 -0.00341 -0.00022
O3 0.00295 0.00678 0.00126
O4 -0.00186 0.00995 0.00783
F1 -0.00007 0.00205 -0.00135
F2 -0.00037 0.00236 -0.00043
F3 0.00007 0.00008 -0.00096
F4 -0.00009 0.00080 0.00100
F5 -0.00188 -0.02319 0.01735
F6 -0.00219 0.00566 0.00394
F7 0.00021 0.00065 0.00040
F8 0.00018 0.00041 0.00042
F9 -0.00034 0.00133 0.00018
F10 0.00045 0.00410 0.00274
F11 -0.00170 -0.00416 -0.00937
F12 -0.00219 0.01345 -0.00107
F13 -0.00081 -0.00066 0.00006
F14 -0.00001 0.00140 0.00238
F15 0.02891 -0.05024 -0.01945
F16 -0.01235 -0.02049 -0.00078
F17 0.00079 0.00476 -0.00027
F18 -0.00013 -0.00135 -0.00322
F19 0.00068 -0.00080 0.00385
F20 0.00064 -0.00575 0.00323
F21 0.00071 0.00721 -0.00368
F22 -0.00474 -0.01783 0.02213
F23 -0.00038 -0.00166 -0.00267
F24 0.00065 -0.00044 0.00204
F25 -0.04338 -0.06327 -0.01823
F26 0.00241 0.00840 -0.00220
F27 -0.00033 -0.00102 0.00142
F28 0.00040 0.00009 0.00060
Mg1 0.00399 0.01629 -0.00430
Mg2 0.00200 -0.00538 -0.01674
Mg3 -0.00018 -0.00372 -0.00065
Mg4 0.00033 -0.00162 0.00272
Mg5 -0.00269 0.00245 0.00757
Mg6 0.00040 -0.00472 -0.00350
Mg7 -0.00036 -0.00048 -0.00112
Mg8 -0.00059 -0.00135 -0.00202
Mg9 0.03699 0.18367 0.00551
Mg10 0.00234 -0.01556 0.00639
Sn1 -0.00818 -0.02007 -0.00479
Sn2 0.00031 -0.01690 0.00139
Sn3 0.00013 0.00264 -0.00204
Sn4 0.00063 0.00002 -0.00252
Sn5 -0.00080 0.01270 0.00385
Sn6 0.00133 -0.00668 0.01283
Sn7 -0.00283 -0.00764 -0.00044
Sn8 0.00290 -0.00550 -0.00940

Mg9 moved by 0.00138 0.00004 0.01494; energy -92550.536008
O1 0.00182 0.00108 -0.00736
O2 -0.00052 -0.00057 -0.00791
O3 0.00009 -0.00121 0.00549
O4 -0.00088 -0.00059 0.00277
F1 0.00001 0.00428 -0.00261
F2 -0.00036 0.00092 -0.00116
F3 0.00052 0.00160 -0.00506
F4 0.00017 -0.00072 -0.00300
F5 0.00135 -0.01742 0.04768
F6 0.00097 -0.00422 -0.00030
F7 0.00021 0.00103 -0.00311
F8 0.00014 -0.00014 -0.00296
F9 0.00067 -0.00014 -0.00220
F10 -0.00057 -0.00140 -0.00262
F11 -0.00267 0.00260 0.00185
F12 0.00128 -0.00049 0.00476
F13 -0.00152 -0.00111 -0.00243
F14 -0.00003 -0.00063 -0.00357
F15 -0.01155 0.01784 0.02521
F16 0.01469 0.00300 0.02490
F17 0.00062 -0.00279 0.00012
F18 -0.00087 0.00481 -0.00199
F19 -0.00137 -0.00602 -0.00589
F20 0.00247 -0.00243 -0.00528
F21 0.00096 -0.00379 0.00345
F22 -0.01214 -0.02120 0.07020
F23 -0.00114 0.00058 -0.01002
F24 -0.00011 0.00065 -0.00188
F25 0.01758 0.02304 0.01880
F26 -0.00006 -0.00106 0.00314
F27 -0.00049 -0.00061 -0.00211
F28 0.00035 0.00027 -0.00168
Mg1 0.01715 0.00182 0.02287
Mg2 -0.00414 0.01365 0.00882
Mg3 -0.00054 -0.00107 0.00365
Mg4 0.00109 -0.00484 0.00690
Mg5 -0.00644 -0.00861 0.01712
Mg6 0.00084 0.00443 0.00319
Mg7 -0.00031 -0.00013 0.00621
Mg8 -0.00058 -0.00053 0.00528
Mg9 -0.01748 -0.00836 -0.22117
Mg10 -0.00128 0.00561 -0.01981
Sn1 0.00277 0.00493 -0.00524
Sn2 0.00061 0.00376 -0.00716
Sn3 -0.00041 0.00194 0.00819
Sn4 -0.00008 -0.00092 0.00646
Sn5 -0.00476 0.00280 0.01144
Sn6 0.00466 -0.01496 0.01667
Sn7 -0.00163 -0.00119 -0.00029
Sn8 0.00089 0.00651 0.00164

Mg9 moved by -0.00138 -0.00004 -0.01494; energy -92550.535988
O1 -0.00350 -0.00135 0.00937
O2 -0.00226 0.00027 0.01040
O3 0.00185 0.00137 -0.00509
O4 0.00232 0.00175 -0.00228
F1 -0.00009 -0.00402 0.00237
F2 -0.00023 -0.00047 0.00019
F3 -0.00035 -0.00098 0.00444
F4 -0.00015 0.00014 0.00283
F5 -0.00061 0.01328 -0.04345
F6 -0.00034 0.00489 0.00021
F7 0.00019 -0.00060 0.00344
F8 0.00033 -0.00053 0.00288
F9 -0.00018 0.00034 0.00170
F10 0.00063 0.00287 0.00329
F11 0.00238 -0.00312 -0.00112
F12 -0.00012 0.00109 -0.00427
F13 0.00060 -0.00130 0.00311
F14 0.00001 0.00117 0.00400
F15 0.01196 -0.01766 -0.02468
F16 -0.01340 -0.00378 -0.02436
F17 0.00034 0.00356 -0.00156
F18 0.00041 -0.00464 0.00056
F19 0.00120 0.00606 0.00532
F20 -0.00242 0.00160 0.00525
F21 -0.00028 0.00510 -0.00510
F22 0.01383 0.02298 -0.07625
F23 0.00193 -0.00168 0.01014
F24 0.00041 0.00086 0.00341
F25 -0.01708 -0.02300 -0.01835
F26 -0.00053 0.00066 -0.00458
F27 0.00044 0.00089 0.00324
F28 0.00032 -0.00105 0.00252
Mg1 -0.01746 -0.00044 -0.02219
Mg2 0.00408 -0.01356 -0.00864
Mg3 0.00024 0.00072 -0.00309
Mg4 -0.00131 0.00463 -0.00544
Mg5 0.00711 0.00903 -0.01658
Mg6 -0.00042 -0.00492 -0.00270
Mg7 -0.00061 -0.00068 -0.00679
Mg8 -0.00070 0.00139 -0.00650
Mg9 0.01491 0.00931 0.22352
Mg10 0.00015 -0.00640 0.01920
Sn1 -0.00622 -0.00606 0.00835
Sn2 -0.00082 -0.00247 0.00770
Sn3 0.00159 -0.00175 -0.01196
Sn4 0.00085 0.00130 -0.00995
Sn5 0.00600 -0.00024 -0.01427
Sn6 -0.00370 0.01337 -0.01838
Sn7 -0.00251 0.00097 0.00198
Sn8 0.00116 -0.00888 -0.00186

Mg10 moved by 0.01500 0.00000 0.00003; energy -92550.536470
O1 -0.00132 0.00049 0.00160
O2 -0.00172 -0.00040 0.00081
O3 0.00017 0.00174 -0.00103
O4 0.00117 -0.00061 0.00022
F1 -0.00003 0.00009 -0.00007
F2 -0.00024 0.00006 -0.00039
F3 0.00014 0.00045 -0.00027
F4 -0.00002 -0.00031 -0.00020
F5 -0.00312 0.00021 -0.00060
F6 0.01261 -0.00112 -0.00006
F7 0.00021 0.00023 0.00013
F8 0.00023 -0.00036 -0.00011
F9 0.00011 0.00034 -0.00042
F10 0.00020 0.00075 0.00013
F11 0.00932 -0.00380 -0.00506
F12 0.04403 -0.01859 0.01271
F13 -0.00050 -0.00135 0.00013
F14 0.00022 -0.00008 0.00017
F15 0.01582 -0.00491 0.00410
F16 0.01412 0.00848 -0.00269
F17 -0.00114 -0.00050 -0.00099
F18 0.00018 -0.00027 -0.00010
F19 -0.00221 0.00045 0.00036
F20 0.00193 0.00101 -0.00146
F21 -0.00047 0.00106 -0.00084
F22 -0.00460 -0.00178 -0.00166
F23 0.00019 -0.00058 0.00014
F24 0.00027 0.00086 0.00084
F25 0.00065 0.00247 0.00066
F26 0.02429 0.02405 -0.01755
F27 -0.00007 0.00022 0.00052
F28 0.00036 -0.00052 0.00037
Mg1 -0.00035 0.00316 -0.00621
Mg2 0.00315 0.00285 0.01688
Mg3 -0.00020 0.00019 0.00041
Mg4 -0.00003 -0.00006 0.00050
Mg5 0.00030 -0.00081 0.00050
Mg6 -0.00011 -0.00094 -0.00229
Mg7 -0.00047 -0.00055 -0.00019
Mg8 -0.00069 0.00054 -0.00042
Mg9 0.02121 -0.00209 -0.00220
Mg10 -0.15913 -0.00298 0.00680
Sn1 -0.00295 -0.00101 0.00222
Sn2 0.02634 -0.00225 0.00072
Sn3 0.00050 0.00001 -0.00177
Sn4 0.00051 0.00047 -0.00168
Sn5 -0.00111 -0.00031 -0.00274
Sn6 0.00646 -0.00180 -0.00157
Sn7 -0.00589 -0.00052 0.00135
Sn8 0.00167 -0.00166 0.00029

Mg10 moved by -0.01500 0.00000 -0.00003; energy -92550.536480
O1 -0.00041 -0.00075 0.00043
O2 -0.00103 0.00014 0.00168
O3 0.00178 -0.00157 0.00150
O4 0.00024 0.00182 0.00035
F1 -0.00006 0.00015 -0.00017
F2 -0.00035 0.00039 -0.00058
F3 0.00003 0.00017 -0.00035
F4 0.00004 -0.00027 0.00003
F5 0.00386 -0.00189 -0.00023
F6 -0.01195 0.00157 -0.00056
F7 0.00019 0.00020 0.00021
F8 0.00024 -0.00030 0.00003
F9 0.00039 -0.00015 -0.00006
F10 -0.00015 0.00070 0.00055
F11 -0.00984 0.00346 0.00608
F12 -0.04736 0.02256 -0.01345
F13 -0.00041 -0.00105 0.00056
F14 -0.00022 0.00064 0.00028
F15 -0.01262 0.00346 -0.00232
F16 -0.01399 -0.01040 0.00342
F17 0.00210 0.00125 -0.00050
F18 -0.00064 0.00043 -0.00134
F19 0.00203 -0.00034 -0.00091
F20 -0.00189 -0.00183 0.00142
F21 0.00115 0.00027 -0.00084
F22 0.00470 0.00035 0.00287
F23 0.00060 -0.00054 -0.00002
F24 0.00002 0.00065 0.00068
F25 0.00013 -0.00201 -0.00053
F26 -0.02369 -0.02239 0.01506
F27 0.00002 0.00007 0.00061
F28 0.00032 -0.00026 0.00048
Mg1 -0.00028 -0.00179 0.00662
Mg2 -0.00326 -0.00286 -0.01645
Mg3 -0.00012 -0.00053 0.00016
Mg4 -0.00019 -0.00013 0.00096
Mg5 0.00040 0.00130 -0.00005
Mg6 0.00060 0.00042 0.00277
Mg7 -0.00046 -0.00026 -0.00040
Mg8 -0.00059 0.00033 -0.00082
Mg9 -0.02158 0.00386 0.00325
Mg10 0.15942 -0.00109 -0.00673
Sn1 -0.00053 -0.00027 0.00080
Sn2 -0.02662 0.00374 -0.00025
Sn3 0.00068 0.00017 -0.00200
Sn4 0.00026 -0.00009 -0.00182
Sn5 0.00242 0.00292 0.00005
Sn6 -0.00558 0.00012 -0.00021
Sn7 0.00177 0.00028 0.00032
Sn8 0.00040 -0.00063 -0.00056

Mg10 moved by 0.00005 0.01500 -0.00001; energy -92550.536383
O1 -0.00254 0.00228 -0.00105
O2 0.00069 0.00188 -0.00020
O3 -0.00137 -0.00709 0.00579
O4 0.00188 -0.00572 0.00177
F1 -0.00013 -0.00212 -0.00062
F2 -0.00036 -0.00144 -0.00204
F3 0.00003 -0.00084 0.00055
F4 0.00000 0.00004 -0.00098
F5 -0.00232 -0.00658 0.00325
F6 -0.00124 0.01962 0.01220
F7 0.00016 -0.00049 0.00039
F8 0.00021 -0.00071 -0.00005
F9 0.00080 -0.00354 0.00238
F10 -0.00060 -0.00028 0.00066
F11 -0.00493 0.01953 0.01656
F12 -0.02947 0.02638 -0.00763
F13 -0.00013 0.00005 0.00123
F14 -0.00071 0.00156 -0.00253
F15 -0.00588 0.01805 0.00169
F16 0.01033 0.02483 -0.00725
F17 0.00056 0.00212 -0.00295
F18 0.00008 -0.00385 0.00064
F19 0.00055 0.00512 0.00286
F20 0.00063 0.00021 0.00369
F21 0.00071 -0.01062 0.00213
F22 -0.00134 0.00152 -0.00790
F23 0.00034 -0.00183 0.00183
F24 -0.00010 0.00007 0.00049
F25 -0.00128 -0.00721 -0.00186
F26 0.02653 0.03808 -0.02025
F27 -0.00007 -0.00052 0.00067
F28 0.00004 0.00090 0.00103
Mg1 0.00118 0.00605 -0.01522
Mg2 0.00358 -0.01506 -0.00486
Mg3 0.00027 0.00089 0.00289
Mg4 0.00000 0.00372 0.00042
Mg5 0.00045 0.00493 -0.00289
Mg6 -0.00254 -0.00316 0.00746
Mg7 -0.00036 0.00144 -0.00141
Mg8 -0.00054 0.00025 -0.00099
Mg9 0.00290 0.01622 0.00624
Mg10 -0.00211 -0.17111 0.00556
Sn1 0.00011 0.01612 0.00012
Sn2 0.00652 0.02407 0.00000
Sn3 0.00072 0.00062 -0.00204
Sn4 -0.00007 -0.00246 -0.00128
Sn5 0.00264 0.01000 0.01299
Sn6 -0.00099 -0.01336 0.00128
Sn7 -0.00325 0.00674 -0.01065
Sn8 0.00041 0.00472 -0.00215

Mg10 moved by -0.00005 -0.01500 0.00001; energy -92550.536393
O1 0.00085 -0.00258 0.00308
O2 -0.00348 -0.00219 0.00268
O3 0.00334 0.00729 -0.00531
O4 -0.00048 0.00694 -0.00115
F1 0.00005 0.00236 0.00037
F2 -0.00022 0.00191 0.00105
F3 0.00014 0.00146 -0.00117
F4 0.00002 -0.00062 0.00081
F5 0.00308 0.00487 -0.00408
F6 0.00188 -0.01902 -0.01190
F7 0.00025 0.00093 -0.00005
F8 0.00025 0.00005 -0.00003
F9 -0.00030 0.00372 -0.00285
F10 0.00065 0.00174 0.00002
F11 0.00486 -0.02055 -0.01732
F12 0.02881 -0.02507 0.00771
F13 -0.00079 -0.00244 -0.00054
F14 0.00071 -0.00099 0.00299
F15 0.00704 -0.01851 -0.00090
F16 -0.01153 -0.02846 0.00901
F17 0.00040 -0.00131 0.00148
F18 -0.00053 0.00401 -0.00210
F19 -0.00069 -0.00504 -0.00338
F20 -0.00062 -0.00106 -0.00372
F21 -0.00003 0.01182 -0.00378
F22 0.00145 -0.00304 0.00899
F23 0.00045 0.00071 -0.00171
F24 0.00040 0.00143 0.00105
F25 0.00204 0.00768 0.00199
F26 -0.02440 -0.03596 0.01711
F27 0.00001 0.00079 0.00047
F28 0.00064 -0.00167 -0.00018
Mg1 -0.00187 -0.00466 0.01572
Mg2 -0.00363 0.01506 0.00497
Mg3 -0.00057 -0.00125 -0.00232
Mg4 -0.00023 -0.00391 0.00105
Mg5 0.00027 -0.00442 0.00336
Mg6 0.00298 0.00259 -0.00698
Mg7 -0.00057 -0.00224 0.00081
Mg8 -0.00074 0.00060 -0.00025
Mg9 -0.00332 -0.01407 -0.00519
Mg10 0.00114 0.17055 -0.00458
Sn1 -0.00360 -0.01737 0.00283
Sn2 -0.00670 -0.02281 0.00046
Sn3 0.00046 -0.00042 -0.00173
Sn4 0.00084 0.00284 -0.00223
Sn5 -0.00135 -0.00737 -0.01577
Sn6 0.00188 0.01170 -0.00285
Sn7 -0.00089 -0.00699 0.01222
Sn8 0.00166 -0.00700 0.00185

Mg10 moved by 0.00138 0.00004 0.01494; energy -92550.536233
O1 0.00113 -0.00117 -0.00796
O2 0.00018 -0.00274 -0.00693
O3 -0.00091 0.00225 0.00601
O4 0.00034 0.00371 0.00445
F1 -0.00011 -0.00056 -0.00058
F2 -0.00027 -0.00400 -0.00316
F3 0.00021 0.00070 -0.00317
F4 0.00048 -0.00156 -0.00486
F5 0.00074 0.00393 -0.00046
F6 0.00178 0.01478 0.04627
F7 0.00014 0.00004 -0.00279
F8 0.00021 -0.00113 -0.00329
F9 -0.00044 0.00280 -0.00354
F10 0.00045 0.00113 -0.00155
F11 -0.00710 0.01687 0.04076
F12 0.01679 -0.00816 0.01808
F13 -0.00089 -0.00114 -0.00259
F14 -0.00175 -0.00076 -0.01024
F15 0.00546 0.00102 0.02042
F16 -0.00256 -0.00564 0.02000
F17 -0.00050 -0.00541 -0.00129
F18 0.00004 0.00238 -0.00043
F19 0.00240 0.00237 -0.00545
F20 -0.00104 0.00544 -0.00506
F21 0.00110 -0.00251 0.00347
F22 -0.00156 -0.00351 0.00302
F23 0.00042 0.00027 -0.00351
F24 -0.00073 0.00069 -0.00171
F25 0.00147 0.00166 0.00364
F26 -0.01040 -0.01365 0.01980
F27 -0.00008 -0.00050 -0.00145
F28 -0.00002 0.00031 -0.00232
Mg1 -0.00367 -0.01201 0.00749
Mg2 0.01645 -0.00300 0.02220
Mg3 0.00124 0.00459 0.00647
Mg4 -0.00062 0.00089 0.00404
Mg5 0.00101 -0.00411 0.00301
Mg6 -0.00699 0.00833 0.01797
Mg7 -0.00042 0.00039 0.00548
Mg8 -0.00048 0.00008 0.00601
Mg9 -0.00015 -0.00579 -0.01902
Mg10 -0.00894 0.00448 -0.19158
Sn1 -0.00205 -0.00101 -0.00540
Sn2 -0.00021 -0.00370 -0.01381
Sn3 0.00004 0.00125 0.00601
Sn4 -0.00051 -0.00147 0.00843
Sn5 0.00466 0.01410 0.01553
Sn6 -0.00450 0.00033 0.01085
Sn7 -0.00059 -0.01089 0.00386
Sn8 0.00077 -0.00035 -0.00113

Mg10 moved by -0.00138 -0.00004 -0.01494; energy -92550.536256
O1 -0.00283 0.00093 0.01001
O2 -0.00294 0.00247 0.00940
O3 0.00289 -0.00207 -0.00563
O4 0.00106 -0.00254 -0.00394
F1 0.00003 0.00079 0.00035
F2 -0.00031 0.00442 0.00218
F3 -0.00004 -0.00008 0.00256
F4 -0.00046 0.00097 0.00468
F5 0.00001 -0.00563 -0.00031
F6 -0.00111 -0.01203 -0.04106
F7 0.00027 0.00039 0.00312
F8 0.00025 0.00046 0.00321
F9 0.00095 -0.00264 0.00307
F10 -0.00040 0.00030 0.00221
F11 0.00774 -0.02029 -0.04423
F12 -0.01575 0.00889 -0.01726
F13 -0.00002 -0.00126 0.00328
F14 0.00173 0.00130 0.01065
F15 -0.00417 -0.00154 -0.01947
F16 0.00293 0.00428 -0.01963
F17 0.00145 0.00616 -0.00016
F18 -0.00050 -0.00223 -0.00098
F19 -0.00251 -0.00223 0.00492
F20 0.00105 -0.00620 0.00502
F21 -0.00042 0.00386 -0.00513
F22 0.00169 0.00206 -0.00200
F23 0.00037 -0.00138 0.00365
F24 0.00103 0.00083 0.00323
F25 -0.00070 -0.00123 -0.00354
F26 0.01011 0.01354 -0.02102
F27 0.00002 0.00079 0.00258
F28 0.00070 -0.00109 0.00317
Mg1 0.00296 0.01328 -0.00712
Mg2 -0.01613 0.00293 -0.02174
Mg3 -0.00154 -0.00490 -0.00591
Mg4 0.00039 -0.00107 -0.00260
Mg5 -0.00029 0.00458 -0.00260
Mg6 0.00736 -0.00877 -0.01735
Mg7 -0.00050 -0.00119 -0.00607
Mg8 -0.00081 0.00079 -0.00723
Mg9 -0.00026 0.00800 0.02007
Mg10 0.00593 -0.00409 0.18868
Sn1 -0.00143 -0.00026 0.00845
Sn2 -0.00002 0.00480 0.01432
Sn3 0.00113 -0.00108 -0.00978
Sn4 0.00129 0.00184 -0.01194
Sn5 -0.00338 -0.01165 -0.01833
Sn6 0.00542 -0.00202 -0.01252
Sn7 -0.00355 0.01079 -0.00213
Sn8 0.00130 -0.00194 0.00089

Sn1 moved by 0.01500 0.00000 0.00003; energy -92550.536504
O1 -0.00143 0.00222 0.00065
O2 0.00116 0.00248 0.00045
O3 -0.00927 -0.01158 -0.01289
O4 0.05104 -0.03330 -0.03297
F1 -0.00037 0.00055 -0.00024
F2 -0.00025 0.00038 -0.00040
F3 0.00011 0.00037 -0.00064
F4 0.00004 -0.00025 -0.00011
F5 -0.00309 -0.00144 -0.00439
F6 0.00062 -0.00022 -0.00005
F7 0.00022 0.00019 0.00016
F8 0.00020 -0.00030 -0.00007
F9 0.00114 0.00060 0.00084
F10 -0.00109 0.00249 0.00118
F11 0.00081 -0.00035 0.00199
F12 0.00058 -0.00008 0.00149
F13 -0.00033 -0.00100 0.00023
F14 -0.00002 0.00021 0.00000
F15 0.00053 -0.00297 -0.00107
F16 -0.00049 0.00094 0.00088
F17 0.00065 -0.00010 -0.00028
F18 0.00232 0.00019 -0.00008
F19 -0.00025 -0.00036 -0.00053
F20 0.00027 -0.00065 -0.00055
F21 0.01289 -0.01958 0.01268
F22 -0.00187 -0.00435 0.00375
F23 0.00030 -0.00055 -0.00086
F24 -0.00045 0.00022 0.00028
F25 0.04710 0.00540 0.00635
F26 -0.00264 -0.00186 -0.00235
F27 0.00005 -0.00018 -0.00006
F28 0.00024 0.00018 0.00070
Mg1 -0.00005 0.00047 -0.00027
Mg2 -0.00005 0.00130 0.00114
Mg3 -0.00014 -0.00041 0.00023
Mg4 -0.00021 -0.00054 0.00082
Mg5 0.00045 0.00010 0.00347
Mg6 0.00017 0.00003 0.00025
Mg7 -0.00021 0.00023 -0.00025
Mg8 -0.00077 0.00015 -0.00068
Mg9 0.01916 0.00769 0.00326
Mg10 -0.00178 0.00149 -0.00055
Sn1 -0.15465 0.06040 0.04125
Sn2 0.02670 0.00741 -0.00839
Sn3 0.00031 0.00041 -0.00084
Sn4 0.00046 -0.00056 -0.00123
Sn5 -0.00194 -0.00156 -0.00562
Sn6 0.00005 -0.00036 -0.00314
Sn7 -0.02186 -0.00347 0.00254
Sn8 0.03560 -0.01004 -0.00608

Sn1 moved by -0.01500 0.00000 -0.00003; energy -92550.536582
O1 -0.00030 -0.00243 0.00137
O2 -0.00389 -0.00276 0.00205
O3 0.01080 0.01160 0.01324
O4 -0.04807 0.03239 0.03102
F1 0.00028 -0.00032 -0.00001
F2 -0.00034 0.00004 -0.00055
F3 0.00007 0.00025 0.00005
F4 -0.00002 -0.00034 -0.00007
F5 0.00382 -0.00026 0.00350
F6 0.00004 0.00084 -0.00010
F7 0.00018 0.00024 0.00019
F8 0.00026 -0.00037 0.00000
F9 -0.00066 -0.00041 -0.00132
F10 0.00118 -0.00097 -0.00052
F11 -0.00114 -0.00010 -0.00121
F12 0.00047 0.00074 -0.00094
F13 -0.00058 -0.00139 0.00046
F14 0.00001 0.00034 0.00041
F15 0.00019 0.00269 0.00166
F16 0.00097 -0.00195 -0.00059
F17 0.00031 0.00090 -0.00125
F18 -0.00277 0.00000 -0.00124
F19 0.00010 0.00048 -0.00002
F20 -0.00023 -0.00014 0.00052
F21 -0.01259 0.02141 -0.01483
F22 0.00193 0.00285 -0.00265
F23 0.00047 -0.00056 0.00098
F24 0.00073 0.00128 0.00125
F25 -0.04181 -0.00320 -0.00585
F26 0.00216 0.00148 0.00099
F27 -0.00009 0.00046 0.00121
F28 0.00043 -0.00095 0.00015
Mg1 -0.00054 0.00085 0.00068
Mg2 0.00004 -0.00134 -0.00088
Mg3 -0.00019 0.00009 0.00035
Mg4 0.00002 0.00036 0.00059
Mg5 0.00019 0.00038 -0.00300
Mg6 0.00027 -0.00052 0.00026
Mg7 -0.00071 -0.00103 -0.00036
Mg8 -0.00050 0.00071 -0.00057
Mg9 -0.01947 -0.00519 -0.00214
Mg10 0.00063 -0.00221 -0.00011
Sn1 0.14586 -0.06173 -0.03542
Sn2 -0.02691 -0.00646 0.00894
Sn3 0.00087 -0.00022 -0.00295
Sn4 0.00031 0.00092 -0.00226
Sn5 0.00314 0.00396 0.00295
Sn6 0.00088 -0.00131 0.00145
Sn7 0.01783 0.00339 -0.00078
Sn8 -0.03363 0.00751 0.00532

Sn1 moved by 0.00005 0.01500 -0.00001; energy -92550.535823
O1 0.00288 -0.01085 0.00548
O2 -0.00868 -0.00682 0.00376
O3 -0.00559 0.01903 -0.00849
O4 -0.03467 0.06560 0.03327
F1 -0.00001 0.00286 0.00098
F2 0.00000 0.00079 0.00271
F3 0.00000 0.00168 -0.00090
F4 0.00004 -0.00087 0.00120
F5 0.00019 -0.00105 -0.00626
F6 0.00096 -0.00440 0.00116
F7 0.00027 0.00125 0.00008
F8 0.00027 -0.00002 0.00003
F9 -0.00065 0.00388 -0.00552
F10 0.00193 0.00360 -0.00273
F11 -0.00063 -0.00607 0.00073
F12 0.00241 -0.00917 -0.00148
F13 -0.00107 -0.00346 -0.00059
F14 -0.00013 -0.00154 0.00186
F15 0.00081 -0.00650 -0.00158
F16 0.00107 -0.00344 0.00013
F17 0.00022 -0.00255 0.00271
F18 -0.00035 0.00520 -0.00489
F19 0.00003 -0.00297 -0.00086
F20 0.00008 -0.00182 -0.00115
F21 -0.02014 0.12171 -0.07835
F22 0.00039 -0.00649 0.00450
F23 0.00040 0.00065 -0.00112
F24 0.00170 0.00221 0.00280
F25 -0.00223 0.00915 0.00551
F26 -0.00203 -0.00919 -0.00384
F27 -0.00010 0.00178 0.00135
F28 0.00117 -0.00316 -0.00006
Mg1 -0.00046 0.00371 0.00762
Mg2 -0.00030 0.00674 0.00030
Mg3 -0.00064 0.00010 -0.00343
Mg4 -0.00041 -0.00554 -0.00038
Mg5 0.00032 -0.00398 0.00411
Mg6 0.00021 0.00443 -0.00377
Mg7 -0.00073 -0.00437 0.00075
Mg8 -0.00086 0.00171 0.00028
Mg9 0.00022 0.02045 0.00597
Mg10 -0.00093 0.01645 -0.00071
Sn1 0.05713 -0.24425 0.02247
Sn2 0.01016 0.02205 -0.00164
Sn3 0.00038 -0.00113 -0.00390
Sn4 0.00157 0.00471 -0.00424
Sn5 0.00285 0.01610 -0.01371
Sn6 -0.00111 0.01047 0.00140
Sn7 -0.00390 0.02407 0.02978
Sn8 -0.00208 -0.03072 0.00864

Sn1 moved by -0.00005 -0.01500 0.00001; energy -92550.535797
O1 -0.00454 0.01047 -0.00338
O2 0.00580 0.00646 -0.00121
O3 0.00727 -0.01968 0.00852
O4 0.03830 -0.06595 -0.03522
F1 -0.00008 -0.00263 -0.00120
F2 -0.00059 -0.00036 -0.00367
F3 0.00017 -0.00105 0.00031
F4 -0.00002 0.00028 -0.00137
F5 0.00060 -0.00057 0.00546
F6 -0.00031 0.00502 -0.00132
F7 0.00014 -0.00082 0.00027
F8 0.00019 -0.00064 -0.00010
F9 0.00115 -0.00369 0.00503
F10 -0.00187 -0.00219 0.00332
F11 0.00028 0.00559 0.00006
F12 -0.00119 0.00967 0.00197
F13 0.00015 0.00104 0.00128
F14 0.00011 0.00208 -0.00143
F15 -0.00011 0.00623 0.00216
F16 -0.00050 0.00248 0.00017
F17 0.00073 0.00330 -0.00415
F18 -0.00010 -0.00498 0.00351
F19 -0.00016 0.00307 0.00032
F20 -0.00006 0.00103 0.00113
F21 0.02184 -0.12744 0.08329
F22 -0.00028 0.00505 -0.00345
F23 0.00038 -0.00175 0.00128
F24 -0.00137 -0.00068 -0.00124
F25 0.00350 -0.00831 -0.00538
F26 0.00137 0.00870 0.00238
F27 0.00005 -0.00147 -0.00021
F28 -0.00049 0.00235 0.00092
Mg1 -0.00020 -0.00242 -0.00713
Mg2 0.00032 -0.00675 -0.00005
Mg3 0.00033 -0.00041 0.00397
Mg4 0.00019 0.00536 0.00177
Mg5 0.00038 0.00443 -0.00372
Mg6 0.00019 -0.00491 0.00428
Mg7 -0.00020 0.00353 -0.00136
Mg8 -0.00042 -0.00082 -0.00150
Mg9 -0.00083 -0.01839 -0.00490
Mg10 -0.00020 -0.01706 0.00006
Sn1 -0.06379 0.25202 -0.02329
Sn2 -0.01056 -0.02065 0.00234
Sn3 0.00079 0.00129 0.00007
Sn4 -0.00078 -0.00429 0.00068
Sn5 -0.00156 -0.01345 0.01085
Sn6 0.00202 -0.01207 -0.00301
Sn7 -0.00016 -0.02440 -0.02848
Sn8 0.00410 0.02846 -0.00860

Sn1 moved by 0.00138 0.00004 0.01494; energy -92550.536443
O1 -0.00094 0.00180 -0.00463
O2 -0.00068 0.00005 -0.00368
O3 -0.00570 -0.00335 0.02098
O4 -0.03447 0.03500 0.05496
F1 -0.00010 0.00136 -0.00324
F2 -0.00067 0.00238 -0.00445
F3 -0.00029 0.00047 -0.00609
F4 0.00028 0.00009 -0.00317
F5 -0.00140 -0.00300 0.00029
F6 -0.00005 0.00191 -0.00048
F7 0.00025 0.00085 -0.00411
F8 0.00005 -0.00042 -0.00391
F9 0.00014 -0.00077 -0.00498
F10 0.00040 -0.00162 -0.00472
F11 0.00095 0.00388 0.00685
F12 -0.00034 0.00336 0.00576
F13 -0.00050 -0.00182 -0.00145
F14 -0.00019 0.00127 -0.00286
F15 0.00039 -0.00135 0.00220
F16 0.00058 -0.00008 0.00365
F17 0.00070 0.00072 -0.00094
F18 0.00113 -0.00416 -0.00793
F19 0.00001 -0.00070 -0.00166
F20 -0.00077 -0.00322 -0.00194
F21 0.01944 -0.07968 0.07330
F22 -0.00135 -0.00241 0.00707
F23 0.00156 -0.00214 -0.00474
F24 0.00025 0.00171 -0.00169
F25 0.00436 0.00067 0.01340
F26 0.00251 0.00275 0.00777
F27 -0.00041 0.00058 -0.00177
F28 0.00011 -0.00062 -0.00162
Mg1 -0.00276 0.00833 0.00429
Mg2 0.00051 0.00074 0.00172
Mg3 0.00095 -0.00276 0.00627
Mg4 -0.00214 -0.00136 0.01227
Mg5 0.00433 0.00330 0.00928
Mg6 -0.00059 -0.00296 0.00470
Mg7 -0.00052 -0.00123 0.00822
Mg8 -0.00056 0.00082 0.00626
Mg9 0.00178 0.00788 -0.00612
Mg10 0.00004 -0.00147 -0.00736
Sn1 0.02182 0.03057 -0.16766
Sn2 -0.00317 -0.00427 -0.03520
Sn3 0.00042 0.00007 0.00454
Sn4 -0.00027 0.00014 0.00419
Sn5 -0.00131 -0.01171 0.00582
Sn6 0.00048 0.00137 -0.00324
Sn7 0.00042 0.02655 0.01286
Sn8 -0.00468 -0.00748 0.01300

Sn1 moved by -0.00138 -0.00004 -0.01494; energy -92550.536403
O1 -0.00078 -0.00204 0.00666
O2 -0.00203 -0.00030 0.00614
O3 0.00751 0.00326 -0.02076
O4 0.03827 -0.03612 -0.05627
F1 0.00002 -0.00110 0.00298
F2 0.00008 -0.00189 0.00346
F3 0.00045 0.00015 0.00542
F4 -0.00025 -0.00066 0.00299
F5 0.00216 0.00131 -0.00104
F6 0.00071 -0.00128 0.00036
F7 0.00016 -0.00041 0.00443
F8 0.00041 -0.00024 0.00382
F9 0.00037 0.00100 0.00452
F10 -0.00034 0.00307 0.00533
F11 -0.00133 -0.00441 -0.00611
F12 0.00151 -0.00283 -0.00524
F13 -0.00042 -0.00058 0.00212
F14 0.00017 -0.00071 0.00327
F15 0.00033 0.00108 -0.00157
F16 -0.00006 -0.00097 -0.00334
F17 0.00026 0.00006 -0.00050
F18 -0.00154 0.00423 0.00649
F19 -0.00015 0.00079 0.00112
F20 0.00077 0.00236 0.00190
F21 -0.01840 0.07614 -0.07256
F22 0.00150 0.00091 -0.00602
F23 -0.00075 0.00101 0.00483
F24 0.00004 -0.00022 0.00319
F25 -0.00355 -0.00018 -0.01334
F26 -0.00311 -0.00321 -0.00920
F27 0.00036 -0.00031 0.00289
F28 0.00056 -0.00014 0.00246
Mg1 0.00206 -0.00683 -0.00385
Mg2 -0.00049 -0.00075 -0.00150
Mg3 -0.00124 0.00239 -0.00569
Mg4 0.00187 0.00113 -0.01070
Mg5 -0.00354 -0.00276 -0.00876
Mg6 0.00100 0.00243 -0.00420
Mg7 -0.00041 0.00044 -0.00878
Mg8 -0.00072 0.00003 -0.00746
Mg9 -0.00230 -0.00584 0.00703
Mg10 -0.00118 0.00081 0.00666
Sn1 -0.02802 -0.02440 0.17086
Sn2 0.00299 0.00575 0.03567
Sn3 0.00075 0.00013 -0.00827
Sn4 0.00105 0.00023 -0.00766
Sn5 0.00263 0.01449 -0.00886
Sn6 0.00044 -0.00303 0.00160
Sn7 -0.00445 -0.02711 -0.01124
Sn8 0.00662 0.00514 -0.01325

Sn2 moved by 0.01500 0.00000 0.00003; energy -92550.536882
O1 0.00038 -0.00181 0.00077
O2 -0.00146 -0.00109 0.00157
O3 0.02089 -0.00169 -0.01570
O4 -0.00763 0.01024 -0.01087
F1 0.00036 0.00058 0.00042
F2 -0.00104 0.00052 -0.00049
F3 0.00003 0.00037 -0.00016
F4 0.00014 -0.00022 0.00057
F5 0.00095 -0.00080 -0.00054
F6 -0.00492 -0.00015 0.00070
F7 0.00021 0.00030 0.00046
F8 0.00023 -0.00017 0.00035
F9 -0.00088 0.00051 -0.00028
F10 0.00073 0.00118 0.00141
F11 -0.00252 -0.00318 -0.00153
F12 0.02181 -0.02324 -0.00756
F13 -0.00054 -0.00106 0.00052
F14 -0.00020 0.00016 0.00066
F15 0.00235 -0.00328 0.00162
F16 -0.00045 0.00076 -0.00123
F17 0.00245 -0.00136 0.00221
F18 -0.00057 0.00004 -0.00122
F19 0.00017 -0.00046 -0.00034
F20 -0.00019 -0.00076 0.00010
F21 -0.00834 -0.00484 -0.00052
F22 0.00085 -0.00034 0.00139
F23 0.00048 -0.00047 0.00016
F24 0.00010 0.00060 0.00108
F25 -0.00186 0.00079 -0.00015
F26 0.02910 0.02919 0.01629
F27 0.00011 -0.00018 0.00121
F28 0.00035 -0.00044 0.00029
Mg1 -0.00041 0.00085 0.00106
Mg2 -0.00048 0.00222 -0.00219
Mg3 0.00005 -0.00052 -0.00177
Mg4 -0.00033 -0.00033 0.00086
Mg5 0.00056 -0.00016 -0.00009
Mg6 0.00047 -0.00091 0.00210
Mg7 -0.00059 -0.00058 -0.00076
Mg8 -0.00050 0.00003 -0.00141
Mg9 -0.00271 0.00065 0.00144
Mg10 0.02588 0.00606 -0.00296
Sn1 0.02502 0.01006 -0.00442
Sn2 -0.10482 -0.02109 0.02333
Sn3 0.00071 0.00071 -0.00255
Sn4 0.00025 0.00033 -0.00196
Sn5 0.00092 0.00315 -0.00111
Sn6 -0.00333 0.00170 0.00028
Sn7 0.02101 -0.00242 -0.00117
Sn8 -0.01278 0.00059 0.00011

Sn2 moved by -0.01500 0.00000 -0.00003; energy -92550.536882
O1 -0.00205 0.00149 0.00127
O2 -0.00135 0.00076 0.00092
O3 -0.01839 0.00236 0.01492
O4 0.00897 -0.00913 0.01171
F1 -0.00045 -0.00031 -0.00064
F2 0.00046 -0.00006 -0.00053
F3 0.00013 0.00025 -0.00047
F4 -0.00010 -0.00036 -0.00072
F5 -0.00017 -0.00088 -0.00029
F6 0.00558 0.00086 -0.00090
F7 0.00020 0.00013 -0.00012
F8 0.00023 -0.00049 -0.00043
F9 0.00140 -0.00032 -0.00022
F10 -0.00069 0.00029 -0.00073
F11 0.00218 0.00266 0.00228
F12 -0.01933 0.02165 0.00751
F13 -0.00039 -0.00135 0.00016
F14 0.00015 0.00039 -0.00024
F15 -0.00167 0.00300 -0.00101
F16 0.00098 -0.00183 0.00154
F17 -0.00155 0.00210 -0.00355
F18 0.00011 0.00008 -0.00025
F19 -0.00029 0.00054 -0.00019
F20 0.00020 -0.00006 -0.00014
F21 0.00935 0.00557 -0.00105
F22 -0.00075 -0.00117 -0.00033
F23 0.00031 -0.00065 -0.00004
F24 0.00021 0.00091 0.00046
F25 0.00259 -0.00035 0.00026
F26 -0.03219 -0.03252 -0.01918
F27 -0.00016 0.00046 -0.00008
F28 0.00033 -0.00033 0.00056
Mg1 -0.00026 0.00055 -0.00062
Mg2 0.00059 -0.00219 0.00242
Mg3 -0.00029 0.00014 0.00229
Mg4 0.00007 0.00015 0.00064
Mg5 0.00018 0.00065 0.00055
Mg6 -0.00017 0.00039 -0.00157
Mg7 -0.00034 -0.00023 0.00017
Mg8 -0.00079 0.00082 0.00017
Mg9 0.00226 0.00150 -0.00042
Mg10 -0.02710 -0.00696 0.00220
Sn1 -0.02858 -0.01046 0.00690
Sn2 0.10524 0.02710 -0.01917
Sn3 0.00046 -0.00052 -0.00122
Sn4 0.00053 0.00006 -0.00154
Sn5 0.00035 -0.00054 -0.00166
Sn6 0.00425 -0.00331 -0.00187
Sn7 -0.02533 0.00215 0.00257
Sn8 0.01502 -0.00298 -0.00031

Sn2 moved by 0.00005 0.01500 -0.00001; energy -92550.536434
O1 0.00301 -0.00509 0.00105
O2 -0.00441 -0.00686 -0.00002
O3 0.00206 0.01715 -0.00511
O4 0.00661 0.00487 0.01305
F1 -0.00005 0.00090 -0.00173
F2 -0.00041 0.00285 -0.00095
F3 0.00005 -0.00008 -0.00062
F4 0.00006 0.00084 0.00143
F5 -0.00009 -0.00520 -0.00146
F6 0.00093 0.00033 0.00809
F7 0.00021 0.00057 0.00058
F8 0.00016 0.00056 0.00057
F9 -0.00135 0.00409 0.00122
F10 0.00073 0.00417 0.00412
F11 -0.00025 -0.00881 -0.00722
F12 -0.02797 0.05844 0.01368
F13 -0.00118 -0.00057 -0.00044
F14 0.00003 0.00112 0.00293
F15 0.00010 -0.00902 0.00261
F16 -0.00025 -0.00909 0.00143
F17 -0.00003 0.00954 -0.00555
F18 -0.00012 -0.00212 -0.00266
F19 -0.00010 -0.00163 0.00173
F20 -0.00008 -0.00347 0.00129
F21 -0.00211 0.00008 0.00037
F22 0.00026 -0.00545 -0.00208
F23 0.00046 -0.00191 -0.00032
F24 0.00063 -0.00063 0.00219
F25 -0.00166 -0.00600 -0.00013
F26 0.04100 0.05544 0.02257
F27 -0.00041 -0.00142 0.00160
F28 0.00043 0.00011 0.00015
Mg1 0.00004 0.00742 -0.00097
Mg2 0.00050 0.00437 -0.00991
Mg3 0.00045 -0.00522 -0.00093
Mg4 0.00023 -0.00010 0.00285
Mg5 0.00032 0.00402 0.00233
Mg6 -0.00033 -0.00440 -0.00637
Mg7 -0.00039 -0.00019 -0.00176
Mg8 -0.00048 -0.00208 -0.00242
Mg9 0.00021 0.01864 0.00355
Mg10 -0.00347 0.02311 -0.00440
Sn1 0.00532 0.02065 -0.00427
Sn2 -0.02483 -0.16428 -0.02273
Sn3 0.00003 0.00296 -0.00244
Sn4 0.00066 0.00037 -0.00240
Sn5 0.00194 0.01142 0.00062
Sn6 -0.00083 0.00866 0.01306
Sn7 0.00438 -0.02781 0.00386
Sn8 -0.00004 0.00876 -0.02001

Sn2 moved by -0.00005 -0.01500 0.00001; energy -92550.536385
O1 -0.00472 0.00481 0.00101
O2 0.00162 0.00659 0.00254
O3 0.00008 -0.01685 0.00513
O4 -0.00515 -0.00349 -0.01241
F1 -0.00004 -0.00063 0.00148
F2 -0.00018 -0.00239 -0.00001
F3 0.00012 0.00071 -0.00001
F4 -0.00003 -0.00142 -0.00158
F5 0.00085 0.00352 0.00060
F6 -0.00028 0.00025 -0.00827
F7 0.00020 -0.00013 -0.00024
F8 0.00030 -0.00122 -0.00064
F9 0.00185 -0.00388 -0.00174
F10 -0.00068 -0.00269 -0.00345
F11 -0.00008 0.00833 0.00801
F12 0.03243 -0.06201 -0.01441
F13 0.00026 -0.00184 0.00113
F14 -0.00007 -0.00059 -0.00249
F15 0.00065 0.00879 -0.00204
F16 0.00077 0.00805 -0.00114
F17 0.00099 -0.00882 0.00437
F18 -0.00034 0.00230 0.00121
F19 -0.00004 0.00170 -0.00229
F20 0.00010 0.00265 -0.00133
F21 0.00277 0.00143 -0.00207
F22 -0.00017 0.00395 0.00320
F23 0.00033 0.00080 0.00043
F24 -0.00033 0.00214 -0.00065
F25 0.00245 0.00645 0.00027
F26 -0.04458 -0.05799 -0.02567
F27 0.00035 0.00171 -0.00046
F28 0.00025 -0.00090 0.00070
Mg1 -0.00068 -0.00605 0.00145
Mg2 -0.00049 -0.00431 0.01023
Mg3 -0.00074 0.00486 0.00144
Mg4 -0.00046 -0.00013 -0.00138
Mg5 0.00039 -0.00355 -0.00184
Mg6 0.00071 0.00395 0.00685
Mg7 -0.00054 -0.00063 0.00117
Mg8 -0.00080 0.00294 0.00118
Mg9 -0.00059 -0.01652 -0.00255
Mg10 0.00231 -0.02383 0.00371
Sn1 -0.00877 -0.02207 0.00720
Sn2 0.02403 0.17155 0.02644
Sn3 0.00114 -0.00278 -0.00134
Sn4 0.00011 0.00003 -0.00112
Sn5 -0.00069 -0.00888 -0.00340
Sn6 0.00174 -0.01033 -0.01476
Sn7 -0.00859 0.02760 -0.00204
Sn8 0.00217 -0.01114 0.01959

Sn2 moved by 0.00138 0.00004 0.01494; energy -92550.536498
O1 0.00227 -0.00217 -0.00500
O2 -0.00281 -0.00336 -0.00467
O3 -0.02136 -0.00102 0.07294
O4 -0.00465 0.01303 0.00734
F1 -0.00035 -0.00399 -0.00438
F2 -0.00060 -0.00151 -0.00497
F3 0.00043 -0.00062 -0.00375
F4 -0.00070 -0.00034 -0.00823
F5 -0.00048 -0.00229 0.00172
F6 0.00011 0.00538 0.00248
F7 -0.00011 -0.00003 -0.00459
F8 0.00035 -0.00128 -0.00539
F9 0.00034 0.00248 -0.00615
F10 0.00011 -0.00002 -0.00491
F11 -0.00075 -0.00069 0.00281
F12 -0.01062 0.01583 0.02295
F13 -0.00076 -0.00181 -0.00329
F14 0.00200 0.00306 -0.00592
F15 0.00108 0.00269 0.00604
F16 0.00028 0.00111 0.00400
F17 0.00151 0.00092 -0.00583
F18 0.00026 -0.00253 -0.00005
F19 -0.00132 0.00507 -0.00186
F20 0.00004 0.00070 -0.00087
F21 0.00024 -0.01530 0.01505
F22 0.00041 -0.00223 0.00428
F23 0.00022 -0.00224 -0.00284
F24 0.00023 0.00143 -0.00159
F25 0.00334 -0.00042 0.00526
F26 0.03018 0.03279 0.03615
F27 -0.00048 0.00029 -0.00217
F28 -0.00006 -0.00030 -0.00276
Mg1 0.00002 -0.00055 -0.00112
Mg2 -0.00420 -0.01388 0.00318
Mg3 -0.00358 0.00225 0.01684
Mg4 0.00150 0.00499 0.00800
Mg5 -0.00038 0.00496 0.00336
Mg6 0.00745 -0.00671 0.01211
Mg7 -0.00041 -0.00017 0.00795
Mg8 -0.00056 0.00099 0.00975
Mg9 0.00076 -0.00006 -0.00697
Mg10 0.00235 0.00018 -0.01479
Sn1 -0.00784 -0.00170 -0.03359
Sn2 0.01100 -0.02699 -0.15736
Sn3 0.00001 0.00008 0.00508
Sn4 0.00008 -0.00032 0.00648
Sn5 0.00072 0.00006 -0.00035
Sn6 -0.00138 0.00882 0.00371
Sn7 -0.00897 0.00608 0.01786
Sn8 0.00505 -0.02062 0.01806

Sn2 moved by -0.00138 -0.00004 -0.01494; energy -92550.536468
O1 -0.00397 0.00191 0.00698
O2 0.00006 0.00310 0.00711
O3 0.02595 0.00298 -0.07710
O4 0.00601 -0.01187 -0.00712
F1 0.00026 0.00415 0.00411
F2 0.00000 0.00192 0.00395
F3 -0.00025 0.00122 0.00312
F4 0.00070 -0.00024 0.00794
F5 0.00125 0.00059 -0.00249
F6 0.00055 -0.00469 -0.00249
F7 0.00050 0.00045 0.00489
F8 0.00012 0.00060 0.00525
F9 0.00017 -0.00226 0.00558
F10 -0.00005 0.00146 0.00555
F11 0.00041 0.00014 -0.00211
F12 0.01174 -0.01513 -0.02216
F13 -0.00015 -0.00059 0.00394
F14 -0.00197 -0.00246 0.00628
F15 -0.00036 -0.00297 -0.00533
F16 0.00025 -0.00218 -0.00363
F17 -0.00054 -0.00019 0.00441
F18 -0.00072 0.00267 -0.00135
F19 0.00115 -0.00488 0.00133
F20 -0.00002 -0.00150 0.00085
F21 0.00035 0.01665 -0.01654
F22 -0.00032 0.00076 -0.00326
F23 0.00057 0.00110 0.00296
F24 0.00006 0.00008 0.00309
F25 -0.00258 0.00093 -0.00513
F26 -0.03186 -0.03436 -0.03763
F27 0.00042 -0.00001 0.00328
F28 0.00073 -0.00046 0.00358
Mg1 -0.00066 0.00190 0.00149
Mg2 0.00412 0.01362 -0.00301
Mg3 0.00319 -0.00253 -0.01603
Mg4 -0.00168 -0.00509 -0.00649
Mg5 0.00107 -0.00439 -0.00293
Mg6 -0.00685 0.00607 -0.01149
Mg7 -0.00052 -0.00062 -0.00846
Mg8 -0.00072 -0.00013 -0.01089
Mg9 -0.00120 0.00219 0.00792
Mg10 -0.00352 -0.00067 0.01393
Sn1 0.00431 0.00024 0.03674
Sn2 -0.01263 0.02747 0.16238
Sn3 0.00117 0.00011 -0.00880
Sn4 0.00068 0.00068 -0.00990
Sn5 0.00053 0.00248 -0.00234
Sn6 0.00230 -0.01051 -0.00525
Sn7 0.00487 -0.00634 -0.01622
Sn8 -0.00295 0.01862 -0.01850

Sn3 moved by 0.01500 0.00000 0.00003; energy -92550.536486
O1 -0.00605 -0.00628 -0.00436
O2 0.01943 -0.00193 -0.02834
O3 0.00113 0.00048 0.00075
O4 0.00157 0.00199 -0.00006
F1 0.00022 0.00081 -0.00014
F2 -0.00050 0.00075 -0.00036
F3 -0.00527 0.00103 0.00075
F4 0.00058 -0.00009 -0.00038
F5 0.00050 -0.00098 0.00045
F6 0.00027 0.00025 0.00004
F7 0.00241 0.00391 0.00137
F8 -0.00060 -0.00159 -0.00140
F9 -0.00214 0.00262 -0.00213
F10 0.00066 0.00078 0.00105
F11 -0.00127 -0.00072 0.00062
F12 0.00069 0.00056 0.00082
F13 0.00007 0.00010 0.00032
F14 -0.00058 0.00056 -0.00061
F15 0.00038 -0.00024 0.00064
F16 0.00026 -0.00071 0.00063
F17 0.00058 0.00033 -0.00068
F18 -0.00046 0.00017 -0.00019
F19 0.00016 -0.00053 0.00010
F20 -0.00053 -0.00086 0.00012
F21 0.00038 0.00079 -0.00077
F22 0.00097 -0.00117 0.00186
F23 0.00197 0.00083 0.00288
F24 0.05490 -0.04919 0.02559
F25 0.00046 0.00021 0.00008
F26 -0.00040 -0.00001 -0.00038
F27 0.03215 0.04592 -0.01092
F28 0.00001 -0.00108 0.00049
Mg1 0.00001 0.00138 -0.00186
Mg2 -0.00021 0.00049 0.00013
Mg3 -0.00018 -0.00064 0.00113
Mg4 -0.00043 -0.00271 -0.00183
Mg5 0.00030 0.00045 0.00116
Mg6 0.00039 -0.00006 0.00019
Mg7 0.02468 -0.00811 -0.00245
Mg8 -0.00274 -0.00009 0.00062
Mg9 -0.00013 0.00151 -0.00050
Mg10 -0.00066 -0.00022 -0.00087
Sn1 -0.00201 -0.00084 0.00137
Sn2 0.00002 0.00010 -0.00032
Sn3 -0.15892 0.01389 0.02524
Sn4 0.03068 0.00332 -0.00591
Sn5 0.02200 0.00303 -0.00372
Sn6 -0.01074 -0.00354 -0.00108
Sn7 -0.00191 -0.00175 0.00095
Sn8 -0.00209 -0.00288 -0.00011

Sn3 moved by -0.01500 0.00000 -0.00003; energy -92550.536485
O1 0.00435 0.00591 0.00624
O2 -0.02211 0.00195 0.03178
O3 0.00083 -0.00033 -0.00028
O4 -0.00016 -0.00079 0.00065
F1 -0.00032 -0.00058 -0.00011
F2 -0.00008 -0.00031 -0.00062
F3 0.00541 -0.00036 -0.00131
F4 -0.00056 -0.00050 0.00021
F5 0.00027 -0.00069 -0.00128
F6 0.00039 0.00040 -0.00017
F7 -0.00197 -0.00347 -0.00103
F8 0.00106 0.00090 0.00130
F9 0.00262 -0.00245 0.00165
F10 -0.00061 0.00065 -0.00039
F11 0.00089 0.00023 0.00017
F12 0.00047 0.00001 -0.00030
F13 -0.00106 -0.00254 0.00030
F14 0.00057 -0.00005 0.00108
F15 0.00034 -0.00002 -0.00002
F16 0.00028 -0.00033 -0.00032
F17 0.00038 0.00045 -0.00077
F18 0.00002 -0.00001 -0.00124
F19 -0.00030 0.00065 -0.00063
F20 0.00055 0.00006 -0.00013
F21 0.00029 0.00053 -0.00089
F22 -0.00086 -0.00031 -0.00078
F23 -0.00111 -0.00194 -0.00279
F24 -0.05035 0.04665 -0.02233
F25 0.00031 0.00023 0.00005
F26 -0.00019 -0.00041 -0.00104
F27 -0.03353 -0.04864 0.01263
F28 0.00069 0.00028 0.00033
Mg1 -0.00070 -0.00005 0.00231
Mg2 0.00025 -0.00052 0.00007
Mg3 -0.00011 0.00033 -0.00057
Mg4 0.00014 0.00256 0.00329
Mg5 0.00048 0.00006 -0.00071
Mg6 0.00001 -0.00045 0.00030
Mg7 -0.02546 0.00710 0.00192
Mg8 0.00144 0.00100 -0.00184
Mg9 -0.00029 0.00060 0.00149
Mg10 -0.00048 -0.00048 0.00018
Sn1 -0.00146 -0.00043 0.00162
Sn2 -0.00023 0.00121 0.00084
Sn3 0.15688 -0.00731 -0.03244
Sn4 -0.02983 -0.00219 0.00253
Sn5 -0.02055 -0.00049 0.00118
Sn6 0.01147 0.00175 -0.00064
Sn7 -0.00223 0.00154 0.00071
Sn8 0.00415 0.00064 -0.00021

Sn3 moved by 0.00005 0.01500 -0.00001; energy -92550.536183
O1 -0.00407 0.00436 -0.01134
O2 -0.00118 0.02085 0.01278
O3 0.00333 -0.00559 0.00226
O4 -0.00261 -0.00313 0.00109
F1 0.00004 -0.00163 -0.00226
F2 -0.00012 -0.00342 -0.00186
F3 -0.00078 0.00011 -0.00927
F4 0.00049 -0.00500 0.00095
F5 0.00043 0.00042 -0.00197
F6 0.00044 -0.00004 0.00063
F7 0.00076 -0.00928 -0.00223
F8 0.00080 -0.00880 -0.00198
F9 -0.00030 -0.00785 0.00781
F10 0.00021 -0.00312 0.00306
F11 0.00190 0.00281 -0.00105
F12 0.00088 -0.00130 -0.00058
F13 -0.00153 -0.00632 -0.00008
F14 -0.00036 -0.00335 0.00486
F15 0.00033 0.00024 -0.00002
F16 0.00033 0.00041 -0.00046
F17 0.00023 -0.00114 -0.00009
F18 -0.00038 0.00122 -0.00340
F19 -0.00005 0.00091 0.00159
F20 0.00017 0.00270 0.00063
F21 0.00009 0.00072 -0.00109
F22 -0.00096 0.00236 -0.00334
F23 0.00022 0.00916 0.00375
F24 -0.05167 0.05891 -0.02004
F25 0.00004 0.00109 0.00130
F26 -0.00038 -0.00175 -0.00200
F27 0.04862 0.09419 -0.01753
F28 0.00450 -0.01047 -0.00126
Mg1 -0.00086 -0.00462 0.00144
Mg2 -0.00007 -0.00036 -0.00255
Mg3 -0.00023 0.00771 0.00171
Mg4 -0.00050 0.00429 0.01124
Mg5 0.00052 -0.00393 0.00728
Mg6 -0.00023 0.00378 -0.00197
Mg7 0.00431 0.02388 0.00255
Mg8 -0.00087 0.01885 -0.00390
Mg9 -0.00054 -0.00148 0.00239
Mg10 -0.00066 0.00017 0.00082
Sn1 -0.00143 -0.00183 0.00145
Sn2 0.00051 0.00351 0.00018
Sn3 0.01139 -0.19701 0.01731
Sn4 -0.00431 0.01387 0.00064
Sn5 -0.00705 -0.02246 -0.00335
Sn6 0.00181 0.01065 0.01932
Sn7 -0.00311 0.00939 -0.00033
Sn8 0.00188 0.00736 -0.01310

Sn3 moved by -0.00005 -0.01500 0.00001; energy -92550.536140
O1 0.00238 -0.00451 0.01327
O2 -0.00170 -0.02120 -0.01006
O3 -0.00138 0.00578 -0.00182
O4 0.00404 0.00433 -0.00053
F1 -0.00013 0.00183 0.00203
F2 -0.00047 0.00385 0.00090
F3 0.00095 0.00045 0.00867
F4 -0.00047 0.00442 -0.00109
F5 0.00034 -0.00210 0.00112
F6 0.00022 0.00070 -0.00077
F7 -0.00041 0.00974 0.00261
F8 -0.00033 0.00813 0.00191
F9 0.00080 0.00801 -0.00830
F10 -0.00016 0.00455 -0.00244
F11 -0.00225 -0.00326 0.00188
F12 0.00027 0.00188 0.00110
F13 0.00071 0.00403 0.00080
F14 0.00034 0.00391 -0.00441
F15 0.00039 -0.00050 0.00064
F16 0.00020 -0.00145 0.00076
F17 0.00073 0.00192 -0.00135
F18 -0.00006 -0.00108 0.00196
F19 -0.00009 -0.00077 -0.00212
F20 -0.00016 -0.00349 -0.00068
F21 0.00058 0.00059 -0.00058
F22 0.00106 -0.00382 0.00442
F23 0.00059 -0.01032 -0.00389
F24 0.05518 -0.05904 0.02276
F25 0.00073 -0.00066 -0.00119
F26 -0.00021 0.00134 0.00058
F27 -0.05366 -0.10033 0.02012
F28 -0.00384 0.00973 0.00210
Mg1 0.00020 0.00596 -0.00097
Mg2 0.00008 0.00030 0.00277
Mg3 -0.00008 -0.00803 -0.00119
Mg4 0.00028 -0.00439 -0.00986
Mg5 0.00021 0.00448 -0.00680
Mg6 0.00065 -0.00430 0.00245
Mg7 -0.00524 -0.02466 -0.00310
Mg8 -0.00042 -0.01797 0.00269
Mg9 0.00012 0.00359 -0.00139
Mg10 -0.00049 -0.00088 -0.00152
Sn1 -0.00205 0.00059 0.00157
Sn2 -0.00073 -0.00222 0.00035
Sn3 -0.00838 0.20523 -0.02378
Sn4 0.00502 -0.01367 -0.00407
Sn5 0.00840 0.02503 0.00038
Sn6 -0.00095 -0.01243 -0.02080
Sn7 -0.00103 -0.00963 0.00200
Sn8 0.00018 -0.00963 0.01286

Sn3 moved by 0.00138 0.00004 0.01494; energy -92550.536236
O1 -0.00637 -0.01158 0.02028
O2 -0.03453 0.01592 0.12040
O3 0.00008 0.00312 -0.00519
O4 0.00323 0.00207 -0.00328
F1 -0.00121 -0.00436 -0.00222
F2 -0.00026 -0.00081 -0.00181
F3 -0.00049 -0.00399 0.00160
F4 -0.00033 0.00124 0.00007
F5 0.00006 -0.00054 -0.00896
F6 0.00058 0.00102 -0.00400
F7 0.00099 -0.00224 0.00518
F8 0.00026 -0.00048 0.00302
F9 -0.00049 -0.00020 0.00403
F10 0.00044 0.00384 0.00603
F11 0.00035 -0.00272 -0.00525
F12 0.00022 0.00018 -0.00249
F13 0.00469 0.00380 0.01024
F14 -0.00004 0.00165 -0.00111
F15 0.00007 -0.00001 -0.00435
F16 0.00036 -0.00019 -0.00520
F17 0.00029 0.00185 -0.00440
F18 0.00148 -0.00152 -0.00633
F19 -0.00028 0.00356 -0.00445
F20 -0.00038 0.00140 -0.00427
F21 -0.00032 0.00341 -0.00436
F22 -0.00022 -0.00086 -0.00400
F23 0.00110 -0.00135 -0.00718
F24 0.03540 -0.03085 0.03299
F25 -0.00029 -0.00041 -0.00314
F26 -0.00035 -0.00080 -0.00318
F27 -0.01005 -0.01383 0.02040
F28 -0.00214 0.00402 0.00593
Mg1 -0.00362 -0.00213 0.01617
Mg2 0.00125 -0.00398 0.00766
Mg3 0.00016 0.00059 0.00133
Mg4 -0.00418 0.01228 0.00488
Mg5 0.00693 0.00538 0.01222
Mg6 -0.00031 -0.00342 0.00468
Mg7 0.00198 -0.00117 -0.01331
Mg8 -0.00002 -0.00114 -0.00823
Mg9 -0.00041 0.00124 0.01047
Mg10 -0.00048 -0.00048 0.00748
Sn1 -0.00073 -0.00263 0.00778
Sn2 -0.00077 0.00007 0.00720
Sn3 0.01669 0.01950 -0.19302
Sn4 -0.00150 -0.00134 -0.04201
Sn5 -0.01352 -0.00306 0.01533
Sn6 0.00875 0.02056 0.01526
Sn7 -0.00215 0.00127 -0.00136
Sn8 0.00001 -0.01182 0.00251

Sn3 moved by -0.00138 -0.00004 -0.01494; energy -92550.536329
O1 0.00473 0.01124 -0.01796
O2 0.02801 -0.01348 -0.10966
O3 0.00184 -0.00292 0.00567
O4 -0.00181 -0.00084 0.00388
F1 0.00115 0.00469 0.00197
F2 -0.00033 0.00127 0.00081
F3 0.00066 0.00466 -0.00237
F4 0.00035 -0.00184 -0.00030
F5 0.00073 -0.00114 0.00824
F6 0.00008 -0.00039 0.00386
F7 -0.00059 0.00265 -0.00494
F8 0.00020 -0.00022 -0.00316
F9 0.00097 0.00030 -0.00439
F10 -0.00038 -0.00235 -0.00528
F11 -0.00071 0.00227 0.00611
F12 0.00094 0.00038 0.00302
F13 -0.00559 -0.00612 -0.00950
F14 0.00003 -0.00110 0.00148
F15 0.00065 -0.00027 0.00499
F16 0.00016 -0.00086 0.00554
F17 0.00067 -0.00109 0.00293
F18 -0.00198 0.00172 0.00493
F19 0.00014 -0.00354 0.00393
F20 0.00041 -0.00225 0.00426
F21 0.00099 -0.00211 0.00271
F22 0.00031 -0.00063 0.00508
F23 -0.00033 0.00022 0.00728
F24 -0.03427 0.03165 -0.03168
F25 0.00107 0.00086 0.00328
F26 -0.00022 0.00039 0.00178
F27 0.01022 0.01457 -0.01957
F28 0.00281 -0.00473 -0.00507
Mg1 0.00306 0.00356 -0.01594
Mg2 -0.00126 0.00403 -0.00744
Mg3 -0.00047 -0.00094 -0.00068
Mg4 0.00406 -0.01270 -0.00333
Mg5 -0.00639 -0.00500 -0.01185
Mg6 0.00074 0.00296 -0.00413
Mg7 -0.00287 0.00061 0.01288
Mg8 -0.00127 0.00201 0.00703
Mg9 -0.00002 0.00087 -0.00954
Mg10 -0.00066 -0.00021 -0.00821
Sn1 -0.00276 0.00137 -0.00482
Sn2 0.00056 0.00124 -0.00670
Sn3 -0.01276 -0.02177 0.18119
Sn4 0.00221 0.00134 0.03843
Sn5 0.01470 0.00558 -0.01805
Sn6 -0.00785 -0.02194 -0.01674
Sn7 -0.00199 -0.00149 0.00292
Sn8 0.00205 0.00949 -0.00290

Sn4 moved by 0.01500 0.00000 0.00003; energy -92550.536463
O1 0.02065 0.00113 -0.02940
O2 -0.00649 0.00647 -0.00436
O3 0.00150 -0.00124 -0.00010
O4 0.00090 0.00016 0.00059
F1 -0.00024 -0.00035 0.00005
F2 -0.00002 -0.00042 -0.00053
F3 0.00067 0.00012 -0.00052
F4 -0.00555 -0.00097 0.00098
F5 0.00029 -0.00073 -0.00025
F6 0.00046 0.00042 0.00074
F7 -0.00063 0.00155 -0.00117
F8 0.00237 -0.00399 0.00132
F9 0.00097 0.00024 0.00049
F10 -0.00250 -0.00172 -0.00145
F11 0.00083 0.00006 0.00169
F12 0.00054 0.00026 0.00009
F13 0.05553 0.05052 0.02603
F14 0.00148 -0.00103 0.00294
F15 0.00036 0.00007 0.00074
F16 0.00028 -0.00037 0.00046
F17 0.00026 0.00023 -0.00014
F18 -0.00012 0.00013 -0.00060
F19 -0.00059 0.00047 -0.00011
F20 0.00024 0.00014 0.00034
F21 0.00046 0.00003 -0.00049
F22 -0.00114 -0.00026 0.00073
F23 -0.00020 -0.00079 -0.00060
F24 0.00096 -0.00060 0.00088
F25 0.00047 0.00008 0.00023
F26 -0.00027 -0.00011 -0.00051
F27 -0.00019 0.00132 0.00053
F28 0.03433 -0.04968 -0.01178
Mg1 -0.00052 0.00018 0.00015
Mg2 0.00031 -0.00066 -0.00187
Mg3 -0.00055 0.00241 -0.00243
Mg4 -0.00013 0.00028 0.00149
Mg5 0.00050 0.00004 0.00006
Mg6 0.00020 -0.00041 0.00129
Mg7 -0.00270 0.00003 0.00084
Mg8 0.02502 0.00744 -0.00285
Mg9 -0.00024 0.00081 0.00005
Mg10 -0.00045 -0.00080 -0.00124
Sn1 -0.00166 0.00054 0.00084
Sn2 -0.00025 0.00093 -0.00001
Sn3 0.03091 -0.00505 -0.00658
Sn4 -0.16184 -0.01030 0.02542
Sn5 -0.01173 0.00405 -0.00061
Sn6 0.02105 -0.00242 -0.00279
Sn7 -0.00453 0.00158 0.00119
Sn8 0.00101 0.00021 0.00022

Sn4 moved by -0.01500 0.00000 -0.00003; energy -92550.536468
O1 -0.02224 -0.00170 0.03241
O2 0.00372 -0.00665 0.00670
O3 0.00043 0.00142 0.00056
O4 0.00053 0.00106 -0.00001
F1 0.00016 0.00060 -0.00029
F2 -0.00058 0.00088 -0.00046
F3 -0.00050 0.00051 -0.00009
F4 0.00555 0.00034 -0.00110
F5 0.00048 -0.00094 -0.00055
F6 0.00019 0.00022 -0.00089
F7 0.00103 -0.00110 0.00149
F8 -0.00188 0.00332 -0.00139
F9 -0.00046 -0.00004 -0.00097
F10 0.00253 0.00319 0.00213
F11 -0.00116 -0.00054 -0.00091
F12 0.00062 0.00031 0.00043
F13 -0.05221 -0.04880 -0.02360
F14 -0.00143 0.00156 -0.00254
F15 0.00036 -0.00033 -0.00013
F16 0.00025 -0.00068 -0.00015
F17 0.00072 0.00055 -0.00132
F18 -0.00034 0.00003 -0.00083
F19 0.00044 -0.00037 -0.00040
F20 -0.00022 -0.00097 -0.00036
F21 0.00021 0.00128 -0.00118
F22 0.00121 -0.00122 0.00035
F23 0.00100 -0.00029 0.00077
F24 -0.00071 0.00214 0.00059
F25 0.00030 0.00035 -0.00010
F26 -0.00030 -0.00031 -0.00091
F27 0.00015 -0.00102 0.00058
F28 -0.03503 0.05207 0.01321
Mg1 -0.00011 0.00119 0.00026
Mg2 -0.00033 0.00066 0.00212
Mg3 0.00019 -0.00278 0.00299
Mg4 -0.00008 -0.00050 -0.00003
Mg5 0.00019 0.00044 0.00037
Mg6 0.00028 -0.00011 -0.00078
Mg7 0.00176 -0.00087 -0.00142
Mg8 -0.02615 -0.00638 0.00167
Mg9 -0.00019 0.00130 0.00094
Mg10 -0.00070 0.00010 0.00054
Sn1 -0.00182 -0.00181 0.00216
Sn2 0.00004 0.00038 0.00054
Sn3 -0.02959 0.00448 0.00287
Sn4 0.15938 0.00404 -0.03233
Sn5 0.01278 -0.00138 -0.00224
Sn6 -0.01993 0.00075 0.00136
Sn7 0.00039 -0.00185 0.00042
Sn8 0.00105 -0.00251 -0.00048

Sn4 moved by 0.00005 0.01500 -0.00001; energy -92550.536076
O1 -0.00061 0.01980 -0.00961
O2 0.00236 0.00326 0.01360
O3 0.00366 -0.00460 -0.00055
O4 -0.00088 -0.00513 -0.00113
F1 -0.00022 -0.00338 0.00143
F2 -0.00037 -0.00148 0.00180
F3 -0.00038 -0.00436 -0.00104
F4 0.00092 -0.00023 0.00922
F5 0.00023 -0.00111 -0.00096
F6 0.00035 0.00148 0.00149
F7 -0.00039 -0.00825 0.00223
F8 -0.00038 -0.00986 0.00252
F9 0.00014 -0.00389 -0.00360
F10 0.00039 -0.00745 -0.00807
F11 0.00079 0.00230 0.00430
F12 0.00081 0.00102 -0.00029
F13 0.05619 0.06133 0.02361
F14 0.00020 0.01021 -0.00414
F15 0.00031 0.00082 0.00093
F16 0.00027 -0.00014 0.00045
F17 0.00066 0.00139 0.00221
F18 0.00006 -0.00133 -0.00081
F19 -0.00021 0.00306 -0.00088
F20 -0.00002 0.00041 -0.00175
F21 0.00074 -0.00145 0.00017
F22 -0.00207 0.00203 0.00214
F23 0.00072 -0.00417 -0.00416
F24 0.00145 -0.00422 0.00126
F25 0.00021 -0.00082 0.00001
F26 -0.00130 0.00072 -0.00138
F27 -0.00412 -0.00976 0.00237
F28 -0.05627 0.10501 0.02101
Mg1 -0.00023 0.00026 0.00254
Mg2 0.00053 -0.00522 -0.00112
Mg3 0.00031 0.00411 -0.01091
Mg4 -0.00002 0.00765 -0.00118
Mg5 0.00073 0.00420 0.00199
Mg6 0.00008 -0.00460 -0.00703
Mg7 -0.00027 0.01791 0.00283
Mg8 -0.00540 0.02507 -0.00356
Mg9 -0.00019 0.00123 -0.00063
Mg10 -0.00029 -0.00301 -0.00203
Sn1 -0.00248 0.00389 0.00151
Sn2 0.00003 0.00082 -0.00025
Sn3 0.00344 0.01393 -0.00350
Sn4 -0.00638 -0.21399 -0.02335
Sn5 -0.00070 0.01470 -0.02243
Sn6 0.00786 -0.02375 0.00011
Sn7 -0.00188 0.00740 0.01324
Sn8 0.00160 0.00823 0.00140

Sn4 moved by -0.00005 -0.01500 0.00001; energy -92550.536112
O1 -0.00118 -0.02001 0.01184
O2 -0.00513 -0.00368 -0.01121
O3 -0.00169 0.00477 0.00099
O4 0.00229 0.00631 0.00170
F1 0.00013 0.00363 -0.00166
F2 -0.00022 0.00196 -0.00276
F3 0.00054 0.00498 0.00046
F4 -0.00089 -0.00028 -0.00938
F5 0.00054 -0.00058 0.00015
F6 0.00030 -0.00084 -0.00166
F7 0.00081 0.00869 -0.00188
F8 0.00079 0.00916 -0.00255
F9 0.00037 0.00409 0.00306
F10 -0.00035 0.00893 0.00873
F11 -0.00113 -0.00279 -0.00351
F12 0.00035 -0.00044 0.00080
F13 -0.05372 -0.06193 -0.02164
F14 -0.00020 -0.00962 0.00429
F15 0.00041 -0.00109 -0.00032
F16 0.00025 -0.00091 -0.00015
F17 0.00031 -0.00060 -0.00368
F18 -0.00051 0.00148 -0.00061
F19 0.00007 -0.00298 0.00033
F20 0.00004 -0.00125 0.00173
F21 -0.00007 0.00276 -0.00184
F22 0.00216 -0.00354 -0.00102
F23 0.00007 0.00305 0.00431
F24 -0.00105 0.00562 0.00029
F25 0.00056 0.00125 0.00011
F26 0.00071 -0.00112 -0.00005
F27 0.00405 0.01000 -0.00125
F28 0.05175 -0.09916 -0.01872
Mg1 -0.00042 0.00114 -0.00212
Mg2 -0.00052 0.00523 0.00140
Mg3 -0.00060 -0.00454 0.01140
Mg4 -0.00021 -0.00785 0.00260
Mg5 -0.00002 -0.00369 -0.00158
Mg6 0.00036 0.00403 0.00758
Mg7 -0.00066 -0.01874 -0.00340
Mg8 0.00411 -0.02423 0.00236
Mg9 -0.00024 0.00090 0.00162
Mg10 -0.00085 0.00230 0.00135
Sn1 -0.00100 -0.00514 0.00150
Sn2 -0.00024 0.00047 0.00079
Sn3 -0.00229 -0.01356 -0.00022
Sn4 0.00897 0.20599 0.01708
Sn5 0.00188 -0.01203 0.01988
Sn6 -0.00684 0.02205 -0.00196
Sn7 -0.00225 -0.00765 -0.01155
Sn8 0.00046 -0.01050 -0.00165

Sn4 moved by 0.00138 0.00004 0.01494; energy -92550.536217
O1 -0.03577 -0.01393 0.12012
O2 -0.00702 0.01285 0.02179
O3 0.00420 -0.00212 -0.00529
O4 -0.00081 -0.00260 -0.00313
F1 0.00000 0.00110 -0.00162
F2 -0.00151 0.00481 -0.00244
F3 -0.00021 -0.00111 -0.00013
F4 -0.00058 0.00409 0.00187
F5 0.00093 -0.00153 -0.00464
F6 -0.00039 0.00007 -0.00839
F7 0.00023 0.00038 0.00324
F8 0.00105 0.00208 0.00498
F9 0.00050 -0.00282 0.00544
F10 -0.00054 0.00114 0.00445
F11 -0.00045 -0.00011 -0.00425
F12 0.00040 0.00026 -0.00314
F13 0.03512 0.03132 0.03348
F14 0.00067 0.00063 -0.00691
F15 0.00048 -0.00107 -0.00498
F16 -0.00006 -0.00117 -0.00467
F17 0.00242 0.00288 -0.00712
F18 -0.00056 -0.00068 -0.00389
F19 -0.00046 -0.00182 -0.00452
F20 -0.00019 -0.00399 -0.00416
F21 -0.00030 0.00347 -0.00422
F22 0.00053 0.00199 -0.00527
F23 0.00033 -0.00192 -0.00136
F24 0.00517 -0.00445 0.01069
F25 -0.00041 -0.00004 -0.00200
F26 -0.00084 -0.00115 -0.00479
F27 -0.00241 -0.00431 0.00631
F28 -0.01008 0.01402 0.02016
Mg1 0.00098 0.00458 0.00801
Mg2 -0.00346 0.00303 0.01601
Mg3 -0.00450 -0.01286 0.00461
Mg4 0.00030 -0.00095 0.00177
Mg5 -0.00027 0.00320 0.00459
Mg6 0.00724 -0.00553 0.01249
Mg7 0.00015 0.00123 -0.00775
Mg8 0.00202 0.00122 -0.01384
Mg9 -0.00051 0.00180 0.00866
Mg10 -0.00051 0.00008 0.00972
Sn1 -0.00123 -0.00296 0.00731
Sn2 -0.00034 0.00006 0.00842
Sn3 -0.00078 0.00222 -0.04220
Sn4 0.01621 -0.02006 -0.19552
Sn5 0.00959 -0.02273 0.01462
Sn6 -0.01297 0.00344 0.01672
Sn7 -0.00314 0.01050 0.00339
Sn8 0.00174 -0.00254 -0.00265

Sn4 moved by -0.00138 -0.00004 -0.01494; energy -92550.536307
O1 0.03031 0.01100 -0.10985
O2 0.00431 -0.01308 -0.01897
O3 -0.00224 0.00227 0.00579
O4 0.00220 0.00377 0.00373
F1 -0.00009 -0.00088 0.00135
F2 0.00096 -0.00446 0.00144
F3 0.00038 0.00175 -0.00054
F4 0.00060 -0.00471 -0.00220
F5 -0.00016 -0.00013 0.00382
F6 0.00107 0.00057 0.00834
F7 0.00017 0.00009 -0.00297
F8 -0.00060 -0.00273 -0.00516
F9 0.00001 0.00298 -0.00584
F10 0.00058 0.00041 -0.00367
F11 0.00010 -0.00035 0.00504
F12 0.00077 0.00030 0.00368
F13 -0.03520 -0.03300 -0.03303
F14 -0.00070 -0.00005 0.00730
F15 0.00022 0.00082 0.00563
F16 0.00059 0.00014 0.00500
F17 -0.00151 -0.00215 0.00569
F18 0.00011 0.00085 0.00245
F19 0.00033 0.00196 0.00400
F20 0.00021 0.00326 0.00415
F21 0.00097 -0.00217 0.00257
F22 -0.00045 -0.00350 0.00642
F23 0.00046 0.00081 0.00143
F24 -0.00486 0.00588 -0.00910
F25 0.00118 0.00048 0.00215
F26 0.00026 0.00073 0.00339
F27 0.00235 0.00453 -0.00515
F28 0.01102 -0.01530 -0.01962
Mg1 -0.00166 -0.00329 -0.00759
Mg2 0.00357 -0.00313 -0.01598
Mg3 0.00430 0.01275 -0.00396
Mg4 -0.00053 0.00078 -0.00023
Mg5 0.00100 -0.00276 -0.00410
Mg6 -0.00701 0.00513 -0.01206
Mg7 -0.00108 -0.00205 0.00719
Mg8 -0.00326 -0.00061 0.01278
Mg9 0.00009 0.00029 -0.00771
Mg10 -0.00064 -0.00078 -0.01047
Sn1 -0.00225 0.00170 -0.00434
Sn2 0.00013 0.00127 -0.00794
Sn3 0.00189 -0.00166 0.03836
Sn4 -0.01270 0.02285 0.18392
Sn5 -0.00837 0.02495 -0.01720
Sn6 0.01383 -0.00510 -0.01833
Sn7 -0.00100 -0.01068 -0.00186
Sn8 0.00032 0.00024 0.00227

Sn5 moved by 0.01500 0.00000 0.00003; energy -92550.536614
O1 0.02686 -0.03098 0.01282
O2 0.05415 0.02828 -0.02465
O3 -0.00026 -0.00066 -0.00017
O4 0.00197 -0.00232 0.00042
F1 0.00003 0.00044 0.00005
F2 -0.00031 0.00037 -0.00041
F3 0.00054 0.00050 -0.00030
F4 -0.00007 -0.00034 -0.00014
F5 0.00028 -0.00085 0.00036
F6 0.00030 0.00023 -0.00030
F7 -0.00016 0.00027 -0.00026
F8 0.00041 0.00006 0.00008
F9 0.00073 -0.00058 -0.00040
F10 -0.00021 0.00084 0.00029
F11 0.01204 0.01196 0.01016
F12 0.00110 -0.00008 -0.00038
F13 0.00118 -0.00280 0.00141
F14 -0.00009 0.00059 -0.00053
F15 -0.00083 0.00019 0.00032
F16 0.00156 0.00020 0.00057
F17 0.00054 0.00029 -0.00066
F18 -0.00031 0.00019 -0.00015
F19 -0.00005 -0.00024 0.00014
F20 0.00003 -0.00056 0.00013
F21 0.00050 -0.00086 -0.00005
F22 -0.01024 0.00279 0.00187
F23 0.00031 0.00044 0.00210
F24 -0.00499 0.00164 -0.00272
F25 0.00083 0.00068 0.00025
F26 -0.00103 -0.00183 -0.00100
F27 0.00103 0.00257 0.00237
F28 -0.00012 0.00080 -0.00175
Mg1 -0.00006 0.00070 -0.00103
Mg2 -0.00017 0.00026 0.00015
Mg3 -0.00031 -0.00053 0.00023
Mg4 0.00025 -0.00088 0.00041
Mg5 -0.00013 0.00001 -0.00069
Mg6 0.00041 0.00001 0.00027
Mg7 -0.00366 -0.00001 0.00104
Mg8 0.00018 0.00007 -0.00051
Mg9 0.00419 0.00241 -0.00518
Mg10 -0.00233 0.00165 0.00382
Sn1 -0.00430 0.00160 -0.00025
Sn2 0.00017 0.00196 0.00034
Sn3 0.02192 -0.00766 -0.01812
Sn4 -0.01194 -0.00114 0.00851
Sn5 -0.14199 -0.01035 0.00154
Sn6 0.04792 0.00196 0.00786
Sn7 -0.00185 0.00138 0.00088
Sn8 0.00593 -0.00263 0.00126

Sn5 moved by -0.01500 0.00000 -0.00003; energy -92550.536617
O1 -0.02929 0.03261 -0.01200
O2 -0.05182 -0.02579 0.02380
O3 0.00217 0.00086 0.00058
O4 -0.00049 0.00355 0.00012
F1 -0.00012 -0.00020 -0.00030
F2 -0.00028 0.00008 -0.00057
F3 -0.00037 0.00012 -0.00031
F4 0.00009 -0.00024 -0.00003
F5 0.00049 -0.00083 -0.00119
F6 0.00036 0.00042 0.00017
F7 0.00056 0.00017 0.00060
F8 0.00005 -0.00072 -0.00015
F9 -0.00024 0.00078 -0.00008
F10 0.00026 0.00067 0.00041
F11 -0.01246 -0.01215 -0.00911
F12 0.00004 0.00065 0.00089
F13 -0.00207 0.00040 -0.00070
F14 0.00007 -0.00004 0.00096
F15 0.00158 -0.00047 0.00030
F16 -0.00107 -0.00125 -0.00027
F17 0.00042 0.00048 -0.00080
F18 -0.00015 -0.00004 -0.00129
F19 -0.00010 0.00035 -0.00068
F20 -0.00001 -0.00025 -0.00015
F21 0.00018 0.00216 -0.00161
F22 0.01020 -0.00436 -0.00085
F23 0.00048 -0.00156 -0.00198
F24 0.00525 -0.00013 0.00426
F25 0.00001 -0.00023 -0.00013
F26 0.00048 0.00147 -0.00041
F27 -0.00105 -0.00229 -0.00122
F28 0.00078 -0.00153 0.00257
Mg1 -0.00059 0.00067 0.00146
Mg2 0.00019 -0.00028 0.00008
Mg3 0.00000 0.00019 0.00034
Mg4 -0.00047 0.00070 0.00104
Mg5 0.00084 0.00049 0.00113
Mg6 0.00000 -0.00053 0.00025
Mg7 0.00275 -0.00080 -0.00162
Mg8 -0.00145 0.00077 -0.00074
Mg9 -0.00463 -0.00036 0.00639
Mg10 0.00123 -0.00241 -0.00463
Sn1 0.00079 -0.00276 0.00321
Sn2 -0.00040 -0.00067 0.00021
Sn3 -0.02068 0.00794 0.01403
Sn4 0.01262 0.00145 -0.01188
Sn5 0.13901 0.00726 0.00035
Sn6 -0.04698 -0.00281 -0.00972
Sn7 -0.00229 -0.00163 0.00077
Sn8 -0.00391 0.00013 -0.00148

Sn5 moved by 0.00005 0.01500 -0.00001; energy -92550.535930
O1 -0.03736 0.08688 -0.03473
O2 0.03918 0.04471 -0.01494
O3 0.00391 -0.01286 0.00300
O4 -0.00404 -0.00894 0.00032
F1 0.00007 -0.00002 0.00037
F2 -0.00015 -0.00106 0.00007
F3 0.00021 0.00081 -0.00124
F4 0.00018 -0.00168 0.00085
F5 0.00033 0.00105 0.00133
F6 0.00061 -0.00073 -0.00019
F7 -0.00007 -0.00119 -0.00115
F8 0.00048 -0.00249 -0.00106
F9 0.00170 -0.00828 0.00078
F10 -0.00165 -0.00879 -0.00450
F11 0.01521 0.05583 0.03644
F12 0.00352 -0.00609 -0.00191
F13 -0.00237 -0.00496 0.00073
F14 -0.00015 -0.00150 0.00293
F15 -0.00102 0.00019 -0.00275
F16 0.00154 0.00318 -0.00234
F17 0.00032 -0.00107 0.00085
F18 -0.00019 0.00099 0.00118
F19 0.00001 0.00010 0.00032
F20 0.00007 0.00101 0.00063
F21 0.00144 -0.00645 0.00290
F22 -0.00593 0.01288 0.00087
F23 0.00029 0.00143 0.00228
F24 -0.01028 0.00957 -0.00860
F25 0.00258 0.00320 0.00306
F26 -0.00288 -0.00732 -0.00355
F27 0.00604 0.00746 -0.00624
F28 0.00195 -0.00573 0.00110
Mg1 -0.00039 -0.00242 -0.00121
Mg2 0.00034 0.00062 -0.00039
Mg3 -0.00005 0.00255 -0.00081
Mg4 0.00037 -0.00037 0.00037
Mg5 -0.00028 -0.00169 -0.00126
Mg6 -0.00041 0.00182 -0.00145
Mg7 -0.00035 0.00434 0.00859
Mg8 -0.00112 0.00755 0.00064
Mg9 0.00135 -0.01029 0.00183
Mg10 -0.00220 0.00831 0.01272
Sn1 -0.00445 0.01416 -0.01136
Sn2 0.00174 0.01076 -0.00113
Sn3 0.00239 -0.02359 -0.00630
Sn4 0.00308 0.01349 -0.02604
Sn5 -0.00811 -0.23432 0.04662
Sn6 -0.00268 0.01953 0.00282
Sn7 -0.00340 0.01971 0.00412
Sn8 0.00060 0.01975 -0.00458

Sn5 moved by -0.00005 -0.01500 0.00001; energy -92550.535928
O1 0.03218 -0.08235 0.03328
O2 -0.04072 -0.04482 0.01668
O3 -0.00195 0.01312 -0.00260
O4 0.00549 0.01011 0.00024
F1 -0.00016 0.00025 -0.00062
F2 -0.00044 0.00151 -0.00106
F3 -0.00004 -0.00021 0.00062
F4 -0.00017 0.00111 -0.00103
F5 0.00045 -0.00275 -0.00217
F6 0.00004 0.00139 0.00003
F7 0.00048 0.00161 0.00150
F8 -0.00003 0.00184 0.00100
F9 -0.00119 0.00851 -0.00123
F10 0.00170 0.01032 0.00522
F11 -0.01443 -0.05394 -0.03270
F12 -0.00237 0.00672 0.00244
F13 0.00147 0.00264 -0.00003
F14 0.00013 0.00208 -0.00253
F15 0.00173 -0.00044 0.00340
F16 -0.00101 -0.00425 0.00266
F17 0.00064 0.00186 -0.00234
F18 -0.00027 -0.00085 -0.00265
F19 -0.00015 0.00002 -0.00087
F20 -0.00006 -0.00183 -0.00067
F21 -0.00077 0.00782 -0.00460
F22 0.00578 -0.01422 0.00037
F23 0.00050 -0.00258 -0.00220
F24 0.01064 -0.00820 0.01020
F25 -0.00183 -0.00286 -0.00294
F26 0.00231 0.00697 0.00214
F27 -0.00615 -0.00731 0.00743
F28 -0.00130 0.00507 -0.00027
Mg1 -0.00027 0.00381 0.00168
Mg2 -0.00032 -0.00067 0.00064
Mg3 -0.00026 -0.00291 0.00140
Mg4 -0.00060 0.00021 0.00111
Mg5 0.00100 0.00222 0.00175
Mg6 0.00082 -0.00236 0.00200
Mg7 -0.00059 -0.00510 -0.00932
Mg8 -0.00015 -0.00676 -0.00191
Mg9 -0.00178 0.01252 -0.00095
Mg10 0.00109 -0.00909 -0.01341
Sn1 0.00103 -0.01543 0.01455
Sn2 -0.00197 -0.00954 0.00171
Sn3 -0.00128 0.02397 0.00270
Sn4 -0.00237 -0.01321 0.02237
Sn5 0.01070 0.22959 -0.04829
Sn6 0.00363 -0.02140 -0.00455
Sn7 -0.00073 -0.02010 -0.00248
Sn8 0.00150 -0.02208 0.00432

Sn5 moved by 0.00138 0.00004 0.01494; energy -92550.536424
O1 0.01682 -0.03887 0.04960
O2 -0.03102 -0.01190 0.04251
O3 0.00133 0.00374 0.00283
O4 0.00010 0.00445 0.00314
F1 -0.00013 -0.00004 -0.00208
F2 -0.00044 0.00006 -0.00229
F3 0.00007 -0.00039 -0.00406
F4 -0.00008 -0.00002 -0.00244
F5 0.00055 0.00067 -0.00462
F6 0.00059 -0.00115 -0.00416
F7 -0.00009 -0.00129 -0.00082
F8 0.00033 -0.00083 -0.00067
F9 0.00000 -0.00156 0.00576
F10 0.00051 0.00494 0.00568
F11 0.01008 0.03200 0.04488
F12 0.00341 -0.00423 0.00049
F13 0.00320 0.00332 0.00330
F14 0.00016 0.00129 -0.00458
F15 -0.00100 -0.00194 -0.00635
F16 0.00170 0.00113 -0.00715
F17 0.00061 0.00004 -0.00360
F18 -0.00010 0.00077 -0.00355
F19 -0.00017 -0.00027 -0.00365
F20 -0.00014 0.00003 -0.00344
F21 0.00073 -0.00045 -0.00125
F22 0.00553 -0.00921 0.01146
F23 0.00051 -0.00098 -0.00421
F24 -0.00267 -0.00240 0.00282
F25 0.00119 0.00567 -0.00021
F26 -0.00354 -0.00524 0.00112
F27 0.00100 -0.00413 0.00130
F28 -0.00287 0.00568 0.00253
Mg1 -0.00036 -0.00095 0.00858
Mg2 -0.00010 0.00123 0.00805
Mg3 -0.00044 -0.00043 0.00444
Mg4 0.00002 0.00072 0.00558
Mg5 0.00027 -0.00035 0.00664
Mg6 0.00054 0.00017 0.00592
Mg7 -0.00041 0.00949 0.00125
Mg8 -0.00004 -0.00172 -0.00246
Mg9 0.00073 -0.00402 0.01284
Mg10 -0.00214 0.01428 0.01714
Sn1 -0.00632 -0.01276 0.00918
Sn2 0.00020 0.00280 0.00122
Sn3 0.00008 -0.00242 0.01356
Sn4 0.00000 -0.02081 0.01500
Sn5 -0.01189 0.04391 -0.16470
Sn6 0.01330 -0.00091 -0.04526
Sn7 -0.00254 -0.00217 -0.00669
Sn8 0.00291 -0.00494 -0.00860

Sn5 moved by -0.00138 -0.00004 -0.01494; energy -92550.536472
O1 -0.01986 0.04102 -0.04836
O2 0.02951 0.01224 -0.04033
O3 0.00065 -0.00356 -0.00231
O4 0.00127 -0.00317 -0.00250
F1 0.00004 0.00028 0.00183
F2 -0.00014 0.00038 0.00131
F3 0.00009 0.00102 0.00345
F4 0.00010 -0.00056 0.00225
F5 0.00023 -0.00233 0.00377
F6 0.00007 0.00178 0.00401
F7 0.00049 0.00173 0.00115
F8 0.00013 0.00017 0.00058
F9 0.00049 0.00172 -0.00626
F10 -0.00046 -0.00347 -0.00502
F11 -0.00927 -0.02934 -0.04130
F12 -0.00223 0.00477 0.00005
F13 -0.00413 -0.00571 -0.00265
F14 -0.00018 -0.00074 0.00500
F15 0.00171 0.00165 0.00694
F16 -0.00115 -0.00217 0.00738
F17 0.00035 0.00073 0.00213
F18 -0.00035 -0.00061 0.00211
F19 0.00003 0.00037 0.00309
F20 0.00015 -0.00084 0.00339
F21 -0.00003 0.00173 -0.00040
F22 -0.00536 0.00763 -0.01022
F23 0.00028 -0.00015 0.00430
F24 0.00290 0.00383 -0.00155
F25 -0.00041 -0.00517 0.00037
F26 0.00295 0.00483 -0.00251
F27 -0.00106 0.00437 -0.00026
F28 0.00356 -0.00645 -0.00174
Mg1 -0.00030 0.00230 -0.00810
Mg2 0.00012 -0.00124 -0.00779
Mg3 0.00014 0.00009 -0.00386
Mg4 -0.00025 -0.00091 -0.00412
Mg5 0.00044 0.00084 -0.00617
Mg6 -0.00014 -0.00068 -0.00538
Mg7 -0.00050 -0.01039 -0.00183
Mg8 -0.00125 0.00256 0.00126
Mg9 -0.00117 0.00611 -0.01175
Mg10 0.00103 -0.01480 -0.01774
Sn1 0.00274 0.01117 -0.00596
Sn2 -0.00041 -0.00149 -0.00071
Sn3 0.00111 0.00282 -0.01730
Sn4 0.00070 0.02147 -0.01851
Sn5 0.01216 -0.04751 0.16031
Sn6 -0.01239 -0.00095 0.04339
Sn7 -0.00162 0.00189 0.00830
Sn8 -0.00083 0.00277 0.00823

Sn6 moved by 0.01500 0.00000 0.00003; energy -92550.536733
O1 0.04576 -0.02424 -0.02052
O2 0.01879 0.02084 0.00824
O3 0.00183 0.00151 0.00070
O4 -0.00015 0.00126 0.00045
F1 -0.00007 -0.00001 -0.00009
F2 -0.00022 -0.00007 -0.00037
F3 0.00000 0.00033 -0.00042
F4 0.00044 -0.00045 -0.00015
F5 0.00038 -0.00082 -0.00071
F6 0.00012 0.00035 0.00070
F7 0.00038 -0.00015 0.00025
F8 -0.00011 -0.00037 -0.00049
F9 -0.00007 0.00003 -0.00024
F10 0.00047 0.00164 0.00028
F11 -0.01164 -0.00512 0.00085
F12 0.00143 -0.00171 0.00024
F13 -0.00561 -0.00225 -0.00319
F14 -0.00006 -0.00061 0.00214
F15 0.00157 -0.00079 0.00106
F16 -0.00104 -0.00086 0.00022
F17 0.00037 0.00025 -0.00035
F18 -0.00017 0.00012 -0.00083
F19 -0.00005 0.00022 -0.00020
F20 0.00002 -0.00017 0.00033
F21 0.00035 0.00160 -0.00104
F22 0.01071 -0.01075 0.00654
F23 0.00035 -0.00092 -0.00072
F24 0.00156 0.00229 0.00182
F25 0.00123 0.00105 -0.00022
F26 0.00105 0.00294 -0.00056
F27 -0.00047 -0.00122 -0.00136
F28 0.00131 -0.00241 0.00240
Mg1 -0.00049 0.00053 0.00036
Mg2 0.00020 -0.00015 -0.00106
Mg3 0.00019 0.00056 0.00011
Mg4 -0.00027 0.00026 0.00078
Mg5 0.00056 0.00008 0.00039
Mg6 -0.00021 -0.00009 -0.00049
Mg7 0.00035 -0.00005 -0.00020
Mg8 -0.00371 0.00004 0.00076
Mg9 -0.00244 0.00020 0.00488
Mg10 0.00545 -0.00176 -0.00575
Sn1 -0.00216 -0.00219 0.00158
Sn2 -0.00389 -0.00062 -0.00123
Sn3 -0.01058 0.00159 0.00755
Sn4 0.02095 0.00744 -0.01724
Sn5 0.04808 -0.00244 0.00693
Sn6 -0.12599 0.01736 0.00646
Sn7 0.00415 0.00015 0.00213
Sn8 0.00131 -0.00240 -0.00076

Sn6 moved by -0.01500 0.00000 -0.00003; energy -92550.536738
O1 -0.04296 0.02152 0.01960
O2 -0.02225 -0.02264 -0.00677
O3 0.00018 -0.00138 -0.00028
O4 0.00154 -0.00010 0.00011
F1 -0.00002 0.00025 -0.00016
F2 -0.00037 0.00052 -0.00061
F3 0.00017 0.00028 -0.00020
F4 -0.00043 -0.00013 -0.00002
F5 0.00040 -0.00085 -0.00011
F6 0.00053 0.00029 -0.00085
F7 0.00003 0.00058 0.00009
F8 0.00057 -0.00030 0.00041
F9 0.00058 0.00010 -0.00021
F10 -0.00043 -0.00019 0.00039
F11 0.01120 0.00478 -0.00012
F12 -0.00020 0.00229 0.00032
F13 0.00464 -0.00015 0.00388
F14 0.00004 0.00117 -0.00172
F15 -0.00089 0.00053 -0.00044
F16 0.00160 -0.00017 0.00008
F17 0.00059 0.00053 -0.00111
F18 -0.00028 0.00004 -0.00061
F19 -0.00009 -0.00012 -0.00034
F20 0.00000 -0.00064 -0.00036
F21 0.00032 -0.00029 -0.00063
F22 -0.01060 0.00894 -0.00522
F23 0.00044 -0.00020 0.00084
F24 -0.00123 -0.00079 -0.00026
F25 -0.00048 -0.00064 0.00034
F26 -0.00170 -0.00337 -0.00084
F27 0.00040 0.00146 0.00247
F28 -0.00059 0.00164 -0.00154
Mg1 -0.00017 0.00083 0.00007
Mg2 -0.00018 0.00012 0.00129
Mg3 -0.00049 -0.00090 0.00046
Mg4 0.00004 -0.00044 0.00068
Mg5 0.00015 0.00042 0.00006
Mg6 0.00062 -0.00043 0.00101
Mg7 -0.00127 -0.00074 -0.00041
Mg8 0.00245 0.00081 -0.00197
Mg9 0.00205 0.00196 -0.00402
Mg10 -0.00661 0.00114 0.00527
Sn1 -0.00132 0.00093 0.00146
Sn2 0.00368 0.00188 0.00174
Sn3 0.01167 -0.00133 -0.01121
Sn4 -0.02010 -0.00714 0.01342
Sn5 -0.04681 0.00418 -0.00995
Sn6 0.12309 -0.01419 -0.00406
Sn7 -0.00830 -0.00017 -0.00044
Sn8 0.00076 0.00014 0.00047

Sn6 moved by 0.00005 0.01500 -0.00001; energy -92550.536182
O1 -0.03550 0.04073 0.01448
O2 0.02180 0.06626 0.02707
O3 0.00497 -0.01275 -0.00259
O4 -0.00239 -0.01347 -0.00366
F1 -0.00015 -0.00113 -0.00047
F2 -0.00041 0.00000 -0.00072
F3 -0.00006 -0.00099 -0.00079
F4 -0.00010 0.00020 0.00111
F5 0.00020 -0.00151 -0.00015
F6 -0.00003 0.00178 -0.00188
F7 -0.00004 -0.00184 0.00139
F8 0.00051 -0.00167 0.00143
F9 0.00198 -0.00903 0.00460
F10 -0.00147 -0.00814 -0.00102
F11 0.00410 0.01185 0.00033
F12 -0.00127 0.00120 -0.00603
F13 0.00970 0.00723 0.00971
F14 0.00006 0.00209 -0.00181
F15 -0.00074 0.00316 0.00229
F16 0.00165 0.00002 0.00271
F17 0.00072 0.00136 -0.00202
F18 -0.00004 -0.00077 -0.00103
F19 -0.00010 0.00135 -0.00081
F20 -0.00004 -0.00020 -0.00046
F21 0.00076 -0.00408 -0.00014
F22 -0.01228 0.04726 -0.02357
F23 0.00047 -0.00211 -0.00203
F24 0.00202 -0.00264 0.00061
F25 -0.00228 -0.00531 0.00042
F26 -0.00011 -0.00295 -0.00756
F27 -0.00152 -0.00475 0.00009
F28 -0.00573 0.00672 0.00728
Mg1 -0.00057 0.00078 0.00052
Mg2 0.00010 -0.00264 0.00126
Mg3 -0.00060 -0.00037 0.00008
Mg4 -0.00011 0.00250 0.00105
Mg5 0.00076 0.00196 0.00117
Mg6 0.00074 -0.00193 0.00145
Mg7 0.00000 0.00620 -0.00186
Mg8 -0.00075 0.00509 -0.00982
Mg9 0.00100 0.00685 -0.01384
Mg10 -0.00152 -0.01294 0.00090
Sn1 -0.00127 0.01069 0.00367
Sn2 0.00238 0.01013 0.00979
Sn3 -0.00216 0.01169 0.01961
Sn4 -0.00117 -0.02278 0.00276
Sn5 0.00318 0.02180 -0.00162
Sn6 0.01617 -0.19638 -0.03487
Sn7 -0.00291 0.02412 0.00540
Sn8 0.00203 0.01741 -0.00245

Sn6 moved by -0.00005 -0.01500 0.00001; energy -92550.536175
O1 0.03481 -0.04115 -0.01310
O2 -0.02724 -0.07038 -0.02750
O3 -0.00300 0.01284 0.00296
O4 0.00382 0.01455 0.00416
F1 0.00007 0.00136 0.00022
F2 -0.00018 0.00045 -0.00027
F3 0.00022 0.00160 0.00017
F4 0.00012 -0.00076 -0.00129
F5 0.00058 -0.00018 -0.00068
F6 0.00068 -0.00112 0.00171
F7 0.00044 0.00226 -0.00102
F8 -0.00005 0.00101 -0.00149
F9 -0.00147 0.00915 -0.00502
F10 0.00152 0.00954 0.00171
F11 -0.00470 -0.01251 0.00061
F12 0.00239 -0.00053 0.00652
F13 -0.01054 -0.00949 -0.00895
F14 -0.00008 -0.00151 0.00219
F15 0.00146 -0.00341 -0.00165
F16 -0.00113 -0.00108 -0.00238
F17 0.00024 -0.00057 0.00053
F18 -0.00042 0.00092 -0.00042
F19 -0.00004 -0.00123 0.00027
F20 0.00006 -0.00062 0.00042
F21 -0.00008 0.00537 -0.00154
F22 0.01353 -0.05137 0.02727
F23 0.00031 0.00097 0.00213
F24 -0.00170 0.00408 0.00095
F25 0.00304 0.00571 -0.00032
F26 -0.00043 0.00257 0.00603
F27 0.00144 0.00493 0.00104
F28 0.00634 -0.00738 -0.00636
Mg1 -0.00008 0.00060 -0.00008
Mg2 -0.00008 0.00259 -0.00101
Mg3 0.00030 0.00001 0.00050
Mg4 -0.00011 -0.00266 0.00041
Mg5 -0.00005 -0.00145 -0.00070
Mg6 -0.00032 0.00139 -0.00091
Mg7 -0.00091 -0.00695 0.00121
Mg8 -0.00054 -0.00427 0.00844
Mg9 -0.00141 -0.00469 0.01486
Mg10 0.00038 0.01212 -0.00167
Sn1 -0.00222 -0.01183 -0.00060
Sn2 -0.00257 -0.00883 -0.00910
Sn3 0.00329 -0.01142 -0.02355
Sn4 0.00189 0.02296 -0.00612
Sn5 -0.00192 -0.01909 -0.00120
Sn6 -0.01448 0.20130 0.03413
Sn7 -0.00123 -0.02425 -0.00371
Sn8 0.00004 -0.01954 0.00219

Sn6 moved by 0.00138 0.00004 0.01494; energy -92550.536639
O1 -0.02488 0.00789 0.03823
O2 0.00904 0.02649 0.04194
O3 0.00104 -0.00325 0.00418
O4 -0.00050 -0.00107 0.00367
F1 -0.00021 0.00002 -0.00229
F2 -0.00039 0.00018 -0.00259
F3 0.00004 -0.00001 -0.00276
F4 -0.00005 0.00041 -0.00431
F5 0.00044 0.00089 -0.00433
F6 0.00052 -0.00071 -0.00532
F7 0.00032 0.00071 -0.00063
F8 -0.00007 0.00116 -0.00125
F9 0.00066 -0.00371 0.00545
F10 -0.00014 0.00268 0.00637
F11 0.00483 0.00949 0.01335
F12 0.00192 -0.00844 -0.00178
F13 -0.00294 0.00192 0.00223
F14 0.00017 0.00085 -0.00483
F15 0.00153 -0.00037 -0.00700
F16 -0.00094 0.00207 -0.00590
F17 0.00060 -0.00011 -0.00449
F18 -0.00002 0.00055 -0.00310
F19 -0.00027 -0.00005 -0.00397
F20 -0.00005 0.00016 -0.00354
F21 0.00054 -0.00255 -0.00064
F22 0.00568 -0.02364 0.03428
F23 0.00050 -0.00166 -0.00479
F24 0.00387 -0.00398 0.00389
F25 0.00273 0.00458 0.00031
F26 -0.00345 -0.00582 0.00237
F27 -0.00319 -0.00630 0.00268
F28 0.00110 0.00398 0.00052
Mg1 -0.00040 -0.00109 0.00803
Mg2 -0.00004 0.00081 0.00959
Mg3 -0.00018 -0.00087 0.00601
Mg4 -0.00025 0.00047 0.00509
Mg5 0.00053 -0.00007 0.00598
Mg6 0.00030 0.00026 0.00780
Mg7 0.00021 0.00180 -0.00192
Mg8 -0.00058 -0.00961 0.00144
Mg9 -0.00073 -0.01270 0.01850
Mg10 -0.00073 0.00153 0.01093
Sn1 -0.00407 0.00148 -0.00073
Sn2 0.00063 0.01455 0.00451
Sn3 -0.00072 0.02011 0.01499
Sn4 0.00016 0.00173 0.01458
Sn5 0.01382 0.00473 -0.04584
Sn6 -0.00580 -0.03168 -0.13660
Sn7 -0.00175 0.00502 -0.00992
Sn8 0.00115 0.00119 -0.00838

Sn6 moved by -0.00138 -0.00004 -0.01494; energy -92550.536664
O1 0.02438 -0.00878 -0.03658
O2 -0.01301 -0.02898 -0.04042
O3 0.00086 0.00340 -0.00363
O4 0.00193 0.00230 -0.00303
F1 0.00012 0.00022 0.00204
F2 -0.00019 0.00026 0.00160
F3 0.00013 0.00062 0.00213
F4 0.00007 -0.00100 0.00413
F5 0.00033 -0.00254 0.00350
F6 0.00014 0.00134 0.00513
F7 0.00009 -0.00028 0.00095
F8 0.00053 -0.00184 0.00117
F9 -0.00016 0.00390 -0.00594
F10 0.00018 -0.00118 -0.00572
F11 -0.00514 -0.00989 -0.01238
F12 -0.00073 0.00889 0.00235
F13 0.00197 -0.00425 -0.00179
F14 -0.00019 -0.00029 0.00521
F15 -0.00080 0.00013 0.00754
F16 0.00147 -0.00307 0.00618
F17 0.00036 0.00087 0.00301
F18 -0.00044 -0.00039 0.00166
F19 0.00013 0.00016 0.00341
F20 0.00007 -0.00096 0.00349
F21 0.00014 0.00380 -0.00100
F22 -0.00475 0.01975 -0.03139
F23 0.00028 0.00054 0.00490
F24 -0.00358 0.00547 -0.00238
F25 -0.00194 -0.00411 -0.00016
F26 0.00279 0.00536 -0.00368
F27 0.00316 0.00657 -0.00160
F28 -0.00044 -0.00471 0.00025
Mg1 -0.00025 0.00244 -0.00757
Mg2 0.00005 -0.00083 -0.00928
Mg3 -0.00012 0.00054 -0.00542
Mg4 0.00002 -0.00065 -0.00361
Mg5 0.00017 0.00056 -0.00551
Mg6 0.00012 -0.00077 -0.00725
Mg7 -0.00114 -0.00259 0.00136
Mg8 -0.00069 0.01056 -0.00265
Mg9 0.00034 0.01460 -0.01742
Mg10 -0.00043 -0.00227 -0.01154
Sn1 0.00057 -0.00269 0.00368
Sn2 -0.00083 -0.01297 -0.00395
Sn3 0.00182 -0.02017 -0.01877
Sn4 0.00061 -0.00158 -0.01805
Sn5 -0.01260 -0.00201 0.04290
Sn6 0.00605 0.03533 0.13463
Sn7 -0.00239 -0.00535 0.01145
Sn8 0.00091 -0.00344 0.00805

Sn7 moved by 0.01500 0.00000 0.00003; energy -92550.536742
O1 -0.00071 0.00168 0.00203
O2 -0.00192 0.00089 0.00217
O3 0.03563 -0.01764 -0.01664
O4 0.03492 0.03279 0.02028
F1 0.00002 0.00035 0.00014
F2 -0.00032 0.00025 -0.00036
F3 0.00008 0.00038 -0.00044
F4 -0.00012 -0.00030 0.00044
F5 0.00046 -0.00084 -0.00079
F6 0.00073 0.00013 -0.00034
F7 -0.00066 -0.00001 0.00032
F8 0.00116 -0.00088 0.00031
F9 0.00908 -0.00665 0.00458
F10 -0.01050 -0.00278 0.00181
F11 0.00053 0.00057 0.00033
F12 0.00109 -0.00157 0.00185
F13 0.00095 0.00054 0.00015
F14 -0.00009 0.00010 0.00048
F15 0.00001 0.00010 -0.00034
F16 0.00026 -0.00080 0.00009
F17 0.00060 -0.00037 0.00074
F18 -0.00033 0.00017 -0.00074
F19 -0.00002 -0.00020 -0.00021
F20 0.00004 -0.00041 -0.00003
F21 0.00150 0.00171 -0.00227
F22 -0.00027 -0.00117 0.00066
F23 0.00038 -0.00042 0.00012
F24 -0.00047 0.00182 0.00070
F25 0.00243 -0.00136 -0.00175
F26 -0.00402 -0.00045 -0.00420
F27 0.00060 0.00091 -0.00009
F28 0.00072 -0.00180 0.00048
Mg1 -0.00026 0.00076 0.00032
Mg2 0.00028 0.00063 0.00021
Mg3 -0.00005 -0.00017 -0.00058
Mg4 -0.00013 -0.00029 0.00066
Mg5 0.00030 -0.00009 0.00029
Mg6 -0.00013 0.00001 -0.00020
Mg7 -0.00142 -0.00168 0.00312
Mg8 0.00329 -0.00066 -0.00525
Mg9 -0.00019 0.00181 0.00094
Mg10 -0.00442 -0.00154 0.00150
Sn1 -0.02153 -0.00244 0.00575
Sn2 0.02307 0.00713 -0.00866
Sn3 0.00075 -0.00097 -0.00199
Sn4 -0.00207 0.00043 -0.00258
Sn5 0.00084 -0.00007 -0.00188
Sn6 0.00671 -0.00179 -0.00111
Sn7 -0.12129 -0.00457 -0.00576
Sn8 0.04446 -0.00122 0.00576

Sn7 moved by -0.01500 0.00000 -0.00003; energy -92550.536794
O1 -0.00104 -0.00194 0.00003
O2 -0.00084 -0.00114 0.00035
O3 -0.03683 0.02021 0.01951
O4 -0.03243 -0.02939 -0.01834
F1 -0.00011 -0.00010 -0.00039
F2 -0.00026 0.00019 -0.00063
F3 0.00009 0.00024 -0.00019
F4 0.00014 -0.00028 -0.00062
F5 0.00032 -0.00083 -0.00003
F6 -0.00007 0.00052 0.00018
F7 0.00103 0.00043 0.00002
F8 -0.00067 0.00020 -0.00040
F9 -0.00851 0.00693 -0.00512
F10 0.01062 0.00409 -0.00106
F11 -0.00086 -0.00103 0.00045
F12 0.00002 0.00213 -0.00133
F13 -0.00181 -0.00293 0.00053
F14 0.00007 0.00045 -0.00006
F15 0.00071 -0.00036 0.00094
F16 0.00027 -0.00025 0.00021
F17 0.00036 0.00114 -0.00220
F18 -0.00012 -0.00001 -0.00070
F19 -0.00012 0.00031 -0.00033
F20 -0.00003 -0.00040 0.00000
F21 -0.00084 -0.00039 0.00060
F22 0.00036 -0.00028 0.00039
F23 0.00041 -0.00069 0.00000
F24 0.00074 -0.00026 0.00082
F25 -0.00165 0.00185 0.00190
F26 0.00349 0.00003 0.00279
F27 -0.00063 -0.00061 0.00122
F28 -0.00010 0.00102 0.00034
Mg1 -0.00040 0.00060 0.00012
Mg2 -0.00027 -0.00066 0.00004
Mg3 -0.00025 -0.00017 0.00116
Mg4 -0.00009 0.00010 0.00081
Mg5 0.00041 0.00058 0.00016
Mg6 0.00054 -0.00052 0.00072
Mg7 0.00047 0.00081 -0.00356
Mg8 -0.00456 0.00146 0.00383
Mg9 -0.00024 0.00029 0.00007
Mg10 0.00325 0.00085 -0.00220
Sn1 0.01817 0.00106 -0.00284
Sn2 -0.02330 -0.00571 0.00947
Sn3 0.00044 0.00113 -0.00180
Sn4 0.00284 -0.00001 -0.00089
Sn5 0.00040 0.00260 -0.00090
Sn6 -0.00575 -0.00008 -0.00057
Sn7 0.11902 -0.00086 0.00328
Sn8 -0.04238 -0.00028 -0.00581

Sn7 moved by 0.00005 0.01500 -0.00001; energy -92550.535914
O1 0.00495 -0.01185 -0.00111
O2 -0.00614 -0.01360 -0.00348
O3 -0.03212 0.04908 0.01531
O4 0.03937 0.07794 0.03604
F1 -0.00010 0.00007 -0.00041
F2 -0.00033 0.00130 -0.00076
F3 -0.00011 -0.00053 0.00030
F4 -0.00039 0.00120 -0.00161
F5 0.00035 -0.00212 -0.00142
F6 0.00032 0.00081 0.00147
F7 0.00146 0.00094 0.00289
F8 -0.00095 0.00267 0.00234
F9 -0.00946 0.05490 -0.03039
F10 0.00356 0.01259 0.00205
F11 -0.00211 -0.00937 -0.00098
F12 -0.00660 0.00685 0.00944
F13 -0.00019 -0.00287 -0.00532
F14 0.00028 0.00125 -0.00096
F15 0.00070 -0.00183 0.00191
F16 0.00002 -0.00349 0.00099
F17 0.00044 0.00246 -0.00305
F18 -0.00020 -0.00063 -0.00173
F19 -0.00022 -0.00004 -0.00053
F20 -0.00004 -0.00146 -0.00030
F21 0.00167 0.00316 -0.00472
F22 0.00271 -0.01061 0.00517
F23 0.00048 -0.00179 -0.00104
F24 0.00288 -0.00598 0.00326
F25 -0.00157 -0.00482 -0.00247
F26 0.01128 0.00766 0.01102
F27 -0.00317 -0.00643 0.00267
F28 -0.00131 0.00064 -0.00468
Mg1 -0.00026 0.00292 0.00097
Mg2 -0.00049 -0.00039 -0.00036
Mg3 -0.00015 -0.00257 0.00104
Mg4 -0.00031 0.00046 0.00051
Mg5 0.00069 0.00181 0.00111
Mg6 0.00083 -0.00206 0.00112
Mg7 0.00083 0.00647 -0.01434
Mg8 -0.00103 -0.01053 -0.00032
Mg9 -0.00040 0.00855 -0.00057
Mg10 -0.00095 0.00652 -0.01113
Sn1 -0.00528 0.02366 0.02888
Sn2 -0.00231 -0.02696 0.00668
Sn3 -0.00105 0.00957 -0.00041
Sn4 0.00207 0.00772 0.00862
Sn5 0.00214 0.02107 -0.00361
Sn6 0.00061 0.02331 0.00430
Sn7 -0.00487 -0.23525 -0.04691
Sn8 0.00444 0.01962 -0.00547

Sn7 moved by -0.00005 -0.01500 0.00001; energy -92550.535956
O1 -0.00668 0.01165 0.00322
O2 0.00337 0.01342 0.00605
O3 0.03248 -0.04809 -0.01368
O4 -0.03461 -0.07261 -0.03242
F1 0.00002 0.00017 0.00017
F2 -0.00026 -0.00086 -0.00022
F3 0.00028 0.00117 -0.00092
F4 0.00041 -0.00180 0.00144
F5 0.00042 0.00045 0.00060
F6 0.00033 -0.00018 -0.00162
F7 -0.00105 -0.00050 -0.00259
F8 0.00141 -0.00334 -0.00245
F9 0.00913 -0.05205 0.02705
F10 -0.00333 -0.01098 -0.00149
F11 0.00176 0.00895 0.00174
F12 0.00783 -0.00640 -0.00901
F13 -0.00075 0.00041 0.00606
F14 -0.00031 -0.00072 0.00140
F15 0.00001 0.00156 -0.00132
F16 0.00051 0.00246 -0.00070
F17 0.00052 -0.00170 0.00161
F18 -0.00026 0.00080 0.00030
F19 0.00008 0.00014 -0.00001
F20 0.00006 0.00066 0.00027
F21 -0.00100 -0.00179 0.00307
F22 -0.00262 0.00920 -0.00415
F23 0.00031 0.00069 0.00118
F24 -0.00259 0.00754 -0.00174
F25 0.00237 0.00535 0.00263
F26 -0.01195 -0.00822 -0.01253
F27 0.00313 0.00677 -0.00154
F28 0.00202 -0.00152 0.00554
Mg1 -0.00039 -0.00157 -0.00054
Mg2 0.00051 0.00038 0.00059
Mg3 -0.00015 0.00225 -0.00047
Mg4 0.00008 -0.00067 0.00096
Mg5 0.00002 -0.00133 -0.00067
Mg6 -0.00043 0.00157 -0.00061
Mg7 -0.00177 -0.00733 0.01374
Mg8 -0.00027 0.01150 -0.00080
Mg9 -0.00003 -0.00650 0.00161
Mg10 -0.00017 -0.00720 0.01060
Sn1 0.00182 -0.02481 -0.02553
Sn2 0.00214 0.02840 -0.00629
Sn3 0.00224 -0.00946 -0.00343
Sn4 -0.00130 -0.00731 -0.01229
Sn5 -0.00089 -0.01871 0.00084
Sn6 0.00026 -0.02505 -0.00597
Sn7 -0.00035 0.22727 0.04707
Sn8 -0.00237 -0.02202 0.00524

Sn7 moved by 0.00138 0.00004 0.01494; energy -92550.536638
O1 -0.00077 -0.00424 0.00547
O2 -0.00351 -0.00313 0.00504
O3 -0.02162 0.01345 0.03864
O4 0.02281 0.03480 0.04724
F1 -0.00011 0.00033 -0.00357
F2 -0.00050 -0.00027 -0.00396
F3 0.00036 0.00168 -0.00405
F4 0.00019 -0.00138 -0.00495
F5 0.00051 -0.00084 -0.00302
F6 0.00021 0.00106 -0.00438
F7 -0.00102 0.00195 -0.00559
F8 0.00150 -0.00099 -0.00712
F9 0.00431 -0.02335 0.03402
F10 0.00394 0.01118 0.01178
F11 -0.00063 0.00146 0.00612
F12 0.00173 0.00463 0.00141
F13 -0.00264 -0.00628 0.00187
F14 0.00011 -0.00024 -0.00345
F15 0.00010 0.00169 -0.00107
F16 0.00037 -0.00012 -0.00110
F17 0.00059 0.00099 -0.00569
F18 -0.00026 -0.00011 -0.00382
F19 -0.00017 0.00025 -0.00251
F20 -0.00009 -0.00009 -0.00213
F21 0.00063 -0.00565 -0.00370
F22 0.00099 -0.00443 0.00602
F23 0.00042 -0.00020 -0.00274
F24 -0.00212 0.00458 0.00282
F25 -0.00227 -0.00319 0.00123
F26 -0.00246 0.00332 0.00311
F27 0.00277 0.00407 0.00126
F28 0.00194 -0.00831 -0.00108
Mg1 -0.00037 0.00039 0.00483
Mg2 0.00004 -0.00101 0.00589
Mg3 -0.00028 0.00103 0.00940
Mg4 -0.00005 -0.00102 0.00822
Mg5 0.00032 -0.00016 0.00572
Mg6 0.00029 0.00021 0.00778
Mg7 -0.00136 -0.01360 0.01685
Mg8 -0.00080 0.00295 0.00964
Mg9 -0.00050 0.00236 -0.00059
Mg10 -0.00043 -0.01188 0.00278
Sn1 -0.00194 0.02844 0.01373
Sn2 0.00013 0.00423 0.01664
Sn3 0.00072 -0.00114 -0.00401
Sn4 0.00055 0.01246 0.00076
Sn5 0.00072 0.00446 -0.00892
Sn6 0.00234 0.00373 -0.01160
Sn7 -0.01715 -0.05063 -0.13685
Sn8 0.01245 -0.00337 -0.04239

Sn7 moved by -0.00138 -0.00004 -0.01494; energy -92550.536615
O1 -0.00089 0.00399 -0.00353
O2 0.00072 0.00282 -0.00263
O3 0.02237 -0.01241 -0.03765
O4 -0.02009 -0.03149 -0.04600
F1 0.00002 -0.00010 0.00334
F2 -0.00008 0.00071 0.00299
F3 -0.00020 -0.00107 0.00344
F4 -0.00017 0.00081 0.00481
F5 0.00026 -0.00084 0.00222
F6 0.00045 -0.00040 0.00423
F7 0.00143 -0.00155 0.00594
F8 -0.00105 0.00031 0.00710
F9 -0.00449 0.02625 -0.03670
F10 -0.00391 -0.00980 -0.01129
F11 0.00029 -0.00195 -0.00533
F12 -0.00059 -0.00409 -0.00075
F13 0.00179 0.00392 -0.00126
F14 -0.00013 0.00081 0.00387
F15 0.00061 -0.00193 0.00169
F16 0.00016 -0.00090 0.00142
F17 0.00037 -0.00022 0.00426
F18 -0.00019 0.00026 0.00239
F19 0.00003 -0.00013 0.00198
F20 0.00011 -0.00071 0.00211
F21 0.00005 0.00683 0.00203
F22 -0.00089 0.00296 -0.00495
F23 0.00037 -0.00093 0.00287
F24 0.00242 -0.00306 -0.00134
F25 0.00307 0.00369 -0.00106
F26 0.00201 -0.00380 -0.00424
F27 -0.00283 -0.00380 -0.00016
F28 -0.00131 0.00765 0.00187
Mg1 -0.00028 0.00097 -0.00442
Mg2 -0.00002 0.00097 -0.00566
Mg3 -0.00002 -0.00137 -0.00889
Mg4 -0.00017 0.00085 -0.00678
Mg5 0.00039 0.00066 -0.00530
Mg6 0.00012 -0.00073 -0.00729
Mg7 0.00041 0.01297 -0.01750
Mg8 -0.00047 -0.00206 -0.01092
Mg9 0.00008 -0.00029 0.00155
Mg10 -0.00073 0.01106 -0.00347
Sn1 -0.00154 -0.02937 -0.01084
Sn2 -0.00032 -0.00271 -0.01613
Sn3 0.00045 0.00132 0.00030
Sn4 0.00023 -0.01230 -0.00426
Sn5 0.00053 -0.00196 0.00621
Sn6 -0.00141 -0.00530 0.01005
Sn7 0.01343 0.04457 0.13936
Sn8 -0.01037 0.00093 0.04230

Sn8 moved by 0.01500 0.00000 0.00003; energy -92550.536592
O1 -0.00154 -0.00001 0.00037
O2 -0.00001 -0.00266 0.00115
O3 0.02547 -0.03035 0.01572
O4 0.05235 0.03475 -0.03357
F1 -0.00009 -0.00010 -0.00015
F2 -0.00025 0.00020 -0.00041
F3 -0.00014 0.00021 0.00008
F4 -0.00002 -0.00023 -0.00037
F5 0.00047 -0.00068 0.00046
F6 0.00031 0.00051 -0.00002
F7 0.00114 0.00076 0.00069
F8 -0.00064 -0.00005 0.00012
F9 -0.01194 0.00378 -0.00024
F10 0.01093 0.01430 0.00812
F11 -0.00043 0.00051 0.00090
F12 0.00034 0.00159 -0.00119
F13 -0.00101 -0.00190 0.00013
F14 0.00004 0.00037 0.00014
F15 0.00040 0.00033 0.00062
F16 0.00037 -0.00014 0.00027
F17 0.00026 0.00087 -0.00148
F18 -0.00017 -0.00001 -0.00047
F19 -0.00009 0.00028 -0.00019
F20 -0.00002 -0.00033 0.00012
F21 -0.00122 0.00021 0.00174
F22 0.00036 -0.00069 0.00018
F23 0.00045 -0.00064 0.00029
F24 0.00126 -0.00176 0.00050
F25 -0.00110 0.00252 0.00177
F26 0.00087 -0.00134 0.00090
F27 0.00086 0.00137 0.00113
F28 0.00092 -0.00071 -0.00028
Mg1 -0.00046 0.00047 -0.00027
Mg2 -0.00008 -0.00057 0.00001
Mg3 -0.00021 -0.00021 0.00058
Mg4 -0.00013 0.00013 0.00019
Mg5 0.00046 0.00054 -0.00035
Mg6 0.00036 -0.00040 0.00036
Mg7 0.00438 0.00095 -0.00510
Mg8 -0.00163 0.00110 0.00266
Mg9 -0.00117 -0.00079 0.00045
Mg10 0.00006 -0.00098 -0.00066
Sn1 0.03288 -0.00385 -0.00712
Sn2 -0.01399 -0.00042 0.00556
Sn3 -0.00254 0.00091 -0.00259
Sn4 0.00037 0.00077 -0.00104
Sn5 0.00558 0.00087 0.00002
Sn6 0.00073 0.00015 -0.00075
Sn7 0.04135 0.00276 0.00835
Sn8 -0.14411 -0.02235 0.00269

Sn8 moved by -0.01500 0.00000 -0.00003; energy -92550.536545
O1 -0.00015 -0.00027 0.00166
O2 -0.00282 0.00237 0.00136
O3 -0.02244 0.02868 -0.01377
O4 -0.05548 -0.03655 0.03765
F1 0.00000 0.00034 -0.00010
F2 -0.00033 0.00024 -0.00057
F3 0.00030 0.00041 -0.00070
F4 0.00004 -0.00035 0.00018
F5 0.00031 -0.00100 -0.00128
F6 0.00035 0.00013 -0.00012
F7 -0.00070 -0.00032 -0.00036
F8 0.00107 -0.00060 -0.00019
F9 0.01248 -0.00342 -0.00016
F10 -0.01069 -0.01288 -0.00747
F11 0.00008 -0.00102 -0.00014
F12 0.00082 -0.00104 0.00172
F13 0.00006 -0.00055 0.00053
F14 -0.00006 0.00018 0.00028
F15 0.00031 -0.00059 -0.00001
F16 0.00016 -0.00091 0.00003
F17 0.00070 -0.00009 0.00002
F18 -0.00029 0.00016 -0.00097
F19 -0.00005 -0.00018 -0.00035
F20 0.00004 -0.00048 -0.00015
F21 0.00188 0.00116 -0.00338
F22 -0.00025 -0.00080 0.00089
F23 0.00034 -0.00048 -0.00017
F24 -0.00091 0.00324 0.00104
F25 0.00180 -0.00209 -0.00158
F26 -0.00146 0.00092 -0.00233
F27 -0.00098 -0.00107 -0.00005
F28 -0.00022 -0.00007 0.00112
Mg1 -0.00020 0.00090 0.00071
Mg2 0.00010 0.00055 0.00023
Mg3 -0.00009 -0.00013 0.00000
Mg4 -0.00010 -0.00032 0.00128
Mg5 0.00026 -0.00004 0.00080
Mg6 0.00005 -0.00011 0.00016
Mg7 -0.00528 -0.00168 0.00428
Mg8 0.00032 -0.00018 -0.00373
Mg9 0.00071 0.00289 0.00053
Mg10 -0.00121 0.00029 -0.00001
Sn1 -0.03638 0.00251 0.01055
Sn2 0.01384 0.00178 -0.00513
Sn3 0.00369 -0.00076 -0.00114
Sn4 0.00042 -0.00037 -0.00246
Sn5 -0.00427 0.00184 -0.00279
Sn6 0.00018 -0.00182 -0.00090
Sn7 -0.04548 -0.00372 -0.00637
Sn8 0.14949 0.02532 -0.00862

Sn8 moved by 0.00005 0.01500 -0.00001; energy -92550.536025
O1 0.00252 -0.01097 0.00481
O2 -0.00471 -0.00945 0.00235
O3 -0.02546 0.06598 -0.02481
O4 0.04236 0.05512 -0.02138
F1 -0.00001 0.00144 0.00006
F2 -0.00026 0.00042 -0.00041
F3 0.00046 0.00191 0.00080
F4 0.00025 -0.00118 -0.00074
F5 -0.00022 -0.00080 -0.00152
F6 0.00049 -0.00071 0.00050
F7 0.00147 0.00344 -0.00263
F8 -0.00114 0.00042 -0.00305
F9 -0.00408 0.01143 -0.00086
F10 0.01271 0.06723 0.03429
F11 -0.00199 -0.00836 -0.00390
F12 0.00142 -0.00349 0.00077
F13 -0.00347 -0.00828 -0.00170
F14 -0.00019 -0.00096 0.00129
F15 0.00056 -0.00221 -0.00077
F16 0.00003 -0.00069 -0.00032
F17 0.00043 -0.00102 0.00111
F18 -0.00017 0.00082 -0.00068
F19 -0.00001 -0.00108 0.00007
F20 0.00011 -0.00077 0.00023
F21 -0.00004 0.00687 -0.00013
F22 0.00152 -0.00841 0.00113
F23 0.00026 0.00030 0.00096
F24 -0.00034 -0.00122 0.00591
F25 0.00783 0.00337 -0.00871
F26 -0.00084 -0.00323 -0.00010
F27 0.00212 0.00091 0.00602
F28 0.00386 -0.00723 -0.00158
Mg1 -0.00007 0.00104 0.00004
Mg2 0.00013 0.00235 -0.00038
Mg3 0.00022 0.00019 0.00060
Mg4 -0.00039 -0.00279 0.00084
Mg5 0.00021 -0.00123 -0.00008
Mg6 -0.00040 0.00129 -0.00053
Mg7 -0.00009 -0.01192 -0.00004
Mg8 -0.00189 0.00824 0.01509
Mg9 0.00331 0.00539 0.00795
Mg10 -0.00109 0.00554 0.00051
Sn1 -0.01041 -0.03034 -0.00412
Sn2 0.00171 0.01065 -0.01957
Sn3 -0.00116 0.00858 -0.01255
Sn4 0.00175 0.00959 -0.00333
Sn5 -0.00076 0.02222 -0.00518
Sn6 -0.00080 0.01773 0.00158
Sn7 -0.00241 0.02081 -0.00126
Sn8 -0.02334 -0.21691 0.03343

Sn8 moved by -0.00005 -0.01500 0.00001; energy -92550.536025
O1 -0.00422 0.01060 -0.00270
O2 0.00193 0.00913 0.00021
O3 0.02974 -0.06834 0.02783
O4 -0.04244 -0.05422 0.02296
F1 -0.00007 -0.00119 -0.00030
F2 -0.00033 0.00001 -0.00056
F3 -0.00029 -0.00127 -0.00142
F4 -0.00023 0.00059 0.00057
F5 0.00100 -0.00087 0.00070
F6 0.00017 0.00134 -0.00065
F7 -0.00106 -0.00300 0.00294
F8 0.00160 -0.00110 0.00294
F9 0.00479 -0.01141 0.00024
F10 -0.01382 -0.06961 -0.03728
F11 0.00165 0.00783 0.00462
F12 -0.00025 0.00397 -0.00026
F13 0.00254 0.00581 0.00238
F14 0.00017 0.00150 -0.00085
F15 0.00016 0.00194 0.00137
F16 0.00050 -0.00035 0.00061
F17 0.00053 0.00177 -0.00254
F18 -0.00029 -0.00065 -0.00076
F19 -0.00012 0.00118 -0.00060
F20 -0.00009 -0.00004 -0.00025
F21 0.00070 -0.00552 -0.00147
F22 -0.00143 0.00691 -0.00009
F23 0.00053 -0.00140 -0.00082
F24 0.00061 0.00278 -0.00432
F25 -0.00700 -0.00280 0.00876
F26 0.00025 0.00275 -0.00135
F27 -0.00213 -0.00052 -0.00486
F28 -0.00317 0.00640 0.00243
Mg1 -0.00058 0.00032 0.00039
Mg2 -0.00011 -0.00235 0.00061
Mg3 -0.00052 -0.00051 -0.00004
Mg4 0.00016 0.00258 0.00063
Mg5 0.00050 0.00170 0.00052
Mg6 0.00080 -0.00178 0.00103
Mg7 -0.00085 0.01101 -0.00042
Mg8 0.00060 -0.00733 -0.01634
Mg9 -0.00372 -0.00330 -0.00683
Mg10 -0.00006 -0.00618 -0.00115
Sn1 0.00690 0.02882 0.00685
Sn2 -0.00186 -0.00923 0.02020
Sn3 0.00233 -0.00842 0.00858
Sn4 -0.00097 -0.00914 -0.00024
Sn5 0.00195 -0.01962 0.00240
Sn6 0.00173 -0.01923 -0.00321
Sn7 -0.00178 -0.02086 0.00300
Sn8 0.02556 0.22131 -0.03344

Sn8 moved by 0.00138 0.00004 0.01494; energy -92550.536500
O1 -0.00151 0.00046 0.00554
O2 -0.00251 0.00214 0.00553
O3 0.02250 -0.03590 0.04630
O4 -0.03275 -0.01659 0.04446
F1 -0.00025 0.00029 -0.00365
F2 -0.00036 -0.00038 -0.00371
F3 0.00029 0.00134 -0.00502
F4 0.00020 -0.00173 -0.00403
F5 -0.00003 -0.00146 -0.00489
F6 0.00034 0.00054 -0.00261
F7 0.00148 0.00069 -0.00693
F8 -0.00091 -0.00218 -0.00563
F9 0.00453 -0.00918 0.01242
F10 0.00682 0.03613 0.04078
F11 0.00026 0.00300 0.00573
F12 -0.00226 0.00568 0.00237
F13 -0.00291 -0.00500 0.00193
F14 0.00017 -0.00006 -0.00273
F15 0.00050 -0.00086 -0.00067
F16 0.00011 -0.00214 -0.00111
F17 0.00046 0.00148 -0.00571
F18 -0.00014 0.00026 -0.00474
F19 -0.00025 0.00004 -0.00242
F20 -0.00003 -0.00035 -0.00221
F21 0.00011 0.00040 -0.00302
F22 -0.00023 -0.00225 0.00654
F23 0.00043 0.00004 -0.00350
F24 -0.00232 0.00537 0.00372
F25 0.00064 -0.00609 0.00182
F26 0.00287 0.00403 0.00253
F27 0.00194 0.00848 -0.00020
F28 0.00307 -0.00441 0.00083
Mg1 -0.00018 0.00117 0.00580
Mg2 -0.00025 -0.00039 0.00474
Mg3 -0.00035 0.00125 0.00807
Mg4 -0.00010 -0.00103 0.00948
Mg5 0.00021 -0.00038 0.00751
Mg6 0.00059 0.00014 0.00612
Mg7 -0.00059 -0.00273 0.00986
Mg8 -0.00122 0.01366 0.01624
Mg9 0.00245 0.01012 0.00198
Mg10 -0.00010 -0.00238 -0.00143
Sn1 -0.00433 0.00757 0.01425
Sn2 -0.00118 -0.01925 0.01904
Sn3 0.00034 -0.01260 0.00075
Sn4 0.00074 0.00179 -0.00415
Sn5 0.00245 -0.00322 -0.00972
Sn6 -0.00011 -0.00298 -0.00893
Sn7 0.00778 -0.00504 -0.04131
Sn8 -0.00643 0.03254 -0.15602

Sn8 moved by -0.00138 -0.00004 -0.01494; energy -92550.536500
O1 -0.00018 -0.00072 -0.00358
O2 -0.00023 -0.00247 -0.00313
O3 -0.01877 0.03349 -0.04435
O4 0.03278 0.01710 -0.04353
F1 0.00016 -0.00005 0.00342
F2 -0.00023 0.00083 0.00274
F3 -0.00012 -0.00072 0.00444
F4 -0.00018 0.00116 0.00386
F5 0.00079 -0.00022 0.00407
F6 0.00032 0.00010 0.00248
F7 -0.00110 -0.00024 0.00733
F8 0.00137 0.00155 0.00557
F9 -0.00405 0.00944 -0.01308
F10 -0.00748 -0.03775 -0.04216
F11 -0.00060 -0.00346 -0.00495
F12 0.00340 -0.00512 -0.00181
F13 0.00199 0.00258 -0.00129
F14 -0.00018 0.00062 0.00316
F15 0.00021 0.00058 0.00130
F16 0.00042 0.00110 0.00143
F17 0.00050 -0.00070 0.00426
F18 -0.00031 -0.00011 0.00333
F19 0.00011 0.00006 0.00189
F20 0.00005 -0.00046 0.00219
F21 0.00055 0.00090 0.00142
F22 0.00033 0.00082 -0.00546
F23 0.00036 -0.00117 0.00363
F24 0.00269 -0.00389 -0.00227
F25 0.00011 0.00652 -0.00140
F26 -0.00343 -0.00446 -0.00392
F27 -0.00207 -0.00832 0.00125
F28 -0.00240 0.00365 -0.00001
Mg1 -0.00047 0.00021 -0.00539
Mg2 0.00027 0.00037 -0.00452
Mg3 0.00005 -0.00161 -0.00753
Mg4 -0.00012 0.00085 -0.00808
Mg5 0.00050 0.00089 -0.00709
Mg6 -0.00017 -0.00066 -0.00563
Mg7 -0.00033 0.00188 -0.01050
Mg8 -0.00009 -0.01297 -0.01750
Mg9 -0.00281 -0.00794 -0.00101
Mg10 -0.00105 0.00170 0.00071
Sn1 0.00076 -0.00891 -0.01136
Sn2 0.00105 0.02031 -0.01847
Sn3 0.00084 0.01304 -0.00453
Sn4 0.00003 -0.00140 0.00072
Sn5 -0.00121 0.00565 0.00710
Sn6 0.00104 0.00135 0.00734
Sn7 -0.01189 0.00499 0.04308
Sn8 0.00879 -0.02833 0.15585
```

The force constants are Φ(iα, jβ) = −ΔF(jβ)/Δu(iα), with the forces at rest taken off. In the first cell the force on O1 changes by -0.15453 eV/Å along its shift, so its spring that way is 0.15453/0.015 = 10.302 eV/Å² from this one sense. The two senses are averaged, and symmetry supplies the other atoms.

An exact Φ is symmetric, and each row sums to zero over the atoms, since moving the whole crystal costs nothing. The raw one is asymmetric by 0.00046 eV/Å² in root mean square and 0.0091 at most, and its sums miss zero by up to 0.00044. Both faults were taken out. That repair, weighted by the masses and applied to a mode's eigenvector, measures the mode's noise, which is taken as no less than the root-mean-square asymmetry divided by the mode's mean mass, weighted by the squared displacements. For the lowest mode its size is 3.3e-05 eV/Å²/amu, which is worth 521.47 × √3.3e-05 = 3.0 cm⁻¹. A mode whose frequency is under its own noise can't be told from zero.

Each site's own block of Φ gives the springs that hold it when all other atoms stand still, and the frequencies at which it would rattle alone:

| Site | Atoms | Principal springs (eV/Å²) | Lone frequencies (cm⁻¹) |
| --- | --- | --- | --- |
| O1 | 1 | 3.07 13.65 15.71 | 228 482 517 |
| O2 | 1 | 3.12 12.38 15.85 | 230 459 519 |
| O3 | 1 | 3.65 11.80 12.92 | 249 448 469 |
| O4 | 1 | 4.19 15.42 17.34 | 267 512 543 |
| F1 | 1 | 3.95 6.42 11.26 | 238 303 402 |
| F2 | 1 | 4.07 6.74 12.22 | 241 311 418 |
| F3 | 1 | 3.48 7.65 14.01 | 223 331 448 |
| F4 | 1 | 3.48 7.75 14.08 | 223 333 449 |
| F5 | 1 | 3.35 8.34 14.32 | 219 346 453 |
| F6 | 1 | 3.42 7.96 14.69 | 221 337 459 |
| F7 | 1 | 3.52 7.29 11.51 | 225 323 406 |
| F8 | 1 | 3.46 7.60 11.98 | 222 330 414 |
| F9 | 1 | 2.20 2.87 12.40 | 177 203 421 |
| F10 | 1 | 2.04 3.16 13.41 | 171 213 438 |
| F11 | 1 | 1.93 3.30 12.16 | 166 217 417 |
| F12 | 1 | 1.96 3.20 11.47 | 167 214 405 |
| F13 | 1 | 2.16 3.54 12.72 | 176 225 427 |
| F14 | 1 | 6.27 7.25 7.80 | 300 322 334 |
| F15 | 1 | 3.13 7.14 13.65 | 212 320 442 |
| F16 | 1 | 3.22 7.51 11.08 | 215 328 398 |
| F17 | 1 | 6.51 7.93 8.17 | 305 337 342 |
| F18 | 1 | 6.32 7.98 8.18 | 301 338 342 |
| F19 | 1 | 3.90 5.90 11.13 | 236 291 399 |
| F20 | 1 | 3.96 6.17 11.35 | 238 297 403 |
| F21 | 1 | 0.54 2.07 12.95 | 88 172 431 |
| F22 | 1 | 2.33 3.33 11.95 | 183 218 414 |
| F23 | 1 | 6.09 7.40 7.84 | 295 325 335 |
| F24 | 1 | 2.17 3.47 12.51 | 176 223 423 |
| F25 | 1 | 1.66 1.87 11.38 | 154 163 404 |
| F26 | 1 | 2.69 3.81 11.98 | 196 234 414 |
| F27 | 1 | 2.11 3.06 13.49 | 174 209 439 |
| F28 | 1 | 2.04 3.12 14.34 | 171 211 453 |
| Mg1 | 1 | 9.39 11.85 13.47 | 324 364 388 |
| Mg2 | 1 | 10.12 11.35 13.52 | 337 356 389 |
| Mg3 | 1 | 10.01 11.93 13.10 | 335 365 383 |
| Mg4 | 1 | 9.62 11.53 13.79 | 328 359 393 |
| Mg5 | 1 | 6.95 10.89 16.53 | 279 349 430 |
| Mg6 | 1 | 6.79 10.81 17.01 | 276 348 436 |
| Mg7 | 1 | 10.10 11.56 13.81 | 336 360 393 |
| Mg8 | 1 | 10.38 11.42 13.85 | 341 357 394 |
| Mg9 | 1 | 7.99 13.23 14.97 | 299 385 409 |
| Mg10 | 1 | 10.52 11.32 12.95 | 343 356 381 |
| Sn1 | 1 | 6.37 13.27 18.51 | 121 174 206 |
| Sn2 | 1 | 5.73 10.62 12.68 | 115 156 170 |
| Sn3 | 1 | 9.00 13.04 14.61 | 144 173 183 |
| Sn4 | 1 | 9.29 13.24 15.06 | 146 174 186 |
| Sn5 | 1 | 9.09 9.52 17.11 | 144 148 198 |
| Sn6 | 1 | 8.00 8.18 14.49 | 135 137 182 |
| Sn7 | 1 | 7.73 8.17 16.73 | 133 137 196 |
| Sn8 | 1 | 9.16 9.71 16.00 | 145 149 191 |

#### The modes

Dividing Φ by the square roots of the two masses gives the dynamical matrix, whose eigenvalues are the squared frequencies. Three are the crystal's rigid translations, which leaves 147 optical modes. The matrix was first split by the point group's representations, so that each mode has a label however close two frequencies lie. By symmetry the optical modes are 147A, allowed in both Raman and infrared spectra.

For the highest mode the eigenvalue is 1.3182 eV/Å²/amu, and 521.47 × √1.3182 = 598.7 cm⁻¹. These are transverse frequencies, without the field of a long polar wave. The number of atoms that take part is the inverse of the sum of the squares of their shares of the kinetic energy.

| Mode | cm⁻¹ | THz | Symmetry | Allowed in | Atoms taking part | Kinetic energy and motion |
| --- | --- | --- | --- | --- | --- | --- |
| 1 | 38.3 | 1.15 | A | Raman and infrared | 21.0 | Sn 46%, F 37% |
| 2 | 42.1 | 1.26 | A | Raman and infrared | 11.8 | Sn 61%, F 27% |
| 3 | 50.1 | 1.50 | A | Raman and infrared | 7.9 | Sn 68%, F 19% |
| 4 | 52.7 | 1.58 | A | Raman and infrared | 12.4 | Sn 70%, F 24% |
| 5 | 55.8 | 1.67 | A | Raman and infrared | 21.7 | Sn 43%, F 37%, Mg 16% |
| 6 | 61.6 | 1.85 | A | Raman and infrared | 12.2 | F 45%, Sn 37% |
| 7 | 64.6 | 1.94 | A | Raman and infrared | 5.4 | Sn 59%, F 38% |
| 8 | 67.3 | 2.02 | A | Raman and infrared | 7.1 | Sn 75%, F 16% |
| 9 | 68.7 | 2.06 | A | Raman and infrared | 10.2 | Sn 72%, F 24% |
| 10 | 71.9 | 2.16 | A | Raman and infrared | 15.8 | Sn 64%, F 27% |
| 11 | 75.3 | 2.26 | A | Raman and infrared | 10.9 | Sn 63%, F 29% |
| 12 | 78.1 | 2.34 | A | Raman and infrared | 11.3 | Sn 50%, F 41% |
| 13 | 82.6 | 2.48 | A | Raman and infrared | 12.6 | Sn 68%, F 20% |
| 14 | 86.7 | 2.60 | A | Raman and infrared | 15.9 | F 49%, Sn 41% |
| 15 | 88.3 | 2.65 | A | Raman and infrared | 12.9 | Sn 64%, F 30% |
| 16 | 93.6 | 2.81 | A | Raman and infrared | 17.5 | F 53%, Sn 40% |
| 17 | 95.3 | 2.86 | A | Raman and infrared | 12.0 | Sn 54%, F 39% |
| 18 | 95.7 | 2.87 | A | Raman and infrared | 15.5 | Sn 51%, F 41% |
| 19 | 97.6 | 2.92 | A | Raman and infrared | 17.9 | F 45%, Sn 43% |
| 20 | 103.9 | 3.11 | A | Raman and infrared | 15.7 | F 55%, Sn 34% |
| 21 | 106.5 | 3.19 | A | Raman and infrared | 23.1 | F 51%, Sn 36% |
| 22 | 110.1 | 3.30 | A | Raman and infrared | 8.6 | Sn 65%, F 26% |
| 23 | 110.8 | 3.32 | A | Raman and infrared | 12.7 | Sn 50%, F 46% |
| 24 | 118.4 | 3.55 | A | Raman and infrared | 21.3 | F 56%, Sn 34% |
| 25 | 119.5 | 3.58 | A | Raman and infrared | 16.3 | F 50%, Sn 43% |
| 26 | 123.6 | 3.71 | A | Raman and infrared | 31.9 | F 65%, Mg 23% |
| 27 | 125.5 | 3.76 | A | Raman and infrared | 28.7 | F 56%, Mg 22%, Sn 22% |
| 28 | 127.5 | 3.82 | A | Raman and infrared | 18.1 | F 50%, Sn 40% |
| 29 | 130.8 | 3.92 | A | Raman and infrared | 28.0 | F 60%, Sn 27% |
| 30 | 132.3 | 3.97 | A | Raman and infrared | 19.0 | F 64%, Sn 27% |
| 31 | 135.2 | 4.05 | A | Raman and infrared | 31.8 | F 67%, Sn 19% |
| 32 | 138.8 | 4.16 | A | Raman and infrared | 13.6 | F 68%, Sn 18% |
| 33 | 139.4 | 4.18 | A | Raman and infrared | 29.8 | F 73% |
| 34 | 146.5 | 4.39 | A | Raman and infrared | 21.4 | F 69%, Sn 19% |
| 35 | 147.2 | 4.41 | A | Raman and infrared | 24.9 | F 63%, Sn 21% |
| 36 | 150.1 | 4.50 | A | Raman and infrared | 17.6 | F 76%, Mg 18% |
| 37 | 153.0 | 4.59 | A | Raman and infrared | 10.2 | F 68%, Sn 17% |
| 38 | 155.9 | 4.67 | A | Raman and infrared | 23.8 | F 71% |
| 39 | 158.3 | 4.74 | A | Raman and infrared | 20.3 | F 58%, Sn 29% |
| 40 | 161.8 | 4.85 | A | Raman and infrared | 23.7 | F 62%, Sn 22%, Mg 16% |
| 41 | 167.5 | 5.02 | A | Raman and infrared | 13.4 | F 71%, Sn 17% |
| 42 | 170.0 | 5.10 | A | Raman and infrared | 15.8 | F 56%, O 27% |
| 43 | 172.7 | 5.18 | A | Raman and infrared | 21.5 | F 75% |
| 44 | 177.4 | 5.32 | A | Raman and infrared | 19.0 | F 47%, Sn 22%, O 21% |
| 45 | 178.7 | 5.36 | A | Raman and infrared | 24.3 | F 62%, Sn 24% |
| 46 | 180.9 | 5.42 | A | Raman and infrared | 23.1 | F 72%, Sn 22% |
| 47 | 183.5 | 5.50 | A | Raman and infrared | 23.3 | F 53%, Sn 28% |
| 48 | 184.8 | 5.54 | A | Raman and infrared | 20.4 | F 66%, Mg 18%, Sn 16% |
| 49 | 188.3 | 5.64 | A | Raman and infrared | 18.9 | F 62%, Mg 31% |
| 50 | 191.3 | 5.73 | A | Raman and infrared | 22.4 | F 75% |
| 51 | 196.3 | 5.89 | A | Raman and infrared | 19.0 | F 67%, Sn 20% |
| 52 | 200.8 | 6.02 | A | Raman and infrared | 27.1 | F 52%, Mg 25%, Sn 20% |
| 53 | 202.5 | 6.07 | A | Raman and infrared | 13.2 | F 69%, Mg 20% |
| 54 | 206.3 | 6.18 | A | Raman and infrared | 19.8 | F 72%, Mg 22% |
| 55 | 207.6 | 6.23 | A | Raman and infrared | 32.4 | F 56%, Sn 23%, Mg 17% |
| 56 | 213.3 | 6.39 | A | Raman and infrared | 25.2 | F 64%, Mg 17% |
| 57 | 217.3 | 6.52 | A | Raman and infrared | 17.9 | F 76% |
| 58 | 219.7 | 6.59 | A | Raman and infrared | 13.1 | Sn 51%, F 34% |
| 59 | 222.1 | 6.66 | A | Raman and infrared | 20.0 | F 63%, Sn 24% |
| 60 | 225.9 | 6.77 | A | Raman and infrared | 21.5 | F 59%, Sn 26% |
| 61 | 227.7 | 6.83 | A | Raman and infrared | 21.5 | F 80% |
| 62 | 229.0 | 6.87 | A | Raman and infrared | 27.0 | F 73% |
| 63 | 233.9 | 7.01 | A | Raman and infrared | 10.7 | F 79% |
| 64 | 238.6 | 7.15 | A | Raman and infrared | 23.1 | F 74% |
| 65 | 243.7 | 7.31 | A | Raman and infrared | 26.0 | F 73%, Mg 16% |
| 66 | 244.9 | 7.34 | A | Raman and infrared | 22.3 | F 79%, Mg 16% |
| 67 | 249.0 | 7.46 | A | Raman and infrared | 30.5 | F 67%, Mg 20% |
| 68 | 250.2 | 7.50 | A | Raman and infrared | 21.6 | F 81% |
| 69 | 251.0 | 7.53 | A | Raman and infrared | 25.1 | F 75% |
| 70 | 255.1 | 7.65 | A | Raman and infrared | 26.0 | F 73%, Mg 19% |
| 71 | 261.8 | 7.85 | A | Raman and infrared | 27.7 | F 67%, Mg 15% |
| 72 | 265.8 | 7.97 | A | Raman and infrared | 24.8 | F 71%, Mg 22% |
| 73 | 266.0 | 7.98 | A | Raman and infrared | 22.1 | F 76%, Mg 17% |
| 74 | 272.4 | 8.17 | A | Raman and infrared | 22.6 | F 86% |
| 75 | 274.2 | 8.22 | A | Raman and infrared | 28.2 | F 67%, Mg 23% |
| 76 | 281.1 | 8.43 | A | Raman and infrared | 24.6 | F 60%, Mg 37% |
| 77 | 283.8 | 8.51 | A | Raman and infrared | 19.2 | F 77% |
| 78 | 286.2 | 8.58 | A | Raman and infrared | 17.3 | F 82% |
| 79 | 290.6 | 8.71 | A | Raman and infrared | 22.9 | F 49%, Mg 36% |
| 80 | 293.0 | 8.78 | A | Raman and infrared | 20.3 | F 51%, Mg 24%, O 19% |
| 81 | 296.0 | 8.88 | A | Raman and infrared | 21.6 | F 62%, Mg 34% |
| 82 | 300.7 | 9.01 | A | Raman and infrared | 17.0 | F 41%, Mg 28%, O 24% |
| 83 | 304.3 | 9.12 | A | Raman and infrared | 21.1 | F 66%, Mg 28% |
| 84 | 307.3 | 9.21 | A | Raman and infrared | 23.8 | F 56%, Mg 34% |
| 85 | 311.1 | 9.33 | A | Raman and infrared | 16.7 | F 48%, O 24%, Mg 22% |
| 86 | 312.8 | 9.38 | A | Raman and infrared | 21.0 | F 71%, Mg 25%; stretches Mg–F |
| 87 | 313.5 | 9.40 | A | Raman and infrared | 15.5 | F 74%, Mg 21%; stretches Mg–F |
| 88 | 315.7 | 9.46 | A | Raman and infrared | 20.7 | F 65%, Mg 32%; stretches Mg–F |
| 89 | 316.6 | 9.49 | A | Raman and infrared | 16.8 | F 73%, Mg 25% |
| 90 | 324.0 | 9.71 | A | Raman and infrared | 19.4 | F 61%, Mg 32% |
| 91 | 325.8 | 9.77 | A | Raman and infrared | 20.2 | F 63%, Mg 30% |
| 92 | 330.9 | 9.92 | A | Raman and infrared | 14.5 | F 78%, Mg 20%; stretches Mg–F |
| 93 | 335.9 | 10.07 | A | Raman and infrared | 16.4 | F 50%, Mg 46% |
| 94 | 338.5 | 10.15 | A | Raman and infrared | 21.8 | F 61%, Mg 30% |
| 95 | 343.4 | 10.30 | A | Raman and infrared | 18.8 | F 68%, Mg 29%; stretches Mg–F |
| 96 | 355.2 | 10.65 | A | Raman and infrared | 22.6 | F 50%, Mg 36% |
| 97 | 358.3 | 10.74 | A | Raman and infrared | 17.1 | F 59%, Mg 38%; stretches Mg–F |
| 98 | 359.4 | 10.77 | A | Raman and infrared | 12.2 | Mg 49%, F 47%; stretches Mg–F |
| 99 | 363.7 | 10.90 | A | Raman and infrared | 17.1 | F 68%, Mg 31%; stretches Mg–F |
| 100 | 365.6 | 10.96 | A | Raman and infrared | 15.4 | F 64%, Mg 34%; stretches Mg–F |
| 101 | 367.3 | 11.01 | A | Raman and infrared | 22.1 | F 71%, Mg 27%; stretches Mg–F |
| 102 | 370.7 | 11.11 | A | Raman and infrared | 11.6 | F 55%, Mg 44%; stretches Mg–F |
| 103 | 373.4 | 11.19 | A | Raman and infrared | 20.4 | F 66%, Mg 32%; stretches Mg–F |
| 104 | 381.7 | 11.44 | A | Raman and infrared | 17.4 | F 57%, Mg 41%; stretches Mg–F |
| 105 | 386.9 | 11.60 | A | Raman and infrared | 18.5 | F 56%, Mg 42%; stretches Mg–F |
| 106 | 390.5 | 11.71 | A | Raman and infrared | 20.2 | Mg 52%, F 45%; stretches Mg–F |
| 107 | 392.6 | 11.77 | A | Raman and infrared | 17.8 | F 61%, Mg 36%; stretches Mg–F |
| 108 | 402.3 | 12.06 | A | Raman and infrared | 13.7 | F 65%, Mg 34%; stretches Mg–F |
| 109 | 405.1 | 12.15 | A | Raman and infrared | 18.1 | F 57%, Mg 38%; stretches Mg–F |
| 110 | 409.2 | 12.27 | A | Raman and infrared | 23.7 | F 67%, Mg 22%; stretches Mg–F |
| 111 | 412.2 | 12.36 | A | Raman and infrared | 20.4 | F 52%, Mg 42%; stretches Mg–F |
| 112 | 414.1 | 12.41 | A | Raman and infrared | 17.9 | F 63%, Mg 32%; stretches Mg–F |
| 113 | 418.5 | 12.55 | A | Raman and infrared | 20.6 | F 49%, Mg 45%; stretches Mg–F |
| 114 | 424.2 | 12.72 | A | Raman and infrared | 18.3 | F 49%, Mg 45%; stretches Mg–F |
| 115 | 425.6 | 12.76 | A | Raman and infrared | 19.2 | F 49%, Mg 43%; stretches Mg–F |
| 116 | 429.0 | 12.86 | A | Raman and infrared | 14.0 | F 49%, Mg 31%, O 18%; stretches Mg–F |
| 117 | 430.0 | 12.89 | A | Raman and infrared | 18.4 | F 42%, Mg 33%, O 23%; stretches Mg–F |
| 118 | 432.2 | 12.96 | A | Raman and infrared | 21.3 | F 53%, Mg 28%, O 18%; stretches Mg–F |
| 119 | 435.3 | 13.05 | A | Raman and infrared | 12.0 | O 52%, F 33%; stretches Mg–F |
| 120 | 441.6 | 13.24 | A | Raman and infrared | 12.0 | O 40%, F 38%, Mg 19%; stretches Mg–F |
| 121 | 443.8 | 13.31 | A | Raman and infrared | 22.8 | F 58%, Mg 25%; stretches Mg–F |
| 122 | 445.9 | 13.37 | A | Raman and infrared | 19.2 | F 53%, O 22%, Mg 22%; stretches Mg–F |
| 123 | 448.8 | 13.45 | A | Raman and infrared | 6.8 | F 69%, Mg 15%; stretches Mg–F and Sn–F |
| 124 | 453.8 | 13.61 | A | Raman and infrared | 15.2 | F 72%, Mg 22%; stretches Mg–F |
| 125 | 458.4 | 13.74 | A | Raman and infrared | 15.4 | F 63%, Mg 24%; stretches Mg–F |
| 126 | 462.3 | 13.86 | A | Raman and infrared | 17.7 | F 72%, Mg 25%; stretches Mg–F |
| 127 | 462.8 | 13.87 | A | Raman and infrared | 24.8 | F 56%, Mg 26%, O 16%; stretches Mg–F |
| 128 | 466.1 | 13.97 | A | Raman and infrared | 12.9 | F 60%, Mg 37%; stretches Mg–F |
| 129 | 472.9 | 14.18 | A | Raman and infrared | 13.0 | F 59%, Mg 36%; stretches Mg–F |
| 130 | 476.9 | 14.30 | A | Raman and infrared | 23.1 | F 52%, Mg 33%; stretches Mg–F |
| 131 | 478.9 | 14.36 | A | Raman and infrared | 21.1 | F 59%, Mg 38%; stretches Mg–F |
| 132 | 484.8 | 14.53 | A | Raman and infrared | 12.7 | F 53%, Mg 34%; stretches Mg–F |
| 133 | 489.8 | 14.68 | A | Raman and infrared | 24.7 | F 63%, Mg 30%; stretches Mg–F |
| 134 | 494.5 | 14.82 | A | Raman and infrared | 15.3 | F 60%, Mg 31%; stretches Mg–F |
| 135 | 498.1 | 14.93 | A | Raman and infrared | 12.2 | O 42%, F 42%; stretches Mg–F |
| 136 | 503.8 | 15.10 | A | Raman and infrared | 11.7 | F 52%, O 31%; stretches Mg–F |
| 137 | 511.9 | 15.35 | A | Raman and infrared | 13.4 | F 76%; stretches Mg–F |
| 138 | 514.0 | 15.41 | A | Raman and infrared | 18.7 | F 62%, Mg 31%; stretches Mg–F |
| 139 | 528.4 | 15.84 | A | Raman and infrared | 20.6 | F 53%, O 22%, Mg 22%; stretches Mg–F |
| 140 | 536.4 | 16.08 | A | Raman and infrared | 20.2 | F 60%, Mg 35%; stretches Mg–F |
| 141 | 545.0 | 16.34 | A | Raman and infrared | 18.3 | F 39%, Mg 30%, O 28%; stretches Mg–F |
| 142 | 548.1 | 16.43 | A | Raman and infrared | 10.4 | O 58%, F 24% |
| 143 | 556.3 | 16.68 | A | Raman and infrared | 12.8 | F 62%, Mg 34%; stretches Mg–F |
| 144 | 575.1 | 17.24 | A | Raman and infrared | 12.9 | F 45%, Mg 31%, O 22%; stretches Mg–F |
| 145 | 577.0 | 17.30 | A | Raman and infrared | 7.3 | O 54%, F 23%, Mg 19%; stretches Mg–F |
| 146 | 596.2 | 17.87 | A | Raman and infrared | 5.1 | O 77% |
| 147 | 598.7 | 17.95 | A | Raman and infrared | 6.8 | O 71%, F 16% |

The eigenvectors of the lowest and highest modes follow, weighted by mass and of unit length, with one partner of any degenerate set:

| Atom | 38 cm⁻¹ (A) | 42 cm⁻¹ (A) | 50 cm⁻¹ (A) | 596 cm⁻¹ (A) | 599 cm⁻¹ (A) |
| --- | --- | --- | --- | --- | --- |
| O1 | -0.088 -0.032 -0.051 | 0.028 -0.046 -0.032 | -0.185 -0.053 -0.072 | 0.180 -0.025 -0.319 | 0.016 -0.216 0.415 |
| O2 | -0.086 0.028 -0.048 | 0.028 0.035 -0.020 | -0.175 0.001 0.000 | -0.011 -0.160 -0.289 | -0.231 -0.005 0.430 |
| O3 | -0.082 0.043 0.028 | 0.036 0.037 0.012 | 0.083 0.010 -0.013 | -0.352 0.170 0.066 | -0.211 0.128 -0.050 |
| O4 | -0.097 0.018 0.005 | 0.048 -0.087 0.066 | 0.095 -0.067 0.027 | 0.533 0.281 -0.099 | 0.373 0.168 -0.141 |
| F1 | 0.113 -0.024 0.001 | -0.070 0.033 0.034 | 0.016 0.054 0.023 | 0.002 0.009 0.011 | 0.004 0.000 -0.014 |
| F2 | 0.121 -0.020 0.001 | -0.069 0.035 0.028 | 0.013 0.055 0.007 | -0.004 0.011 0.012 | 0.000 0.013 -0.011 |
| F3 | 0.108 -0.015 -0.004 | -0.067 0.050 0.021 | 0.017 0.050 0.030 | -0.009 0.012 0.006 | -0.002 -0.028 0.030 |
| F4 | 0.114 -0.020 0.012 | -0.063 0.005 0.000 | 0.016 0.030 -0.024 | -0.006 -0.012 -0.011 | 0.000 0.031 0.028 |
| F5 | 0.096 -0.040 -0.025 | -0.094 0.023 0.005 | 0.006 0.041 0.020 | -0.016 -0.027 0.102 | 0.007 0.012 -0.092 |
| F6 | 0.099 0.002 -0.010 | -0.093 0.022 -0.024 | 0.003 0.034 -0.028 | -0.014 0.022 0.094 | 0.002 -0.004 -0.073 |
| F7 | 0.094 -0.005 -0.007 | 0.031 0.005 0.038 | 0.040 0.016 0.017 | 0.015 0.032 -0.024 | 0.007 0.000 0.027 |
| F8 | 0.097 -0.020 0.003 | 0.031 0.033 0.027 | 0.038 0.015 0.004 | -0.011 0.010 -0.020 | -0.010 0.029 0.031 |
| F9 | 0.026 -0.005 0.002 | 0.156 0.041 0.030 | 0.105 0.014 0.021 | -0.020 0.100 -0.115 | -0.017 0.030 0.021 |
| F10 | 0.030 -0.003 0.019 | 0.136 -0.017 0.024 | 0.098 -0.044 0.007 | 0.015 0.065 0.024 | 0.008 0.090 0.119 |
| F11 | -0.088 0.057 -0.060 | -0.032 -0.022 -0.004 | -0.124 0.034 -0.048 | -0.019 -0.049 -0.012 | -0.005 -0.062 -0.085 |
| F12 | -0.018 0.044 0.068 | -0.112 -0.019 -0.044 | -0.002 0.005 -0.045 | -0.031 0.028 0.028 | -0.009 0.001 0.000 |
| F13 | 0.100 0.000 0.037 | 0.052 0.056 0.080 | 0.039 -0.018 -0.007 | -0.075 -0.081 -0.062 | 0.068 0.068 0.037 |
| F14 | 0.120 -0.027 -0.018 | -0.087 0.023 -0.010 | 0.008 0.044 -0.026 | -0.004 -0.018 0.023 | 0.003 0.028 -0.024 |
| F15 | 0.029 -0.026 -0.039 | -0.092 0.015 -0.014 | -0.017 0.004 -0.021 | 0.007 0.003 0.042 | 0.025 -0.043 -0.064 |
| F16 | 0.026 0.007 -0.035 | -0.088 0.001 -0.007 | -0.001 0.012 -0.012 | -0.006 -0.017 0.038 | -0.017 -0.008 -0.044 |
| F17 | 0.122 -0.018 -0.003 | -0.091 0.042 0.000 | 0.004 0.054 -0.023 | 0.002 0.001 0.019 | -0.006 0.029 -0.045 |
| F18 | 0.116 -0.027 -0.021 | -0.087 0.023 0.026 | 0.015 0.048 0.027 | 0.005 0.003 0.033 | -0.005 -0.020 -0.036 |
| F19 | 0.104 -0.024 -0.028 | -0.093 0.032 -0.024 | 0.007 0.053 -0.029 | 0.005 -0.001 0.026 | 0.000 -0.009 -0.028 |
| F20 | 0.103 -0.021 -0.036 | -0.093 0.034 -0.008 | 0.009 0.053 0.001 | 0.005 -0.010 0.028 | -0.006 -0.007 -0.025 |
| F21 | -0.319 -0.024 -0.038 | -0.048 -0.041 0.047 | 0.226 -0.030 0.061 | -0.004 -0.008 0.049 | -0.015 0.052 -0.015 |
| F22 | -0.077 -0.022 -0.036 | -0.019 -0.033 -0.014 | -0.104 -0.009 -0.021 | 0.001 -0.055 0.068 | 0.025 -0.012 -0.060 |
| F23 | 0.115 -0.016 -0.029 | -0.084 0.040 0.016 | 0.017 0.057 0.019 | -0.006 0.012 0.018 | 0.005 -0.036 -0.026 |
| F24 | 0.096 -0.011 0.024 | 0.053 -0.032 0.093 | 0.047 -0.012 0.056 | -0.037 0.026 -0.018 | 0.093 -0.102 0.070 |
| F25 | -0.084 0.007 0.025 | 0.014 -0.037 -0.039 | 0.125 -0.070 -0.002 | -0.033 -0.063 -0.039 | -0.027 -0.042 -0.039 |
| F26 | -0.015 0.007 -0.025 | -0.117 -0.022 -0.052 | 0.012 -0.016 -0.011 | 0.040 0.032 0.039 | 0.015 0.009 -0.002 |
| F27 | 0.099 -0.040 0.005 | 0.060 0.096 -0.089 | 0.061 -0.026 0.005 | 0.039 0.048 -0.005 | -0.085 -0.112 0.042 |
| F28 | 0.107 0.029 0.014 | 0.054 -0.064 -0.083 | 0.055 0.014 -0.052 | 0.069 -0.089 -0.037 | -0.079 0.100 0.009 |
| Mg1 | 0.116 -0.028 -0.046 | -0.104 0.026 0.002 | 0.011 0.051 0.012 | -0.006 0.008 -0.074 | 0.002 0.029 0.070 |
| Mg2 | 0.119 -0.021 -0.041 | -0.104 0.039 -0.019 | 0.008 0.055 -0.028 | -0.006 0.002 -0.073 | -0.001 -0.010 0.076 |
| Mg3 | 0.133 -0.030 0.006 | -0.078 0.025 0.027 | 0.015 0.046 -0.009 | 0.002 0.015 -0.008 | 0.001 -0.052 0.014 |
| Mg4 | 0.129 -0.019 -0.015 | -0.080 0.040 0.045 | 0.017 0.059 0.033 | -0.003 -0.037 -0.020 | -0.004 0.036 0.011 |
| Mg5 | 0.125 -0.023 -0.008 | -0.093 0.040 0.016 | 0.017 0.063 0.035 | 0.022 0.005 -0.074 | 0.000 0.026 0.053 |
| Mg6 | 0.128 -0.026 0.007 | -0.091 0.042 -0.022 | 0.015 0.066 -0.035 | 0.018 -0.003 -0.062 | 0.002 -0.026 0.052 |
| Mg7 | 0.099 -0.021 0.003 | 0.068 0.035 0.013 | 0.052 0.006 0.012 | -0.007 -0.076 0.080 | 0.013 0.045 -0.075 |
| Mg8 | 0.106 0.005 0.018 | 0.063 -0.002 0.003 | 0.042 -0.006 -0.018 | -0.011 0.009 0.045 | 0.018 -0.097 -0.097 |
| Mg9 | 0.019 -0.045 -0.023 | -0.097 0.016 -0.006 | 0.011 0.008 0.010 | 0.036 0.066 -0.066 | 0.010 0.039 0.124 |
| Mg10 | 0.005 0.016 -0.013 | -0.121 -0.012 -0.022 | -0.021 0.011 -0.018 | 0.003 -0.006 -0.053 | -0.008 0.027 0.085 |
| Sn1 | -0.280 0.067 -0.057 | -0.102 -0.182 0.033 | 0.295 -0.148 0.144 | -0.025 0.004 0.006 | -0.020 -0.017 0.041 |
| Sn2 | -0.087 0.038 0.136 | -0.361 -0.006 -0.145 | -0.032 0.036 -0.137 | 0.008 -0.024 -0.035 | 0.003 -0.013 0.011 |
| Sn3 | 0.204 -0.048 0.033 | 0.395 0.141 0.035 | 0.070 0.016 0.190 | -0.016 0.002 0.069 | 0.020 0.047 -0.121 |
| Sn4 | 0.218 0.018 0.042 | 0.375 -0.059 0.012 | 0.025 -0.048 -0.032 | -0.015 0.042 0.095 | 0.021 -0.019 -0.103 |
| Sn5 | -0.181 0.008 -0.056 | 0.175 -0.080 -0.043 | -0.498 -0.050 -0.002 | -0.005 0.019 0.038 | 0.017 0.092 -0.076 |
| Sn6 | -0.184 0.016 -0.062 | 0.196 -0.008 -0.006 | -0.434 -0.009 -0.058 | -0.014 0.067 0.054 | 0.006 0.002 -0.041 |
| Sn7 | -0.286 0.023 0.077 | -0.016 -0.047 -0.009 | 0.130 -0.059 -0.034 | -0.006 -0.099 -0.030 | -0.007 -0.055 -0.018 |
| Sn8 | -0.292 0.047 0.041 | -0.060 0.023 0.073 | 0.144 -0.045 -0.025 | -0.040 -0.092 0.051 | -0.029 -0.076 0.034 |

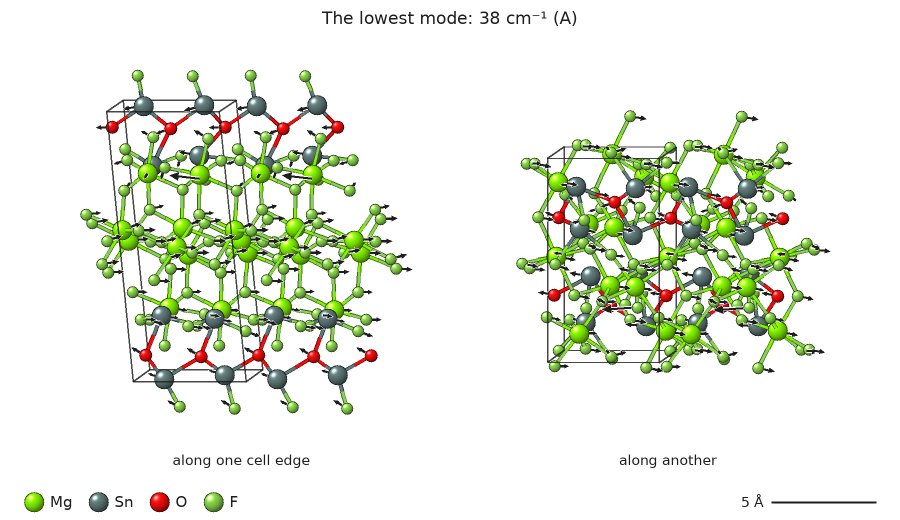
The lowest mode of ordering F1-1 (P1), at 38 cm⁻¹ (A). Its kinetic energy and motion: Sn 46%, F 37%. The arrows give the atoms' displacements, much enlarged and seen along two edges of the cell. Those under 15% of the largest are left out.

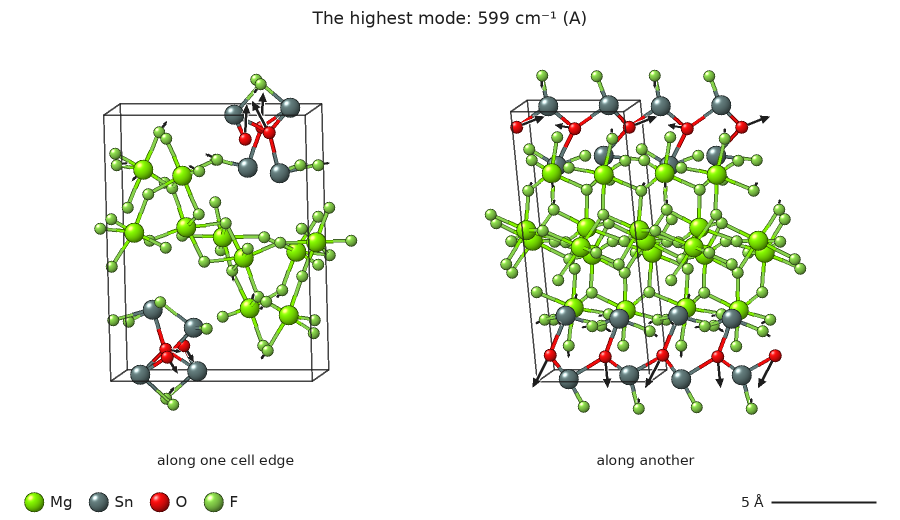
The highest mode of ordering F1-1 (P1), at 599 cm⁻¹ (A). Its kinetic energy and motion: O 71%, F 16%. The arrows give the atoms' displacements, much enlarged and seen along two edges of the cell. Those under 15% of the largest are left out.

#### Convergence and error bars

To test the settings, a mode was frozen in, by 0.03 Å for the atom that moves most, in both senses. The table has its normal coordinate Q in Å √amu, and the returned forces projected on it, in eV/(Å √amu). The frequency is 521.47 times the root of (F₋ − F₊)/2Q.

| Mode | k-mesh | Cutoff (eV) | Q | F₊ | F₋ | cm⁻¹ |
| --- | --- | --- | --- | --- | --- | --- |
| 69 cm⁻¹ (A) | 4×3×2 | 500 | 0.47887 | -0.008363 | 0.008253 | 68.68 |
| 69 cm⁻¹ (A) | 7×4×3 | 500 | 0.47887 | -0.008311 | 0.008300 | 68.68 |
| 69 cm⁻¹ (A) | 4×3×2 | 650 | 0.47887 | -0.008310 | 0.008315 | 68.70 |
| 599 cm⁻¹ (A) | 4×3×2 | 500 | 0.24589 | -0.326214 | 0.322698 | 599.01 |
| 599 cm⁻¹ (A) | 7×4×3 | 500 | 0.24589 | -0.326265 | 0.322677 | 599.03 |
| 599 cm⁻¹ (A) | 4×3×2 | 650 | 0.24589 | -0.325752 | 0.322646 | 598.78 |

So the mode at 69 cm⁻¹ (A) moves by 0.01 for the finer mesh, 0.02 for the higher cutoff, 0.02 for freezing the mode in place of single atoms and 0.07 for the noise in the force constants, which add in quadrature to ±0.1 cm⁻¹.

So the mode at 599 cm⁻¹ (A) moves by 0.01 for the finer mesh, 0.24 for the higher cutoff, 0.30 for freezing the mode in place of single atoms and 0.03 for the noise in the force constants, which add in quadrature to ±0.4 cm⁻¹.

The error bars are numerical, and rounded up. They leave out the functional's own error, which is usually the larger, and all effects of temperature.

#### Against the learned potential

The search for structures calculated the same modes in its learned interatomic potential, which is neither PET-MAD nor PET-OMat, and returned the frequencies in the last column.

| Place | DFT (cm⁻¹) | Potential (cm⁻¹) |
| --- | --- | --- |
| 1 | 38 | 38 |
| 2 | 42 | 43 |
| 3 | 50 | 52 |
| 4 | 53 | 53 |
| 5 | 56 | 55 |
| 6 | 62 | 58 |
| 7 | 65 | 65 |
| 8 | 67 | 70 |
| 9 | 69 | 70 |
| 10 | 72 | 73 |
| 11 | 75 | 76 |
| 12 | 78 | 78 |
| 13 | 83 | 83 |
| 14 | 87 | 87 |
| 15 | 88 | 89 |
| 16 | 94 | 92 |
| 17 | 95 | 94 |
| 18 | 96 | 97 |
| 19 | 98 | 100 |
| 20 | 104 | 106 |
| 21 | 107 | 107 |
| 22 | 110 | 109 |
| 23 | 111 | 115 |
| 24 | 118 | 118 |
| 25 | 119 | 120 |
| 26 | 124 | 127 |
| 27 | 126 | 128 |
| 28 | 128 | 129 |
| 29 | 131 | 133 |
| 30 | 132 | 134 |
| 31 | 135 | 138 |
| 32 | 139 | 140 |
| 33 | 139 | 142 |
| 34 | 147 | 149 |
| 35 | 147 | 150 |
| 36 | 150 | 152 |
| 37 | 153 | 155 |
| 38 | 156 | 159 |
| 39 | 158 | 160 |
| 40 | 162 | 165 |
| 41 | 168 | 170 |
| 42 | 170 | 172 |
| 43 | 173 | 177 |
| 44 | 177 | 179 |
| 45 | 179 | 181 |
| 46 | 181 | 183 |
| 47 | 183 | 186 |
| 48 | 185 | 189 |
| 49 | 188 | 192 |
| 50 | 191 | 193 |
| 51 | 196 | 199 |
| 52 | 201 | 203 |
| 53 | 203 | 206 |
| 54 | 206 | 207 |
| 55 | 208 | 211 |
| 56 | 213 | 215 |
| 57 | 217 | 221 |
| 58 | 220 | 222 |
| 59 | 222 | 224 |
| 60 | 226 | 228 |
| 61 | 228 | 230 |
| 62 | 229 | 231 |
| 63 | 234 | 238 |
| 64 | 239 | 240 |
| 65 | 244 | 246 |
| 66 | 245 | 247 |
| 67 | 249 | 250 |
| 68 | 250 | 251 |
| 69 | 251 | 253 |
| 70 | 255 | 257 |
| 71 | 262 | 264 |
| 72 | 266 | 267 |
| 73 | 266 | 269 |
| 74 | 272 | 275 |
| 75 | 274 | 277 |
| 76 | 281 | 281 |
| 77 | 284 | 286 |
| 78 | 286 | 288 |
| 79 | 291 | 291 |
| 80 | 293 | 295 |
| 81 | 296 | 297 |
| 82 | 301 | 301 |
| 83 | 304 | 304 |
| 84 | 307 | 311 |
| 85 | 311 | 314 |
| 86 | 313 | 316 |
| 87 | 313 | 316 |
| 88 | 316 | 317 |
| 89 | 317 | 319 |
| 90 | 324 | 327 |
| 91 | 326 | 330 |
| 92 | 331 | 334 |
| 93 | 336 | 340 |
| 94 | 339 | 343 |
| 95 | 343 | 347 |
| 96 | 355 | 357 |
| 97 | 358 | 359 |
| 98 | 359 | 362 |
| 99 | 364 | 366 |
| 100 | 366 | 369 |
| 101 | 367 | 371 |
| 102 | 371 | 373 |
| 103 | 373 | 379 |
| 104 | 382 | 382 |
| 105 | 387 | 387 |
| 106 | 391 | 392 |
| 107 | 393 | 393 |
| 108 | 402 | 403 |
| 109 | 405 | 408 |
| 110 | 409 | 414 |
| 111 | 412 | 414 |
| 112 | 414 | 417 |
| 113 | 418 | 418 |
| 114 | 424 | 425 |
| 115 | 426 | 428 |
| 116 | 429 | 429 |
| 117 | 430 | 434 |
| 118 | 432 | 437 |
| 119 | 435 | 438 |
| 120 | 442 | 443 |
| 121 | 444 | 446 |
| 122 | 446 | 449 |
| 123 | 449 | 453 |
| 124 | 454 | 458 |
| 125 | 458 | 460 |
| 126 | 462 | 463 |
| 127 | 463 | 465 |
| 128 | 466 | 467 |
| 129 | 473 | 473 |
| 130 | 477 | 478 |
| 131 | 479 | 481 |
| 132 | 485 | 486 |
| 133 | 490 | 495 |
| 134 | 494 | 497 |
| 135 | 498 | 502 |
| 136 | 504 | 508 |
| 137 | 512 | 512 |
| 138 | 514 | 515 |
| 139 | 528 | 534 |
| 140 | 536 | 541 |
| 141 | 545 | 549 |
| 142 | 548 | 553 |
| 143 | 556 | 560 |
| 144 | 575 | 577 |
| 145 | 577 | 589 |
| 146 | 596 | 602 |
| 147 | 599 | 610 |

Paired in order of frequency, the learned potential's 147 optical modes differ from DFT's by 3 cm⁻¹ in root mean square, and by 12 at most. Above 100 cm⁻¹ the potential is 0.9% higher at the median. Its lowest is 38 cm⁻¹ and its highest 610. Each method is on its own relaxed cell.

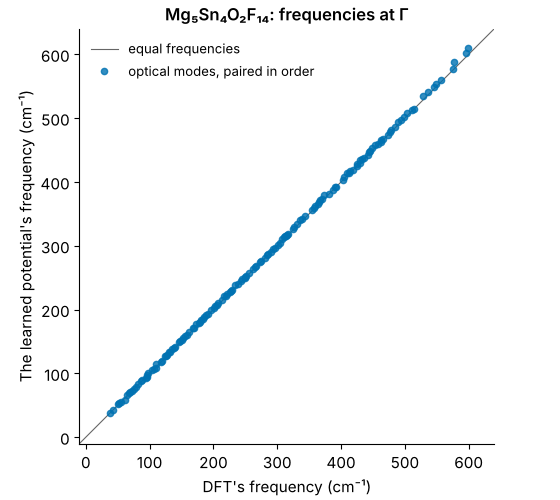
The optical frequencies at Γ of ordering F1-1 (P1), in the learned potential against DFT, paired in order of frequency and not by symmetry. An imaginary frequency is drawn as negative.

### Ordering F1-4 (P1)

#### The relaxed cell

Frequencies are curvatures of the energy at its minimum, and a low one moves a lot with a small error in the structure. So the cell and the atoms were relaxed again with the settings that give the forces: r²SCAN+rVV10 in our DFT code, with projector-augmented waves up to 500 eV and a mesh of 4×3×2 k-points through Γ. All the runs here are without spin polarisation or spin–orbit coupling. Our DFT code's steps follow, between which the energy can also shift slightly as the basis follows the cell. The aim was forces under 0.004 eV/Å and stresses under 0.01 GPa.

| Step | Energy above the lowest (meV/atom) | Largest force component (eV/Å) | Pressure (GPa) |
| --- | --- | --- | --- |
| 1 | 0.231 | 0.0830 | 0.301 |
| 2 | 0.059 | 0.0655 | 0.244 |
| 3 | 0.006 | 0.0264 | -0.019 |
| 4 | 0.001 | 0.0076 | -0.007 |
| 5 | 0.000 | 0.0012 | -0.001 |

The volume went from 13.699 to 13.786 Å³ per atom. The total energy at rest is -1851.0086 eV per atom, which compares only with runs of the same build and settings. The space group is P1 and the point group 1. The gap on this mesh is 2.66 eV. The primitive cell that it returned, averaged over that symmetry, has these vectors, as rows in Å. They fix the Cartesian axes x, y and z of every tensor below:

```
 5.4082  -0.0006   0.0066
 0.0365   9.8427   0.0009
 1.1413   0.1290  12.9506
```

| Atom | Fractional coordinates in the primitive cell |
| --- | --- |
| O1 | 0.90161 0.69889 0.07624 |
| O2 | 0.60602 0.19626 0.91435 |
| O3 | 0.10591 0.28042 0.91871 |
| O4 | 0.20153 0.95086 0.42088 |
| F1 | 0.40584 0.77738 0.06839 |
| F2 | 0.85034 0.30237 0.49112 |
| F3 | 0.34877 0.18692 0.49262 |
| F4 | 0.23060 0.44179 0.38030 |
| F5 | 0.72582 0.05772 0.38250 |
| F6 | 0.78567 0.54976 0.62012 |
| F7 | 0.29307 0.93748 0.61669 |
| F8 | 0.57274 0.28832 0.29853 |
| F9 | 0.06843 0.21154 0.29915 |
| F10 | 0.35356 0.27323 0.10529 |
| F11 | 0.85105 0.20166 0.10380 |
| F12 | 0.12827 0.76903 0.88908 |
| F13 | 0.51571 0.95078 0.80783 |
| F14 | 0.97759 0.96448 0.21012 |
| F15 | 0.94334 0.78719 0.69066 |
| F16 | 0.43084 0.69904 0.69838 |
| F17 | 0.82864 0.03135 0.56308 |
| F18 | 0.33176 0.45133 0.56531 |
| F19 | 0.67038 0.80191 0.50445 |
| F20 | 0.16775 0.67809 0.50621 |
| F21 | 0.07446 0.26764 0.70667 |
| F22 | 0.63995 0.70633 0.89025 |
| F23 | 0.69617 0.53298 0.43476 |
| F24 | 0.47912 0.52388 0.18388 |
| F25 | 0.95449 0.50775 0.80842 |
| F26 | 0.00784 0.01677 0.80250 |
| F27 | 0.98750 0.47030 0.19660 |
| F28 | 0.47829 0.01726 0.21246 |
| Mg1 | 0.49913 0.63309 0.55222 |
| Mg2 | 0.00934 0.85545 0.54363 |
| Mg3 | 0.02681 0.13277 0.44158 |
| Mg4 | 0.52138 0.35196 0.44320 |
| Mg5 | 0.01056 0.48649 0.50323 |
| Mg6 | 0.50469 0.99593 0.49699 |
| Mg7 | 0.27216 0.36416 0.23716 |
| Mg8 | 0.76748 0.12742 0.24047 |
| Mg9 | 0.74514 0.64266 0.75429 |
| Mg10 | 0.23301 0.86473 0.75775 |
| Sn1 | 0.28146 0.38393 0.79476 |
| Sn2 | 0.71529 0.13809 0.75922 |
| Sn3 | 0.77082 0.64548 0.22668 |
| Sn4 | 0.25547 0.86124 0.28058 |
| Sn5 | 0.22417 0.61479 0.00321 |
| Sn6 | 0.75946 0.86088 0.99254 |
| Sn7 | 0.27254 0.12066 0.99492 |
| Sn8 | 0.76654 0.35190 0.99286 |

#### Displaced cells and force constants

Each atom that symmetry doesn't relate to an earlier one was moved by 0.015 Å, in as many directions as its site's symmetry needs, and in both senses unless symmetry turns one into the other. That takes 300 cells, where there would be 300 without symmetry. Our DFT code returned these energies in eV (at zero smearing) and forces along x, y and z in eV/Å, with the shifts in Å:

```
at rest; energy -92550.429006
O1 0.00020 0.00109 -0.00062
O2 -0.00030 0.00072 -0.00001
O3 0.00059 -0.00075 -0.00059
O4 0.00021 -0.00012 -0.00013
F1 0.00018 0.00016 -0.00073
F2 0.00001 -0.00010 0.00005
F3 0.00019 -0.00006 0.00019
F4 0.00016 -0.00009 -0.00008
F5 -0.00002 -0.00004 -0.00004
F6 -0.00002 0.00012 -0.00053
F7 -0.00001 -0.00007 0.00031
F8 -0.00008 0.00015 -0.00001
F9 -0.00006 -0.00025 -0.00003
F10 0.00005 -0.00032 -0.00070
F11 -0.00035 -0.00009 -0.00064
F12 0.00032 0.00053 -0.00021
F13 0.00009 0.00052 -0.00035
F14 -0.00029 0.00033 -0.00011
F15 0.00020 0.00038 0.00029
F16 -0.00006 0.00024 -0.00001
F17 -0.00037 0.00034 0.00061
F18 0.00009 -0.00017 -0.00006
F19 0.00019 0.00023 0.00020
F20 0.00002 0.00024 0.00008
F21 -0.00019 0.00030 0.00019
F22 -0.00038 0.00007 0.00015
F23 -0.00005 0.00012 -0.00005
F24 -0.00019 -0.00015 -0.00006
F25 0.00017 -0.00070 0.00001
F26 -0.00002 -0.00032 -0.00041
F27 -0.00022 0.00033 -0.00004
F28 0.00029 0.00013 -0.00028
Mg1 0.00003 -0.00082 0.00024
Mg2 -0.00018 -0.00048 -0.00068
Mg3 0.00013 0.00010 -0.00009
Mg4 -0.00007 0.00026 0.00016
Mg5 -0.00014 -0.00021 0.00031
Mg6 -0.00001 0.00010 -0.00078
Mg7 -0.00021 0.00013 0.00055
Mg8 -0.00029 0.00007 0.00040
Mg9 -0.00036 -0.00082 0.00041
Mg10 -0.00005 0.00021 -0.00014
Sn1 0.00102 0.00041 -0.00119
Sn2 0.00014 -0.00022 0.00026
Sn3 -0.00002 0.00014 0.00036
Sn4 0.00028 -0.00067 0.00072
Sn5 -0.00027 -0.00062 0.00049
Sn6 -0.00035 -0.00062 0.00095
Sn7 -0.00036 0.00002 0.00088
Sn8 0.00037 0.00037 0.00077

O1 moved by 0.01500 0.00000 0.00002; energy -92550.427856
O1 -0.15457 0.06461 0.05374
O2 -0.00043 -0.00237 0.00179
O3 0.00065 -0.00621 0.00008
O4 0.00040 0.00013 -0.00047
F1 0.03989 0.00306 0.00235
F2 -0.00022 0.00052 -0.00063
F3 0.00022 0.00006 -0.00035
F4 0.00010 0.00060 -0.00074
F5 -0.00014 -0.00025 -0.00046
F6 -0.00002 0.00030 -0.00239
F7 0.00004 -0.00011 -0.00023
F8 -0.00014 0.00075 0.00024
F9 -0.00001 -0.00025 0.00017
F10 -0.00008 -0.00172 0.00023
F11 -0.00011 -0.00270 0.00097
F12 -0.00098 0.00782 -0.00973
F13 0.00145 -0.00078 0.00266
F14 -0.00071 -0.00013 0.00060
F15 -0.00012 0.00077 -0.00067
F16 0.00035 0.00062 -0.00095
F17 -0.00025 -0.00016 -0.00060
F18 0.00031 0.00020 -0.00205
F19 0.00017 -0.00034 -0.00105
F20 -0.00014 0.00011 -0.00076
F21 -0.00265 -0.00151 -0.00104
F22 0.00908 0.00674 0.00607
F23 0.00065 0.00229 -0.00464
F24 0.00490 0.00303 -0.00150
F25 -0.00103 -0.00088 -0.00124
F26 -0.00010 -0.00212 0.00243
F27 -0.00314 -0.00020 0.00824
F28 -0.00001 -0.00128 0.00008
Mg1 -0.00056 -0.00092 0.00345
Mg2 0.00007 0.00011 0.00083
Mg3 0.00021 0.00007 0.00081
Mg4 -0.00061 -0.00131 0.00172
Mg5 0.00085 -0.00110 0.00315
Mg6 -0.00007 0.00077 0.00044
Mg7 -0.00118 -0.00143 -0.00120
Mg8 0.00015 0.00087 -0.00010
Mg9 0.00000 -0.00265 0.00157
Mg10 -0.00050 -0.00209 0.00175
Sn1 0.00303 0.00478 0.00183
Sn2 0.00022 0.00298 -0.00260
Sn3 0.01842 -0.00329 -0.02585
Sn4 -0.00105 0.00093 -0.00036
Sn5 0.06537 -0.04894 -0.04258
Sn6 0.02154 -0.02916 0.00820
Sn7 -0.00174 0.00527 -0.00127
Sn8 0.00250 0.00463 0.00005

O1 moved by -0.01500 0.00000 -0.00002; energy -92550.427876
O1 0.14965 -0.06052 -0.05031
O2 -0.00016 0.00379 -0.00180
O3 0.00052 0.00464 -0.00124
O4 0.00001 -0.00036 0.00022
F1 -0.03954 -0.00228 -0.00398
F2 0.00023 -0.00071 0.00072
F3 0.00016 -0.00017 0.00072
F4 0.00022 -0.00078 0.00058
F5 0.00009 0.00015 0.00038
F6 -0.00003 -0.00006 0.00130
F7 -0.00005 -0.00002 0.00084
F8 0.00000 -0.00043 -0.00026
F9 -0.00012 -0.00026 -0.00024
F10 0.00017 0.00106 -0.00162
F11 -0.00059 0.00250 -0.00224
F12 0.00157 -0.00669 0.00910
F13 -0.00124 0.00181 -0.00331
F14 0.00015 0.00074 -0.00081
F15 0.00051 0.00000 0.00122
F16 -0.00046 -0.00014 0.00089
F17 -0.00049 0.00084 0.00182
F18 -0.00012 -0.00053 0.00191
F19 0.00020 0.00078 0.00142
F20 0.00018 0.00037 0.00092
F21 0.00223 0.00208 0.00141
F22 -0.00983 -0.00654 -0.00588
F23 -0.00075 -0.00201 0.00445
F24 -0.00529 -0.00342 0.00155
F25 0.00135 -0.00054 0.00124
F26 0.00006 0.00149 -0.00324
F27 0.00262 0.00082 -0.00829
F28 0.00059 0.00155 -0.00063
Mg1 0.00060 -0.00071 -0.00291
Mg2 -0.00041 -0.00106 -0.00217
Mg3 0.00005 0.00013 -0.00097
Mg4 0.00046 0.00181 -0.00138
Mg5 -0.00111 0.00067 -0.00249
Mg6 0.00005 -0.00056 -0.00199
Mg7 0.00077 0.00169 0.00228
Mg8 -0.00073 -0.00071 0.00089
Mg9 -0.00072 0.00101 -0.00073
Mg10 0.00038 0.00248 -0.00199
Sn1 -0.00096 -0.00389 -0.00414
Sn2 0.00006 -0.00338 0.00309
Sn3 -0.01813 0.00350 0.02640
Sn4 0.00164 -0.00227 0.00177
Sn5 -0.06059 0.04443 0.03996
Sn6 -0.02244 0.02884 -0.00693
Sn7 0.00102 -0.00519 0.00301
Sn8 -0.00176 -0.00384 0.00148

O1 moved by 0.00006 0.01500 0.00000; energy -92550.427984
O1 0.06285 -0.13822 0.05696
O2 0.00196 0.01344 0.00061
O3 -0.00325 0.00830 -0.00181
O4 -0.00018 -0.00034 -0.00049
F1 -0.00439 -0.01187 -0.00130
F2 0.00004 0.00033 -0.00025
F3 0.00014 0.00043 -0.00011
F4 -0.00003 0.00016 -0.00131
F5 -0.00006 0.00028 0.00028
F6 0.00000 -0.00043 -0.00081
F7 -0.00001 -0.00009 -0.00111
F8 -0.00015 0.00131 -0.00023
F9 0.00007 0.00138 -0.00021
F10 0.00188 0.00518 0.00131
F11 -0.00202 0.00589 -0.00129
F12 0.00712 -0.00671 -0.00534
F13 -0.00268 0.00425 -0.00806
F14 0.00247 0.00093 0.00559
F15 0.00008 -0.00038 -0.00085
F16 0.00002 -0.00092 -0.00095
F17 -0.00047 0.00063 0.00048
F18 0.00016 -0.00033 -0.00003
F19 0.00023 -0.00018 -0.00049
F20 -0.00003 -0.00032 -0.00034
F21 0.00237 0.00245 0.00064
F22 -0.00818 -0.01568 -0.00141
F23 -0.00017 0.00025 -0.00047
F24 0.00107 0.00078 -0.00452
F25 0.00029 -0.00130 0.00108
F26 -0.00011 0.00339 -0.00575
F27 -0.00258 0.00964 -0.01268
F28 -0.00079 -0.00081 0.00195
Mg1 -0.00009 0.00014 0.00137
Mg2 0.00010 0.00000 0.00077
Mg3 0.00002 -0.00074 0.00022
Mg4 0.00009 -0.00056 0.00104
Mg5 -0.00025 -0.00001 0.00129
Mg6 -0.00012 -0.00004 0.00000
Mg7 0.00163 -0.00431 0.00164
Mg8 -0.00010 -0.00313 -0.00143
Mg9 -0.00044 0.00245 0.00099
Mg10 0.00019 0.00231 0.00320
Sn1 -0.00086 -0.00373 -0.00252
Sn2 0.00033 -0.00755 0.00528
Sn3 0.00031 0.02179 -0.01335
Sn4 -0.00038 0.00363 -0.00405
Sn5 -0.03270 0.04961 0.01715
Sn6 -0.02563 0.08184 -0.03045
Sn7 -0.00041 -0.01337 0.00212
Sn8 0.00269 -0.00968 -0.00237

O1 moved by -0.00006 -0.01500 0.00000; energy -92550.427970
O1 -0.06098 0.13667 -0.05453
O2 -0.00258 -0.01202 -0.00069
O3 0.00444 -0.00973 0.00063
O4 0.00061 0.00007 0.00020
F1 0.00458 0.01206 -0.00004
F2 -0.00003 -0.00051 0.00034
F3 0.00024 -0.00055 0.00048
F4 0.00036 -0.00032 0.00116
F5 0.00001 -0.00038 -0.00035
F6 -0.00005 0.00066 -0.00029
F7 0.00000 -0.00004 0.00169
F8 -0.00001 -0.00099 0.00022
F9 -0.00019 -0.00189 0.00016
F10 -0.00178 -0.00580 -0.00268
F11 0.00132 -0.00606 0.00004
F12 -0.00647 0.00770 0.00485
F13 0.00284 -0.00318 0.00728
F14 -0.00296 -0.00023 -0.00566
F15 0.00032 0.00114 0.00140
F16 -0.00014 0.00139 0.00089
F17 -0.00026 0.00004 0.00072
F18 0.00004 0.00000 -0.00011
F19 0.00014 0.00062 0.00085
F20 0.00006 0.00080 0.00049
F21 -0.00275 -0.00185 -0.00026
F22 0.00743 0.01567 0.00169
F23 0.00007 0.00004 0.00025
F24 -0.00146 -0.00104 0.00449
F25 0.00005 -0.00010 -0.00105
F26 0.00008 -0.00400 0.00490
F27 0.00228 -0.00940 0.01305
F28 0.00135 0.00103 -0.00248
Mg1 0.00013 -0.00177 -0.00082
Mg2 -0.00045 -0.00094 -0.00208
Mg3 0.00023 0.00095 -0.00039
Mg4 -0.00024 0.00104 -0.00070
Mg5 0.00000 -0.00043 -0.00063
Mg6 0.00011 0.00025 -0.00154
Mg7 -0.00209 0.00455 -0.00057
Mg8 -0.00046 0.00327 0.00219
Mg9 -0.00028 -0.00407 -0.00014
Mg10 -0.00028 -0.00187 -0.00343
Sn1 0.00292 0.00454 0.00018
Sn2 -0.00008 0.00707 -0.00470
Sn3 -0.00034 -0.02131 0.01393
Sn4 0.00091 -0.00485 0.00541
Sn5 0.03342 -0.05084 -0.01691
Sn6 0.02228 -0.07896 0.02904
Sn7 -0.00025 0.01329 -0.00036
Sn8 -0.00203 0.01039 0.00389

O1 moved by 0.00132 0.00015 0.01494; energy -92550.427372
O1 0.04106 0.06104 -0.22350
O2 0.00044 -0.00183 0.00358
O3 -0.00005 -0.00134 0.00242
O4 0.00019 0.00399 0.00669
F1 0.00246 -0.00103 -0.01399
F2 0.00050 -0.00203 0.00233
F3 0.00057 0.00009 0.00229
F4 0.00059 -0.00234 0.00215
F5 0.00004 0.00097 0.00111
F6 -0.00008 0.00065 0.00532
F7 0.00004 -0.00005 0.00543
F8 -0.00018 -0.00214 -0.00165
F9 -0.00008 -0.00087 -0.00119
F10 0.00030 -0.00378 -0.00804
F11 -0.00051 0.00183 -0.00784
F12 -0.00886 -0.00328 0.01788
F13 0.00092 -0.00192 0.00399
F14 -0.00427 0.00894 -0.00494
F15 0.00040 0.00020 0.00541
F16 -0.00011 0.00104 0.00540
F17 -0.00110 0.00162 0.00524
F18 -0.00059 -0.00092 0.00482
F19 0.00028 0.00182 0.00503
F20 0.00045 0.00063 0.00395
F21 0.00054 0.00068 0.00264
F22 0.00504 -0.00238 0.01155
F23 -0.00069 -0.00584 0.01283
F24 -0.01206 -0.00843 -0.01322
F25 -0.00006 0.00027 0.00110
F26 -0.00007 -0.00168 0.00242
F27 0.00709 -0.01464 -0.00290
F28 0.00374 0.00671 -0.00679
Mg1 0.00134 -0.00151 -0.01092
Mg2 -0.00046 -0.00194 -0.00942
Mg3 0.00068 -0.00095 -0.00342
Mg4 0.00113 0.00523 -0.00445
Mg5 -0.00236 0.00216 -0.00826
Mg6 -0.00080 -0.00200 -0.00690
Mg7 -0.00224 0.00783 0.00642
Mg8 0.00000 -0.00214 0.00715
Mg9 0.00006 -0.00328 -0.00987
Mg10 -0.00009 0.00184 -0.00987
Sn1 0.00061 -0.00032 -0.00725
Sn2 0.00089 0.00232 -0.00696
Sn3 -0.01937 -0.00962 0.12868
Sn4 -0.00076 -0.01490 0.00547
Sn5 -0.02750 0.01092 0.04602
Sn6 0.01281 -0.03462 0.04264
Sn7 -0.00038 0.00519 0.00558
Sn8 0.00054 -0.00006 0.00581

O1 moved by -0.00132 -0.00015 -0.01494; energy -92550.427425
O1 -0.03769 -0.05794 0.21496
O2 -0.00103 0.00325 -0.00357
O3 0.00122 -0.00014 -0.00357
O4 0.00023 -0.00419 -0.00688
F1 -0.00220 0.00131 0.01254
F2 -0.00048 0.00181 -0.00221
F3 -0.00018 -0.00021 -0.00189
F4 -0.00028 0.00214 -0.00229
F5 -0.00009 -0.00105 -0.00118
F6 0.00003 -0.00041 -0.00634
F7 -0.00004 -0.00008 -0.00477
F8 0.00003 0.00242 0.00161
F9 -0.00005 0.00035 0.00111
F10 -0.00019 0.00309 0.00657
F11 -0.00020 -0.00199 0.00649
F12 0.00992 0.00461 -0.01908
F13 -0.00068 0.00297 -0.00463
F14 0.00366 -0.00820 0.00466
F15 -0.00001 0.00057 -0.00482
F16 0.00000 -0.00057 -0.00542
F17 0.00035 -0.00091 -0.00397
F18 0.00078 0.00058 -0.00489
F19 0.00010 -0.00136 -0.00460
F20 -0.00041 -0.00014 -0.00375
F21 -0.00091 -0.00008 -0.00222
F22 -0.00612 0.00255 -0.01151
F23 0.00060 0.00605 -0.01284
F24 0.01156 0.00802 0.01297
F25 0.00043 -0.00169 -0.00105
F26 0.00000 0.00106 -0.00319
F27 -0.00744 0.01499 0.00286
F28 -0.00313 -0.00638 0.00617
Mg1 -0.00128 -0.00012 0.01132
Mg2 0.00011 0.00097 0.00799
Mg3 -0.00042 0.00114 0.00321
Mg4 -0.00126 -0.00467 0.00472
Mg5 0.00207 -0.00256 0.00881
Mg6 0.00078 0.00217 0.00529
Mg7 0.00180 -0.00750 -0.00527
Mg8 -0.00059 0.00227 -0.00630
Mg9 -0.00077 0.00166 0.01065
Mg10 -0.00002 -0.00148 0.00958
Sn1 0.00140 0.00113 0.00480
Sn2 -0.00061 -0.00273 0.00740
Sn3 0.01633 0.00732 -0.11885
Sn4 0.00140 0.01345 -0.00391
Sn5 0.02805 -0.01267 -0.04508
Sn6 -0.01462 0.03564 -0.04165
Sn7 -0.00032 -0.00513 -0.00376
Sn8 0.00019 0.00080 -0.00419

O2 moved by 0.01500 0.00000 0.00002; energy -92550.427940
O1 0.00006 0.00335 0.00011
O2 -0.14119 -0.06021 0.01999
O3 0.05500 -0.00429 -0.00101
O4 0.00034 -0.00052 -0.00157
F1 0.00119 0.00397 -0.00103
F2 0.00008 0.00012 -0.00036
F3 -0.00004 0.00003 -0.00049
F4 0.00023 -0.00017 -0.00015
F5 -0.00002 -0.00014 -0.00101
F6 -0.00021 0.00008 -0.00044
F7 -0.00027 -0.00081 -0.00030
F8 -0.00035 -0.00021 -0.00051
F9 0.00025 -0.00053 -0.00068
F10 0.00013 -0.00598 -0.00710
F11 0.00905 -0.00675 0.00597
F12 0.00016 0.00192 -0.00008
F13 -0.00072 0.00103 0.00553
F14 0.00006 0.00187 -0.00277
F15 0.00006 -0.00017 0.00036
F16 -0.00001 -0.00024 0.00025
F17 0.00065 -0.00042 -0.00138
F18 0.00015 -0.00001 0.00045
F19 0.00012 -0.00005 -0.00004
F20 0.00004 0.00016 -0.00010
F21 -0.00402 -0.00049 0.00061
F22 0.00009 0.00212 0.00092
F23 -0.00010 0.00017 -0.00014
F24 -0.00068 0.00033 0.00117
F25 0.00198 -0.00097 -0.00101
F26 0.00350 -0.00389 -0.00379
F27 0.00057 0.00085 0.00152
F28 -0.00030 0.00094 -0.00200
Mg1 0.00012 -0.00057 0.00015
Mg2 -0.00035 0.00027 0.00018
Mg3 -0.00003 0.00014 0.00143
Mg4 0.00003 -0.00003 0.00077
Mg5 -0.00027 -0.00046 0.00043
Mg6 0.00041 0.00069 0.00106
Mg7 -0.00055 0.00238 0.00204
Mg8 -0.00044 0.00162 0.00110
Mg9 0.00018 -0.00071 0.00036
Mg10 -0.00108 0.00166 -0.00140
Sn1 -0.00239 0.00089 -0.00407
Sn2 0.01066 0.00722 -0.00307
Sn3 0.00002 -0.00175 -0.00108
Sn4 0.00081 -0.00260 0.00355
Sn5 -0.00181 -0.00524 0.00015
Sn6 -0.00065 -0.00522 -0.00004
Sn7 0.04552 0.03536 -0.02767
Sn8 0.02404 0.03535 0.01521

O2 moved by -0.01500 0.00000 -0.00002; energy -92550.427930
O1 0.00033 -0.00119 -0.00134
O2 0.14450 0.06169 -0.02477
O3 -0.05397 0.00341 -0.00003
O4 0.00008 0.00029 0.00135
F1 -0.00085 -0.00369 -0.00042
F2 -0.00007 -0.00034 0.00048
F3 0.00043 -0.00016 0.00089
F4 0.00008 -0.00001 -0.00001
F5 -0.00003 0.00004 0.00097
F6 0.00017 0.00016 -0.00064
F7 0.00027 0.00070 0.00091
F8 0.00020 0.00053 0.00051
F9 -0.00038 0.00002 0.00064
F10 -0.00003 0.00541 0.00590
F11 -0.00977 0.00662 -0.00711
F12 0.00047 -0.00088 -0.00034
F13 0.00098 -0.00001 -0.00630
F14 -0.00064 -0.00125 0.00258
F15 0.00033 0.00094 0.00020
F16 -0.00010 0.00073 -0.00029
F17 -0.00143 0.00117 0.00273
F18 0.00004 -0.00034 -0.00058
F19 0.00026 0.00053 0.00044
F20 -0.00001 0.00033 0.00026
F21 0.00363 0.00104 -0.00032
F22 -0.00085 -0.00200 -0.00063
F23 0.00000 0.00006 0.00004
F24 0.00031 -0.00063 -0.00130
F25 -0.00162 -0.00041 0.00105
F26 -0.00352 0.00314 0.00283
F27 -0.00101 -0.00019 -0.00163
F28 0.00089 -0.00070 0.00146
Mg1 -0.00007 -0.00108 0.00035
Mg2 0.00002 -0.00127 -0.00156
Mg3 0.00029 0.00007 -0.00166
Mg4 -0.00017 0.00057 -0.00047
Mg5 0.00000 0.00006 0.00019
Mg6 -0.00045 -0.00052 -0.00268
Mg7 0.00014 -0.00215 -0.00098
Mg8 -0.00013 -0.00148 -0.00035
Mg9 -0.00090 -0.00095 0.00047
Mg10 0.00096 -0.00125 0.00117
Sn1 0.00441 -0.00020 0.00191
Sn2 -0.01039 -0.00756 0.00405
Sn3 -0.00005 0.00205 0.00179
Sn4 -0.00026 0.00127 -0.00216
Sn5 0.00129 0.00403 0.00083
Sn6 -0.00002 0.00407 0.00196
Sn7 -0.05056 -0.03752 0.03236
Sn8 -0.02280 -0.03306 -0.01277

O2 moved by 0.00006 0.01500 0.00000; energy -92550.428030
O1 -0.00285 0.01381 -0.00299
O2 -0.06309 -0.13126 -0.05993
O3 0.00674 -0.01555 -0.00155
O4 0.00006 0.00041 0.00081
F1 0.00515 0.00794 -0.00093
F2 -0.00014 -0.00098 0.00075
F3 0.00041 -0.00073 0.00084
F4 0.00013 -0.00035 0.00064
F5 0.00001 -0.00042 0.00034
F6 0.00009 0.00054 -0.00134
F7 0.00014 0.00058 0.00159
F8 0.00001 -0.00072 0.00076
F9 -0.00016 -0.00133 0.00053
F10 -0.00492 -0.00693 0.00172
F11 0.00619 -0.01653 0.00045
F12 -0.00180 0.00597 -0.00146
F13 0.00224 0.00708 0.00953
F14 -0.00038 0.00180 -0.00286
F15 0.00034 0.00202 0.00049
F16 -0.00005 0.00275 0.00002
F17 -0.00070 0.00169 0.00268
F18 -0.00001 -0.00034 -0.00160
F19 0.00027 0.00107 0.00047
F20 -0.00001 0.00100 0.00017
F21 -0.00804 -0.00680 -0.00269
F22 0.00169 0.00697 0.00164
F23 0.00005 0.00018 0.00004
F24 -0.00064 0.00237 0.00352
F25 -0.00211 0.00090 -0.00130
F26 -0.00210 0.00155 0.00386
F27 0.00102 0.00357 0.00451
F28 0.00007 0.00057 -0.00181
Mg1 -0.00006 -0.00232 0.00064
Mg2 -0.00010 -0.00206 -0.00173
Mg3 0.00051 0.00092 -0.00144
Mg4 -0.00053 0.00155 -0.00077
Mg5 0.00029 0.00013 0.00031
Mg6 -0.00043 -0.00031 -0.00229
Mg7 -0.00044 0.00242 -0.00177
Mg8 -0.00058 0.00292 0.00054
Mg9 -0.00001 -0.00526 0.00164
Mg10 -0.00126 -0.00472 -0.00187
Sn1 0.00418 0.00570 0.00541
Sn2 0.00774 0.01902 0.00595
Sn3 -0.00068 -0.00607 -0.00235
Sn4 0.00085 -0.00342 0.00218
Sn5 -0.00160 -0.01492 -0.00093
Sn6 -0.00170 -0.01542 0.00433
Sn7 0.01875 0.04501 -0.00902
Sn8 0.03748 0.09610 0.04429

O2 moved by -0.00006 -0.01500 0.00000; energy -92550.428028
O1 0.00330 -0.01169 0.00181
O2 0.05974 0.12887 0.05657
O3 -0.00537 0.01383 0.00025
O4 0.00035 -0.00063 -0.00103
F1 -0.00481 -0.00756 -0.00052
F2 0.00015 0.00075 -0.00063
F3 -0.00002 0.00060 -0.00043
F4 0.00019 0.00016 -0.00079
F5 -0.00005 0.00033 -0.00039
F6 -0.00014 -0.00031 0.00026
F7 -0.00014 -0.00069 -0.00098
F8 -0.00016 0.00102 -0.00077
F9 0.00003 0.00081 -0.00058
F10 0.00504 0.00627 -0.00307
F11 -0.00692 0.01619 -0.00173
F12 0.00244 -0.00490 0.00101
F13 -0.00216 -0.00642 -0.01059
F14 -0.00018 -0.00114 0.00264
F15 0.00006 -0.00124 0.00006
F16 -0.00007 -0.00227 -0.00007
F17 -0.00008 -0.00093 -0.00132
F18 0.00020 0.00000 0.00147
F19 0.00011 -0.00060 -0.00007
F20 0.00005 -0.00051 0.00000
F21 0.00757 0.00729 0.00300
F22 -0.00244 -0.00683 -0.00136
F23 -0.00015 0.00004 -0.00014
F24 0.00025 -0.00267 -0.00362
F25 0.00239 -0.00227 0.00133
F26 0.00208 -0.00217 -0.00478
F27 -0.00144 -0.00288 -0.00453
F28 0.00051 -0.00030 0.00125
Mg1 0.00011 0.00067 -0.00014
Mg2 -0.00024 0.00105 0.00035
Mg3 -0.00024 -0.00070 0.00122
Mg4 0.00039 -0.00099 0.00106
Mg5 -0.00056 -0.00053 0.00031
Mg6 0.00038 0.00047 0.00068
Mg7 0.00001 -0.00214 0.00284
Mg8 0.00000 -0.00276 0.00024
Mg9 -0.00071 0.00362 -0.00080
Mg10 0.00120 0.00510 0.00163
Sn1 -0.00213 -0.00475 -0.00777
Sn2 -0.00735 -0.01937 -0.00554
Sn3 0.00066 0.00632 0.00300
Sn4 -0.00028 0.00205 -0.00076
Sn5 0.00098 0.01356 0.00190
Sn6 0.00105 0.01420 -0.00243
Sn7 -0.02017 -0.04488 0.01119
Sn8 -0.03342 -0.09098 -0.03923

O2 moved by 0.00132 0.00015 0.01494; energy -92550.427695
O1 0.00193 0.00205 0.00282
O2 0.00791 -0.06376 -0.17464
O3 0.00809 0.00370 -0.02530
O4 -0.00089 0.00304 0.00827
F1 -0.00068 -0.00109 0.00162
F2 -0.00035 -0.00198 0.00398
F3 0.00130 -0.00063 0.00429
F4 -0.00001 -0.00017 0.00346
F5 0.00011 -0.00049 0.00528
F6 -0.00013 -0.00049 0.00000
F7 0.00140 0.00287 0.00276
F8 0.00002 0.00039 0.00441
F9 0.00002 -0.00112 0.00489
F10 -0.00657 0.00285 0.01116
F11 0.00481 0.00356 0.01236
F12 0.00090 0.00241 -0.00635
F13 0.00465 0.01153 -0.00749
F14 0.00069 -0.00145 0.00306
F15 0.00019 0.00278 -0.00135
F16 -0.00024 0.00041 -0.00071
F17 -0.00434 0.00783 0.01604
F18 0.00014 -0.00134 0.00167
F19 0.00072 0.00233 0.00226
F20 0.00012 0.00051 0.00178
F21 -0.00912 -0.00762 -0.00604
F22 -0.00101 -0.00174 -0.00656
F23 -0.00005 -0.00062 0.00283
F24 -0.00028 0.00158 0.00203
F25 0.00763 -0.00268 -0.00741
F26 -0.00989 0.00694 -0.01047
F27 0.00010 0.00290 0.00333
F28 -0.00064 -0.00172 0.00205
Mg1 0.00001 -0.00111 -0.00238
Mg2 0.00156 -0.00558 -0.00546
Mg3 0.00185 0.00082 -0.01005
Mg4 -0.00075 0.00245 -0.00700
Mg5 0.00010 0.00177 -0.00388
Mg6 -0.00343 -0.00307 -0.01009
Mg7 -0.00056 -0.00188 -0.00775
Mg8 0.00054 0.00293 -0.00975
Mg9 0.00072 -0.00050 0.00606
Mg10 -0.00165 -0.00645 0.00583
Sn1 -0.00962 0.00433 0.01827
Sn2 0.00596 0.01024 0.09169
Sn3 0.00062 -0.00260 -0.00587
Sn4 -0.00010 -0.00077 -0.00743
Sn5 -0.00212 -0.00524 0.00299
Sn6 0.00145 0.00261 0.00701
Sn7 -0.01811 -0.00968 0.03514
Sn8 0.01700 0.04111 0.04862

O2 moved by -0.00132 -0.00015 -0.01494; energy -92550.427669
O1 -0.00155 0.00012 -0.00409
O2 -0.01080 0.06570 0.18019
O3 -0.00682 -0.00536 0.02422
O4 0.00133 -0.00332 -0.00861
F1 0.00104 0.00145 -0.00309
F2 0.00036 0.00180 -0.00391
F3 -0.00093 0.00051 -0.00394
F4 0.00033 0.00000 -0.00364
F5 -0.00016 0.00040 -0.00540
F6 0.00007 0.00074 -0.00107
F7 -0.00142 -0.00303 -0.00218
F8 -0.00017 -0.00007 -0.00445
F9 -0.00015 0.00061 -0.00497
F10 0.00633 -0.00330 -0.01204
F11 -0.00513 -0.00368 -0.01331
F12 -0.00027 -0.00139 0.00599
F13 -0.00450 -0.01068 0.00681
F14 -0.00126 0.00211 -0.00333
F15 0.00021 -0.00204 0.00193
F16 0.00013 0.00006 0.00068
F17 0.00362 -0.00720 -0.01496
F18 0.00005 0.00101 -0.00178
F19 -0.00035 -0.00190 -0.00188
F20 -0.00008 -0.00003 -0.00163
F21 0.00880 0.00831 0.00645
F22 0.00026 0.00190 0.00692
F23 -0.00005 0.00086 -0.00296
F24 -0.00007 -0.00190 -0.00220
F25 -0.00735 0.00133 0.00746
F26 0.00998 -0.00768 0.00979
F27 -0.00057 -0.00224 -0.00346
F28 0.00120 0.00198 -0.00264
Mg1 0.00005 -0.00051 0.00289
Mg2 -0.00193 0.00467 0.00414
Mg3 -0.00161 -0.00062 0.00995
Mg4 0.00062 -0.00195 0.00737
Mg5 -0.00038 -0.00220 0.00453
Mg6 0.00345 0.00330 0.00861
Mg7 0.00014 0.00209 0.00886
Mg8 -0.00112 -0.00276 0.01058
Mg9 -0.00144 -0.00112 -0.00529
Mg10 0.00155 0.00693 -0.00615
Sn1 0.01169 -0.00344 -0.02087
Sn2 -0.00402 -0.01312 -0.09870
Sn3 -0.00065 0.00291 0.00666
Sn4 0.00068 -0.00057 0.00896
Sn5 0.00157 0.00400 -0.00207
Sn6 -0.00213 -0.00386 -0.00519
Sn7 0.01641 0.00935 -0.03301
Sn8 -0.01491 -0.03805 -0.04614

O3 moved by 0.01500 0.00000 0.00002; energy -92550.427675
O1 0.00027 -0.00274 -0.00122
O2 0.05419 0.00629 0.00259
O3 -0.17733 0.03971 0.05394
O4 0.00023 -0.00032 -0.00124
F1 0.00014 -0.00076 -0.00042
F2 0.00001 -0.00055 -0.00069
F3 0.00012 -0.00045 -0.00036
F4 0.00011 -0.00026 -0.00187
F5 0.00005 0.00015 -0.00062
F6 0.00107 0.00076 -0.00169
F7 -0.00011 0.00029 -0.00008
F8 0.00023 0.00021 -0.00132
F9 -0.00034 0.00006 -0.00113
F10 0.00986 0.00606 0.00448
F11 0.00116 0.00529 -0.00895
F12 0.00046 -0.00129 0.00130
F13 0.00009 0.00054 0.00022
F14 -0.00077 0.00037 0.00036
F15 0.00030 0.00077 0.00059
F16 0.00007 0.00331 -0.00059
F17 -0.00035 0.00044 0.00029
F18 -0.00044 -0.00017 -0.00438
F19 0.00025 0.00065 -0.00043
F20 -0.00018 0.00089 -0.00068
F21 -0.00519 -0.00167 0.00515
F22 0.00000 -0.00075 0.00149
F23 0.00019 0.00021 -0.00143
F24 0.00076 -0.00268 -0.00309
F25 -0.00127 -0.00768 0.00843
F26 0.00024 0.00036 0.00092
F27 -0.00092 -0.00078 -0.00152
F28 0.00098 0.00027 0.00046
Mg1 -0.00042 -0.00250 0.00299
Mg2 -0.00018 -0.00115 0.00011
Mg3 0.00014 0.00030 0.00110
Mg4 -0.00041 0.00110 0.00290
Mg5 0.00051 -0.00008 0.00275
Mg6 0.00003 -0.00004 0.00006
Mg7 -0.00059 -0.00084 0.00269
Mg8 -0.00067 -0.00216 0.00333
Mg9 -0.00392 -0.00304 -0.00206
Mg10 0.00067 -0.00060 -0.00109
Sn1 0.04639 0.02907 -0.04891
Sn2 -0.00400 -0.00222 -0.00511
Sn3 0.00086 0.00317 0.00304
Sn4 0.00029 0.00016 0.00099
Sn5 0.00067 0.00477 0.00015
Sn6 -0.00107 0.00237 -0.00033
Sn7 0.02696 -0.03611 0.01599
Sn8 0.05091 -0.03863 -0.02711

O3 moved by -0.01500 0.00000 -0.00002; energy -92550.427633
O1 0.00013 0.00495 -0.00002
O2 -0.05477 -0.00541 -0.00260
O3 0.18340 -0.04238 -0.05867
O4 0.00020 0.00007 0.00098
F1 0.00019 0.00108 -0.00105
F2 0.00000 0.00035 0.00079
F3 0.00026 0.00033 0.00075
F4 0.00021 0.00008 0.00172
F5 -0.00010 -0.00025 0.00054
F6 -0.00113 -0.00052 0.00064
F7 0.00010 -0.00042 0.00069
F8 -0.00038 0.00010 0.00131
F9 0.00022 -0.00057 0.00107
F10 -0.00980 -0.00677 -0.00577
F11 -0.00189 -0.00555 0.00792
F12 0.00018 0.00236 -0.00172
F13 0.00009 0.00048 -0.00091
F14 0.00021 0.00027 -0.00058
F15 0.00010 0.00000 -0.00002
F16 -0.00019 -0.00284 0.00056
F17 -0.00038 0.00024 0.00092
F18 0.00064 -0.00017 0.00428
F19 0.00012 -0.00021 0.00083
F20 0.00021 -0.00041 0.00085
F21 0.00485 0.00222 -0.00464
F22 -0.00076 0.00089 -0.00119
F23 -0.00029 0.00003 0.00133
F24 -0.00114 0.00240 0.00299
F25 0.00157 0.00639 -0.00845
F26 -0.00024 -0.00098 -0.00174
F27 0.00049 0.00146 0.00144
F28 -0.00041 0.00000 -0.00104
Mg1 0.00048 0.00087 -0.00252
Mg2 -0.00017 0.00021 -0.00148
Mg3 0.00011 -0.00010 -0.00128
Mg4 0.00028 -0.00058 -0.00259
Mg5 -0.00079 -0.00034 -0.00214
Mg6 -0.00004 0.00024 -0.00162
Mg7 0.00018 0.00109 -0.00160
Mg8 0.00010 0.00233 -0.00256
Mg9 0.00323 0.00142 0.00287
Mg10 -0.00077 0.00103 0.00081
Sn1 -0.04443 -0.02745 0.04525
Sn2 0.00422 0.00185 0.00579
Sn3 -0.00090 -0.00291 -0.00233
Sn4 0.00026 -0.00152 0.00047
Sn5 -0.00122 -0.00606 0.00084
Sn6 0.00039 -0.00363 0.00224
Sn7 -0.02717 0.03453 -0.01326
Sn8 -0.05543 0.04190 0.03191

O3 moved by 0.00006 0.01500 0.00000; energy -92550.427794
O1 -0.00524 0.01007 -0.00082
O2 -0.00388 -0.01383 0.00500
O3 0.03909 -0.16040 0.08482
O4 0.00030 -0.00022 -0.00191
F1 0.00336 0.01025 0.00026
F2 -0.00004 -0.00100 -0.00072
F3 0.00017 -0.00096 -0.00042
F4 0.00007 -0.00053 -0.00116
F5 -0.00010 -0.00031 -0.00139
F6 0.00047 0.00113 -0.00295
F7 -0.00015 0.00050 0.00052
F8 0.00002 -0.00107 -0.00098
F9 -0.00020 -0.00111 -0.00115
F10 -0.00696 -0.01587 -0.00207
F11 0.00564 -0.00525 -0.00549
F12 -0.00250 0.00777 -0.00032
F13 -0.00179 -0.00063 0.00389
F14 -0.00031 0.00248 -0.00351
F15 0.00056 0.00243 0.00042
F16 -0.00036 0.00329 -0.00032
F17 -0.00021 0.00019 -0.00019
F18 -0.00046 -0.00002 -0.00386
F19 0.00016 0.00110 -0.00043
F20 -0.00006 0.00139 -0.00079
F21 -0.00426 -0.00750 0.00117
F22 0.00203 0.00655 0.00306
F23 0.00010 0.00026 -0.00139
F24 0.00018 0.00138 0.00331
F25 -0.00156 0.01081 -0.00599
F26 0.00457 0.00336 0.00630
F27 -0.00016 0.00059 0.00094
F28 -0.00030 0.00264 -0.00543
Mg1 0.00006 -0.00322 0.00288
Mg2 -0.00051 -0.00186 0.00021
Mg3 0.00017 0.00120 0.00164
Mg4 -0.00044 0.00179 0.00250
Mg5 0.00026 -0.00007 0.00298
Mg6 0.00023 0.00008 0.00032
Mg7 0.00020 0.00329 0.00117
Mg8 0.00000 0.00209 0.00376
Mg9 -0.00034 -0.00786 0.00069
Mg10 0.00065 -0.00453 -0.00304
Sn1 0.02765 0.05370 -0.05205
Sn2 -0.00313 0.00389 -0.01321
Sn3 -0.00132 -0.00294 -0.00082
Sn4 0.00026 -0.00495 0.00551
Sn5 0.00341 -0.01012 -0.00239
Sn6 -0.00083 -0.01633 0.00087
Sn7 -0.02497 0.08059 -0.03170
Sn8 -0.02949 0.04786 0.01227

O3 moved by -0.00006 -0.01500 0.00000; energy -92550.427800
O1 0.00561 -0.00797 -0.00040
O2 0.00343 0.01548 -0.00509
O3 -0.04141 0.16219 -0.08697
O4 0.00012 -0.00002 0.00166
F1 -0.00296 -0.00987 -0.00169
F2 0.00006 0.00080 0.00083
F3 0.00021 0.00085 0.00080
F4 0.00025 0.00035 0.00101
F5 0.00005 0.00022 0.00132
F6 -0.00053 -0.00089 0.00188
F7 0.00014 -0.00063 0.00009
F8 -0.00017 0.00139 0.00095
F9 0.00007 0.00060 0.00108
F10 0.00703 0.01536 0.00065
F11 -0.00634 0.00511 0.00428
F12 0.00314 -0.00673 -0.00014
F13 0.00198 0.00168 -0.00460
F14 -0.00026 -0.00183 0.00330
F15 -0.00016 -0.00167 0.00014
F16 0.00024 -0.00285 0.00030
F17 -0.00054 0.00050 0.00141
F18 0.00065 -0.00032 0.00376
F19 0.00021 -0.00065 0.00083
F20 0.00010 -0.00091 0.00096
F21 0.00385 0.00809 -0.00063
F22 -0.00278 -0.00644 -0.00279
F23 -0.00020 -0.00003 0.00129
F24 -0.00054 -0.00171 -0.00344
F25 0.00171 -0.01179 0.00566
F26 -0.00468 -0.00413 -0.00725
F27 -0.00028 0.00006 -0.00105
F28 0.00089 -0.00239 0.00491
Mg1 0.00001 0.00160 -0.00241
Mg2 0.00016 0.00091 -0.00157
Mg3 0.00008 -0.00100 -0.00182
Mg4 0.00031 -0.00127 -0.00218
Mg5 -0.00055 -0.00034 -0.00237
Mg6 -0.00025 0.00011 -0.00189
Mg7 -0.00062 -0.00303 -0.00005
Mg8 -0.00059 -0.00196 -0.00297
Mg9 -0.00032 0.00626 0.00013
Mg10 -0.00078 0.00497 0.00279
Sn1 -0.02448 -0.05236 0.04726
Sn2 0.00338 -0.00443 0.01369
Sn3 0.00129 0.00325 0.00154
Sn4 0.00031 0.00361 -0.00410
Sn5 -0.00387 0.00895 0.00343
Sn6 0.00008 0.01518 0.00106
Sn7 0.02746 -0.08480 0.03670
Sn8 0.02950 -0.04739 -0.01029

O3 moved by 0.00132 0.00015 0.01494; energy -92550.427628
O1 0.00081 -0.00039 0.00226
O2 0.00399 0.00022 -0.02437
O3 0.03981 0.08553 -0.18758
O4 0.00002 0.00100 0.00428
F1 0.00041 -0.00205 0.00008
F2 0.00039 0.00066 0.00260
F3 0.00017 0.00094 0.00252
F4 0.00011 0.00036 0.00333
F5 -0.00010 -0.00013 0.00251
F6 -0.00079 -0.00150 0.00281
F7 0.00012 0.00002 0.00168
F8 0.00010 0.00100 0.00353
F9 -0.00009 -0.00039 0.00313
F10 0.00666 -0.00334 0.01175
F11 -0.00877 -0.00199 0.01096
F12 0.00054 0.00092 -0.00559
F13 0.00218 0.00375 -0.00683
F14 0.00034 -0.00106 0.00188
F15 0.00004 -0.00062 0.00001
F16 0.00007 -0.00431 0.00044
F17 -0.00061 0.00098 0.00280
F18 0.00024 -0.00085 0.00582
F19 0.00021 -0.00047 0.00182
F20 0.00021 -0.00107 0.00195
F21 0.00404 0.00159 0.02200
F22 -0.00078 -0.00312 -0.00574
F23 -0.00030 -0.00030 0.00311
F24 -0.00024 0.00139 0.00116
F25 0.00483 -0.01111 -0.00134
F26 -0.00074 0.00611 -0.00326
F27 -0.00062 0.00137 0.00012
F28 -0.00017 -0.00216 0.00279
Mg1 0.00020 0.00221 -0.00483
Mg2 0.00011 0.00030 -0.00369
Mg3 0.00011 -0.00118 -0.00509
Mg4 0.00033 -0.00088 -0.00606
Mg5 -0.00080 0.00063 -0.00583
Mg6 -0.00040 -0.00048 -0.00446
Mg7 0.00052 -0.00299 -0.00663
Mg8 -0.00065 0.00161 -0.00601
Mg9 0.00151 0.00773 0.00354
Mg10 0.00017 0.00033 0.00426
Sn1 -0.03356 -0.04187 0.07865
Sn2 -0.01033 -0.01168 0.01023
Sn3 -0.00013 -0.00054 -0.00314
Sn4 0.00048 0.00084 -0.00479
Sn5 0.00061 -0.00041 0.00369
Sn6 -0.00027 0.00516 0.00509
Sn7 0.01673 -0.04168 0.04726
Sn8 -0.02670 0.01210 0.03719

O3 moved by -0.00132 -0.00015 -0.01494; energy -92550.427624
O1 -0.00040 0.00254 -0.00352
O2 -0.00459 0.00127 0.02449
O3 -0.04197 -0.08920 0.19079
O4 0.00041 -0.00126 -0.00458
F1 -0.00006 0.00238 -0.00155
F2 -0.00038 -0.00086 -0.00252
F3 0.00021 -0.00106 -0.00216
F4 0.00020 -0.00053 -0.00351
F5 0.00005 0.00004 -0.00260
F6 0.00074 0.00175 -0.00390
F7 -0.00013 -0.00016 -0.00108
F8 -0.00025 -0.00068 -0.00356
F9 -0.00003 -0.00012 -0.00320
F10 -0.00616 0.00268 -0.01282
F11 0.00770 0.00161 -0.01170
F12 0.00010 0.00012 0.00522
F13 -0.00200 -0.00275 0.00617
F14 -0.00090 0.00171 -0.00212
F15 0.00036 0.00140 0.00057
F16 -0.00019 0.00481 -0.00047
F17 -0.00013 -0.00030 -0.00158
F18 -0.00004 0.00052 -0.00595
F19 0.00017 0.00093 -0.00143
F20 -0.00018 0.00157 -0.00179
F21 -0.00456 -0.00103 -0.02254
F22 0.00002 0.00329 0.00609
F23 0.00020 0.00054 -0.00323
F24 -0.00012 -0.00171 -0.00132
F25 -0.00458 0.01000 0.00129
F26 0.00070 -0.00680 0.00249
F27 0.00017 -0.00070 -0.00023
F28 0.00074 0.00242 -0.00338
Mg1 -0.00014 -0.00386 0.00535
Mg2 -0.00047 -0.00126 0.00234
Mg3 0.00014 0.00140 0.00495
Mg4 -0.00047 0.00140 0.00642
Mg5 0.00052 -0.00106 0.00649
Mg6 0.00039 0.00068 0.00292
Mg7 -0.00095 0.00322 0.00774
Mg8 0.00008 -0.00143 0.00679
Mg9 -0.00223 -0.00942 -0.00274
Mg10 -0.00027 0.00010 -0.00457
Sn1 0.03879 0.04654 -0.08582
Sn2 0.01072 0.01137 -0.00991
Sn3 0.00011 0.00083 0.00390
Sn4 0.00008 -0.00218 0.00628
Sn5 -0.00115 -0.00086 -0.00276
Sn6 -0.00044 -0.00641 -0.00323
Sn7 -0.01634 0.03974 -0.04491
Sn8 0.02658 -0.01112 -0.03559

O4 moved by 0.01500 0.00000 0.00002; energy -92550.427951
O1 0.00041 0.00069 -0.00064
O2 -0.00018 0.00058 -0.00111
O3 0.00061 -0.00067 -0.00078
O4 -0.14138 0.00701 0.00381
F1 0.00065 0.00007 -0.00164
F2 0.00060 -0.00162 -0.00019
F3 0.00024 0.01229 0.00432
F4 -0.00020 -0.00011 -0.00016
F5 0.02926 -0.00147 0.00128
F6 0.00008 0.00006 -0.00049
F7 -0.00244 -0.00069 0.01116
F8 0.00037 0.00003 -0.00013
F9 -0.00052 -0.00279 0.00175
F10 -0.00006 -0.00038 -0.00070
F11 -0.00022 -0.00005 -0.00055
F12 0.00026 0.00055 -0.00034
F13 0.00038 0.00076 -0.00022
F14 -0.00290 0.00616 0.00432
F15 -0.00026 0.00074 -0.00077
F16 0.00009 -0.00010 0.00008
F17 0.01461 -0.00622 -0.01448
F18 0.00000 0.00051 0.00013
F19 0.01318 -0.00068 0.00139
F20 -0.00308 0.00106 -0.00015
F21 -0.00039 0.00028 0.00028
F22 -0.00030 0.00002 -0.00004
F23 0.00033 -0.00004 0.00009
F24 -0.00099 -0.00170 -0.00078
F25 0.00031 -0.00076 -0.00008
F26 -0.00030 -0.00015 -0.00035
F27 -0.00051 0.00095 0.00038
F28 0.00125 -0.00285 -0.00419
Mg1 -0.00020 0.00038 -0.00037
Mg2 0.02045 0.00405 -0.00969
Mg3 0.02247 -0.01483 -0.00319
Mg4 -0.00159 -0.00108 0.00063
Mg5 0.00019 -0.00033 0.00028
Mg6 0.03388 0.00733 0.01585
Mg7 0.00079 0.00101 0.00029
Mg8 -0.00367 0.00036 -0.00107
Mg9 -0.00062 -0.00091 0.00061
Mg10 0.00048 0.00082 -0.00119
Sn1 0.00074 0.00055 -0.00107
Sn2 0.00006 -0.00010 0.00258
Sn3 -0.00133 0.00149 0.00024
Sn4 0.02020 -0.00951 -0.00975
Sn5 -0.00012 -0.00004 0.00120
Sn6 -0.00064 -0.00093 0.00138
Sn7 -0.00039 -0.00030 0.00113
Sn8 0.00041 0.00068 0.00096

O4 moved by -0.01500 0.00000 -0.00002; energy -92550.427958
O1 0.00001 0.00148 -0.00058
O2 -0.00043 0.00087 0.00112
O3 0.00058 -0.00084 -0.00039
O4 0.13901 -0.01010 -0.00888
F1 -0.00032 0.00027 0.00027
F2 -0.00058 0.00144 0.00029
F3 -0.00001 -0.01242 -0.00393
F4 0.00051 -0.00007 -0.00001
F5 -0.02943 0.00178 -0.00149
F6 -0.00013 0.00017 -0.00056
F7 0.00233 0.00058 -0.01061
F8 -0.00053 0.00031 0.00009
F9 0.00045 0.00227 -0.00181
F10 0.00015 -0.00027 -0.00070
F11 -0.00049 -0.00013 -0.00074
F12 0.00038 0.00050 -0.00007
F13 -0.00019 0.00028 -0.00047
F14 0.00236 -0.00550 -0.00466
F15 0.00067 0.00002 0.00136
F16 -0.00021 0.00057 -0.00009
F17 -0.01542 0.00707 0.01604
F18 0.00019 -0.00085 -0.00025
F19 -0.01277 0.00097 -0.00083
F20 0.00312 -0.00051 0.00028
F21 0.00001 0.00032 0.00011
F22 -0.00045 0.00012 0.00036
F23 -0.00043 0.00026 -0.00022
F24 0.00060 0.00141 0.00066
F25 0.00003 -0.00063 0.00012
F26 0.00026 -0.00048 -0.00046
F27 0.00006 -0.00025 -0.00046
F28 -0.00072 0.00306 0.00351
Mg1 0.00030 -0.00194 0.00083
Mg2 -0.02105 -0.00551 0.00917
Mg3 -0.02252 0.01618 0.00320
Mg4 0.00148 0.00159 -0.00031
Mg5 -0.00049 -0.00009 0.00036
Mg6 -0.03002 -0.00605 -0.01501
Mg7 -0.00119 -0.00077 0.00083
Mg8 0.00308 -0.00027 0.00199
Mg9 -0.00011 -0.00072 0.00017
Mg10 -0.00059 -0.00041 0.00090
Sn1 0.00130 0.00026 -0.00132
Sn2 0.00021 -0.00034 -0.00211
Sn3 0.00129 -0.00125 0.00046
Sn4 -0.01981 0.00885 0.01242
Sn5 -0.00044 -0.00123 -0.00025
Sn6 -0.00003 -0.00027 0.00050
Sn7 -0.00032 0.00035 0.00062
Sn8 0.00033 0.00004 0.00057

O4 moved by 0.00006 0.01500 0.00000; energy -92550.427555
O1 0.00044 0.00088 0.00348
O2 -0.00071 0.00124 0.00321
O3 0.00040 -0.00085 0.00056
O4 0.00982 -0.19419 -0.06928
F1 -0.00116 0.00187 0.00712
F2 -0.00107 0.00624 0.00144
F3 0.01422 0.03069 0.01290
F4 -0.00030 0.00479 -0.00088
F5 -0.00269 -0.00120 -0.00430
F6 0.00038 0.00174 -0.00101
F7 -0.00019 -0.00850 0.00240
F8 -0.00026 0.00323 -0.00322
F9 -0.00328 0.00902 -0.00992
F10 0.00021 -0.00009 -0.00229
F11 -0.00049 0.00009 -0.00242
F12 0.00016 0.00005 0.00099
F13 0.00005 -0.00056 0.00071
F14 0.00587 -0.01016 -0.00324
F15 0.00004 -0.00075 -0.00054
F16 -0.00016 0.00003 -0.00064
F17 -0.00906 -0.00318 0.01162
F18 -0.00050 0.00504 0.00077
F19 -0.00098 -0.00217 -0.00307
F20 -0.00003 0.01604 -0.00690
F21 0.00061 0.00156 0.00214
F22 -0.00050 0.00039 0.00132
F23 0.00015 0.00418 -0.00148
F24 0.00140 0.00446 0.00103
F25 -0.00038 0.00014 0.00045
F26 0.00023 -0.00122 0.00069
F27 -0.00239 0.00611 0.00071
F28 -0.00254 -0.01206 -0.00625
Mg1 0.00279 -0.00557 0.00350
Mg2 0.00856 0.03146 -0.01503
Mg3 -0.01384 0.04567 0.00399
Mg4 -0.00210 -0.01265 0.00241
Mg5 -0.00113 -0.01028 0.00024
Mg6 0.00418 0.02580 -0.00126
Mg7 -0.00108 -0.00818 0.00603
Mg8 0.00173 0.00301 0.01116
Mg9 -0.00049 -0.00163 0.00020
Mg10 0.00031 0.00243 -0.00193
Sn1 0.00103 -0.00159 -0.00388
Sn2 0.00059 0.00048 -0.00534
Sn3 0.00006 -0.00828 -0.00394
Sn4 -0.00816 0.07828 0.07212
Sn5 -0.00083 -0.00428 -0.00322
Sn6 0.00083 0.00261 -0.00254
Sn7 0.00001 0.00178 0.00080
Sn8 0.00026 -0.00182 0.00058

O4 moved by -0.00006 -0.01500 0.00000; energy -92550.427581
O1 -0.00004 0.00129 -0.00470
O2 0.00011 0.00020 -0.00323
O3 0.00079 -0.00066 -0.00173
O4 -0.00648 0.18943 0.06935
F1 0.00151 -0.00156 -0.00858
F2 0.00107 -0.00642 -0.00133
F3 -0.01349 -0.03016 -0.01214
F4 0.00061 -0.00496 0.00070
F5 0.00263 0.00100 0.00424
F6 -0.00044 -0.00149 -0.00004
F7 0.00014 0.00835 -0.00201
F8 0.00012 -0.00292 0.00318
F9 0.00308 -0.00942 0.00974
F10 -0.00012 -0.00056 0.00088
F11 -0.00022 -0.00027 0.00113
F12 0.00047 0.00100 -0.00142
F13 0.00013 0.00159 -0.00141
F14 -0.00648 0.01082 0.00305
F15 0.00036 0.00153 0.00110
F16 0.00004 0.00047 0.00061
F17 0.00832 0.00377 -0.01042
F18 0.00070 -0.00537 -0.00087
F19 0.00135 0.00269 0.00347
F20 0.00006 -0.01593 0.00730
F21 -0.00100 -0.00097 -0.00175
F22 -0.00025 -0.00025 -0.00102
F23 -0.00025 -0.00393 0.00136
F24 -0.00177 -0.00474 -0.00115
F25 0.00072 -0.00153 -0.00042
F26 -0.00026 0.00058 -0.00151
F27 0.00194 -0.00543 -0.00080
F28 0.00316 0.01237 0.00570
Mg1 -0.00277 0.00389 -0.00303
Mg2 -0.00948 -0.03264 0.01462
Mg3 0.01138 -0.04079 -0.00336
Mg4 0.00194 0.01313 -0.00207
Mg5 0.00088 0.00986 0.00038
Mg6 -0.00412 -0.02565 -0.00024
Mg7 0.00065 0.00840 -0.00489
Mg8 -0.00229 -0.00280 -0.01035
Mg9 -0.00023 -0.00002 0.00060
Mg10 -0.00041 -0.00203 0.00170
Sn1 0.00101 0.00241 0.00149
Sn2 -0.00031 -0.00089 0.00586
Sn3 -0.00010 0.00854 0.00463
Sn4 0.00888 -0.07981 -0.07318
Sn5 0.00028 0.00303 0.00420
Sn6 -0.00152 -0.00384 0.00445
Sn7 -0.00072 -0.00174 0.00096
Sn8 0.00048 0.00255 0.00097

O4 moved by 0.00132 0.00015 0.01494; energy -92550.426909
O1 -0.00013 0.00070 0.00623
O2 -0.00176 0.00163 0.00847
O3 -0.00052 -0.00251 0.00394
O4 -0.00600 -0.06647 -0.27831
F1 -0.00128 0.00240 0.00868
F2 -0.00030 0.00251 -0.00209
F3 0.00714 0.02078 -0.00281
F4 -0.00001 0.00076 -0.00482
F5 0.00363 -0.00113 -0.01179
F6 -0.00033 -0.00159 -0.00031
F7 0.01141 -0.00302 0.04362
F8 -0.00007 -0.00025 -0.00370
F9 0.00124 -0.00490 -0.00241
F10 -0.00015 0.00047 0.00162
F11 -0.00043 -0.00214 0.00227
F12 -0.00029 -0.00081 0.00495
F13 0.00178 0.00128 0.00452
F14 0.00590 -0.00295 0.00582
F15 -0.00158 -0.00329 0.00644
F16 0.00101 -0.00273 0.00333
F17 -0.01836 0.00986 0.01344
F18 0.00068 -0.00049 -0.00014
F19 0.00204 -0.00621 -0.00226
F20 -0.00055 -0.01227 -0.00218
F21 0.00156 0.00240 0.00246
F22 -0.00029 0.00157 0.00492
F23 0.00015 0.00045 -0.00551
F24 0.00187 0.00479 0.00263
F25 -0.00015 -0.00105 0.00250
F26 -0.00126 0.00051 0.00391
F27 -0.00255 0.00546 0.00232
F28 -0.00593 -0.00633 0.00648
Mg1 -0.00207 0.00713 0.00195
Mg2 -0.00627 -0.00452 0.03258
Mg3 0.00436 -0.00614 0.02536
Mg4 -0.00140 -0.00471 0.00767
Mg5 0.00108 0.00157 0.00500
Mg6 0.01270 0.00165 0.03252
Mg7 0.00070 -0.00169 0.00336
Mg8 -0.00015 0.00715 0.00465
Mg9 -0.00022 0.00201 -0.00607
Mg10 0.00029 0.00359 -0.01542
Sn1 0.00134 -0.00066 -0.00755
Sn2 0.00085 -0.00356 -0.01083
Sn3 -0.00022 -0.00937 -0.00496
Sn4 -0.00847 0.07172 0.13549
Sn5 -0.00067 -0.00439 -0.00750
Sn6 0.00078 0.00145 -0.00871
Sn7 0.00062 0.00256 -0.00558
Sn8 0.00032 -0.00112 -0.00417

O4 moved by -0.00132 -0.00015 -0.01494; energy -92550.426877
O1 0.00053 0.00146 -0.00747
O2 0.00116 -0.00019 -0.00852
O3 0.00171 0.00102 -0.00514
O4 0.00502 0.07401 0.28509
F1 0.00163 -0.00208 -0.01016
F2 0.00032 -0.00276 0.00217
F3 -0.00676 -0.02093 0.00302
F4 0.00033 -0.00096 0.00469
F5 -0.00369 0.00095 0.01184
F6 0.00028 0.00183 -0.00078
F7 -0.01105 0.00283 -0.04193
F8 -0.00007 0.00054 0.00371
F9 -0.00137 0.00440 0.00242
F10 0.00025 -0.00111 -0.00300
F11 -0.00027 0.00198 -0.00355
F12 0.00092 0.00186 -0.00538
F13 -0.00158 -0.00023 -0.00522
F14 -0.00664 0.00359 -0.00630
F15 0.00195 0.00404 -0.00588
F16 -0.00112 0.00319 -0.00339
F17 0.01740 -0.00911 -0.01220
F18 -0.00049 0.00015 0.00001
F19 -0.00163 0.00672 0.00257
F20 0.00056 0.01282 0.00229
F21 -0.00195 -0.00181 -0.00210
F22 -0.00046 -0.00145 -0.00464
F23 -0.00025 -0.00022 0.00542
F24 -0.00225 -0.00513 -0.00276
F25 0.00049 -0.00034 -0.00248
F26 0.00121 -0.00113 -0.00473
F27 0.00212 -0.00484 -0.00241
F28 0.00669 0.00669 -0.00728
Mg1 0.00214 -0.00880 -0.00142
Mg2 0.00423 0.00184 -0.03138
Mg3 -0.00400 0.00616 -0.02558
Mg4 0.00128 0.00531 -0.00737
Mg5 -0.00137 -0.00199 -0.00438
Mg6 -0.01097 -0.00099 -0.03328
Mg7 -0.00112 0.00199 -0.00232
Mg8 -0.00043 -0.00707 -0.00401
Mg9 -0.00050 -0.00364 0.00692
Mg10 -0.00038 -0.00314 0.01514
Sn1 0.00070 0.00148 0.00521
Sn2 -0.00058 0.00310 0.01138
Sn3 0.00018 0.00973 0.00567
Sn4 0.01013 -0.07945 -0.14473
Sn5 0.00013 0.00317 0.00851
Sn6 -0.00147 -0.00267 0.01066
Sn7 -0.00134 -0.00256 0.00736
Sn8 0.00042 0.00186 0.00572

F1 moved by 0.01500 0.00000 0.00002; energy -92550.428389
O1 0.03994 -0.00379 -0.00175
O2 0.00072 0.00572 -0.00101
O3 0.00057 0.00241 -0.00038
O4 0.00070 -0.00147 -0.00164
F1 -0.08276 -0.03670 0.00794
F2 0.00004 -0.00007 0.00004
F3 0.00010 -0.00011 0.00012
F4 0.00013 0.00000 -0.00011
F5 0.00003 -0.00010 0.00007
F6 0.00002 -0.00015 -0.00050
F7 0.00003 -0.00006 -0.00041
F8 -0.00008 0.00033 0.00007
F9 -0.00004 -0.00017 0.00009
F10 0.00043 0.00203 -0.00018
F11 -0.00049 0.00175 -0.00102
F12 0.01061 -0.00718 0.00212
F13 -0.00071 0.00152 -0.00198
F14 0.00016 0.00012 0.00038
F15 0.00036 0.00007 -0.00024
F16 -0.00023 -0.00022 -0.00056
F17 -0.00029 0.00042 0.00044
F18 0.00010 -0.00023 0.00017
F19 0.00017 0.00023 0.00001
F20 0.00003 0.00020 -0.00020
F21 0.00097 0.00137 0.00056
F22 0.00071 -0.00398 -0.00787
F23 -0.00005 -0.00001 0.00009
F24 -0.00077 -0.00090 0.00003
F25 0.00100 -0.00076 0.00123
F26 0.00026 0.00223 -0.00418
F27 0.00018 0.00000 -0.00069
F28 -0.00003 0.00012 0.00158
Mg1 0.00011 -0.00054 0.00051
Mg2 -0.00025 -0.00051 0.00018
Mg3 -0.00003 0.00028 -0.00007
Mg4 0.00002 0.00018 0.00010
Mg5 -0.00027 -0.00020 0.00032
Mg6 0.00016 0.00012 -0.00032
Mg7 -0.00002 -0.00045 0.00085
Mg8 -0.00060 -0.00039 -0.00050
Mg9 -0.00094 0.00127 0.00171
Mg10 -0.00048 0.00148 0.00091
Sn1 0.00082 -0.00203 -0.00315
Sn2 0.00095 -0.00326 0.00287
Sn3 -0.00213 0.00165 -0.00013
Sn4 0.00005 0.00185 0.00088
Sn5 0.01259 0.02483 0.01204
Sn6 0.01790 0.02222 -0.01064
Sn7 0.00081 -0.00503 0.00193
Sn8 -0.00047 -0.00402 0.00029

F1 moved by -0.01500 0.00000 -0.00002; energy -92550.428392
O1 -0.03950 0.00548 0.00051
O2 -0.00132 -0.00423 0.00099
O3 0.00062 -0.00390 -0.00079
O4 -0.00027 0.00118 0.00132
F1 0.08150 0.03782 -0.00684
F2 -0.00003 -0.00014 0.00006
F3 0.00028 -0.00001 0.00026
F4 0.00019 -0.00018 -0.00005
F5 -0.00008 0.00001 -0.00015
F6 -0.00007 0.00039 -0.00056
F7 -0.00004 -0.00008 0.00100
F8 -0.00007 -0.00002 -0.00010
F9 -0.00008 -0.00034 -0.00016
F10 -0.00033 -0.00266 -0.00121
F11 -0.00022 -0.00192 -0.00025
F12 -0.00997 0.00814 -0.00270
F13 0.00089 -0.00047 0.00125
F14 -0.00072 0.00053 -0.00056
F15 0.00003 0.00069 0.00080
F16 0.00011 0.00069 0.00052
F17 -0.00045 0.00026 0.00077
F18 0.00009 -0.00011 -0.00029
F19 0.00020 0.00023 0.00038
F20 0.00001 0.00029 0.00036
F21 -0.00135 -0.00077 -0.00017
F22 -0.00152 0.00408 0.00808
F23 -0.00006 0.00023 -0.00018
F24 0.00037 0.00063 -0.00016
F25 -0.00066 -0.00063 -0.00119
F26 -0.00030 -0.00283 0.00331
F27 -0.00059 0.00064 0.00060
F28 0.00059 0.00016 -0.00213
Mg1 -0.00005 -0.00110 -0.00002
Mg2 -0.00011 -0.00045 -0.00152
Mg3 0.00027 -0.00007 -0.00010
Mg4 -0.00015 0.00035 0.00022
Mg5 -0.00002 -0.00021 0.00030
Mg6 -0.00017 0.00007 -0.00122
Mg7 -0.00041 0.00070 0.00025
Mg8 0.00003 0.00054 0.00129
Mg9 0.00021 -0.00289 -0.00089
Mg10 0.00035 -0.00106 -0.00115
Sn1 0.00123 0.00283 0.00076
Sn2 -0.00066 0.00279 -0.00233
Sn3 0.00217 -0.00132 0.00073
Sn4 0.00051 -0.00313 0.00056
Sn5 -0.01413 -0.02768 -0.01185
Sn6 -0.01603 -0.02215 0.01120
Sn7 -0.00153 0.00502 -0.00017
Sn8 0.00122 0.00472 0.00125

F1 moved by 0.00006 0.01500 0.00000; energy -92550.428400
O1 0.00295 -0.01083 -0.00187
O2 0.00355 0.00845 -0.00170
O3 -0.00034 0.00933 -0.00284
O4 0.00012 0.00156 0.00207
F1 -0.03606 -0.08025 -0.02643
F2 0.00003 0.00023 0.00034
F3 0.00029 0.00057 0.00049
F4 0.00022 -0.00003 -0.00021
F5 0.00009 0.00033 0.00061
F6 -0.00002 -0.00030 0.00021
F7 0.00013 -0.00012 0.00043
F8 -0.00019 0.00110 -0.00008
F9 -0.00001 0.00053 0.00001
F10 0.00153 0.00509 0.00040
F11 -0.00179 0.00389 -0.00178
F12 0.00659 -0.01242 -0.00300
F13 0.00019 0.00187 -0.00217
F14 0.00022 -0.00017 0.00128
F15 0.00002 -0.00030 0.00022
F16 0.00011 -0.00054 0.00004
F17 -0.00063 0.00075 0.00147
F18 0.00017 -0.00033 0.00079
F19 0.00026 -0.00011 0.00048
F20 0.00001 -0.00035 0.00058
F21 0.00200 0.00223 0.00101
F22 -0.00414 -0.00396 0.00348
F23 -0.00003 -0.00002 0.00013
F24 -0.00200 0.00283 -0.00408
F25 0.00133 0.00021 0.00269
F26 -0.00071 0.00251 -0.00451
F27 0.00060 -0.00048 -0.00168
F28 0.00029 0.00101 0.00301
Mg1 -0.00014 0.00014 -0.00054
Mg2 0.00016 -0.00011 -0.00144
Mg3 0.00031 -0.00092 -0.00085
Mg4 0.00000 -0.00030 -0.00022
Mg5 -0.00016 0.00010 -0.00038
Mg6 -0.00044 -0.00023 -0.00167
Mg7 -0.00058 -0.00213 0.00176
Mg8 -0.00084 -0.00238 -0.00034
Mg9 -0.00071 0.00178 -0.00053
Mg10 -0.00065 0.00153 0.00162
Sn1 -0.00002 -0.00512 -0.00433
Sn2 0.00094 -0.00403 0.00323
Sn3 0.00148 0.00379 0.00521
Sn4 0.00128 -0.00107 -0.00608
Sn5 0.02406 0.07026 0.03046
Sn6 0.00198 0.02400 0.00017
Sn7 -0.00184 -0.00909 0.00413
Sn8 0.00040 -0.00838 0.00042

F1 moved by -0.00006 -0.01500 0.00000; energy -92550.428378
O1 -0.00268 0.01316 0.00072
O2 -0.00413 -0.00705 0.00168
O3 0.00149 -0.01082 0.00164
O4 0.00031 -0.00187 -0.00240
F1 0.03903 0.08406 0.02752
F2 -0.00002 -0.00043 -0.00025
F3 0.00008 -0.00070 -0.00012
F4 0.00010 -0.00015 0.00005
F5 -0.00013 -0.00043 -0.00068
F6 -0.00003 0.00055 -0.00129
F7 -0.00014 -0.00001 0.00017
F8 0.00004 -0.00078 0.00006
F9 -0.00012 -0.00105 -0.00007
F10 -0.00144 -0.00573 -0.00176
F11 0.00107 -0.00407 0.00052
F12 -0.00587 0.01351 0.00260
F13 0.00000 -0.00085 0.00148
F14 -0.00080 0.00080 -0.00147
F15 0.00037 0.00107 0.00035
F16 -0.00023 0.00103 -0.00007
F17 -0.00010 -0.00007 -0.00027
F18 0.00002 0.00000 -0.00093
F19 0.00012 0.00056 -0.00009
F20 0.00003 0.00085 -0.00042
F21 -0.00241 -0.00165 -0.00063
F22 0.00333 0.00415 -0.00310
F23 -0.00007 0.00026 -0.00025
F24 0.00169 -0.00328 0.00410
F25 -0.00102 -0.00161 -0.00271
F26 0.00067 -0.00315 0.00368
F27 -0.00104 0.00117 0.00160
F28 0.00031 -0.00066 -0.00345
Mg1 0.00020 -0.00180 0.00105
Mg2 -0.00052 -0.00085 0.00011
Mg3 -0.00006 0.00115 0.00068
Mg4 -0.00014 0.00082 0.00055
Mg5 -0.00011 -0.00053 0.00102
Mg6 0.00044 0.00044 0.00013
Mg7 0.00018 0.00238 -0.00067
Mg8 0.00024 0.00253 0.00113
Mg9 0.00000 -0.00345 0.00133
Mg10 0.00054 -0.00110 -0.00189
Sn1 0.00206 0.00600 0.00203
Sn2 -0.00066 0.00362 -0.00272
Sn3 -0.00150 -0.00360 -0.00444
Sn4 -0.00068 -0.00016 0.00742
Sn5 -0.02771 -0.07559 -0.03208
Sn6 -0.00210 -0.02487 0.00145
Sn7 0.00103 0.00916 -0.00239
Sn8 0.00039 0.00916 0.00110

F1 moved by 0.00132 0.00015 0.01494; energy -92550.428503
O1 0.00690 -0.00005 -0.01439
O2 -0.00048 0.00102 0.00229
O3 0.00090 0.00059 0.00020
O4 -0.00071 0.00769 0.00929
F1 0.00017 -0.03008 -0.06619
F2 0.00001 0.00007 0.00088
F3 0.00075 0.00138 0.00121
F4 0.00015 -0.00074 0.00051
F5 0.00017 0.00092 0.00041
F6 -0.00018 0.00009 0.00147
F7 0.00020 -0.00028 0.00330
F8 0.00000 0.00010 -0.00058
F9 -0.00013 0.00056 -0.00100
F10 0.00001 -0.00128 -0.00384
F11 -0.00040 0.00107 -0.00347
F12 0.00392 0.00333 0.00455
F13 -0.00018 0.00018 -0.00033
F14 -0.00231 0.00258 -0.00345
F15 0.00012 -0.00012 0.00282
F16 0.00010 0.00019 0.00217
F17 -0.00128 0.00114 0.00330
F18 0.00017 -0.00042 0.00165
F19 0.00044 -0.00015 0.00199
F20 0.00000 -0.00074 0.00238
F21 0.00047 0.00085 0.00135
F22 -0.00857 0.00329 0.01304
F23 0.00000 -0.00052 0.00124
F24 -0.00084 -0.00630 -0.00045
F25 0.00017 0.00021 0.00131
F26 -0.00013 -0.00064 0.00059
F27 0.00151 -0.00209 -0.00369
F28 0.00144 0.00313 -0.00142
Mg1 -0.00037 0.00019 -0.00351
Mg2 0.00075 0.00013 -0.00582
Mg3 0.00121 -0.00259 -0.00149
Mg4 -0.00019 0.00032 -0.00114
Mg5 -0.00001 0.00074 -0.00223
Mg6 -0.00172 -0.00105 -0.00435
Mg7 0.00042 0.00186 0.00334
Mg8 -0.00096 -0.00247 0.00341
Mg9 -0.00053 -0.00140 -0.00429
Mg10 0.00031 0.00144 -0.00459
Sn1 0.00121 -0.00099 -0.00466
Sn2 0.00022 -0.00038 -0.00267
Sn3 -0.00579 0.00599 0.00486
Sn4 0.00119 -0.01073 0.00267
Sn5 0.01750 0.03587 0.03511
Sn6 -0.01570 -0.00944 0.02240
Sn7 -0.00009 -0.00094 0.00299
Sn8 0.00020 -0.00145 0.00285

F1 moved by -0.00132 -0.00015 -0.01494; energy -92550.428521
O1 -0.00646 0.00229 0.01291
O2 -0.00013 0.00040 -0.00227
O3 0.00029 -0.00210 -0.00135
O4 0.00113 -0.00776 -0.00935
F1 0.00047 0.03182 0.06536
F2 0.00000 -0.00027 -0.00077
F3 -0.00036 -0.00147 -0.00082
F4 0.00017 0.00055 -0.00066
F5 -0.00021 -0.00099 -0.00048
F6 0.00013 0.00014 -0.00250
F7 -0.00020 0.00014 -0.00264
F8 -0.00015 0.00021 0.00053
F9 0.00000 -0.00106 0.00091
F10 0.00008 0.00060 0.00239
F11 -0.00031 -0.00123 0.00214
F12 -0.00354 -0.00229 -0.00514
F13 0.00039 0.00088 -0.00034
F14 0.00171 -0.00189 0.00318
F15 0.00028 0.00088 -0.00223
F16 -0.00022 0.00028 -0.00218
F17 0.00053 -0.00043 -0.00202
F18 0.00002 0.00008 -0.00174
F19 -0.00006 0.00060 -0.00156
F20 0.00004 0.00121 -0.00217
F21 -0.00084 -0.00024 -0.00094
F22 0.00821 -0.00338 -0.01332
F23 -0.00010 0.00074 -0.00133
F24 0.00046 0.00589 0.00030
F25 0.00019 -0.00162 -0.00126
F26 0.00007 0.00000 -0.00137
F27 -0.00192 0.00270 0.00355
F28 -0.00085 -0.00279 0.00087
Mg1 0.00043 -0.00180 0.00394
Mg2 -0.00109 -0.00109 0.00437
Mg3 -0.00094 0.00274 0.00130
Mg4 0.00005 0.00021 0.00145
Mg5 -0.00027 -0.00114 0.00281
Mg6 0.00167 0.00121 0.00273
Mg7 -0.00084 -0.00157 -0.00219
Mg8 0.00037 0.00257 -0.00255
Mg9 -0.00019 -0.00020 0.00508
Mg10 -0.00041 -0.00104 0.00426
Sn1 0.00081 0.00179 0.00222
Sn2 0.00005 -0.00006 0.00312
Sn3 0.00568 -0.00562 -0.00393
Sn4 -0.00065 0.00920 -0.00114
Sn5 -0.01898 -0.03853 -0.03419
Sn6 0.01557 0.00839 -0.02050
Sn7 -0.00062 0.00100 -0.00118
Sn8 0.00054 0.00217 -0.00127

F2 moved by 0.01500 0.00000 0.00002; energy -92550.428162
O1 -0.00002 0.00112 -0.00010
O2 -0.00023 0.00058 -0.00037
O3 0.00060 -0.00081 -0.00020
O4 0.00079 -0.00120 -0.00049
F1 0.00021 0.00019 -0.00073
F2 -0.11180 0.02170 -0.00752
F3 0.02316 -0.00012 0.00060
F4 0.01150 0.00632 -0.00845
F5 -0.00060 0.00323 0.00151
F6 -0.00164 -0.00001 -0.00111
F7 0.00010 -0.00016 0.00033
F8 0.00366 0.00049 0.00554
F9 -0.00053 -0.00229 -0.00618
F10 0.00035 -0.00030 -0.00066
F11 -0.00060 -0.00009 -0.00058
F12 0.00030 0.00054 -0.00016
F13 0.00020 0.00064 -0.00037
F14 -0.00052 0.00009 -0.00004
F15 0.00013 0.00034 0.00029
F16 -0.00003 0.00027 -0.00007
F17 -0.00271 -0.00009 0.00052
F18 0.00926 -0.00022 -0.00019
F19 0.00014 -0.00036 -0.00012
F20 0.00035 0.00093 0.00032
F21 0.00064 0.00024 0.00300
F22 -0.00037 0.00012 0.00020
F23 0.00083 -0.01564 0.00409
F24 0.00023 -0.00013 -0.00029
F25 0.00017 -0.00055 0.00011
F26 -0.00033 -0.00024 -0.00043
F27 -0.00074 0.00064 -0.00030
F28 0.00062 0.00037 -0.00017
Mg1 -0.00162 0.00056 0.00196
Mg2 0.00021 -0.00020 -0.00066
Mg3 0.01775 -0.01318 -0.00558
Mg4 0.03485 -0.00878 0.01237
Mg5 0.01741 0.00922 0.00072
Mg6 -0.00144 -0.00152 -0.00007
Mg7 -0.00263 0.00073 0.00304
Mg8 0.00177 -0.00058 -0.00092
Mg9 -0.00031 -0.00092 0.00052
Mg10 -0.00009 0.00026 -0.00025
Sn1 -0.00016 -0.00024 -0.00198
Sn2 0.00132 0.00029 -0.00014
Sn3 0.00023 0.00007 -0.00080
Sn4 0.00013 -0.00046 0.00108
Sn5 -0.00017 -0.00077 0.00043
Sn6 -0.00039 -0.00057 0.00086
Sn7 -0.00049 0.00013 0.00084
Sn8 0.00052 0.00044 0.00059

F2 moved by -0.01500 0.00000 -0.00002; energy -92550.428139
O1 0.00043 0.00105 -0.00113
O2 -0.00038 0.00086 0.00035
O3 0.00059 -0.00070 -0.00098
O4 -0.00039 0.00093 0.00021
F1 0.00014 0.00013 -0.00074
F2 0.11632 -0.02346 0.01006
F3 -0.02276 -0.00031 -0.00024
F4 -0.01110 -0.00630 0.00807
F5 0.00061 -0.00330 -0.00159
F6 0.00161 0.00020 0.00001
F7 -0.00012 0.00001 0.00029
F8 -0.00379 -0.00019 -0.00564
F9 0.00033 0.00178 0.00614
F10 -0.00025 -0.00034 -0.00074
F11 -0.00010 -0.00009 -0.00070
F12 0.00033 0.00051 -0.00026
F13 -0.00001 0.00040 -0.00033
F14 -0.00005 0.00057 -0.00017
F15 0.00026 0.00042 0.00028
F16 -0.00008 0.00021 0.00004
F17 0.00198 0.00087 0.00067
F18 -0.00908 0.00002 0.00013
F19 0.00024 0.00081 0.00052
F20 -0.00032 -0.00043 -0.00015
F21 -0.00104 0.00036 -0.00259
F22 -0.00038 0.00002 0.00010
F23 -0.00075 0.01585 -0.00421
F24 -0.00060 -0.00017 0.00016
F25 0.00016 -0.00084 -0.00009
F26 0.00029 -0.00039 -0.00039
F27 0.00031 0.00002 0.00021
F28 -0.00004 -0.00011 -0.00039
Mg1 0.00163 -0.00223 -0.00145
Mg2 -0.00054 -0.00077 -0.00071
Mg3 -0.01721 0.01241 0.00507
Mg4 -0.04027 0.01080 -0.01397
Mg5 -0.01741 -0.00874 -0.00001
Mg6 0.00136 0.00179 -0.00149
Mg7 0.00224 -0.00046 -0.00191
Mg8 -0.00236 0.00072 0.00170
Mg9 -0.00041 -0.00072 0.00030
Mg10 -0.00001 0.00017 -0.00003
Sn1 0.00220 0.00106 -0.00042
Sn2 -0.00104 -0.00073 0.00067
Sn3 -0.00027 0.00021 0.00150
Sn4 0.00044 -0.00089 0.00037
Sn5 -0.00038 -0.00047 0.00055
Sn6 -0.00030 -0.00066 0.00105
Sn7 -0.00023 -0.00009 0.00092
Sn8 0.00022 0.00029 0.00096

F2 moved by 0.00006 0.01500 0.00000; energy -92550.427861
O1 0.00083 0.00150 -0.00261
O2 -0.00007 -0.00014 -0.00192
O3 0.00015 -0.00165 0.00022
O4 -0.00131 0.00620 0.00257
F1 0.00021 0.00049 -0.00057
F2 0.02021 -0.15290 -0.00498
F3 -0.00022 -0.00100 0.00054
F4 0.00770 -0.00067 -0.00772
F5 0.00355 0.00895 0.00665
F6 -0.00160 0.00801 0.00707
F7 0.00006 0.00192 -0.00089
F8 0.00130 -0.00409 0.00029
F9 -0.00286 -0.00234 0.00770
F10 -0.00008 -0.00072 -0.00022
F11 -0.00024 -0.00068 0.00036
F12 0.00028 0.00092 -0.00016
F13 0.00012 0.00111 -0.00057
F14 -0.00099 0.00203 0.00077
F15 0.00062 0.00276 0.00022
F16 -0.00091 0.00197 0.00142
F17 0.00028 0.01543 -0.00640
F18 0.00032 -0.00062 0.00232
F19 0.00074 0.00591 0.00015
F20 0.00069 0.00497 0.00029
F21 -0.00081 -0.00162 0.00005
F22 -0.00034 0.00054 0.00068
F23 -0.01592 0.03318 -0.01219
F24 0.00003 -0.00010 -0.00058
F25 0.00119 -0.00144 0.00118
F26 -0.00006 -0.00006 -0.00070
F27 -0.00046 0.00016 -0.00070
F28 0.00105 0.00139 0.00065
Mg1 0.00314 -0.00872 -0.00371
Mg2 0.00123 -0.00894 -0.00039
Mg3 -0.01149 0.03485 0.00963
Mg4 -0.01054 0.02594 -0.00220
Mg5 0.01007 0.03860 0.00199
Mg6 -0.00416 -0.00782 0.00087
Mg7 0.00031 0.00512 0.00275
Mg8 -0.00156 0.00077 -0.00526
Mg9 -0.00033 -0.00297 -0.00370
Mg10 -0.00001 -0.00192 0.00040
Sn1 0.00050 0.00278 -0.00292
Sn2 0.00019 0.00065 0.00440
Sn3 -0.00057 -0.00157 0.00472
Sn4 0.00047 -0.00528 -0.00174
Sn5 -0.00060 -0.00070 0.00055
Sn6 -0.00016 -0.00192 0.00095
Sn7 -0.00069 0.00020 0.00039
Sn8 0.00072 0.00161 0.00037

F2 moved by -0.00006 -0.01500 0.00000; energy -92550.427869
O1 -0.00041 0.00067 0.00136
O2 -0.00053 0.00158 0.00190
O3 0.00104 0.00015 -0.00140
O4 0.00176 -0.00646 -0.00286
F1 0.00014 -0.00017 -0.00090
F2 -0.02403 0.15167 0.00655
F3 0.00063 0.00099 -0.00016
F4 -0.00732 0.00043 0.00754
F5 -0.00368 -0.00921 -0.00689
F6 0.00154 -0.00766 -0.00802
F7 -0.00007 -0.00205 0.00151
F8 -0.00140 0.00442 -0.00023
F9 0.00273 0.00190 -0.00773
F10 0.00018 0.00008 -0.00116
F11 -0.00047 0.00050 -0.00163
F12 0.00036 0.00013 -0.00025
F13 0.00008 -0.00005 -0.00013
F14 0.00042 -0.00137 -0.00100
F15 -0.00022 -0.00200 0.00037
F16 0.00078 -0.00149 -0.00144
F17 -0.00103 -0.01517 0.00781
F18 -0.00012 0.00021 -0.00245
F19 -0.00037 -0.00547 0.00024
F20 -0.00064 -0.00448 -0.00012
F21 0.00041 0.00221 0.00031
F22 -0.00042 -0.00040 -0.00037
F23 0.01528 -0.03199 0.01166
F24 -0.00041 -0.00022 0.00046
F25 -0.00084 0.00004 -0.00114
F26 0.00001 -0.00056 -0.00011
F27 0.00003 0.00048 0.00062
F28 -0.00047 -0.00111 -0.00122
Mg1 -0.00305 0.00711 0.00417
Mg2 -0.00161 0.00801 -0.00098
Mg3 0.01390 -0.03823 -0.01137
Mg4 0.01024 -0.02552 0.00248
Mg5 -0.00817 -0.03494 -0.00096
Mg6 0.00422 0.00798 -0.00243
Mg7 -0.00073 -0.00483 -0.00169
Mg8 0.00098 -0.00070 0.00607
Mg9 -0.00039 0.00134 0.00448
Mg10 -0.00010 0.00234 -0.00070
Sn1 0.00155 -0.00195 0.00057
Sn2 0.00008 -0.00112 -0.00390
Sn3 0.00053 0.00189 -0.00396
Sn4 0.00009 0.00392 0.00322
Sn5 0.00005 -0.00053 0.00043
Sn6 -0.00053 0.00068 0.00096
Sn7 -0.00002 -0.00018 0.00136
Sn8 0.00002 -0.00087 0.00116

F2 moved by 0.00132 0.00015 0.01494; energy -92550.428532
O1 -0.00049 0.00081 0.00175
O2 -0.00072 0.00139 0.00392
O3 -0.00015 -0.00154 0.00209
O4 0.00001 0.00124 -0.00225
F1 0.00017 0.00046 0.00010
F2 -0.01817 -0.00515 -0.06186
F3 0.00240 -0.00037 -0.00456
F4 -0.00486 -0.00483 -0.00060
F5 0.00203 0.00633 -0.00022
F6 -0.00152 0.00690 0.00106
F7 0.00001 -0.00020 -0.00094
F8 0.00479 0.00061 0.00608
F9 -0.00482 0.00429 0.01073
F10 -0.00015 0.00047 0.00243
F11 -0.00030 -0.00082 0.00233
F12 0.00019 0.00016 0.00083
F13 -0.00055 -0.00111 0.00092
F14 -0.00052 0.00136 0.00088
F15 0.00048 0.00087 0.00023
F16 -0.00057 0.00097 0.00014
F17 -0.00083 -0.00446 -0.00111
F18 0.00161 0.00195 -0.00254
F19 -0.00011 0.00027 -0.00130
F20 0.00026 0.00106 -0.00148
F21 0.00222 0.00040 0.00472
F22 -0.00033 0.00051 0.00123
F23 0.00382 -0.01172 -0.00501
F24 -0.00030 -0.00102 0.00137
F25 0.00003 -0.00039 0.00131
F26 0.00087 -0.00136 0.00055
F27 0.00020 -0.00116 0.00157
F28 0.00066 0.00125 0.00068
Mg1 0.00047 -0.00273 0.00474
Mg2 -0.00064 -0.00052 0.00201
Mg3 -0.00380 0.01116 0.01832
Mg4 0.01748 -0.00291 0.02319
Mg5 0.00099 -0.00005 0.01590
Mg6 -0.00006 -0.00037 0.00408
Mg7 0.00018 0.00338 -0.00461
Mg8 -0.00150 -0.00381 -0.00502
Mg9 -0.00030 -0.00241 -0.00183
Mg10 0.00006 0.00053 -0.00051
Sn1 0.00021 -0.00094 -0.00552
Sn2 0.00095 0.00261 -0.00441
Sn3 0.00009 0.00199 -0.00213
Sn4 0.00040 -0.00221 0.00069
Sn5 0.00006 -0.00095 -0.00160
Sn6 -0.00056 -0.00024 -0.00114
Sn7 0.00002 0.00018 -0.00250
Sn8 0.00059 0.00022 -0.00271

F2 moved by -0.00132 -0.00015 -0.01494; energy -92550.428531
O1 0.00089 0.00137 -0.00296
O2 0.00011 0.00006 -0.00392
O3 0.00133 0.00003 -0.00326
O4 0.00042 -0.00147 0.00201
F1 0.00018 -0.00014 -0.00155
F2 0.01870 0.00527 0.06187
F3 -0.00202 0.00031 0.00494
F4 0.00521 0.00467 0.00049
F5 -0.00210 -0.00648 0.00016
F6 0.00145 -0.00656 -0.00212
F7 -0.00002 0.00007 0.00153
F8 -0.00507 -0.00030 -0.00622
F9 0.00485 -0.00494 -0.01106
F10 0.00024 -0.00112 -0.00383
F11 -0.00041 0.00064 -0.00361
F12 0.00044 0.00089 -0.00125
F13 0.00073 0.00213 -0.00162
F14 -0.00005 -0.00072 -0.00109
F15 -0.00008 -0.00010 0.00033
F16 0.00044 -0.00049 -0.00018
F17 0.00008 0.00517 0.00229
F18 -0.00141 -0.00229 0.00238
F19 0.00049 0.00018 0.00169
F20 -0.00023 -0.00059 0.00163
F21 -0.00256 0.00019 -0.00424
F22 -0.00042 -0.00037 -0.00093
F23 -0.00388 0.01189 0.00503
F24 -0.00007 0.00073 -0.00148
F25 0.00031 -0.00100 -0.00128
F26 -0.00089 0.00071 -0.00137
F27 -0.00064 0.00183 -0.00165
F28 -0.00008 -0.00100 -0.00123
Mg1 -0.00041 0.00110 -0.00421
Mg2 0.00029 -0.00044 -0.00336
Mg3 0.00417 -0.01122 -0.01834
Mg4 -0.01832 0.00362 -0.02278
Mg5 -0.00134 -0.00052 -0.01526
Mg6 0.00004 0.00053 -0.00564
Mg7 -0.00060 -0.00316 0.00569
Mg8 0.00094 0.00399 0.00582
Mg9 -0.00042 0.00076 0.00264
Mg10 -0.00016 -0.00010 0.00025
Sn1 0.00181 0.00174 0.00313
Sn2 -0.00067 -0.00301 0.00492
Sn3 -0.00012 -0.00172 0.00280
Sn4 0.00016 0.00087 0.00073
Sn5 -0.00060 -0.00030 0.00257
Sn6 -0.00013 -0.00099 0.00304
Sn7 -0.00073 -0.00013 0.00426
Sn8 0.00015 0.00051 0.00424

F3 moved by 0.01500 0.00000 0.00002; energy -92550.428173
O1 0.00023 0.00104 -0.00024
O2 -0.00054 0.00094 0.00115
O3 0.00053 -0.00078 -0.00060
O4 0.00042 0.01379 0.00671
F1 0.00008 0.00026 -0.00017
F2 0.02295 -0.00045 0.00023
F3 -0.11050 -0.03569 -0.00018
F4 -0.00072 -0.00263 0.00109
F5 0.01234 -0.00779 -0.00992
F6 0.00010 0.00019 -0.00049
F7 -0.00160 0.00007 -0.00006
F8 -0.00052 0.00197 -0.00547
F9 0.00349 -0.00046 0.00498
F10 -0.00023 -0.00029 -0.00052
F11 -0.00011 -0.00015 -0.00049
F12 0.00030 0.00045 -0.00006
F13 -0.00008 0.00021 -0.00019
F14 0.00068 -0.00013 -0.00034
F15 0.00022 0.00031 0.00028
F16 -0.00010 0.00029 -0.00001
F17 0.00786 0.00018 0.00087
F18 -0.00272 0.00054 -0.00012
F19 0.00036 -0.00037 0.00027
F20 -0.00005 0.00084 -0.00039
F21 0.00027 -0.00015 -0.00179
F22 -0.00038 0.00010 0.00029
F23 0.00052 0.00092 -0.00016
F24 -0.00022 0.00032 0.00007
F25 0.00007 -0.00072 0.00004
F26 0.00051 -0.00069 -0.00022
F27 -0.00008 0.00042 0.00023
F28 -0.00065 -0.00076 -0.00032
Mg1 0.00035 -0.00126 0.00033
Mg2 -0.00150 -0.00125 0.00069
Mg3 0.03348 0.00991 0.01302
Mg4 0.02271 0.02428 -0.00933
Mg5 -0.00159 0.00190 0.00106
Mg6 0.01447 -0.00387 -0.00127
Mg7 0.00184 0.00057 -0.00055
Mg8 -0.00245 -0.00027 0.00333
Mg9 -0.00040 -0.00085 0.00026
Mg10 0.00001 0.00032 -0.00013
Sn1 0.00192 0.00061 -0.00121
Sn2 -0.00109 -0.00020 -0.00032
Sn3 -0.00017 -0.00046 0.00010
Sn4 0.00052 -0.00013 -0.00220
Sn5 -0.00029 -0.00085 0.00012
Sn6 -0.00028 -0.00036 0.00056
Sn7 -0.00013 0.00011 0.00052
Sn8 0.00021 0.00013 0.00057

F3 moved by -0.01500 0.00000 -0.00002; energy -92550.428146
O1 0.00018 0.00114 -0.00099
O2 -0.00006 0.00051 -0.00115
O3 0.00066 -0.00073 -0.00057
O4 0.00017 -0.01394 -0.00694
F1 0.00027 0.00006 -0.00129
F2 -0.02296 0.00057 -0.00016
F3 0.11514 0.03666 0.00330
F4 0.00109 0.00243 -0.00124
F5 -0.01227 0.00746 0.00958
F6 -0.00015 0.00007 -0.00057
F7 0.00161 -0.00015 0.00064
F8 0.00030 -0.00166 0.00547
F9 -0.00360 -0.00004 -0.00512
F10 0.00033 -0.00036 -0.00087
F11 -0.00060 -0.00002 -0.00078
F12 0.00034 0.00060 -0.00036
F13 0.00026 0.00082 -0.00051
F14 -0.00124 0.00077 0.00011
F15 0.00018 0.00045 0.00030
F16 -0.00002 0.00019 -0.00003
F17 -0.00860 0.00038 0.00041
F18 0.00292 -0.00099 -0.00004
F19 0.00001 0.00081 0.00012
F20 0.00009 -0.00036 0.00056
F21 -0.00065 0.00075 0.00218
F22 -0.00038 0.00004 0.00002
F23 -0.00064 -0.00066 0.00004
F24 -0.00015 -0.00062 -0.00019
F25 0.00027 -0.00068 -0.00001
F26 -0.00055 0.00005 -0.00060
F27 -0.00036 0.00025 -0.00031
F28 0.00122 0.00101 -0.00024
Mg1 -0.00026 -0.00037 0.00015
Mg2 0.00110 0.00034 -0.00204
Mg3 -0.03818 -0.01134 -0.01518
Mg4 -0.02257 -0.02247 0.00919
Mg5 0.00125 -0.00240 -0.00043
Mg6 -0.01426 0.00340 -0.00025
Mg7 -0.00228 -0.00032 0.00163
Mg8 0.00191 0.00040 -0.00250
Mg9 -0.00032 -0.00079 0.00055
Mg10 -0.00011 0.00010 -0.00014
Sn1 0.00012 0.00020 -0.00116
Sn2 0.00137 -0.00023 0.00079
Sn3 0.00014 0.00074 0.00061
Sn4 0.00005 -0.00122 0.00360
Sn5 -0.00026 -0.00039 0.00086
Sn6 -0.00041 -0.00087 0.00135
Sn7 -0.00058 -0.00007 0.00124
Sn8 0.00053 0.00060 0.00097

F3 moved by 0.00006 0.01500 0.00000; energy -92550.427824
O1 0.00032 0.00158 -0.00049
O2 -0.00020 0.00006 -0.00059
O3 0.00020 -0.00166 0.00046
O4 0.01238 0.03000 0.01922
F1 0.00013 0.00079 0.00070
F2 0.00020 -0.00116 -0.00029
F3 -0.03849 -0.15753 0.00695
F4 -0.00306 0.00826 -0.00710
F5 -0.00775 -0.00083 0.00705
F6 -0.00008 0.00236 0.00111
F7 0.00141 0.00800 -0.00639
F8 0.00244 -0.00189 -0.00790
F9 -0.00167 -0.00430 -0.00128
F10 -0.00007 -0.00095 -0.00168
F11 -0.00026 -0.00069 -0.00098
F12 0.00020 0.00094 -0.00045
F13 -0.00061 -0.00044 -0.00067
F14 0.00041 -0.00024 0.00131
F15 0.00100 0.00223 -0.00073
F16 -0.00045 0.00251 0.00031
F17 -0.00091 -0.00017 -0.00168
F18 -0.00014 0.01821 0.00782
F19 -0.00022 0.00433 -0.00046
F20 -0.00065 0.00610 -0.00046
F21 -0.00097 -0.00080 0.00235
F22 -0.00029 0.00053 0.00038
F23 0.00149 0.00476 -0.00129
F24 0.00085 0.00196 -0.00056
F25 0.00039 -0.00051 0.00052
F26 0.00079 -0.00117 -0.00084
F27 -0.00141 0.00252 -0.00065
F28 -0.00041 -0.00163 0.00112
Mg1 -0.00142 -0.01002 -0.00019
Mg2 -0.00242 -0.00678 0.00201
Mg3 0.01250 0.02537 0.00377
Mg4 0.02457 0.05668 -0.01833
Mg5 0.00446 -0.00915 -0.00121
Mg6 -0.00386 0.02527 -0.00056
Mg7 0.00120 0.00031 0.00707
Mg8 -0.00055 0.00599 -0.00083
Mg9 -0.00046 -0.00300 -0.00059
Mg10 -0.00006 -0.00148 0.00345
Sn1 0.00071 0.00104 -0.00473
Sn2 0.00057 0.00275 0.00147
Sn3 -0.00036 -0.00424 0.00075
Sn4 0.00104 -0.00283 -0.00925
Sn5 -0.00035 -0.00208 0.00015
Sn6 -0.00012 -0.00085 0.00044
Sn7 -0.00052 0.00139 0.00083
Sn8 0.00054 0.00058 0.00097

F3 moved by -0.00006 -0.01500 0.00000; energy -92550.427830
O1 0.00009 0.00060 -0.00076
O2 -0.00040 0.00138 0.00055
O3 0.00098 0.00015 -0.00163
O4 -0.01230 -0.03087 -0.01992
F1 0.00023 -0.00047 -0.00217
F2 -0.00016 0.00084 0.00038
F3 0.03472 0.15668 -0.00432
F4 0.00332 -0.00832 0.00680
F5 0.00776 0.00082 -0.00714
F6 0.00003 -0.00212 -0.00216
F7 -0.00144 -0.00829 0.00713
F8 -0.00259 0.00213 0.00792
F9 0.00159 0.00377 0.00130
F10 0.00017 0.00030 0.00030
F11 -0.00044 0.00051 -0.00029
F12 0.00043 0.00011 0.00004
F13 0.00080 0.00149 -0.00003
F14 -0.00099 0.00091 -0.00153
F15 -0.00061 -0.00147 0.00131
F16 0.00033 -0.00203 -0.00033
F17 0.00019 0.00091 0.00289
F18 0.00034 -0.01806 -0.00772
F19 0.00061 -0.00387 0.00086
F20 0.00069 -0.00560 0.00062
F21 0.00057 0.00137 -0.00199
F22 -0.00046 -0.00039 -0.00008
F23 -0.00157 -0.00452 0.00117
F24 -0.00123 -0.00227 0.00043
F25 -0.00004 -0.00089 -0.00048
F26 -0.00083 0.00055 0.00002
F27 0.00098 -0.00188 0.00055
F28 0.00101 0.00193 -0.00168
Mg1 0.00145 0.00835 0.00067
Mg2 0.00209 0.00580 -0.00338
Mg3 -0.01254 -0.02509 -0.00402
Mg4 -0.02177 -0.05159 0.01654
Mg5 -0.00467 0.00876 0.00183
Mg6 0.00556 -0.02871 -0.00087
Mg7 -0.00162 0.00002 -0.00597
Mg8 -0.00004 -0.00588 0.00158
Mg9 -0.00026 0.00136 0.00139
Mg10 -0.00004 0.00189 -0.00375
Sn1 0.00133 -0.00019 0.00235
Sn2 -0.00031 -0.00321 -0.00092
Sn3 0.00032 0.00454 -0.00001
Sn4 -0.00049 0.00142 0.01075
Sn5 -0.00020 0.00085 0.00084
Sn6 -0.00057 -0.00040 0.00147
Sn7 -0.00019 -0.00136 0.00092
Sn8 0.00021 0.00017 0.00057

F3 moved by 0.00132 0.00015 0.01494; energy -92550.428524
O1 -0.00033 0.00080 0.00157
O2 -0.00102 0.00137 0.00426
O3 0.00003 -0.00137 0.00182
O4 0.00446 0.01385 -0.00267
F1 0.00010 0.00048 0.00035
F2 0.00245 0.00017 -0.00473
F3 -0.01133 0.00075 -0.06371
F4 0.00180 -0.00539 -0.00070
F5 -0.00593 0.00517 -0.00003
F6 0.00007 0.00030 -0.00148
F7 -0.00137 -0.00730 0.00161
F8 -0.00414 -0.00396 0.00897
F9 0.00436 -0.00056 0.00545
F10 -0.00002 0.00049 0.00219
F11 -0.00041 -0.00079 0.00231
F12 0.00018 0.00005 0.00094
F13 -0.00008 -0.00047 0.00102
F14 -0.00030 0.00110 0.00103
F15 -0.00030 -0.00036 0.00040
F16 0.00019 -0.00015 0.00000
F17 0.00105 -0.00169 -0.00180
F18 -0.00037 0.00634 -0.00141
F19 0.00043 -0.00022 -0.00139
F20 -0.00036 0.00080 -0.00162
F21 -0.00020 0.00287 0.00430
F22 -0.00031 0.00041 0.00114
F23 -0.00013 -0.00069 -0.00173
F24 -0.00021 -0.00088 0.00135
F25 -0.00039 -0.00016 0.00077
F26 0.00054 -0.00134 0.00104
F27 0.00003 -0.00062 0.00130
F28 0.00045 0.00106 0.00105
Mg1 -0.00041 -0.00125 0.00279
Mg2 0.00021 0.00149 0.00435
Mg3 0.01871 0.00475 0.02337
Mg4 -0.00744 -0.01712 0.02083
Mg5 0.00006 -0.00034 0.00533
Mg6 -0.00052 0.00410 0.01460
Mg7 -0.00131 0.00368 -0.00477
Mg8 0.00010 -0.00274 -0.00433
Mg9 -0.00046 -0.00096 -0.00009
Mg10 0.00015 0.00191 -0.00252
Sn1 0.00059 -0.00184 -0.00548
Sn2 0.00074 0.00111 -0.00433
Sn3 0.00021 0.00103 -0.00157
Sn4 0.00037 -0.00296 -0.00175
Sn5 -0.00006 -0.00099 -0.00154
Sn6 -0.00043 -0.00009 -0.00136
Sn7 0.00012 0.00019 -0.00258
Sn8 0.00046 0.00009 -0.00256

F3 moved by -0.00132 -0.00015 -0.01494; energy -92550.428519
O1 0.00074 0.00138 -0.00279
O2 0.00041 0.00008 -0.00426
O3 0.00116 -0.00014 -0.00299
O4 -0.00403 -0.01409 0.00255
F1 0.00025 -0.00016 -0.00180
F2 -0.00243 -0.00042 0.00482
F3 0.01245 -0.00099 0.06380
F4 -0.00149 0.00525 0.00056
F5 0.00594 -0.00530 0.00000
F6 -0.00012 -0.00006 0.00039
F7 0.00134 0.00706 -0.00100
F8 0.00412 0.00439 -0.00920
F9 -0.00461 0.00006 -0.00563
F10 0.00012 -0.00114 -0.00359
F11 -0.00030 0.00061 -0.00359
F12 0.00046 0.00100 -0.00135
F13 0.00027 0.00150 -0.00171
F14 -0.00026 -0.00046 -0.00123
F15 0.00070 0.00112 0.00016
F16 -0.00030 0.00062 -0.00003
F17 -0.00177 0.00237 0.00299
F18 0.00055 -0.00668 0.00124
F19 -0.00005 0.00067 0.00177
F20 0.00040 -0.00032 0.00178
F21 -0.00022 -0.00223 -0.00384
F22 -0.00044 -0.00027 -0.00084
F23 0.00003 0.00091 0.00163
F24 -0.00017 0.00059 -0.00147
F25 0.00073 -0.00122 -0.00074
F26 -0.00057 0.00069 -0.00185
F27 -0.00047 0.00130 -0.00138
F28 0.00013 -0.00081 -0.00160
Mg1 0.00047 -0.00038 -0.00228
Mg2 -0.00056 -0.00245 -0.00568
Mg3 -0.01929 -0.00480 -0.02350
Mg4 0.00742 0.01786 -0.02022
Mg5 -0.00034 -0.00003 -0.00470
Mg6 0.00044 -0.00376 -0.01607
Mg7 0.00090 -0.00346 0.00588
Mg8 -0.00068 0.00293 0.00510
Mg9 -0.00026 -0.00068 0.00091
Mg10 -0.00025 -0.00148 0.00224
Sn1 0.00144 0.00262 0.00309
Sn2 -0.00047 -0.00152 0.00483
Sn3 -0.00024 -0.00076 0.00226
Sn4 0.00020 0.00162 0.00314
Sn5 -0.00049 -0.00026 0.00252
Sn6 -0.00026 -0.00113 0.00325
Sn7 -0.00083 -0.00015 0.00433
Sn8 0.00028 0.00064 0.00410

F4 moved by 0.01500 0.00000 0.00002; energy -92550.428210
O1 0.00015 0.00089 -0.00018
O2 -0.00023 0.00069 -0.00018
O3 0.00054 -0.00084 -0.00062
O4 -0.00014 -0.00057 -0.00027
F1 0.00014 0.00022 -0.00074
F2 0.01126 0.00726 -0.00598
F3 -0.00074 -0.00323 0.00194
F4 -0.10665 0.02661 0.01598
F5 0.00091 -0.00053 0.00055
F6 0.00108 -0.00050 -0.00132
F7 -0.00010 -0.00034 0.00031
F8 0.01694 -0.01933 -0.01333
F9 0.00126 0.00754 0.00359
F10 -0.00047 -0.00050 -0.00134
F11 0.00012 -0.00010 -0.00124
F12 0.00032 0.00052 -0.00024
F13 0.00012 0.00052 -0.00040
F14 0.00005 0.00018 0.00010
F15 0.00019 0.00029 0.00009
F16 0.00004 0.00034 -0.00008
F17 -0.00026 0.00069 0.00051
F18 -0.00166 0.00183 0.01305
F19 0.00030 0.00021 0.00026
F20 -0.00206 -0.00148 -0.00141
F21 -0.00042 0.00022 0.00015
F22 -0.00038 0.00006 0.00012
F23 0.02162 0.00281 0.00259
F24 0.00149 0.00283 -0.00450
F25 0.00011 -0.00062 -0.00009
F26 -0.00003 -0.00037 -0.00045
F27 0.00374 -0.00185 0.00728
F28 -0.00023 -0.00081 -0.00033
Mg1 -0.00063 -0.00320 -0.00110
Mg2 -0.00036 0.00022 -0.00050
Mg3 0.00176 -0.00318 0.00033
Mg4 0.02392 -0.01168 0.00649
Mg5 0.02348 -0.00652 -0.02317
Mg6 -0.00041 0.00103 -0.00109
Mg7 0.01266 -0.00185 0.00037
Mg8 -0.00381 0.00297 0.00130
Mg9 -0.00045 -0.00082 0.00082
Mg10 0.00001 0.00029 -0.00001
Sn1 0.00123 0.00062 -0.00163
Sn2 0.00011 -0.00018 0.00061
Sn3 -0.00512 0.00068 0.00002
Sn4 0.00101 -0.00013 0.00040
Sn5 0.00028 -0.00064 0.00029
Sn6 -0.00045 -0.00044 0.00089
Sn7 -0.00038 0.00027 0.00115
Sn8 0.00017 0.00005 0.00106

F4 moved by -0.01500 0.00000 -0.00002; energy -92550.428217
O1 0.00027 0.00128 -0.00108
O2 -0.00038 0.00075 0.00017
O3 0.00065 -0.00066 -0.00055
O4 0.00057 0.00034 0.00001
F1 0.00021 0.00010 -0.00073
F2 -0.01134 -0.00767 0.00627
F3 0.00107 0.00315 -0.00159
F4 0.10465 -0.02529 -0.01960
F5 -0.00095 0.00044 -0.00063
F6 -0.00113 0.00074 0.00029
F7 0.00009 0.00021 0.00030
F8 -0.01684 0.01917 0.01298
F9 -0.00128 -0.00804 -0.00366
F10 0.00056 -0.00013 -0.00003
F11 -0.00081 -0.00008 -0.00004
F12 0.00032 0.00053 -0.00018
F13 0.00007 0.00052 -0.00030
F14 -0.00062 0.00047 -0.00032
F15 0.00021 0.00047 0.00048
F16 -0.00016 0.00014 0.00005
F17 -0.00048 0.00000 0.00072
F18 0.00168 -0.00221 -0.01325
F19 0.00007 0.00026 0.00014
F20 0.00213 0.00192 0.00154
F21 0.00003 0.00038 0.00024
F22 -0.00037 0.00008 0.00019
F23 -0.02156 -0.00235 -0.00247
F24 -0.00192 -0.00314 0.00437
F25 0.00024 -0.00077 0.00012
F26 -0.00001 -0.00027 -0.00037
F27 -0.00416 0.00252 -0.00747
F28 0.00081 0.00107 -0.00023
Mg1 0.00076 0.00155 0.00154
Mg2 -0.00001 -0.00118 -0.00086
Mg3 -0.00156 0.00336 -0.00047
Mg4 -0.02120 0.01057 -0.00462
Mg5 -0.02449 0.00666 0.02558
Mg6 0.00041 -0.00085 -0.00047
Mg7 -0.01307 0.00222 0.00094
Mg8 0.00320 -0.00282 -0.00050
Mg9 -0.00027 -0.00082 -0.00001
Mg10 -0.00012 0.00013 -0.00027
Sn1 0.00081 0.00020 -0.00074
Sn2 0.00016 -0.00026 -0.00010
Sn3 0.00510 -0.00040 0.00076
Sn4 -0.00044 -0.00122 0.00104
Sn5 -0.00084 -0.00060 0.00070
Sn6 -0.00024 -0.00080 0.00102
Sn7 -0.00034 -0.00024 0.00061
Sn8 0.00057 0.00069 0.00048

F4 moved by 0.00006 0.01500 0.00000; energy -92550.428448
O1 0.00090 0.00132 -0.00293
O2 -0.00038 0.00047 -0.00009
O3 0.00043 -0.00119 -0.00013
O4 0.00019 0.00475 0.00068
F1 0.00026 0.00022 -0.00139
F2 0.00633 -0.00062 -0.00527
F3 -0.00229 0.00816 -0.00494
F4 0.02532 -0.07423 -0.03758
F5 0.00038 0.00282 -0.00081
F6 -0.00063 -0.00044 0.00114
F7 0.00031 0.00151 0.00010
F8 -0.01654 0.01006 0.01132
F9 0.00807 0.01438 0.00814
F10 -0.00006 0.00005 0.00180
F11 -0.00036 -0.00044 0.00169
F12 0.00033 0.00075 -0.00020
F13 0.00017 0.00105 -0.00032
F14 -0.00164 0.00360 -0.00007
F15 0.00010 0.00105 0.00115
F16 0.00008 0.00045 0.00096
F17 -0.00053 0.00199 -0.00027
F18 0.00129 -0.00822 0.00316
F19 0.00025 0.00235 0.00028
F20 -0.00015 0.01033 0.00840
F21 -0.00046 -0.00019 -0.00031
F22 -0.00034 0.00022 0.00033
F23 0.00145 -0.00242 0.00193
F24 0.00102 -0.00190 -0.00335
F25 0.00046 -0.00119 0.00035
F26 -0.00013 0.00010 -0.00042
F27 -0.00083 -0.00295 -0.00179
F28 0.00161 0.00363 -0.00031
Mg1 -0.00305 -0.00158 -0.00485
Mg2 0.00085 -0.00568 -0.00141
Mg3 -0.00266 -0.00847 0.00382
Mg4 -0.00962 0.02291 -0.00192
Mg5 -0.00687 0.01637 0.00899
Mg6 0.00029 -0.00546 0.00034
Mg7 -0.00232 0.02069 0.01193
Mg8 -0.00147 -0.00590 -0.00375
Mg9 -0.00030 -0.00061 -0.00089
Mg10 -0.00020 -0.00090 -0.00059
Sn1 0.00114 0.00157 -0.00141
Sn2 0.00010 -0.00076 0.00104
Sn3 -0.00065 0.00038 0.00485
Sn4 0.00076 -0.00689 0.00104
Sn5 -0.00049 -0.00001 0.00121
Sn6 -0.00025 -0.00194 0.00136
Sn7 -0.00036 -0.00085 -0.00054
Sn8 0.00051 0.00180 -0.00045

F4 moved by -0.00006 -0.01500 0.00000; energy -92550.428446
O1 -0.00049 0.00085 0.00169
O2 -0.00022 0.00098 0.00007
O3 0.00076 -0.00031 -0.00106
O4 0.00023 -0.00500 -0.00095
F1 0.00009 0.00010 -0.00008
F2 -0.00638 0.00047 0.00542
F3 0.00275 -0.00842 0.00544
F4 -0.02582 0.07493 0.03811
F5 -0.00043 -0.00291 0.00074
F6 0.00058 0.00066 -0.00222
F7 -0.00032 -0.00165 0.00053
F8 0.01673 -0.00981 -0.01155
F9 -0.00845 -0.01529 -0.00848
F10 0.00015 -0.00068 -0.00319
F11 -0.00034 0.00027 -0.00298
F12 0.00031 0.00030 -0.00022
F13 0.00002 -0.00001 -0.00037
F14 0.00105 -0.00295 -0.00016
F15 0.00029 -0.00029 -0.00056
F16 -0.00020 0.00001 -0.00099
F17 -0.00021 -0.00129 0.00150
F18 -0.00119 0.00779 -0.00355
F19 0.00012 -0.00190 0.00012
F20 0.00017 -0.00962 -0.00799
F21 0.00008 0.00080 0.00069
F22 -0.00042 -0.00008 -0.00004
F23 -0.00156 0.00256 -0.00203
F24 -0.00143 0.00154 0.00324
F25 -0.00012 -0.00020 -0.00032
F26 0.00009 -0.00072 -0.00039
F27 0.00045 0.00357 0.00176
F28 -0.00102 -0.00336 -0.00026
Mg1 0.00308 0.00002 0.00530
Mg2 -0.00118 0.00470 0.00003
Mg3 0.00296 0.00868 -0.00403
Mg4 0.01025 -0.02259 0.00261
Mg5 0.00656 -0.01693 -0.00836
Mg6 -0.00032 0.00566 -0.00191
Mg7 0.00193 -0.02046 -0.01158
Mg8 0.00092 0.00604 0.00456
Mg9 -0.00042 -0.00101 0.00170
Mg10 0.00010 0.00133 0.00030
Sn1 0.00089 -0.00077 -0.00094
Sn2 0.00017 0.00031 -0.00052
Sn3 0.00062 -0.00003 -0.00410
Sn4 -0.00019 0.00553 0.00042
Sn5 -0.00006 -0.00121 -0.00022
Sn6 -0.00044 0.00071 0.00056
Sn7 -0.00036 0.00088 0.00231
Sn8 0.00023 -0.00108 0.00200

F4 moved by 0.00132 0.00015 0.01494; energy -92550.427668
O1 -0.00046 -0.00015 0.00170
O2 -0.00037 0.00142 0.00352
O3 -0.00120 -0.00185 0.00300
O4 0.00011 -0.00089 -0.00487
F1 0.00015 0.00005 -0.00014
F2 -0.00718 -0.00702 -0.00032
F3 0.00125 -0.00718 -0.00039
F4 0.00974 -0.03565 -0.17955
F5 0.00060 0.00066 -0.00300
F6 -0.00089 0.00199 0.00234
F7 -0.00004 0.00031 0.00026
F8 -0.01248 0.01120 -0.00020
F9 0.00455 0.01115 -0.00106
F10 -0.00038 0.00227 0.00375
F11 -0.00032 -0.00030 0.00166
F12 0.00037 -0.00035 0.00174
F13 0.00002 0.00026 0.00100
F14 -0.00031 0.00058 0.00011
F15 0.00024 0.00122 0.00162
F16 -0.00001 0.00166 0.00222
F17 -0.00026 -0.00003 0.00036
F18 0.01556 0.00526 0.04115
F19 0.00024 0.00191 -0.00090
F20 -0.00081 0.00984 0.00209
F21 0.00005 -0.00007 0.00249
F22 -0.00044 0.00051 0.00197
F23 0.00352 0.00236 -0.00497
F24 -0.00706 -0.00643 0.00919
F25 0.00033 -0.00101 0.00207
F26 0.00027 -0.00062 0.00074
F27 0.00906 -0.00499 0.01037
F28 0.00038 0.00068 -0.00021
Mg1 -0.00432 -0.00925 -0.00040
Mg2 0.00032 -0.00393 0.00032
Mg3 0.00093 0.00395 0.00730
Mg4 0.01165 -0.00331 0.02743
Mg5 -0.02342 0.00976 0.05477
Mg6 -0.00028 0.00135 0.00161
Mg7 -0.00033 0.01041 0.03476
Mg8 -0.00090 -0.00370 -0.00005
Mg9 -0.00058 -0.00192 -0.00403
Mg10 0.00004 -0.00069 -0.00271
Sn1 0.00126 0.00174 -0.00829
Sn2 0.00084 0.00081 -0.00324
Sn3 0.00045 0.00889 0.00203
Sn4 0.00028 0.00005 0.00427
Sn5 -0.00012 0.00061 -0.00364
Sn6 -0.00066 0.00011 -0.00152
Sn7 -0.00049 -0.00064 -0.00259
Sn8 0.00112 -0.00091 -0.00374

F4 moved by -0.00132 -0.00015 -0.01494; energy -92550.427670
O1 0.00085 0.00234 -0.00291
O2 -0.00023 0.00000 -0.00355
O3 0.00239 0.00033 -0.00417
O4 0.00032 0.00067 0.00462
F1 0.00021 0.00028 -0.00131
F2 0.00716 0.00682 0.00035
F3 -0.00086 0.00707 0.00073
F4 -0.00817 0.03685 0.17921
F5 -0.00065 -0.00073 0.00293
F6 0.00084 -0.00174 -0.00342
F7 0.00003 -0.00044 0.00034
F8 0.01233 -0.01088 0.00036
F9 -0.00468 -0.01171 0.00108
F10 0.00048 -0.00295 -0.00518
F11 -0.00038 0.00011 -0.00292
F12 0.00026 0.00141 -0.00217
F13 0.00017 0.00078 -0.00170
F14 -0.00026 0.00007 -0.00032
F15 0.00015 -0.00045 -0.00106
F16 -0.00010 -0.00117 -0.00226
F17 -0.00048 0.00072 0.00084
F18 -0.01480 -0.00546 -0.03980
F19 0.00014 -0.00147 0.00129
F20 0.00082 -0.00931 -0.00195
F21 -0.00045 0.00065 -0.00211
F22 -0.00030 -0.00037 -0.00167
F23 -0.00362 -0.00219 0.00477
F24 0.00685 0.00625 -0.00952
F25 0.00001 -0.00038 -0.00204
F26 -0.00031 -0.00001 -0.00156
F27 -0.00974 0.00573 -0.01073
F28 0.00020 -0.00042 -0.00035
Mg1 0.00436 0.00759 0.00099
Mg2 -0.00068 0.00298 -0.00167
Mg3 -0.00070 -0.00382 -0.00745
Mg4 -0.01082 0.00327 -0.02683
Mg5 0.02031 -0.00898 -0.05061
Mg6 0.00027 -0.00117 -0.00316
Mg7 0.00011 -0.01229 -0.03831
Mg8 0.00034 0.00381 0.00081
Mg9 -0.00015 0.00027 0.00486
Mg10 -0.00014 0.00111 0.00245
Sn1 0.00079 -0.00090 0.00589
Sn2 -0.00057 -0.00123 0.00377
Sn3 -0.00047 -0.00869 -0.00142
Sn4 0.00028 -0.00140 -0.00285
Sn5 -0.00042 -0.00188 0.00464
Sn6 -0.00003 -0.00134 0.00342
Sn7 -0.00022 0.00069 0.00435
Sn8 -0.00038 0.00167 0.00529

F5 moved by 0.01500 0.00000 0.00002; energy -92550.428017
O1 0.00009 0.00106 -0.00054
O2 -0.00030 0.00075 0.00013
O3 0.00067 -0.00083 -0.00066
O4 0.02963 -0.00308 0.00104
F1 0.00023 0.00027 -0.00055
F2 -0.00063 0.00350 0.00213
F3 0.01242 -0.00774 -0.00666
F4 0.00109 0.00031 0.00046
F5 -0.13234 -0.03287 0.02358
F6 -0.00011 0.00039 -0.00052
F7 0.00097 0.00061 -0.00061
F8 0.00086 -0.00749 0.00369
F9 0.01661 0.01723 -0.01256
F10 0.00054 -0.00043 -0.00126
F11 -0.00083 0.00001 -0.00119
F12 0.00030 0.00057 -0.00026
F13 0.00003 0.00043 -0.00043
F14 0.00288 -0.00468 -0.00752
F15 0.00032 0.00031 0.00020
F16 -0.00009 0.00036 -0.00021
F17 -0.00143 -0.00243 0.01476
F18 0.00015 -0.00061 -0.00018
F19 -0.00060 0.00150 -0.00082
F20 -0.00001 0.00034 0.00011
F21 -0.00010 0.00020 -0.00001
F22 -0.00037 0.00009 0.00011
F23 -0.00034 0.00049 -0.00012
F24 0.00007 -0.00007 0.00016
F25 0.00012 -0.00064 -0.00004
F26 0.00003 -0.00035 -0.00045
F27 -0.00066 0.00120 -0.00024
F28 0.00650 0.00363 0.00943
Mg1 -0.00007 -0.00138 0.00039
Mg2 -0.00078 0.00131 -0.00102
Mg3 0.03295 0.01497 0.01004
Mg4 0.00179 0.00400 0.00058
Mg5 -0.00074 -0.00113 -0.00003
Mg6 0.03077 0.01325 -0.03493
Mg7 -0.00363 -0.00230 0.00145
Mg8 0.01039 0.00262 -0.00096
Mg9 -0.00031 -0.00093 0.00056
Mg10 -0.00014 0.00019 0.00031
Sn1 0.00116 0.00038 -0.00095
Sn2 0.00016 -0.00033 -0.00046
Sn3 0.00052 -0.00022 -0.00004
Sn4 -0.00713 -0.00150 0.00067
Sn5 -0.00037 -0.00082 0.00050
Sn6 -0.00005 -0.00062 0.00093
Sn7 -0.00056 0.00042 0.00100
Sn8 0.00035 0.00017 0.00100

F5 moved by -0.01500 0.00000 -0.00002; energy -92550.428032
O1 0.00032 0.00112 -0.00070
O2 -0.00030 0.00069 -0.00015
O3 0.00052 -0.00068 -0.00051
O4 -0.02906 0.00247 -0.00116
F1 0.00012 0.00005 -0.00092
F2 0.00059 -0.00375 -0.00205
F3 -0.01218 0.00784 0.00727
F4 -0.00077 -0.00049 -0.00062
F5 0.12949 0.03177 -0.02807
F6 0.00006 -0.00016 -0.00054
F7 -0.00098 -0.00075 0.00125
F8 -0.00091 0.00778 -0.00371
F9 -0.01647 -0.01730 0.01218
F10 -0.00044 -0.00021 -0.00014
F11 0.00012 -0.00020 -0.00006
F12 0.00034 0.00048 -0.00016
F13 0.00016 0.00061 -0.00027
F14 -0.00353 0.00532 0.00723
F15 0.00007 0.00046 0.00037
F16 -0.00003 0.00012 0.00018
F17 0.00050 0.00315 -0.01362
F18 0.00004 0.00028 0.00006
F19 0.00100 -0.00101 0.00119
F20 0.00005 0.00013 0.00007
F21 -0.00029 0.00039 0.00040
F22 -0.00038 0.00005 0.00019
F23 0.00024 -0.00026 0.00001
F24 -0.00044 -0.00024 -0.00028
F25 0.00022 -0.00075 0.00007
F26 -0.00007 -0.00028 -0.00037
F27 0.00023 -0.00053 0.00015
F28 -0.00592 -0.00338 -0.01018
Mg1 0.00012 -0.00026 0.00010
Mg2 0.00049 -0.00228 -0.00039
Mg3 -0.02903 -0.01298 -0.00836
Mg4 -0.00199 -0.00344 -0.00021
Mg5 0.00047 0.00073 0.00065
Mg6 -0.03170 -0.01400 0.03563
Mg7 0.00318 0.00255 -0.00035
Mg8 -0.01099 -0.00264 0.00218
Mg9 -0.00042 -0.00071 0.00026
Mg10 0.00004 0.00024 -0.00059
Sn1 0.00088 0.00043 -0.00142
Sn2 0.00012 -0.00011 0.00099
Sn3 -0.00055 0.00051 0.00075
Sn4 0.00772 0.00020 0.00092
Sn5 -0.00017 -0.00041 0.00049
Sn6 -0.00065 -0.00061 0.00098
Sn7 -0.00015 -0.00039 0.00076
Sn8 0.00039 0.00057 0.00053

F5 moved by 0.00006 0.01500 0.00000; energy -92550.428444
O1 0.00000 0.00142 0.00040
O2 -0.00039 0.00034 -0.00045
O3 0.00080 -0.00102 -0.00069
O4 -0.00131 -0.00117 -0.00101
F1 0.00012 0.00054 0.00023
F2 0.00332 0.00907 0.00619
F3 -0.00743 -0.00091 0.00613
F4 -0.00033 0.00278 0.00064
F5 -0.03309 -0.07496 0.05046
F6 -0.00032 0.00182 -0.00013
F7 0.00056 -0.00061 -0.00160
F8 -0.00870 0.01591 -0.00964
F9 0.01661 0.00903 -0.01142
F10 0.00011 -0.00099 -0.00314
F11 -0.00027 -0.00011 -0.00297
F12 0.00019 0.00073 -0.00040
F13 -0.00016 -0.00014 -0.00044
F14 -0.00363 -0.00079 0.00682
F15 0.00009 0.00078 -0.00065
F16 -0.00003 0.00094 -0.00072
F17 -0.00254 -0.00776 -0.00564
F18 0.00017 0.00162 0.00099
F19 0.00043 0.00832 -0.00619
F20 -0.00005 0.00259 -0.00008
F21 -0.00014 0.00027 0.00094
F22 -0.00031 0.00031 0.00014
F23 -0.00020 0.00360 -0.00002
F24 0.00110 0.00285 -0.00028
F25 0.00016 -0.00036 -0.00007
F26 0.00032 -0.00089 -0.00049
F27 -0.00152 0.00366 -0.00036
F28 0.00181 -0.00371 0.00352
Mg1 -0.00085 -0.00602 0.00095
Mg2 0.00270 -0.00183 0.00431
Mg3 0.01221 0.02250 0.00276
Mg4 0.00364 -0.00878 -0.00433
Mg5 -0.00081 -0.00602 -0.00115
Mg6 0.01437 0.01992 -0.01826
Mg7 0.00106 -0.00530 0.00535
Mg8 0.00233 0.02097 -0.01798
Mg9 -0.00028 -0.00194 0.00084
Mg10 -0.00001 0.00041 0.00116
Sn1 0.00075 0.00000 -0.00177
Sn2 0.00025 0.00121 0.00053
Sn3 -0.00013 -0.00476 -0.00119
Sn4 0.00007 -0.00256 -0.00576
Sn5 -0.00017 -0.00199 0.00032
Sn6 -0.00034 -0.00036 0.00021
Sn7 -0.00042 0.00173 0.00175
Sn8 0.00030 -0.00024 0.00225

F5 moved by -0.00006 -0.01500 0.00000; energy -92550.428449
O1 0.00041 0.00076 -0.00166
O2 -0.00021 0.00109 0.00042
O3 0.00039 -0.00049 -0.00049
O4 0.00172 0.00104 0.00076
F1 0.00023 -0.00022 -0.00169
F2 -0.00320 -0.00909 -0.00594
F3 0.00774 0.00074 -0.00570
F4 0.00064 -0.00296 -0.00079
F5 0.03259 0.07399 -0.05015
F6 0.00028 -0.00157 -0.00092
F7 -0.00057 0.00050 0.00221
F8 0.00828 -0.01516 0.00930
F9 -0.01641 -0.00948 0.01115
F10 -0.00002 0.00034 0.00173
F11 -0.00043 -0.00008 0.00171
F12 0.00045 0.00033 -0.00002
F13 0.00035 0.00118 -0.00025
F14 0.00305 0.00153 -0.00705
F15 0.00031 0.00000 0.00122
F16 -0.00009 -0.00046 0.00070
F17 0.00171 0.00857 0.00659
F18 0.00002 -0.00196 -0.00110
F19 -0.00007 -0.00805 0.00677
F20 0.00008 -0.00209 0.00025
F21 -0.00025 0.00032 -0.00055
F22 -0.00044 -0.00017 0.00017
F23 0.00010 -0.00337 -0.00009
F24 -0.00148 -0.00315 0.00015
F25 0.00018 -0.00104 0.00010
F26 -0.00036 0.00025 -0.00033
F27 0.00109 -0.00299 0.00026
F28 -0.00117 0.00404 -0.00402
Mg1 0.00093 0.00440 -0.00048
Mg2 -0.00309 0.00081 -0.00571
Mg3 -0.01134 -0.02225 -0.00265
Mg4 -0.00372 0.00929 0.00462
Mg5 0.00052 0.00560 0.00177
Mg6 -0.01465 -0.01950 0.01704
Mg7 -0.00145 0.00556 -0.00423
Mg8 -0.00288 -0.02098 0.01815
Mg9 -0.00045 0.00030 -0.00004
Mg10 -0.00009 0.00000 -0.00143
Sn1 0.00128 0.00082 -0.00061
Sn2 0.00002 -0.00164 0.00001
Sn3 0.00009 0.00503 0.00192
Sn4 0.00052 0.00115 0.00724
Sn5 -0.00038 0.00074 0.00067
Sn6 -0.00035 -0.00088 0.00169
Sn7 -0.00030 -0.00168 0.00001
Sn8 0.00044 0.00098 -0.00070

F5 moved by 0.00132 0.00015 0.01494; energy -92550.427375
O1 -0.00023 0.00140 0.00059
O2 -0.00130 0.00109 0.00543
O3 0.00002 -0.00210 0.00202
O4 0.00415 -0.00457 -0.01196
F1 0.00029 0.00082 -0.00027
F2 0.00154 0.00705 -0.00012
F3 -0.00855 0.00636 0.00038
F4 0.00082 -0.00080 -0.00304
F5 0.01484 0.04590 -0.21980
F6 -0.00004 -0.00009 -0.00032
F7 -0.00084 -0.00169 0.00194
F8 0.00439 -0.01142 -0.00054
F9 -0.01171 -0.01037 0.00012
F10 -0.00003 -0.00009 0.00177
F11 -0.00067 -0.00259 0.00433
F12 0.00002 0.00027 0.00143
F13 0.00022 0.00033 0.00141
F14 -0.01181 0.01043 0.01165
F15 0.00032 -0.00108 0.00210
F16 -0.00003 -0.00035 0.00102
F17 0.01704 -0.00698 0.04583
F18 0.00015 0.00045 -0.00024
F19 -0.00049 -0.00625 0.00093
F20 0.00006 -0.00053 -0.00105
F21 0.00070 0.00127 0.00148
F22 -0.00018 0.00085 0.00180
F23 -0.00031 0.00026 -0.00217
F24 0.00016 -0.00051 0.00081
F25 -0.00024 -0.00074 0.00110
F26 0.00005 -0.00037 0.00136
F27 -0.00035 -0.00015 0.00061
F28 0.01289 0.00737 0.01122
Mg1 0.00075 0.00130 0.00085
Mg2 -0.00482 0.00655 0.00091
Mg3 0.01654 0.00638 0.02668
Mg4 0.00103 -0.00337 0.00766
Mg5 -0.00086 -0.00175 0.00246
Mg6 -0.03331 -0.01850 0.06150
Mg7 -0.00084 0.00377 -0.00021
Mg8 -0.00147 -0.01735 0.05753
Mg9 -0.00031 -0.00012 -0.00189
Mg10 -0.00028 0.00100 -0.00399
Sn1 0.00153 -0.00016 -0.00445
Sn2 0.00074 -0.00152 -0.00804
Sn3 -0.00009 -0.00045 0.00003
Sn4 0.00061 -0.00841 0.01167
Sn5 -0.00008 -0.00106 -0.00137
Sn6 -0.00055 -0.00162 -0.00244
Sn7 0.00056 0.00119 -0.00374
Sn8 0.00005 0.00109 -0.00296

F5 moved by -0.00132 -0.00015 -0.01494; energy -92550.427365
O1 0.00063 0.00077 -0.00180
O2 0.00069 0.00036 -0.00544
O3 0.00117 0.00060 -0.00320
O4 -0.00375 0.00446 0.01165
F1 0.00006 -0.00050 -0.00118
F2 -0.00152 -0.00724 0.00019
F3 0.00886 -0.00646 -0.00006
F4 -0.00051 0.00062 0.00288
F5 -0.01362 -0.04712 0.22170
F6 -0.00001 0.00033 -0.00076
F7 0.00083 0.00154 -0.00135
F8 -0.00454 0.01179 0.00059
F9 0.01158 0.00985 -0.00002
F10 0.00012 -0.00054 -0.00314
F11 -0.00002 0.00244 -0.00564
F12 0.00061 0.00078 -0.00184
F13 -0.00003 0.00071 -0.00211
F14 0.01154 -0.01001 -0.01218
F15 0.00008 0.00183 -0.00153
F16 -0.00008 0.00082 -0.00106
F17 -0.01710 0.00740 -0.04291
F18 0.00004 -0.00079 0.00011
F19 0.00085 0.00670 -0.00057
F20 -0.00002 0.00103 0.00120
F21 -0.00109 -0.00067 -0.00110
F22 -0.00058 -0.00072 -0.00150
F23 0.00021 -0.00003 0.00207
F24 -0.00054 0.00021 -0.00093
F25 0.00058 -0.00065 -0.00108
F26 -0.00009 -0.00026 -0.00218
F27 -0.00008 0.00081 -0.00069
F28 -0.01267 -0.00724 -0.01214
Mg1 -0.00069 -0.00295 -0.00033
Mg2 0.00444 -0.00747 -0.00217
Mg3 -0.01523 -0.00568 -0.02666
Mg4 -0.00119 0.00397 -0.00731
Mg5 0.00059 0.00135 -0.00182
Mg6 0.03013 0.01698 -0.05976
Mg7 0.00043 -0.00349 0.00127
Mg8 0.00123 0.02014 -0.06313
Mg9 -0.00041 -0.00152 0.00272
Mg10 0.00017 -0.00057 0.00372
Sn1 0.00052 0.00097 0.00209
Sn2 -0.00046 0.00106 0.00851
Sn3 0.00006 0.00074 0.00065
Sn4 -0.00003 0.00708 -0.01044
Sn5 -0.00046 -0.00018 0.00235
Sn6 -0.00014 0.00042 0.00435
Sn7 -0.00127 -0.00117 0.00551
Sn8 0.00070 -0.00037 0.00450

F6 moved by 0.01500 0.00000 0.00002; energy -92550.428196
O1 0.00021 0.00111 -0.00066
O2 -0.00049 0.00084 -0.00009
O3 0.00169 -0.00026 -0.00145
O4 0.00032 0.00029 -0.00045
F1 0.00022 0.00017 -0.00089
F2 -0.00163 -0.00164 -0.00127
F3 0.00032 -0.00012 0.00027
F4 0.00127 -0.00070 -0.00106
F5 -0.00011 -0.00034 -0.00004
F6 -0.10755 0.02961 0.01126
F7 0.00088 -0.00055 0.00090
F8 0.00003 0.00020 -0.00014
F9 -0.00009 -0.00034 -0.00029
F10 -0.00001 -0.00043 -0.00085
F11 -0.00025 -0.00020 -0.00076
F12 0.00084 0.00058 -0.00068
F13 -0.00033 -0.00043 -0.00055
F14 -0.00041 0.00033 -0.00023
F15 0.00110 0.00837 0.00356
F16 0.01820 -0.01785 -0.01280
F17 -0.00065 0.00008 0.00065
F18 0.02032 0.00316 0.00258
F19 -0.00074 -0.00276 0.00208
F20 0.01224 0.00822 -0.00725
F21 0.00114 -0.00048 0.00165
F22 -0.00093 0.00002 -0.00048
F23 -0.00236 0.00217 0.01179
F24 -0.00014 -0.00007 -0.00019
F25 0.00356 -0.00327 0.00956
F26 0.00003 -0.00020 -0.00020
F27 -0.00029 0.00042 -0.00015
F28 0.00038 0.00023 -0.00043
Mg1 0.02478 -0.01277 0.00796
Mg2 0.00123 -0.00393 -0.00018
Mg3 -0.00003 0.00084 0.00011
Mg4 -0.00049 -0.00156 -0.00081
Mg5 0.02350 -0.00977 -0.02260
Mg6 -0.00040 0.00099 -0.00114
Mg7 -0.00026 0.00016 0.00114
Mg8 -0.00024 0.00016 0.00063
Mg9 0.01191 -0.00393 -0.00074
Mg10 -0.00346 0.00288 0.00054
Sn1 -0.00394 0.00148 -0.00284
Sn2 0.00109 0.00042 -0.00043
Sn3 0.00005 0.00014 0.00002
Sn4 0.00028 -0.00081 0.00135
Sn5 -0.00054 -0.00090 0.00067
Sn6 -0.00031 -0.00046 0.00122
Sn7 -0.00024 0.00003 0.00112
Sn8 0.00035 0.00102 0.00061

F6 moved by -0.01500 0.00000 -0.00002; energy -92550.428184
O1 0.00020 0.00107 -0.00057
O2 -0.00011 0.00060 0.00008
O3 -0.00051 -0.00125 0.00028
O4 0.00011 -0.00053 0.00018
F1 0.00013 0.00015 -0.00057
F2 0.00162 0.00147 0.00139
F3 0.00006 -0.00001 0.00010
F4 -0.00095 0.00052 0.00086
F5 0.00006 0.00025 -0.00003
F6 0.11007 -0.03054 -0.00850
F7 -0.00090 0.00042 -0.00029
F8 -0.00018 0.00011 0.00012
F9 -0.00004 -0.00017 0.00022
F10 0.00011 -0.00021 -0.00054
F11 -0.00045 0.00003 -0.00051
F12 -0.00021 0.00047 0.00027
F13 0.00052 0.00147 -0.00014
F14 -0.00016 0.00032 0.00001
F15 -0.00081 -0.00761 -0.00299
F16 -0.01863 0.01882 0.01310
F17 -0.00009 0.00060 0.00057
F18 -0.02035 -0.00373 -0.00292
F19 0.00117 0.00317 -0.00166
F20 -0.01208 -0.00752 0.00719
F21 -0.00153 0.00106 -0.00124
F22 0.00018 0.00011 0.00076
F23 0.00243 -0.00189 -0.01176
F24 -0.00024 -0.00023 0.00007
F25 -0.00330 0.00188 -0.00947
F26 -0.00007 -0.00044 -0.00062
F27 -0.00015 0.00025 0.00006
F28 0.00021 0.00004 -0.00014
Mg1 -0.02773 0.01279 -0.00929
Mg2 -0.00153 0.00298 -0.00121
Mg3 0.00030 -0.00064 -0.00028
Mg4 0.00028 0.00209 0.00118
Mg5 -0.02297 0.00859 0.02149
Mg6 0.00038 -0.00078 -0.00042
Mg7 -0.00016 0.00010 -0.00003
Mg8 -0.00033 -0.00001 0.00017
Mg9 -0.01262 0.00209 0.00122
Mg10 0.00338 -0.00247 -0.00082
Sn1 0.00599 -0.00066 0.00041
Sn2 -0.00082 -0.00085 0.00095
Sn3 -0.00008 0.00014 0.00068
Sn4 0.00028 -0.00054 0.00010
Sn5 0.00000 -0.00034 0.00031
Sn6 -0.00038 -0.00076 0.00069
Sn7 -0.00047 0.00001 0.00064
Sn8 0.00039 -0.00029 0.00093

F6 moved by 0.00006 0.01500 0.00000; energy -92550.428374
O1 0.00038 0.00054 -0.00009
O2 -0.00034 0.00115 -0.00062
O3 0.00124 0.00026 -0.00229
O4 0.00016 0.00149 -0.00187
F1 -0.00009 -0.00027 -0.00073
F2 -0.00011 0.00765 0.00664
F3 0.00025 0.00218 0.00034
F4 -0.00046 -0.00064 0.00185
F5 0.00025 0.00165 -0.00030
F6 0.02992 -0.08466 -0.04986
F7 0.00062 0.00270 -0.00072
F8 0.00003 0.00060 0.00091
F9 -0.00011 0.00046 0.00075
F10 0.00012 -0.00007 -0.00046
F11 -0.00037 0.00020 -0.00065
F12 0.00023 0.00000 0.00239
F13 0.00112 0.00366 0.00003
F14 -0.00052 0.00069 -0.00021
F15 0.00880 0.01656 0.00819
F16 -0.01712 0.00887 0.01093
F17 -0.00032 0.00353 0.00042
F18 0.00245 -0.00227 0.00198
F19 -0.00230 0.00780 -0.00563
F20 0.00592 -0.00111 -0.00538
F21 -0.00113 0.00222 -0.00207
F22 -0.00046 0.00040 0.00299
F23 0.00183 -0.00757 0.00563
F24 -0.00052 -0.00074 0.00000
F25 -0.00051 -0.00423 -0.00334
F26 -0.00115 0.00235 0.00006
F27 0.00011 -0.00036 0.00013
F28 0.00050 0.00066 -0.00040
Mg1 -0.01146 0.02219 -0.00252
Mg2 -0.00321 -0.00736 0.00423
Mg3 0.00095 -0.00491 -0.00089
Mg4 -0.00276 -0.00100 -0.00460
Mg5 -0.00891 0.01812 0.01135
Mg6 0.00062 -0.00528 0.00059
Mg7 -0.00024 0.00030 -0.00083
Mg8 -0.00042 -0.00115 0.00000
Mg9 -0.00303 0.02604 0.02143
Mg10 -0.00145 -0.00539 -0.00466
Sn1 0.00223 0.00104 0.00229
Sn2 -0.00042 -0.00570 0.00195
Sn3 0.00011 0.00142 -0.00013
Sn4 0.00033 -0.00100 0.00235
Sn5 -0.00020 0.00134 -0.00072
Sn6 -0.00037 -0.00150 -0.00087
Sn7 -0.00021 -0.00130 0.00107
Sn8 0.00006 0.00055 0.00136

F6 moved by -0.00006 -0.01500 0.00000; energy -92550.428376
O1 0.00003 0.00163 -0.00113
O2 -0.00026 0.00030 0.00062
O3 -0.00005 -0.00176 0.00112
O4 0.00027 -0.00175 0.00159
F1 0.00044 0.00058 -0.00073
F2 0.00013 -0.00801 -0.00672
F3 0.00013 -0.00230 0.00003
F4 0.00078 0.00047 -0.00201
F5 -0.00030 -0.00174 0.00021
F6 -0.02948 0.08384 0.04777
F7 -0.00063 -0.00283 0.00133
F8 -0.00018 -0.00028 -0.00094
F9 -0.00001 -0.00096 -0.00083
F10 -0.00002 -0.00057 -0.00093
F11 -0.00033 -0.00037 -0.00063
F12 0.00041 0.00104 -0.00280
F13 -0.00093 -0.00263 -0.00072
F14 -0.00005 -0.00005 -0.00001
F15 -0.00813 -0.01534 -0.00735
F16 0.01669 -0.00835 -0.01078
F17 -0.00042 -0.00284 0.00080
F18 -0.00227 0.00201 -0.00210
F19 0.00261 -0.00722 0.00590
F20 -0.00584 0.00153 0.00551
F21 0.00078 -0.00163 0.00249
F22 -0.00029 -0.00027 -0.00269
F23 -0.00185 0.00791 -0.00547
F24 0.00014 0.00044 -0.00012
F25 0.00079 0.00290 0.00328
F26 0.00111 -0.00297 -0.00086
F27 -0.00054 0.00103 -0.00022
F28 0.00008 -0.00040 -0.00016
Mg1 0.01086 -0.02373 0.00267
Mg2 0.00281 0.00642 -0.00555
Mg3 -0.00071 0.00513 0.00074
Mg4 0.00266 0.00146 0.00497
Mg5 0.00889 -0.01847 -0.01107
Mg6 -0.00062 0.00547 -0.00214
Mg7 -0.00018 -0.00006 0.00193
Mg8 -0.00015 0.00129 0.00081
Mg9 0.00224 -0.02739 -0.01924
Mg10 0.00131 0.00582 0.00437
Sn1 -0.00018 -0.00027 -0.00469
Sn2 0.00070 0.00526 -0.00147
Sn3 -0.00014 -0.00113 0.00081
Sn4 0.00023 -0.00033 -0.00089
Sn5 -0.00034 -0.00258 0.00170
Sn6 -0.00032 0.00028 0.00277
Sn7 -0.00050 0.00133 0.00068
Sn8 0.00068 0.00017 0.00018

F6 moved by 0.00132 0.00015 0.01494; energy -92550.427617
O1 -0.00164 0.00083 0.00538
O2 -0.00022 -0.00007 0.00050
O3 -0.00046 -0.00311 0.00280
O4 0.00026 -0.00055 0.00008
F1 0.00020 0.00091 0.00123
F2 -0.00069 0.00734 0.00158
F3 0.00024 0.00159 -0.00075
F4 -0.00056 0.00152 0.00280
F5 -0.00002 0.00034 0.00018
F6 0.00039 -0.04778 -0.18507
F7 0.00066 0.00065 -0.00287
F8 0.00004 0.00169 0.00234
F9 0.00000 0.00039 0.00153
F10 -0.00017 0.00025 0.00161
F11 -0.00028 -0.00133 0.00188
F12 0.00022 0.00055 0.00203
F13 0.00001 0.00100 0.00017
F14 0.00037 -0.00054 0.00133
F15 0.00411 0.01094 -0.00202
F16 -0.01211 0.00965 -0.00098
F17 -0.00043 0.00018 -0.00214
F18 0.00448 0.00210 -0.00434
F19 0.00123 -0.00670 -0.00007
F20 -0.00780 -0.00702 0.00067
F21 -0.00106 -0.00167 -0.00186
F22 -0.00088 0.00242 0.00461
F23 0.01402 0.00561 0.04120
F24 0.00032 0.00019 0.00221
F25 0.01186 -0.00659 0.01797
F26 0.00025 -0.00013 0.00006
F27 -0.00022 0.00035 0.00222
F28 -0.00013 -0.00066 0.00118
Mg1 0.01378 -0.00434 0.02849
Mg2 0.00077 0.00355 0.00627
Mg3 0.00073 -0.00281 0.00035
Mg4 -0.00405 -0.00778 -0.00076
Mg5 -0.01942 0.01172 0.04559
Mg6 -0.00060 0.00109 0.00177
Mg7 -0.00035 -0.00079 -0.00453
Mg8 -0.00017 -0.00043 -0.00273
Mg9 -0.00015 0.02273 0.05176
Mg10 -0.00066 -0.00312 -0.00008
Sn1 -0.00332 0.00563 -0.00010
Sn2 0.00022 0.00073 0.00152
Sn3 0.00085 0.00101 -0.00845
Sn4 0.00024 0.00077 -0.00226
Sn5 0.00049 -0.00172 -0.00414
Sn6 -0.00102 -0.00106 -0.00305
Sn7 -0.00073 0.00093 -0.00181
Sn8 0.00142 0.00164 -0.00329

F6 moved by -0.00132 -0.00015 -0.01494; energy -92550.427637
O1 0.00205 0.00135 -0.00662
O2 -0.00038 0.00150 -0.00054
O3 0.00166 0.00158 -0.00397
O4 0.00017 0.00031 -0.00031
F1 0.00015 -0.00058 -0.00269
F2 0.00071 -0.00757 -0.00145
F3 0.00014 -0.00170 0.00114
F4 0.00087 -0.00171 -0.00294
F5 -0.00003 -0.00043 -0.00025
F6 -0.00129 0.04600 0.18332
F7 -0.00067 -0.00080 0.00348
F8 -0.00019 -0.00139 -0.00236
F9 -0.00013 -0.00090 -0.00159
F10 0.00026 -0.00090 -0.00300
F11 -0.00043 0.00115 -0.00315
F12 0.00042 0.00051 -0.00246
F13 0.00017 0.00003 -0.00088
F14 -0.00094 0.00119 -0.00154
F15 -0.00373 -0.01017 0.00249
F16 0.01201 -0.00920 0.00076
F17 -0.00031 0.00050 0.00336
F18 -0.00429 -0.00238 0.00431
F19 -0.00086 0.00715 0.00051
F20 0.00790 0.00751 -0.00044
F21 0.00065 0.00226 0.00221
F22 0.00012 -0.00225 -0.00428
F23 -0.01467 -0.00557 -0.04286
F24 -0.00070 -0.00049 -0.00233
F25 -0.01115 0.00507 -0.01740
F26 -0.00029 -0.00052 -0.00089
F27 -0.00021 0.00031 -0.00231
F28 0.00071 0.00092 -0.00174
Mg1 -0.01492 0.00333 -0.02839
Mg2 -0.00111 -0.00444 -0.00767
Mg3 -0.00048 0.00301 -0.00054
Mg4 0.00395 0.00834 0.00099
Mg5 0.02163 -0.01359 -0.04775
Mg6 0.00058 -0.00088 -0.00335
Mg7 -0.00006 0.00105 0.00562
Mg8 -0.00040 0.00058 0.00351
Mg9 -0.00081 -0.02135 -0.04602
Mg10 0.00055 0.00358 -0.00015
Sn1 0.00530 -0.00477 -0.00220
Sn2 0.00005 -0.00115 -0.00098
Sn3 -0.00089 -0.00074 0.00921
Sn4 0.00032 -0.00213 0.00367
Sn5 -0.00104 0.00046 0.00512
Sn6 0.00032 -0.00019 0.00496
Sn7 0.00001 -0.00089 0.00357
Sn8 -0.00067 -0.00088 0.00482

F7 moved by 0.01500 0.00000 0.00002; energy -92550.428231
O1 0.00025 0.00108 -0.00058
O2 -0.00058 0.00086 0.00145
O3 0.00049 -0.00090 -0.00045
O4 -0.00210 -0.00028 0.01148
F1 0.00021 0.00030 -0.00053
F2 0.00012 -0.00003 0.00005
F3 -0.00142 0.00134 -0.00103
F4 0.00007 0.00023 -0.00011
F5 0.00095 0.00051 -0.00098
F6 0.00086 0.00074 0.00005
F7 -0.10301 -0.02985 0.03541
F8 -0.00011 0.00023 -0.00021
F9 0.00006 -0.00037 -0.00012
F10 0.00002 -0.00025 -0.00058
F11 -0.00036 -0.00012 -0.00053
F12 -0.00014 0.00076 -0.00113
F13 0.00296 0.00193 0.00646
F14 0.00005 0.00015 0.00009
F15 0.01991 0.02015 -0.01305
F16 0.00010 -0.00626 0.00299
F17 0.02029 -0.00221 0.00318
F18 -0.00015 0.00022 -0.00013
F19 0.01098 -0.00746 -0.00660
F20 -0.00064 0.00287 0.00162
F21 0.00093 0.00064 0.00003
F22 0.00011 0.00002 -0.00030
F23 0.00005 -0.00025 -0.00021
F24 -0.00018 0.00003 0.00000
F25 -0.00031 0.00016 -0.00027
F26 0.00325 -0.00385 -0.00555
F27 -0.00025 0.00049 0.00002
F28 -0.00007 -0.00019 0.00004
Mg1 0.00164 0.00240 0.00045
Mg2 0.01691 0.00697 0.00381
Mg3 -0.00037 0.00189 -0.00112
Mg4 -0.00020 -0.00043 0.00046
Mg5 -0.00052 -0.00116 0.00007
Mg6 0.02641 0.01139 -0.03283
Mg7 -0.00015 -0.00003 0.00062
Mg8 -0.00029 0.00028 0.00081
Mg9 -0.00392 -0.00336 0.00158
Mg10 0.01204 0.00408 -0.00444
Sn1 0.00181 -0.00002 -0.00155
Sn2 -0.00537 0.00002 -0.00077
Sn3 -0.00004 -0.00020 0.00035
Sn4 0.00042 -0.00129 -0.00074
Sn5 -0.00022 -0.00114 0.00065
Sn6 -0.00082 -0.00017 0.00106
Sn7 0.00021 0.00016 0.00055
Sn8 0.00017 0.00002 0.00054

F7 moved by -0.01500 0.00000 -0.00002; energy -92550.428221
O1 0.00016 0.00110 -0.00066
O2 -0.00003 0.00058 -0.00144
O3 0.00070 -0.00061 -0.00073
O4 0.00266 0.00003 -0.01158
F1 0.00014 0.00003 -0.00093
F2 -0.00011 -0.00016 0.00005
F3 0.00179 -0.00150 0.00143
F4 0.00025 -0.00041 -0.00005
F5 -0.00100 -0.00060 0.00087
F6 -0.00092 -0.00050 -0.00111
F7 0.10505 0.03072 -0.03116
F8 -0.00005 0.00008 0.00018
F9 -0.00018 -0.00014 0.00005
F10 0.00007 -0.00039 -0.00081
F11 -0.00034 -0.00006 -0.00074
F12 0.00078 0.00030 0.00070
F13 -0.00280 -0.00089 -0.00708
F14 -0.00061 0.00050 -0.00030
F15 -0.01989 -0.01994 0.01399
F16 -0.00032 0.00679 -0.00303
F17 -0.02121 0.00314 -0.00216
F18 0.00033 -0.00056 0.00001
F19 -0.01050 0.00770 0.00679
F20 0.00071 -0.00236 -0.00144
F21 -0.00131 -0.00004 0.00035
F22 -0.00086 0.00012 0.00060
F23 -0.00015 0.00048 0.00010
F24 -0.00020 -0.00033 -0.00012
F25 0.00065 -0.00156 0.00030
F26 -0.00325 0.00322 0.00478
F27 -0.00019 0.00017 -0.00010
F28 0.00065 0.00044 -0.00059
Mg1 -0.00153 -0.00406 0.00000
Mg2 -0.01972 -0.00924 -0.00674
Mg3 0.00056 -0.00170 0.00101
Mg4 0.00007 0.00096 -0.00013
Mg5 0.00023 0.00074 0.00056
Mg6 -0.02577 -0.01047 0.02938
Mg7 -0.00027 0.00029 0.00049
Mg8 -0.00028 -0.00014 0.00000
Mg9 0.00324 0.00173 -0.00078
Mg10 -0.01204 -0.00352 0.00382
Sn1 0.00024 0.00084 -0.00082
Sn2 0.00563 -0.00047 0.00120
Sn3 0.00001 0.00048 0.00036
Sn4 0.00015 -0.00008 0.00215
Sn5 -0.00032 -0.00011 0.00034
Sn6 0.00013 -0.00107 0.00085
Sn7 -0.00091 -0.00012 0.00121
Sn8 0.00057 0.00071 0.00099

F7 moved by 0.00006 0.01500 0.00000; energy -92550.428456
O1 0.00016 0.00107 -0.00059
O2 -0.00106 0.00135 0.00302
O3 0.00094 -0.00019 -0.00052
O4 -0.00040 -0.00856 -0.00274
F1 0.00018 0.00011 -0.00094
F2 -0.00008 0.00188 -0.00010
F3 0.00031 0.00818 -0.00722
F4 -0.00012 0.00149 0.00030
F5 0.00067 -0.00061 -0.00172
F6 -0.00050 0.00289 0.00021
F7 -0.03042 -0.07305 0.05038
F8 -0.00003 0.00072 -0.00071
F9 -0.00012 -0.00009 -0.00070
F10 0.00001 -0.00014 -0.00065
F11 -0.00035 0.00003 -0.00075
F12 0.00051 0.00071 -0.00273
F13 0.00028 -0.00299 0.00042
F14 -0.00001 -0.00019 -0.00019
F15 0.01832 0.01036 -0.01094
F16 -0.00725 0.01575 -0.00870
F17 -0.00221 -0.00197 -0.00111
F18 -0.00001 0.00291 0.00034
F19 -0.00623 -0.00008 0.00600
F20 0.00215 0.00664 0.00473
F21 0.00138 0.00309 0.00159
F22 -0.00040 -0.00042 -0.00215
F23 0.00002 0.00175 0.00099
F24 -0.00007 0.00013 -0.00006
F25 -0.00120 0.00144 -0.00078
F26 -0.00152 -0.00260 0.00320
F27 -0.00030 0.00066 -0.00004
F28 0.00000 -0.00040 -0.00034
Mg1 0.00300 -0.00902 -0.00398
Mg2 0.00693 0.01971 0.00106
Mg3 0.00277 -0.00009 0.00497
Mg4 -0.00104 -0.00464 0.00093
Mg5 -0.00052 -0.00561 -0.00090
Mg6 0.01109 0.01775 -0.01632
Mg7 -0.00009 -0.00078 0.00082
Mg8 -0.00031 0.00037 0.00141
Mg9 0.00058 -0.00583 0.00510
Mg10 0.00363 0.02164 -0.01879
Sn1 0.00109 -0.00340 -0.00214
Sn2 0.00059 0.00075 -0.00447
Sn3 0.00003 -0.00012 -0.00021
Sn4 0.00019 0.00043 0.00039
Sn5 -0.00020 -0.00178 0.00188
Sn6 -0.00048 0.00115 0.00206
Sn7 0.00009 0.00042 0.00026
Sn8 0.00003 -0.00072 0.00050

F7 moved by -0.00006 -0.01500 0.00000; energy -92550.428454
O1 0.00025 0.00112 -0.00063
O2 0.00046 0.00008 -0.00302
O3 0.00024 -0.00132 -0.00064
O4 0.00088 0.00829 0.00275
F1 0.00017 0.00022 -0.00052
F2 0.00009 -0.00209 0.00019
F3 0.00008 -0.00811 0.00740
F4 0.00043 -0.00167 -0.00047
F5 -0.00071 0.00050 0.00164
F6 0.00045 -0.00265 -0.00128
F7 0.03101 0.07365 -0.05025
F8 -0.00011 -0.00041 0.00067
F9 -0.00001 -0.00043 0.00063
F10 0.00009 -0.00051 -0.00074
F11 -0.00035 -0.00022 -0.00052
F12 0.00013 0.00035 0.00230
F13 -0.00014 0.00399 -0.00119
F14 -0.00056 0.00083 -0.00001
F15 -0.01830 -0.00966 0.01172
F16 0.00736 -0.01572 0.00897
F17 0.00148 0.00258 0.00234
F18 0.00021 -0.00324 -0.00046
F19 0.00668 0.00058 -0.00566
F20 -0.00219 -0.00627 -0.00466
F21 -0.00177 -0.00248 -0.00119
F22 -0.00035 0.00057 0.00247
F23 -0.00012 -0.00151 -0.00110
F24 -0.00030 -0.00043 -0.00006
F25 0.00155 -0.00283 0.00081
F26 0.00151 0.00191 -0.00403
F27 -0.00014 0.00001 -0.00004
F28 0.00058 0.00066 -0.00021
Mg1 -0.00299 0.00740 0.00451
Mg2 -0.00786 -0.02080 -0.00276
Mg3 -0.00248 0.00035 -0.00509
Mg4 0.00089 0.00514 -0.00058
Mg5 0.00025 0.00520 0.00154
Mg6 -0.01093 -0.01777 0.01453
Mg7 -0.00033 0.00104 0.00029
Mg8 -0.00027 -0.00021 -0.00061
Mg9 -0.00133 0.00418 -0.00431
Mg10 -0.00381 -0.02109 0.01922
Sn1 0.00094 0.00422 -0.00027
Sn2 -0.00033 -0.00111 0.00495
Sn3 -0.00007 0.00039 0.00092
Sn4 0.00038 -0.00182 0.00100
Sn5 -0.00034 0.00052 -0.00090
Sn6 -0.00021 -0.00239 -0.00015
Sn7 -0.00080 -0.00036 0.00150
Sn8 0.00071 0.00146 0.00103

F7 moved by 0.00132 0.00015 0.01494; energy -92550.427513
O1 -0.00033 -0.00031 0.00455
O2 -0.00094 0.00203 0.00264
O3 0.00020 -0.00054 0.00083
O4 0.01061 0.00195 0.04210
F1 -0.00053 0.00030 0.00231
F2 0.00003 -0.00128 -0.00117
F3 -0.00029 -0.00658 0.00143
F4 0.00015 -0.00026 -0.00011
F5 -0.00086 -0.00189 0.00162
F6 0.00065 -0.00081 -0.00369
F7 0.02354 0.04736 -0.20290
F8 0.00000 -0.00058 0.00114
F9 0.00003 -0.00199 0.00175
F10 0.00012 0.00090 0.00187
F11 -0.00054 -0.00091 0.00191
F12 -0.00050 -0.00200 0.00453
F13 0.00906 0.00499 0.01115
F14 0.00145 -0.00041 0.00329
F15 -0.01160 -0.00938 -0.00138
F16 0.00388 -0.01112 -0.00108
F17 0.00289 -0.00182 -0.00412
F18 -0.00011 -0.00036 -0.00227
F19 -0.00679 0.00675 0.00015
F20 0.00083 0.00524 -0.00106
F21 0.00121 0.00199 -0.00071
F22 -0.00022 0.00005 0.00248
F23 -0.00001 0.00057 -0.00070
F24 0.00062 0.00103 0.00187
F25 -0.00014 -0.00111 0.00048
F26 -0.00848 0.00535 0.00843
F27 -0.00072 0.00130 0.00181
F28 -0.00093 -0.00132 0.00290
Mg1 0.00082 -0.00398 0.00786
Mg2 0.00964 0.00268 0.02528
Mg3 -0.00289 0.00620 0.00060
Mg4 0.00055 0.00261 0.00111
Mg5 -0.00069 -0.00105 0.00328
Mg6 -0.02710 -0.01473 0.05909
Mg7 -0.00007 0.00058 -0.00226
Mg8 -0.00031 0.00205 -0.00391
Mg9 -0.00122 0.00285 0.00023
Mg10 -0.00367 -0.01840 0.05951
Sn1 0.00139 -0.00046 -0.00159
Sn2 -0.00023 -0.00866 0.00310
Sn3 0.00035 -0.00188 -0.00492
Sn4 0.00131 -0.00482 -0.01195
Sn5 -0.00020 -0.00018 -0.00397
Sn6 -0.00032 0.00158 -0.00559
Sn7 0.00000 -0.00109 -0.00369
Sn8 0.00038 -0.00030 -0.00222

F7 moved by -0.00132 -0.00015 -0.01494; energy -92550.427510
O1 0.00074 0.00248 -0.00578
O2 0.00034 -0.00057 -0.00269
O3 0.00099 -0.00095 -0.00202
O4 -0.01054 -0.00216 -0.04348
F1 0.00088 0.00001 -0.00378
F2 -0.00002 0.00106 0.00128
F3 0.00069 0.00647 -0.00101
F4 0.00017 0.00008 -0.00003
F5 0.00081 0.00181 -0.00167
F6 -0.00069 0.00107 0.00262
F7 -0.02451 -0.04600 0.20247
F8 -0.00015 0.00090 -0.00116
F9 -0.00016 0.00149 -0.00181
F10 -0.00002 -0.00154 -0.00326
F11 -0.00016 0.00074 -0.00319
F12 0.00112 0.00302 -0.00492
F13 -0.00864 -0.00391 -0.01156
F14 -0.00204 0.00106 -0.00353
F15 0.01205 0.01021 0.00174
F16 -0.00400 0.01156 0.00096
F17 -0.00362 0.00245 0.00542
F18 0.00029 0.00003 0.00215
F19 0.00721 -0.00630 0.00031
F20 -0.00079 -0.00473 0.00126
F21 -0.00160 -0.00140 0.00108
F22 -0.00053 0.00007 -0.00220
F23 -0.00009 -0.00034 0.00062
F24 -0.00100 -0.00134 -0.00199
F25 0.00048 -0.00028 -0.00047
F26 0.00826 -0.00588 -0.00908
F27 0.00029 -0.00065 -0.00190
F28 0.00152 0.00159 -0.00347
Mg1 -0.00074 0.00226 -0.00739
Mg2 -0.01117 -0.00426 -0.02716
Mg3 0.00315 -0.00601 -0.00087
Mg4 -0.00068 -0.00207 -0.00081
Mg5 0.00041 0.00062 -0.00267
Mg6 0.03015 0.01661 -0.06439
Mg7 -0.00035 -0.00032 0.00335
Mg8 -0.00027 -0.00192 0.00469
Mg9 0.00048 -0.00451 0.00064
Mg10 0.00288 0.01622 -0.05374
Sn1 0.00065 0.00127 -0.00075
Sn2 0.00048 0.00815 -0.00246
Sn3 -0.00039 0.00219 0.00562
Sn4 -0.00077 0.00351 0.01341
Sn5 -0.00035 -0.00104 0.00496
Sn6 -0.00038 -0.00278 0.00748
Sn7 -0.00072 0.00110 0.00544
Sn8 0.00036 0.00104 0.00377

F8 moved by 0.01500 0.00000 0.00002; energy -92550.428181
O1 0.00013 0.00102 -0.00071
O2 -0.00057 0.00081 0.00011
O3 0.00089 -0.00066 -0.00044
O4 0.00067 -0.00032 -0.00017
F1 0.00017 0.00005 -0.00065
F2 0.00373 0.00124 0.00471
F3 -0.00019 0.00246 -0.00393
F4 0.01693 -0.01655 -0.01371
F5 0.00081 -0.00856 0.00445
F6 0.00008 0.00022 -0.00043
F7 -0.00004 -0.00003 0.00038
F8 -0.10946 0.05283 0.00207
F9 0.03137 0.00072 0.00047
F10 0.00198 0.00161 0.00639
F11 0.00085 -0.00055 -0.00624
F12 0.00038 0.00043 -0.00015
F13 0.00005 0.00048 -0.00030
F14 0.00079 -0.00097 -0.00032
F15 0.00025 0.00030 0.00031
F16 -0.00012 0.00018 -0.00004
F17 -0.00012 0.00009 0.00150
F18 -0.00055 -0.00031 -0.00126
F19 0.00013 -0.00021 0.00046
F20 0.00004 -0.00068 -0.00044
F21 -0.00006 0.00033 0.00025
F22 -0.00043 0.00002 0.00015
F23 -0.00038 0.00214 0.00123
F24 -0.00226 -0.00470 0.00224
F25 0.00020 -0.00067 0.00001
F26 0.00004 -0.00032 -0.00034
F27 0.00372 0.00235 -0.00126
F28 -0.00087 0.00138 0.00005
Mg1 0.00094 -0.00039 0.00031
Mg2 -0.00068 0.00020 -0.00090
Mg3 -0.00567 0.00023 -0.00107
Mg4 0.01341 -0.00306 -0.00322
Mg5 -0.00379 -0.00106 0.00300
Mg6 0.00187 -0.00004 -0.00237
Mg7 0.02922 -0.01261 0.01057
Mg8 0.01516 -0.01348 -0.00468
Mg9 -0.00035 -0.00081 0.00038
Mg10 -0.00005 0.00026 -0.00022
Sn1 0.00103 0.00033 -0.00119
Sn2 0.00013 -0.00021 -0.00010
Sn3 0.00189 -0.00051 0.00107
Sn4 -0.00045 0.00008 0.00094
Sn5 -0.00068 -0.00043 0.00029
Sn6 -0.00025 -0.00041 0.00102
Sn7 -0.00147 -0.00136 -0.00015
Sn8 0.00159 -0.00075 0.00195

F8 moved by -0.01500 0.00000 -0.00002; energy -92550.428167
O1 0.00027 0.00116 -0.00052
O2 -0.00003 0.00063 -0.00014
O3 0.00029 -0.00085 -0.00074
O4 -0.00023 0.00007 -0.00008
F1 0.00018 0.00027 -0.00081
F2 -0.00373 -0.00144 -0.00453
F3 0.00063 -0.00256 0.00430
F4 -0.01686 0.01682 0.01386
F5 -0.00096 0.00844 -0.00452
F6 -0.00013 0.00002 -0.00064
F7 0.00003 -0.00011 0.00023
F8 0.11244 -0.05326 0.00039
F9 -0.03139 -0.00154 -0.00051
F10 -0.00186 -0.00226 -0.00785
F11 -0.00158 0.00036 0.00493
F12 0.00025 0.00063 -0.00027
F13 0.00014 0.00055 -0.00040
F14 -0.00136 0.00160 0.00011
F15 0.00014 0.00046 0.00026
F16 0.00000 0.00030 0.00001
F17 -0.00062 0.00059 -0.00028
F18 0.00076 -0.00004 0.00114
F19 0.00024 0.00066 -0.00007
F20 0.00000 0.00117 0.00061
F21 -0.00033 0.00026 0.00013
F22 -0.00032 0.00012 0.00015
F23 0.00025 -0.00193 -0.00135
F24 0.00192 0.00433 -0.00232
F25 0.00014 -0.00072 0.00002
F26 -0.00008 -0.00032 -0.00048
F27 -0.00416 -0.00158 0.00112
F28 0.00148 -0.00107 -0.00061
Mg1 -0.00089 -0.00124 0.00019
Mg2 0.00033 -0.00116 -0.00046
Mg3 0.00592 0.00003 0.00079
Mg4 -0.01347 0.00349 0.00321
Mg5 0.00353 0.00063 -0.00240
Mg6 -0.00189 0.00021 0.00082
Mg7 -0.03316 0.01457 -0.01132
Mg8 -0.01531 0.01259 0.00498
Mg9 -0.00037 -0.00083 0.00044
Mg10 -0.00005 0.00016 -0.00005
Sn1 0.00101 0.00048 -0.00118
Sn2 0.00014 -0.00022 0.00062
Sn3 -0.00187 0.00079 -0.00037
Sn4 0.00099 -0.00142 0.00051
Sn5 0.00013 -0.00082 0.00070
Sn6 -0.00044 -0.00082 0.00089
Sn7 0.00075 0.00140 0.00192
Sn8 -0.00084 0.00148 -0.00041

F8 moved by 0.00006 0.01500 0.00000; energy -92550.428215
O1 0.00080 0.00224 -0.00298
O2 -0.00067 -0.00015 0.00026
O3 0.00065 -0.00198 0.00026
O4 0.00007 0.00297 -0.00054
F1 0.00035 0.00110 -0.00081
F2 0.00034 -0.00437 0.00051
F3 0.00202 -0.00202 -0.00417
F4 -0.01922 0.00987 0.01266
F5 -0.00751 0.01528 -0.01100
F6 0.00002 0.00055 0.00101
F7 0.00008 0.00050 -0.00045
F8 0.05196 -0.10537 -0.02442
F9 -0.00212 -0.00419 -0.00048
F10 0.00071 -0.00279 0.00062
F11 -0.00201 -0.00202 0.00503
F12 0.00004 0.00134 -0.00054
F13 -0.00001 0.00057 -0.00020
F14 -0.00230 0.00400 0.00040
F15 0.00027 0.00095 0.00024
F16 -0.00014 0.00071 0.00034
F17 -0.00079 0.00051 -0.00155
F18 -0.00005 -0.00024 0.00236
F19 0.00026 0.00262 -0.00026
F20 0.00006 0.00251 0.00064
F21 -0.00040 -0.00014 0.00032
F22 -0.00014 0.00062 0.00032
F23 0.00152 0.00515 0.00428
F24 -0.00068 0.01225 -0.00795
F25 0.00035 -0.00095 0.00018
F26 0.00013 -0.00032 -0.00031
F27 0.00045 0.00275 -0.00240
F28 0.00496 0.01220 0.00246
Mg1 0.00038 -0.00384 -0.00217
Mg2 0.00004 -0.00312 0.00045
Mg3 0.00190 0.00312 0.00480
Mg4 -0.00250 0.02018 0.01261
Mg5 0.00034 -0.00042 -0.00492
Mg6 -0.00170 -0.00263 0.00424
Mg7 -0.01114 0.02122 -0.00104
Mg8 -0.01199 0.03026 0.00775
Mg9 -0.00035 -0.00128 -0.00027
Mg10 -0.00008 -0.00051 0.00013
Sn1 0.00109 0.00133 -0.00199
Sn2 0.00020 0.00015 0.00043
Sn3 -0.00370 -0.00912 0.00281
Sn4 -0.00117 -0.00895 0.00161
Sn5 -0.00013 -0.00175 0.00236
Sn6 -0.00003 -0.00289 0.00079
Sn7 0.00005 0.00055 -0.00133
Sn8 -0.00020 0.00369 -0.00009

F8 moved by -0.00006 -0.01500 0.00000; energy -92550.428196
O1 -0.00039 -0.00006 0.00173
O2 0.00007 0.00159 -0.00028
O3 0.00054 0.00048 -0.00144
O4 0.00036 -0.00319 0.00030
F1 0.00000 -0.00078 -0.00066
F2 -0.00037 0.00414 -0.00046
F3 -0.00162 0.00198 0.00451
F4 0.01918 -0.01000 -0.01260
F5 0.00773 -0.01579 0.01124
F6 -0.00006 -0.00032 -0.00207
F7 -0.00008 -0.00063 0.00106
F8 -0.05334 0.10853 0.02542
F9 0.00203 0.00379 0.00041
F10 -0.00058 0.00218 -0.00192
F11 0.00130 0.00187 -0.00628
F12 0.00059 -0.00029 0.00012
F13 0.00020 0.00047 -0.00050
F14 0.00174 -0.00335 -0.00062
F15 0.00013 -0.00018 0.00034
F16 0.00002 -0.00023 -0.00037
F17 0.00006 0.00019 0.00279
F18 0.00025 -0.00012 -0.00249
F19 0.00012 -0.00217 0.00066
F20 -0.00002 -0.00203 -0.00047
F21 0.00001 0.00073 0.00006
F22 -0.00061 -0.00048 -0.00002
F23 -0.00159 -0.00486 -0.00429
F24 0.00021 -0.01233 0.00760
F25 -0.00001 -0.00045 -0.00015
F26 -0.00017 -0.00031 -0.00051
F27 -0.00083 -0.00211 0.00229
F28 -0.00444 -0.01215 -0.00312
Mg1 -0.00031 0.00222 0.00264
Mg2 -0.00040 0.00217 -0.00183
Mg3 -0.00169 -0.00302 -0.00496
Mg4 0.00236 -0.01968 -0.01177
Mg5 -0.00063 0.00005 0.00554
Mg6 0.00172 0.00278 -0.00584
Mg7 0.01015 -0.02089 0.00182
Mg8 0.01336 -0.03282 -0.00846
Mg9 -0.00037 -0.00035 0.00109
Mg10 -0.00003 0.00093 -0.00040
Sn1 0.00095 -0.00050 -0.00038
Sn2 0.00007 -0.00059 0.00009
Sn3 0.00362 0.00938 -0.00206
Sn4 0.00175 0.00762 -0.00019
Sn5 -0.00041 0.00052 -0.00135
Sn6 -0.00067 0.00165 0.00114
Sn7 -0.00076 -0.00055 0.00307
Sn8 0.00094 -0.00294 0.00161

F8 moved by 0.00132 0.00015 0.01494; energy -92550.428067
O1 0.00045 0.00087 -0.00228
O2 -0.00084 0.00148 0.00447
O3 -0.00069 -0.00171 0.00310
O4 0.00014 -0.00329 -0.00382
F1 0.00026 0.00009 -0.00128
F2 0.00597 0.00022 0.00617
F3 -0.00536 -0.00779 0.00953
F4 -0.01165 0.00998 -0.00049
F5 0.00367 -0.01011 -0.00060
F6 -0.00015 0.00106 0.00184
F7 -0.00020 -0.00075 0.00148
F8 -0.00758 -0.02224 -0.12571
F9 0.00290 0.00003 -0.00841
F10 0.00620 0.00278 0.01241
F11 -0.00461 0.00138 0.00852
F12 0.00035 0.00018 0.00096
F13 -0.00001 0.00045 0.00101
F14 -0.00123 0.00167 -0.00163
F15 0.00022 0.00043 0.00158
F16 -0.00012 0.00050 0.00149
F17 -0.00022 -0.00062 0.00251
F18 -0.00065 0.00197 0.00338
F19 0.00019 0.00044 0.00033
F20 -0.00002 0.00178 0.00032
F21 0.00041 0.00075 0.00240
F22 -0.00036 0.00035 0.00130
F23 0.00123 0.00638 0.00119
F24 -0.00008 -0.00999 0.00162
F25 0.00012 -0.00114 0.00163
F26 0.00024 -0.00036 0.00082
F27 -0.00056 -0.00263 -0.00136
F28 0.00269 0.00716 -0.00182
Mg1 0.00034 -0.00360 -0.00227
Mg2 -0.00050 -0.00041 -0.00130
Mg3 -0.00016 0.00589 0.00274
Mg4 -0.00193 0.01499 0.05641
Mg5 -0.00082 -0.00463 -0.00293
Mg6 0.00021 0.00529 -0.00216
Mg7 0.01248 -0.00231 0.02470
Mg8 -0.00249 0.00626 0.01990
Mg9 -0.00045 -0.00090 -0.00269
Mg10 -0.00007 -0.00007 -0.00283
Sn1 0.00108 0.00085 -0.00618
Sn2 0.00082 -0.00011 -0.00472
Sn3 0.00139 0.00316 0.00563
Sn4 -0.00079 -0.00173 0.00652
Sn5 -0.00076 0.00093 -0.00050
Sn6 -0.00029 -0.00178 0.00021
Sn7 -0.00017 -0.00336 -0.00482
Sn8 0.00141 0.00234 -0.00634

F8 moved by -0.00132 -0.00015 -0.01494; energy -92550.428094
O1 -0.00005 0.00130 0.00107
O2 0.00024 -0.00004 -0.00449
O3 0.00188 0.00021 -0.00429
O4 0.00028 0.00305 0.00352
F1 0.00009 0.00023 -0.00017
F2 -0.00582 -0.00041 -0.00596
F3 0.00560 0.00753 -0.00895
F4 0.01197 -0.01016 0.00015
F5 -0.00371 0.00997 0.00042
F6 0.00010 -0.00081 -0.00291
F7 0.00019 0.00060 -0.00087
F8 0.00882 0.02024 0.12023
F9 -0.00302 -0.00048 0.00832
F10 -0.00631 -0.00347 -0.01409
F11 0.00402 -0.00163 -0.00993
F12 0.00028 0.00087 -0.00137
F13 0.00020 0.00058 -0.00170
F14 0.00065 -0.00100 0.00143
F15 0.00017 0.00034 -0.00101
F16 0.00000 -0.00002 -0.00152
F17 -0.00052 0.00130 -0.00131
F18 0.00081 -0.00227 -0.00349
F19 0.00019 0.00002 0.00006
F20 0.00005 -0.00129 -0.00017
F21 -0.00080 -0.00015 -0.00201
F22 -0.00039 -0.00021 -0.00099
F23 -0.00132 -0.00609 -0.00130
F24 -0.00032 0.00977 -0.00171
F25 0.00022 -0.00025 -0.00160
F26 -0.00028 -0.00028 -0.00163
F27 0.00013 0.00327 0.00131
F28 -0.00210 -0.00688 0.00129
Mg1 -0.00028 0.00195 0.00277
Mg2 0.00015 -0.00055 -0.00004
Mg3 0.00041 -0.00566 -0.00279
Mg4 0.00133 -0.01220 -0.05020
Mg5 0.00052 0.00418 0.00360
Mg6 -0.00024 -0.00507 0.00065
Mg7 -0.01393 0.00307 -0.02387
Mg8 0.00218 -0.00654 -0.01916
Mg9 -0.00027 -0.00074 0.00350
Mg10 -0.00003 0.00050 0.00256
Sn1 0.00096 -0.00004 0.00380
Sn2 -0.00055 -0.00031 0.00523
Sn3 -0.00142 -0.00284 -0.00494
Sn4 0.00134 0.00035 -0.00507
Sn5 0.00021 -0.00218 0.00147
Sn6 -0.00041 0.00056 0.00168
Sn7 -0.00054 0.00344 0.00660
Sn8 -0.00068 -0.00163 0.00791

F9 moved by 0.01500 0.00000 0.00002; energy -92550.428220
O1 0.00026 0.00122 -0.00064
O2 0.00001 0.00062 0.00006
O3 0.00031 -0.00089 -0.00059
O4 -0.00029 -0.00329 0.00124
F1 0.00019 0.00021 -0.00080
F2 -0.00039 -0.00290 -0.00473
F3 0.00373 -0.00171 0.00444
F4 0.00138 0.00819 0.00437
F5 0.01639 0.01617 -0.01320
F6 -0.00005 0.00007 -0.00046
F7 0.00011 -0.00012 0.00039
F8 0.03128 -0.00187 0.00021
F9 -0.10430 -0.05302 0.01023
F10 0.00178 -0.00027 -0.00748
F11 0.00159 -0.00133 0.00649
F12 0.00025 0.00061 -0.00022
F13 0.00014 0.00052 -0.00034
F14 -0.00266 0.00591 0.00149
F15 0.00013 0.00046 0.00028
F16 -0.00001 0.00030 0.00004
F17 -0.00098 0.00053 -0.00067
F18 0.00037 0.00007 0.00079
F19 0.00024 0.00102 -0.00021
F20 -0.00004 0.00064 0.00043
F21 -0.00029 0.00031 0.00027
F22 -0.00032 0.00016 0.00020
F23 0.00032 0.00004 0.00003
F24 0.00089 0.00110 -0.00047
F25 0.00014 -0.00071 0.00007
F26 -0.00006 -0.00034 -0.00043
F27 -0.00156 -0.00098 0.00051
F28 0.00428 -0.00210 -0.00119
Mg1 -0.00050 -0.00141 -0.00001
Mg2 0.00074 -0.00108 -0.00069
Mg3 0.01356 0.00311 -0.00146
Mg4 -0.00647 0.00040 -0.00076
Mg5 0.00184 0.00012 -0.00131
Mg6 -0.00351 0.00049 0.00191
Mg7 0.01971 0.01909 -0.00815
Mg8 0.02027 0.00985 0.00589
Mg9 -0.00037 -0.00086 0.00033
Mg10 -0.00004 0.00019 -0.00015
Sn1 0.00098 0.00043 -0.00135
Sn2 0.00018 -0.00016 0.00045
Sn3 -0.00077 -0.00043 0.00042
Sn4 0.00222 0.00034 0.00176
Sn5 -0.00008 -0.00083 0.00061
Sn6 -0.00053 -0.00085 0.00078
Sn7 0.00088 0.00125 0.00202
Sn8 -0.00092 0.00183 -0.00034

F9 moved by -0.01500 0.00000 -0.00002; energy -92550.428209
O1 0.00015 0.00096 -0.00059
O2 -0.00062 0.00082 -0.00008
O3 0.00088 -0.00062 -0.00060
O4 0.00068 0.00309 -0.00152
F1 0.00016 0.00011 -0.00066
F2 0.00047 0.00267 0.00482
F3 -0.00336 0.00158 -0.00398
F4 -0.00117 -0.00833 -0.00451
F5 -0.01670 -0.01670 0.01344
F6 0.00000 0.00017 -0.00061
F7 -0.00012 -0.00001 0.00022
F8 -0.03148 0.00251 -0.00022
F9 0.10675 0.05277 -0.00801
F10 -0.00171 -0.00037 0.00603
F11 -0.00228 0.00115 -0.00782
F12 0.00039 0.00045 -0.00020
F13 0.00005 0.00052 -0.00036
F14 0.00213 -0.00518 -0.00168
F15 0.00026 0.00031 0.00029
F16 -0.00011 0.00018 -0.00007
F17 0.00026 0.00016 0.00189
F18 -0.00018 -0.00041 -0.00091
F19 0.00014 -0.00057 0.00061
F20 0.00008 -0.00014 -0.00026
F21 -0.00010 0.00029 0.00012
F22 -0.00044 -0.00002 0.00010
F23 -0.00041 0.00019 -0.00013
F24 -0.00127 -0.00138 0.00034
F25 0.00020 -0.00068 -0.00004
F26 0.00002 -0.00029 -0.00039
F27 0.00116 0.00159 -0.00058
F28 -0.00370 0.00225 0.00060
Mg1 0.00056 -0.00023 0.00050
Mg2 -0.00110 0.00012 -0.00067
Mg3 -0.01326 -0.00280 0.00099
Mg4 0.00632 0.00007 0.00097
Mg5 -0.00211 -0.00052 0.00195
Mg6 0.00352 -0.00028 -0.00349
Mg7 -0.01952 -0.01748 0.00853
Mg8 -0.02381 -0.01129 -0.00652
Mg9 -0.00036 -0.00078 0.00048
Mg10 -0.00006 0.00023 -0.00012
Sn1 0.00106 0.00038 -0.00102
Sn2 0.00010 -0.00028 0.00007
Sn3 0.00071 0.00071 0.00029
Sn4 -0.00161 -0.00170 -0.00033
Sn5 -0.00046 -0.00041 0.00038
Sn6 -0.00017 -0.00038 0.00113
Sn7 -0.00159 -0.00121 -0.00026
Sn8 0.00166 -0.00110 0.00190

F9 moved by 0.00006 0.01500 0.00000; energy -92550.428131
O1 0.00021 0.00273 -0.00127
O2 -0.00058 -0.00035 -0.00084
O3 0.00091 -0.00161 -0.00074
O4 -0.00229 0.00905 -0.00460
F1 0.00026 0.00095 0.00007
F2 -0.00203 -0.00227 0.00484
F3 -0.00003 -0.00409 -0.00007
F4 0.00808 0.01495 0.01073
F5 0.01715 0.00918 -0.01175
F6 -0.00011 0.00083 0.00012
F7 -0.00012 0.00011 -0.00142
F8 0.00119 -0.00391 0.00018
F9 -0.05407 -0.11654 0.03317
F10 0.00167 -0.00300 -0.00573
F11 -0.00033 -0.00287 -0.00002
F12 -0.00001 0.00122 -0.00054
F13 -0.00005 0.00025 -0.00040
F14 0.00090 0.01584 0.00634
F15 0.00027 0.00093 -0.00020
F16 -0.00014 0.00078 -0.00010
F17 -0.00015 0.00000 -0.00200
F18 0.00048 0.00018 0.00193
F19 0.00009 0.00225 -0.00062
F20 0.00000 0.00313 0.00028
F21 -0.00039 -0.00008 0.00025
F22 -0.00012 0.00067 0.00027
F23 0.00011 0.00196 0.00056
F24 0.00217 0.00345 -0.00078
F25 0.00030 -0.00062 -0.00013
F26 0.00019 -0.00060 -0.00048
F27 -0.00539 0.01367 -0.00490
F28 -0.00086 0.00233 0.00191
Mg1 -0.00014 -0.00379 -0.00053
Mg2 -0.00070 -0.00308 0.00214
Mg3 0.00267 0.02097 -0.01237
Mg4 -0.00190 0.00369 -0.00474
Mg5 0.00135 -0.00304 -0.00487
Mg6 -0.00041 0.00023 0.00426
Mg7 0.01890 0.03713 -0.01205
Mg8 0.00759 0.02062 0.00036
Mg9 -0.00034 -0.00156 0.00039
Mg10 -0.00003 -0.00019 0.00081
Sn1 0.00095 0.00071 -0.00122
Sn2 0.00009 0.00069 0.00121
Sn3 0.00137 -0.00869 -0.00054
Sn4 0.00393 -0.01196 -0.00160
Sn5 -0.00056 -0.00274 0.00151
Sn6 -0.00027 -0.00191 -0.00007
Sn7 0.00031 0.00297 0.00092
Sn8 -0.00009 0.00155 0.00237

F9 moved by -0.00006 -0.01500 0.00000; energy -92550.428151
O1 0.00019 -0.00054 0.00000
O2 -0.00002 0.00179 0.00082
O3 0.00028 0.00010 -0.00043
O4 0.00277 -0.00939 0.00447
F1 0.00009 -0.00063 -0.00154
F2 0.00205 0.00198 -0.00479
F3 0.00037 0.00399 0.00040
F4 -0.00749 -0.01473 -0.01059
F5 -0.01753 -0.00932 0.01188
F6 0.00007 -0.00059 -0.00118
F7 0.00011 -0.00023 0.00205
F8 -0.00130 0.00410 -0.00021
F9 0.05259 0.11373 -0.03217
F10 -0.00159 0.00233 0.00439
F11 -0.00035 0.00268 -0.00117
F12 0.00064 -0.00017 0.00012
F13 0.00024 0.00080 -0.00030
F14 -0.00159 -0.01557 -0.00679
F15 0.00012 -0.00016 0.00077
F16 0.00002 -0.00030 0.00007
F17 -0.00059 0.00070 0.00322
F18 -0.00029 -0.00053 -0.00203
F19 0.00029 -0.00180 0.00102
F20 0.00004 -0.00264 -0.00010
F21 0.00000 0.00067 0.00013
F22 -0.00063 -0.00054 0.00003
F23 -0.00020 -0.00174 -0.00065
F24 -0.00254 -0.00375 0.00065
F25 0.00004 -0.00078 0.00016
F26 -0.00023 -0.00003 -0.00033
F27 0.00489 -0.01279 0.00467
F28 0.00150 -0.00205 -0.00250
Mg1 0.00019 0.00216 0.00100
Mg2 0.00036 0.00211 -0.00352
Mg3 -0.00244 -0.02086 0.01296
Mg4 0.00172 -0.00307 0.00509
Mg5 -0.00160 0.00266 0.00545
Mg6 0.00038 -0.00009 -0.00583
Mg7 -0.01712 -0.03424 0.01143
Mg8 -0.00886 -0.02068 0.00010
Mg9 -0.00038 -0.00007 0.00042
Mg10 -0.00007 0.00061 -0.00108
Sn1 0.00109 0.00011 -0.00115
Sn2 0.00018 -0.00114 -0.00069
Sn3 -0.00138 0.00895 0.00126
Sn4 -0.00342 0.01064 0.00305
Sn5 0.00001 0.00151 -0.00051
Sn6 -0.00041 0.00067 0.00200
Sn7 -0.00101 -0.00296 0.00081
Sn8 0.00083 -0.00078 -0.00085

F9 moved by 0.00132 0.00015 0.01494; energy -92550.428118
O1 0.00041 0.00093 -0.00178
O2 -0.00095 0.00125 0.00497
O3 -0.00052 -0.00188 0.00268
O4 0.00193 -0.01013 -0.00255
F1 0.00030 0.00022 -0.00169
F2 -0.00629 0.00743 0.01117
F3 0.00559 -0.00156 0.00572
F4 0.00396 0.00906 -0.00111
F5 -0.01072 -0.00970 -0.00013
F6 -0.00028 0.00092 0.00105
F7 -0.00008 -0.00074 0.00209
F8 0.00320 -0.00055 -0.00840
F9 -0.00017 0.02761 -0.11986
F10 -0.00555 -0.00102 0.01019
F11 0.00547 -0.00162 0.01177
F12 0.00029 0.00028 0.00091
F13 0.00004 0.00047 0.00107
F14 -0.00070 0.01024 -0.00118
F15 0.00018 0.00014 0.00169
F16 -0.00007 0.00022 0.00131
F17 -0.00108 -0.00121 0.00386
F18 0.00032 0.00112 0.00174
F19 0.00019 -0.00070 0.00047
F20 -0.00001 0.00038 0.00035
F21 0.00048 0.00086 0.00222
F22 -0.00032 0.00039 0.00127
F23 -0.00031 0.00206 -0.00132
F24 -0.00097 -0.00170 -0.00097
F25 0.00004 -0.00110 0.00145
F26 0.00019 -0.00031 0.00088
F27 0.00224 -0.00783 0.00008
F28 0.00043 0.00344 -0.00264
Mg1 -0.00008 -0.00154 -0.00102
Mg2 -0.00012 0.00119 -0.00246
Mg3 -0.00035 -0.01374 0.04929
Mg4 -0.00016 -0.00464 0.00285
Mg5 -0.00053 -0.00552 -0.00157
Mg6 -0.00013 0.00428 -0.00328
Mg7 -0.00528 -0.00920 0.02180
Mg8 0.00756 0.00114 0.02200
Mg9 -0.00041 -0.00063 -0.00232
Mg10 -0.00011 0.00014 -0.00304
Sn1 0.00108 0.00065 -0.00563
Sn2 0.00084 -0.00038 -0.00519
Sn3 -0.00154 0.00279 0.00392
Sn4 0.00160 -0.00097 0.01050
Sn5 -0.00010 0.00077 -0.00012
Sn6 -0.00061 -0.00198 0.00010
Sn7 0.00065 -0.00265 -0.00580
Sn8 0.00049 0.00344 -0.00530

F9 moved by -0.00132 -0.00015 -0.01494; energy -92550.428143
O1 -0.00001 0.00124 0.00057
O2 0.00034 0.00019 -0.00499
O3 0.00172 0.00038 -0.00386
O4 -0.00149 0.00984 0.00224
F1 0.00005 0.00010 0.00024
F2 0.00612 -0.00746 -0.01080
F3 -0.00508 0.00142 -0.00523
F4 -0.00363 -0.00920 0.00085
F5 0.01067 0.00961 -0.00010
F6 0.00023 -0.00067 -0.00212
F7 0.00007 0.00060 -0.00148
F8 -0.00333 0.00080 0.00836
F9 0.00091 -0.02588 0.11499
F10 0.00580 0.00044 -0.01176
F11 -0.00636 0.00144 -0.01332
F12 0.00034 0.00077 -0.00132
F13 0.00015 0.00056 -0.00176
F14 0.00011 -0.00962 0.00101
F15 0.00022 0.00063 -0.00112
F16 -0.00005 0.00026 -0.00134
F17 0.00033 0.00187 -0.00263
F18 -0.00013 -0.00144 -0.00188
F19 0.00018 0.00116 -0.00008
F20 0.00005 0.00011 -0.00019
F21 -0.00086 -0.00026 -0.00182
F22 -0.00043 -0.00025 -0.00097
F23 0.00021 -0.00183 0.00119
F24 0.00058 0.00138 0.00086
F25 0.00030 -0.00029 -0.00142
F26 -0.00022 -0.00033 -0.00169
F27 -0.00267 0.00852 -0.00012
F28 0.00015 -0.00316 0.00211
Mg1 0.00015 -0.00010 0.00153
Mg2 -0.00024 -0.00213 0.00112
Mg3 0.00033 0.01159 -0.04435
Mg4 0.00003 0.00513 -0.00240
Mg5 0.00023 0.00506 0.00224
Mg6 0.00010 -0.00405 0.00176
Mg7 0.00521 0.00996 -0.02074
Mg8 -0.00896 -0.00145 -0.02143
Mg9 -0.00031 -0.00101 0.00313
Mg10 0.00001 0.00029 0.00277
Sn1 0.00095 0.00015 0.00325
Sn2 -0.00057 -0.00005 0.00570
Sn3 0.00151 -0.00248 -0.00323
Sn4 -0.00103 -0.00044 -0.00903
Sn5 -0.00044 -0.00202 0.00108
Sn6 -0.00008 0.00076 0.00179
Sn7 -0.00137 0.00271 0.00758
Sn8 0.00025 -0.00274 0.00686

F10 moved by 0.01500 0.00000 0.00002; energy -92550.428660
O1 0.00008 0.00294 -0.00038
O2 -0.00023 -0.00427 -0.00648
O3 0.01047 -0.00786 0.00499
O4 0.00011 0.00004 -0.00032
F1 0.00056 0.00166 -0.00082
F2 0.00030 -0.00024 -0.00017
F3 -0.00009 -0.00018 0.00014
F4 -0.00036 -0.00019 -0.00047
F5 0.00047 0.00002 -0.00016
F6 -0.00009 0.00019 -0.00074
F7 -0.00003 -0.00011 0.00038
F8 0.00183 0.00080 0.00614
F9 0.00170 0.00136 -0.00586
F10 -0.04627 -0.00813 -0.00132
F11 0.02395 0.00072 -0.00076
F12 0.00027 0.00127 0.00005
F13 -0.00083 0.00050 0.00121
F14 -0.00025 0.00054 -0.00015
F15 0.00024 0.00057 0.00034
F16 -0.00010 0.00045 0.00001
F17 -0.00022 0.00013 0.00014
F18 0.00006 -0.00015 -0.00021
F19 0.00017 0.00024 0.00014
F20 0.00002 0.00030 0.00002
F21 -0.00032 0.00004 0.00064
F22 -0.00023 0.00138 0.00039
F23 0.00001 0.00021 -0.00009
F24 0.00052 0.00381 0.00133
F25 0.00129 -0.00015 -0.00182
F26 0.00114 -0.00074 0.00068
F27 0.00407 -0.00550 -0.00204
F28 -0.00036 -0.00218 0.00072
Mg1 0.00008 -0.00095 0.00038
Mg2 -0.00026 -0.00047 -0.00060
Mg3 0.00003 -0.00033 0.00127
Mg4 0.00014 -0.00005 -0.00058
Mg5 -0.00020 -0.00014 0.00066
Mg6 0.00011 0.00022 -0.00062
Mg7 0.00899 -0.00347 -0.00739
Mg8 -0.00559 0.00147 -0.00119
Mg9 -0.00006 -0.00171 0.00089
Mg10 -0.00021 -0.00038 -0.00101
Sn1 0.00166 0.00189 -0.00167
Sn2 -0.00070 0.00180 0.00079
Sn3 -0.00214 0.00085 -0.00004
Sn4 0.00108 -0.00066 0.00076
Sn5 -0.00061 -0.00271 -0.00046
Sn6 -0.00060 -0.00316 0.00123
Sn7 0.01180 0.01319 0.00583
Sn8 -0.01139 0.00726 0.00621

F10 moved by -0.01500 0.00000 -0.00002; energy -92550.428661
O1 0.00032 -0.00073 -0.00084
O2 -0.00039 0.00568 0.00635
O3 -0.00918 0.00621 -0.00632
O4 0.00032 -0.00029 0.00005
F1 -0.00020 -0.00131 -0.00064
F2 -0.00029 0.00003 0.00026
F3 0.00047 0.00006 0.00023
F4 0.00068 0.00001 0.00029
F5 -0.00052 -0.00010 0.00008
F6 0.00004 0.00006 -0.00033
F7 0.00002 -0.00003 0.00023
F8 -0.00201 -0.00048 -0.00609
F9 -0.00178 -0.00187 0.00583
F10 0.04582 0.00787 0.00050
F11 -0.02455 -0.00117 -0.00057
F12 0.00037 -0.00020 -0.00047
F13 0.00100 0.00053 -0.00189
F14 -0.00031 0.00009 -0.00006
F15 0.00016 0.00019 0.00023
F16 -0.00002 0.00003 -0.00004
F17 -0.00052 0.00056 0.00108
F18 0.00013 -0.00019 0.00008
F19 0.00021 0.00021 0.00026
F20 0.00002 0.00019 0.00014
F21 -0.00007 0.00055 -0.00027
F22 -0.00052 -0.00122 -0.00009
F23 -0.00011 0.00002 -0.00002
F24 -0.00095 -0.00414 -0.00145
F25 -0.00093 -0.00122 0.00181
F26 -0.00115 0.00010 -0.00148
F27 -0.00453 0.00624 0.00201
F28 0.00092 0.00245 -0.00128
Mg1 -0.00001 -0.00069 0.00012
Mg2 -0.00009 -0.00049 -0.00076
Mg3 0.00022 0.00053 -0.00143
Mg4 -0.00027 0.00058 0.00092
Mg5 -0.00008 -0.00028 -0.00002
Mg6 -0.00013 -0.00003 -0.00094
Mg7 -0.00917 0.00362 0.00823
Mg8 0.00503 -0.00128 0.00188
Mg9 -0.00065 0.00005 -0.00007
Mg10 0.00011 0.00079 0.00072
Sn1 0.00037 -0.00107 -0.00070
Sn2 0.00096 -0.00219 -0.00028
Sn3 0.00213 -0.00057 0.00075
Sn4 -0.00053 -0.00070 0.00069
Sn5 0.00005 0.00142 0.00142
Sn6 -0.00009 0.00189 0.00068
Sn7 -0.01240 -0.01319 -0.00424
Sn8 0.01218 -0.00644 -0.00456

F10 moved by 0.00006 0.01500 0.00000; energy -92550.428390
O1 -0.00119 0.00658 -0.00399
O2 -0.00600 -0.00584 0.00366
O3 0.00706 -0.01638 -0.00393
O4 0.00015 0.00013 0.00067
F1 0.00252 0.00556 -0.00193
F2 0.00002 -0.00051 0.00084
F3 0.00022 -0.00068 0.00100
F4 -0.00003 0.00026 0.00254
F5 -0.00013 -0.00069 0.00019
F6 -0.00014 0.00037 0.00005
F7 0.00006 0.00012 0.00152
F8 0.00183 -0.00236 0.00294
F9 0.00002 -0.00289 -0.00082
F10 -0.00755 -0.08150 -0.06439
F11 -0.00195 -0.00295 -0.00159
F12 -0.00071 0.00554 -0.00178
F13 -0.00202 0.00092 0.00341
F14 -0.00091 0.00150 -0.00170
F15 0.00026 0.00108 0.00087
F16 -0.00011 0.00080 0.00057
F17 -0.00052 0.00047 0.00173
F18 0.00015 -0.00010 0.00087
F19 0.00020 0.00058 0.00076
F20 0.00005 0.00075 0.00063
F21 -0.00132 -0.00094 0.00013
F22 0.00096 0.00352 0.00057
F23 -0.00004 0.00049 0.00069
F24 0.00801 0.01519 0.00431
F25 0.00148 -0.00066 -0.00192
F26 0.00290 -0.00066 0.00295
F27 -0.00706 0.00819 0.00283
F28 0.00027 0.00561 -0.00405
Mg1 0.00007 -0.00153 -0.00110
Mg2 -0.00022 -0.00107 -0.00204
Mg3 0.00029 0.00111 -0.00133
Mg4 -0.00043 0.00072 -0.00255
Mg5 0.00011 -0.00050 -0.00160
Mg6 -0.00011 0.00027 -0.00207
Mg7 -0.00326 0.01967 0.02187
Mg8 0.00061 0.00315 0.00349
Mg9 0.00001 -0.00221 0.00043
Mg10 -0.00060 -0.00277 -0.00267
Sn1 0.00063 0.00295 -0.00079
Sn2 0.00103 0.00297 -0.00375
Sn3 -0.00241 -0.00767 0.00063
Sn4 -0.00033 -0.00417 0.00274
Sn5 0.00014 -0.01014 0.00299
Sn6 -0.00018 -0.01095 0.00365
Sn7 0.01217 0.05362 0.02504
Sn8 -0.00401 0.01516 0.00944

F10 moved by -0.00006 -0.01500 0.00000; energy -92550.428393
O1 0.00159 -0.00442 0.00277
O2 0.00540 0.00736 -0.00360
O3 -0.00584 0.01495 0.00289
O4 0.00027 -0.00034 -0.00093
F1 -0.00218 -0.00525 0.00049
F2 -0.00002 0.00030 -0.00076
F3 0.00016 0.00057 -0.00064
F4 0.00035 -0.00047 -0.00271
F5 0.00009 0.00063 -0.00029
F6 0.00009 -0.00014 -0.00112
F7 -0.00007 -0.00025 -0.00092
F8 -0.00204 0.00262 -0.00309
F9 -0.00009 0.00243 0.00064
F10 0.00867 0.08226 0.06394
F11 0.00123 0.00283 0.00039
F12 0.00133 -0.00448 0.00134
F13 0.00224 0.00012 -0.00415
F14 0.00033 -0.00081 0.00148
F15 0.00014 -0.00032 -0.00031
F16 -0.00001 -0.00033 -0.00061
F17 -0.00022 0.00023 -0.00052
F18 0.00004 -0.00024 -0.00100
F19 0.00017 -0.00013 -0.00037
F20 -0.00001 -0.00026 -0.00046
F21 0.00093 0.00154 0.00026
F22 -0.00170 -0.00339 -0.00028
F23 -0.00006 -0.00028 -0.00080
F24 -0.00820 -0.01511 -0.00423
F25 -0.00115 -0.00075 0.00195
F26 -0.00299 0.00004 -0.00381
F27 0.00655 -0.00752 -0.00285
F28 0.00037 -0.00543 0.00358
Mg1 -0.00001 -0.00010 0.00160
Mg2 -0.00013 0.00011 0.00069
Mg3 -0.00004 -0.00094 0.00121
Mg4 0.00029 -0.00017 0.00292
Mg5 -0.00038 0.00010 0.00224
Mg6 0.00009 -0.00009 0.00053
Mg7 0.00260 -0.01894 -0.01930
Mg8 -0.00117 -0.00312 -0.00266
Mg9 -0.00074 0.00059 0.00039
Mg10 0.00050 0.00321 0.00243
Sn1 0.00143 -0.00211 -0.00161
Sn2 -0.00075 -0.00346 0.00427
Sn3 0.00233 0.00795 0.00006
Sn4 0.00090 0.00278 -0.00131
Sn5 -0.00067 0.00890 -0.00201
Sn6 -0.00049 0.00976 -0.00176
Sn7 -0.01392 -0.05602 -0.02594
Sn8 0.00483 -0.01430 -0.00804

F10 moved by 0.00132 0.00015 0.01494; energy -92550.427976
O1 0.00111 0.00329 -0.00806
O2 -0.00675 0.00254 0.01140
O3 0.00645 -0.00290 0.01156
O4 0.00020 -0.00170 0.00218
F1 0.00075 0.00142 -0.00393
F2 0.00007 0.00036 0.00317
F3 0.00034 -0.00107 0.00308
F4 -0.00055 0.00241 0.00443
F5 -0.00055 -0.00249 0.00249
F6 -0.00019 0.00036 0.00178
F7 0.00011 -0.00003 0.00289
F8 0.00730 0.00145 0.01333
F9 -0.00673 -0.00519 0.01116
F10 -0.00393 -0.06600 -0.13654
F11 0.00224 0.00091 -0.01090
F12 0.00046 0.00232 -0.00079
F13 -0.00081 0.00137 0.00168
F14 -0.00037 -0.00087 -0.00263
F15 0.00021 0.00061 0.00189
F16 -0.00007 0.00025 0.00163
F17 -0.00082 0.00068 0.00426
F18 0.00021 0.00019 0.00300
F19 0.00026 0.00015 0.00155
F20 0.00007 0.00063 0.00154
F21 -0.00012 0.00013 0.00246
F22 -0.00026 0.00054 0.00041
F23 0.00008 0.00156 0.00145
F24 0.00501 0.01158 -0.00096
F25 0.00080 -0.00194 0.00077
F26 0.00118 0.00052 0.00175
F27 -0.00609 0.00812 -0.00196
F28 0.00037 -0.00661 -0.00050
Mg1 -0.00004 -0.00142 -0.00336
Mg2 0.00002 -0.00054 -0.00430
Mg3 0.00039 0.00306 -0.00739
Mg4 -0.00026 -0.00177 -0.00792
Mg5 0.00023 -0.00168 -0.00452
Mg6 -0.00026 0.00137 -0.00525
Mg7 -0.00614 0.02056 0.05390
Mg8 -0.00310 0.00864 0.00300
Mg9 -0.00033 -0.00040 -0.00196
Mg10 -0.00037 -0.00184 -0.00346
Sn1 0.00250 0.00451 -0.00737
Sn2 0.00088 -0.00117 -0.00728
Sn3 -0.00220 -0.00660 0.00538
Sn4 0.00137 0.00211 0.00146
Sn5 -0.00040 -0.00153 0.00640
Sn6 0.00001 -0.00616 0.00534
Sn7 0.00965 0.03100 0.03887
Sn8 -0.00188 -0.00063 0.01488

F10 moved by -0.00132 -0.00015 -0.01494; energy -92550.428009
O1 -0.00070 -0.00111 0.00678
O2 0.00632 -0.00128 -0.01183
O3 -0.00558 0.00139 -0.01306
O4 0.00023 0.00143 -0.00245
F1 -0.00040 -0.00110 0.00245
F2 -0.00006 -0.00055 -0.00305
F3 0.00004 0.00094 -0.00269
F4 0.00086 -0.00256 -0.00455
F5 0.00049 0.00237 -0.00255
F6 0.00014 -0.00012 -0.00283
F7 -0.00012 -0.00011 -0.00226
F8 -0.00724 -0.00110 -0.01303
F9 0.00645 0.00460 -0.01103
F10 0.00580 0.06489 0.13257
F11 -0.00295 -0.00107 0.00960
F12 0.00018 -0.00128 0.00038
F13 0.00099 -0.00034 -0.00236
F14 -0.00021 0.00151 0.00240
F15 0.00018 0.00015 -0.00131
F16 -0.00004 0.00023 -0.00165
F17 0.00008 0.00000 -0.00302
F18 -0.00002 -0.00052 -0.00310
F19 0.00011 0.00030 -0.00115
F20 -0.00003 -0.00014 -0.00136
F21 -0.00026 0.00047 -0.00207
F22 -0.00049 -0.00040 -0.00010
F23 -0.00017 -0.00131 -0.00156
F24 -0.00539 -0.01183 0.00079
F25 -0.00047 0.00055 -0.00071
F26 -0.00120 -0.00116 -0.00256
F27 0.00567 -0.00746 0.00181
F28 0.00023 0.00684 -0.00009
Mg1 0.00010 -0.00023 0.00383
Mg2 -0.00037 -0.00042 0.00292
Mg3 -0.00014 -0.00282 0.00717
Mg4 0.00012 0.00227 0.00818
Mg5 -0.00050 0.00124 0.00512
Mg6 0.00025 -0.00115 0.00367
Mg7 0.00473 -0.01722 -0.04780
Mg8 0.00250 -0.00844 -0.00207
Mg9 -0.00039 -0.00124 0.00274
Mg10 0.00026 0.00226 0.00316
Sn1 -0.00047 -0.00373 0.00497
Sn2 -0.00060 0.00077 0.00780
Sn3 0.00215 0.00687 -0.00463
Sn4 -0.00081 -0.00344 0.00002
Sn5 -0.00016 0.00034 -0.00540
Sn6 -0.00069 0.00492 -0.00343
Sn7 -0.01121 -0.03348 -0.03911
Sn8 0.00282 0.00138 -0.01356

F11 moved by 0.01500 0.00000 0.00002; energy -92550.428650
O1 0.00045 -0.00060 -0.00078
O2 0.00917 0.00733 0.00402
O3 0.00212 0.00525 -0.00910
O4 0.00035 -0.00026 -0.00022
F1 0.00004 -0.00128 -0.00075
F2 -0.00024 0.00001 0.00012
F3 0.00044 0.00003 0.00011
F4 0.00062 -0.00010 -0.00009
F5 -0.00050 0.00004 -0.00033
F6 0.00008 0.00010 -0.00046
F7 -0.00002 -0.00007 0.00012
F8 0.00116 -0.00150 -0.00442
F9 0.00186 -0.00025 0.00578
F10 0.02428 -0.00187 -0.00024
F11 -0.04722 0.01061 -0.00023
F12 0.00044 -0.00066 -0.00020
F13 0.00096 0.00025 -0.00166
F14 0.00046 -0.00350 0.00211
F15 0.00016 0.00020 0.00023
F16 -0.00002 0.00017 -0.00009
F17 -0.00044 0.00044 0.00074
F18 0.00010 -0.00017 -0.00015
F19 0.00021 0.00022 0.00016
F20 0.00000 0.00022 0.00004
F21 -0.00027 0.00051 -0.00028
F22 -0.00043 -0.00072 0.00024
F23 -0.00010 0.00001 -0.00012
F24 -0.00021 -0.00024 -0.00006
F25 -0.00106 -0.00118 0.00196
F26 -0.00097 -0.00009 -0.00133
F27 -0.00058 0.00243 0.00051
F28 0.00431 0.00515 -0.00312
Mg1 -0.00001 -0.00076 0.00035
Mg2 -0.00012 -0.00046 -0.00055
Mg3 0.00029 0.00054 -0.00102
Mg4 -0.00015 0.00052 0.00113
Mg5 -0.00010 -0.00028 0.00030
Mg6 -0.00010 0.00000 -0.00058
Mg7 -0.00472 -0.00098 -0.00041
Mg8 0.00832 0.00423 -0.01167
Mg9 -0.00076 -0.00021 -0.00014
Mg10 0.00019 0.00089 0.00061
Sn1 0.00077 -0.00178 -0.00008
Sn2 0.00086 -0.00134 0.00056
Sn3 0.00067 -0.00001 0.00049
Sn4 -0.00179 -0.00118 0.00080
Sn5 -0.00009 0.00169 0.00114
Sn6 -0.00007 0.00171 0.00052
Sn7 -0.01226 -0.00652 0.00615
Sn8 0.01394 -0.01643 0.00991

F11 moved by -0.01500 0.00000 -0.00002; energy -92550.428663
O1 -0.00004 0.00274 -0.00045
O2 -0.00966 -0.00572 -0.00419
O3 -0.00093 -0.00671 0.00779
O4 0.00008 0.00001 -0.00005
F1 0.00031 0.00158 -0.00071
F2 0.00025 -0.00022 -0.00003
F3 -0.00006 -0.00015 0.00026
F4 -0.00030 -0.00009 -0.00007
F5 0.00045 -0.00012 0.00023
F6 -0.00012 0.00014 -0.00060
F7 0.00000 -0.00007 0.00049
F8 -0.00127 0.00180 0.00441
F9 -0.00201 -0.00026 -0.00579
F10 -0.02422 0.00149 -0.00119
F11 0.04598 -0.01125 -0.00037
F12 0.00020 0.00168 -0.00022
F13 -0.00076 0.00078 0.00094
F14 -0.00108 0.00417 -0.00233
F15 0.00023 0.00056 0.00034
F16 -0.00009 0.00031 0.00005
F17 -0.00029 0.00025 0.00047
F18 0.00009 -0.00016 0.00003
F19 0.00017 0.00023 0.00023
F20 0.00003 0.00027 0.00013
F21 -0.00011 0.00009 0.00066
F22 -0.00032 0.00085 0.00006
F23 0.00000 0.00022 0.00001
F24 -0.00016 -0.00005 -0.00006
F25 0.00138 -0.00022 -0.00190
F26 0.00091 -0.00054 0.00049
F27 0.00013 -0.00176 -0.00058
F28 -0.00374 -0.00495 0.00262
Mg1 0.00007 -0.00088 0.00015
Mg2 -0.00023 -0.00050 -0.00080
Mg3 -0.00004 -0.00034 0.00086
Mg4 0.00001 0.00001 -0.00079
Mg5 -0.00017 -0.00013 0.00033
Mg6 0.00008 0.00019 -0.00097
Mg7 0.00431 0.00119 0.00142
Mg8 -0.00858 -0.00397 0.01212
Mg9 0.00003 -0.00142 0.00095
Mg10 -0.00029 -0.00045 -0.00086
Sn1 0.00126 0.00256 -0.00229
Sn2 -0.00060 0.00089 -0.00003
Sn3 -0.00071 0.00029 0.00022
Sn4 0.00237 -0.00018 0.00065
Sn5 -0.00045 -0.00290 -0.00015
Sn6 -0.00063 -0.00289 0.00137
Sn7 0.01156 0.00647 -0.00425
Sn8 -0.01302 0.01723 -0.00858

F11 moved by 0.00006 0.01500 0.00000; energy -92550.428386
O1 -0.00240 0.00706 0.00149
O2 -0.00694 -0.01563 0.00445
O3 0.00602 -0.00597 -0.00282
O4 0.00025 0.00007 -0.00220
F1 0.00200 0.00413 0.00023
F2 0.00001 -0.00070 -0.00069
F3 0.00013 -0.00066 -0.00051
F4 0.00015 -0.00045 -0.00029
F5 0.00008 -0.00004 -0.00258
F6 -0.00014 0.00040 -0.00178
F7 -0.00003 0.00006 -0.00053
F8 -0.00051 -0.00182 0.00151
F9 -0.00132 -0.00302 -0.00147
F10 0.00108 -0.00325 0.00028
F11 0.01089 -0.08289 0.07381
F12 -0.00134 0.00394 -0.00010
F13 -0.00071 -0.00021 0.00149
F14 -0.00725 0.01263 -0.00696
F15 0.00028 0.00105 -0.00027
F16 -0.00012 0.00097 -0.00051
F17 -0.00022 0.00009 -0.00081
F18 0.00008 -0.00015 -0.00119
F19 0.00013 0.00076 -0.00045
F20 0.00002 0.00082 -0.00061
F21 -0.00146 -0.00125 -0.00098
F22 0.00070 0.00498 0.00173
F23 -0.00002 0.00018 -0.00061
F24 0.00077 0.00086 0.00182
F25 0.00323 0.00134 -0.00503
F26 0.00109 -0.00149 0.00082
F27 -0.00042 0.00523 0.00247
F28 0.00635 0.00620 -0.00449
Mg1 0.00016 -0.00167 0.00169
Mg2 -0.00041 -0.00116 0.00102
Mg3 0.00039 0.00107 0.00240
Mg4 -0.00019 0.00119 0.00117
Mg5 -0.00011 -0.00020 0.00168
Mg6 0.00007 0.00007 0.00138
Mg7 -0.00085 0.00248 -0.00215
Mg8 0.00283 0.01675 -0.02025
Mg9 0.00051 -0.00382 0.00237
Mg10 -0.00022 -0.00085 -0.00038
Sn1 -0.00058 0.00255 0.00172
Sn2 0.00039 0.00276 0.00042
Sn3 0.00037 -0.00381 -0.00303
Sn4 0.00174 -0.00647 0.00469
Sn5 -0.00056 -0.00912 -0.00245
Sn6 -0.00069 -0.00913 -0.00070
Sn7 0.00416 0.01420 -0.00882
Sn8 -0.01737 0.06205 -0.03599

F11 moved by -0.00006 -0.01500 0.00000; energy -92550.428399
O1 0.00280 -0.00490 -0.00268
O2 0.00638 0.01699 -0.00436
O3 -0.00484 0.00439 0.00171
O4 0.00017 -0.00029 0.00195
F1 -0.00166 -0.00381 -0.00168
F2 0.00000 0.00049 0.00077
F3 0.00025 0.00055 0.00087
F4 0.00017 0.00025 0.00011
F5 -0.00013 -0.00002 0.00249
F6 0.00009 -0.00016 0.00070
F7 0.00002 -0.00019 0.00113
F8 0.00039 0.00208 -0.00160
F9 0.00114 0.00253 0.00128
F10 -0.00099 0.00255 -0.00160
F11 -0.01044 0.08072 -0.07321
F12 0.00199 -0.00289 -0.00033
F13 0.00090 0.00126 -0.00220
F14 0.00682 -0.01223 0.00696
F15 0.00012 -0.00028 0.00083
F16 0.00000 -0.00049 0.00047
F17 -0.00052 0.00061 0.00203
F18 0.00010 -0.00019 0.00106
F19 0.00024 -0.00031 0.00084
F20 0.00002 -0.00034 0.00078
F21 0.00105 0.00182 0.00136
F22 -0.00146 -0.00485 -0.00145
F23 -0.00008 0.00004 0.00050
F24 -0.00116 -0.00120 -0.00194
F25 -0.00285 -0.00271 0.00501
F26 -0.00113 0.00087 -0.00164
F27 0.00004 -0.00449 -0.00249
F28 -0.00582 -0.00593 0.00399
Mg1 -0.00010 0.00004 -0.00119
Mg2 0.00006 0.00020 -0.00238
Mg3 -0.00013 -0.00091 -0.00252
Mg4 0.00005 -0.00063 -0.00080
Mg5 -0.00017 -0.00020 -0.00104
Mg6 -0.00009 0.00011 -0.00293
Mg7 0.00044 -0.00212 0.00326
Mg8 -0.00355 -0.01666 0.02195
Mg9 -0.00122 0.00217 -0.00153
Mg10 0.00011 0.00126 0.00012
Sn1 0.00262 -0.00169 -0.00411
Sn2 -0.00011 -0.00320 0.00009
Sn3 -0.00038 0.00414 0.00373
Sn4 -0.00121 0.00511 -0.00327
Sn5 0.00002 0.00787 0.00340
Sn6 -0.00001 0.00791 0.00260
Sn7 -0.00482 -0.01430 0.01046
Sn8 0.01689 -0.05884 0.03449

F11 moved by 0.00132 0.00015 0.01494; energy -92550.427801
O1 0.00181 0.00034 -0.00794
O2 0.00682 0.00220 0.01250
O3 -0.00752 -0.00500 0.01054
O4 0.00032 -0.00192 0.00276
F1 -0.00020 -0.00107 -0.00349
F2 0.00004 0.00090 0.00301
F3 0.00035 -0.00041 0.00313
F4 -0.00041 0.00225 0.00224
F5 -0.00064 -0.00238 0.00500
F6 -0.00014 0.00011 0.00199
F7 0.00010 -0.00018 0.00283
F8 -0.00561 0.00568 0.00935
F9 0.00731 0.00027 0.01252
F10 0.00211 -0.00151 -0.01089
F11 -0.00297 0.07338 -0.16176
F12 0.00061 0.00031 -0.00028
F13 0.00044 0.00167 -0.00023
F14 0.00520 -0.01143 0.00259
F15 0.00014 0.00007 0.00187
F16 -0.00004 -0.00036 0.00161
F17 -0.00076 0.00078 0.00473
F18 0.00017 0.00015 0.00303
F19 0.00028 -0.00034 0.00166
F20 0.00006 0.00004 0.00158
F21 0.00035 0.00097 0.00231
F22 -0.00044 -0.00159 -0.00032
F23 0.00000 0.00128 0.00139
F24 -0.00034 0.00078 -0.00373
F25 -0.00095 -0.00239 0.00279
F26 -0.00093 0.00102 -0.00055
F27 -0.00024 0.00619 -0.00216
F28 -0.00556 -0.00714 0.00005
Mg1 -0.00004 -0.00059 -0.00341
Mg2 0.00009 0.00011 -0.00457
Mg3 -0.00006 0.00189 -0.00823
Mg4 0.00011 -0.00259 -0.00686
Mg5 -0.00011 -0.00147 -0.00402
Mg6 -0.00002 0.00138 -0.00601
Mg7 -0.00219 -0.00828 0.00394
Mg8 -0.00981 -0.02293 0.07103
Mg9 -0.00062 0.00128 -0.00259
Mg10 -0.00023 -0.00024 -0.00237
Sn1 0.00150 0.00205 -0.00704
Sn2 0.00178 -0.00381 -0.00574
Sn3 0.00054 -0.00194 0.00672
Sn4 -0.00121 0.00571 -0.00114
Sn5 -0.00051 0.00331 0.00573
Sn6 0.00020 -0.00046 0.00566
Sn7 -0.00168 0.00028 0.01468
Sn8 0.01291 -0.03625 0.04608

F11 moved by -0.00132 -0.00015 -0.01494; energy -92550.427839
O1 -0.00140 0.00184 0.00665
O2 -0.00770 -0.00074 -0.01281
O3 0.00894 0.00373 -0.01217
O4 0.00011 0.00164 -0.00303
F1 0.00055 0.00140 0.00201
F2 -0.00003 -0.00109 -0.00289
F3 0.00003 0.00028 -0.00273
F4 0.00072 -0.00240 -0.00239
F5 0.00058 0.00226 -0.00502
F6 0.00010 0.00014 -0.00304
F7 -0.00011 0.00004 -0.00220
F8 0.00534 -0.00529 -0.00923
F9 -0.00723 -0.00077 -0.01229
F10 -0.00200 0.00082 0.00947
F11 0.00443 -0.07346 0.15668
F12 0.00002 0.00075 -0.00013
F13 -0.00025 -0.00064 -0.00044
F14 -0.00575 0.01198 -0.00281
F15 0.00025 0.00070 -0.00129
F16 -0.00008 0.00085 -0.00163
F17 0.00003 -0.00010 -0.00348
F18 0.00002 -0.00048 -0.00314
F19 0.00009 0.00079 -0.00126
F20 -0.00002 0.00045 -0.00141
F21 -0.00074 -0.00037 -0.00191
F22 -0.00030 0.00175 0.00064
F23 -0.00010 -0.00103 -0.00150
F24 -0.00005 -0.00109 0.00358
F25 0.00127 0.00100 -0.00273
F26 0.00090 -0.00167 -0.00024
F27 -0.00018 -0.00551 0.00204
F28 0.00614 0.00739 -0.00067
Mg1 0.00010 -0.00106 0.00388
Mg2 -0.00045 -0.00106 0.00319
Mg3 0.00030 -0.00165 0.00800
Mg4 -0.00025 0.00309 0.00714
Mg5 -0.00017 0.00103 0.00462
Mg6 0.00001 -0.00117 0.00441
Mg7 0.00176 0.00848 -0.00272
Mg8 0.00789 0.01997 -0.06366
Mg9 -0.00011 -0.00293 0.00338
Mg10 0.00012 0.00066 0.00206
Sn1 0.00056 -0.00126 0.00465
Sn2 -0.00152 0.00340 0.00621
Sn3 -0.00058 0.00222 -0.00596
Sn4 0.00175 -0.00703 0.00261
Sn5 -0.00003 -0.00454 -0.00472
Sn6 -0.00090 -0.00084 -0.00374
Sn7 0.00114 -0.00025 -0.01312
Sn8 -0.01319 0.03986 -0.04683

F12 moved by 0.01500 0.00000 0.00002; energy -92550.428610
O1 -0.00105 0.00787 -0.00993
O2 -0.00046 -0.00139 0.00060
O3 0.00073 -0.00356 -0.00036
O4 0.00016 -0.00027 -0.00072
F1 0.01045 0.00630 0.00212
F2 -0.00001 -0.00014 -0.00007
F3 0.00017 -0.00017 0.00005
F4 0.00016 -0.00008 -0.00002
F5 -0.00004 -0.00017 -0.00033
F6 0.00050 0.00003 -0.00067
F7 -0.00047 0.00012 -0.00045
F8 -0.00001 -0.00012 0.00002
F9 -0.00013 -0.00058 -0.00005
F10 0.00000 -0.00134 -0.00054
F11 -0.00023 -0.00174 -0.00034
F12 -0.05303 0.00089 0.01048
F13 0.00650 0.00770 -0.00287
F14 -0.00108 0.00041 -0.00107
F15 0.00131 -0.00025 0.00618
F16 0.00229 -0.00165 -0.00529
F17 -0.00028 0.00018 0.00044
F18 0.00006 -0.00027 -0.00033
F19 0.00047 0.00037 -0.00009
F20 -0.00026 0.00043 -0.00009
F21 -0.00012 0.00027 0.00011
F22 0.02715 0.00129 0.00011
F23 0.00001 0.00034 -0.00054
F24 0.00173 0.00045 0.00188
F25 -0.00011 0.00210 0.00060
F26 0.00076 -0.00419 0.00127
F27 -0.00147 0.00074 0.00164
F28 0.00099 -0.00005 -0.00135
Mg1 -0.00017 -0.00053 0.00179
Mg2 0.00010 -0.00023 -0.00103
Mg3 0.00014 0.00038 0.00023
Mg4 -0.00015 0.00030 0.00035
Mg5 -0.00001 -0.00033 0.00057
Mg6 -0.00004 0.00008 -0.00019
Mg7 -0.00032 0.00094 -0.00043
Mg8 -0.00012 0.00125 0.00118
Mg9 -0.00600 -0.00277 -0.00261
Mg10 0.01011 0.00405 -0.00861
Sn1 0.00223 0.00084 -0.00058
Sn2 -0.00230 -0.00123 -0.00002
Sn3 -0.00097 -0.00296 0.00129
Sn4 0.00036 -0.00139 0.00159
Sn5 0.01064 -0.00996 0.00094
Sn6 -0.00850 -0.00760 0.00436
Sn7 0.00014 0.00289 -0.00027
Sn8 0.00021 0.00284 0.00103

F12 moved by -0.01500 0.00000 -0.00002; energy -92550.428596
O1 0.00150 -0.00571 0.00878
O2 -0.00014 0.00286 -0.00063
O3 0.00045 0.00209 -0.00082
O4 0.00027 0.00003 0.00047
F1 -0.01013 -0.00609 -0.00344
F2 0.00002 -0.00006 0.00017
F3 0.00021 0.00006 0.00033
F4 0.00016 -0.00010 -0.00014
F5 0.00000 0.00008 0.00026
F6 -0.00055 0.00021 -0.00039
F7 0.00045 -0.00026 0.00108
F8 -0.00014 0.00043 -0.00005
F9 0.00001 0.00007 -0.00002
F10 0.00010 0.00071 -0.00085
F11 -0.00047 0.00159 -0.00094
F12 0.05451 0.00029 -0.01148
F13 -0.00625 -0.00653 0.00209
F14 0.00053 0.00023 0.00087
F15 -0.00087 0.00102 -0.00566
F16 -0.00244 0.00212 0.00520
F17 -0.00046 0.00050 0.00078
F18 0.00013 -0.00007 0.00021
F19 -0.00009 0.00008 0.00049
F20 0.00029 0.00006 0.00027
F21 -0.00026 0.00032 0.00027
F22 -0.02822 -0.00143 0.00023
F23 -0.00011 -0.00011 0.00043
F24 -0.00214 -0.00076 -0.00204
F25 0.00048 -0.00350 -0.00058
F26 -0.00073 0.00354 -0.00209
F27 0.00105 -0.00009 -0.00174
F28 -0.00042 0.00031 0.00081
Mg1 0.00023 -0.00111 -0.00131
Mg2 -0.00046 -0.00072 -0.00036
Mg3 0.00011 -0.00018 -0.00040
Mg4 0.00002 0.00022 -0.00003
Mg5 -0.00027 -0.00009 0.00005
Mg6 0.00003 0.00011 -0.00138
Mg7 -0.00010 -0.00070 0.00154
Mg8 -0.00046 -0.00112 -0.00039
Mg9 0.00523 0.00117 0.00353
Mg10 -0.01043 -0.00362 0.00837
Sn1 -0.00018 -0.00004 -0.00181
Sn2 0.00254 0.00079 0.00054
Sn3 0.00095 0.00327 -0.00057
Sn4 0.00020 0.00006 -0.00017
Sn5 -0.01116 0.00861 0.00026
Sn6 0.00737 0.00660 -0.00226
Sn7 -0.00084 -0.00291 0.00204
Sn8 0.00052 -0.00214 0.00051

F12 moved by 0.00006 0.01500 0.00000; energy -92550.428454
O1 0.00747 -0.00606 -0.00523
O2 0.00110 0.00614 0.00172
O3 -0.00123 0.00649 -0.00011
O4 0.00023 -0.00060 -0.00146
F1 -0.00747 -0.01272 0.00288
F2 0.00002 0.00029 -0.00032
F3 0.00012 0.00036 -0.00029
F4 0.00015 0.00014 -0.00096
F5 0.00002 0.00015 -0.00030
F6 0.00003 -0.00038 -0.00051
F7 0.00022 0.00010 -0.00223
F8 -0.00018 0.00097 -0.00035
F9 0.00002 0.00043 -0.00029
F10 0.00078 0.00468 0.00100
F11 -0.00152 0.00331 -0.00079
F12 -0.00008 -0.07405 0.05482
F13 0.00783 0.00766 -0.00433
F14 0.00060 -0.00062 0.00127
F15 -0.00119 -0.00227 -0.00216
F16 -0.00072 -0.00161 0.00145
F17 -0.00045 0.00067 0.00014
F18 0.00015 -0.00017 -0.00018
F19 0.00013 -0.00021 -0.00044
F20 0.00006 -0.00032 -0.00046
F21 0.00161 0.00264 0.00060
F22 0.00193 -0.00374 0.00000
F23 -0.00003 0.00019 -0.00082
F24 -0.00408 -0.00045 -0.00465
F25 0.00045 0.00487 0.00235
F26 -0.00871 0.01461 -0.00615
F27 0.00172 0.00032 -0.00321
F28 -0.00044 -0.00043 0.00139
Mg1 -0.00010 0.00008 0.00096
Mg2 0.00012 0.00000 0.00157
Mg3 0.00005 -0.00042 0.00075
Mg4 0.00000 -0.00048 0.00113
Mg5 -0.00011 -0.00016 0.00111
Mg6 -0.00015 -0.00009 0.00076
Mg7 0.00007 -0.00301 0.00254
Mg8 -0.00044 -0.00135 -0.00042
Mg9 -0.00211 0.00250 -0.00247
Mg10 0.00372 0.01947 -0.01783
Sn1 0.00243 -0.00406 -0.00435
Sn2 0.00192 -0.00798 0.00218
Sn3 -0.00002 0.00358 0.00302
Sn4 0.00027 0.00182 0.00023
Sn5 -0.00853 0.03825 -0.01336
Sn6 0.00537 0.01796 -0.00726
Sn7 -0.00072 -0.00869 0.00050
Sn8 -0.00028 -0.00768 -0.00142

F12 moved by -0.00006 -0.01500 0.00000; energy -92550.428434
O1 -0.00705 0.00835 0.00388
O2 -0.00170 -0.00470 -0.00175
O3 0.00242 -0.00800 -0.00109
O4 0.00019 0.00035 0.00121
F1 0.00779 0.01312 -0.00440
F2 -0.00001 -0.00049 0.00042
F3 0.00026 -0.00048 0.00067
F4 0.00016 -0.00031 0.00082
F5 -0.00007 -0.00025 0.00023
F6 -0.00008 0.00065 -0.00055
F7 -0.00024 -0.00026 0.00286
F8 0.00003 -0.00066 0.00033
F9 -0.00014 -0.00095 0.00023
F10 -0.00068 -0.00533 -0.00238
F11 0.00081 -0.00350 -0.00048
F12 -0.00014 0.07588 -0.05570
F13 -0.00757 -0.00664 0.00358
F14 -0.00117 0.00127 -0.00149
F15 0.00164 0.00300 0.00286
F16 0.00057 0.00214 -0.00141
F17 -0.00029 0.00000 0.00108
F18 0.00004 -0.00015 0.00006
F19 0.00024 0.00066 0.00085
F20 -0.00002 0.00082 0.00064
F21 -0.00201 -0.00204 -0.00022
F22 -0.00262 0.00395 0.00023
F23 -0.00007 0.00005 0.00072
F24 0.00376 0.00016 0.00459
F25 -0.00020 -0.00640 -0.00242
F26 0.00849 -0.01487 0.00510
F27 -0.00218 0.00035 0.00316
F28 0.00102 0.00068 -0.00194
Mg1 0.00016 -0.00175 -0.00052
Mg2 -0.00046 -0.00092 -0.00298
Mg3 0.00020 0.00063 -0.00093
Mg4 -0.00014 0.00100 -0.00082
Mg5 -0.00016 -0.00028 -0.00050
Mg6 0.00014 0.00030 -0.00233
Mg7 -0.00049 0.00328 -0.00148
Mg8 -0.00014 0.00151 0.00121
Mg9 0.00136 -0.00426 0.00324
Mg10 -0.00352 -0.01861 0.01624
Sn1 -0.00039 0.00485 0.00199
Sn2 -0.00160 0.00756 -0.00166
Sn3 -0.00003 -0.00335 -0.00229
Sn4 0.00029 -0.00317 0.00120
Sn5 0.00881 -0.04128 0.01629
Sn6 -0.00625 -0.01897 0.00937
Sn7 0.00002 0.00874 0.00128
Sn8 0.00102 0.00844 0.00298

F12 moved by 0.00132 0.00015 0.01494; energy -92550.428117
O1 -0.00940 -0.00356 0.01821
O2 -0.00017 -0.00064 -0.00608
O3 0.00209 -0.00103 -0.00608
O4 0.00007 0.00106 0.00495
F1 0.00351 -0.00223 0.00431
F2 0.00005 -0.00006 0.00107
F3 0.00033 -0.00031 0.00131
F4 0.00013 -0.00008 0.00187
F5 -0.00007 -0.00024 0.00157
F6 -0.00045 0.00268 0.00171
F7 -0.00096 -0.00253 0.00502
F8 -0.00001 -0.00019 0.00114
F9 -0.00008 -0.00060 0.00107
F10 0.00031 -0.00192 -0.00127
F11 -0.00034 -0.00009 -0.00070
F12 0.00600 0.05456 -0.11959
F13 -0.00671 -0.00719 -0.00234
F14 -0.00010 0.00098 0.00037
F15 0.00727 -0.00116 0.01562
F16 -0.00628 0.00543 0.00887
F17 -0.00024 -0.00113 0.00192
F18 -0.00001 0.00092 0.00095
F19 0.00042 -0.00019 0.00321
F20 0.00002 0.00110 0.00291
F21 -0.00172 -0.00091 -0.00036
F22 0.00297 -0.00046 -0.00972
F23 -0.00011 -0.00001 0.00293
F24 0.00122 -0.00072 0.00244
F25 0.00005 0.00637 -0.00223
F26 0.00619 -0.01276 0.00034
F27 -0.00080 -0.00042 0.00174
F28 0.00017 0.00062 0.00036
Mg1 0.00023 -0.00363 -0.00627
Mg2 0.00003 0.00178 -0.00894
Mg3 0.00036 0.00036 -0.00273
Mg4 -0.00004 0.00036 -0.00255
Mg5 -0.00013 -0.00163 -0.00330
Mg6 -0.00007 0.00155 -0.00493
Mg7 -0.00043 0.00221 -0.00215
Mg8 -0.00039 -0.00010 -0.00124
Mg9 -0.00592 -0.01026 0.00111
Mg10 -0.00479 -0.01199 0.03710
Sn1 0.00281 -0.00189 0.00521
Sn2 -0.00188 0.00695 0.00261
Sn3 0.00081 0.00096 -0.00702
Sn4 0.00041 -0.00299 -0.00374
Sn5 0.00731 -0.02185 0.03139
Sn6 -0.00137 0.00070 0.01983
Sn7 -0.00083 0.00056 0.00516
Sn8 0.00056 0.00374 0.00495

F12 moved by -0.00132 -0.00015 -0.01494; energy -92550.428114
O1 0.00949 0.00549 -0.01877
O2 -0.00045 0.00208 0.00611
O3 -0.00092 -0.00050 0.00495
O4 0.00036 -0.00130 -0.00525
F1 -0.00292 0.00254 -0.00558
F2 -0.00004 -0.00015 -0.00098
F3 0.00005 0.00019 -0.00093
F4 0.00019 -0.00010 -0.00204
F5 0.00003 0.00016 -0.00166
F6 0.00041 -0.00247 -0.00278
F7 0.00096 0.00243 -0.00445
F8 -0.00014 0.00050 -0.00119
F9 -0.00004 0.00010 -0.00116
F10 -0.00022 0.00126 -0.00014
F11 -0.00036 -0.00010 -0.00059
F12 -0.00677 -0.05408 0.12095
F13 0.00687 0.00820 0.00173
F14 -0.00049 -0.00032 -0.00062
F15 -0.00710 0.00198 -0.01546
F16 0.00631 -0.00503 -0.00905
F17 -0.00050 0.00184 -0.00070
F18 0.00020 -0.00127 -0.00107
F19 -0.00005 0.00066 -0.00283
F20 0.00003 -0.00062 -0.00277
F21 0.00133 0.00151 0.00076
F22 -0.00366 0.00063 0.01007
F23 0.00001 0.00023 -0.00304
F24 -0.00163 0.00040 -0.00259
F25 0.00027 -0.00779 0.00230
F26 -0.00623 0.01220 -0.00111
F27 0.00038 0.00106 -0.00185
F28 0.00043 -0.00034 -0.00095
Mg1 -0.00016 0.00203 0.00679
Mg2 -0.00038 -0.00277 0.00765
Mg3 -0.00011 -0.00017 0.00258
Mg4 -0.00010 0.00018 0.00289
Mg5 -0.00015 0.00124 0.00394
Mg6 0.00005 -0.00138 0.00339
Mg7 0.00001 -0.00195 0.00328
Mg8 -0.00019 0.00025 0.00207
Mg9 0.00526 0.00870 -0.00043
Mg10 0.00584 0.01492 -0.04140
Sn1 -0.00075 0.00273 -0.00762
Sn2 0.00217 -0.00740 -0.00214
Sn3 -0.00084 -0.00064 0.00772
Sn4 0.00015 0.00162 0.00523
Sn5 -0.00714 0.01869 -0.02878
Sn6 0.00029 -0.00183 -0.01761
Sn7 0.00013 -0.00046 -0.00342
Sn8 0.00018 -0.00301 -0.00342

F13 moved by 0.01500 0.00000 0.00002; energy -92550.428157
O1 0.00156 -0.00170 0.00011
O2 -0.00116 0.00294 0.00460
O3 0.00059 -0.00263 0.00152
O4 0.00049 -0.00016 0.00153
F1 -0.00064 0.00024 -0.00095
F2 0.00011 -0.00008 -0.00060
F3 0.00002 -0.00076 0.00004
F4 0.00018 -0.00002 -0.00016
F5 -0.00009 -0.00030 0.00010
F6 -0.00045 0.00114 -0.00058
F7 0.00289 0.00013 0.00891
F8 -0.00012 0.00005 -0.00011
F9 -0.00002 -0.00040 -0.00009
F10 -0.00087 -0.00244 -0.00149
F11 0.00051 -0.00089 -0.00036
F12 0.00665 0.00812 -0.00761
F13 -0.11245 -0.05773 -0.02708
F14 0.00016 0.00049 0.00012
F15 0.00449 0.00006 -0.00052
F16 -0.00149 0.00526 0.00215
F17 -0.00012 -0.00062 0.00101
F18 0.00011 0.00048 -0.00042
F19 -0.00026 0.00044 0.00073
F20 0.00023 0.00095 0.00043
F21 0.00408 0.00127 -0.00002
F22 -0.00104 -0.00217 0.00141
F23 -0.00006 0.00041 0.00000
F24 -0.00032 -0.00018 0.00007
F25 -0.00150 0.00088 0.00026
F26 0.03214 -0.00215 -0.00158
F27 -0.00006 0.00021 0.00026
F28 -0.00005 0.00029 -0.00025
Mg1 0.00037 -0.00268 -0.00096
Mg2 -0.00204 -0.00106 -0.00185
Mg3 -0.00013 0.00105 0.00006
Mg4 0.00014 0.00018 0.00080
Mg5 -0.00025 -0.00118 0.00068
Mg6 0.00132 0.00169 -0.00283
Mg7 -0.00032 0.00046 0.00078
Mg8 -0.00029 0.00012 0.00021
Mg9 0.00052 -0.00235 0.00147
Mg10 0.05888 0.03106 0.02371
Sn1 0.00386 -0.00031 -0.00314
Sn2 0.00402 0.01708 -0.00618
Sn3 0.00025 0.00008 -0.00063
Sn4 0.00027 -0.00101 -0.00004
Sn5 0.00015 -0.00422 0.00373
Sn6 -0.00117 0.00404 0.00231
Sn7 0.00126 0.00568 0.00151
Sn8 -0.00035 0.00034 -0.00105

F13 moved by -0.01500 0.00000 -0.00002; energy -92550.428131
O1 -0.00113 0.00384 -0.00133
O2 0.00053 -0.00148 -0.00466
O3 0.00060 0.00114 -0.00270
O4 -0.00007 -0.00008 -0.00180
F1 0.00097 0.00005 -0.00051
F2 -0.00010 -0.00012 0.00070
F3 0.00036 0.00065 0.00034
F4 0.00014 -0.00016 0.00000
F5 0.00004 0.00021 -0.00017
F6 0.00040 -0.00091 -0.00048
F7 -0.00287 -0.00028 -0.00837
F8 -0.00003 0.00026 0.00009
F9 -0.00010 -0.00011 0.00003
F10 0.00096 0.00180 0.00011
F11 -0.00121 0.00072 -0.00092
F12 -0.00611 -0.00723 0.00730
F13 0.11735 0.06121 0.02919
F14 -0.00073 0.00017 -0.00033
F15 -0.00410 0.00063 0.00102
F16 0.00142 -0.00473 -0.00214
F17 -0.00062 0.00133 0.00022
F18 0.00008 -0.00082 0.00031
F19 0.00063 0.00001 -0.00033
F20 -0.00019 -0.00047 -0.00027
F21 -0.00465 -0.00075 0.00041
F22 0.00023 0.00233 -0.00114
F23 -0.00004 -0.00019 -0.00010
F24 -0.00006 -0.00013 -0.00019
F25 0.00185 -0.00228 -0.00024
F26 -0.03197 0.00192 0.00069
F27 -0.00037 0.00045 -0.00034
F28 0.00063 -0.00002 -0.00030
Mg1 -0.00031 0.00105 0.00143
Mg2 0.00170 0.00010 0.00052
Mg3 0.00038 -0.00086 -0.00024
Mg4 -0.00028 0.00035 -0.00048
Mg5 -0.00003 0.00077 -0.00007
Mg6 -0.00134 -0.00150 0.00127
Mg7 -0.00010 -0.00021 0.00032
Mg8 -0.00029 0.00002 0.00059
Mg9 -0.00119 0.00071 -0.00067
Mg10 -0.06422 -0.03399 -0.02651
Sn1 -0.00182 0.00112 0.00081
Sn2 -0.00323 -0.01681 0.00649
Sn3 -0.00028 0.00021 0.00133
Sn4 0.00029 -0.00034 0.00148
Sn5 -0.00072 0.00302 -0.00276
Sn6 0.00056 -0.00522 -0.00038
Sn7 -0.00201 -0.00567 0.00022
Sn8 0.00110 0.00040 0.00261

F13 moved by 0.00006 0.01500 0.00000; energy -92550.428257
O1 -0.00110 0.00484 -0.00300
O2 0.00026 0.00762 0.01112
O3 0.00063 -0.00195 0.00272
O4 0.00046 -0.00120 0.00064
F1 0.00118 0.00153 -0.00118
F2 0.00013 0.00047 -0.00160
F3 -0.00012 -0.00103 -0.00077
F4 0.00016 0.00044 -0.00035
F5 -0.00011 -0.00071 -0.00021
F6 -0.00097 0.00327 0.00000
F7 0.00144 -0.00354 0.00479
F8 -0.00011 0.00020 -0.00008
F9 -0.00006 -0.00053 -0.00008
F10 0.00002 0.00005 0.00015
F11 -0.00061 -0.00084 0.00056
F12 0.00740 0.00768 -0.00863
F13 -0.06025 -0.10068 0.00095
F14 -0.00044 -0.00028 -0.00019
F15 -0.00174 0.00186 0.00376
F16 0.00149 0.01339 0.00751
F17 -0.00032 -0.00374 -0.00045
F18 0.00031 0.00195 -0.00080
F19 -0.00011 -0.00029 0.00163
F20 0.00020 0.00150 0.00125
F21 0.01562 0.00833 -0.00008
F22 -0.00537 0.01265 -0.01031
F23 -0.00003 0.00123 -0.00017
F24 0.00006 0.00073 0.00032
F25 -0.00438 0.00458 0.00048
F26 0.00307 -0.00882 -0.00005
F27 -0.00041 0.00140 0.00027
F28 0.00032 -0.00059 -0.00031
Mg1 0.00039 -0.00494 -0.00354
Mg2 -0.00064 0.00141 -0.00465
Mg3 -0.00013 0.00207 0.00123
Mg4 0.00030 -0.00094 0.00179
Mg5 -0.00014 -0.00335 0.00102
Mg6 0.00088 0.00364 -0.00224
Mg7 -0.00011 -0.00062 0.00019
Mg8 -0.00013 0.00128 0.00009
Mg9 0.00361 -0.01525 -0.00098
Mg10 0.02362 0.02429 0.01014
Sn1 0.00510 -0.00609 -0.00625
Sn2 0.00695 0.05674 -0.01726
Sn3 -0.00039 -0.00153 0.00135
Sn4 0.00026 -0.00007 0.00054
Sn5 -0.00036 -0.00915 0.00513
Sn6 0.00368 0.00166 0.01230
Sn7 0.00158 0.00461 -0.00307
Sn8 -0.00105 -0.00320 -0.00365

F13 moved by -0.00006 -0.01500 0.00000; energy -92550.428255
O1 0.00147 -0.00257 0.00176
O2 -0.00075 -0.00589 -0.01098
O3 0.00057 0.00038 -0.00384
O4 -0.00003 0.00096 -0.00088
F1 -0.00080 -0.00118 -0.00027
F2 -0.00012 -0.00068 0.00168
F3 0.00050 0.00090 0.00114
F4 0.00016 -0.00062 0.00018
F5 0.00006 0.00061 0.00013
F6 0.00093 -0.00303 -0.00108
F7 -0.00139 0.00344 -0.00404
F8 -0.00004 0.00010 0.00004
F9 -0.00006 0.00002 0.00000
F10 0.00006 -0.00074 -0.00156
F11 -0.00008 0.00063 -0.00183
F12 -0.00690 -0.00663 0.00828
F13 0.05954 0.09892 -0.00008
F14 -0.00013 0.00093 -0.00004
F15 0.00218 -0.00106 -0.00322
F16 -0.00169 -0.01312 -0.00773
F17 -0.00042 0.00440 0.00168
F18 -0.00012 -0.00229 0.00067
F19 0.00049 0.00076 -0.00124
F20 -0.00016 -0.00099 -0.00109
F21 -0.01587 -0.00768 0.00045
F22 0.00480 -0.01293 0.01091
F23 -0.00007 -0.00099 0.00005
F24 -0.00044 -0.00103 -0.00043
F25 0.00472 -0.00597 -0.00044
F26 -0.00298 0.00801 -0.00074
F27 -0.00003 -0.00073 -0.00035
F28 0.00026 0.00085 -0.00027
Mg1 -0.00033 0.00328 0.00407
Mg2 0.00027 -0.00241 0.00327
Mg3 0.00038 -0.00184 -0.00140
Mg4 -0.00044 0.00147 -0.00144
Mg5 -0.00014 0.00292 -0.00037
Mg6 -0.00088 -0.00343 0.00063
Mg7 -0.00031 0.00089 0.00091
Mg8 -0.00044 -0.00113 0.00072
Mg9 -0.00439 0.01365 0.00184
Mg10 -0.02527 -0.02425 -0.01104
Sn1 -0.00301 0.00692 0.00382
Sn2 -0.00466 -0.05355 0.01645
Sn3 0.00035 0.00179 -0.00063
Sn4 0.00030 -0.00129 0.00090
Sn5 -0.00015 0.00787 -0.00420
Sn6 -0.00439 -0.00308 -0.01041
Sn7 -0.00230 -0.00442 0.00487
Sn8 0.00178 0.00395 0.00515

F13 moved by 0.00132 0.00015 0.01494; energy -92550.428613
O1 0.00331 -0.00686 0.00357
O2 0.00555 0.01104 -0.00728
O3 0.00117 0.00332 -0.00701
O4 0.00036 0.00092 0.00488
F1 -0.00150 -0.00164 -0.00060
F2 -0.00001 -0.00031 0.00126
F3 0.00033 -0.00044 0.00153
F4 0.00011 -0.00005 0.00127
F5 -0.00011 -0.00017 0.00175
F6 -0.00028 0.00062 0.00002
F7 0.00687 0.00067 0.01172
F8 -0.00003 0.00030 0.00133
F9 -0.00006 -0.00032 0.00138
F10 0.00152 0.00329 0.00110
F11 -0.00159 0.00170 -0.00040
F12 -0.00151 -0.00265 -0.00278
F13 -0.03796 -0.00479 -0.04891
F14 0.00066 -0.00019 0.00210
F15 -0.00060 0.00247 -0.00046
F16 0.00044 0.00604 0.00088
F17 0.00005 -0.00075 0.00066
F18 0.00000 -0.00006 0.00056
F19 -0.00013 0.00067 0.00191
F20 0.00021 0.00081 0.00143
F21 -0.00807 -0.00371 -0.00002
F22 0.00127 -0.00641 -0.00118
F23 -0.00008 -0.00002 0.00152
F24 -0.00041 -0.00014 0.00031
F25 0.00187 -0.00157 -0.00199
F26 0.00394 0.00047 -0.00531
F27 0.00005 -0.00004 0.00069
F28 -0.00016 -0.00042 0.00190
Mg1 0.00023 -0.00246 -0.00256
Mg2 -0.00130 -0.00148 -0.00480
Mg3 0.00016 0.00024 -0.00314
Mg4 -0.00013 0.00064 -0.00227
Mg5 -0.00015 -0.00026 -0.00175
Mg6 0.00073 0.00131 -0.00622
Mg7 -0.00021 -0.00014 -0.00181
Mg8 -0.00031 -0.00056 -0.00261
Mg9 0.00087 -0.00222 0.00561
Mg10 0.03203 0.01675 0.02590
Sn1 -0.00125 0.00106 0.00592
Sn2 -0.00243 -0.01726 0.02178
Sn3 0.00078 0.00093 -0.00349
Sn4 0.00019 -0.00043 -0.00408
Sn5 -0.00136 0.00271 0.00158
Sn6 -0.00236 0.00924 -0.00019
Sn7 -0.00010 -0.00922 0.00301
Sn8 -0.00061 -0.00052 0.00332

F13 moved by -0.00132 -0.00015 -0.01494; energy -92550.428624
O1 -0.00284 0.00886 -0.00476
O2 -0.00611 -0.00947 0.00723
O3 0.00003 -0.00477 0.00573
O4 0.00006 -0.00116 -0.00513
F1 0.00184 0.00195 -0.00088
F2 0.00002 0.00011 -0.00114
F3 0.00005 0.00034 -0.00113
F4 0.00021 -0.00013 -0.00142
F5 0.00006 0.00008 -0.00181
F6 0.00023 -0.00038 -0.00107
F7 -0.00713 -0.00085 -0.01139
F8 -0.00012 0.00002 -0.00135
F9 -0.00007 -0.00019 -0.00143
F10 -0.00140 -0.00387 -0.00247
F11 0.00086 -0.00184 -0.00088
F12 0.00217 0.00372 0.00225
F13 0.03926 0.00642 0.04792
F14 -0.00122 0.00083 -0.00228
F15 0.00101 -0.00171 0.00106
F16 -0.00057 -0.00559 -0.00087
F17 -0.00079 0.00149 0.00059
F18 0.00019 -0.00028 -0.00067
F19 0.00051 -0.00022 -0.00150
F20 -0.00018 -0.00033 -0.00125
F21 0.00753 0.00421 0.00039
F22 -0.00200 0.00648 0.00140
F23 -0.00002 0.00024 -0.00161
F24 0.00002 -0.00017 -0.00044
F25 -0.00151 0.00016 0.00200
F26 -0.00392 -0.00117 0.00447
F27 -0.00048 0.00069 -0.00078
F28 0.00074 0.00068 -0.00244
Mg1 -0.00017 0.00084 0.00301
Mg2 0.00096 0.00054 0.00342
Mg3 0.00010 -0.00006 0.00294
Mg4 -0.00001 -0.00011 0.00256
Mg5 -0.00012 -0.00015 0.00234
Mg6 -0.00076 -0.00115 0.00466
Mg7 -0.00021 0.00039 0.00289
Mg8 -0.00026 0.00069 0.00338
Mg9 -0.00157 0.00054 -0.00479
Mg10 -0.03325 -0.01699 -0.02601
Sn1 0.00327 -0.00022 -0.00820
Sn2 0.00290 0.01698 -0.02104
Sn3 -0.00080 -0.00062 0.00417
Sn4 0.00037 -0.00091 0.00549
Sn5 0.00079 -0.00393 -0.00053
Sn6 0.00168 -0.01027 0.00222
Sn7 -0.00065 0.00915 -0.00113
Sn8 0.00135 0.00125 -0.00172

F14 moved by 0.01500 0.00000 0.00002; energy -92550.428119
O1 -0.00021 0.00382 -0.00459
O2 0.00003 0.00061 0.00095
O3 0.00010 -0.00079 0.00008
O4 -0.00243 0.00608 0.00637
F1 0.00062 0.00067 -0.00279
F2 -0.00023 -0.00080 -0.00016
F3 0.00115 0.00064 0.00008
F4 0.00049 -0.00145 -0.00012
F5 0.00323 -0.00336 -0.01196
F6 -0.00015 -0.00012 0.00014
F7 0.00033 0.00021 0.00204
F8 0.00100 -0.00186 -0.00103
F9 -0.00249 0.00094 -0.00028
F10 0.00007 -0.00095 -0.00078
F11 0.00044 -0.00713 0.00488
F12 -0.00048 0.00142 0.00005
F13 0.00054 0.00036 0.00056
F14 -0.11857 0.07198 -0.02647
F15 0.00009 0.00038 0.00123
F16 0.00006 0.00019 0.00084
F17 -0.00148 0.00131 0.00067
F18 0.00021 -0.00072 0.00046
F19 0.00063 0.00067 0.00083
F20 -0.00018 -0.00070 0.00203
F21 -0.00018 0.00029 0.00049
F22 0.00042 0.00207 0.00136
F23 -0.00018 -0.00047 -0.00004
F24 0.00048 -0.00138 -0.00064
F25 0.00008 -0.00081 0.00041
F26 -0.00024 -0.00049 0.00029
F27 0.00039 -0.00258 -0.00150
F28 0.03685 0.00509 -0.00313
Mg1 -0.00072 0.00018 -0.00165
Mg2 0.00152 -0.00097 -0.00352
Mg3 0.00342 -0.00155 0.00139
Mg4 -0.00058 0.00187 0.00082
Mg5 0.00028 0.00151 -0.00065
Mg6 -0.00363 -0.00292 -0.00034
Mg7 -0.00066 0.00265 0.00123
Mg8 0.01433 -0.01550 -0.00225
Mg9 -0.00029 -0.00080 -0.00107
Mg10 -0.00008 -0.00002 -0.00169
Sn1 0.00104 0.00071 -0.00202
Sn2 0.00025 -0.00004 -0.00100
Sn3 -0.00022 0.00082 0.00650
Sn4 0.06633 -0.05521 0.03636
Sn5 0.00008 -0.00058 0.00206
Sn6 -0.00198 -0.00595 -0.00195
Sn7 0.00078 0.00021 -0.00112
Sn8 -0.00022 0.00258 -0.00134

F14 moved by -0.01500 0.00000 -0.00002; energy -92550.428144
O1 0.00064 -0.00163 0.00336
O2 -0.00066 0.00082 -0.00095
O3 0.00109 -0.00073 -0.00125
O4 0.00283 -0.00629 -0.00657
F1 -0.00027 -0.00035 0.00134
F2 0.00024 0.00060 0.00025
F3 -0.00077 -0.00075 0.00030
F4 -0.00018 0.00125 -0.00004
F5 -0.00319 0.00332 0.01195
F6 0.00010 0.00035 -0.00120
F7 -0.00033 -0.00034 -0.00142
F8 -0.00115 0.00218 0.00101
F9 0.00230 -0.00157 0.00015
F10 0.00001 0.00030 -0.00062
F11 -0.00109 0.00696 -0.00613
F12 0.00113 -0.00037 -0.00047
F13 -0.00035 0.00068 -0.00126
F14 0.11463 -0.06998 0.02278
F15 0.00030 0.00038 -0.00065
F16 -0.00018 0.00028 -0.00087
F17 0.00074 -0.00061 0.00056
F18 -0.00002 0.00037 -0.00058
F19 -0.00025 -0.00021 -0.00043
F20 0.00022 0.00118 -0.00185
F21 -0.00021 0.00030 -0.00010
F22 -0.00118 -0.00195 -0.00106
F23 0.00009 0.00070 -0.00007
F24 -0.00086 0.00106 0.00051
F25 0.00026 -0.00059 -0.00037
F26 0.00020 -0.00014 -0.00111
F27 -0.00082 0.00323 0.00141
F28 -0.03633 -0.00464 0.00265
Mg1 0.00078 -0.00181 0.00213
Mg2 -0.00186 0.00001 0.00214
Mg3 -0.00315 0.00175 -0.00149
Mg4 0.00044 -0.00133 -0.00049
Mg5 -0.00056 -0.00192 0.00127
Mg6 0.00361 0.00310 -0.00123
Mg7 0.00028 -0.00236 -0.00013
Mg8 -0.01583 0.01734 0.00342
Mg9 -0.00044 -0.00083 0.00188
Mg10 -0.00002 0.00044 0.00141
Sn1 0.00100 0.00011 -0.00036
Sn2 0.00003 -0.00040 0.00151
Sn3 0.00013 -0.00045 -0.00575
Sn4 -0.06146 0.05053 -0.03208
Sn5 -0.00062 -0.00066 -0.00108
Sn6 0.00127 0.00476 0.00390
Sn7 -0.00146 -0.00015 0.00285
Sn8 0.00096 -0.00183 0.00287

F14 moved by 0.00006 0.01500 0.00000; energy -92550.428219
O1 -0.00025 0.00166 0.00797
O2 0.00125 0.00217 -0.00195
O3 0.00065 0.00139 -0.00201
O4 0.00599 -0.01060 -0.00382
F1 -0.00003 -0.00032 0.00154
F2 -0.00024 0.00160 0.00110
F3 -0.00026 -0.00064 0.00102
F4 0.00002 0.00319 0.00016
F5 -0.00503 -0.00125 0.01062
F6 -0.00002 0.00050 -0.00140
F7 -0.00018 -0.00058 -0.00041
F8 -0.00136 0.00383 0.00141
F9 0.00553 0.01563 0.00943
F10 0.00028 0.00082 -0.00194
F11 -0.00423 0.01246 -0.01227
F12 0.00040 -0.00040 0.00044
F13 0.00026 -0.00009 -0.00086
F14 0.07067 -0.10596 0.00563
F15 0.00020 0.00016 -0.00026
F16 -0.00009 0.00031 -0.00060
F17 0.00059 -0.00088 0.00082
F18 0.00022 0.00075 -0.00056
F19 -0.00017 -0.00082 -0.00081
F20 0.00016 0.00074 -0.00185
F21 -0.00004 0.00049 0.00002
F22 -0.00064 -0.00041 0.00035
F23 0.00035 0.00232 -0.00244
F24 0.00232 0.00401 0.00220
F25 0.00007 0.00001 -0.00039
F26 -0.00018 -0.00076 -0.00084
F27 -0.00407 0.00932 0.00315
F28 -0.00346 -0.01158 0.00385
Mg1 0.00028 -0.00169 0.00277
Mg2 -0.00077 0.00106 0.00140
Mg3 -0.00204 0.00231 -0.00729
Mg4 0.00006 -0.00352 -0.00120
Mg5 0.00007 -0.00314 0.00151
Mg6 0.00231 0.00391 -0.00145
Mg7 -0.00129 -0.00940 0.00225
Mg8 -0.01812 0.03701 0.00748
Mg9 -0.00035 -0.00130 0.00102
Mg10 0.00009 0.00117 0.00055
Sn1 0.00077 -0.00089 -0.00010
Sn2 -0.00008 0.00043 0.00162
Sn3 0.00010 -0.00508 -0.00853
Sn4 -0.04847 0.05602 -0.02262
Sn5 0.00133 -0.00257 -0.00305
Sn6 -0.00102 0.00548 -0.00173
Sn7 -0.00302 -0.00157 0.00589
Sn8 0.00146 -0.00521 0.00418

F14 moved by -0.00006 -0.01500 0.00000; energy -92550.428225
O1 0.00064 0.00047 -0.00927
O2 -0.00187 -0.00075 0.00192
O3 0.00055 -0.00292 0.00083
O4 -0.00566 0.01037 0.00351
F1 0.00038 0.00065 -0.00298
F2 0.00024 -0.00180 -0.00099
F3 0.00064 0.00050 -0.00064
F4 0.00031 -0.00335 -0.00031
F5 0.00497 0.00106 -0.01071
F6 -0.00003 -0.00025 0.00034
F7 0.00017 0.00044 0.00100
F8 0.00120 -0.00351 -0.00142
F9 -0.00552 -0.01575 -0.00922
F10 -0.00018 -0.00149 0.00051
F11 0.00340 -0.01238 0.01076
F12 0.00023 0.00147 -0.00086
F13 -0.00007 0.00112 0.00017
F14 -0.07036 0.10360 -0.00788
F15 0.00019 0.00061 0.00083
F16 -0.00002 0.00017 0.00057
F17 -0.00132 0.00156 0.00040
F18 -0.00003 -0.00108 0.00045
F19 0.00055 0.00128 0.00120
F20 -0.00012 -0.00023 0.00201
F21 -0.00035 0.00010 0.00036
F22 -0.00011 0.00058 -0.00004
F23 -0.00045 -0.00208 0.00237
F24 -0.00273 -0.00432 -0.00235
F25 0.00027 -0.00140 0.00041
F26 0.00015 0.00012 0.00003
F27 0.00367 -0.00868 -0.00326
F28 0.00400 0.01177 -0.00445
Mg1 -0.00021 0.00003 -0.00229
Mg2 0.00040 -0.00203 -0.00273
Mg3 0.00229 -0.00203 0.00709
Mg4 -0.00020 0.00405 0.00149
Mg5 -0.00035 0.00271 -0.00090
Mg6 -0.00231 -0.00371 -0.00010
Mg7 0.00085 0.00962 -0.00113
Mg8 0.01482 -0.03345 -0.00575
Mg9 -0.00037 -0.00035 -0.00021
Mg10 -0.00020 -0.00075 -0.00082
Sn1 0.00126 0.00170 -0.00227
Sn2 0.00035 -0.00085 -0.00110
Sn3 -0.00024 0.00524 0.00929
Sn4 0.05121 -0.05805 0.02520
Sn5 -0.00189 0.00129 0.00404
Sn6 0.00032 -0.00677 0.00359
Sn7 0.00228 0.00166 -0.00409
Sn8 -0.00071 0.00591 -0.00257

F14 moved by 0.00132 0.00015 0.01494; energy -92550.428532
O1 0.00086 0.00688 -0.00576
O2 -0.00290 -0.00198 0.00350
O3 0.00101 -0.00410 0.00144
O4 0.00462 -0.00289 0.00618
F1 0.00068 0.00155 -0.00425
F2 0.00004 0.00073 0.00100
F3 0.00004 0.00142 0.00132
F4 0.00039 -0.00013 0.00011
F5 -0.00727 0.00669 0.01164
F6 -0.00015 0.00000 0.00096
F7 0.00022 -0.00014 0.00384
F8 -0.00020 0.00052 -0.00161
F9 0.00136 0.00655 -0.00129
F10 0.00001 -0.00194 -0.00318
F11 0.00187 -0.00748 0.00232
F12 -0.00071 0.00196 0.00039
F13 0.00036 0.00043 0.00188
F14 -0.03516 0.01289 -0.06047
F15 0.00011 0.00016 0.00217
F16 0.00004 0.00011 0.00165
F17 -0.00065 0.00097 0.00393
F18 0.00016 -0.00029 0.00134
F19 0.00046 -0.00082 0.00166
F20 -0.00005 -0.00086 0.00144
F21 0.00001 0.00045 0.00129
F22 0.00068 0.00296 0.00222
F23 -0.00021 -0.00011 0.00058
F24 -0.00083 -0.00152 -0.00222
F25 0.00025 -0.00102 0.00081
F26 0.00014 -0.00053 0.00155
F27 0.00084 -0.00229 -0.00280
F28 0.00563 0.00396 -0.00748
Mg1 -0.00018 0.00038 -0.00244
Mg2 0.00083 0.00093 -0.00545
Mg3 -0.00070 -0.00414 -0.00396
Mg4 0.00002 -0.00079 -0.00056
Mg5 -0.00010 0.00017 -0.00149
Mg6 -0.00087 -0.00056 -0.00593
Mg7 -0.00089 0.00063 0.00418
Mg8 -0.00815 0.01184 0.01648
Mg9 -0.00025 -0.00078 -0.00251
Mg10 -0.00019 -0.00033 -0.00383
Sn1 0.00115 0.00113 -0.00396
Sn2 0.00054 -0.00002 -0.00433
Sn3 -0.00101 -0.00088 0.00999
Sn4 0.03948 -0.02824 0.03870
Sn5 0.00028 -0.00209 0.00223
Sn6 -0.00301 -0.00783 -0.00189
Sn7 0.00182 0.00561 -0.00009
Sn8 -0.00035 0.00296 0.00072

F14 moved by -0.00132 -0.00015 -0.01494; energy -92550.428539
O1 -0.00047 -0.00481 0.00460
O2 0.00234 0.00347 -0.00354
O3 0.00017 0.00264 -0.00263
O4 -0.00396 0.00253 -0.00628
F1 -0.00033 -0.00126 0.00281
F2 -0.00003 -0.00093 -0.00092
F3 0.00033 -0.00153 -0.00095
F4 -0.00008 -0.00005 -0.00028
F5 0.00698 -0.00658 -0.01145
F6 0.00011 0.00024 -0.00204
F7 -0.00023 0.00000 -0.00323
F8 0.00006 -0.00023 0.00157
F9 -0.00150 -0.00704 0.00116
F10 0.00008 0.00131 0.00184
F11 -0.00260 0.00739 -0.00357
F12 0.00136 -0.00094 -0.00080
F13 -0.00017 0.00062 -0.00261
F14 0.03276 -0.01116 0.05981
F15 0.00029 0.00060 -0.00161
F16 -0.00016 0.00037 -0.00170
F17 -0.00009 -0.00029 -0.00272
F18 0.00003 -0.00005 -0.00148
F19 -0.00008 0.00126 -0.00129
F20 0.00009 0.00135 -0.00130
F21 -0.00039 0.00015 -0.00091
F22 -0.00145 -0.00289 -0.00196
F23 0.00011 0.00035 -0.00071
F24 0.00047 0.00124 0.00214
F25 0.00009 -0.00037 -0.00078
F26 -0.00018 -0.00010 -0.00239
F27 -0.00129 0.00299 0.00275
F28 -0.00501 -0.00370 0.00695
Mg1 0.00025 -0.00201 0.00297
Mg2 -0.00117 -0.00187 0.00411
Mg3 0.00096 0.00431 0.00385
Mg4 -0.00016 0.00131 0.00092
Mg5 -0.00017 -0.00059 0.00215
Mg6 0.00084 0.00075 0.00440
Mg7 0.00048 -0.00036 -0.00311
Mg8 0.00763 -0.01178 -0.01601
Mg9 -0.00047 -0.00085 0.00336
Mg10 0.00008 0.00077 0.00358
Sn1 0.00089 -0.00032 0.00160
Sn2 -0.00027 -0.00044 0.00488
Sn3 0.00096 0.00115 -0.00943
Sn4 -0.03715 0.02570 -0.03683
Sn5 -0.00082 0.00089 -0.00128
Sn6 0.00235 0.00673 0.00381
Sn7 -0.00254 -0.00565 0.00179
Sn8 0.00110 -0.00223 0.00078

F15 moved by 0.01500 0.00000 0.00002; energy -92550.428098
O1 -0.00011 0.00097 -0.00037
O2 -0.00044 0.00086 -0.00001
O3 0.00069 -0.00040 -0.00076
O4 -0.00026 -0.00029 -0.00185
F1 0.00034 -0.00001 -0.00082
F2 -0.00006 0.00032 0.00033
F3 0.00021 0.00075 -0.00033
F4 0.00015 -0.00018 -0.00003
F5 0.00010 -0.00016 0.00008
F6 0.00098 0.00857 0.00323
F7 0.02007 0.01842 -0.01368
F8 -0.00002 0.00023 0.00001
F9 -0.00013 -0.00018 -0.00005
F10 0.00009 -0.00026 -0.00069
F11 -0.00039 -0.00001 -0.00069
F12 0.00138 -0.00090 0.00696
F13 0.00439 -0.00141 -0.00149
F14 -0.00039 0.00033 -0.00019
F15 -0.12177 -0.07200 0.01332
F16 0.02832 -0.00240 0.00009
F17 -0.00087 -0.00193 0.00197
F18 0.00048 -0.00023 0.00011
F19 0.00449 -0.00113 0.00599
F20 -0.00011 -0.00285 -0.00474
F21 -0.00020 0.00086 0.00024
F22 0.00087 0.00020 -0.00473
F23 0.00016 0.00040 0.00083
F24 -0.00011 -0.00016 -0.00001
F25 -0.00152 -0.00045 -0.00028
F26 -0.00283 0.00393 0.00182
F27 -0.00025 0.00032 -0.00002
F28 0.00038 0.00020 -0.00035
Mg1 -0.00621 -0.00119 -0.00072
Mg2 0.01289 0.00264 -0.00375
Mg3 0.00098 -0.00024 -0.00004
Mg4 -0.00056 -0.00036 -0.00006
Mg5 0.00178 -0.00007 -0.00129
Mg6 -0.00365 0.00080 0.00216
Mg7 -0.00021 0.00010 0.00052
Mg8 -0.00030 0.00002 0.00038
Mg9 0.02873 0.03164 -0.01682
Mg10 0.02981 0.01409 0.01149
Sn1 0.00108 0.00002 -0.00108
Sn2 0.00180 0.00043 0.00088
Sn3 0.00001 0.00020 0.00010
Sn4 0.00022 -0.00049 0.00118
Sn5 -0.00134 0.00065 -0.00040
Sn6 0.00149 0.00042 0.00190
Sn7 -0.00055 -0.00013 0.00081
Sn8 0.00039 0.00017 0.00086

F15 moved by -0.01500 0.00000 -0.00002; energy -92550.428106
O1 0.00052 0.00121 -0.00086
O2 -0.00017 0.00058 -0.00001
O3 0.00049 -0.00111 -0.00041
O4 0.00067 0.00003 0.00159
F1 0.00001 0.00033 -0.00064
F2 0.00007 -0.00052 -0.00023
F3 0.00017 -0.00086 0.00070
F4 0.00017 0.00000 -0.00013
F5 -0.00015 0.00007 -0.00015
F6 -0.00092 -0.00837 -0.00430
F7 -0.01972 -0.01802 0.01394
F8 -0.00013 0.00008 -0.00003
F9 0.00000 -0.00033 -0.00002
F10 0.00001 -0.00038 -0.00071
F11 -0.00032 -0.00017 -0.00058
F12 -0.00079 0.00195 -0.00735
F13 -0.00420 0.00253 0.00085
F14 -0.00018 0.00032 -0.00003
F15 0.11936 0.07282 -0.01561
F16 -0.02832 0.00254 -0.00009
F17 0.00016 0.00259 -0.00074
F18 -0.00030 -0.00011 -0.00024
F19 -0.00411 0.00159 -0.00570
F20 0.00008 0.00335 0.00490
F21 -0.00019 -0.00027 0.00015
F22 -0.00160 -0.00007 0.00507
F23 -0.00026 -0.00017 -0.00093
F24 -0.00027 -0.00014 -0.00011
F25 0.00185 -0.00091 0.00029
F26 0.00276 -0.00466 -0.00269
F27 -0.00018 0.00034 -0.00006
F28 0.00021 0.00006 -0.00021
Mg1 0.00628 -0.00039 0.00132
Mg2 -0.01332 -0.00363 0.00256
Mg3 -0.00072 0.00045 -0.00014
Mg4 0.00043 0.00088 0.00038
Mg5 -0.00205 -0.00038 0.00191
Mg6 0.00362 -0.00061 -0.00369
Mg7 -0.00020 0.00016 0.00058
Mg8 -0.00028 0.00013 0.00041
Mg9 -0.03014 -0.03514 0.01873
Mg10 -0.02681 -0.01201 -0.00993
Sn1 0.00098 0.00080 -0.00130
Sn2 -0.00158 -0.00087 -0.00036
Sn3 -0.00004 0.00008 0.00060
Sn4 0.00034 -0.00086 0.00025
Sn5 0.00080 -0.00189 0.00138
Sn6 -0.00219 -0.00165 0.00001
Sn7 -0.00016 0.00017 0.00095
Sn8 0.00035 0.00056 0.00068

F15 moved by 0.00006 0.01500 0.00000; energy -92550.428047
O1 0.00059 0.00033 -0.00083
O2 -0.00086 0.00235 0.00245
O3 0.00098 0.00129 -0.00165
O4 0.00058 -0.00128 -0.00383
F1 -0.00013 -0.00052 -0.00120
F2 -0.00004 0.00228 0.00051
F3 0.00012 0.00179 -0.00057
F4 0.00007 0.00058 0.00076
F5 -0.00010 0.00034 -0.00150
F6 0.00782 0.01584 0.00908
F7 0.02033 0.00997 -0.01156
F8 -0.00015 0.00072 0.00003
F9 0.00001 0.00029 -0.00029
F10 0.00024 0.00038 -0.00048
F11 -0.00053 0.00058 -0.00094
F12 -0.00033 -0.00210 -0.00173
F13 -0.00019 0.00196 0.00176
F14 -0.00029 0.00010 -0.00033
F15 -0.07161 -0.12740 0.03356
F16 -0.00022 -0.00254 -0.00031
F17 -0.00239 0.00662 -0.00427
F18 0.00023 0.00147 0.00082
F19 -0.00015 -0.00425 -0.00013
F20 -0.00233 -0.00118 0.00556
F21 0.00107 0.00293 0.00039
F22 0.00078 -0.00203 -0.00431
F23 0.00032 0.00037 0.00218
F24 -0.00034 -0.00028 -0.00025
F25 -0.00345 0.00691 -0.00453
F26 -0.00026 0.01397 0.00897
F27 -0.00011 0.00023 -0.00015
F28 0.00027 -0.00001 -0.00051
Mg1 -0.00191 0.00224 -0.00474
Mg2 0.00198 0.01650 -0.00774
Mg3 -0.00041 -0.00247 0.00234
Mg4 -0.00027 -0.00250 -0.00082
Mg5 0.00144 -0.00357 -0.00479
Mg6 -0.00009 -0.00028 0.00430
Mg7 -0.00022 -0.00053 0.00026
Mg8 -0.00029 -0.00046 0.00109
Mg9 0.03157 0.05403 -0.02351
Mg10 0.01110 0.02076 0.00224
Sn1 0.00424 -0.00535 -0.00020
Sn2 0.00342 -0.00879 -0.00198
Sn3 0.00006 0.00065 0.00024
Sn4 0.00021 0.00069 0.00223
Sn5 -0.00047 -0.00050 0.00234
Sn6 0.00013 0.00298 0.00093
Sn7 -0.00011 -0.00131 -0.00027
Sn8 -0.00026 -0.00170 0.00135

F15 moved by -0.00006 -0.01500 0.00000; energy -92550.428020
O1 -0.00018 0.00185 -0.00041
O2 0.00025 -0.00091 -0.00245
O3 0.00021 -0.00280 0.00049
O4 -0.00015 0.00101 0.00358
F1 0.00048 0.00085 -0.00026
F2 0.00005 -0.00248 -0.00042
F3 0.00026 -0.00191 0.00095
F4 0.00025 -0.00076 -0.00092
F5 0.00005 -0.00044 0.00141
F6 -0.00815 -0.01606 -0.01042
F7 -0.01993 -0.01004 0.01196
F8 0.00000 -0.00041 -0.00006
F9 -0.00014 -0.00080 0.00022
F10 -0.00014 -0.00102 -0.00091
F11 -0.00017 -0.00076 -0.00033
F12 0.00093 0.00318 0.00121
F13 0.00035 -0.00095 -0.00245
F14 -0.00028 0.00054 0.00011
F15 0.07423 0.13129 -0.03517
F16 0.00008 0.00314 0.00028
F17 0.00161 -0.00584 0.00536
F18 -0.00004 -0.00179 -0.00095
F19 0.00058 0.00468 0.00059
F20 0.00237 0.00174 -0.00538
F21 -0.00146 -0.00234 0.00000
F22 -0.00152 0.00219 0.00458
F23 -0.00042 -0.00012 -0.00230
F24 -0.00004 -0.00002 0.00013
F25 0.00380 -0.00840 0.00464
F26 0.00031 -0.01429 -0.00949
F27 -0.00033 0.00044 0.00006
F28 0.00031 0.00026 -0.00005
Mg1 0.00201 -0.00397 0.00522
Mg2 -0.00230 -0.01744 0.00595
Mg3 0.00065 0.00269 -0.00249
Mg4 0.00014 0.00303 0.00116
Mg5 -0.00175 0.00312 0.00546
Mg6 0.00009 0.00052 -0.00586
Mg7 -0.00019 0.00078 0.00084
Mg8 -0.00029 0.00061 -0.00029
Mg9 -0.03534 -0.05895 0.02682
Mg10 -0.01058 -0.02023 -0.00216
Sn1 -0.00223 0.00618 -0.00219
Sn2 -0.00310 0.00834 0.00247
Sn3 -0.00009 -0.00037 0.00047
Sn4 0.00035 -0.00204 -0.00080
Sn5 -0.00007 -0.00078 -0.00133
Sn6 -0.00083 -0.00419 0.00100
Sn7 -0.00061 0.00136 0.00201
Sn8 0.00101 0.00243 0.00017

F15 moved by 0.00132 0.00015 0.01494; energy -92550.428134
O1 -0.00077 -0.00005 0.00461
O2 -0.00024 0.00096 -0.00165
O3 0.00092 -0.00056 -0.00094
O4 -0.00088 -0.00094 0.00593
F1 -0.00033 0.00007 0.00183
F2 0.00000 -0.00011 0.00003
F3 0.00018 -0.00098 0.00028
F4 -0.00004 0.00075 0.00129
F5 -0.00010 -0.00098 0.00179
F6 0.00341 0.00874 -0.00266
F7 -0.01154 -0.00962 -0.00119
F8 -0.00004 0.00012 0.00128
F9 -0.00007 -0.00073 0.00137
F10 0.00011 0.00027 0.00090
F11 -0.00041 -0.00063 0.00094
F12 0.00639 -0.00217 0.01562
F13 -0.00030 0.00384 -0.00117
F14 0.00064 -0.00022 0.00169
F15 0.00282 0.02611 -0.11691
F16 0.00321 -0.00058 -0.00810
F17 0.00112 -0.00678 0.00162
F18 -0.00023 0.00146 -0.00155
F19 0.00733 -0.00032 0.00773
F20 -0.00611 0.00815 0.01005
F21 -0.00055 0.00011 -0.00135
F22 -0.00425 -0.00099 0.00761
F23 0.00008 0.00125 0.00150
F24 0.00044 0.00030 0.00163
F25 0.00156 -0.00586 0.00043
F26 -0.00028 0.01121 0.00168
F27 -0.00046 0.00054 0.00157
F28 -0.00030 -0.00065 0.00160
Mg1 -0.00035 -0.00610 0.00365
Mg2 -0.00068 -0.00673 0.03424
Mg3 0.00065 0.00226 -0.00195
Mg4 -0.00015 -0.00030 -0.00064
Mg5 -0.00044 -0.00514 -0.00030
Mg6 -0.00127 0.00454 -0.00295
Mg7 -0.00021 0.00029 -0.00247
Mg8 -0.00025 0.00059 -0.00279
Mg9 -0.01481 -0.02322 0.02821
Mg10 0.01402 0.00422 0.02503
Sn1 -0.00064 0.00196 0.00145
Sn2 0.00165 -0.00329 0.00634
Sn3 0.00051 -0.00025 -0.00524
Sn4 0.00027 -0.00096 -0.00579
Sn5 -0.00036 0.00339 -0.00602
Sn6 0.00085 -0.00301 -0.00704
Sn7 -0.00072 -0.00132 -0.00070
Sn8 0.00065 0.00145 -0.00051

F15 moved by -0.00132 -0.00015 -0.01494; energy -92550.428104
O1 0.00117 0.00222 -0.00585
O2 -0.00036 0.00048 0.00160
O3 0.00028 -0.00094 -0.00026
O4 0.00133 0.00073 -0.00622
F1 0.00068 0.00024 -0.00329
F2 0.00000 -0.00009 0.00007
F3 0.00020 0.00087 0.00011
F4 0.00036 -0.00094 -0.00144
F5 0.00005 0.00090 -0.00186
F6 -0.00345 -0.00850 0.00172
F7 0.01149 0.00945 0.00199
F8 -0.00011 0.00019 -0.00131
F9 -0.00005 0.00022 -0.00144
F10 -0.00001 -0.00092 -0.00230
F11 -0.00029 0.00045 -0.00223
F12 -0.00555 0.00318 -0.01569
F13 0.00048 -0.00281 0.00044
F14 -0.00121 0.00087 -0.00192
F15 -0.00374 -0.02699 0.12177
F16 -0.00335 0.00113 0.00807
F17 -0.00187 0.00754 -0.00039
F18 0.00042 -0.00180 0.00145
F19 -0.00715 0.00079 -0.00751
F20 0.00632 -0.00785 -0.01011
F21 0.00016 0.00048 0.00174
F22 0.00341 0.00107 -0.00724
F23 -0.00018 -0.00103 -0.00159
F24 -0.00082 -0.00061 -0.00175
F25 -0.00123 0.00447 -0.00043
F26 0.00027 -0.01173 -0.00252
F27 0.00003 0.00012 -0.00166
F28 0.00089 0.00092 -0.00217
Mg1 0.00041 0.00450 -0.00330
Mg2 0.00088 0.00755 -0.04027
Mg3 -0.00040 -0.00208 0.00177
Mg4 0.00001 0.00083 0.00094
Mg5 0.00018 0.00474 0.00087
Mg6 0.00128 -0.00438 0.00133
Mg7 -0.00021 -0.00003 0.00357
Mg8 -0.00032 -0.00045 0.00360
Mg9 0.01352 0.02082 -0.02743
Mg10 -0.01291 -0.00318 -0.02492
Sn1 0.00269 -0.00116 -0.00380
Sn2 -0.00138 0.00289 -0.00581
Sn3 -0.00055 0.00055 0.00596
Sn4 0.00029 -0.00040 0.00726
Sn5 -0.00019 -0.00458 0.00698
Sn6 -0.00152 0.00175 0.00893
Sn7 0.00000 0.00135 0.00247
Sn8 0.00009 -0.00071 0.00207

F16 moved by 0.01500 0.00000 0.00002; energy -92550.428101
O1 0.00061 0.00117 -0.00070
O2 -0.00026 0.00073 -0.00020
O3 0.00073 -0.00105 -0.00047
O4 0.00036 -0.00022 0.00093
F1 0.00000 0.00033 -0.00055
F2 0.00003 -0.00095 -0.00046
F3 0.00015 -0.00045 0.00044
F4 0.00026 0.00005 -0.00004
F5 -0.00005 -0.00002 -0.00001
F6 0.01854 -0.01707 -0.01426
F7 0.00025 -0.00738 0.00431
F8 -0.00014 0.00008 -0.00007
F9 -0.00001 -0.00034 -0.00005
F10 0.00001 -0.00037 -0.00071
F11 -0.00032 -0.00015 -0.00062
F12 0.00269 -0.00011 -0.00668
F13 -0.00137 0.00210 0.00026
F14 -0.00017 0.00029 -0.00002
F15 0.02841 0.00028 0.00105
F16 -0.12133 0.04543 -0.00693
F17 -0.00003 0.00033 0.00079
F18 -0.00050 0.00172 0.00106
F19 0.00016 0.00272 -0.00378
F20 0.00381 0.00170 0.00519
F21 -0.00027 -0.00034 0.00024
F22 0.00187 0.00202 0.00829
F23 -0.00064 -0.00005 -0.00147
F24 -0.00025 -0.00012 -0.00010
F25 0.00280 -0.00091 0.00050
F26 0.00098 -0.00138 -0.00078
F27 -0.00019 0.00036 -0.00005
F28 0.00020 0.00003 -0.00020
Mg1 0.01451 -0.00412 -0.00296
Mg2 -0.00520 0.00009 -0.00231
Mg3 -0.00029 0.00067 -0.00024
Mg4 0.00079 0.00073 0.00028
Mg5 -0.00394 -0.00069 0.00319
Mg6 0.00162 -0.00014 -0.00224
Mg7 -0.00020 0.00013 0.00059
Mg8 -0.00028 0.00017 0.00039
Mg9 0.04680 -0.01595 0.01607
Mg10 0.01097 -0.00469 -0.00150
Sn1 0.00045 -0.00112 -0.00065
Sn2 -0.00037 0.00032 0.00030
Sn3 -0.00003 0.00005 0.00051
Sn4 0.00030 -0.00068 0.00021
Sn5 0.00091 -0.00170 0.00165
Sn6 -0.00245 -0.00211 0.00013
Sn7 -0.00034 0.00015 0.00094
Sn8 0.00039 0.00058 0.00075

F16 moved by -0.01500 0.00000 -0.00002; energy -92550.428126
O1 -0.00020 0.00101 -0.00053
O2 -0.00035 0.00071 0.00018
O3 0.00048 -0.00045 -0.00073
O4 0.00007 -0.00002 -0.00119
F1 0.00035 -0.00001 -0.00091
F2 -0.00002 0.00074 0.00055
F3 0.00023 0.00033 -0.00006
F4 0.00006 -0.00023 -0.00012
F5 0.00001 -0.00007 -0.00006
F6 -0.01829 0.01685 0.01287
F7 -0.00016 0.00726 -0.00370
F8 -0.00001 0.00023 0.00004
F9 -0.00011 -0.00017 -0.00002
F10 0.00009 -0.00028 -0.00069
F11 -0.00038 -0.00003 -0.00066
F12 -0.00205 0.00118 0.00634
F13 0.00153 -0.00110 -0.00098
F14 -0.00040 0.00036 -0.00020
F15 -0.02822 0.00080 -0.00053
F16 0.11665 -0.04389 0.00432
F17 -0.00072 0.00037 0.00043
F18 0.00072 -0.00203 -0.00117
F19 0.00015 -0.00228 0.00418
F20 -0.00376 -0.00122 -0.00511
F21 -0.00011 0.00093 0.00015
F22 -0.00266 -0.00187 -0.00794
F23 0.00052 0.00029 0.00136
F24 -0.00013 -0.00018 -0.00002
F25 -0.00244 -0.00058 -0.00042
F26 -0.00103 0.00077 -0.00004
F27 -0.00024 0.00030 -0.00003
F28 0.00038 0.00023 -0.00036
Mg1 -0.01454 0.00252 0.00364
Mg2 0.00484 -0.00109 0.00105
Mg3 0.00054 -0.00047 0.00007
Mg4 -0.00092 -0.00021 0.00005
Mg5 0.00364 0.00029 -0.00253
Mg6 -0.00164 0.00035 0.00067
Mg7 -0.00022 0.00013 0.00052
Mg8 -0.00030 -0.00002 0.00041
Mg9 -0.04258 0.01261 -0.01301
Mg10 -0.01148 0.00588 0.00159
Sn1 0.00153 0.00200 -0.00172
Sn2 0.00066 -0.00076 0.00022
Sn3 0.00000 0.00024 0.00020
Sn4 0.00026 -0.00067 0.00123
Sn5 -0.00146 0.00046 -0.00068
Sn6 0.00177 0.00086 0.00176
Sn7 -0.00038 -0.00011 0.00083
Sn8 0.00035 0.00018 0.00079

F16 moved by 0.00006 0.01500 0.00000; energy -92550.428339
O1 0.00058 -0.00006 0.00018
O2 -0.00079 0.00323 0.00020
O3 0.00366 0.00229 -0.00544
O4 -0.00012 -0.00035 -0.00308
F1 -0.00028 -0.00062 -0.00073
F2 0.00004 0.00163 0.00076
F3 0.00024 0.00221 -0.00023
F4 0.00026 0.00014 0.00133
F5 0.00010 0.00065 -0.00064
F6 -0.01814 0.00873 0.01031
F7 -0.00664 0.01588 -0.01080
F8 -0.00013 0.00063 0.00025
F9 0.00000 0.00028 -0.00007
F10 0.00026 0.00025 -0.00071
F11 -0.00042 0.00064 -0.00124
F12 -0.00156 -0.00136 0.00518
F13 0.00511 0.01386 0.00499
F14 -0.00033 0.00039 -0.00023
F15 -0.00219 -0.00250 -0.00032
F16 0.04472 -0.08972 -0.02308
F17 -0.00074 0.00234 0.00058
F18 0.00126 0.00422 0.00412
F19 0.00202 -0.00147 -0.00418
F20 0.00039 -0.00393 0.00069
F21 0.00283 0.00300 0.00084
F22 0.00001 -0.00247 0.00146
F23 -0.00026 -0.00021 0.00224
F24 -0.00039 -0.00057 -0.00016
F25 -0.00082 -0.00076 -0.00150
F26 -0.00302 0.00348 0.00013
F27 -0.00003 -0.00013 -0.00003
F28 0.00034 0.00033 -0.00042
Mg1 -0.00264 0.01804 0.00971
Mg2 0.00172 0.00187 0.00465
Mg3 0.00032 -0.00232 0.00067
Mg4 0.00025 -0.00226 -0.00216
Mg5 0.00012 -0.00062 -0.00439
Mg6 -0.00160 -0.00303 0.00415
Mg7 -0.00027 -0.00010 0.00001
Mg8 -0.00032 -0.00076 0.00078
Mg9 -0.01405 0.01856 -0.00170
Mg10 -0.00547 0.02026 0.00230
Sn1 -0.00149 -0.00117 0.00141
Sn2 -0.00188 -0.00900 0.00130
Sn3 0.00017 0.00114 -0.00028
Sn4 0.00023 -0.00006 0.00194
Sn5 -0.00079 0.00263 -0.00043
Sn6 -0.00010 -0.00035 -0.00175
Sn7 0.00046 -0.00300 0.00107
Sn8 -0.00060 0.00029 0.00235

F16 moved by -0.00006 -0.01500 0.00000; energy -92550.428345
O1 -0.00018 0.00224 -0.00141
O2 0.00019 -0.00179 -0.00019
O3 -0.00251 -0.00382 0.00432
O4 0.00054 0.00009 0.00280
F1 0.00063 0.00094 -0.00073
F2 -0.00003 -0.00182 -0.00066
F3 0.00014 -0.00232 0.00059
F4 0.00006 -0.00031 -0.00149
F5 -0.00014 -0.00075 0.00056
F6 0.01842 -0.00850 -0.01157
F7 0.00639 -0.01559 0.01110
F8 -0.00001 -0.00031 -0.00027
F9 -0.00012 -0.00079 0.00000
F10 -0.00016 -0.00089 -0.00068
F11 -0.00029 -0.00082 -0.00002
F12 0.00221 0.00238 -0.00564
F13 -0.00486 -0.01263 -0.00554
F14 -0.00024 0.00025 0.00002
F15 0.00255 0.00316 0.00089
F16 -0.04373 0.08762 0.02269
F17 -0.00001 -0.00167 0.00063
F18 -0.00110 -0.00462 -0.00434
F19 -0.00166 0.00185 0.00462
F20 -0.00030 0.00444 -0.00046
F21 -0.00324 -0.00240 -0.00046
F22 -0.00080 0.00257 -0.00127
F23 0.00016 0.00047 -0.00234
F24 0.00001 0.00027 0.00005
F25 0.00114 -0.00060 0.00152
F26 0.00297 -0.00412 -0.00093
F27 -0.00041 0.00080 -0.00005
F28 0.00024 -0.00007 -0.00013
Mg1 0.00272 -0.01972 -0.00976
Mg2 -0.00203 -0.00273 -0.00602
Mg3 -0.00006 0.00253 -0.00083
Mg4 -0.00040 0.00277 0.00250
Mg5 -0.00038 0.00016 0.00501
Mg6 0.00156 0.00326 -0.00567
Mg7 -0.00015 0.00035 0.00108
Mg8 -0.00026 0.00091 0.00001
Mg9 0.01358 -0.02009 0.00268
Mg10 0.00392 -0.01767 -0.00143
Sn1 0.00359 0.00191 -0.00380
Sn2 0.00212 0.00855 -0.00078
Sn3 -0.00020 -0.00087 0.00098
Sn4 0.00033 -0.00127 -0.00051
Sn5 0.00024 -0.00390 0.00144
Sn6 -0.00059 -0.00083 0.00368
Sn7 -0.00117 0.00305 0.00066
Sn8 0.00135 0.00042 -0.00083

F16 moved by 0.00132 0.00015 0.01494; energy -92550.428193
O1 -0.00068 0.00017 0.00488
O2 -0.00003 0.00079 -0.00075
O3 0.00007 -0.00105 -0.00014
O4 0.00030 -0.00075 0.00330
F1 -0.00039 0.00022 0.00151
F2 -0.00004 0.00127 0.00017
F3 0.00020 0.00024 0.00022
F4 0.00010 0.00089 0.00217
F5 -0.00022 -0.00074 0.00102
F6 -0.01149 0.00959 -0.00137
F7 0.00295 -0.00934 -0.00059
F8 -0.00011 0.00050 0.00149
F9 -0.00001 -0.00034 0.00128
F10 0.00007 0.00026 0.00093
F11 -0.00042 -0.00057 0.00098
F12 -0.00479 0.00193 0.00874
F13 0.00215 0.00839 0.00035
F14 0.00057 -0.00026 0.00150
F15 0.00276 0.00001 -0.00772
F16 -0.01629 -0.01863 -0.10654
F17 -0.00044 -0.00172 -0.00126
F18 0.00110 0.00615 0.00115
F19 -0.00514 -0.00660 0.00880
F20 0.00637 0.00071 0.00733
F21 -0.00133 -0.00020 -0.00198
F22 0.00735 0.00313 0.01479
F23 -0.00086 0.00188 0.00330
F24 0.00033 0.00018 0.00163
F25 0.00088 -0.00226 -0.00123
F26 -0.00018 0.00028 -0.00130
F27 -0.00035 0.00043 0.00161
F28 -0.00025 -0.00061 0.00134
Mg1 -0.00174 0.00709 0.03715
Mg2 -0.00067 0.00546 0.00095
Mg3 0.00005 0.00031 -0.00072
Mg4 0.00029 -0.00245 -0.00208
Mg5 -0.00101 -0.00502 -0.00217
Mg6 -0.00027 0.00488 -0.00183
Mg7 -0.00025 -0.00003 -0.00287
Mg8 -0.00024 0.00021 -0.00251
Mg9 0.02016 -0.00354 0.02710
Mg10 0.00024 0.00370 0.01784
Sn1 0.00187 -0.00012 0.00240
Sn2 -0.00157 -0.00229 0.00396
Sn3 0.00060 0.00017 -0.00564
Sn4 0.00024 -0.00025 -0.00449
Sn5 0.00095 0.00215 -0.00606
Sn6 -0.00095 -0.00419 -0.00545
Sn7 -0.00033 -0.00090 -0.00062
Sn8 0.00050 0.00099 -0.00054

F16 moved by -0.00132 -0.00015 -0.01494; energy -92550.428172
O1 0.00109 0.00200 -0.00612
O2 -0.00057 0.00065 0.00071
O3 0.00114 -0.00044 -0.00107
O4 0.00013 0.00052 -0.00354
F1 0.00074 0.00010 -0.00297
F2 0.00005 -0.00147 -0.00006
F3 0.00018 -0.00037 0.00016
F4 0.00022 -0.00108 -0.00233
F5 0.00017 0.00065 -0.00110
F6 0.01142 -0.00932 0.00048
F7 -0.00296 0.00925 0.00132
F8 -0.00004 -0.00019 -0.00152
F9 -0.00012 -0.00017 -0.00135
F10 0.00003 -0.00091 -0.00233
F11 -0.00028 0.00040 -0.00227
F12 0.00530 -0.00081 -0.00903
F13 -0.00196 -0.00732 -0.00109
F14 -0.00115 0.00091 -0.00173
F15 -0.00236 0.00069 0.00833
F16 0.01458 0.02086 0.11087
F17 -0.00030 0.00241 0.00251
F18 -0.00092 -0.00655 -0.00127
F19 0.00566 0.00718 -0.00857
F20 -0.00650 -0.00025 -0.00732
F21 0.00094 0.00079 0.00237
F22 -0.00785 -0.00293 -0.01414
F23 0.00078 -0.00167 -0.00341
F24 -0.00071 -0.00049 -0.00176
F25 -0.00054 0.00087 0.00124
F26 0.00015 -0.00092 0.00047
F27 -0.00008 0.00023 -0.00170
F28 0.00084 0.00088 -0.00191
Mg1 0.00239 -0.01061 -0.04148
Mg2 0.00032 -0.00646 -0.00243
Mg3 0.00020 -0.00011 0.00053
Mg4 -0.00043 0.00300 0.00241
Mg5 0.00076 0.00464 0.00275
Mg6 0.00027 -0.00471 0.00022
Mg7 -0.00017 0.00030 0.00398
Mg8 -0.00034 -0.00007 0.00331
Mg9 -0.01979 0.00150 -0.02613
Mg10 -0.00058 -0.00289 -0.01801
Sn1 0.00016 0.00093 -0.00478
Sn2 0.00184 0.00188 -0.00344
Sn3 -0.00064 0.00012 0.00637
Sn4 0.00033 -0.00111 0.00595
Sn5 -0.00149 -0.00336 0.00703
Sn6 0.00026 0.00289 0.00734
Sn7 -0.00038 0.00093 0.00241
Sn8 0.00024 -0.00025 0.00211

F17 moved by 0.01500 0.00000 0.00002; energy -92550.428302
O1 0.00033 0.00098 -0.00135
O2 0.00074 0.00040 -0.00411
O3 0.00061 -0.00059 -0.00083
O4 0.01526 -0.00894 -0.01948
F1 0.00025 -0.00011 -0.00164
F2 -0.00234 0.00051 -0.00020
F3 0.00840 -0.00058 0.00083
F4 0.00027 -0.00025 0.00002
F5 -0.00089 -0.00219 0.01731
F6 -0.00030 0.00017 -0.00058
F7 0.02083 -0.00214 0.00185
F8 0.00018 -0.00027 0.00011
F9 -0.00069 -0.00003 -0.00068
F10 0.00020 -0.00047 -0.00116
F11 -0.00043 0.00006 -0.00103
F12 0.00041 0.00044 -0.00008
F13 0.00035 0.00058 0.00006
F14 -0.00140 0.00129 -0.00030
F15 -0.00034 -0.00162 0.00184
F16 0.00029 -0.00014 -0.00011
F17 -0.09308 0.01470 -0.00429
F18 0.00030 -0.00025 0.00019
F19 0.00163 0.01487 0.00418
F20 0.00047 -0.00108 0.00010
F21 -0.00144 0.00057 0.00182
F22 -0.00044 -0.00008 0.00009
F23 -0.00016 0.00070 0.00035
F24 -0.00039 -0.00074 -0.00046
F25 0.00073 -0.00113 0.00002
F26 -0.00120 0.00115 0.00057
F27 -0.00008 -0.00010 -0.00038
F28 0.00134 0.00110 -0.00085
Mg1 -0.00145 -0.00216 0.00067
Mg2 0.02037 -0.01702 -0.00472
Mg3 0.01346 0.00010 -0.00225
Mg4 -0.00031 0.00121 -0.00021
Mg5 0.00012 -0.00030 0.00007
Mg6 0.01701 0.00273 0.00727
Mg7 -0.00043 0.00036 0.00078
Mg8 -0.00005 0.00025 -0.00123
Mg9 0.00022 -0.00003 0.00020
Mg10 -0.00167 0.00087 -0.00170
Sn1 -0.00054 0.00060 -0.00129
Sn2 0.00401 -0.00354 -0.00152
Sn3 -0.00002 0.00112 0.00105
Sn4 0.00089 -0.00045 0.00550
Sn5 -0.00030 0.00017 0.00107
Sn6 -0.00037 -0.00098 0.00137
Sn7 -0.00113 -0.00067 0.00163
Sn8 0.00081 0.00106 0.00154

F17 moved by -0.01500 0.00000 -0.00002; energy -92550.428302
O1 0.00008 0.00119 0.00011
O2 -0.00135 0.00103 0.00402
O3 0.00058 -0.00091 -0.00034
O4 -0.01478 0.00852 0.01886
F1 0.00010 0.00043 0.00017
F2 0.00235 -0.00080 0.00032
F3 -0.00805 0.00059 -0.00055
F4 0.00005 0.00008 -0.00018
F5 0.00104 0.00207 -0.01727
F6 0.00025 0.00007 -0.00049
F7 -0.02067 0.00172 -0.00106
F8 -0.00032 0.00058 -0.00015
F9 0.00055 -0.00048 0.00061
F10 -0.00010 -0.00018 -0.00024
F11 -0.00028 -0.00024 -0.00025
F12 0.00023 0.00061 -0.00033
F13 -0.00015 0.00049 -0.00074
F14 0.00081 -0.00063 0.00008
F15 0.00069 0.00240 -0.00129
F16 -0.00040 0.00059 0.00009
F17 0.09459 -0.01199 0.00827
F18 -0.00011 -0.00007 -0.00030
F19 -0.00108 -0.01442 -0.00381
F20 -0.00044 0.00156 0.00007
F21 0.00107 0.00006 -0.00141
F22 -0.00031 0.00022 0.00021
F23 0.00007 -0.00047 -0.00045
F24 0.00001 0.00044 0.00033
F25 -0.00038 -0.00027 0.00000
F26 0.00116 -0.00179 -0.00136
F27 -0.00035 0.00076 0.00028
F28 -0.00074 -0.00082 0.00029
Mg1 0.00149 0.00052 -0.00017
Mg2 -0.02029 0.01478 0.00319
Mg3 -0.01288 0.00053 0.00146
Mg4 0.00014 -0.00073 0.00056
Mg5 -0.00038 -0.00011 0.00056
Mg6 -0.02058 -0.00323 -0.01053
Mg7 0.00001 -0.00010 0.00034
Mg8 -0.00053 -0.00010 0.00200
Mg9 -0.00095 -0.00160 0.00061
Mg10 0.00159 -0.00040 0.00134
Sn1 0.00255 0.00021 -0.00110
Sn2 -0.00370 0.00304 0.00202
Sn3 -0.00002 -0.00083 -0.00033
Sn4 -0.00033 -0.00090 -0.00402
Sn5 -0.00025 -0.00140 -0.00008
Sn6 -0.00032 -0.00025 0.00054
Sn7 0.00041 0.00070 0.00014
Sn8 -0.00006 -0.00031 0.00001

F17 moved by 0.00006 0.01500 0.00000; energy -92550.428168
O1 -0.00030 0.00138 0.00069
O2 -0.00110 0.00204 0.00757
O3 0.00070 -0.00091 0.00005
O4 -0.00642 -0.00354 0.01000
F1 0.00025 0.00057 0.00005
F2 -0.00047 0.01543 -0.00500
F3 0.00012 -0.00062 -0.00184
F4 0.00051 0.00155 -0.00051
F5 -0.00276 -0.00826 -0.00669
F6 -0.00029 0.00330 -0.00069
F7 -0.00260 -0.00230 -0.00159
F8 -0.00032 0.00030 -0.00096
F9 0.00012 -0.00062 -0.00160
F10 -0.00016 -0.00021 -0.00034
F11 -0.00026 -0.00035 -0.00020
F12 0.00016 0.00086 -0.00168
F13 -0.00089 -0.00355 -0.00134
F14 0.00067 -0.00089 0.00046
F15 -0.00203 0.00656 -0.00670
F16 -0.00008 0.00225 -0.00210
F17 0.01128 -0.11141 -0.00591
F18 0.00015 0.00255 0.00000
F19 0.01441 0.02910 0.01035
F20 -0.00062 0.00421 0.00101
F21 0.00003 0.00086 0.00115
F22 -0.00021 0.00021 -0.00092
F23 -0.00066 0.00440 0.00040
F24 0.00043 0.00094 0.00041
F25 -0.00139 0.00116 -0.00043
F26 0.00136 -0.00308 -0.00165
F27 -0.00071 0.00153 0.00031
F28 -0.00061 -0.00125 0.00044
Mg1 -0.00170 -0.00960 0.00192
Mg2 -0.01461 0.04204 0.00375
Mg3 0.00190 0.01748 -0.00302
Mg4 0.00236 -0.00458 0.00241
Mg5 -0.00123 -0.00810 -0.00029
Mg6 0.00390 0.02045 -0.00122
Mg7 -0.00023 -0.00108 0.00123
Mg8 0.00006 0.00160 0.00140
Mg9 -0.00138 -0.00550 0.00398
Mg10 0.00158 0.00183 0.00561
Sn1 0.00277 -0.00228 -0.00236
Sn2 -0.00174 0.00913 -0.00164
Sn3 0.00012 -0.00167 -0.00151
Sn4 -0.00001 -0.00024 -0.00445
Sn5 -0.00007 -0.00246 0.00052
Sn6 -0.00040 0.00038 0.00139
Sn7 0.00080 0.00161 -0.00013
Sn8 -0.00037 -0.00111 -0.00030

F17 moved by -0.00006 -0.01500 0.00000; energy -92550.428136
O1 0.00071 0.00079 -0.00193
O2 0.00050 -0.00059 -0.00760
O3 0.00049 -0.00060 -0.00121
O4 0.00678 0.00343 -0.01015
F1 0.00010 -0.00025 -0.00150
F2 0.00048 -0.01518 0.00490
F3 0.00026 0.00046 0.00220
F4 -0.00018 -0.00173 0.00033
F5 0.00281 0.00806 0.00695
F6 0.00024 -0.00307 -0.00036
F7 0.00259 0.00225 0.00217
F8 0.00017 -0.00001 0.00092
F9 -0.00025 0.00009 0.00152
F10 0.00026 -0.00044 -0.00105
F11 -0.00045 0.00017 -0.00107
F12 0.00047 0.00019 0.00128
F13 0.00106 0.00458 0.00066
F14 -0.00124 0.00155 -0.00066
F15 0.00248 -0.00590 0.00739
F16 -0.00004 -0.00177 0.00209
F17 -0.01478 0.11641 0.00860
F18 0.00004 -0.00289 -0.00011
F19 -0.01453 -0.02950 -0.01034
F20 0.00067 -0.00374 -0.00086
F21 -0.00044 -0.00026 -0.00073
F22 -0.00055 -0.00007 0.00123
F23 0.00056 -0.00416 -0.00053
F24 -0.00080 -0.00124 -0.00054
F25 0.00174 -0.00256 0.00046
F26 -0.00139 0.00245 0.00083
F27 0.00028 -0.00086 -0.00040
F28 0.00121 0.00152 -0.00098
Mg1 0.00178 0.00799 -0.00146
Mg2 0.01694 -0.04729 -0.00580
Mg3 -0.00118 -0.01686 0.00214
Mg4 -0.00245 0.00513 -0.00205
Mg5 0.00093 0.00767 0.00092
Mg6 -0.00394 -0.02018 -0.00031
Mg7 -0.00018 0.00135 -0.00011
Mg8 -0.00063 -0.00142 -0.00065
Mg9 0.00067 0.00388 -0.00321
Mg10 -0.00170 -0.00145 -0.00588
Sn1 -0.00075 0.00310 -0.00004
Sn2 0.00204 -0.00958 0.00218
Sn3 -0.00015 0.00194 0.00224
Sn4 0.00057 -0.00114 0.00586
Sn5 -0.00047 0.00122 0.00045
Sn6 -0.00029 -0.00162 0.00050
Sn7 -0.00152 -0.00158 0.00188
Sn8 0.00112 0.00186 0.00184

F17 moved by 0.00132 0.00015 0.01494; energy -92550.428223
O1 -0.00101 0.00097 0.00407
O2 -0.00230 0.00271 0.01548
O3 0.00028 -0.00154 0.00163
O4 -0.01367 0.01009 0.01238
F1 0.00002 0.00101 0.00188
F2 -0.00027 -0.00700 -0.00162
F3 0.00113 -0.00241 -0.00214
F4 0.00006 -0.00097 -0.00029
F5 0.01363 -0.00635 0.04379
F6 -0.00001 -0.00003 -0.00331
F7 0.00447 -0.00198 -0.00463
F8 0.00082 -0.00204 0.00186
F9 -0.00139 -0.00283 0.00329
F10 -0.00041 0.00079 0.00295
F11 -0.00023 -0.00150 0.00345
F12 0.00015 0.00006 0.00111
F13 0.00051 -0.00057 -0.00033
F14 -0.00031 0.00059 0.00321
F15 0.00149 -0.00456 0.00127
F16 0.00015 0.00022 -0.00197
F17 -0.01430 -0.00749 -0.10356
F18 0.00010 -0.00047 -0.00258
F19 0.00436 0.01329 -0.00396
F20 0.00005 0.00119 -0.00179
F21 0.00094 0.00083 -0.00152
F22 -0.00032 0.00070 0.00138
F23 0.00015 -0.00029 -0.00058
F24 0.00067 0.00079 0.00218
F25 -0.00229 0.00056 0.00040
F26 -0.00059 -0.00048 0.00012
F27 -0.00058 0.00087 0.00208
F28 0.00094 0.00015 0.00349
Mg1 -0.00066 -0.00258 0.00506
Mg2 -0.00059 0.00175 0.01680
Mg3 -0.00032 -0.00056 0.01950
Mg4 -0.00138 0.00434 0.00194
Mg5 0.00052 0.00124 0.00359
Mg6 0.00829 0.00030 0.02368
Mg7 -0.00014 0.00166 -0.00349
Mg8 0.00012 0.00355 -0.01022
Mg9 0.00010 -0.00075 0.00165
Mg10 -0.00115 0.00214 -0.00060
Sn1 0.00532 -0.00186 -0.00219
Sn2 -0.00333 0.00450 -0.00620
Sn3 0.00032 -0.00153 -0.00473
Sn4 -0.00023 -0.00462 -0.00819
Sn5 0.00019 -0.00259 -0.00278
Sn6 -0.00042 0.00074 -0.00292
Sn7 0.00202 0.00172 -0.00449
Sn8 -0.00088 -0.00170 -0.00411

F17 moved by -0.00132 -0.00015 -0.01494; energy -92550.428190
O1 0.00140 0.00121 -0.00526
O2 0.00167 -0.00126 -0.01528
O3 0.00091 0.00003 -0.00279
O4 0.01425 -0.01037 -0.01256
F1 0.00034 -0.00068 -0.00331
F2 0.00029 0.00673 0.00176
F3 -0.00076 0.00225 0.00256
F4 0.00025 0.00079 0.00015
F5 -0.01432 0.00649 -0.04549
F6 -0.00004 0.00028 0.00221
F7 -0.00445 0.00186 0.00513
F8 -0.00098 0.00237 -0.00186
F9 0.00127 0.00233 -0.00333
F10 0.00050 -0.00143 -0.00432
F11 -0.00047 0.00131 -0.00470
F12 0.00048 0.00100 -0.00154
F13 -0.00031 0.00162 -0.00040
F14 -0.00023 0.00003 -0.00341
F15 -0.00107 0.00527 -0.00073
F16 -0.00027 0.00029 0.00189
F17 0.01412 0.00677 0.10791
F18 0.00009 0.00014 0.00243
F19 -0.00392 -0.01269 0.00449
F20 -0.00002 -0.00066 0.00196
F21 -0.00136 -0.00026 0.00187
F22 -0.00043 -0.00056 -0.00108
F23 -0.00024 0.00053 0.00049
F24 -0.00104 -0.00109 -0.00229
F25 0.00258 -0.00193 -0.00038
F26 0.00054 -0.00014 -0.00092
F27 0.00014 -0.00020 -0.00215
F28 -0.00039 0.00009 -0.00405
Mg1 0.00070 0.00086 -0.00453
Mg2 0.00020 -0.00260 -0.01798
Mg3 0.00167 0.00195 -0.02133
Mg4 0.00124 -0.00378 -0.00164
Mg5 -0.00079 -0.00166 -0.00295
Mg6 -0.00949 -0.00030 -0.02560
Mg7 -0.00027 -0.00141 0.00455
Mg8 -0.00071 -0.00341 0.01102
Mg9 -0.00082 -0.00093 -0.00078
Mg10 0.00103 -0.00171 0.00041
Sn1 -0.00318 0.00265 -0.00017
Sn2 0.00355 -0.00482 0.00667
Sn3 -0.00035 0.00180 0.00539
Sn4 0.00080 0.00328 0.00952
Sn5 -0.00073 0.00131 0.00374
Sn6 -0.00027 -0.00195 0.00482
Sn7 -0.00271 -0.00166 0.00621
Sn8 0.00161 0.00240 0.00562

F18 moved by 0.01500 0.00000 0.00002; energy -92550.428190
O1 0.00042 0.00115 -0.00132
O2 -0.00025 0.00062 0.00004
O3 0.00006 -0.00130 -0.00039
O4 0.00012 -0.00072 0.00047
F1 0.00018 0.00024 -0.00066
F2 0.00917 0.00003 0.00070
F3 -0.00262 -0.00023 -0.00001
F4 -0.00142 0.00117 0.01540
F5 0.00003 0.00003 0.00001
F6 0.02042 0.00255 0.00214
F7 -0.00024 -0.00018 0.00012
F8 -0.00074 0.00001 -0.00068
F9 0.00021 0.00013 0.00016
F10 0.00001 -0.00027 -0.00058
F11 -0.00035 -0.00010 -0.00056
F12 0.00028 0.00058 -0.00031
F13 0.00010 0.00073 -0.00045
F14 -0.00017 0.00045 -0.00005
F15 0.00059 0.00053 -0.00007
F16 -0.00069 0.00142 0.00103
F17 -0.00017 0.00039 0.00060
F18 -0.10831 -0.00746 -0.01043
F19 0.00072 0.00160 0.00005
F20 0.00164 -0.01650 0.00499
F21 0.00083 0.00381 -0.00480
F22 -0.00030 0.00009 0.00017
F23 0.01851 0.00804 -0.01722
F24 -0.00058 -0.00048 0.00028
F25 -0.00017 -0.00066 -0.00047
F26 0.00018 -0.00017 -0.00054
F27 0.00021 0.00009 0.00025
F28 0.00020 0.00007 -0.00020
Mg1 0.01945 0.01286 -0.00296
Mg2 -0.00172 0.00135 -0.00005
Mg3 -0.00023 -0.00077 -0.00042
Mg4 0.01476 -0.00052 -0.00359
Mg5 0.02820 -0.00532 0.01304
Mg6 0.00033 0.00011 -0.00079
Mg7 0.00015 -0.00068 -0.00130
Mg8 -0.00048 0.00010 0.00030
Mg9 -0.00173 -0.00111 -0.00049
Mg10 0.00034 -0.00015 0.00007
Sn1 0.00500 0.00116 0.00222
Sn2 -0.00132 -0.00092 0.00088
Sn3 -0.00021 0.00027 0.00207
Sn4 0.00027 -0.00080 0.00000
Sn5 -0.00034 -0.00059 0.00054
Sn6 -0.00029 -0.00083 0.00111
Sn7 -0.00041 -0.00002 0.00089
Sn8 0.00038 0.00031 0.00081

F18 moved by -0.01500 0.00000 -0.00002; energy -92550.428171
O1 -0.00001 0.00103 0.00008
O2 -0.00036 0.00083 -0.00005
O3 0.00115 -0.00019 -0.00080
O4 0.00031 0.00047 -0.00073
F1 0.00017 0.00008 -0.00080
F2 -0.00917 -0.00035 -0.00071
F3 0.00301 0.00022 0.00041
F4 0.00192 -0.00133 -0.01544
F5 -0.00009 -0.00013 -0.00009
F6 -0.02025 -0.00202 -0.00304
F7 0.00024 0.00004 0.00049
F8 0.00057 0.00030 0.00065
F9 -0.00033 -0.00064 -0.00024
F10 0.00009 -0.00038 -0.00082
F11 -0.00036 -0.00008 -0.00072
F12 0.00035 0.00047 -0.00011
F13 0.00008 0.00030 -0.00025
F14 -0.00040 0.00020 -0.00017
F15 -0.00019 0.00026 0.00065
F16 0.00053 -0.00096 -0.00108
F17 -0.00057 0.00029 0.00063
F18 0.11181 0.00506 0.01347
F19 -0.00035 -0.00115 0.00034
F20 -0.00141 0.01700 -0.00485
F21 -0.00120 -0.00327 0.00524
F22 -0.00045 0.00005 0.00013
F23 -0.01843 -0.00758 0.01665
F24 0.00020 0.00017 -0.00040
F25 0.00052 -0.00074 0.00053
F26 -0.00021 -0.00047 -0.00028
F27 -0.00063 0.00057 -0.00033
F28 0.00038 0.00019 -0.00036
Mg1 -0.01906 -0.01342 0.00338
Mg2 0.00135 -0.00230 -0.00130
Mg3 0.00044 0.00102 0.00027
Mg4 -0.01461 0.00063 0.00331
Mg5 -0.03309 0.00583 -0.01463
Mg6 -0.00033 0.00007 -0.00077
Mg7 -0.00056 0.00092 0.00237
Mg8 -0.00010 0.00005 0.00050
Mg9 0.00104 -0.00058 0.00122
Mg10 -0.00045 0.00058 -0.00034
Sn1 -0.00304 -0.00036 -0.00460
Sn2 0.00161 0.00049 -0.00039
Sn3 0.00017 0.00002 -0.00133
Sn4 0.00029 -0.00055 0.00144
Sn5 -0.00021 -0.00065 0.00044
Sn6 -0.00040 -0.00041 0.00079
Sn7 -0.00030 0.00005 0.00087
Sn8 0.00036 0.00043 0.00073

F18 moved by 0.00006 0.01500 0.00000; energy -92550.428104
O1 0.00057 0.00092 -0.00140
O2 -0.00014 0.00056 -0.00119
O3 0.00060 -0.00059 -0.00128
O4 0.00089 0.00507 -0.00058
F1 0.00011 -0.00001 -0.00098
F2 -0.00008 -0.00049 0.00218
F3 0.00094 0.01782 0.00637
F4 0.00221 -0.00806 0.00543
F5 -0.00046 0.00175 0.00060
F6 0.00351 -0.00207 0.00143
F7 0.00038 0.00301 0.00005
F8 -0.00022 0.00011 0.00212
F9 0.00018 0.00012 0.00122
F10 0.00007 -0.00025 -0.00034
F11 -0.00036 -0.00007 -0.00032
F12 0.00022 0.00051 0.00091
F13 0.00075 0.00264 -0.00031
F14 -0.00083 0.00124 -0.00019
F15 0.00013 0.00201 0.00192
F16 0.00183 0.00469 0.00620
F17 -0.00046 0.00307 0.00029
F18 -0.00789 -0.12079 0.00770
F19 0.00089 0.00434 -0.00094
F20 -0.01622 0.03190 -0.01219
F21 0.00202 0.00267 -0.00676
F22 -0.00030 0.00029 0.00138
F23 0.00726 -0.00487 -0.00763
F24 -0.00069 -0.00101 0.00000
F25 0.00145 -0.00246 0.00112
F26 -0.00060 0.00112 -0.00051
F27 0.00026 -0.00054 0.00007
F28 0.00080 0.00126 -0.00036
Mg1 0.01407 0.04478 -0.00301
Mg2 0.00134 -0.00934 -0.00160
Mg3 -0.00257 -0.00550 -0.00271
Mg4 -0.00041 0.01767 0.00184
Mg5 -0.00844 0.02179 -0.00074
Mg6 0.00122 -0.00818 -0.00013
Mg7 -0.00053 0.00108 -0.00133
Mg8 -0.00026 -0.00137 -0.00096
Mg9 -0.00126 0.00035 -0.00464
Mg10 0.00042 -0.00371 -0.00253
Sn1 0.00119 0.00431 0.00277
Sn2 -0.00096 -0.00342 0.00249
Sn3 -0.00012 0.00127 0.00215
Sn4 0.00033 -0.00280 0.00222
Sn5 -0.00046 0.00049 -0.00009
Sn6 -0.00031 -0.00155 0.00047
Sn7 -0.00043 -0.00069 0.00103
Sn8 0.00039 0.00101 0.00080

F18 moved by -0.00006 -0.01500 0.00000; energy -92550.428130
O1 -0.00017 0.00125 0.00017
O2 -0.00047 0.00090 0.00119
O3 0.00060 -0.00089 0.00009
O4 -0.00047 -0.00533 0.00027
F1 0.00024 0.00032 -0.00049
F2 0.00010 0.00033 -0.00210
F3 -0.00057 -0.01844 -0.00622
F4 -0.00180 0.00796 -0.00525
F5 0.00043 -0.00184 -0.00069
F6 -0.00353 0.00222 -0.00252
F7 -0.00040 -0.00314 0.00057
F8 0.00006 0.00023 -0.00215
F9 -0.00030 -0.00060 -0.00130
F10 0.00003 -0.00039 -0.00105
F11 -0.00035 -0.00010 -0.00096
F12 0.00042 0.00053 -0.00131
F13 -0.00055 -0.00160 -0.00038
F14 0.00026 -0.00059 -0.00003
F15 0.00026 -0.00125 -0.00133
F16 -0.00190 -0.00414 -0.00614
F17 -0.00028 -0.00237 0.00094
F18 0.00557 0.11628 -0.00647
F19 -0.00050 -0.00387 0.00132
F20 0.01572 -0.03051 0.01192
F21 -0.00249 -0.00211 0.00726
F22 -0.00045 -0.00015 -0.00107
F23 -0.00743 0.00497 0.00759
F24 0.00030 0.00069 -0.00011
F25 -0.00112 0.00107 -0.00109
F26 0.00055 -0.00175 -0.00030
F27 -0.00068 0.00120 -0.00015
F28 -0.00022 -0.00099 -0.00021
Mg1 -0.01155 -0.04204 0.00307
Mg2 -0.00167 0.00835 0.00022
Mg3 0.00287 0.00569 0.00257
Mg4 0.00075 -0.01759 -0.00229
Mg5 0.00823 -0.02235 0.00144
Mg6 -0.00125 0.00840 -0.00143
Mg7 0.00011 -0.00086 0.00238
Mg8 -0.00032 0.00150 0.00177
Mg9 0.00052 -0.00195 0.00545
Mg10 -0.00051 0.00411 0.00223
Sn1 0.00083 -0.00353 -0.00515
Sn2 0.00124 0.00297 -0.00201
Sn3 0.00009 -0.00095 -0.00145
Sn4 0.00023 0.00146 -0.00073
Sn5 -0.00009 -0.00171 0.00107
Sn6 -0.00039 0.00032 0.00143
Sn7 -0.00027 0.00072 0.00072
Sn8 0.00034 -0.00028 0.00075

F18 moved by 0.00132 0.00015 0.01494; energy -92550.428201
O1 -0.00176 0.00115 0.00436
O2 0.00022 -0.00085 0.00168
O3 -0.00382 -0.00462 0.00578
O4 0.00040 0.00069 -0.00016
F1 0.00041 0.00103 0.00095
F2 0.00065 0.00231 -0.00232
F3 -0.00008 0.00786 -0.00114
F4 0.01281 0.00318 0.03990
F5 -0.00014 0.00102 -0.00019
F6 0.00456 0.00232 -0.00493
F7 -0.00009 0.00035 -0.00193
F8 -0.00132 0.00256 0.00348
F9 0.00080 0.00174 0.00173
F10 -0.00011 0.00061 0.00238
F11 -0.00045 -0.00122 0.00249
F12 0.00004 0.00041 0.00082
F13 -0.00026 -0.00018 0.00029
F14 0.00024 -0.00016 0.00127
F15 0.00041 0.00129 -0.00127
F16 0.00103 0.00463 0.00120
F17 -0.00011 0.00042 -0.00193
F18 -0.02115 0.00591 -0.10540
F19 0.00027 -0.00025 -0.00143
F20 0.00431 -0.01246 -0.00450
F21 -0.00273 -0.00373 0.00322
F22 -0.00013 0.00103 0.00153
F23 -0.01501 -0.00740 0.00713
F24 -0.00053 -0.00075 0.00300
F25 0.00015 -0.00037 0.00072
F26 0.00064 -0.00133 -0.00001
F27 0.00087 -0.00059 0.00315
F28 0.00003 -0.00025 0.00114
Mg1 -0.00055 -0.00253 0.01798
Mg2 -0.00082 0.00075 0.00306
Mg3 -0.00116 -0.00384 0.00121
Mg4 -0.00202 0.00325 0.02296
Mg5 0.01730 -0.00143 0.02942
Mg6 0.00072 -0.00181 0.00177
Mg7 -0.00009 -0.00257 -0.00960
Mg8 -0.00017 -0.00150 -0.00317
Mg9 -0.00154 -0.00353 0.00001
Mg10 0.00066 -0.00093 0.00065
Sn1 0.00577 0.00562 -0.00765
Sn2 0.00039 0.00283 0.00108
Sn3 0.00058 0.00225 -0.00613
Sn4 0.00026 0.00014 -0.00148
Sn5 0.00069 -0.00243 -0.00295
Sn6 -0.00074 0.00003 -0.00156
Sn7 -0.00092 0.00151 -0.00281
Sn8 0.00153 -0.00006 -0.00378

F18 moved by -0.00132 -0.00015 -0.01494; energy -92550.428187
O1 0.00214 0.00104 -0.00556
O2 -0.00081 0.00224 -0.00170
O3 0.00492 0.00304 -0.00686
O4 0.00003 -0.00094 -0.00006
F1 -0.00005 -0.00069 -0.00239
F2 -0.00064 -0.00247 0.00246
F3 0.00048 -0.00793 0.00156
F4 -0.01305 -0.00346 -0.04148
F5 0.00009 -0.00111 0.00013
F6 -0.00457 -0.00209 0.00375
F7 0.00008 -0.00049 0.00252
F8 0.00119 -0.00226 -0.00348
F9 -0.00093 -0.00227 -0.00177
F10 0.00020 -0.00126 -0.00376
F11 -0.00025 0.00102 -0.00374
F12 0.00059 0.00065 -0.00125
F13 0.00045 0.00120 -0.00100
F14 -0.00080 0.00080 -0.00147
F15 -0.00001 -0.00054 0.00180
F16 -0.00112 -0.00409 -0.00126
F17 -0.00063 0.00026 0.00313
F18 0.02177 -0.00482 0.10830
F19 0.00010 0.00066 0.00183
F20 -0.00421 0.01278 0.00481
F21 0.00227 0.00423 -0.00281
F22 -0.00062 -0.00088 -0.00123
F23 0.01511 0.00771 -0.00721
F24 0.00017 0.00047 -0.00311
F25 0.00019 -0.00101 -0.00071
F26 -0.00067 0.00068 -0.00081
F27 -0.00132 0.00127 -0.00324
F28 0.00055 0.00050 -0.00169
Mg1 0.00056 0.00074 -0.01731
Mg2 0.00045 -0.00163 -0.00440
Mg3 0.00141 0.00401 -0.00142
Mg4 0.00306 -0.00408 -0.02449
Mg5 -0.01887 0.00122 -0.02905
Mg6 -0.00073 0.00200 -0.00332
Mg7 -0.00034 0.00286 0.01071
Mg8 -0.00041 0.00165 0.00393
Mg9 0.00081 0.00188 0.00090
Mg10 -0.00076 0.00136 -0.00087
Sn1 -0.00360 -0.00470 0.00529
Sn2 -0.00012 -0.00322 -0.00051
Sn3 -0.00061 -0.00199 0.00678
Sn4 0.00031 -0.00149 0.00287
Sn5 -0.00122 0.00114 0.00392
Sn6 0.00004 -0.00125 0.00346
Sn7 0.00020 -0.00145 0.00454
Sn8 -0.00078 0.00079 0.00529

F19 moved by 0.01500 0.00000 0.00002; energy -92550.428214
O1 0.00018 0.00113 -0.00052
O2 -0.00037 0.00080 0.00053
O3 0.00066 -0.00078 -0.00057
O4 0.01318 -0.00126 0.00051
F1 0.00016 0.00023 -0.00049
F2 -0.00004 0.00045 -0.00025
F3 0.00037 -0.00047 0.00042
F4 0.00028 -0.00003 -0.00004
F5 -0.00084 0.00017 -0.00062
F6 -0.00100 -0.00232 0.00062
F7 0.01069 -0.00646 -0.00750
F8 -0.00013 0.00022 -0.00001
F9 -0.00002 -0.00035 -0.00003
F10 0.00003 -0.00031 -0.00062
F11 -0.00033 -0.00015 -0.00054
F12 0.00060 0.00047 0.00001
F13 -0.00035 0.00022 -0.00063
F14 0.00015 -0.00004 0.00013
F15 0.00449 0.00000 0.00723
F16 -0.00002 0.00207 -0.00545
F17 0.00091 0.01480 0.00450
F18 0.00064 0.00051 -0.00003
F19 -0.10650 -0.03458 -0.00200
F20 0.02091 -0.00052 0.00042
F21 -0.00009 0.00026 0.00020
F22 -0.00065 0.00004 0.00022
F23 -0.00269 0.00054 -0.00012
F24 -0.00025 -0.00013 -0.00002
F25 0.00025 -0.00088 0.00024
F26 0.00032 -0.00015 -0.00057
F27 -0.00021 0.00035 0.00003
F28 0.00020 0.00002 -0.00036
Mg1 0.02020 0.01736 -0.00661
Mg2 0.03109 0.00820 0.00829
Mg3 -0.00133 -0.00084 0.00171
Mg4 0.00024 -0.00016 0.00012
Mg5 -0.00129 0.00144 0.00087
Mg6 0.01237 0.00150 -0.00151
Mg7 -0.00020 0.00007 0.00044
Mg8 -0.00035 0.00015 0.00051
Mg9 0.00202 0.00011 -0.00097
Mg10 -0.00270 -0.00047 0.00210
Sn1 0.00091 0.00029 -0.00111
Sn2 0.00039 -0.00030 -0.00108
Sn3 0.00032 0.00001 0.00009
Sn4 -0.00163 -0.00023 0.00002
Sn5 -0.00033 -0.00072 0.00034
Sn6 -0.00026 -0.00063 0.00071
Sn7 -0.00027 0.00012 0.00076
Sn8 0.00033 0.00033 0.00063

F19 moved by -0.01500 0.00000 -0.00002; energy -92550.428229
O1 0.00022 0.00104 -0.00071
O2 -0.00023 0.00064 -0.00056
O3 0.00053 -0.00073 -0.00061
O4 -0.01277 0.00117 -0.00090
F1 0.00019 0.00009 -0.00098
F2 0.00005 -0.00066 0.00035
F3 0.00002 0.00036 -0.00004
F4 0.00004 -0.00016 -0.00012
F5 0.00077 -0.00032 0.00059
F6 0.00090 0.00259 -0.00170
F7 -0.01078 0.00652 0.00833
F8 -0.00002 0.00009 -0.00001
F9 -0.00012 -0.00016 -0.00004
F10 0.00007 -0.00034 -0.00078
F11 -0.00037 -0.00003 -0.00073
F12 0.00004 0.00058 -0.00043
F13 0.00054 0.00082 -0.00007
F14 -0.00073 0.00069 -0.00035
F15 -0.00411 0.00076 -0.00657
F16 -0.00003 -0.00159 0.00541
F17 -0.00180 -0.01413 -0.00327
F18 -0.00043 -0.00087 -0.00008
F19 0.10277 0.03390 0.00035
F20 -0.02085 0.00072 -0.00023
F21 -0.00030 0.00034 0.00018
F22 -0.00011 0.00010 0.00008
F23 0.00258 -0.00019 0.00006
F24 -0.00013 -0.00017 -0.00011
F25 0.00009 -0.00051 -0.00022
F26 -0.00036 -0.00048 -0.00024
F27 -0.00023 0.00032 -0.00011
F28 0.00039 0.00026 -0.00021
Mg1 -0.02042 -0.02013 0.00749
Mg2 -0.02660 -0.00770 -0.00828
Mg3 0.00162 0.00102 -0.00191
Mg4 -0.00040 0.00068 0.00021
Mg5 0.00107 -0.00179 -0.00025
Mg6 -0.01266 -0.00070 -0.00010
Mg7 -0.00021 0.00019 0.00067
Mg8 -0.00023 -0.00001 0.00027
Mg9 -0.00272 -0.00175 0.00181
Mg10 0.00257 0.00091 -0.00239
Sn1 0.00112 0.00052 -0.00127
Sn2 -0.00012 -0.00014 0.00160
Sn3 -0.00035 0.00028 0.00061
Sn4 0.00218 -0.00112 0.00151
Sn5 -0.00022 -0.00052 0.00065
Sn6 -0.00043 -0.00060 0.00120
Sn7 -0.00044 -0.00009 0.00100
Sn8 0.00041 0.00040 0.00092

F19 moved by 0.00006 0.01500 0.00000; energy -92550.427964
O1 -0.00036 0.00069 0.00103
O2 -0.00060 0.00156 0.00214
O3 0.00102 0.00012 -0.00133
O4 -0.00057 -0.00260 -0.00651
F1 0.00017 -0.00017 -0.00110
F2 -0.00057 0.00559 0.00009
F3 -0.00041 0.00404 -0.00025
F4 0.00013 0.00204 0.00159
F5 0.00125 0.00820 -0.00680
F6 -0.00295 0.00757 -0.00723
F7 -0.00759 -0.00043 0.00752
F8 -0.00051 0.00255 0.00021
F9 0.00074 0.00176 -0.00106
F10 0.00006 0.00003 -0.00078
F11 -0.00036 0.00045 -0.00122
F12 0.00046 0.00009 -0.00065
F13 0.00031 -0.00001 0.00008
F14 0.00016 -0.00074 -0.00118
F15 -0.00117 -0.00407 -0.00013
F16 0.00245 -0.00140 -0.00717
F17 0.01453 0.03007 0.01229
F18 0.00146 0.00393 -0.00067
F19 -0.03280 -0.13882 0.00681
F20 0.00031 -0.00076 0.00015
F21 0.00056 0.00178 0.00029
F22 -0.00053 -0.00053 -0.00086
F23 -0.00068 0.01655 0.00736
F24 -0.00010 -0.00011 0.00010
F25 -0.00107 0.00032 -0.00128
F26 -0.00039 -0.00040 0.00020
F27 -0.00018 0.00044 0.00023
F28 -0.00024 -0.00062 -0.00137
Mg1 0.01751 0.04530 -0.01245
Mg2 0.00830 0.02430 0.00070
Mg3 -0.00312 -0.00704 0.00312
Mg4 -0.00139 -0.00876 -0.00068
Mg5 0.00356 -0.00847 -0.00098
Mg6 0.00083 0.01524 -0.00114
Mg7 -0.00030 -0.00192 -0.00033
Mg8 -0.00025 -0.00197 0.00437
Mg9 0.00088 0.00036 0.00659
Mg10 -0.00035 0.00499 -0.00210
Sn1 0.00165 -0.00211 0.00004
Sn2 0.00017 -0.00200 -0.00460
Sn3 0.00044 0.00123 -0.00304
Sn4 0.00009 0.00468 0.00583
Sn5 0.00003 -0.00064 0.00091
Sn6 -0.00055 0.00081 0.00124
Sn7 0.00002 -0.00032 0.00105
Sn8 0.00001 -0.00072 0.00099

F19 moved by -0.00006 -0.01500 0.00000; energy -92550.427952
O1 0.00077 0.00149 -0.00226
O2 -0.00001 -0.00012 -0.00214
O3 0.00016 -0.00163 0.00016
O4 0.00097 0.00227 0.00627
F1 0.00018 0.00049 -0.00036
F2 0.00059 -0.00580 0.00001
F3 0.00077 -0.00416 0.00062
F4 0.00018 -0.00221 -0.00176
F5 -0.00128 -0.00815 0.00659
F6 0.00296 -0.00745 0.00630
F7 0.00751 0.00023 -0.00687
F8 0.00036 -0.00224 -0.00025
F9 -0.00085 -0.00228 0.00098
F10 0.00003 -0.00068 -0.00062
F11 -0.00035 -0.00063 -0.00007
F12 0.00017 0.00097 0.00022
F13 -0.00012 0.00103 -0.00078
F14 -0.00072 0.00137 0.00096
F15 0.00151 0.00485 0.00060
F16 -0.00256 0.00194 0.00711
F17 -0.01476 -0.02853 -0.01067
F18 -0.00129 -0.00427 0.00056
F19 0.03650 0.14038 -0.00835
F20 -0.00030 0.00135 0.00002
F21 -0.00095 -0.00119 0.00011
F22 -0.00022 0.00067 0.00115
F23 0.00058 -0.01677 -0.00766
F24 -0.00026 -0.00017 -0.00022
F25 0.00141 -0.00170 0.00131
F26 0.00036 -0.00025 -0.00102
F27 -0.00027 0.00024 -0.00032
F28 0.00081 0.00087 0.00081
Mg1 -0.02007 -0.05120 0.01477
Mg2 -0.00837 -0.02527 -0.00200
Mg3 0.00334 0.00727 -0.00325
Mg4 0.00128 0.00931 0.00101
Mg5 -0.00389 0.00802 0.00160
Mg6 -0.00212 -0.01235 -0.00058
Mg7 -0.00012 0.00217 0.00146
Mg8 -0.00032 0.00213 -0.00353
Mg9 -0.00161 -0.00207 -0.00577
Mg10 0.00026 -0.00454 0.00187
Sn1 0.00039 0.00291 -0.00243
Sn2 0.00011 0.00159 0.00506
Sn3 -0.00047 -0.00097 0.00377
Sn4 0.00048 -0.00600 -0.00443
Sn5 -0.00057 -0.00061 0.00007
Sn6 -0.00014 -0.00203 0.00067
Sn7 -0.00073 0.00037 0.00071
Sn8 0.00073 0.00145 0.00055

F19 moved by 0.00132 0.00015 0.01494; energy -92550.428583
O1 -0.00104 0.00043 0.00432
O2 -0.00055 0.00101 0.00214
O3 -0.00003 -0.00137 0.00109
O4 0.00244 -0.00350 -0.00257
F1 -0.00002 0.00045 0.00107
F2 -0.00032 -0.00004 -0.00144
F3 0.00028 -0.00072 -0.00137
F4 0.00023 0.00002 -0.00115
F5 -0.00108 -0.00635 0.00075
F6 0.00173 -0.00579 -0.00090
F7 -0.00583 0.00521 0.00011
F8 0.00018 -0.00027 0.00011
F9 -0.00046 -0.00106 0.00028
F10 -0.00001 0.00025 0.00066
F11 -0.00038 -0.00073 0.00084
F12 0.00005 -0.00013 0.00286
F13 0.00058 0.00192 0.00127
F14 0.00038 -0.00072 0.00133
F15 0.00646 -0.00008 0.00808
F16 -0.00407 -0.00404 0.00860
F17 0.00387 0.01217 -0.00367
F18 0.00001 -0.00119 -0.00168
F19 -0.01057 0.00343 -0.05585
F20 0.00192 0.00037 -0.00469
F21 0.00015 0.00049 0.00022
F22 -0.00028 0.00068 0.00286
F23 -0.00054 0.00546 -0.00185
F24 0.00131 0.00146 0.00145
F25 0.00061 -0.00173 0.00134
F26 -0.00045 0.00071 0.00084
F27 -0.00118 0.00196 0.00126
F28 -0.00005 -0.00091 0.00102
Mg1 -0.00508 -0.01351 0.01926
Mg2 0.01218 0.00161 0.02054
Mg3 0.00027 0.00218 0.00455
Mg4 -0.00056 0.00020 0.00262
Mg5 -0.00013 0.00052 0.00519
Mg6 0.00022 0.00264 0.01534
Mg7 -0.00012 -0.00029 -0.00014
Mg8 -0.00019 0.00185 -0.00217
Mg9 -0.00130 0.00331 -0.00576
Mg10 -0.00012 -0.00281 -0.00519
Sn1 0.00100 0.00128 -0.00286
Sn2 0.00021 -0.00227 -0.00168
Sn3 0.00049 -0.00204 -0.00433
Sn4 -0.00029 0.00065 -0.00398
Sn5 0.00034 -0.00085 -0.00294
Sn6 -0.00059 -0.00009 -0.00301
Sn7 -0.00016 0.00028 -0.00140
Sn8 0.00053 0.00006 -0.00137

F19 moved by -0.00132 -0.00015 -0.01494; energy -92550.428576
O1 0.00145 0.00175 -0.00559
O2 -0.00005 0.00043 -0.00218
O3 0.00122 -0.00013 -0.00227
O4 -0.00204 0.00328 0.00239
F1 0.00037 -0.00013 -0.00254
F2 0.00033 -0.00016 0.00154
F3 0.00011 0.00059 0.00176
F4 0.00009 -0.00020 0.00101
F5 0.00104 0.00634 -0.00082
F6 -0.00177 0.00598 -0.00018
F7 0.00577 -0.00530 0.00046
F8 -0.00033 0.00059 -0.00013
F9 0.00034 0.00055 -0.00034
F10 0.00011 -0.00089 -0.00205
F11 -0.00032 0.00055 -0.00211
F12 0.00058 0.00118 -0.00327
F13 -0.00040 -0.00087 -0.00197
F14 -0.00096 0.00138 -0.00155
F15 -0.00589 0.00084 -0.00735
F16 0.00384 0.00441 -0.00846
F17 -0.00463 -0.01152 0.00478
F18 0.00018 0.00087 0.00155
F19 0.01063 -0.00286 0.05641
F20 -0.00189 0.00016 0.00486
F21 -0.00055 0.00010 0.00016
F22 -0.00047 -0.00054 -0.00256
F23 0.00045 -0.00521 0.00179
F24 -0.00170 -0.00178 -0.00158
F25 -0.00027 0.00032 -0.00132
F26 0.00041 -0.00134 -0.00167
F27 0.00076 -0.00132 -0.00136
F28 0.00063 0.00117 -0.00158
Mg1 0.00505 0.01170 -0.01898
Mg2 -0.01211 -0.00243 -0.02201
Mg3 -0.00002 -0.00197 -0.00476
Mg4 0.00042 0.00031 -0.00231
Mg5 -0.00015 -0.00098 -0.00456
Mg6 -0.00022 -0.00247 -0.01698
Mg7 -0.00030 0.00055 0.00122
Mg8 -0.00039 -0.00172 0.00296
Mg9 0.00058 -0.00491 0.00657
Mg10 0.00001 0.00320 0.00493
Sn1 0.00104 -0.00046 0.00050
Sn2 0.00006 0.00183 0.00223
Sn3 -0.00052 0.00234 0.00505
Sn4 0.00087 -0.00203 0.00540
Sn5 -0.00089 -0.00038 0.00393
Sn6 -0.00010 -0.00116 0.00493
Sn7 -0.00055 -0.00025 0.00316
Sn8 0.00021 0.00068 0.00292

F20 moved by 0.01500 0.00000 0.00002; energy -92550.428151
O1 0.00004 0.00104 -0.00017
O2 -0.00028 0.00069 0.00009
O3 0.00040 -0.00084 -0.00037
O4 -0.00289 -0.00022 -0.00039
F1 0.00018 0.00015 -0.00075
F2 0.00034 0.00055 0.00026
F3 0.00012 -0.00073 -0.00019
F4 -0.00195 -0.00020 -0.00069
F5 -0.00005 -0.00010 0.00000
F6 0.01209 0.00585 -0.00942
F7 -0.00070 0.00210 0.00115
F8 -0.00006 0.00019 -0.00005
F9 -0.00012 -0.00027 -0.00005
F10 0.00005 -0.00029 -0.00065
F11 -0.00037 -0.00009 -0.00059
F12 0.00004 0.00057 -0.00019
F13 0.00031 0.00070 -0.00017
F14 -0.00048 0.00046 -0.00016
F15 0.00014 -0.00196 -0.00592
F16 0.00372 0.00057 0.00615
F17 0.00010 -0.00029 0.00061
F18 0.00153 -0.01616 0.00425
F19 0.02105 0.00060 0.00027
F20 -0.11489 0.03301 -0.00975
F21 -0.00040 0.00030 0.00046
F22 -0.00005 0.00013 0.00029
F23 0.00980 0.00059 0.00009
F24 0.00002 0.00003 0.00002
F25 -0.00025 -0.00041 -0.00047
F26 -0.00007 -0.00065 -0.00043
F27 -0.00030 0.00044 0.00001
F28 0.00025 0.00005 -0.00016
Mg1 0.04432 -0.01121 0.01534
Mg2 0.01687 -0.01512 -0.00448
Mg3 0.00046 0.00034 -0.00014
Mg4 -0.00169 0.00156 0.00208
Mg5 0.01357 0.00143 0.00027
Mg6 -0.00103 -0.00123 -0.00007
Mg7 -0.00017 0.00007 0.00064
Mg8 -0.00023 0.00010 0.00033
Mg9 -0.00311 -0.00017 0.00301
Mg10 0.00208 -0.00044 -0.00110
Sn1 0.00153 0.00057 -0.00221
Sn2 -0.00003 -0.00006 0.00032
Sn3 -0.00059 0.00005 -0.00013
Sn4 0.00124 -0.00073 0.00033
Sn5 -0.00013 -0.00066 0.00034
Sn6 -0.00043 -0.00053 0.00090
Sn7 -0.00035 0.00006 0.00077
Sn8 0.00038 0.00025 0.00069

F20 moved by -0.01500 0.00000 -0.00002; energy -92550.428175
O1 0.00037 0.00113 -0.00108
O2 -0.00033 0.00075 -0.00011
O3 0.00079 -0.00067 -0.00080
O4 0.00331 -0.00013 0.00018
F1 0.00017 0.00017 -0.00071
F2 -0.00032 -0.00077 -0.00016
F3 0.00026 0.00061 0.00056
F4 0.00224 0.00009 0.00058
F5 0.00001 0.00003 -0.00009
F6 -0.01224 -0.00581 0.00861
F7 0.00065 -0.00225 -0.00054
F8 -0.00010 0.00012 0.00002
F9 0.00000 -0.00024 -0.00001
F10 0.00004 -0.00036 -0.00074
F11 -0.00034 -0.00009 -0.00068
F12 0.00059 0.00049 -0.00023
F13 -0.00012 0.00034 -0.00053
F14 -0.00009 0.00019 -0.00005
F15 0.00033 0.00272 0.00647
F16 -0.00386 -0.00009 -0.00611
F17 -0.00082 0.00100 0.00062
F18 -0.00152 0.01582 -0.00434
F19 -0.02070 0.00015 0.00014
F20 0.10993 -0.03111 0.00737
F21 0.00001 0.00030 -0.00008
F22 -0.00069 0.00001 0.00001
F23 -0.00992 -0.00051 -0.00027
F24 -0.00040 -0.00034 -0.00014
F25 0.00060 -0.00099 0.00050
F26 0.00003 0.00001 -0.00039
F27 -0.00013 0.00022 -0.00010
F28 0.00032 0.00020 -0.00039
Mg1 -0.03861 0.00811 -0.01286
Mg2 -0.01737 0.01502 0.00332
Mg3 -0.00023 -0.00013 -0.00002
Mg4 0.00160 -0.00100 -0.00177
Mg5 -0.01411 -0.00251 0.00031
Mg6 0.00108 0.00134 -0.00149
Mg7 -0.00025 0.00019 0.00045
Mg8 -0.00034 0.00004 0.00047
Mg9 0.00236 -0.00149 -0.00223
Mg10 -0.00217 0.00087 0.00084
Sn1 0.00051 0.00025 -0.00016
Sn2 0.00030 -0.00038 0.00019
Sn3 0.00055 0.00023 0.00087
Sn4 -0.00068 -0.00063 0.00109
Sn5 -0.00042 -0.00058 0.00064
Sn6 -0.00026 -0.00070 0.00101
Sn7 -0.00036 -0.00002 0.00098
Sn8 0.00036 0.00049 0.00085

F20 moved by 0.00006 0.01500 0.00000; energy -92550.427871
O1 0.00007 0.00053 -0.00021
O2 -0.00039 0.00148 0.00027
O3 0.00125 0.00040 -0.00198
O4 0.00102 0.01605 -0.01309
F1 0.00013 -0.00044 -0.00170
F2 0.00068 0.00462 0.00077
F3 0.00079 0.00579 0.00064
F4 -0.00155 0.00980 0.00949
F5 0.00008 0.00229 -0.00086
F6 0.00787 -0.00117 -0.00853
F7 0.00263 0.00644 0.00507
F8 -0.00100 0.00243 0.00158
F9 0.00032 0.00263 0.00003
F10 0.00010 0.00018 -0.00032
F11 -0.00038 0.00049 -0.00085
F12 0.00051 -0.00004 0.00064
F13 0.00080 0.00175 0.00015
F14 -0.00123 0.00081 -0.00114
F15 -0.00291 -0.00111 0.00858
F16 0.00139 -0.00396 0.00036
F17 -0.00169 0.00432 0.00162
F18 -0.01635 0.03058 -0.01134
F19 -0.00037 -0.00088 0.00037
F20 0.03341 -0.15190 -0.00182
F21 0.00037 0.00164 -0.00113
F22 -0.00054 -0.00046 0.00033
F23 0.00063 -0.00060 0.00307
F24 -0.00111 -0.00155 0.00034
F25 -0.00020 -0.00097 -0.00095
F26 -0.00095 0.00107 0.00015
F27 0.00082 -0.00115 0.00054
F28 0.00111 0.00128 -0.00152
Mg1 -0.00977 0.02428 -0.00222
Mg2 -0.01656 0.04825 0.00959
Mg3 0.00133 -0.00856 -0.00075
Mg4 0.00318 -0.00791 -0.00419
Mg5 0.00079 0.02016 -0.00018
Mg6 -0.00297 -0.00719 -0.00015
Mg7 -0.00039 -0.00183 -0.00421
Mg8 -0.00033 -0.00281 0.00091
Mg9 0.00021 0.00463 0.00243
Mg10 -0.00133 0.00066 -0.00525
Sn1 0.00110 -0.00114 0.00292
Sn2 -0.00012 -0.00352 -0.00034
Sn3 0.00030 0.00366 -0.00108
Sn4 0.00001 0.00179 0.01034
Sn5 -0.00018 0.00086 0.00050
Sn6 -0.00049 -0.00030 0.00083
Sn7 -0.00019 -0.00124 0.00119
Sn8 0.00012 -0.00001 0.00110

F20 moved by -0.00006 -0.01500 0.00000; energy -92550.427867
O1 0.00033 0.00165 -0.00102
O2 -0.00022 -0.00004 -0.00028
O3 -0.00006 -0.00190 0.00080
O4 -0.00057 -0.01592 0.01257
F1 0.00022 0.00076 0.00024
F2 -0.00068 -0.00483 -0.00068
F3 -0.00041 -0.00591 -0.00026
F4 0.00189 -0.01016 -0.00983
F5 -0.00013 -0.00239 0.00078
F6 -0.00798 0.00149 0.00749
F7 -0.00259 -0.00647 -0.00436
F8 0.00085 -0.00212 -0.00162
F9 -0.00046 -0.00314 -0.00012
F10 0.00000 -0.00083 -0.00108
F11 -0.00033 -0.00067 -0.00043
F12 0.00013 0.00110 -0.00107
F13 -0.00062 -0.00073 -0.00085
F14 0.00066 -0.00018 0.00092
F15 0.00330 0.00181 -0.00801
F16 -0.00156 0.00442 -0.00048
F17 0.00093 -0.00363 -0.00039
F18 0.01711 -0.03183 0.01166
F19 0.00072 0.00123 0.00003
F20 -0.02982 0.15161 0.00049
F21 -0.00076 -0.00105 0.00154
F22 -0.00022 0.00060 -0.00004
F23 -0.00075 0.00090 -0.00316
F24 0.00074 0.00126 -0.00047
F25 0.00053 -0.00041 0.00098
F26 0.00091 -0.00171 -0.00096
F27 -0.00126 0.00183 -0.00063
F28 -0.00053 -0.00104 0.00095
Mg1 0.00991 -0.02581 0.00273
Mg2 0.01379 -0.04459 -0.00953
Mg3 -0.00106 0.00876 0.00058
Mg4 -0.00336 0.00842 0.00455
Mg5 -0.00269 -0.02399 0.00072
Mg6 0.00291 0.00741 -0.00141
Mg7 -0.00003 0.00208 0.00534
Mg8 -0.00024 0.00297 -0.00009
Mg9 -0.00092 -0.00629 -0.00157
Mg10 0.00122 -0.00017 0.00497
Sn1 0.00094 0.00194 -0.00532
Sn2 0.00040 0.00310 0.00083
Sn3 -0.00033 -0.00339 0.00178
Sn4 0.00054 -0.00305 -0.00884
Sn5 -0.00036 -0.00211 0.00050
Sn6 -0.00020 -0.00092 0.00109
Sn7 -0.00052 0.00128 0.00057
Sn8 0.00062 0.00074 0.00045

F20 moved by 0.00132 0.00015 0.01494; energy -92550.428560
O1 -0.00065 0.00067 0.00335
O2 -0.00048 0.00081 0.00171
O3 -0.00018 -0.00161 0.00136
O4 -0.00026 -0.00703 -0.00238
F1 -0.00011 0.00065 0.00155
F2 0.00028 0.00022 -0.00150
F3 -0.00028 -0.00059 -0.00149
F4 -0.00150 0.00810 0.00202
F5 0.00000 -0.00020 -0.00116
F6 -0.00610 -0.00480 -0.00019
F7 0.00149 0.00487 -0.00092
F8 -0.00060 0.00074 0.00029
F9 0.00028 -0.00004 0.00021
F10 -0.00001 0.00023 0.00076
F11 -0.00040 -0.00077 0.00087
F12 0.00011 -0.00002 0.00266
F13 0.00047 0.00171 0.00097
F14 0.00160 -0.00158 0.00109
F15 -0.00473 0.00570 0.01038
F16 0.00549 0.00078 0.00747
F17 -0.00032 0.00125 -0.00127
F18 0.00495 -0.01325 -0.00483
F19 0.00234 0.00027 -0.00459
F20 -0.01827 0.00047 -0.05815
F21 -0.00010 0.00014 0.00034
F22 -0.00031 0.00078 0.00303
F23 0.00194 0.00213 -0.00284
F24 0.00032 0.00064 0.00153
F25 0.00076 -0.00196 0.00166
F26 -0.00030 0.00067 0.00072
F27 -0.00042 0.00107 0.00142
F28 -0.00117 -0.00257 0.00109
Mg1 0.01829 -0.00406 0.02273
Mg2 -0.00300 0.00860 0.01611
Mg3 -0.00069 0.00075 0.00268
Mg4 0.00043 -0.00108 0.00498
Mg5 0.00061 -0.00133 0.01620
Mg6 0.00044 -0.00073 0.00428
Mg7 -0.00008 -0.00123 -0.00228
Mg8 -0.00008 0.00091 -0.00040
Mg9 0.00005 0.00190 -0.00499
Mg10 -0.00107 -0.00392 -0.00518
Sn1 0.00078 0.00210 -0.00372
Sn2 0.00037 -0.00137 -0.00068
Sn3 0.00023 -0.00109 -0.00433
Sn4 -0.00012 0.00390 -0.00165
Sn5 0.00008 -0.00094 -0.00307
Sn6 -0.00036 -0.00036 -0.00290
Sn7 -0.00029 0.00038 -0.00141
Sn8 0.00065 0.00023 -0.00149

F20 moved by -0.00132 -0.00015 -0.01494; energy -92550.428557
O1 0.00106 0.00151 -0.00459
O2 -0.00012 0.00063 -0.00175
O3 0.00138 0.00011 -0.00255
O4 0.00069 0.00679 0.00221
F1 0.00046 -0.00033 -0.00302
F2 -0.00027 -0.00041 0.00161
F3 0.00067 0.00048 0.00187
F4 0.00184 -0.00841 -0.00219
F5 -0.00004 0.00010 0.00110
F6 0.00599 0.00500 -0.00094
F7 -0.00149 -0.00498 0.00152
F8 0.00046 -0.00043 -0.00031
F9 -0.00040 -0.00047 -0.00026
F10 0.00011 -0.00088 -0.00216
F11 -0.00031 0.00060 -0.00215
F12 0.00052 0.00107 -0.00308
F13 -0.00028 -0.00067 -0.00167
F14 -0.00220 0.00225 -0.00131
F15 0.00498 -0.00479 -0.00959
F16 -0.00545 -0.00030 -0.00735
F17 -0.00041 -0.00058 0.00249
F18 -0.00479 0.01297 0.00458
F19 -0.00196 0.00013 0.00500
F20 0.01766 0.00004 0.05848
F21 -0.00029 0.00045 0.00003
F22 -0.00044 -0.00064 -0.00272
F23 -0.00206 -0.00190 0.00278
F24 -0.00070 -0.00095 -0.00165
F25 -0.00041 0.00056 -0.00164
F26 0.00026 -0.00129 -0.00155
F27 -0.00001 -0.00041 -0.00151
F28 0.00177 0.00287 -0.00165
Mg1 -0.01753 0.00225 -0.02234
Mg2 0.00265 -0.00953 -0.01767
Mg3 0.00095 -0.00054 -0.00286
Mg4 -0.00057 0.00158 -0.00470
Mg5 -0.00085 0.00100 -0.01564
Mg6 -0.00046 0.00096 -0.00584
Mg7 -0.00034 0.00150 0.00338
Mg8 -0.00050 -0.00077 0.00118
Mg9 -0.00077 -0.00350 0.00583
Mg10 0.00096 0.00431 0.00490
Sn1 0.00126 -0.00128 0.00138
Sn2 -0.00010 0.00092 0.00122
Sn3 -0.00026 0.00139 0.00505
Sn4 0.00070 -0.00532 0.00303
Sn5 -0.00063 -0.00029 0.00406
Sn6 -0.00033 -0.00087 0.00482
Sn7 -0.00042 -0.00035 0.00317
Sn8 0.00009 0.00051 0.00304

F21 moved by 0.01500 0.00000 0.00002; energy -92550.428484
O1 -0.00226 0.00367 0.00031
O2 -0.00411 -0.00705 -0.00860
O3 -0.00448 -0.00481 0.00414
O4 0.00001 0.00069 0.00165
F1 0.00134 0.00238 -0.00019
F2 0.00086 -0.00071 0.00238
F3 0.00063 -0.00082 0.00018
F4 -0.00007 -0.00036 0.00020
F5 0.00007 0.00001 0.00086
F6 0.00133 -0.00085 -0.00151
F7 0.00110 0.00150 0.00159
F8 0.00006 -0.00005 0.00059
F9 -0.00015 -0.00045 0.00066
F10 -0.00008 -0.00144 -0.00060
F11 -0.00043 -0.00135 -0.00007
F12 0.00039 0.00234 -0.00176
F13 0.00445 0.01615 -0.00868
F14 -0.00027 0.00048 0.00009
F15 0.00019 0.00164 -0.00009
F16 -0.00014 0.00328 -0.00120
F17 -0.00162 0.00059 0.00187
F18 0.00108 0.00208 -0.00268
F19 0.00029 0.00098 0.00053
F20 -0.00018 0.00080 0.00019
F21 -0.06960 -0.05393 -0.04531
F22 0.00003 0.00205 -0.00001
F23 0.00030 -0.00025 0.00023
F24 0.00034 -0.00001 0.00109
F25 -0.00047 -0.00546 -0.00319
F26 0.00080 -0.00118 -0.00075
F27 -0.00042 0.00029 0.00071
F28 0.00032 0.00019 -0.00002
Mg1 -0.00054 -0.00189 0.00093
Mg2 -0.00004 -0.00208 -0.00185
Mg3 0.00084 -0.00031 -0.00241
Mg4 -0.00125 0.00149 -0.00031
Mg5 0.00107 0.00171 -0.00110
Mg6 -0.00071 -0.00077 -0.00359
Mg7 -0.00020 0.00083 -0.00062
Mg8 -0.00033 0.00029 -0.00063
Mg9 -0.00348 -0.00514 0.00295
Mg10 -0.00233 -0.00417 0.00014
Sn1 0.06114 0.06100 0.04245
Sn2 0.01583 -0.00875 0.01576
Sn3 -0.00009 -0.00026 -0.00116
Sn4 0.00034 -0.00146 -0.00063
Sn5 0.00125 -0.00460 0.00058
Sn6 -0.00009 -0.00343 0.00341
Sn7 -0.00291 0.00290 0.00257
Sn8 0.00221 0.00432 0.00089

F21 moved by -0.01500 0.00000 -0.00002; energy -92550.428496
O1 0.00263 -0.00147 -0.00152
O2 0.00353 0.00853 0.00858
O3 0.00556 0.00326 -0.00551
O4 0.00041 -0.00092 -0.00190
F1 -0.00098 -0.00203 -0.00126
F2 -0.00083 0.00051 -0.00229
F3 -0.00028 0.00072 0.00021
F4 0.00038 0.00018 -0.00035
F5 -0.00012 -0.00009 -0.00093
F6 -0.00136 0.00107 0.00043
F7 -0.00113 -0.00164 -0.00099
F8 -0.00021 0.00036 -0.00061
F9 0.00003 -0.00006 -0.00071
F10 0.00017 0.00080 -0.00080
F11 -0.00027 0.00116 -0.00120
F12 0.00024 -0.00128 0.00134
F13 -0.00431 -0.01530 0.00806
F14 -0.00030 0.00017 -0.00030
F15 0.00021 -0.00088 0.00065
F16 0.00002 -0.00279 0.00113
F17 0.00089 0.00012 -0.00064
F18 -0.00095 -0.00241 0.00254
F19 0.00008 -0.00053 -0.00014
F20 0.00022 -0.00033 -0.00002
F21 0.06791 0.05188 0.04263
F22 -0.00077 -0.00190 0.00032
F23 -0.00040 0.00047 -0.00032
F24 -0.00071 -0.00030 -0.00120
F25 0.00071 0.00398 0.00312
F26 -0.00080 0.00063 -0.00011
F27 -0.00002 0.00036 -0.00078
F28 0.00026 0.00007 -0.00054
Mg1 0.00061 0.00028 -0.00043
Mg2 -0.00031 0.00112 0.00049
Mg3 -0.00061 0.00048 0.00219
Mg4 0.00113 -0.00095 0.00061
Mg5 -0.00138 -0.00206 0.00165
Mg6 0.00070 0.00095 0.00204
Mg7 -0.00022 -0.00056 0.00170
Mg8 -0.00025 -0.00015 0.00141
Mg9 0.00271 0.00352 -0.00209
Mg10 0.00227 0.00459 -0.00040
Sn1 -0.05635 -0.05697 -0.04162
Sn2 -0.01671 0.00787 -0.01502
Sn3 0.00006 0.00054 0.00184
Sn4 0.00023 0.00010 0.00206
Sn5 -0.00177 0.00331 0.00038
Sn6 -0.00062 0.00218 -0.00151
Sn7 0.00223 -0.00292 -0.00082
Sn8 -0.00151 -0.00355 0.00065

F21 moved by 0.00006 0.01500 0.00000; energy -92550.428431
O1 -0.00160 0.00325 -0.00009
O2 -0.00106 -0.00636 -0.00787
O3 -0.00140 -0.00856 0.00090
O4 0.00019 0.00115 0.00198
F1 0.00125 0.00210 -0.00029
F2 -0.00004 -0.00202 0.00020
F3 -0.00026 -0.00114 0.00280
F4 0.00008 -0.00059 -0.00043
F5 -0.00012 -0.00007 0.00095
F6 -0.00080 0.00205 -0.00247
F7 0.00035 0.00271 0.00194
F8 -0.00004 -0.00028 0.00044
F9 -0.00005 -0.00063 0.00054
F10 -0.00021 -0.00156 -0.00084
F11 -0.00014 -0.00163 0.00003
F12 0.00030 0.00287 -0.00144
F13 0.00116 0.00862 -0.00455
F14 -0.00029 0.00052 0.00004
F15 0.00076 0.00302 0.00002
F16 -0.00069 0.00294 -0.00048
F17 -0.00014 0.00090 0.00115
F18 0.00369 0.00224 -0.00446
F19 0.00015 0.00171 0.00038
F20 0.00002 0.00159 -0.00009
F21 -0.05455 -0.07697 -0.04601
F22 -0.00045 0.00241 0.00087
F23 0.00022 -0.00002 -0.00080
F24 0.00020 0.00003 0.00079
F25 0.00290 0.00983 0.00737
F26 0.00515 0.01054 -0.00638
F27 -0.00036 0.00041 0.00054
F28 0.00032 0.00024 -0.00010
Mg1 0.00028 -0.00348 0.00135
Mg2 -0.00063 -0.00359 -0.00206
Mg3 -0.00044 0.00048 -0.00336
Mg4 -0.00027 0.00321 0.00024
Mg5 0.00047 -0.00020 0.00404
Mg6 0.00028 -0.00171 -0.00415
Mg7 -0.00023 0.00093 -0.00008
Mg8 -0.00027 0.00045 -0.00055
Mg9 -0.00009 -0.00815 0.00215
Mg10 0.00012 -0.00713 0.00033
Sn1 0.04792 0.06532 0.03927
Sn2 -0.00143 -0.00252 0.01418
Sn3 -0.00011 -0.00044 -0.00049
Sn4 0.00033 -0.00166 -0.00056
Sn5 0.00048 -0.00397 -0.00054
Sn6 -0.00064 -0.00408 0.00308
Sn7 -0.00161 0.00286 0.00326
Sn8 0.00139 0.00447 -0.00075

F21 moved by -0.00006 -0.01500 0.00000; energy -92550.428429
O1 0.00201 -0.00109 -0.00114
O2 0.00048 0.00779 0.00791
O3 0.00252 0.00704 -0.00227
O4 0.00024 -0.00139 -0.00225
F1 -0.00091 -0.00179 -0.00117
F2 0.00007 0.00182 -0.00008
F3 0.00065 0.00104 -0.00242
F4 0.00024 0.00040 0.00027
F5 0.00007 -0.00002 -0.00103
F6 0.00072 -0.00180 0.00139
F7 -0.00034 -0.00287 -0.00135
F8 -0.00011 0.00059 -0.00047
F9 -0.00007 0.00012 -0.00060
F10 0.00030 0.00092 -0.00057
F11 -0.00056 0.00145 -0.00131
F12 0.00035 -0.00183 0.00104
F13 -0.00091 -0.00750 0.00380
F14 -0.00028 0.00013 -0.00026
F15 -0.00037 -0.00226 0.00054
F16 0.00057 -0.00248 0.00046
F17 -0.00064 -0.00022 0.00009
F18 -0.00341 -0.00253 0.00422
F19 0.00023 -0.00126 0.00001
F20 0.00002 -0.00110 0.00025
F21 0.05166 0.07615 0.04344
F22 -0.00031 -0.00226 -0.00056
F23 -0.00032 0.00025 0.00069
F24 -0.00058 -0.00033 -0.00091
F25 -0.00266 -0.01081 -0.00704
F26 -0.00528 -0.01168 0.00587
F27 -0.00007 0.00025 -0.00063
F28 0.00026 0.00003 -0.00046
Mg1 -0.00022 0.00184 -0.00087
Mg2 0.00028 0.00264 0.00071
Mg3 0.00070 -0.00030 0.00320
Mg4 0.00012 -0.00267 0.00008
Mg5 -0.00074 -0.00018 -0.00341
Mg6 -0.00030 0.00189 0.00260
Mg7 -0.00019 -0.00067 0.00118
Mg8 -0.00031 -0.00031 0.00135
Mg9 -0.00058 0.00651 -0.00133
Mg10 -0.00028 0.00760 -0.00060
Sn1 -0.04303 -0.06295 -0.03910
Sn2 0.00152 0.00193 -0.01360
Sn3 0.00008 0.00073 0.00121
Sn4 0.00023 0.00031 0.00201
Sn5 -0.00103 0.00274 0.00150
Sn6 -0.00004 0.00286 -0.00120
Sn7 0.00093 -0.00288 -0.00151
Sn8 -0.00069 -0.00373 0.00230

F21 moved by 0.00132 0.00015 0.01494; energy -92550.428264
O1 -0.00124 0.00179 0.00198
O2 -0.00019 -0.00288 -0.00713
O3 0.00507 -0.00027 0.02210
O4 0.00027 0.00188 0.00229
F1 0.00065 0.00118 0.00042
F2 0.00281 -0.00030 0.00442
F3 -0.00172 0.00200 0.00439
F4 0.00009 -0.00061 0.00224
F5 -0.00022 0.00069 0.00135
F6 0.00152 -0.00220 -0.00276
F7 -0.00006 0.00148 -0.00044
F8 -0.00001 0.00026 0.00223
F9 0.00000 -0.00022 0.00203
F10 0.00049 -0.00051 0.00154
F11 -0.00084 -0.00138 0.00158
F12 0.00025 0.00112 -0.00092
F13 0.00029 0.00177 -0.00134
F14 0.00000 0.00017 0.00098
F15 0.00025 0.00072 -0.00129
F16 -0.00002 0.00118 -0.00230
F17 0.00111 0.00127 -0.00111
F18 -0.00474 -0.00684 0.00316
F19 0.00021 0.00040 0.00026
F20 0.00027 -0.00101 0.00024
F21 -0.05215 -0.05114 -0.09488
F22 -0.00026 0.00093 0.00003
F23 -0.00038 -0.00138 0.00150
F24 0.00012 0.00011 0.00155
F25 -0.00025 0.00455 -0.00024
F26 -0.00127 -0.00393 -0.00135
F27 -0.00023 0.00034 0.00135
F28 0.00017 -0.00015 0.00094
Mg1 0.00059 0.00195 0.00160
Mg2 -0.00027 -0.00140 -0.00036
Mg3 -0.00094 -0.00377 -0.00547
Mg4 0.00034 0.00175 -0.00447
Mg5 -0.00157 0.00621 -0.00458
Mg6 0.00050 -0.00288 -0.00173
Mg7 -0.00021 0.00036 -0.00342
Mg8 -0.00030 -0.00005 -0.00295
Mg9 -0.00136 -0.00297 0.00502
Mg10 -0.00027 -0.00081 0.00291
Sn1 0.05968 0.05731 0.06428
Sn2 -0.00785 -0.00606 0.01589
Sn3 0.00015 0.00006 -0.00309
Sn4 0.00032 -0.00118 -0.00233
Sn5 0.00053 -0.00309 -0.00080
Sn6 -0.00049 -0.00069 0.00067
Sn7 -0.00378 0.00503 -0.00152
Sn8 0.00497 0.00133 -0.00248

F21 moved by -0.00132 -0.00015 -0.01494; energy -92550.428271
O1 0.00167 0.00039 -0.00325
O2 -0.00044 0.00431 0.00705
O3 -0.00371 -0.00115 -0.02244
O4 0.00015 -0.00216 -0.00257
F1 -0.00030 -0.00088 -0.00189
F2 -0.00289 0.00012 -0.00446
F3 0.00217 -0.00218 -0.00411
F4 0.00023 0.00044 -0.00242
F5 0.00017 -0.00080 -0.00144
F6 -0.00158 0.00248 0.00173
F7 0.00006 -0.00162 0.00109
F8 -0.00015 0.00005 -0.00228
F9 -0.00013 -0.00029 -0.00212
F10 -0.00038 -0.00015 -0.00293
F11 0.00012 0.00120 -0.00286
F12 0.00039 -0.00006 0.00049
F13 -0.00006 -0.00061 0.00057
F14 -0.00058 0.00048 -0.00121
F15 0.00014 0.00005 0.00188
F16 -0.00009 -0.00070 0.00230
F17 -0.00190 -0.00063 0.00236
F18 0.00503 0.00665 -0.00334
F19 0.00017 0.00005 0.00014
F20 -0.00023 0.00152 -0.00006
F21 0.04836 0.04843 0.09297
F22 -0.00050 -0.00079 0.00026
F23 0.00028 0.00164 -0.00162
F24 -0.00050 -0.00041 -0.00169
F25 0.00058 -0.00588 0.00025
F26 0.00124 0.00326 0.00050
F27 -0.00021 0.00033 -0.00146
F28 0.00041 0.00041 -0.00151
Mg1 -0.00053 -0.00362 -0.00114
Mg2 -0.00009 0.00045 -0.00103
Mg3 0.00121 0.00405 0.00538
Mg4 -0.00047 -0.00125 0.00484
Mg5 0.00131 -0.00675 0.00525
Mg6 -0.00051 0.00311 0.00014
Mg7 -0.00021 -0.00012 0.00456
Mg8 -0.00028 0.00021 0.00378
Mg9 0.00064 0.00135 -0.00425
Mg10 0.00015 0.00120 -0.00322
Sn1 -0.05448 -0.05337 -0.06482
Sn2 0.00813 0.00551 -0.01547
Sn3 -0.00019 0.00021 0.00384
Sn4 0.00024 -0.00016 0.00380
Sn5 -0.00108 0.00186 0.00180
Sn6 -0.00020 -0.00055 0.00127
Sn7 0.00301 -0.00493 0.00332
Sn8 -0.00415 -0.00061 0.00405

F22 moved by 0.01500 0.00000 0.00002; energy -92550.428592
O1 0.00961 -0.00667 0.00431
O2 0.00016 0.00276 -0.00071
O3 0.00098 0.00164 -0.00105
O4 0.00029 -0.00025 -0.00004
F1 0.00130 -0.00356 -0.00913
F2 0.00001 -0.00006 0.00009
F3 0.00019 0.00002 0.00025
F4 0.00015 -0.00005 -0.00014
F5 -0.00002 0.00002 0.00016
F6 -0.00058 0.00004 -0.00097
F7 0.00048 -0.00010 0.00043
F8 -0.00013 0.00039 0.00000
F9 0.00000 -0.00001 0.00002
F10 0.00019 0.00099 -0.00061
F11 -0.00040 0.00099 -0.00072
F12 0.02811 0.00284 0.00067
F13 -0.00051 -0.00459 0.00140
F14 0.00051 0.00006 0.00089
F15 0.00142 0.00152 -0.00368
F16 0.00222 0.00064 0.00738
F17 -0.00044 0.00051 0.00067
F18 0.00017 -0.00009 0.00018
F19 -0.00008 0.00007 0.00032
F20 0.00034 0.00008 0.00013
F21 0.00020 0.00022 0.00028
F22 -0.05481 0.00014 0.01029
F23 -0.00011 0.00005 0.00005
F24 -0.00133 -0.00047 -0.00116
F25 0.00635 -0.00954 -0.00300
F26 -0.00033 0.00019 -0.00066
F27 0.00059 0.00028 -0.00116
F28 -0.00029 0.00006 0.00066
Mg1 0.00041 -0.00118 -0.00097
Mg2 -0.00034 -0.00070 0.00011
Mg3 0.00008 -0.00006 -0.00026
Mg4 0.00000 0.00015 0.00007
Mg5 -0.00030 -0.00012 0.00040
Mg6 0.00002 0.00013 -0.00101
Mg7 -0.00006 -0.00062 0.00118
Mg8 -0.00037 -0.00078 -0.00039
Mg9 0.01089 -0.00673 -0.01881
Mg10 -0.00519 0.00150 -0.00074
Sn1 -0.00175 0.00118 -0.00178
Sn2 0.00125 0.00007 0.00072
Sn3 0.00095 0.00180 -0.00003
Sn4 0.00004 0.00050 0.00034
Sn5 -0.01338 0.00540 0.00522
Sn6 0.01313 0.01573 0.00863
Sn7 -0.00046 -0.00273 0.00184
Sn8 0.00084 -0.00158 0.00036

F22 moved by -0.01500 0.00000 -0.00002; energy -92550.428603
O1 -0.00930 0.00901 -0.00541
O2 -0.00078 -0.00136 0.00070
O3 0.00021 -0.00318 -0.00013
O4 0.00014 0.00001 -0.00021
F1 -0.00093 0.00391 0.00780
F2 0.00000 -0.00014 0.00001
F3 0.00019 -0.00014 0.00013
F4 0.00017 -0.00013 -0.00001
F5 -0.00003 -0.00011 -0.00024
F6 0.00053 0.00021 -0.00008
F7 -0.00049 -0.00004 0.00019
F8 -0.00002 -0.00008 -0.00003
F9 -0.00012 -0.00051 -0.00008
F10 -0.00010 -0.00166 -0.00079
F11 -0.00030 -0.00118 -0.00056
F12 -0.02725 -0.00150 -0.00105
F13 0.00076 0.00560 -0.00210
F14 -0.00109 0.00060 -0.00112
F15 -0.00106 -0.00076 0.00423
F16 -0.00231 -0.00016 -0.00750
F17 -0.00030 0.00017 0.00056
F18 0.00002 -0.00025 -0.00030
F19 0.00046 0.00038 0.00008
F20 -0.00030 0.00040 0.00004
F21 -0.00060 0.00037 0.00011
F22 0.05419 -0.00062 -0.01064
F23 0.00001 0.00018 -0.00015
F24 0.00098 0.00017 0.00106
F25 -0.00602 0.00804 0.00295
F26 0.00028 -0.00081 -0.00015
F27 -0.00104 0.00037 0.00110
F28 0.00088 0.00021 -0.00123
Mg1 -0.00035 -0.00046 0.00144
Mg2 -0.00001 -0.00026 -0.00149
Mg3 0.00017 0.00026 0.00009
Mg4 -0.00014 0.00037 0.00025
Mg5 0.00002 -0.00030 0.00021
Mg6 -0.00004 0.00007 -0.00056
Mg7 -0.00036 0.00090 -0.00009
Mg8 -0.00021 0.00093 0.00120
Mg9 -0.01203 0.00512 0.01975
Mg10 0.00507 -0.00114 0.00056
Sn1 0.00379 -0.00036 -0.00058
Sn2 -0.00097 -0.00049 -0.00021
Sn3 -0.00098 -0.00154 0.00073
Sn4 0.00053 -0.00187 0.00111
Sn5 0.01288 -0.00670 -0.00440
Sn6 -0.01376 -0.01658 -0.00628
Sn7 -0.00026 0.00280 -0.00009
Sn8 -0.00009 0.00236 0.00120

F22 moved by 0.00006 0.01500 0.00000; energy -92550.428425
O1 0.00685 -0.01467 -0.00356
O2 0.00177 0.00762 -0.00211
O3 -0.00022 0.00576 -0.00381
O4 0.00016 0.00019 0.00139
F1 -0.00385 -0.00393 0.00296
F2 0.00005 0.00037 0.00048
F3 0.00022 0.00040 0.00053
F4 0.00014 0.00006 0.00036
F5 0.00000 0.00019 0.00075
F6 -0.00008 0.00047 0.00182
F7 -0.00006 -0.00058 0.00031
F8 -0.00013 0.00071 0.00027
F9 0.00002 0.00035 0.00028
F10 0.00134 0.00313 -0.00037
F11 -0.00113 0.00483 -0.00229
F12 0.00178 -0.00336 -0.00088
F13 -0.00224 0.01347 -0.00687
F14 0.00174 -0.00019 0.00268
F15 0.00032 -0.00174 -0.00072
F16 0.00192 -0.00226 0.00297
F17 -0.00052 0.00048 0.00126
F18 0.00012 0.00006 0.00089
F19 0.00016 -0.00038 0.00083
F20 0.00008 -0.00029 0.00080
F21 0.00178 0.00261 0.00085
F22 -0.00087 -0.07787 -0.05716
F23 -0.00003 0.00005 0.00089
F24 -0.00132 -0.00103 -0.00138
F25 -0.01213 0.01046 0.00439
F26 -0.00119 0.00095 -0.00224
F27 0.00057 -0.00038 -0.00137
F28 -0.00092 0.00002 0.00213
Mg1 -0.00028 -0.00030 -0.00209
Mg2 0.00007 0.00043 -0.00160
Mg3 0.00018 -0.00064 -0.00105
Mg4 -0.00002 -0.00041 -0.00080
Mg5 0.00003 -0.00048 -0.00140
Mg6 -0.00026 0.00015 -0.00164
Mg7 -0.00014 -0.00096 0.00093
Mg8 -0.00055 -0.00246 -0.00140
Mg9 -0.00474 0.01517 0.02203
Mg10 0.00088 0.00335 0.00290
Sn1 0.00427 -0.00498 -0.00004
Sn2 -0.00174 -0.00508 0.00371
Sn3 0.00030 0.00280 -0.00005
Sn4 0.00005 0.00124 -0.00239
Sn5 -0.00509 0.01243 0.00773
Sn6 0.01194 0.05065 0.02560
Sn7 0.00053 -0.00901 0.00368
Sn8 0.00026 -0.00727 0.00177

F22 moved by -0.00006 -0.01500 0.00000; energy -92550.428436
O1 -0.00650 0.01679 0.00221
O2 -0.00237 -0.00618 0.00206
O3 0.00142 -0.00726 0.00263
O4 0.00026 -0.00044 -0.00164
F1 0.00421 0.00419 -0.00446
F2 -0.00004 -0.00057 -0.00039
F3 0.00016 -0.00052 -0.00015
F4 0.00017 -0.00024 -0.00052
F5 -0.00005 -0.00028 -0.00082
F6 0.00002 -0.00020 -0.00286
F7 0.00004 0.00042 0.00031
F8 -0.00002 -0.00040 -0.00029
F9 -0.00015 -0.00086 -0.00034
F10 -0.00126 -0.00377 -0.00102
F11 0.00044 -0.00502 0.00103
F12 -0.00115 0.00433 0.00037
F13 0.00226 -0.01210 0.00593
F14 -0.00228 0.00083 -0.00286
F15 0.00004 0.00247 0.00136
F16 -0.00198 0.00279 -0.00287
F17 -0.00021 0.00020 -0.00003
F18 0.00007 -0.00038 -0.00102
F19 0.00022 0.00082 -0.00041
F20 -0.00004 0.00078 -0.00062
F21 -0.00218 -0.00204 -0.00048
F22 -0.00134 0.07559 0.05601
F23 -0.00007 0.00019 -0.00099
F24 0.00094 0.00074 0.00126
F25 0.01270 -0.01197 -0.00451
F26 0.00117 -0.00162 0.00142
F27 -0.00100 0.00105 0.00129
F28 0.00149 0.00024 -0.00266
Mg1 0.00034 -0.00137 0.00253
Mg2 -0.00042 -0.00136 0.00018
Mg3 0.00008 0.00085 0.00087
Mg4 -0.00012 0.00092 0.00112
Mg5 -0.00031 0.00005 0.00201
Mg6 0.00025 0.00006 0.00006
Mg7 -0.00028 0.00120 0.00016
Mg8 -0.00003 0.00259 0.00216
Mg9 0.00416 -0.01675 -0.02190
Mg10 -0.00100 -0.00280 -0.00321
Sn1 -0.00223 0.00578 -0.00235
Sn2 0.00199 0.00469 -0.00320
Sn3 -0.00034 -0.00253 0.00078
Sn4 0.00051 -0.00256 0.00380
Sn5 0.00450 -0.01384 -0.00663
Sn6 -0.01128 -0.04945 -0.02123
Sn7 -0.00126 0.00903 -0.00190
Sn8 0.00049 0.00801 -0.00021

F22 moved by 0.00132 0.00015 0.01494; energy -92550.427883
O1 0.00718 -0.00132 0.01094
O2 0.00054 0.00247 -0.00689
O3 0.00195 0.00243 -0.00670
O4 0.00001 0.00104 0.00467
F1 -0.00790 0.00323 0.01271
F2 0.00006 0.00042 0.00113
F3 0.00032 0.00018 0.00117
F4 0.00012 0.00010 0.00174
F5 -0.00006 -0.00005 0.00163
F6 -0.00069 0.00293 0.00390
F7 -0.00041 -0.00236 0.00272
F8 -0.00008 0.00035 0.00113
F9 -0.00001 -0.00011 0.00108
F10 0.00031 0.00025 -0.00046
F11 -0.00027 0.00164 -0.00117
F12 0.00269 0.00054 -0.01002
F13 0.00128 -0.01036 -0.00151
F14 0.00100 0.00049 0.00198
F15 -0.00454 -0.00392 0.00778
F16 0.00811 0.00157 0.01422
F17 -0.00044 -0.00070 0.00187
F18 0.00012 0.00105 0.00134
F19 0.00023 -0.00079 0.00292
F20 0.00019 0.00041 0.00294
F21 -0.00031 0.00102 0.00010
F22 0.00416 -0.05674 -0.14955
F23 -0.00002 0.00009 0.00294
F24 -0.00085 -0.00107 -0.00029
F25 -0.00898 0.00905 -0.00194
F26 0.00025 -0.00140 -0.00358
F27 0.00013 -0.00082 0.00050
F28 -0.00040 0.00031 0.00144
Mg1 -0.00011 -0.00277 -0.00733
Mg2 0.00026 0.00230 -0.00714
Mg3 0.00038 -0.00031 -0.00261
Mg4 -0.00006 -0.00039 -0.00257
Mg5 0.00020 -0.00176 -0.00379
Mg6 -0.00040 0.00135 -0.00422
Mg7 -0.00040 0.00060 -0.00133
Mg8 -0.00040 -0.00144 -0.00210
Mg9 -0.01438 0.02003 0.07291
Mg10 -0.00296 0.00823 0.00277
Sn1 0.00316 -0.00390 0.00494
Sn2 0.00111 0.00288 0.00464
Sn3 0.00164 0.00330 -0.00588
Sn4 0.00023 -0.00148 -0.00494
Sn5 0.00010 0.00158 0.01073
Sn6 0.00840 0.02672 0.03703
Sn7 -0.00007 -0.00442 0.00528
Sn8 -0.00036 -0.00034 0.00490

F22 moved by -0.00132 -0.00015 -0.01494; energy -92550.427855
O1 -0.00649 0.00350 -0.01191
O2 -0.00115 -0.00102 0.00691
O3 -0.00079 -0.00394 0.00557
O4 0.00041 -0.00128 -0.00495
F1 0.00790 -0.00266 -0.01357
F2 -0.00005 -0.00063 -0.00103
F3 0.00006 -0.00030 -0.00079
F4 0.00020 -0.00028 -0.00191
F5 0.00002 -0.00004 -0.00172
F6 0.00065 -0.00273 -0.00501
F7 0.00041 0.00226 -0.00211
F8 -0.00007 -0.00004 -0.00117
F9 -0.00012 -0.00040 -0.00116
F10 -0.00021 -0.00089 -0.00094
F11 -0.00043 -0.00181 -0.00012
F12 -0.00210 0.00047 0.00961
F13 -0.00110 0.01142 0.00089
F14 -0.00159 0.00017 -0.00221
F15 0.00502 0.00474 -0.00730
F16 -0.00846 -0.00112 -0.01463
F17 -0.00030 0.00141 -0.00064
F18 0.00007 -0.00141 -0.00146
F19 0.00015 0.00125 -0.00254
F20 -0.00015 0.00007 -0.00280
F21 -0.00009 -0.00043 0.00029
F22 -0.00754 0.05757 0.15481
F23 -0.00008 0.00013 -0.00306
F24 0.00045 0.00075 0.00013
F25 0.00931 -0.01042 0.00205
F26 -0.00028 0.00077 0.00278
F27 -0.00056 0.00147 -0.00061
F28 0.00099 -0.00003 -0.00202
Mg1 0.00017 0.00116 0.00788
Mg2 -0.00062 -0.00329 0.00582
Mg3 -0.00013 0.00051 0.00245
Mg4 -0.00008 0.00093 0.00291
Mg5 -0.00049 0.00137 0.00444
Mg6 0.00039 -0.00117 0.00267
Mg7 -0.00002 -0.00035 0.00246
Mg8 -0.00017 0.00158 0.00293
Mg9 0.01565 -0.02470 -0.07919
Mg10 0.00287 -0.00787 -0.00317
Sn1 -0.00109 0.00474 -0.00736
Sn2 -0.00082 -0.00331 -0.00417
Sn3 -0.00166 -0.00299 0.00662
Sn4 0.00033 0.00011 0.00640
Sn5 -0.00077 -0.00281 -0.00955
Sn6 -0.00809 -0.02585 -0.03361
Sn7 -0.00065 0.00446 -0.00353
Sn8 0.00112 0.00103 -0.00337

F23 moved by 0.01500 0.00000 0.00002; energy -92550.428260
O1 0.00088 0.00097 -0.00127
O2 -0.00035 0.00082 0.00000
O3 0.00083 -0.00060 -0.00086
O4 0.00060 0.00008 0.00002
F1 0.00018 0.00018 -0.00068
F2 0.00070 -0.01571 0.00400
F3 0.00077 0.00146 0.00004
F4 0.02168 0.00120 0.00150
F5 -0.00032 -0.00020 -0.00028
F6 -0.00251 0.00196 0.01403
F7 0.00009 0.00001 0.00033
F8 -0.00037 0.00172 0.00129
F9 0.00030 -0.00011 -0.00033
F10 0.00011 -0.00031 -0.00058
F11 -0.00041 -0.00006 -0.00059
F12 0.00037 0.00055 -0.00027
F13 0.00008 0.00054 -0.00037
F14 -0.00042 0.00072 -0.00026
F15 0.00040 0.00075 0.00040
F16 -0.00063 0.00003 -0.00078
F17 -0.00048 -0.00027 0.00082
F18 0.01847 0.00700 -0.01664
F19 -0.00245 -0.00044 -0.00008
F20 0.00990 0.00097 0.00127
F21 0.00015 0.00056 -0.00017
F22 -0.00043 0.00009 0.00019
F23 -0.09978 -0.00077 -0.00616
F24 -0.00114 -0.00153 -0.00004
F25 0.00056 -0.00094 0.00040
F26 -0.00003 -0.00022 -0.00041
F27 -0.00015 0.00105 -0.00020
F28 0.00029 0.00006 -0.00024
Mg1 0.01599 -0.00281 -0.00553
Mg2 -0.00037 -0.00138 -0.00097
Mg3 -0.00139 0.00159 0.00063
Mg4 0.01825 0.01135 -0.00219
Mg5 0.02168 -0.00533 0.01096
Mg6 0.00026 0.00015 -0.00076
Mg7 -0.00174 -0.00009 -0.00050
Mg8 0.00026 -0.00043 0.00040
Mg9 0.00008 -0.00164 -0.00101
Mg10 -0.00028 0.00025 -0.00013
Sn1 0.00063 0.00011 0.00033
Sn2 0.00010 -0.00036 0.00004
Sn3 0.00132 0.00084 0.00056
Sn4 -0.00093 -0.00080 0.00070
Sn5 -0.00052 -0.00046 0.00062
Sn6 -0.00027 -0.00080 0.00109
Sn7 -0.00034 -0.00012 0.00090
Sn8 0.00037 0.00051 0.00080

F23 moved by -0.01500 0.00000 -0.00002; energy -92550.428273
O1 -0.00050 0.00121 0.00011
O2 -0.00026 0.00062 -0.00002
O3 0.00036 -0.00090 -0.00032
O4 -0.00017 -0.00031 -0.00029
F1 0.00017 0.00014 -0.00078
F2 -0.00089 0.01553 -0.00389
F3 -0.00039 -0.00159 0.00034
F4 -0.02151 -0.00166 -0.00183
F5 0.00027 0.00011 0.00020
F6 0.00229 -0.00175 -0.01524
F7 -0.00010 -0.00013 0.00028
F8 0.00026 -0.00140 -0.00130
F9 -0.00043 -0.00042 0.00026
F10 -0.00001 -0.00034 -0.00082
F11 -0.00030 -0.00012 -0.00069
F12 0.00026 0.00051 -0.00014
F13 0.00011 0.00050 -0.00032
F14 -0.00016 -0.00008 0.00004
F15 -0.00002 0.00001 0.00018
F16 0.00053 0.00044 0.00075
F17 -0.00026 0.00095 0.00040
F18 -0.01846 -0.00755 0.01698
F19 0.00283 0.00079 0.00045
F20 -0.00982 -0.00034 -0.00099
F21 -0.00055 0.00003 0.00056
F22 -0.00032 0.00005 0.00011
F23 0.09747 0.00306 0.00305
F24 0.00077 0.00124 -0.00011
F25 -0.00023 -0.00045 -0.00038
F26 -0.00001 -0.00042 -0.00040
F27 -0.00030 -0.00037 0.00008
F28 0.00030 0.00021 -0.00033
Mg1 -0.01628 0.00169 0.00676
Mg2 0.00006 0.00038 -0.00041
Mg3 0.00167 -0.00139 -0.00082
Mg4 -0.01879 -0.01194 0.00256
Mg5 -0.01838 0.00397 -0.00848
Mg6 -0.00029 0.00005 -0.00080
Mg7 0.00130 0.00039 0.00169
Mg8 -0.00083 0.00058 0.00040
Mg9 -0.00081 0.00002 0.00184
Mg10 0.00017 0.00017 -0.00016
Sn1 0.00141 0.00071 -0.00272
Sn2 0.00017 -0.00007 0.00048
Sn3 -0.00135 -0.00063 0.00017
Sn4 0.00150 -0.00055 0.00077
Sn5 -0.00001 -0.00079 0.00037
Sn6 -0.00043 -0.00042 0.00081
Sn7 -0.00038 0.00017 0.00085
Sn8 0.00037 0.00023 0.00075

F23 moved by 0.00006 0.01500 0.00000; energy -92550.428148
O1 0.00236 0.00119 -0.00678
O2 -0.00024 0.00079 -0.00075
O3 0.00069 -0.00061 -0.00103
O4 0.00007 0.00392 0.00016
F1 0.00005 0.00002 -0.00136
F2 -0.01546 0.03200 -0.01052
F3 0.00098 0.00458 -0.00072
F4 0.00281 -0.00254 0.00202
F5 0.00035 0.00343 0.00003
F6 0.00195 -0.00767 0.00487
F7 -0.00037 0.00156 0.00079
F8 0.00193 0.00513 0.00599
F9 -0.00013 0.00160 0.00190
F10 0.00014 0.00006 0.00073
F11 -0.00045 -0.00002 0.00052
F12 0.00054 0.00060 -0.00035
F13 0.00040 0.00163 -0.00052
F14 -0.00087 0.00252 -0.00031
F15 0.00048 0.00061 0.00140
F16 -0.00023 -0.00011 0.00178
F17 0.00022 0.00462 0.00012
F18 0.00801 -0.00503 -0.00838
F19 0.00054 0.01712 0.00547
F20 0.00060 -0.00053 0.00208
F21 -0.00055 0.00017 -0.00129
F22 -0.00044 0.00000 0.00014
F23 -0.00117 -0.11380 0.00161
F24 -0.00215 -0.00349 0.00075
F25 0.00061 -0.00139 0.00022
F26 -0.00043 0.00051 -0.00057
F27 0.00093 -0.00309 0.00151
F28 0.00109 0.00250 -0.00039
Mg1 -0.00356 0.02005 0.00731
Mg2 -0.00283 -0.00557 -0.00264
Mg3 0.00202 -0.00953 -0.00182
Mg4 0.00969 0.03609 -0.00143
Mg5 -0.00620 0.02198 -0.00004
Mg6 0.00098 -0.00816 -0.00009
Mg7 -0.00137 0.00163 -0.00511
Mg8 0.00023 -0.00464 -0.00244
Mg9 -0.00058 0.00026 -0.00099
Mg10 -0.00008 -0.00102 -0.00107
Sn1 0.00109 0.00131 0.00079
Sn2 -0.00017 -0.00197 0.00184
Sn3 -0.00061 0.00934 0.00145
Sn4 0.00036 -0.00491 0.00175
Sn5 -0.00138 0.00122 0.00083
Sn6 0.00017 -0.00225 0.00195
Sn7 -0.00042 -0.00114 0.00047
Sn8 0.00042 0.00112 0.00014

F23 moved by -0.00006 -0.01500 0.00000; energy -92550.428125
O1 -0.00196 0.00100 0.00554
O2 -0.00036 0.00065 0.00074
O3 0.00051 -0.00089 -0.00016
O4 0.00036 -0.00418 -0.00045
F1 0.00029 0.00030 -0.00011
F2 0.01600 -0.03317 0.01104
F3 -0.00061 -0.00471 0.00112
F4 -0.00251 0.00245 -0.00215
F5 -0.00040 -0.00353 -0.00012
F6 -0.00208 0.00781 -0.00627
F7 0.00035 -0.00170 -0.00016
F8 -0.00213 -0.00488 -0.00608
F9 0.00001 -0.00210 -0.00198
F10 -0.00005 -0.00071 -0.00213
F11 -0.00025 -0.00016 -0.00181
F12 0.00009 0.00045 -0.00007
F13 -0.00021 -0.00059 -0.00018
F14 0.00030 -0.00188 0.00009
F15 -0.00009 0.00013 -0.00082
F16 0.00012 0.00057 -0.00181
F17 -0.00095 -0.00393 0.00112
F18 -0.00776 0.00482 0.00820
F19 -0.00016 -0.01620 -0.00486
F20 -0.00057 0.00096 -0.00189
F21 0.00017 0.00044 0.00167
F22 -0.00031 0.00014 0.00016
F23 0.00350 0.11803 -0.00308
F24 0.00176 0.00318 -0.00087
F25 -0.00028 0.00001 -0.00021
F26 0.00039 -0.00114 -0.00024
F27 -0.00135 0.00374 -0.00160
F28 -0.00051 -0.00225 -0.00017
Mg1 0.00304 -0.02120 -0.00593
Mg2 0.00243 0.00464 0.00125
Mg3 -0.00179 0.00976 0.00168
Mg4 -0.01220 -0.03961 0.00201
Mg5 0.00602 -0.02233 0.00068
Mg6 -0.00096 0.00834 -0.00147
Mg7 0.00097 -0.00141 0.00620
Mg8 -0.00081 0.00480 0.00327
Mg9 -0.00015 -0.00185 0.00186
Mg10 -0.00002 0.00146 0.00078
Sn1 0.00095 -0.00051 -0.00314
Sn2 0.00044 0.00152 -0.00135
Sn3 0.00057 -0.00905 -0.00080
Sn4 0.00021 0.00359 -0.00027
Sn5 0.00084 -0.00245 0.00016
Sn6 -0.00086 0.00103 -0.00004
Sn7 -0.00029 0.00117 0.00129
Sn8 0.00032 -0.00040 0.00141

F23 moved by 0.00132 0.00015 0.01494; energy -92550.428183
O1 -0.00423 0.00073 0.01241
O2 -0.00040 0.00082 0.00287
O3 -0.00076 -0.00207 0.00268
O4 0.00041 -0.00146 -0.00554
F1 0.00031 0.00035 0.00054
F2 0.00402 -0.01295 -0.00505
F3 0.00015 -0.00108 -0.00150
F4 0.00458 0.00198 -0.00497
F5 -0.00011 0.00002 -0.00216
F6 0.01173 0.00577 0.04249
F7 -0.00015 0.00100 -0.00035
F8 0.00119 0.00458 0.00126
F9 0.00005 0.00039 -0.00129
F10 0.00002 0.00042 0.00083
F11 -0.00043 -0.00064 0.00084
F12 -0.00016 -0.00023 0.00280
F13 0.00015 0.00042 0.00120
F14 -0.00029 -0.00199 0.00054
F15 0.00109 0.00265 0.00174
F16 -0.00153 0.00251 0.00338
F17 0.00002 0.00080 0.00004
F18 -0.01518 -0.00714 0.00710
F19 -0.00013 0.00778 -0.00168
F20 0.00108 0.00337 -0.00268
F21 0.00010 -0.00043 0.00168
F22 -0.00028 0.00100 0.00313
F23 -0.01327 0.00039 -0.10948
F24 0.00048 0.00091 0.00050
F25 0.00157 -0.00170 0.00347
F26 0.00019 -0.00051 0.00085
F27 -0.00035 0.00047 0.00093
F28 0.00003 -0.00106 0.00026
Mg1 -0.00538 0.00524 0.02772
Mg2 -0.00169 -0.00486 0.00172
Mg3 -0.00082 0.00207 0.00380
Mg4 0.00059 0.00085 0.01766
Mg5 0.01270 -0.00147 0.02694
Mg6 0.00117 -0.00137 0.00204
Mg7 -0.00101 -0.00190 -0.00072
Mg8 0.00032 -0.00025 0.00060
Mg9 -0.00011 -0.00446 -0.00924
Mg10 0.00001 -0.00161 -0.00324
Sn1 0.00034 0.00219 -0.00668
Sn2 0.00070 0.00076 -0.00262
Sn3 0.00170 -0.00407 -0.00763
Sn4 0.00052 0.00398 0.00425
Sn5 0.00204 -0.00219 -0.00374
Sn6 -0.00153 0.00165 -0.00364
Sn7 -0.00033 0.00091 -0.00164
Sn8 0.00089 -0.00045 -0.00243

F23 moved by -0.00132 -0.00015 -0.01494; energy -92550.428201
O1 0.00470 0.00143 -0.01383
O2 -0.00020 0.00062 -0.00292
O3 0.00195 0.00056 -0.00387
O4 0.00002 0.00125 0.00535
F1 0.00004 -0.00003 -0.00201
F2 -0.00409 0.01293 0.00500
F3 0.00023 0.00101 0.00187
F4 -0.00431 -0.00214 0.00493
F5 0.00006 -0.00009 0.00211
F6 -0.01126 -0.00537 -0.04207
F7 0.00014 -0.00113 0.00095
F8 -0.00136 -0.00432 -0.00126
F9 -0.00017 -0.00088 0.00126
F10 0.00008 -0.00107 -0.00222
F11 -0.00028 0.00046 -0.00211
F12 0.00080 0.00130 -0.00325
F13 0.00004 0.00062 -0.00191
F14 -0.00028 0.00268 -0.00076
F15 -0.00069 -0.00187 -0.00119
F16 0.00140 -0.00202 -0.00343
F17 -0.00076 -0.00010 0.00116
F18 0.01517 0.00672 -0.00725
F19 0.00050 -0.00740 0.00204
F20 -0.00103 -0.00294 0.00280
F21 -0.00050 0.00102 -0.00132
F22 -0.00047 -0.00086 -0.00284
F23 0.01293 -0.00167 0.10607
F24 -0.00085 -0.00122 -0.00061
F25 -0.00122 0.00029 -0.00344
F26 -0.00023 -0.00012 -0.00168
F27 -0.00007 0.00020 -0.00102
F28 0.00055 0.00134 -0.00082
Mg1 0.00413 -0.00541 -0.02539
Mg2 0.00135 0.00394 -0.00307
Mg3 0.00109 -0.00195 -0.00401
Mg4 -0.00068 -0.00021 -0.01748
Mg5 -0.01170 0.00076 -0.02590
Mg6 -0.00120 0.00156 -0.00361
Mg7 0.00060 0.00217 0.00174
Mg8 -0.00090 0.00036 0.00016
Mg9 -0.00061 0.00279 0.01005
Mg10 -0.00012 0.00203 0.00300
Sn1 0.00169 -0.00135 0.00435
Sn2 -0.00043 -0.00120 0.00318
Sn3 -0.00178 0.00446 0.00843
Sn4 0.00004 -0.00540 -0.00288
Sn5 -0.00261 0.00097 0.00474
Sn6 0.00085 -0.00291 0.00559
Sn7 -0.00039 -0.00089 0.00341
Sn8 -0.00015 0.00120 0.00398

F24 moved by 0.01500 0.00000 0.00002; energy -92550.428218
O1 0.00536 0.00238 -0.01300
O2 -0.00080 0.00029 -0.00007
O3 0.00153 -0.00038 -0.00073
O4 -0.00058 0.00147 0.00199
F1 -0.00038 -0.00170 -0.00130
F2 0.00042 0.00012 -0.00011
F3 0.00016 0.00099 0.00016
F4 0.00190 0.00112 -0.00721
F5 0.00023 0.00125 0.00028
F6 0.00002 -0.00021 -0.00002
F7 0.00000 0.00005 0.00111
F8 -0.00219 -0.00024 0.00026
F9 0.00102 0.00209 -0.00092
F10 0.00081 0.00778 0.00439
F11 -0.00038 0.00088 -0.00079
F12 0.00225 -0.00339 0.00107
F13 -0.00004 0.00077 -0.00056
F14 0.00039 0.00286 -0.00085
F15 0.00027 0.00023 0.00091
F16 -0.00012 0.00004 0.00051
F17 -0.00057 0.00096 0.00148
F18 -0.00029 -0.00067 -0.00037
F19 0.00012 0.00031 0.00172
F20 0.00023 -0.00068 0.00058
F21 0.00033 0.00068 0.00046
F22 -0.00153 -0.00105 -0.00039
F23 -0.00101 -0.00183 0.00071
F24 -0.10540 -0.06592 -0.00906
F25 0.00074 -0.00039 0.00050
F26 -0.00003 -0.00014 -0.00048
F27 0.03586 -0.00461 -0.00120
F28 0.00136 0.00413 -0.00185
Mg1 0.00052 0.00059 -0.00112
Mg2 -0.00045 -0.00055 -0.00262
Mg3 0.00000 -0.00219 -0.00005
Mg4 0.00163 -0.00014 0.00141
Mg5 -0.00161 0.00157 0.00101
Mg6 -0.00010 -0.00138 -0.00226
Mg7 0.01037 0.00884 -0.00284
Mg8 -0.00059 -0.00365 0.00062
Mg9 -0.00047 -0.00034 -0.00028
Mg10 0.00008 0.00047 -0.00127
Sn1 0.00075 -0.00058 -0.00185
Sn2 0.00004 -0.00076 0.00029
Sn3 0.05451 0.05198 0.03180
Sn4 0.00207 -0.00600 0.00056
Sn5 -0.00833 0.00990 -0.00308
Sn6 0.00137 -0.00215 0.00484
Sn7 -0.00082 -0.00279 -0.00070
Sn8 0.00138 0.00008 -0.00170

F24 moved by -0.01500 0.00000 -0.00002; energy -92550.428241
O1 -0.00486 -0.00011 0.01167
O2 0.00020 0.00116 0.00005
O3 -0.00037 -0.00111 -0.00043
O4 0.00101 -0.00171 -0.00225
F1 0.00076 0.00200 -0.00014
F2 -0.00041 -0.00032 0.00020
F3 0.00023 -0.00110 0.00021
F4 -0.00152 -0.00131 0.00706
F5 -0.00028 -0.00133 -0.00036
F6 -0.00007 0.00045 -0.00105
F7 -0.00001 -0.00018 -0.00051
F8 0.00198 0.00066 -0.00036
F9 -0.00114 -0.00261 0.00087
F10 -0.00065 -0.00842 -0.00575
F11 -0.00033 -0.00105 -0.00048
F12 -0.00163 0.00448 -0.00152
F13 0.00022 0.00027 -0.00014
F14 -0.00095 -0.00219 0.00063
F15 0.00012 0.00053 -0.00035
F16 0.00000 0.00044 -0.00055
F17 -0.00016 -0.00027 -0.00026
F18 0.00048 0.00033 0.00024
F19 0.00025 0.00014 -0.00132
F20 -0.00019 0.00116 -0.00042
F21 -0.00072 -0.00009 -0.00007
F22 0.00078 0.00120 0.00069
F23 0.00090 0.00206 -0.00083
F24 0.10167 0.06343 0.00664
F25 -0.00040 -0.00101 -0.00047
F26 -0.00001 -0.00049 -0.00034
F27 -0.03658 0.00509 0.00127
F28 -0.00077 -0.00386 0.00129
Mg1 -0.00046 -0.00222 0.00162
Mg2 0.00010 -0.00041 0.00126
Mg3 0.00025 0.00238 -0.00012
Mg4 -0.00176 0.00066 -0.00103
Mg5 0.00133 -0.00198 -0.00037
Mg6 0.00009 0.00156 0.00070
Mg7 -0.01157 -0.00989 0.00445
Mg8 0.00005 0.00375 0.00016
Mg9 -0.00025 -0.00130 0.00110
Mg10 -0.00019 -0.00005 0.00101
Sn1 0.00129 0.00141 -0.00052
Sn2 0.00023 0.00031 0.00023
Sn3 -0.05025 -0.04806 -0.02944
Sn4 -0.00159 0.00459 0.00087
Sn5 0.00774 -0.01120 0.00419
Sn6 -0.00202 0.00089 -0.00292
Sn7 0.00010 0.00280 0.00244
Sn8 -0.00060 0.00062 0.00319

F24 moved by 0.00006 0.01500 0.00000; energy -92550.428256
O1 0.00348 0.00200 -0.00920
O2 0.00018 0.00325 0.00167
O3 -0.00194 0.00081 0.00116
O4 -0.00135 0.00449 0.00496
F1 -0.00061 0.00329 -0.00687
F2 0.00003 -0.00004 -0.00083
F3 0.00066 0.00206 -0.00060
F4 0.00316 -0.00179 -0.00673
F5 0.00007 0.00295 -0.00043
F6 0.00005 -0.00047 -0.00019
F7 0.00017 0.00021 0.00148
F8 -0.00453 0.01234 -0.00953
F9 0.00118 0.00334 -0.00172
F10 0.00394 0.01464 0.01044
F11 -0.00045 0.00096 0.00028
F12 0.00094 0.00018 -0.00081
F13 0.00007 0.00140 -0.00034
F14 -0.00151 0.00450 -0.00143
F15 0.00019 0.00025 0.00075
F16 -0.00003 -0.00018 0.00033
F17 -0.00096 0.00144 0.00161
F18 -0.00023 -0.00102 -0.00063
F19 0.00021 0.00025 0.00182
F20 0.00021 -0.00117 0.00088
F21 -0.00005 0.00048 0.00044
F22 -0.00070 -0.00082 -0.00073
F23 -0.00144 -0.00322 0.00118
F24 -0.06549 -0.09939 -0.00254
F25 -0.00013 -0.00165 0.00097
F26 -0.00009 0.00045 -0.00040
F27 0.00621 -0.01185 -0.00329
F28 0.00301 0.00814 -0.00283
Mg1 0.00026 0.00130 -0.00106
Mg2 -0.00001 -0.00048 -0.00326
Mg3 0.00051 -0.00427 0.00111
Mg4 0.00100 0.00118 0.00614
Mg5 -0.00134 0.00266 0.00128
Mg6 -0.00091 -0.00264 -0.00224
Mg7 0.00801 0.02402 -0.00651
Mg8 0.00073 -0.00910 -0.00032
Mg9 -0.00051 0.00037 0.00012
Mg10 -0.00016 -0.00031 -0.00059
Sn1 0.00137 0.00134 -0.00249
Sn2 0.00036 -0.00167 -0.00113
Sn3 0.04328 0.05436 0.02570
Sn4 0.00322 -0.00789 0.00114
Sn5 -0.00126 0.00807 0.00382
Sn6 -0.00058 -0.00444 0.00532
Sn7 -0.00146 -0.00602 -0.00226
Sn8 0.00327 -0.00216 -0.00363

F24 moved by -0.00006 -0.01500 0.00000; energy -92550.428253
O1 -0.00303 0.00019 0.00799
O2 -0.00077 -0.00179 -0.00169
O3 0.00313 -0.00229 -0.00235
O4 0.00177 -0.00473 -0.00520
F1 0.00091 -0.00282 0.00529
F2 -0.00001 -0.00016 0.00093
F3 -0.00028 -0.00218 0.00099
F4 -0.00283 0.00167 0.00653
F5 -0.00011 -0.00306 0.00036
F6 -0.00010 0.00071 -0.00087
F7 -0.00018 -0.00035 -0.00086
F8 0.00448 -0.01227 0.00976
F9 -0.00132 -0.00387 0.00167
F10 -0.00400 -0.01569 -0.01210
F11 -0.00026 -0.00112 -0.00159
F12 -0.00029 0.00082 0.00041
F13 0.00012 -0.00036 -0.00036
F14 0.00093 -0.00386 0.00121
F15 0.00021 0.00051 -0.00017
F16 -0.00009 0.00066 -0.00035
F17 0.00022 -0.00075 -0.00038
F18 0.00042 0.00068 0.00051
F19 0.00017 0.00019 -0.00143
F20 -0.00017 0.00165 -0.00071
F21 -0.00034 0.00012 -0.00005
F22 -0.00005 0.00095 0.00103
F23 0.00133 0.00346 -0.00127
F24 0.06462 0.10056 0.00031
F25 0.00047 0.00026 -0.00093
F26 0.00005 -0.00108 -0.00042
F27 -0.00664 0.01257 0.00315
F28 -0.00243 -0.00788 0.00225
Mg1 -0.00020 -0.00294 0.00155
Mg2 -0.00034 -0.00047 0.00189
Mg3 -0.00026 0.00448 -0.00130
Mg4 -0.00112 -0.00069 -0.00585
Mg5 0.00106 -0.00309 -0.00066
Mg6 0.00089 0.00285 0.00067
Mg7 -0.01047 -0.02637 0.00889
Mg8 -0.00133 0.00930 0.00113
Mg9 -0.00022 -0.00201 0.00068
Mg10 0.00006 0.00075 0.00030
Sn1 0.00066 -0.00054 0.00011
Sn2 -0.00009 0.00124 0.00165
Sn3 -0.04056 -0.05276 -0.02411
Sn4 -0.00273 0.00664 0.00035
Sn5 0.00068 -0.00923 -0.00289
Sn6 -0.00013 0.00325 -0.00342
Sn7 0.00076 0.00610 0.00410
Sn8 -0.00257 0.00285 0.00525

F24 moved by 0.00132 0.00015 0.01494; energy -92550.428645
O1 -0.00082 -0.00326 -0.01466
O2 0.00088 0.00424 0.00197
O3 -0.00235 0.00264 0.00089
O4 -0.00059 0.00114 0.00283
F1 0.00020 -0.00401 -0.00118
F2 -0.00019 -0.00060 0.00147
F3 0.00032 -0.00044 0.00157
F4 -0.00416 -0.00331 0.00909
F5 0.00022 -0.00012 0.00083
F6 -0.00015 0.00014 0.00179
F7 0.00006 -0.00006 0.00230
F8 0.00197 -0.00756 0.00145
F9 -0.00035 -0.00072 -0.00101
F10 0.00153 0.00477 -0.00114
F11 -0.00035 0.00187 -0.00429
F12 0.00243 -0.00437 0.00226
F13 0.00021 0.00092 -0.00001
F14 -0.00080 0.00284 -0.00233
F15 0.00025 0.00019 0.00202
F16 -0.00010 0.00011 0.00172
F17 -0.00078 0.00088 0.00295
F18 0.00039 -0.00016 0.00292
F19 0.00023 0.00039 0.00184
F20 0.00012 0.00056 0.00171
F21 0.00098 0.00117 0.00172
F22 -0.00158 -0.00134 0.00000
F23 -0.00010 0.00074 0.00056
F24 -0.01787 -0.00825 -0.04645
F25 0.00037 -0.00087 0.00229
F26 -0.00025 0.00003 -0.00006
F27 0.00235 -0.00174 -0.00580
F28 0.00159 0.00391 -0.00310
Mg1 -0.00012 -0.00090 -0.00364
Mg2 -0.00004 -0.00080 -0.00410
Mg3 0.00045 0.00020 -0.00199
Mg4 -0.00139 0.00187 -0.00467
Mg5 0.00073 -0.00037 -0.00460
Mg6 -0.00044 -0.00026 -0.00374
Mg7 -0.00670 -0.01036 0.01788
Mg8 -0.00122 -0.00041 0.00415
Mg9 -0.00065 0.00010 -0.00275
Mg10 0.00009 0.00053 -0.00314
Sn1 0.00064 -0.00082 -0.00495
Sn2 0.00051 -0.00125 -0.00233
Sn3 0.02868 0.02557 0.03573
Sn4 0.00217 -0.00466 0.00283
Sn5 -0.00717 0.00895 0.00100
Sn6 0.00045 0.00050 0.00366
Sn7 -0.00069 -0.00241 0.00313
Sn8 0.00106 -0.00508 0.00339

F24 moved by -0.00132 -0.00015 -0.01494; energy -92550.428645
O1 0.00123 0.00546 0.01351
O2 -0.00150 -0.00284 -0.00199
O3 0.00358 -0.00420 -0.00207
O4 0.00102 -0.00141 -0.00314
F1 0.00013 0.00440 -0.00027
F2 0.00019 0.00040 -0.00139
F3 0.00006 0.00031 -0.00121
F4 0.00434 0.00304 -0.00908
F5 -0.00027 0.00003 -0.00092
F6 0.00011 0.00010 -0.00288
F7 -0.00007 -0.00008 -0.00172
F8 -0.00211 0.00778 -0.00151
F9 0.00023 0.00022 0.00093
F10 -0.00144 -0.00544 -0.00017
F11 -0.00036 -0.00207 0.00307
F12 -0.00183 0.00554 -0.00274
F13 -0.00002 0.00011 -0.00069
F14 0.00024 -0.00221 0.00214
F15 0.00014 0.00058 -0.00147
F16 -0.00001 0.00037 -0.00177
F17 0.00005 -0.00020 -0.00175
F18 -0.00020 -0.00017 -0.00306
F19 0.00015 0.00006 -0.00147
F20 -0.00008 -0.00006 -0.00156
F21 -0.00139 -0.00059 -0.00135
F22 0.00084 0.00150 0.00031
F23 0.00002 -0.00047 -0.00069
F24 0.01707 0.00787 0.04683
F25 -0.00004 -0.00053 -0.00230
F26 0.00021 -0.00066 -0.00076
F27 -0.00273 0.00242 0.00574
F28 -0.00102 -0.00368 0.00256
Mg1 0.00018 -0.00075 0.00417
Mg2 -0.00031 -0.00016 0.00278
Mg3 -0.00020 0.00002 0.00185
Mg4 0.00124 -0.00132 0.00502
Mg5 -0.00100 -0.00006 0.00526
Mg6 0.00043 0.00047 0.00221
Mg7 0.00608 0.01032 -0.01694
Mg8 0.00065 0.00055 -0.00337
Mg9 -0.00006 -0.00176 0.00359
Mg10 -0.00020 -0.00012 0.00291
Sn1 0.00141 0.00168 0.00263
Sn2 -0.00023 0.00083 0.00286
Sn3 -0.02808 -0.02472 -0.03535
Sn4 -0.00166 0.00337 -0.00140
Sn5 0.00670 -0.01037 -0.00014
Sn6 -0.00114 -0.00174 -0.00180
Sn7 -0.00003 0.00245 -0.00144
Sn8 -0.00028 0.00584 -0.00197

F25 moved by 0.01500 0.00000 0.00002; energy -92550.428167
O1 -0.00099 0.00122 -0.00076
O2 0.00150 -0.00155 0.00742
O3 -0.00086 -0.00239 0.00430
O4 0.00035 -0.00068 -0.00046
F1 0.00101 0.00134 -0.00082
F2 0.00001 0.00092 -0.00010
F3 0.00009 0.00016 -0.00037
F4 0.00009 0.00020 0.00009
F5 -0.00007 -0.00006 -0.00045
F6 0.00346 -0.00053 0.01071
F7 -0.00049 -0.00145 0.00005
F8 -0.00004 0.00034 -0.00007
F9 -0.00009 -0.00013 -0.00016
F10 0.00116 0.00099 -0.00017
F11 -0.00157 0.00295 -0.00167
F12 0.00001 0.00083 -0.00033
F13 -0.00160 -0.00404 0.00155
F14 -0.00038 0.00023 -0.00002
F15 -0.00148 -0.00328 0.00190
F16 0.00255 -0.00075 0.00047
F17 0.00019 -0.00124 -0.00188
F18 -0.00026 0.00112 -0.00006
F19 0.00027 -0.00102 0.00065
F20 -0.00041 -0.00012 0.00072
F21 -0.00085 0.00313 -0.00020
F22 0.00582 -0.01226 -0.00941
F23 0.00034 0.00056 0.00132
F24 0.00038 -0.00045 0.00010
F25 -0.11238 0.08884 -0.02266
F26 0.00330 -0.00378 0.00142
F27 -0.00060 0.00007 -0.00016
F28 0.00038 -0.00001 -0.00010
Mg1 -0.00192 -0.00036 -0.00150
Mg2 -0.00009 0.00211 -0.00152
Mg3 -0.00001 -0.00018 0.00095
Mg4 -0.00027 -0.00097 0.00044
Mg5 0.00139 -0.00206 -0.00206
Mg6 0.00040 0.00126 0.00018
Mg7 -0.00022 -0.00009 0.00033
Mg8 -0.00037 -0.00020 0.00077
Mg9 0.03168 -0.03643 0.01801
Mg10 0.00050 0.00432 0.00094
Sn1 0.06862 -0.03181 -0.00903
Sn2 -0.00148 0.00050 -0.00351
Sn3 -0.00004 0.00045 0.00014
Sn4 0.00031 -0.00028 0.00052
Sn5 0.00095 -0.00244 0.00406
Sn6 0.00115 0.00438 0.00395
Sn7 0.00059 0.00123 -0.00285
Sn8 0.00000 -0.00845 -0.00066

F25 moved by -0.01500 0.00000 -0.00002; energy -92550.428175
O1 0.00140 0.00096 -0.00047
O2 -0.00207 0.00297 -0.00734
O3 0.00197 0.00089 -0.00543
O4 0.00008 0.00043 0.00020
F1 -0.00066 -0.00101 -0.00064
F2 0.00000 -0.00111 0.00020
F3 0.00029 -0.00027 0.00074
F4 0.00022 -0.00038 -0.00025
F5 0.00002 -0.00003 0.00037
F6 -0.00339 0.00081 -0.01183
F7 0.00047 0.00130 0.00056
F8 -0.00011 -0.00003 0.00004
F9 -0.00003 -0.00038 0.00009
F10 -0.00106 -0.00163 -0.00123
F11 0.00086 -0.00312 0.00040
F12 0.00059 0.00017 -0.00014
F13 0.00176 0.00504 -0.00223
F14 -0.00020 0.00042 -0.00020
F15 0.00190 0.00396 -0.00127
F16 -0.00269 0.00124 -0.00051
F17 -0.00093 0.00191 0.00308
F18 0.00044 -0.00145 -0.00006
F19 0.00011 0.00146 -0.00025
F20 0.00044 0.00061 -0.00054
F21 0.00033 -0.00245 0.00059
F22 -0.00657 0.01261 0.00980
F23 -0.00045 -0.00032 -0.00142
F24 -0.00076 0.00015 -0.00022
F25 0.11017 -0.08988 0.02452
F26 -0.00329 0.00310 -0.00221
F27 0.00016 0.00060 0.00007
F28 0.00020 0.00027 -0.00046
Mg1 0.00198 -0.00127 0.00198
Mg2 -0.00026 -0.00303 0.00013
Mg3 0.00026 0.00038 -0.00111
Mg4 0.00013 0.00149 -0.00011
Mg5 -0.00167 0.00163 0.00265
Mg6 -0.00041 -0.00106 -0.00174
Mg7 -0.00019 0.00034 0.00077
Mg8 -0.00020 0.00034 0.00003
Mg9 -0.03434 0.03769 -0.01871
Mg10 -0.00056 -0.00382 -0.00122
Sn1 -0.06200 0.02910 0.00610
Sn2 0.00169 -0.00086 0.00399
Sn3 0.00001 -0.00016 0.00058
Sn4 0.00025 -0.00107 0.00092
Sn5 -0.00139 0.00122 -0.00291
Sn6 -0.00188 -0.00558 -0.00203
Sn7 -0.00129 -0.00119 0.00458
Sn8 0.00068 0.00913 0.00217

F25 moved by 0.00006 0.01500 0.00000; energy -92550.428159
O1 0.00003 0.00048 0.00040
O2 -0.00057 0.00232 -0.00199
O3 -0.00631 0.01039 -0.01052
O4 0.00015 0.00072 -0.00049
F1 0.00011 0.00106 0.00019
F2 0.00015 -0.00084 0.00035
F3 0.00017 0.00013 0.00072
F4 0.00024 -0.00058 -0.00040
F5 0.00003 0.00030 -0.00009
F6 -0.00255 -0.00348 -0.00602
F7 0.00086 0.00207 -0.00022
F8 -0.00005 -0.00010 -0.00046
F9 -0.00008 -0.00017 -0.00044
F10 0.00060 -0.00026 -0.00199
F11 -0.00084 0.00197 -0.00233
F12 0.00315 0.00624 0.00667
F13 0.00168 0.00579 -0.00141
F14 -0.00040 0.00103 -0.00043
F15 0.00042 0.00809 -0.00504
F16 -0.00021 0.00015 -0.00159
F17 -0.00080 0.00221 0.00188
F18 0.00014 -0.00193 0.00028
F19 0.00001 0.00123 -0.00083
F20 0.00031 -0.00005 -0.00121
F21 -0.00485 0.01044 0.00561
F22 -0.00927 0.01136 0.01064
F23 -0.00029 -0.00058 -0.00101
F24 0.00012 -0.00111 -0.00026
F25 0.08958 -0.11276 0.02383
F26 -0.00203 0.00376 -0.00111
F27 -0.00037 -0.00065 -0.00042
F28 0.00041 0.00093 -0.00073
Mg1 0.00066 0.00047 0.00324
Mg2 -0.00042 -0.00355 0.00263
Mg3 0.00011 -0.00050 -0.00060
Mg4 0.00004 0.00153 0.00010
Mg5 -0.00095 0.00258 0.00179
Mg6 -0.00023 -0.00178 -0.00080
Mg7 -0.00033 0.00115 0.00163
Mg8 -0.00041 -0.00078 0.00154
Mg9 -0.03678 0.05135 -0.02356
Mg10 -0.00259 -0.00835 -0.00023
Sn1 -0.02484 0.02635 0.00115
Sn2 -0.00128 -0.00805 0.00163
Sn3 0.00014 0.00134 0.00015
Sn4 0.00033 -0.00164 0.00129
Sn5 -0.00170 0.00359 -0.00666
Sn6 -0.00074 -0.00785 -0.00426
Sn7 0.00107 -0.00537 0.00406
Sn8 -0.00159 0.00147 0.00532

F25 moved by -0.00006 -0.01500 0.00000; energy -92550.428187
O1 0.00038 0.00167 -0.00161
O2 -0.00003 -0.00084 0.00196
O3 0.00776 -0.01225 0.00962
O4 0.00028 -0.00096 0.00022
F1 0.00023 -0.00077 -0.00164
F2 -0.00014 0.00064 -0.00025
F3 0.00021 -0.00025 -0.00034
F4 0.00008 0.00040 0.00024
F5 -0.00008 -0.00038 0.00002
F6 0.00256 0.00364 0.00508
F7 -0.00086 -0.00219 0.00082
F8 -0.00010 0.00041 0.00043
F9 -0.00005 -0.00034 0.00037
F10 -0.00048 -0.00036 0.00060
F11 0.00012 -0.00211 0.00104
F12 -0.00243 -0.00501 -0.00695
F13 -0.00147 -0.00471 0.00070
F14 -0.00017 -0.00038 0.00022
F15 -0.00005 -0.00720 0.00550
F16 0.00010 0.00032 0.00152
F17 0.00006 -0.00150 -0.00064
F18 0.00006 0.00159 -0.00039
F19 0.00037 -0.00078 0.00122
F20 -0.00027 0.00052 0.00137
F21 0.00461 -0.01026 -0.00549
F22 0.00829 -0.01105 -0.01016
F23 0.00019 0.00081 0.00092
F24 -0.00051 0.00080 0.00012
F25 -0.08819 0.11004 -0.02197
F26 0.00196 -0.00435 0.00028
F27 -0.00007 0.00130 0.00033
F28 0.00018 -0.00067 0.00017
Mg1 -0.00063 -0.00207 -0.00274
Mg2 0.00007 0.00258 -0.00395
Mg3 0.00015 0.00070 0.00043
Mg4 -0.00018 -0.00101 0.00022
Mg5 0.00068 -0.00300 -0.00120
Mg6 0.00021 0.00196 -0.00075
Mg7 -0.00009 -0.00089 -0.00053
Mg8 -0.00017 0.00091 -0.00074
Mg9 0.03281 -0.05035 0.02250
Mg10 0.00245 0.00870 -0.00003
Sn1 0.02880 -0.02651 -0.00364
Sn2 0.00160 0.00761 -0.00109
Sn3 -0.00017 -0.00104 0.00055
Sn4 0.00023 0.00030 0.00015
Sn5 0.00113 -0.00474 0.00756
Sn6 0.00006 0.00659 0.00610
Sn7 -0.00182 0.00540 -0.00232
Sn8 0.00237 -0.00081 -0.00381

F25 moved by 0.00132 0.00015 0.01494; energy -92550.428582
O1 -0.00115 0.00217 0.00054
O2 -0.00117 -0.00078 -0.00679
O3 0.00885 -0.00670 -0.00226
O4 0.00012 0.00028 0.00234
F1 0.00147 0.00300 0.00043
F2 0.00011 0.00113 0.00132
F3 0.00021 0.00046 0.00090
F4 0.00005 0.00026 0.00200
F5 -0.00008 -0.00013 0.00103
F6 0.00954 -0.00324 0.01703
F7 -0.00032 -0.00095 0.00079
F8 -0.00007 0.00033 0.00159
F9 -0.00001 -0.00039 0.00138
F10 -0.00168 -0.00215 0.00025
F11 0.00148 -0.00485 0.00191
F12 0.00091 0.00299 -0.00252
F13 0.00022 0.00065 -0.00223
F14 0.00009 -0.00008 0.00066
F15 -0.00024 -0.00442 0.00089
F16 0.00064 -0.00134 -0.00123
F17 -0.00032 -0.00021 0.00082
F18 -0.00043 0.00102 0.00069
F19 0.00042 -0.00116 0.00156
F20 -0.00050 -0.00074 0.00183
F21 -0.00342 0.00778 0.00019
F22 -0.00288 0.00352 -0.00241
F23 0.00037 0.00035 0.00347
F24 0.00035 0.00076 0.00221
F25 -0.03139 0.02840 -0.05422
F26 -0.00021 -0.00029 -0.00202
F27 -0.00020 0.00106 0.00197
F28 0.00005 -0.00035 0.00054
Mg1 -0.00222 0.00114 -0.00351
Mg2 0.00027 0.00207 -0.00328
Mg3 0.00026 -0.00059 -0.00195
Mg4 -0.00035 -0.00116 -0.00289
Mg5 0.00149 -0.00203 -0.00655
Mg6 -0.00023 0.00071 -0.00220
Mg7 -0.00014 0.00035 -0.00282
Mg8 -0.00016 0.00071 -0.00227
Mg9 0.02137 -0.02490 0.02424
Mg10 0.00076 0.00272 0.00392
Sn1 0.00175 -0.00356 0.01288
Sn2 -0.00153 -0.00222 0.00498
Sn3 -0.00010 -0.00133 -0.00334
Sn4 0.00031 -0.00085 -0.00216
Sn5 0.00012 -0.00522 0.00128
Sn6 -0.00070 -0.00164 0.00251
Sn7 -0.00162 0.00180 0.00261
Sn8 -0.00004 0.00772 0.00591

F25 moved by -0.00132 -0.00015 -0.01494; energy -92550.428581
O1 0.00154 0.00002 -0.00181
O2 0.00056 0.00221 0.00662
O3 -0.00758 0.00503 0.00108
O4 0.00031 -0.00051 -0.00258
F1 -0.00108 -0.00260 -0.00188
F2 -0.00009 -0.00135 -0.00121
F3 0.00017 -0.00058 -0.00051
F4 0.00027 -0.00045 -0.00215
F5 0.00003 0.00003 -0.00109
F6 -0.00993 0.00361 -0.01860
F7 0.00031 0.00083 -0.00016
F8 -0.00007 -0.00003 -0.00161
F9 -0.00011 -0.00012 -0.00144
F10 0.00174 0.00146 -0.00165
F11 -0.00214 0.00459 -0.00316
F12 -0.00027 -0.00192 0.00205
F13 -0.00002 0.00042 0.00150
F14 -0.00067 0.00073 -0.00088
F15 0.00063 0.00520 -0.00029
F16 -0.00075 0.00183 0.00123
F17 -0.00043 0.00091 0.00044
F18 0.00063 -0.00138 -0.00081
F19 -0.00004 0.00163 -0.00115
F20 0.00054 0.00124 -0.00166
F21 0.00306 -0.00729 0.00023
F22 0.00214 -0.00340 0.00262
F23 -0.00047 -0.00013 -0.00359
F24 -0.00072 -0.00106 -0.00230
F25 0.03322 -0.03084 0.05424
F26 0.00013 -0.00032 0.00117
F27 -0.00023 -0.00039 -0.00204
F28 0.00054 0.00061 -0.00111
Mg1 0.00231 -0.00281 0.00399
Mg2 -0.00062 -0.00306 0.00189
Mg3 0.00000 0.00080 0.00176
Mg4 0.00021 0.00170 0.00320
Mg5 -0.00179 0.00163 0.00720
Mg6 0.00021 -0.00052 0.00061
Mg7 -0.00027 -0.00008 0.00390
Mg8 -0.00042 -0.00055 0.00305
Mg9 -0.02289 0.02426 -0.02330
Mg10 -0.00086 -0.00231 -0.00421
Sn1 -0.00015 0.00460 -0.01511
Sn2 0.00180 0.00175 -0.00440
Sn3 0.00006 0.00158 0.00404
Sn4 0.00025 -0.00051 0.00360
Sn5 -0.00062 0.00390 -0.00021
Sn6 0.00000 0.00040 -0.00053
Sn7 0.00089 -0.00176 -0.00079
Sn8 0.00071 -0.00694 -0.00417

F26 moved by 0.01500 0.00000 0.00002; energy -92550.428153
O1 0.00012 0.00100 -0.00064
O2 0.00318 -0.00134 -0.01024
O3 0.00082 0.00386 -0.00139
O4 -0.00007 0.00013 -0.00134
F1 0.00047 -0.00052 -0.00085
F2 -0.00031 -0.00014 0.00096
F3 0.00072 0.00075 0.00070
F4 0.00015 -0.00020 0.00022
F5 0.00002 0.00030 0.00003
F6 0.00003 -0.00101 -0.00025
F7 0.00322 -0.00161 -0.00839
F8 -0.00002 0.00030 0.00024
F9 -0.00011 -0.00005 0.00018
F10 0.00119 0.00264 0.00038
F11 -0.00130 0.00102 -0.00148
F12 0.00102 -0.00808 0.00603
F13 0.03210 0.00330 0.00073
F14 -0.00051 0.00016 0.00007
F15 -0.00257 0.00019 0.00031
F16 0.00095 -0.00276 -0.00025
F17 -0.00154 0.00172 0.00014
F18 0.00029 -0.00074 0.00058
F19 0.00053 -0.00015 -0.00025
F20 -0.00003 -0.00068 -0.00018
F21 0.00060 0.00546 -0.00118
F22 -0.00068 -0.00111 0.00046
F23 -0.00006 -0.00029 0.00016
F24 -0.00020 -0.00022 -0.00029
F25 0.00346 -0.00270 -0.00043
F26 -0.11316 0.06660 -0.00582
F27 -0.00027 0.00023 -0.00033
F28 0.00056 -0.00005 0.00014
Mg1 -0.00018 0.00118 0.00038
Mg2 0.00151 0.00021 0.00155
Mg3 0.00040 -0.00111 -0.00039
Mg4 -0.00032 0.00049 -0.00111
Mg5 -0.00002 0.00087 -0.00034
Mg6 -0.00145 -0.00211 0.00041
Mg7 -0.00011 -0.00024 0.00007
Mg8 -0.00035 -0.00037 0.00032
Mg9 0.00027 0.00299 -0.00032
Mg10 0.01635 -0.01507 -0.00640
Sn1 -0.00723 -0.00086 0.00131
Sn2 0.06395 -0.04811 0.02646
Sn3 -0.00006 0.00056 0.00076
Sn4 0.00027 -0.00016 0.00093
Sn5 -0.00111 0.00327 -0.00175
Sn6 0.00248 -0.00042 -0.00298
Sn7 -0.00540 -0.00832 -0.00033
Sn8 0.00241 0.00130 0.00343

F26 moved by -0.01500 0.00000 -0.00002; energy -92550.428135
O1 0.00027 0.00120 -0.00060
O2 -0.00385 0.00286 0.01031
O3 0.00034 -0.00540 0.00020
O4 0.00049 -0.00037 0.00108
F1 -0.00008 0.00087 -0.00062
F2 0.00032 -0.00007 -0.00087
F3 -0.00034 -0.00087 -0.00032
F4 0.00017 0.00002 -0.00037
F5 -0.00007 -0.00039 -0.00010
F6 -0.00007 0.00126 -0.00081
F7 -0.00328 0.00144 0.00894
F8 -0.00013 0.00001 -0.00027
F9 -0.00002 -0.00047 -0.00024
F10 -0.00109 -0.00325 -0.00175
F11 0.00059 -0.00120 0.00021
F12 -0.00046 0.00914 -0.00649
F13 -0.03201 -0.00252 -0.00145
F14 -0.00007 0.00049 -0.00029
F15 0.00302 0.00072 0.00036
F16 -0.00107 0.00323 0.00020
F17 0.00081 -0.00104 0.00110
F18 -0.00010 0.00041 -0.00071
F19 -0.00015 0.00060 0.00066
F20 0.00006 0.00117 0.00035
F21 -0.00100 -0.00494 0.00159
F22 -0.00006 0.00125 -0.00015
F23 -0.00004 0.00053 -0.00027
F24 -0.00018 -0.00008 0.00017
F25 -0.00314 0.00132 0.00046
F26 0.11680 -0.06899 0.00734
F27 -0.00017 0.00044 0.00025
F28 0.00002 0.00031 -0.00070
Mg1 0.00024 -0.00283 0.00011
Mg2 -0.00185 -0.00117 -0.00297
Mg3 -0.00015 0.00132 0.00021
Mg4 0.00018 0.00003 0.00144
Mg5 -0.00026 -0.00130 0.00096
Mg6 0.00143 0.00231 -0.00197
Mg7 -0.00031 0.00049 0.00102
Mg8 -0.00022 0.00052 0.00047
Mg9 -0.00104 -0.00467 0.00115
Mg10 -0.01525 0.01367 0.00549
Sn1 0.00936 0.00163 -0.00370
Sn2 -0.06830 0.05157 -0.02769
Sn3 0.00003 -0.00029 -0.00005
Sn4 0.00029 -0.00119 0.00051
Sn5 0.00057 -0.00455 0.00273
Sn6 -0.00323 -0.00089 0.00497
Sn7 0.00472 0.00830 0.00199
Sn8 -0.00170 -0.00057 -0.00189

F26 moved by 0.00006 0.01500 0.00000; energy -92550.428180
O1 -0.00161 0.00480 -0.00187
O2 -0.00386 0.00259 0.00758
O3 0.00128 0.00307 0.00585
O4 0.00038 -0.00102 0.00069
F1 0.00271 0.00299 -0.00130
F2 0.00008 0.00015 -0.00100
F3 -0.00018 -0.00092 -0.00078
F4 0.00011 0.00032 -0.00039
F5 -0.00006 -0.00061 -0.00009
F6 0.00009 0.00277 -0.00038
F7 -0.00354 -0.00228 0.00627
F8 -0.00007 0.00015 -0.00006
F9 -0.00009 -0.00054 -0.00002
F10 -0.00037 -0.00068 0.00018
F11 -0.00013 -0.00127 0.00070
F12 -0.00345 0.01504 -0.01239
F13 -0.00182 -0.00783 0.00075
F14 -0.00047 -0.00011 -0.00031
F15 0.00442 0.01433 0.01112
F16 -0.00113 0.00402 0.00064
F17 0.00110 -0.00242 0.00034
F18 0.00025 0.00127 -0.00110
F19 0.00035 0.00015 0.00121
F20 -0.00031 0.00163 0.00107
F21 -0.00106 0.01166 -0.00358
F22 0.00012 0.00136 -0.00098
F23 0.00005 0.00094 -0.00027
F24 -0.00001 0.00061 0.00027
F25 -0.00324 0.00335 0.00029
F26 0.06729 -0.10981 -0.00049
F27 -0.00038 0.00125 0.00015
F28 0.00037 -0.00048 -0.00043
Mg1 0.00002 -0.00379 -0.00069
Mg2 -0.00069 0.00090 -0.00646
Mg3 0.00015 0.00179 0.00069
Mg4 -0.00001 -0.00055 0.00161
Mg5 0.00007 -0.00267 0.00109
Mg6 0.00085 0.00323 -0.00127
Mg7 -0.00011 -0.00047 0.00018
Mg8 -0.00015 0.00125 0.00010
Mg9 -0.00289 -0.00974 0.00213
Mg10 -0.01593 0.03156 0.00858
Sn1 0.00381 -0.00691 -0.00422
Sn2 -0.04086 0.04956 -0.01952
Sn3 -0.00030 -0.00126 0.00099
Sn4 0.00025 -0.00036 0.00061
Sn5 0.00135 -0.00830 0.00383
Sn6 -0.00374 -0.00331 0.00800
Sn7 0.00057 0.00724 -0.00383
Sn8 0.00078 -0.00252 -0.00351

F26 moved by -0.00006 -0.01500 0.00000; energy -92550.428183
O1 0.00199 -0.00260 0.00064
O2 0.00317 -0.00114 -0.00760
O3 -0.00005 -0.00445 -0.00692
O4 0.00005 0.00078 -0.00095
F1 -0.00235 -0.00265 -0.00015
F2 -0.00007 -0.00036 0.00110
F3 0.00056 0.00080 0.00117
F4 0.00021 -0.00050 0.00022
F5 0.00001 0.00052 0.00001
F6 -0.00015 -0.00254 -0.00070
F7 0.00351 0.00221 -0.00561
F8 -0.00008 0.00016 0.00003
F9 -0.00004 0.00003 -0.00005
F10 0.00046 0.00000 -0.00159
F11 -0.00057 0.00108 -0.00198
F12 0.00425 -0.01440 0.01225
F13 0.00202 0.00896 -0.00144
F14 -0.00011 0.00077 0.00008
F15 -0.00413 -0.01389 -0.01088
F16 0.00102 -0.00356 -0.00068
F17 -0.00183 0.00311 0.00089
F18 -0.00005 -0.00161 0.00097
F19 0.00002 0.00031 -0.00082
F20 0.00035 -0.00114 -0.00092
F21 0.00073 -0.01061 0.00371
F22 -0.00088 -0.00120 0.00131
F23 -0.00015 -0.00071 0.00016
F24 -0.00036 -0.00092 -0.00038
F25 0.00361 -0.00477 -0.00026
F26 -0.06740 0.11051 0.00195
F27 -0.00005 -0.00059 -0.00023
F28 0.00021 0.00075 -0.00014
Mg1 0.00004 0.00216 0.00119
Mg2 0.00032 -0.00190 0.00513
Mg3 0.00010 -0.00159 -0.00087
Mg4 -0.00013 0.00109 -0.00129
Mg5 -0.00035 0.00227 -0.00045
Mg6 -0.00086 -0.00304 -0.00031
Mg7 -0.00031 0.00074 0.00092
Mg8 -0.00042 -0.00110 0.00070
Mg9 0.00220 0.00815 -0.00133
Mg10 0.01830 -0.03382 -0.01003
Sn1 -0.00184 0.00769 0.00182
Sn2 0.03858 -0.04867 0.01922
Sn3 0.00026 0.00154 -0.00028
Sn4 0.00031 -0.00100 0.00084
Sn5 -0.00191 0.00710 -0.00292
Sn6 0.00311 0.00202 -0.00618
Sn7 -0.00127 -0.00713 0.00561
Sn8 -0.00002 0.00328 0.00505

F26 moved by 0.00132 0.00015 0.01494; energy -92550.428626
O1 0.00303 -0.00424 0.00199
O2 -0.00332 0.00489 -0.01075
O3 0.00196 0.00647 -0.00368
O4 0.00024 0.00099 0.00409
F1 -0.00354 -0.00398 0.00061
F2 -0.00004 -0.00040 0.00109
F3 0.00042 -0.00042 0.00166
F4 0.00012 -0.00011 0.00110
F5 -0.00006 -0.00010 0.00174
F6 0.00019 0.00050 -0.00005
F7 -0.00484 0.00336 0.00871
F8 0.00000 0.00027 0.00123
F9 -0.00009 -0.00031 0.00127
F10 0.00123 0.00334 0.00145
F11 -0.00134 0.00124 -0.00079
F12 0.00203 -0.00571 0.00082
F13 0.00176 0.00105 -0.00506
F14 0.00039 -0.00013 0.00183
F15 0.00224 0.00962 0.00221
F16 -0.00035 0.00055 -0.00088
F17 0.00047 -0.00079 0.00100
F18 -0.00002 -0.00031 0.00041
F19 0.00006 0.00080 0.00144
F20 -0.00001 0.00073 0.00121
F21 -0.00046 -0.00521 -0.00080
F22 -0.00065 -0.00185 -0.00300
F23 -0.00006 -0.00008 0.00124
F24 -0.00026 -0.00014 0.00028
F25 0.00224 -0.00153 -0.00178
F26 -0.01575 0.00324 -0.04920
F27 -0.00011 0.00007 0.00048
F28 -0.00003 -0.00039 0.00182
Mg1 0.00010 -0.00159 -0.00109
Mg2 -0.00105 -0.00213 -0.00563
Mg3 0.00018 0.00024 -0.00316
Mg4 -0.00009 0.00086 -0.00211
Mg5 -0.00014 -0.00007 -0.00144
Mg6 0.00040 0.00023 -0.00513
Mg7 -0.00015 -0.00021 -0.00173
Mg8 -0.00040 -0.00055 -0.00224
Mg9 -0.00085 -0.00104 0.00390
Mg10 -0.00807 0.01156 0.01667
Sn1 -0.00275 0.00076 0.00680
Sn2 0.02923 -0.02216 0.03274
Sn3 0.00043 0.00084 -0.00248
Sn4 0.00033 -0.00046 -0.00363
Sn5 -0.00103 0.00291 0.00123
Sn6 0.00088 0.00804 0.00139
Sn7 -0.00351 -0.00777 0.00190
Sn8 0.00108 -0.00075 0.00234

F26 moved by -0.00132 -0.00015 -0.01494; energy -92550.428641
O1 -0.00257 0.00634 -0.00321
O2 0.00271 -0.00341 0.01066
O3 -0.00075 -0.00790 0.00245
O4 0.00018 -0.00123 -0.00432
F1 0.00382 0.00422 -0.00206
F2 0.00005 0.00019 -0.00098
F3 -0.00004 0.00031 -0.00127
F4 0.00020 -0.00007 -0.00125
F5 0.00002 0.00002 -0.00181
F6 -0.00024 -0.00026 -0.00100
F7 0.00498 -0.00357 -0.00823
F8 -0.00014 0.00004 -0.00125
F9 -0.00004 -0.00019 -0.00133
F10 -0.00111 -0.00390 -0.00281
F11 0.00063 -0.00140 -0.00050
F12 -0.00138 0.00672 -0.00130
F13 -0.00157 0.00001 0.00432
F14 -0.00096 0.00078 -0.00203
F15 -0.00185 -0.00898 -0.00162
F16 0.00023 -0.00006 0.00086
F17 -0.00126 0.00150 0.00019
F18 0.00021 -0.00003 -0.00052
F19 0.00032 -0.00035 -0.00103
F20 0.00005 -0.00025 -0.00103
F21 0.00006 0.00585 0.00119
F22 -0.00010 0.00198 0.00325
F23 -0.00004 0.00031 -0.00133
F24 -0.00012 -0.00017 -0.00040
F25 -0.00188 0.00013 0.00179
F26 0.01604 -0.00411 0.04786
F27 -0.00032 0.00059 -0.00057
F28 0.00061 0.00064 -0.00236
Mg1 -0.00004 -0.00005 0.00155
Mg2 0.00070 0.00120 0.00425
Mg3 0.00007 -0.00005 0.00297
Mg4 -0.00005 -0.00033 0.00241
Mg5 -0.00013 -0.00034 0.00204
Mg6 -0.00041 -0.00005 0.00354
Mg7 -0.00026 0.00046 0.00281
Mg8 -0.00018 0.00068 0.00302
Mg9 0.00013 -0.00062 -0.00308
Mg10 0.00807 -0.01129 -0.01669
Sn1 0.00478 0.00008 -0.00911
Sn2 -0.02946 0.02223 -0.03193
Sn3 -0.00046 -0.00054 0.00317
Sn4 0.00023 -0.00088 0.00504
Sn5 0.00048 -0.00414 -0.00020
Sn6 -0.00160 -0.00918 0.00064
Sn7 0.00278 0.00768 -0.00003
Sn8 -0.00034 0.00148 -0.00075

F27 moved by 0.01500 0.00000 0.00002; energy -92550.428154
O1 -0.00265 -0.00136 0.00696
O2 0.00049 0.00195 0.00025
O3 -0.00011 -0.00070 -0.00093
O4 -0.00007 -0.00229 -0.00244
F1 0.00056 0.00098 0.00094
F2 -0.00052 -0.00035 0.00052
F3 0.00033 -0.00126 0.00044
F4 0.00410 -0.00075 0.00908
F5 -0.00047 -0.00135 -0.00013
F6 -0.00009 0.00045 -0.00053
F7 -0.00003 -0.00014 -0.00020
F8 0.00387 0.00074 -0.00069
F9 -0.00145 -0.00537 0.00259
F10 0.00438 -0.00720 -0.00696
F11 -0.00070 -0.00031 -0.00063
F12 -0.00094 0.00248 -0.00071
F13 0.00025 0.00033 -0.00009
F14 0.00033 -0.00356 0.00095
F15 0.00016 0.00049 0.00005
F16 -0.00004 0.00043 -0.00015
F17 -0.00024 -0.00015 0.00024
F18 0.00051 0.00030 0.00100
F19 0.00020 0.00027 -0.00078
F20 -0.00007 0.00129 -0.00012
F21 -0.00039 0.00015 0.00021
F22 0.00044 0.00085 0.00042
F23 0.00003 0.00126 -0.00021
F24 0.03615 0.00635 -0.00079
F25 -0.00021 -0.00084 0.00007
F26 -0.00007 -0.00048 -0.00030
F27 -0.11379 0.07525 -0.01530
F28 -0.00024 -0.00194 0.00037
Mg1 -0.00038 -0.00218 0.00082
Mg2 -0.00006 -0.00058 0.00057
Mg3 0.00023 0.00274 -0.00126
Mg4 -0.00217 0.00087 -0.00068
Mg5 0.00141 -0.00178 -0.00186
Mg6 0.00023 0.00136 0.00004
Mg7 0.04043 -0.02645 0.01436
Mg8 0.00070 0.00339 0.00083
Mg9 -0.00035 -0.00108 0.00042
Mg10 -0.00013 0.00009 0.00029
Sn1 0.00104 0.00062 -0.00114
Sn2 0.00031 0.00018 -0.00015
Sn3 0.02457 -0.04148 -0.01353
Sn4 0.00242 0.00455 0.00141
Sn5 0.00195 -0.00764 0.00275
Sn6 -0.00125 0.00050 -0.00221
Sn7 0.00009 0.00314 0.00341
Sn8 0.00129 -0.00166 0.00280

F27 moved by -0.01500 0.00000 -0.00002; energy -92550.428176
O1 0.00311 0.00351 -0.00818
O2 -0.00109 -0.00051 -0.00027
O3 0.00131 -0.00082 -0.00026
O4 0.00049 0.00203 0.00215
F1 -0.00021 -0.00066 -0.00241
F2 0.00053 0.00014 -0.00042
F3 0.00005 0.00113 -0.00006
F4 -0.00380 0.00056 -0.00914
F5 0.00042 0.00126 0.00005
F6 0.00004 -0.00021 -0.00053
F7 0.00002 0.00001 0.00081
F8 -0.00401 -0.00051 0.00071
F9 0.00128 0.00491 -0.00268
F10 -0.00424 0.00644 0.00548
F11 0.00001 0.00014 -0.00063
F12 0.00158 -0.00142 0.00028
F13 -0.00006 0.00071 -0.00061
F14 -0.00088 0.00418 -0.00116
F15 0.00023 0.00027 0.00052
F16 -0.00008 0.00005 0.00012
F17 -0.00050 0.00084 0.00098
F18 -0.00032 -0.00063 -0.00112
F19 0.00017 0.00018 0.00117
F20 0.00010 -0.00080 0.00029
F21 0.00000 0.00044 0.00018
F22 -0.00119 -0.00071 -0.00011
F23 -0.00013 -0.00102 0.00011
F24 -0.03629 -0.00623 0.00063
F25 0.00055 -0.00055 -0.00004
F26 0.00003 -0.00015 -0.00052
F27 0.11040 -0.07398 0.01332
F28 0.00082 0.00220 -0.00094
Mg1 0.00044 0.00053 -0.00033
Mg2 -0.00029 -0.00038 -0.00192
Mg3 0.00002 -0.00253 0.00110
Mg4 0.00202 -0.00034 0.00098
Mg5 -0.00168 0.00136 0.00248
Mg6 -0.00024 -0.00116 -0.00160
Mg7 -0.03717 0.02383 -0.01186
Mg8 -0.00131 -0.00325 -0.00002
Mg9 -0.00037 -0.00056 0.00039
Mg10 0.00002 0.00033 -0.00056
Sn1 0.00100 0.00020 -0.00123
Sn2 -0.00003 -0.00061 0.00067
Sn3 -0.02570 0.04383 0.01470
Sn4 -0.00178 -0.00590 0.00003
Sn5 -0.00243 0.00636 -0.00174
Sn6 0.00055 -0.00173 0.00410
Sn7 -0.00079 -0.00308 -0.00163
Sn8 -0.00058 0.00240 -0.00129

F27 moved by 0.00006 0.01500 0.00000; energy -92550.428082
O1 -0.00037 0.01078 -0.01563
O2 0.00023 0.00397 0.00249
O3 -0.00054 -0.00046 0.00054
O4 0.00081 0.00564 0.00493
F1 -0.00015 -0.00067 -0.00310
F2 0.00031 -0.00026 -0.00148
F3 0.00027 0.00214 -0.00080
F4 -0.00204 -0.00332 -0.00526
F5 0.00084 0.00327 -0.00063
F6 0.00006 -0.00058 -0.00051
F7 0.00015 0.00025 0.00127
F8 0.00189 0.00259 -0.00315
F9 -0.00130 0.01284 -0.00815
F10 -0.00576 0.00750 0.00749
F11 0.00170 0.00469 0.00494
F12 0.00074 0.00050 -0.00099
F13 -0.00003 0.00159 -0.00072
F14 -0.00319 0.00933 -0.00260
F15 0.00019 0.00027 0.00050
F16 -0.00003 -0.00022 0.00009
F17 -0.00080 0.00154 0.00118
F18 -0.00015 -0.00104 -0.00097
F19 0.00020 0.00032 0.00184
F20 0.00012 -0.00125 0.00083
F21 -0.00023 0.00038 0.00020
F22 -0.00043 -0.00066 -0.00100
F23 0.00067 -0.00331 0.00005
F24 -0.00500 -0.01242 -0.00161
F25 -0.00010 -0.00167 0.00078
F26 -0.00013 0.00060 -0.00067
F27 0.07525 -0.12452 0.00068
F28 0.00222 0.00554 -0.00149
Mg1 0.00014 0.00156 -0.00087
Mg2 -0.00006 -0.00072 -0.00300
Mg3 0.00045 -0.00558 0.00387
Mg4 0.00013 0.00137 0.00473
Mg5 -0.00079 0.00296 0.00263
Mg6 -0.00097 -0.00285 -0.00176
Mg7 -0.01454 0.02128 -0.00531
Mg8 -0.00294 -0.01316 0.00062
Mg9 -0.00053 0.00048 0.00065
Mg10 -0.00016 -0.00036 -0.00012
Sn1 0.00145 0.00147 -0.00209
Sn2 0.00045 -0.00200 -0.00094
Sn3 -0.04076 0.09016 0.02256
Sn4 -0.00443 -0.01219 -0.00020
Sn5 -0.00322 0.00692 0.00392
Sn6 0.00169 -0.00610 0.00695
Sn7 -0.00067 -0.00645 -0.00311
Sn8 -0.00066 -0.00005 -0.00756

F27 moved by -0.00006 -0.01500 0.00000; energy -92550.428094
O1 0.00063 -0.00825 0.01415
O2 -0.00081 -0.00249 -0.00251
O3 0.00171 -0.00101 -0.00173
O4 -0.00037 -0.00588 -0.00517
F1 0.00047 0.00096 0.00162
F2 -0.00030 0.00007 0.00158
F3 0.00011 -0.00224 0.00119
F4 0.00229 0.00319 0.00499
F5 -0.00089 -0.00336 0.00057
F6 -0.00011 0.00081 -0.00056
F7 -0.00017 -0.00039 -0.00065
F8 -0.00208 -0.00225 0.00317
F9 0.00125 -0.01359 0.00828
F10 0.00598 -0.00821 -0.00898
F11 -0.00247 -0.00501 -0.00634
F12 -0.00008 0.00051 0.00057
F13 0.00022 -0.00055 0.00002
F14 0.00260 -0.00866 0.00236
F15 0.00020 0.00049 0.00008
F16 -0.00009 0.00070 -0.00012
F17 0.00006 -0.00085 0.00005
F18 0.00033 0.00070 0.00083
F19 0.00018 0.00012 -0.00144
F20 -0.00009 0.00172 -0.00067
F21 -0.00016 0.00022 0.00019
F22 -0.00034 0.00078 0.00129
F23 -0.00075 0.00352 -0.00017
F24 0.00443 0.01191 0.00147
F25 0.00044 0.00028 -0.00074
F26 0.00008 -0.00123 -0.00015
F27 -0.07314 0.12081 -0.00236
F28 -0.00164 -0.00529 0.00094
Mg1 -0.00008 -0.00318 0.00136
Mg2 -0.00029 -0.00022 0.00162
Mg3 -0.00020 0.00577 -0.00409
Mg4 -0.00025 -0.00090 -0.00439
Mg5 0.00050 -0.00337 -0.00196
Mg6 0.00096 0.00304 0.00018
Mg7 0.01584 -0.02188 0.00694
Mg8 0.00241 0.01335 0.00016
Mg9 -0.00019 -0.00210 0.00016
Mg10 0.00006 0.00079 -0.00016
Sn1 0.00058 -0.00067 -0.00028
Sn2 -0.00017 0.00156 0.00146
Sn3 0.03665 -0.08448 -0.02045
Sn4 0.00502 0.01086 0.00165
Sn5 0.00268 -0.00801 -0.00304
Sn6 -0.00236 0.00486 -0.00500
Sn7 -0.00006 0.00649 0.00492
Sn8 0.00146 0.00068 0.00919

F27 moved by 0.00132 0.00015 0.01494; energy -92550.428695
O1 0.00815 -0.01177 -0.00358
O2 0.00132 0.00531 0.00323
O3 -0.00095 0.00025 -0.00029
O4 0.00061 0.00048 0.00200
F1 -0.00043 -0.00139 -0.00412
F2 -0.00030 -0.00079 0.00171
F3 0.00047 -0.00075 0.00152
F4 0.00794 -0.00201 0.01072
F5 -0.00025 -0.00044 0.00061
F6 -0.00014 0.00032 0.00174
F7 0.00005 -0.00007 0.00211
F8 -0.00089 -0.00210 -0.00133
F9 0.00035 -0.00536 0.00020
F10 -0.00165 0.00200 -0.00286
F11 0.00018 0.00239 -0.00273
F12 0.00187 -0.00245 0.00140
F13 0.00040 0.00081 0.00037
F14 -0.00170 0.00324 -0.00270
F15 0.00021 0.00029 0.00188
F16 -0.00007 0.00026 0.00162
F17 -0.00069 0.00066 0.00271
F18 0.00042 -0.00002 0.00319
F19 0.00026 0.00050 0.00142
F20 0.00006 0.00091 0.00152
F21 0.00052 0.00086 0.00152
F22 -0.00142 -0.00118 0.00083
F23 -0.00020 0.00175 0.00092
F24 0.00167 -0.00295 -0.00574
F25 0.00002 -0.00109 0.00204
F26 -0.00031 -0.00013 0.00015
F27 -0.02379 0.00752 -0.03945
F28 0.00103 0.00133 -0.00221
Mg1 -0.00009 -0.00157 -0.00339
Mg2 0.00000 -0.00089 -0.00352
Mg3 0.00048 0.00149 -0.00270
Mg4 -0.00103 0.00205 -0.00353
Mg5 0.00065 -0.00114 -0.00577
Mg6 -0.00042 0.00020 -0.00319
Mg7 0.01810 -0.01058 0.01903
Mg8 0.00045 0.00030 0.00488
Mg9 -0.00055 -0.00032 -0.00278
Mg10 -0.00001 0.00025 -0.00283
Sn1 0.00065 -0.00030 -0.00431
Sn2 0.00076 -0.00083 -0.00310
Sn3 -0.01002 0.01851 0.02358
Sn4 -0.00184 -0.00401 0.00270
Sn5 0.00129 0.00717 -0.00007
Sn6 -0.00161 0.00068 0.00278
Sn7 -0.00107 -0.00163 0.00256
Sn8 0.00152 -0.00566 0.00127

F27 moved by -0.00132 -0.00015 -0.01494; energy -92550.428695
O1 -0.00781 0.01416 0.00234
O2 -0.00196 -0.00397 -0.00329
O3 0.00215 -0.00176 -0.00085
O4 -0.00019 -0.00076 -0.00233
F1 0.00079 0.00174 0.00272
F2 0.00030 0.00057 -0.00163
F3 -0.00009 0.00061 -0.00115
F4 -0.00737 0.00176 -0.01062
F5 0.00020 0.00034 -0.00070
F6 0.00009 -0.00007 -0.00281
F7 -0.00006 -0.00006 -0.00152
F8 0.00074 0.00240 0.00127
F9 -0.00047 0.00482 -0.00030
F10 0.00174 -0.00264 0.00154
F11 -0.00089 -0.00260 0.00150
F12 -0.00127 0.00357 -0.00185
F13 -0.00022 0.00022 -0.00107
F14 0.00115 -0.00265 0.00252
F15 0.00018 0.00048 -0.00132
F16 -0.00005 0.00022 -0.00167
F17 -0.00004 0.00001 -0.00151
F18 -0.00023 -0.00031 -0.00331
F19 0.00012 -0.00005 -0.00105
F20 -0.00003 -0.00040 -0.00137
F21 -0.00093 -0.00028 -0.00115
F22 0.00069 0.00135 -0.00053
F23 0.00007 -0.00148 -0.00100
F24 -0.00215 0.00260 0.00567
F25 0.00032 -0.00030 -0.00203
F26 0.00028 -0.00051 -0.00097
F27 0.02278 -0.00630 0.03986
F28 -0.00046 -0.00109 0.00167
Mg1 0.00015 -0.00010 0.00390
Mg2 -0.00035 -0.00007 0.00221
Mg3 -0.00024 -0.00125 0.00257
Mg4 0.00088 -0.00149 0.00388
Mg5 -0.00092 0.00071 0.00638
Mg6 0.00041 0.00001 0.00166
Mg7 -0.01812 0.01051 -0.01818
Mg8 -0.00103 -0.00015 -0.00410
Mg9 -0.00017 -0.00133 0.00362
Mg10 -0.00010 0.00017 0.00258
Sn1 0.00140 0.00114 0.00195
Sn2 -0.00050 0.00041 0.00364
Sn3 0.01012 -0.01852 -0.02324
Sn4 0.00245 0.00275 -0.00125
Sn5 -0.00182 -0.00853 0.00096
Sn6 0.00092 -0.00191 -0.00093
Sn7 0.00037 0.00167 -0.00086
Sn8 -0.00083 0.00648 0.00018

F28 moved by 0.01500 0.00000 0.00002; energy -92550.428129
O1 -0.00010 0.00002 0.00287
O2 -0.00090 0.00051 -0.00088
O3 0.00129 -0.00136 -0.00109
O4 0.00120 -0.00300 -0.00650
F1 -0.00013 0.00015 0.00045
F2 0.00033 0.00066 0.00039
F3 -0.00075 -0.00076 0.00044
F4 -0.00036 0.00123 0.00004
F5 0.00618 0.00145 0.01233
F6 0.00006 0.00033 -0.00096
F7 -0.00036 -0.00035 -0.00088
F8 -0.00127 0.00484 0.00244
F9 0.00393 -0.00141 -0.00022
F10 -0.00058 -0.00039 -0.00056
F11 0.00370 0.00603 -0.00697
F12 0.00102 -0.00021 -0.00039
F13 -0.00025 0.00055 -0.00077
F14 0.03630 -0.00373 0.00208
F15 0.00028 0.00036 -0.00032
F16 -0.00015 0.00029 -0.00055
F17 0.00067 -0.00057 0.00120
F18 0.00001 0.00034 -0.00032
F19 0.00009 -0.00030 -0.00013
F20 -0.00001 0.00106 -0.00140
F21 -0.00017 0.00033 0.00007
F22 -0.00096 -0.00113 -0.00048
F23 -0.00005 0.00092 -0.00032
F24 0.00088 0.00257 0.00114
F25 0.00026 -0.00058 -0.00024
F26 0.00025 -0.00024 -0.00075
F27 -0.00074 0.00226 0.00073
F28 -0.11769 -0.07213 0.00219
Mg1 0.00061 -0.00151 0.00148
Mg2 -0.00162 0.00007 0.00179
Mg3 -0.00340 0.00147 -0.00070
Mg4 0.00046 -0.00166 -0.00136
Mg5 -0.00045 -0.00178 0.00090
Mg6 0.00328 0.00247 -0.00257
Mg7 0.00109 -0.00238 0.00049
Mg8 0.03954 0.02728 0.00902
Mg9 -0.00040 -0.00090 0.00128
Mg10 -0.00006 0.00035 0.00077
Sn1 0.00102 0.00011 -0.00077
Sn2 0.00005 -0.00015 0.00093
Sn3 0.00030 -0.00259 -0.00374
Sn4 0.02715 0.03983 -0.01736
Sn5 -0.00021 -0.00097 -0.00108
Sn6 -0.00051 0.00344 0.00211
Sn7 0.00021 0.00170 0.00258
Sn8 0.00096 -0.00240 0.00362

F28 moved by -0.01500 0.00000 -0.00002; energy -92550.428134
O1 0.00050 0.00215 -0.00409
O2 0.00030 0.00094 0.00085
O3 -0.00010 -0.00015 -0.00008
O4 -0.00078 0.00271 0.00626
F1 0.00049 0.00017 -0.00190
F2 -0.00032 -0.00086 -0.00029
F3 0.00113 0.00064 -0.00006
F4 0.00068 -0.00140 -0.00020
F5 -0.00623 -0.00150 -0.01223
F6 -0.00011 -0.00009 -0.00011
F7 0.00035 0.00022 0.00150
F8 0.00108 -0.00457 -0.00248
F9 -0.00405 0.00098 0.00019
F10 0.00069 -0.00028 -0.00081
F11 -0.00436 -0.00610 0.00560
F12 -0.00038 0.00125 -0.00002
F13 0.00044 0.00049 0.00007
F14 -0.03687 0.00398 -0.00222
F15 0.00011 0.00040 0.00089
F16 0.00003 0.00019 0.00052
F17 -0.00140 0.00125 0.00002
F18 0.00018 -0.00068 0.00020
F19 0.00028 0.00075 0.00052
F20 0.00005 -0.00057 0.00156
F21 -0.00022 0.00027 0.00032
F22 0.00020 0.00127 0.00078
F23 -0.00005 -0.00069 0.00021
F24 -0.00124 -0.00285 -0.00124
F25 0.00008 -0.00081 0.00027
F26 -0.00029 -0.00039 -0.00007
F27 0.00031 -0.00160 -0.00082
F28 0.11555 0.07157 -0.00506
Mg1 -0.00055 -0.00013 -0.00098
Mg2 0.00127 -0.00102 -0.00314
Mg3 0.00363 -0.00127 0.00051
Mg4 -0.00060 0.00219 0.00169
Mg5 0.00017 0.00136 -0.00028
Mg6 -0.00328 -0.00228 0.00102
Mg7 -0.00154 0.00264 0.00063
Mg8 -0.03638 -0.02416 -0.00726
Mg9 -0.00032 -0.00074 -0.00047
Mg10 -0.00005 0.00007 -0.00104
Sn1 0.00101 0.00071 -0.00161
Sn2 0.00022 -0.00028 -0.00042
Sn3 -0.00029 0.00289 0.00443
Sn4 -0.02766 -0.04309 0.01989
Sn5 -0.00034 -0.00028 0.00205
Sn6 -0.00016 -0.00465 -0.00018
Sn7 -0.00096 -0.00166 -0.00085
Sn8 -0.00020 0.00310 -0.00206

F28 moved by 0.00006 0.01500 0.00000; energy -92550.428224
O1 -0.00122 0.00019 0.00608
O2 0.00051 0.00114 -0.00195
O3 0.00074 0.00174 -0.00292
O4 -0.00268 -0.01227 -0.00633
F1 0.00014 0.00097 0.00222
F2 0.00025 0.00114 0.00115
F3 -0.00070 -0.00185 0.00123
F4 -0.00079 0.00341 0.00053
F5 0.00345 -0.00397 0.00701
F6 0.00007 0.00065 -0.00134
F7 -0.00032 -0.00060 -0.00113
F8 0.00118 0.01246 0.00689
F9 -0.00226 0.00193 0.00347
F10 -0.00230 0.00527 -0.00738
F11 0.00477 0.00599 -0.00850
F12 0.00014 -0.00002 0.00029
F13 0.00025 -0.00020 -0.00090
F14 0.00464 -0.01129 0.00340
F15 0.00027 0.00025 -0.00051
F16 -0.00016 0.00044 -0.00075
F17 0.00060 -0.00105 0.00056
F18 0.00003 0.00096 -0.00044
F19 0.00006 -0.00051 -0.00083
F20 -0.00005 0.00141 -0.00264
F21 -0.00013 0.00040 -0.00009
F22 -0.00045 -0.00003 0.00033
F23 -0.00012 0.00250 -0.00127
F24 0.00379 0.00784 0.00331
F25 0.00004 0.00010 -0.00047
F26 -0.00019 -0.00093 -0.00090
F27 -0.00230 0.00577 0.00130
F28 -0.07126 -0.10375 0.02119
Mg1 0.00076 -0.00234 0.00269
Mg2 -0.00138 0.00099 0.00320
Mg3 -0.00145 0.00392 -0.00455
Mg4 0.00041 -0.00400 -0.00406
Mg5 -0.00034 -0.00365 0.00118
Mg6 0.00266 0.00405 -0.00191
Mg7 0.00263 -0.01268 0.00044
Mg8 0.01712 0.02415 0.00407
Mg9 -0.00035 -0.00153 0.00122
Mg10 0.00011 0.00116 0.00097
Sn1 0.00066 -0.00104 0.00043
Sn2 -0.00009 0.00065 0.00194
Sn3 0.00167 -0.00892 -0.00776
Sn4 0.04042 0.08473 -0.02753
Sn5 0.00006 -0.00362 -0.00302
Sn6 -0.00015 0.00418 -0.00206
Sn7 0.00084 0.00084 0.00910
Sn8 0.00045 -0.00491 0.00507

F28 moved by -0.00006 -0.01500 0.00000; energy -92550.428208
O1 0.00163 0.00202 -0.00736
O2 -0.00113 0.00027 0.00192
O3 0.00046 -0.00329 0.00175
O4 0.00320 0.01216 0.00603
F1 0.00019 -0.00070 -0.00371
F2 -0.00023 -0.00136 -0.00104
F3 0.00108 0.00171 -0.00084
F4 0.00109 -0.00359 -0.00067
F5 -0.00358 0.00380 -0.00721
F6 -0.00012 -0.00041 0.00028
F7 0.00031 0.00046 0.00173
F8 -0.00125 -0.01191 -0.00676
F9 0.00208 -0.00245 -0.00350
F10 0.00233 -0.00578 0.00583
F11 -0.00538 -0.00614 0.00714
F12 0.00049 0.00109 -0.00071
F13 -0.00006 0.00124 0.00022
F14 -0.00534 0.01213 -0.00368
F15 0.00013 0.00052 0.00108
F16 0.00004 0.00004 0.00073
F17 -0.00134 0.00173 0.00064
F18 0.00016 -0.00130 0.00033
F19 0.00031 0.00098 0.00123
F20 0.00010 -0.00092 0.00283
F21 -0.00026 0.00019 0.00048
F22 -0.00029 0.00020 -0.00002
F23 0.00002 -0.00226 0.00118
F24 -0.00420 -0.00817 -0.00346
F25 0.00031 -0.00150 0.00049
F26 0.00016 0.00029 0.00009
F27 0.00185 -0.00509 -0.00139
F28 0.07338 0.10635 -0.02455
Mg1 -0.00071 0.00069 -0.00222
Mg2 0.00103 -0.00198 -0.00457
Mg3 0.00173 -0.00367 0.00439
Mg4 -0.00054 0.00454 0.00433
Mg5 0.00007 0.00324 -0.00058
Mg6 -0.00269 -0.00385 0.00040
Mg7 -0.00299 0.01289 0.00066
Mg8 -0.01577 -0.02299 -0.00287
Mg9 -0.00037 -0.00011 -0.00042
Mg10 -0.00021 -0.00075 -0.00125
Sn1 0.00137 0.00186 -0.00281
Sn2 0.00037 -0.00107 -0.00142
Sn3 -0.00164 0.00917 0.00854
Sn4 -0.04336 -0.08998 0.03157
Sn5 -0.00061 0.00235 0.00403
Sn6 -0.00052 -0.00549 0.00393
Sn7 -0.00152 -0.00069 -0.00730
Sn8 0.00027 0.00564 -0.00348

F28 moved by 0.00132 0.00015 0.01494; energy -92550.428605
O1 0.00052 0.00317 -0.00672
O2 -0.00206 -0.00080 0.00241
O3 0.00138 -0.00588 0.00240
O4 -0.00366 -0.00653 0.00659
F1 0.00198 0.00333 -0.00195
F2 0.00015 0.00091 0.00102
F3 0.00005 0.00125 0.00152
F4 0.00006 0.00004 0.00000
F5 0.01049 0.00382 0.01206
F6 -0.00016 0.00002 0.00088
F7 0.00027 -0.00016 0.00334
F8 0.00017 0.00346 -0.00136
F9 -0.00062 0.00186 -0.00235
F10 0.00096 -0.00404 -0.00099
F11 -0.00279 -0.00370 -0.00058
F12 -0.00069 0.00210 0.00051
F13 0.00009 0.00049 0.00176
F14 0.00006 0.00405 -0.00687
F15 0.00014 0.00015 0.00211
F16 0.00001 0.00010 0.00154
F17 -0.00084 0.00096 0.00447
F18 0.00017 -0.00019 0.00131
F19 0.00010 -0.00092 0.00147
F20 0.00013 -0.00090 0.00128
F21 0.00006 0.00048 0.00137
F22 0.00051 0.00233 0.00171
F23 -0.00001 0.00010 0.00044
F24 -0.00160 -0.00234 -0.00257
F25 0.00035 -0.00113 0.00080
F26 0.00041 -0.00046 0.00160
F27 0.00036 -0.00065 -0.00194
F28 -0.00678 0.01578 -0.05293
Mg1 -0.00016 0.00019 -0.00211
Mg2 0.00052 0.00127 -0.00548
Mg3 -0.00036 -0.00362 -0.00274
Mg4 0.00004 -0.00148 -0.00115
Mg5 -0.00011 -0.00006 -0.00130
Mg6 -0.00031 0.00056 -0.00717
Mg7 0.00003 0.00082 0.00514
Mg8 0.01713 0.01026 0.01813
Mg9 -0.00028 -0.00068 -0.00221
Mg10 -0.00014 -0.00038 -0.00375
Sn1 0.00142 0.00131 -0.00442
Sn2 0.00037 0.00012 -0.00418
Sn3 -0.00112 0.00163 0.00685
Sn4 -0.01581 -0.02646 0.03095
Sn5 -0.00133 -0.00165 0.00270
Sn6 0.00147 -0.00774 0.00006
Sn7 -0.00024 0.00645 -0.00240
Sn8 -0.00029 0.00287 0.00073

F28 moved by -0.00132 -0.00015 -0.01494; energy -92550.428613
O1 -0.00012 -0.00103 0.00560
O2 0.00148 0.00226 -0.00242
O3 -0.00023 0.00448 -0.00361
O4 0.00391 0.00610 -0.00672
F1 -0.00166 -0.00310 0.00046
F2 -0.00014 -0.00110 -0.00093
F3 0.00032 -0.00137 -0.00116
F4 0.00026 -0.00021 -0.00018
F5 -0.01018 -0.00379 -0.01181
F6 0.00011 0.00022 -0.00197
F7 -0.00028 0.00003 -0.00274
F8 -0.00031 -0.00317 0.00130
F9 0.00050 -0.00238 0.00225
F10 -0.00088 0.00346 -0.00036
F11 0.00211 0.00354 -0.00064
F12 0.00135 -0.00108 -0.00094
F13 0.00010 0.00055 -0.00248
F14 -0.00072 -0.00334 0.00668
F15 0.00026 0.00061 -0.00155
F16 -0.00013 0.00038 -0.00159
F17 0.00010 -0.00027 -0.00325
F18 0.00002 -0.00015 -0.00145
F19 0.00027 0.00136 -0.00109
F20 -0.00009 0.00139 -0.00115
F21 -0.00045 0.00012 -0.00100
F22 -0.00127 -0.00223 -0.00143
F23 -0.00009 0.00013 -0.00056
F24 0.00125 0.00208 0.00249
F25 -0.00002 -0.00026 -0.00077
F26 -0.00046 -0.00017 -0.00244
F27 -0.00081 0.00133 0.00188
F28 0.00774 -0.01503 0.05237
Mg1 0.00022 -0.00183 0.00264
Mg2 -0.00087 -0.00220 0.00416
Mg3 0.00059 0.00380 0.00262
Mg4 -0.00018 0.00200 0.00152
Mg5 -0.00017 -0.00037 0.00196
Mg6 0.00031 -0.00035 0.00561
Mg7 -0.00046 -0.00055 -0.00408
Mg8 -0.01760 -0.00999 -0.01771
Mg9 -0.00044 -0.00095 0.00305
Mg10 0.00004 0.00082 0.00350
Sn1 0.00061 -0.00051 0.00207
Sn2 -0.00009 -0.00057 0.00473
Sn3 0.00111 -0.00140 -0.00625
Sn4 0.01585 0.02452 -0.02955
Sn5 0.00081 0.00044 -0.00176
Sn6 -0.00219 0.00662 0.00182
Sn7 -0.00048 -0.00655 0.00414
Sn8 0.00105 -0.00216 0.00077

Mg1 moved by 0.01500 0.00000 0.00002; energy -92550.427630
O1 -0.00037 0.00098 0.00073
O2 -0.00021 0.00063 -0.00004
O3 0.00015 -0.00072 -0.00038
O4 -0.00004 0.00265 -0.00224
F1 0.00025 -0.00001 -0.00114
F2 -0.00161 0.00300 0.00061
F3 0.00049 -0.00150 -0.00026
F4 -0.00055 -0.00314 -0.00433
F5 -0.00012 -0.00093 0.00070
F6 0.02777 -0.01198 0.01257
F7 0.00155 0.00291 0.00093
F8 0.00084 0.00049 0.00021
F9 -0.00059 -0.00042 -0.00010
F10 0.00009 -0.00028 -0.00077
F11 -0.00039 0.00004 -0.00071
F12 0.00011 0.00040 0.00000
F13 0.00044 0.00088 -0.00018
F14 -0.00104 0.00058 -0.00026
F15 -0.00605 -0.00160 0.00043
F16 0.01451 -0.00254 -0.00343
F17 -0.00183 -0.00138 0.00009
F18 0.01918 0.01213 -0.00239
F19 0.02062 0.01941 -0.00703
F20 0.03858 -0.00909 0.01359
F21 -0.00077 0.00055 0.00080
F22 0.00001 -0.00025 -0.00003
F23 0.01627 -0.00344 -0.00646
F24 0.00030 0.00007 -0.00026
F25 -0.00179 -0.00003 -0.00211
F26 -0.00022 -0.00034 -0.00033
F27 -0.00063 0.00044 -0.00013
F28 0.00087 0.00086 -0.00053
Mg1 -0.18315 -0.00891 -0.01227
Mg2 0.02231 -0.00725 -0.00273
Mg3 0.00222 -0.00029 -0.00062
Mg4 -0.01076 -0.00107 0.00404
Mg5 0.04451 0.00362 -0.00359
Mg6 -0.00558 0.00375 -0.00009
Mg7 -0.00038 0.00063 0.00202
Mg8 -0.00026 -0.00010 -0.00001
Mg9 0.00168 0.00425 0.01884
Mg10 0.00097 -0.00163 -0.00327
Sn1 0.00221 0.00130 -0.00433
Sn2 0.00011 -0.00050 0.00080
Sn3 0.00021 0.00077 -0.00306
Sn4 0.00051 -0.00204 0.00342
Sn5 0.00010 -0.00053 0.00052
Sn6 -0.00050 -0.00023 0.00095
Sn7 -0.00037 -0.00005 0.00092
Sn8 0.00035 0.00002 0.00090

Mg1 moved by -0.01500 0.00000 -0.00002; energy -92550.427616
O1 0.00078 0.00120 -0.00197
O2 -0.00040 0.00080 0.00002
O3 0.00104 -0.00079 -0.00079
O4 0.00046 -0.00292 0.00200
F1 0.00010 0.00033 -0.00032
F2 0.00164 -0.00319 -0.00050
F3 -0.00012 0.00137 0.00064
F4 0.00084 0.00300 0.00420
F5 0.00007 0.00085 -0.00079
F6 -0.02473 0.01058 -0.01195
F7 -0.00161 -0.00306 -0.00032
F8 -0.00100 -0.00018 -0.00024
F9 0.00047 -0.00009 0.00004
F10 0.00000 -0.00036 -0.00062
F11 -0.00031 -0.00022 -0.00057
F12 0.00051 0.00066 -0.00042
F13 -0.00024 0.00017 -0.00051
F14 0.00047 0.00007 0.00005
F15 0.00644 0.00229 0.00004
F16 -0.01454 0.00290 0.00311
F17 0.00111 0.00208 0.00114
F18 -0.01933 -0.01326 0.00232
F19 -0.01999 -0.01791 0.00705
F20 -0.04435 0.01097 -0.01539
F21 0.00038 0.00005 -0.00041
F22 -0.00075 0.00039 0.00034
F23 -0.01601 0.00326 0.00578
F24 -0.00068 -0.00038 0.00014
F25 0.00211 -0.00134 0.00212
F26 0.00019 -0.00031 -0.00049
F27 0.00020 0.00022 0.00005
F28 -0.00029 -0.00061 -0.00003
Mg1 0.18573 0.00807 0.01433
Mg2 -0.02274 0.00665 0.00130
Mg3 -0.00197 0.00049 0.00045
Mg4 0.01063 0.00171 -0.00366
Mg5 -0.04481 -0.00465 0.00397
Mg6 0.00560 -0.00362 -0.00147
Mg7 -0.00004 -0.00037 -0.00093
Mg8 -0.00032 0.00025 0.00081
Mg9 -0.00255 -0.00589 -0.01783
Mg10 -0.00098 0.00203 0.00300
Sn1 -0.00014 -0.00048 0.00194
Sn2 0.00015 0.00007 -0.00029
Sn3 -0.00025 -0.00049 0.00379
Sn4 0.00006 0.00070 -0.00199
Sn5 -0.00064 -0.00071 0.00047
Sn6 -0.00020 -0.00100 0.00096
Sn7 -0.00034 0.00008 0.00083
Sn8 0.00039 0.00071 0.00064

Mg1 moved by 0.00006 0.01500 0.00000; energy -92550.427600
O1 0.00010 0.00205 -0.00132
O2 -0.00005 -0.00078 -0.00033
O3 -0.00109 -0.00316 0.00262
O4 0.00139 -0.00484 0.00784
F1 0.00045 0.00113 0.00024
F2 0.00138 -0.00802 -0.00191
F3 -0.00025 -0.00925 -0.00011
F4 -0.00219 -0.00091 -0.00831
F5 -0.00058 -0.00525 0.00221
F6 -0.01240 0.02301 -0.00331
F7 0.00327 -0.00832 -0.00306
F8 0.00035 -0.00288 -0.00280
F9 -0.00065 -0.00323 -0.00067
F10 -0.00008 -0.00104 -0.00127
F11 -0.00029 -0.00095 -0.00040
F12 0.00061 0.00144 -0.00308
F13 -0.00177 -0.00358 -0.00180
F14 0.00070 -0.00053 0.00101
F15 -0.00022 0.00352 -0.00504
F16 -0.00336 0.01913 0.00914
F17 -0.00172 -0.00846 -0.00091
F18 0.01215 0.04100 -0.00313
F19 0.02038 0.05067 -0.01557
F20 -0.00940 0.02520 -0.00241
F21 -0.00129 -0.00237 0.00311
F22 -0.00073 0.00061 -0.00178
F23 -0.00204 0.02052 0.00489
F24 0.00122 0.00196 -0.00028
F25 0.00063 0.00056 0.00195
F26 0.00199 -0.00330 -0.00134
F27 -0.00157 0.00270 -0.00069
F28 -0.00040 -0.00137 0.00081
Mg1 -0.00990 -0.18647 -0.00217
Mg2 0.00437 0.00866 -0.00028
Mg3 0.00081 0.01199 0.00003
Mg4 -0.00158 0.02598 0.01864
Mg5 0.00211 -0.00766 0.00913
Mg6 -0.00304 0.02460 -0.00588
Mg7 0.00021 0.00150 0.00570
Mg8 -0.00029 0.00427 -0.00029
Mg9 0.00350 -0.01669 0.00018
Mg10 -0.00250 0.00510 0.01180
Sn1 0.00187 0.00368 -0.01125
Sn2 0.00112 0.00734 0.00088
Sn3 -0.00054 -0.00538 0.00308
Sn4 -0.00029 -0.00108 -0.00814
Sn5 -0.00032 -0.00368 0.00142
Sn6 -0.00023 -0.00044 0.00241
Sn7 -0.00081 0.00246 0.00050
Sn8 0.00099 0.00065 -0.00004

Mg1 moved by -0.00006 -0.01500 0.00000; energy -92550.427620
O1 0.00031 0.00013 0.00007
O2 -0.00055 0.00221 0.00029
O3 0.00229 0.00165 -0.00381
O4 -0.00091 0.00461 -0.00803
F1 -0.00010 -0.00081 -0.00170
F2 -0.00141 0.00781 0.00203
F3 0.00064 0.00913 0.00050
F4 0.00255 0.00070 0.00819
F5 0.00053 0.00517 -0.00227
F6 0.01291 -0.02291 0.00251
F7 -0.00321 0.00809 0.00361
F8 -0.00050 0.00318 0.00279
F9 0.00053 0.00271 0.00061
F10 0.00018 0.00039 -0.00012
F11 -0.00041 0.00077 -0.00088
F12 0.00002 -0.00038 0.00268
F13 0.00195 0.00463 0.00109
F14 -0.00128 0.00119 -0.00122
F15 0.00061 -0.00268 0.00559
F16 0.00320 -0.01863 -0.00875
F17 0.00098 0.00915 0.00214
F18 -0.01435 -0.04582 0.00336
F19 -0.01736 -0.04583 0.01411
F20 0.00954 -0.02489 0.00261
F21 0.00089 0.00294 -0.00273
F22 -0.00002 -0.00046 0.00211
F23 0.00235 -0.02073 -0.00573
F24 -0.00160 -0.00227 0.00016
F25 -0.00026 -0.00198 -0.00189
F26 -0.00202 0.00267 0.00051
F27 0.00114 -0.00205 0.00060
F28 0.00099 0.00165 -0.00137
Mg1 0.00870 0.18583 0.00462
Mg2 -0.00480 -0.00972 -0.00114
Mg3 -0.00057 -0.01178 -0.00023
Mg4 0.00145 -0.02574 -0.01863
Mg5 -0.00242 0.00750 -0.00850
Mg6 0.00308 -0.02423 0.00421
Mg7 -0.00063 -0.00122 -0.00461
Mg8 -0.00029 -0.00413 0.00107
Mg9 -0.00432 0.01503 0.00045
Mg10 0.00239 -0.00478 -0.01198
Sn1 0.00014 -0.00283 0.00889
Sn2 -0.00084 -0.00777 -0.00033
Sn3 0.00050 0.00566 -0.00231
Sn4 0.00086 -0.00032 0.00955
Sn5 -0.00023 0.00245 -0.00045
Sn6 -0.00046 -0.00082 -0.00051
Sn7 0.00010 -0.00243 0.00126
Sn8 -0.00025 0.00010 0.00159

Mg1 moved by 0.00132 0.00015 0.01494; energy -92550.427862
O1 0.00333 0.00217 -0.01190
O2 -0.00039 0.00109 -0.00263
O3 0.00330 0.00186 -0.00590
O4 -0.00039 0.00333 0.00142
F1 0.00045 -0.00064 -0.00449
F2 0.00157 -0.00385 0.00443
F3 0.00030 -0.00071 0.00267
F4 -0.00122 -0.00539 -0.00109
F5 0.00011 0.00054 0.00060
F6 0.01117 -0.00349 0.02845
F7 0.00038 -0.00411 0.00801
F8 0.00007 -0.00224 -0.00254
F9 -0.00037 -0.00106 -0.00130
F10 0.00019 -0.00167 -0.00430
F11 -0.00025 0.00135 -0.00431
F12 0.00185 0.00125 -0.00689
F13 -0.00108 -0.00329 -0.00299
F14 -0.00222 0.00286 -0.00268
F15 -0.00139 -0.00472 0.00390
F16 -0.00242 0.01086 0.04175
F17 -0.00010 0.00181 0.00530
F18 -0.00117 -0.00147 0.01761
F19 -0.00486 -0.01111 0.01941
F20 0.01720 -0.00281 0.02268
F21 0.00043 0.00140 0.00159
F22 -0.00154 -0.00225 -0.00737
F23 -0.00418 0.00595 0.02556
F24 -0.00149 -0.00140 -0.00385
F25 -0.00173 0.00236 -0.00377
F26 0.00012 -0.00128 -0.00173
F27 0.00030 -0.00074 -0.00374
F28 0.00156 0.00261 -0.00280
Mg1 -0.03005 -0.00711 -0.15143
Mg2 -0.00081 -0.00449 -0.01791
Mg3 0.00023 0.00051 -0.00330
Mg4 0.00275 0.01850 -0.00537
Mg5 0.00072 0.00823 -0.02430
Mg6 0.00109 -0.00464 -0.00825
Mg7 -0.00002 0.00272 0.00760
Mg8 -0.00059 -0.00014 0.00416
Mg9 0.01867 -0.00275 0.02568
Mg10 -0.00644 0.01510 0.00696
Sn1 -0.00053 -0.00663 0.00381
Sn2 0.00069 0.00102 -0.00027
Sn3 -0.00225 0.00004 0.01687
Sn4 0.00137 -0.00617 0.00653
Sn5 -0.00195 -0.00030 0.00900
Sn6 0.00044 -0.00073 0.00919
Sn7 -0.00020 -0.00071 0.00573
Sn8 -0.00061 0.00048 0.00623

Mg1 moved by -0.00132 -0.00015 -0.01494; energy -92550.427877
O1 -0.00293 0.00000 0.01069
O2 -0.00022 0.00036 0.00264
O3 -0.00210 -0.00335 0.00472
O4 0.00083 -0.00358 -0.00178
F1 -0.00010 0.00096 0.00303
F2 -0.00156 0.00363 -0.00436
F3 0.00008 0.00057 -0.00231
F4 0.00158 0.00527 0.00088
F5 -0.00015 -0.00062 -0.00071
F6 -0.01026 0.00327 -0.02906
F7 -0.00039 0.00399 -0.00734
F8 -0.00023 0.00256 0.00249
F9 0.00025 0.00056 0.00121
F10 -0.00009 0.00103 0.00290
F11 -0.00045 -0.00153 0.00303
F12 -0.00122 -0.00021 0.00648
F13 0.00127 0.00431 0.00229
F14 0.00166 -0.00223 0.00246
F15 0.00176 0.00547 -0.00326
F16 0.00179 -0.00850 -0.03687
F17 -0.00063 -0.00108 -0.00406
F18 0.00154 0.00147 -0.01782
F19 0.00529 0.01167 -0.01881
F20 -0.01786 0.00348 -0.02245
F21 -0.00080 -0.00080 -0.00117
F22 0.00079 0.00239 0.00766
F23 0.00537 -0.00713 -0.02753
F24 0.00111 0.00111 0.00374
F25 0.00207 -0.00375 0.00382
F26 -0.00016 0.00065 0.00092
F27 -0.00074 0.00142 0.00365
F28 -0.00098 -0.00237 0.00223
Mg1 0.02847 0.00487 0.14755
Mg2 0.00043 0.00338 0.01651
Mg3 0.00002 -0.00030 0.00316
Mg4 -0.00287 -0.01802 0.00586
Mg5 -0.00101 -0.00853 0.02514
Mg6 -0.00107 0.00475 0.00672
Mg7 -0.00039 -0.00249 -0.00648
Mg8 0.00001 0.00029 -0.00332
Mg9 -0.01904 0.00110 -0.02456
Mg10 0.00630 -0.01460 -0.00724
Sn1 0.00254 0.00741 -0.00625
Sn2 -0.00040 -0.00144 0.00074
Sn3 0.00223 0.00022 -0.01619
Sn4 -0.00083 0.00489 -0.00501
Sn5 0.00141 -0.00094 -0.00802
Sn6 -0.00113 -0.00049 -0.00729
Sn7 -0.00050 0.00075 -0.00397
Sn8 0.00135 0.00024 -0.00469

Mg2 moved by 0.01500 0.00000 0.00002; energy -92550.427749
O1 0.00044 0.00136 -0.00094
O2 -0.00049 0.00079 0.00175
O3 0.00059 -0.00108 -0.00030
O4 0.02113 0.00901 -0.00761
F1 0.00010 0.00050 0.00019
F2 0.00038 0.00132 -0.00046
F3 -0.00110 -0.00231 0.00073
F4 -0.00001 0.00092 0.00042
F5 -0.00066 0.00283 -0.00464
F6 0.00133 -0.00288 0.00032
F7 0.01957 0.00794 0.00982
F8 -0.00057 0.00038 -0.00030
F9 0.00085 -0.00078 -0.00005
F10 -0.00004 -0.00037 -0.00050
F11 -0.00030 -0.00032 -0.00037
F12 0.00060 0.00082 -0.00004
F13 -0.00178 0.00006 -0.00133
F14 0.00139 -0.00027 0.00075
F15 0.01334 0.00252 -0.00177
F16 -0.00508 0.00217 -0.00013
F17 0.01974 -0.01494 -0.00133
F18 -0.00143 0.00133 -0.00056
F19 0.02654 0.00778 0.00915
F20 0.01721 -0.01534 -0.00419
F21 -0.00006 -0.00016 0.00010
F22 -0.00055 0.00031 0.00060
F23 -0.00026 -0.00250 -0.00152
F24 -0.00046 0.00001 0.00009
F25 0.00026 -0.00095 0.00045
F26 0.00167 -0.00082 -0.00143
F27 -0.00010 0.00045 0.00012
F28 -0.00114 -0.00106 0.00054
Mg1 0.02252 0.00349 -0.00244
Mg2 -0.16704 0.01055 0.00353
Mg3 -0.01004 -0.00058 0.00441
Mg4 0.00202 0.00048 0.00020
Mg5 -0.00555 -0.00309 0.00131
Mg6 0.04558 -0.00151 -0.00656
Mg7 -0.00007 0.00003 0.00028
Mg8 -0.00038 0.00022 0.00225
Mg9 0.00082 0.00153 -0.00397
Mg10 -0.00047 -0.00363 0.01511
Sn1 0.00139 0.00057 -0.00124
Sn2 0.00038 -0.00088 -0.00507
Sn3 -0.00012 -0.00044 0.00119
Sn4 0.00036 -0.00210 -0.00777
Sn5 -0.00045 -0.00113 -0.00003
Sn6 -0.00015 -0.00095 0.00046
Sn7 -0.00007 0.00057 0.00048
Sn8 0.00024 0.00028 0.00034

Mg2 moved by -0.01500 0.00000 -0.00002; energy -92550.427742
O1 -0.00004 0.00081 -0.00029
O2 -0.00011 0.00065 -0.00177
O3 0.00060 -0.00042 -0.00088
O4 -0.02037 -0.00885 0.00665
F1 0.00025 -0.00018 -0.00165
F2 -0.00037 -0.00152 0.00056
F3 0.00150 0.00218 -0.00034
F4 0.00033 -0.00111 -0.00059
F5 0.00060 -0.00298 0.00460
F6 -0.00143 0.00314 -0.00140
F7 -0.01705 -0.00675 -0.00780
F8 0.00043 -0.00007 0.00028
F9 -0.00098 0.00027 -0.00002
F10 0.00013 -0.00028 -0.00089
F11 -0.00040 0.00015 -0.00090
F12 0.00005 0.00023 -0.00037
F13 0.00196 0.00097 0.00061
F14 -0.00197 0.00092 -0.00096
F15 -0.01287 -0.00165 0.00204
F16 0.00496 -0.00163 0.00002
F17 -0.02092 0.01669 0.00269
F18 0.00164 -0.00169 0.00046
F19 -0.03114 -0.00872 -0.01010
F20 -0.01704 0.01506 0.00416
F21 -0.00033 0.00076 0.00029
F22 -0.00022 -0.00018 -0.00030
F23 0.00016 0.00276 0.00143
F24 0.00009 -0.00031 -0.00021
F25 0.00009 -0.00046 -0.00042
F26 -0.00170 0.00021 0.00062
F27 -0.00033 0.00022 -0.00020
F28 0.00174 0.00133 -0.00112
Mg1 -0.02254 -0.00551 0.00291
Mg2 0.16911 -0.01253 -0.00378
Mg3 0.01031 0.00066 -0.00451
Mg4 -0.00216 0.00005 0.00013
Mg5 0.00532 0.00273 -0.00068
Mg6 -0.04553 0.00239 0.00474
Mg7 -0.00035 0.00023 0.00082
Mg8 -0.00019 -0.00007 -0.00147
Mg9 -0.00144 -0.00315 0.00480
Mg10 0.00022 0.00406 -0.01526
Sn1 0.00065 0.00025 -0.00114
Sn2 -0.00008 0.00044 0.00557
Sn3 0.00009 0.00073 -0.00049
Sn4 0.00018 0.00076 0.00926
Sn5 -0.00010 -0.00011 0.00102
Sn6 -0.00054 -0.00028 0.00145
Sn7 -0.00064 -0.00053 0.00128
Sn8 0.00051 0.00045 0.00120

Mg2 moved by 0.00006 0.01500 0.00000; energy -92550.427542
O1 0.00079 0.00155 -0.00214
O2 0.00047 -0.00083 -0.00521
O3 -0.00008 -0.00213 0.00026
O4 0.00527 0.03211 -0.00443
F1 0.00015 0.00053 -0.00011
F2 0.00029 -0.00858 0.00007
F3 -0.00063 -0.00635 0.00231
F4 0.00086 -0.00528 -0.00355
F5 0.00178 -0.00134 0.00686
F6 -0.00345 -0.00674 0.00382
F7 0.00839 0.02028 0.00304
F8 0.00060 -0.00249 0.00003
F9 -0.00066 -0.00284 0.00172
F10 0.00006 -0.00091 -0.00075
F11 -0.00033 -0.00077 -0.00005
F12 0.00056 0.00098 0.00207
F13 -0.00048 0.00244 -0.00133
F14 -0.00078 0.00187 0.00132
F15 0.00338 0.01734 -0.00713
F16 0.00050 0.00251 0.00589
F17 -0.01752 0.04721 0.00406
F18 0.00191 -0.00902 0.00107
F19 0.00817 0.02505 0.00131
F20 -0.01383 0.04430 0.00934
F21 -0.00179 -0.00282 -0.00058
F22 -0.00060 0.00097 0.00298
F23 -0.00091 -0.00499 -0.00433
F24 -0.00026 -0.00016 -0.00037
F25 0.00274 -0.00378 0.00239
F26 0.00067 0.00109 -0.00216
F27 -0.00031 0.00007 -0.00044
F28 0.00084 0.00162 0.00139
Mg1 -0.00684 0.00846 -0.00321
Mg2 0.01052 -0.19482 0.01207
Mg3 0.00326 0.02603 -0.01972
Mg4 -0.00077 0.01197 0.00114
Mg5 0.00312 0.02434 0.00432
Mg6 -0.00146 -0.00843 -0.01044
Mg7 -0.00013 0.00325 0.00208
Mg8 -0.00050 0.00188 -0.00355
Mg9 0.00291 0.00358 -0.01264
Mg10 -0.00307 -0.01418 0.00202
Sn1 -0.00063 0.00583 -0.00260
Sn2 -0.00128 0.00355 0.01314
Sn3 -0.00038 -0.00093 0.00397
Sn4 0.00021 -0.01073 -0.00451
Sn5 -0.00061 0.00010 -0.00095
Sn6 -0.00004 -0.00334 -0.00035
Sn7 -0.00121 0.00018 0.00118
Sn8 0.00112 0.00246 0.00074

Mg2 moved by -0.00006 -0.01500 0.00000; energy -92550.427559
O1 -0.00039 0.00062 0.00091
O2 -0.00108 0.00228 0.00518
O3 0.00128 0.00064 -0.00145
O4 -0.00445 -0.03202 0.00345
F1 0.00020 -0.00021 -0.00135
F2 -0.00028 0.00837 0.00003
F3 0.00098 0.00624 -0.00191
F4 -0.00055 0.00510 0.00341
F5 -0.00179 0.00128 -0.00689
F6 0.00347 0.00704 -0.00496
F7 -0.00791 -0.02023 -0.00217
F8 -0.00075 0.00281 -0.00004
F9 0.00054 0.00235 -0.00177
F10 0.00004 0.00027 -0.00064
F11 -0.00037 0.00059 -0.00123
F12 0.00008 0.00006 -0.00246
F13 0.00068 -0.00137 0.00064
F14 0.00019 -0.00122 -0.00155
F15 -0.00302 -0.01659 0.00805
F16 -0.00062 -0.00210 -0.00594
F17 0.01420 -0.04213 -0.00224
F18 -0.00172 0.00867 -0.00118
F19 -0.00790 -0.02453 -0.00093
F20 0.01627 -0.04854 -0.01062
F21 0.00140 0.00341 0.00094
F22 -0.00015 -0.00083 -0.00266
F23 0.00084 0.00523 0.00426
F24 -0.00013 -0.00015 0.00025
F25 -0.00240 0.00237 -0.00237
F26 -0.00072 -0.00169 0.00134
F27 -0.00011 0.00058 0.00036
F28 -0.00024 -0.00134 -0.00197
Mg1 0.00689 -0.01000 0.00368
Mg2 -0.01146 0.19340 -0.01205
Mg3 -0.00302 -0.02541 0.01916
Mg4 0.00063 -0.01145 -0.00084
Mg5 -0.00336 -0.02494 -0.00377
Mg6 0.00147 0.00836 0.00887
Mg7 -0.00029 -0.00299 -0.00100
Mg8 -0.00008 -0.00176 0.00433
Mg9 -0.00363 -0.00511 0.01354
Mg10 0.00289 0.01458 -0.00245
Sn1 0.00268 -0.00502 0.00025
Sn2 0.00152 -0.00402 -0.01256
Sn3 0.00034 0.00123 -0.00326
Sn4 0.00033 0.00940 0.00609
Sn5 0.00006 -0.00132 0.00192
Sn6 -0.00065 0.00211 0.00225
Sn7 0.00049 -0.00016 0.00058
Sn8 -0.00038 -0.00172 0.00080

Mg2 moved by 0.00132 0.00015 0.01494; energy -92550.427813
O1 0.00173 0.00253 -0.00951
O2 0.00056 -0.00033 -0.00476
O3 0.00138 0.00008 -0.00364
O4 -0.00656 -0.01295 0.03084
F1 0.00103 -0.00058 -0.00580
F2 0.00007 0.00024 0.00268
F3 0.00142 0.00236 0.00512
F4 0.00033 -0.00077 0.00090
F5 -0.00036 0.00517 0.00112
F6 0.00057 0.00465 0.00650
F7 0.00736 0.00290 0.02713
F8 -0.00033 0.00128 -0.00067
F9 0.00000 0.00249 -0.00185
F10 0.00013 -0.00170 -0.00429
F11 -0.00022 0.00157 -0.00452
F12 0.00002 0.00283 -0.00847
F13 -0.00125 -0.00346 -0.00441
F14 -0.00295 0.00235 -0.00457
F15 -0.00207 -0.00697 0.04001
F16 -0.00219 0.00577 0.00185
F17 -0.00261 0.00399 0.01810
F18 0.00060 -0.00105 0.00360
F19 0.01079 0.00246 0.02162
F20 -0.00255 0.00893 0.01705
F21 -0.00136 -0.00115 0.00063
F22 0.00042 -0.00079 -0.00633
F23 -0.00036 -0.00211 0.00220
F24 -0.00214 -0.00269 -0.00330
F25 -0.00061 0.00254 -0.00247
F26 0.00241 -0.00616 -0.00561
F27 0.00103 -0.00196 -0.00299
F28 0.00263 0.00389 -0.00528
Mg1 -0.00007 0.00017 -0.01711
Mg2 -0.01202 0.01064 -0.15855
Mg3 0.00172 -0.01619 -0.00813
Mg4 -0.00011 0.00001 -0.00351
Mg5 0.00107 0.00349 -0.00739
Mg6 0.00204 -0.00742 -0.02672
Mg7 -0.00052 0.00002 0.00369
Mg8 -0.00048 -0.00406 0.00620
Mg9 -0.00775 -0.01639 0.00978
Mg10 0.01666 0.00415 0.02554
Sn1 0.00162 -0.00045 0.00085
Sn2 -0.00238 0.00959 0.00389
Sn3 -0.00043 0.00440 0.00954
Sn4 -0.00420 0.00029 0.02841
Sn5 -0.00078 -0.00088 0.00856
Sn6 -0.00062 -0.00147 0.01144
Sn7 -0.00079 0.00007 0.00697
Sn8 0.00017 0.00074 0.00568

Mg2 moved by -0.00132 -0.00015 -0.01494; energy -92550.427851
O1 -0.00133 -0.00035 0.00828
O2 -0.00117 0.00176 0.00477
O3 -0.00020 -0.00160 0.00248
O4 0.00861 0.01434 -0.03375
F1 -0.00067 0.00091 0.00435
F2 -0.00006 -0.00043 -0.00259
F3 -0.00104 -0.00248 -0.00476
F4 -0.00001 0.00058 -0.00109
F5 0.00035 -0.00530 -0.00124
F6 -0.00062 -0.00441 -0.00750
F7 -0.00642 -0.00256 -0.02595
F8 0.00018 -0.00098 0.00063
F9 -0.00013 -0.00301 0.00176
F10 -0.00003 0.00105 0.00289
F11 -0.00049 -0.00175 0.00324
F12 0.00061 -0.00177 0.00803
F13 0.00144 0.00446 0.00372
F14 0.00238 -0.00171 0.00435
F15 0.00198 0.00600 -0.03471
F16 0.00204 -0.00526 -0.00183
F17 0.00206 -0.00364 -0.01699
F18 -0.00040 0.00068 -0.00370
F19 -0.01083 -0.00211 -0.02116
F20 0.00255 -0.00835 -0.01669
F21 0.00097 0.00174 -0.00023
F22 -0.00117 0.00093 0.00662
F23 0.00026 0.00233 -0.00234
F24 0.00177 0.00240 0.00318
F25 0.00095 -0.00392 0.00250
F26 -0.00242 0.00546 0.00476
F27 -0.00148 0.00264 0.00290
F28 -0.00205 -0.00366 0.00469
Mg1 0.00010 -0.00168 0.01751
Mg2 0.00946 -0.01170 0.15404
Mg3 -0.00144 0.01643 0.00812
Mg4 -0.00003 0.00052 0.00387
Mg5 -0.00132 -0.00382 0.00803
Mg6 -0.00210 0.00748 0.02534
Mg7 0.00010 0.00023 -0.00255
Mg8 -0.00009 0.00423 -0.00539
Mg9 0.00698 0.01465 -0.00895
Mg10 -0.01645 -0.00369 -0.02551
Sn1 0.00042 0.00126 -0.00325
Sn2 0.00262 -0.00995 -0.00345
Sn3 0.00039 -0.00414 -0.00882
Sn4 0.00492 -0.00153 -0.02714
Sn5 0.00024 -0.00038 -0.00757
Sn6 -0.00007 0.00023 -0.00952
Sn7 0.00008 -0.00001 -0.00521
Sn8 0.00057 -0.00002 -0.00414

Mg3 moved by 0.01500 0.00000 0.00002; energy -92550.427623
O1 0.00028 0.00098 -0.00007
O2 -0.00046 0.00109 0.00173
O3 0.00061 -0.00071 -0.00061
O4 0.02288 -0.01323 0.00218
F1 0.00003 0.00034 0.00035
F2 0.01734 -0.01239 -0.00519
F3 0.03856 0.01313 0.01702
F4 0.00185 -0.00291 0.00063
F5 0.02908 0.01075 0.01224
F6 -0.00019 0.00096 0.00008
F7 -0.00045 0.00259 -0.00273
F8 -0.00587 0.00194 0.00024
F9 0.01331 0.00214 -0.00131
F10 -0.00003 -0.00016 -0.00043
F11 -0.00020 0.00017 -0.00085
F12 0.00033 0.00045 0.00002
F13 -0.00016 0.00027 -0.00030
F14 0.00299 -0.00186 -0.00121
F15 0.00105 -0.00014 0.00074
F16 -0.00048 0.00044 -0.00006
F17 0.01262 0.00167 -0.00130
F18 -0.00024 -0.00291 -0.00130
F19 -0.00129 -0.00298 0.00050
F20 0.00036 0.00143 -0.00078
F21 0.00053 -0.00028 -0.00095
F22 -0.00042 0.00012 0.00041
F23 -0.00159 0.00203 -0.00089
F24 -0.00031 0.00023 0.00028
F25 0.00003 -0.00072 0.00016
F26 0.00026 -0.00029 -0.00038
F27 -0.00012 0.00067 0.00030
F28 -0.00321 -0.00144 -0.00043
Mg1 0.00213 -0.00014 0.00016
Mg2 -0.01035 0.00274 0.00173
Mg3 -0.18474 0.00913 -0.01959
Mg4 0.02365 0.00547 -0.00217
Mg5 -0.00637 -0.00346 0.00110
Mg6 0.04466 -0.00721 -0.00442
Mg7 -0.00003 0.00139 -0.00267
Mg8 0.00336 -0.00305 0.01889
Mg9 -0.00022 -0.00078 -0.00016
Mg10 -0.00038 -0.00019 0.00071
Sn1 0.00178 0.00061 -0.00039
Sn2 -0.00007 -0.00123 -0.00429
Sn3 0.00004 -0.00060 0.00007
Sn4 -0.00010 -0.00276 -0.00830
Sn5 -0.00038 -0.00102 -0.00018
Sn6 -0.00013 -0.00018 0.00042
Sn7 -0.00016 0.00011 0.00051
Sn8 0.00024 -0.00013 0.00051

Mg3 moved by -0.01500 0.00000 -0.00002; energy -92550.427625
O1 0.00012 0.00119 -0.00116
O2 -0.00014 0.00035 -0.00175
O3 0.00057 -0.00080 -0.00056
O4 -0.02210 0.01209 -0.00256
F1 0.00033 -0.00002 -0.00182
F2 -0.01761 0.01305 0.00560
F3 -0.03310 -0.01171 -0.01469
F4 -0.00147 0.00271 -0.00078
F5 -0.03289 -0.01262 -0.01407
F6 0.00014 -0.00070 -0.00115
F7 0.00046 -0.00268 0.00331
F8 0.00572 -0.00170 -0.00017
F9 -0.01351 -0.00284 0.00166
F10 0.00014 -0.00049 -0.00096
F11 -0.00052 -0.00035 -0.00043
F12 0.00030 0.00060 -0.00044
F13 0.00035 0.00077 -0.00040
F14 -0.00359 0.00251 0.00100
F15 -0.00065 0.00091 -0.00017
F16 0.00035 0.00005 0.00003
F17 -0.01372 -0.00130 0.00298
F18 0.00043 0.00254 0.00117
F19 0.00166 0.00346 -0.00012
F20 -0.00032 -0.00095 0.00095
F21 -0.00091 0.00087 0.00134
F22 -0.00033 0.00002 -0.00011
F23 0.00147 -0.00178 0.00078
F24 -0.00006 -0.00054 -0.00039
F25 0.00031 -0.00068 -0.00013
F26 -0.00030 -0.00034 -0.00044
F27 -0.00032 0.00001 -0.00039
F28 0.00382 0.00173 -0.00012
Mg1 -0.00207 -0.00150 0.00033
Mg2 0.00999 -0.00356 -0.00315
Mg3 0.18383 -0.00793 0.01798
Mg4 -0.02372 -0.00458 0.00256
Mg5 0.00606 0.00298 -0.00048
Mg6 -0.04458 0.00678 0.00316
Mg7 -0.00050 -0.00116 0.00376
Mg8 -0.00379 0.00319 -0.01829
Mg9 -0.00050 -0.00086 0.00097
Mg10 0.00027 0.00061 -0.00097
Sn1 0.00026 0.00020 -0.00198
Sn2 0.00035 0.00079 0.00478
Sn3 -0.00006 0.00089 0.00064
Sn4 0.00062 0.00140 0.00978
Sn5 -0.00016 -0.00022 0.00117
Sn6 -0.00056 -0.00105 0.00149
Sn7 -0.00056 -0.00008 0.00125
Sn8 0.00050 0.00086 0.00103

Mg3 moved by 0.00006 0.01500 0.00000; energy -92550.427584
O1 0.00017 0.00024 -0.00165
O2 -0.00027 0.00154 0.00072
O3 0.00079 0.00035 -0.00192
O4 -0.01396 0.04078 -0.00570
F1 0.00035 -0.00088 -0.00341
F2 -0.01384 0.03827 0.01283
F3 0.01098 0.02511 0.00387
F4 -0.00315 -0.00871 0.00423
F5 0.01380 0.02229 0.00452
F6 0.00072 -0.00490 -0.00348
F7 0.00176 -0.00030 0.00625
F8 0.00000 0.00327 0.00576
F9 0.00298 0.02070 -0.01352
F10 -0.00038 0.00071 0.00227
F11 0.00009 0.00090 0.00107
F12 0.00060 -0.00001 0.00004
F13 0.00104 0.00247 -0.00030
F14 -0.00192 0.00248 -0.00423
F15 -0.00015 -0.00220 0.00252
F16 0.00051 -0.00219 0.00016
F17 -0.00068 0.01732 -0.00053
F18 -0.00081 -0.00577 -0.00389
F19 -0.00074 -0.00694 0.00243
F20 0.00025 -0.00842 0.00079
F21 -0.00058 0.00070 -0.00371
F22 -0.00054 -0.00068 -0.00024
F23 0.00143 -0.00953 0.00192
F24 -0.00248 -0.00452 0.00028
F25 -0.00012 -0.00130 -0.00066
F26 -0.00123 0.00138 -0.00017
F27 0.00242 -0.00535 0.00117
F28 0.00164 0.00390 -0.00417
Mg1 -0.00035 0.01108 0.00058
Mg2 -0.00080 0.02505 -0.01708
Mg3 0.00812 -0.18943 0.00255
Mg4 -0.00470 0.01010 -0.00286
Mg5 0.00257 0.02560 0.00605
Mg6 0.00029 -0.00983 -0.00959
Mg7 0.00271 0.00659 -0.01321
Mg8 -0.00381 -0.01728 0.00172
Mg9 -0.00024 0.00269 0.00151
Mg10 -0.00043 0.00116 -0.00389
Sn1 0.00243 0.00101 0.00294
Sn2 -0.00061 -0.00611 -0.00157
Sn3 0.00009 0.00910 0.00088
Sn4 -0.00318 0.01040 0.02456
Sn5 -0.00015 0.00219 0.00131
Sn6 -0.00066 -0.00064 0.00251
Sn7 -0.00016 -0.00288 0.00050
Sn8 0.00022 0.00060 -0.00017

Mg3 moved by -0.00006 -0.01500 0.00000; energy -92550.427572
O1 0.00023 0.00193 0.00043
O2 -0.00033 -0.00009 -0.00072
O3 0.00040 -0.00185 0.00074
O4 0.01692 -0.04571 0.00473
F1 0.00000 0.00120 0.00195
F2 0.01171 -0.03480 -0.01117
F3 -0.01048 -0.02536 -0.00347
F4 0.00339 0.00843 -0.00432
F5 -0.01432 -0.02245 -0.00478
F6 -0.00077 0.00514 0.00239
F7 -0.00180 0.00014 -0.00568
F8 -0.00015 -0.00289 -0.00576
F9 -0.00307 -0.02113 0.01278
F10 0.00048 -0.00135 -0.00368
F11 -0.00080 -0.00108 -0.00238
F12 0.00004 0.00105 -0.00046
F13 -0.00086 -0.00144 -0.00039
F14 0.00135 -0.00185 0.00402
F15 0.00054 0.00296 -0.00196
F16 -0.00063 0.00266 -0.00021
F17 -0.00035 -0.01702 0.00229
F18 0.00097 0.00543 0.00373
F19 0.00114 0.00739 -0.00205
F20 -0.00022 0.00889 -0.00063
F21 0.00019 -0.00008 0.00409
F22 -0.00021 0.00082 0.00054
F23 -0.00152 0.00976 -0.00204
F24 0.00210 0.00421 -0.00039
F25 0.00045 -0.00009 0.00068
F26 0.00120 -0.00201 -0.00065
F27 -0.00285 0.00602 -0.00124
F28 -0.00108 -0.00367 0.00361
Mg1 0.00041 -0.01270 -0.00006
Mg2 0.00047 -0.02641 0.01607
Mg3 -0.00775 0.19149 -0.00364
Mg4 0.00461 -0.00968 0.00323
Mg5 -0.00290 -0.02580 -0.00531
Mg6 -0.00029 0.01027 0.00802
Mg7 -0.00312 -0.00643 0.01421
Mg8 0.00332 0.01745 -0.00077
Mg9 -0.00048 -0.00433 -0.00067
Mg10 0.00032 -0.00072 0.00363
Sn1 -0.00039 -0.00021 -0.00531
Sn2 0.00089 0.00567 0.00203
Sn3 -0.00012 -0.00880 -0.00020
Sn4 0.00386 -0.01186 -0.02327
Sn5 -0.00039 -0.00343 -0.00033
Sn6 -0.00003 -0.00057 -0.00060
Sn7 -0.00056 0.00292 0.00127
Sn8 0.00052 0.00012 0.00172

Mg3 moved by 0.00132 0.00015 0.01494; energy -92550.427870
O1 0.00111 0.00138 -0.00399
O2 0.00123 -0.00057 -0.00998
O3 0.00179 0.00098 -0.00575
O4 -0.00126 0.00299 0.02575
F1 0.00018 -0.00060 -0.00206
F2 -0.00395 0.00969 0.01832
F3 0.01785 0.00523 0.02379
F4 0.00066 0.00350 0.00730
F5 0.01154 0.00368 0.02687
F6 0.00016 -0.00066 -0.00006
F7 -0.00111 0.00520 0.00089
F8 -0.00150 0.00520 0.00283
F9 -0.00005 -0.01131 0.04416
F10 0.00139 -0.00157 -0.00803
F11 -0.00126 0.00239 -0.00869
F12 0.00064 0.00135 -0.00288
F13 0.00023 0.00183 -0.00341
F14 0.00141 -0.00696 -0.00420
F15 0.00033 0.00272 -0.00153
F16 -0.00025 0.00098 -0.00063
F17 -0.00162 -0.00250 0.02184
F18 -0.00029 -0.00309 0.00119
F19 0.00185 0.00303 0.00473
F20 -0.00001 -0.00040 0.00280
F21 -0.00243 -0.00303 -0.00517
F22 -0.00055 -0.00089 -0.00233
F23 0.00054 -0.00154 0.00375
F24 -0.00018 0.00103 -0.00197
F25 0.00119 -0.00123 -0.00192
F26 -0.00030 0.00048 -0.00346
F27 -0.00135 0.00427 -0.00258
F28 -0.00060 -0.00440 -0.00293
Mg1 -0.00031 -0.00052 -0.00296
Mg2 0.00336 -0.01936 -0.00903
Mg3 -0.03372 0.00147 -0.14822
Mg4 -0.00040 0.00312 -0.01783
Mg5 0.00122 0.00647 -0.00659
Mg6 0.00140 -0.01062 -0.02462
Mg7 -0.00721 -0.01550 0.00930
Mg8 0.01833 0.00412 0.02420
Mg9 -0.00044 -0.00117 0.00304
Mg10 0.00019 -0.00231 0.00542
Sn1 0.00137 0.00321 0.00609
Sn2 -0.00286 -0.00004 0.01668
Sn3 0.00057 -0.00133 0.00207
Sn4 -0.00476 0.01637 0.00150
Sn5 -0.00079 -0.00027 0.00436
Sn6 0.00005 -0.00044 0.00606
Sn7 -0.00176 -0.00019 0.00959
Sn8 0.00042 -0.00014 0.00832

Mg3 moved by -0.00132 -0.00015 -0.01494; energy -92550.427850
O1 -0.00069 0.00081 0.00272
O2 -0.00184 0.00200 0.00994
O3 -0.00060 -0.00249 0.00457
O4 0.00151 -0.00296 -0.02599
F1 0.00017 0.00092 0.00058
F2 0.00388 -0.00971 -0.01836
F3 -0.01662 -0.00510 -0.02339
F4 -0.00034 -0.00366 -0.00751
F5 -0.01240 -0.00412 -0.02721
F6 -0.00022 0.00092 -0.00097
F7 0.00106 -0.00528 -0.00026
F8 0.00137 -0.00491 -0.00292
F9 0.00011 0.01314 -0.04944
F10 -0.00130 0.00092 0.00664
F11 0.00056 -0.00258 0.00743
F12 0.00000 -0.00029 0.00246
F13 -0.00004 -0.00078 0.00271
F14 -0.00201 0.00772 0.00400
F15 0.00008 -0.00195 0.00212
F16 0.00013 -0.00050 0.00061
F17 -0.00016 0.00205 -0.01896
F18 0.00047 0.00276 -0.00127
F19 -0.00147 -0.00259 -0.00430
F20 0.00005 0.00088 -0.00262
F21 0.00202 0.00357 0.00549
F22 -0.00020 0.00103 0.00263
F23 -0.00065 0.00181 -0.00387
F24 -0.00020 -0.00135 0.00183
F25 -0.00084 -0.00018 0.00195
F26 0.00027 -0.00111 0.00263
F27 0.00092 -0.00362 0.00248
F28 0.00119 0.00471 0.00234
Mg1 0.00038 -0.00113 0.00341
Mg2 -0.00375 0.01832 0.00752
Mg3 0.03537 -0.00275 0.15253
Mg4 0.00028 -0.00273 0.01821
Mg5 -0.00152 -0.00697 0.00716
Mg6 -0.00135 0.01093 0.02282
Mg7 0.00682 0.01585 -0.00821
Mg8 -0.01927 -0.00400 -0.02367
Mg9 -0.00028 -0.00047 -0.00225
Mg10 -0.00030 0.00270 -0.00569
Sn1 0.00069 -0.00235 -0.00845
Sn2 0.00309 -0.00042 -0.01610
Sn3 -0.00061 0.00162 -0.00131
Sn4 0.00541 -0.01788 0.00011
Sn5 0.00025 -0.00097 -0.00336
Sn6 -0.00074 -0.00081 -0.00414
Sn7 0.00104 0.00022 -0.00783
Sn8 0.00032 0.00089 -0.00676

Mg4 moved by 0.01500 0.00000 0.00002; energy -92550.427663
O1 -0.00033 0.00126 0.00062
O2 -0.00020 0.00026 -0.00071
O3 0.00025 -0.00112 -0.00016
O4 -0.00133 -0.00213 -0.00132
F1 0.00026 0.00023 -0.00086
F2 0.04028 -0.01138 0.01584
F3 0.02270 0.02236 -0.00924
F4 0.02124 -0.00932 0.00865
F5 0.00189 0.00364 0.00089
F6 -0.00039 -0.00261 -0.00450
F7 -0.00014 -0.00103 0.00095
F8 0.01332 -0.00223 -0.00251
F9 -0.00645 -0.00201 0.00051
F10 0.00024 -0.00069 -0.00091
F11 -0.00043 -0.00021 -0.00046
F12 0.00023 0.00060 -0.00018
F13 0.00031 0.00089 -0.00043
F14 -0.00080 0.00046 0.00002
F15 -0.00030 0.00018 0.00025
F16 0.00079 0.00056 0.00026
F17 -0.00059 0.00276 -0.00071
F18 0.01463 -0.00065 -0.00364
F19 0.00051 -0.00110 -0.00031
F20 -0.00163 0.00351 0.00069
F21 -0.00139 0.00011 0.00069
F22 -0.00030 0.00012 0.00015
F23 0.01867 0.01139 -0.00115
F24 0.00151 0.00092 -0.00155
F25 -0.00003 -0.00059 -0.00025
F26 -0.00027 -0.00025 -0.00041
F27 -0.00231 0.00053 -0.00082
F28 0.00081 0.00059 -0.00022
Mg1 -0.01067 -0.00233 0.00398
Mg2 0.00192 -0.00119 -0.00090
Mg3 0.02385 -0.00483 -0.00246
Mg4 -0.17946 -0.01615 -0.01128
Mg5 0.04649 0.00409 -0.00330
Mg6 -0.00602 0.00378 0.00024
Mg7 0.00232 0.00413 0.01748
Mg8 -0.00008 -0.00176 -0.00335
Mg9 -0.00060 -0.00029 0.00164
Mg10 0.00006 0.00018 -0.00054
Sn1 0.00125 0.00118 -0.00368
Sn2 0.00036 -0.00051 0.00195
Sn3 -0.00020 0.00042 -0.00360
Sn4 0.00041 -0.00093 0.00149
Sn5 0.00013 -0.00100 0.00067
Sn6 -0.00048 -0.00056 0.00088
Sn7 -0.00047 0.00025 0.00091
Sn8 0.00045 0.00062 0.00072

Mg4 moved by -0.01500 0.00000 -0.00002; energy -92550.427676
O1 0.00073 0.00092 -0.00186
O2 -0.00040 0.00118 0.00069
O3 0.00093 -0.00038 -0.00102
O4 0.00174 0.00188 0.00104
F1 0.00009 0.00009 -0.00061
F2 -0.03484 0.00974 -0.01382
F3 -0.02258 -0.02369 0.01007
F4 -0.02387 0.01077 -0.01024
F5 -0.00188 -0.00370 -0.00096
F6 0.00037 0.00281 0.00341
F7 0.00013 0.00089 -0.00033
F8 -0.01356 0.00270 0.00293
F9 0.00634 0.00157 -0.00047
F10 -0.00016 0.00004 -0.00048
F11 -0.00027 0.00003 -0.00082
F12 0.00040 0.00046 -0.00024
F13 -0.00012 0.00015 -0.00026
F14 0.00023 0.00020 -0.00024
F15 0.00069 0.00059 0.00032
F16 -0.00091 -0.00008 -0.00029
F17 -0.00014 -0.00205 0.00192
F18 -0.01474 0.00061 0.00395
F19 -0.00013 0.00157 0.00071
F20 0.00165 -0.00303 -0.00054
F21 0.00099 0.00049 -0.00031
F22 -0.00045 0.00002 0.00015
F23 -0.01837 -0.01030 0.00102
F24 -0.00190 -0.00121 0.00143
F25 0.00037 -0.00081 0.00028
F26 0.00023 -0.00038 -0.00040
F27 0.00189 0.00011 0.00075
F28 -0.00024 -0.00034 -0.00034
Mg1 0.01072 0.00058 -0.00355
Mg2 -0.00227 0.00023 -0.00046
Mg3 -0.02352 0.00466 0.00234
Mg4 0.17697 0.01609 0.00961
Mg5 -0.04676 -0.00390 0.00425
Mg6 0.00597 -0.00352 -0.00181
Mg7 -0.00259 -0.00386 -0.01655
Mg8 -0.00061 0.00193 0.00414
Mg9 -0.00013 -0.00134 -0.00082
Mg10 -0.00016 0.00025 0.00026
Sn1 0.00080 -0.00035 0.00129
Sn2 -0.00010 0.00007 -0.00142
Sn3 0.00014 -0.00013 0.00434
Sn4 0.00016 -0.00042 -0.00005
Sn5 -0.00068 -0.00024 0.00032
Sn6 -0.00021 -0.00067 0.00103
Sn7 -0.00024 -0.00021 0.00085
Sn8 0.00029 0.00011 0.00082

Mg4 moved by 0.00006 0.01500 0.00000; energy -92550.427576
O1 -0.00137 0.00029 0.00451
O2 -0.00060 0.00199 0.00220
O3 0.00143 0.00077 -0.00182
O4 -0.00112 -0.01300 -0.00492
F1 0.00009 -0.00039 -0.00066
F2 -0.00962 0.02570 -0.00257
F3 0.02224 0.05175 -0.01897
F4 -0.01118 0.02278 -0.00274
F5 0.00366 -0.00903 -0.00392
F6 -0.00186 -0.00109 -0.00848
F7 -0.00070 -0.00496 0.00276
F8 -0.00331 0.02010 0.01347
F9 0.00008 0.00308 -0.00498
F10 -0.00027 0.00011 -0.00271
F11 -0.00009 0.00081 -0.00353
F12 0.00036 -0.00021 -0.00012
F13 0.00001 -0.00069 0.00004
F14 0.00131 -0.00347 -0.00125
F15 -0.00042 -0.00238 -0.00021
F16 0.00042 -0.00227 -0.00278
F17 0.00058 -0.00451 0.00463
F18 -0.00059 0.01767 0.00378
F19 -0.00023 -0.00881 0.00026
F20 0.00131 -0.00791 -0.00129
F21 0.00102 0.00323 0.00157
F22 -0.00048 -0.00059 -0.00050
F23 0.01284 0.04003 -0.00102
F24 -0.00058 0.00081 0.00156
F25 -0.00106 0.00058 -0.00133
F26 0.00021 -0.00114 0.00017
F27 0.00037 0.00149 0.00166
F28 -0.00163 -0.00414 -0.00180
Mg1 -0.00142 0.02519 0.01862
Mg2 0.00005 0.01123 -0.00106
Mg3 0.00526 0.01002 0.00232
Mg4 -0.01616 -0.19091 -0.00447
Mg5 0.00086 -0.01112 0.01041
Mg6 -0.00156 0.02560 -0.00609
Mg7 0.00267 -0.01519 -0.00238
Mg8 -0.00306 0.00538 0.01314
Mg9 -0.00018 0.00099 0.00515
Mg10 -0.00004 0.00390 -0.00088
Sn1 0.00065 -0.00441 0.00140
Sn2 0.00010 -0.00007 -0.00445
Sn3 0.00224 0.00421 -0.01175
Sn4 0.00021 0.00929 0.00435
Sn5 0.00050 -0.00087 -0.00020
Sn6 -0.00081 0.00213 0.00051
Sn7 0.00000 0.00026 0.00228
Sn8 -0.00009 -0.00211 0.00209

Mg4 moved by -0.00006 -0.01500 0.00000; energy -92550.427571
O1 0.00177 0.00189 -0.00572
O2 0.00000 -0.00055 -0.00223
O3 -0.00024 -0.00229 0.00065
O4 0.00155 0.01278 0.00465
F1 0.00026 0.00072 -0.00079
F2 0.00961 -0.02575 0.00266
F3 -0.02480 -0.05652 0.02148
F4 0.01085 -0.02272 0.00228
F5 -0.00380 0.00905 0.00392
F6 0.00178 0.00137 0.00738
F7 0.00070 0.00482 -0.00216
F8 0.00317 -0.01976 -0.01392
F9 -0.00021 -0.00366 0.00492
F10 0.00036 -0.00077 0.00129
F11 -0.00061 -0.00100 0.00224
F12 0.00028 0.00127 -0.00030
F13 0.00018 0.00172 -0.00074
F14 -0.00189 0.00411 0.00106
F15 0.00082 0.00315 0.00076
F16 -0.00054 0.00276 0.00273
F17 -0.00135 0.00519 -0.00345
F18 0.00046 -0.01759 -0.00328
F19 0.00060 0.00927 0.00012
F20 -0.00124 0.00841 0.00144
F21 -0.00141 -0.00264 -0.00117
F22 -0.00027 0.00074 0.00080
F23 -0.01065 -0.03567 0.00073
F24 0.00021 -0.00107 -0.00169
F25 0.00140 -0.00197 0.00136
F26 -0.00024 0.00050 -0.00099
F27 -0.00082 -0.00078 -0.00176
F28 0.00221 0.00438 0.00127
Mg1 0.00148 -0.02654 -0.01781
Mg2 -0.00040 -0.01219 -0.00027
Mg3 -0.00496 -0.00969 -0.00244
Mg4 0.01766 0.19101 0.00251
Mg5 -0.00110 0.01043 -0.00978
Mg6 0.00148 -0.02560 0.00465
Mg7 -0.00299 0.01542 0.00365
Mg8 0.00248 -0.00511 -0.01246
Mg9 -0.00054 -0.00264 -0.00432
Mg10 -0.00006 -0.00347 0.00062
Sn1 0.00139 0.00522 -0.00382
Sn2 0.00017 -0.00034 0.00496
Sn3 -0.00226 -0.00398 0.01241
Sn4 0.00035 -0.01066 -0.00296
Sn5 -0.00104 -0.00039 0.00119
Sn6 0.00012 -0.00336 0.00139
Sn7 -0.00072 -0.00020 -0.00052
Sn8 0.00083 0.00285 -0.00053

Mg4 moved by 0.00132 0.00015 0.01494; energy -92550.427842
O1 0.00170 0.00195 -0.00520
O2 0.00033 -0.00022 -0.00729
O3 0.00332 0.00156 -0.00707
O4 0.00052 0.00178 0.00715
F1 0.00012 -0.00022 -0.00203
F2 0.01661 -0.00325 0.02316
F3 -0.00687 -0.01488 0.02051
F4 0.00715 -0.00283 0.02722
F5 0.00056 -0.00428 0.00746
F6 -0.00108 -0.00492 -0.00168
F7 0.00027 0.00055 0.00133
F8 -0.00202 0.01119 0.05036
F9 -0.00148 -0.00526 0.00267
F10 -0.00067 -0.00307 -0.00869
F11 0.00061 0.00089 -0.00775
F12 0.00050 0.00149 -0.00295
F13 0.00076 0.00216 -0.00284
F14 0.00034 -0.00104 -0.00090
F15 -0.00007 -0.00065 -0.00047
F16 0.00014 -0.00208 -0.00224
F17 -0.00077 0.00272 0.00236
F18 -0.00267 0.00268 0.02459
F19 0.00017 -0.00082 0.00264
F20 0.00180 -0.00390 0.00486
F21 -0.00074 0.00039 -0.00436
F22 -0.00045 -0.00089 -0.00258
F23 -0.00079 -0.00041 0.01766
F24 0.00117 0.00588 -0.00518
F25 0.00042 -0.00074 -0.00309
F26 -0.00131 0.00114 -0.00256
F27 -0.00122 0.00489 -0.00378
F28 -0.00120 -0.00403 -0.00145
Mg1 0.00292 0.01788 -0.00546
Mg2 0.00005 0.00056 -0.00442
Mg3 -0.00007 -0.00317 -0.01802
Mg4 -0.02537 -0.00597 -0.15280
Mg5 0.00017 0.00986 -0.02284
Mg6 0.00082 -0.00533 -0.00828
Mg7 0.01793 -0.00461 0.02486
Mg8 -0.00712 0.01664 0.00908
Mg9 0.00002 0.00182 0.00614
Mg10 -0.00036 0.00063 0.00264
Sn1 0.00033 -0.00043 0.01182
Sn2 -0.00074 -0.00355 0.00776
Sn3 -0.00264 -0.00982 0.00454
Sn4 0.00096 0.00071 -0.00330
Sn5 -0.00077 -0.00094 0.00564
Sn6 0.00010 -0.00121 0.00522
Sn7 -0.00068 0.00063 0.00814
Sn8 -0.00065 0.00060 0.00947

Mg4 moved by -0.00132 -0.00015 -0.01494; energy -92550.427810
O1 -0.00128 0.00022 0.00394
O2 -0.00093 0.00166 0.00725
O3 -0.00213 -0.00305 0.00589
O4 -0.00010 -0.00207 -0.00746
F1 0.00023 0.00054 0.00056
F2 -0.01589 0.00285 -0.02309
F3 0.00718 0.01461 -0.02040
F4 -0.00755 0.00303 -0.02772
F5 -0.00061 0.00417 -0.00760
F6 0.00100 0.00511 0.00066
F7 -0.00028 -0.00069 -0.00069
F8 0.00224 -0.01314 -0.05637
F9 0.00137 0.00477 -0.00281
F10 0.00077 0.00243 0.00730
F11 -0.00131 -0.00106 0.00647
F12 0.00013 -0.00044 0.00253
F13 -0.00056 -0.00110 0.00214
F14 -0.00092 0.00170 0.00067
F15 0.00046 0.00141 0.00106
F16 -0.00025 0.00255 0.00223
F17 0.00002 -0.00205 -0.00109
F18 0.00173 -0.00172 -0.02283
F19 0.00021 0.00128 -0.00223
F20 -0.00176 0.00440 -0.00466
F21 0.00035 0.00020 0.00475
F22 -0.00030 0.00103 0.00288
F23 0.00051 0.00034 -0.01772
F24 -0.00156 -0.00626 0.00508
F25 -0.00007 -0.00066 0.00312
F26 0.00126 -0.00175 0.00174
F27 0.00078 -0.00426 0.00368
F28 0.00178 0.00431 0.00088
Mg1 -0.00287 -0.01947 0.00579
Mg2 -0.00040 -0.00152 0.00303
Mg3 0.00034 0.00351 0.01792
Mg4 0.02652 0.00766 0.15846
Mg5 -0.00042 -0.01038 0.02323
Mg6 -0.00085 0.00561 0.00667
Mg7 -0.01867 0.00490 -0.02403
Mg8 0.00657 -0.01660 -0.00829
Mg9 -0.00074 -0.00343 -0.00534
Mg10 0.00026 -0.00021 -0.00294
Sn1 0.00169 0.00127 -0.01418
Sn2 0.00103 0.00308 -0.00726
Sn3 0.00264 0.01018 -0.00376
Sn4 -0.00040 -0.00206 0.00481
Sn5 0.00022 -0.00028 -0.00465
Sn6 -0.00079 -0.00003 -0.00330
Sn7 -0.00004 -0.00061 -0.00637
Sn8 0.00139 0.00014 -0.00792

Mg5 moved by 0.01500 0.00000 0.00002; energy -92550.427444
O1 0.00119 0.00096 -0.00293
O2 -0.00043 0.00114 0.00023
O3 0.00125 -0.00035 -0.00132
O4 0.00056 -0.00112 0.00108
F1 0.00005 0.00014 -0.00059
F2 0.01725 0.00857 -0.00044
F3 -0.00122 0.00454 0.00048
F4 0.02450 -0.00714 -0.02477
F5 -0.00063 -0.00071 -0.00071
F6 0.02281 -0.00849 -0.02224
F7 -0.00037 -0.00045 -0.00020
F8 -0.00372 0.00065 -0.00037
F9 0.00191 0.00120 -0.00061
F10 -0.00002 -0.00008 -0.00033
F11 -0.00032 -0.00006 -0.00062
F12 0.00045 0.00055 -0.00021
F13 -0.00001 0.00052 -0.00036
F14 0.00013 0.00053 -0.00011
F15 0.00211 0.00197 -0.00020
F16 -0.00386 0.00050 -0.00058
F17 -0.00012 -0.00074 0.00126
F18 0.03307 -0.00908 0.01657
F19 -0.00100 0.00393 0.00028
F20 0.01399 0.00211 -0.00038
F21 0.00104 0.00090 -0.00137
F22 -0.00054 0.00024 0.00051
F23 0.01818 -0.00564 0.00969
F24 -0.00166 -0.00134 0.00094
F25 0.00170 -0.00151 0.00153
F26 0.00010 -0.00010 -0.00043
F27 0.00132 -0.00031 0.00060
F28 -0.00001 -0.00007 -0.00022
Mg1 0.04469 0.00157 -0.00274
Mg2 -0.00560 0.00276 0.00095
Mg3 -0.00610 0.00290 0.00180
Mg4 0.04656 0.00081 -0.00386
Mg5 -0.20833 0.01140 0.02910
Mg6 0.00243 -0.00096 -0.00094
Mg7 -0.00006 -0.00294 -0.00636
Mg8 -0.00027 -0.00008 0.00100
Mg9 0.00014 -0.00438 -0.00646
Mg10 -0.00025 0.00008 0.00032
Sn1 0.00037 -0.00049 0.00440
Sn2 -0.00027 -0.00042 -0.00065
Sn3 -0.00011 0.00010 0.00685
Sn4 0.00007 -0.00050 -0.00065
Sn5 -0.00086 -0.00001 0.00038
Sn6 -0.00014 -0.00118 0.00106
Sn7 -0.00026 -0.00038 0.00088
Sn8 0.00030 0.00058 0.00074

Mg5 moved by -0.01500 0.00000 -0.00002; energy -92550.427453
O1 -0.00079 0.00122 0.00171
O2 -0.00017 0.00030 -0.00025
O3 -0.00005 -0.00115 0.00014
O4 -0.00012 0.00089 -0.00135
F1 0.00030 0.00018 -0.00087
F2 -0.01757 -0.00947 0.00043
F3 0.00162 -0.00460 -0.00009
F4 -0.02346 0.00645 0.02304
F5 0.00058 0.00061 0.00063
F6 -0.02366 0.00946 0.02274
F7 0.00037 0.00032 0.00081
F8 0.00359 -0.00034 0.00036
F9 -0.00204 -0.00172 0.00053
F10 0.00011 -0.00057 -0.00106
F11 -0.00039 -0.00012 -0.00066
F12 0.00019 0.00050 -0.00020
F13 0.00020 0.00052 -0.00034
F14 -0.00071 0.00012 -0.00010
F15 -0.00172 -0.00119 0.00079
F16 0.00372 -0.00002 0.00054
F17 -0.00062 0.00142 -0.00003
F18 -0.02821 0.00786 -0.01465
F19 0.00136 -0.00353 0.00011
F20 -0.01369 -0.00122 0.00059
F21 -0.00141 -0.00031 0.00176
F22 -0.00021 -0.00010 -0.00020
F23 -0.02189 0.00676 -0.01151
F24 0.00129 0.00104 -0.00107
F25 -0.00135 0.00012 -0.00149
F26 -0.00014 -0.00053 -0.00039
F27 -0.00176 0.00098 -0.00070
F28 0.00060 0.00033 -0.00034
Mg1 -0.04462 -0.00265 0.00350
Mg2 0.00527 -0.00376 -0.00231
Mg3 0.00632 -0.00263 -0.00197
Mg4 -0.04668 -0.00083 0.00384
Mg5 0.20705 -0.01183 -0.02868
Mg6 -0.00244 0.00115 -0.00062
Mg7 -0.00037 0.00321 0.00749
Mg8 -0.00029 0.00022 -0.00020
Mg9 -0.00085 0.00273 0.00724
Mg10 0.00013 0.00034 -0.00060
Sn1 0.00163 0.00129 -0.00675
Sn2 0.00055 -0.00001 0.00115
Sn3 0.00009 0.00019 -0.00618
Sn4 0.00049 -0.00084 0.00210
Sn5 0.00032 -0.00124 0.00061
Sn6 -0.00055 -0.00005 0.00085
Sn7 -0.00045 0.00042 0.00088
Sn8 0.00044 0.00016 0.00080

Mg5 moved by 0.00006 0.01500 0.00000; energy -92550.427977
O1 -0.00068 0.00131 0.00181
O2 -0.00056 0.00104 0.00199
O3 0.00072 -0.00063 0.00025
O4 0.00009 -0.01019 0.00179
F1 0.00018 0.00048 0.00021
F2 0.00797 0.03451 -0.00110
F3 0.00229 -0.00899 -0.00006
F4 -0.00638 0.01664 0.00968
F5 -0.00095 -0.00586 -0.00145
F6 -0.00923 0.01837 0.01285
F7 -0.00095 -0.00547 -0.00041
F8 -0.00092 -0.00010 -0.00437
F9 0.00027 -0.00311 -0.00532
F10 0.00012 -0.00063 -0.00217
F11 -0.00043 -0.00010 -0.00189
F12 0.00020 0.00059 -0.00165
F13 -0.00088 -0.00261 -0.00029
F14 0.00143 -0.00260 0.00015
F15 0.00037 -0.00295 -0.00468
F16 -0.00057 -0.00012 -0.00482
F17 -0.00046 -0.00755 0.00215
F18 -0.00544 0.02198 -0.00110
F19 0.00183 -0.00803 0.00089
F20 0.00285 0.02404 -0.00142
F21 0.00167 0.00027 0.00649
F22 -0.00028 -0.00019 -0.00142
F23 -0.00459 0.02222 -0.00094
F24 0.00159 0.00272 -0.00041
F25 -0.00166 0.00210 -0.00167
F26 0.00107 -0.00279 -0.00035
F27 -0.00179 0.00351 -0.00088
F28 -0.00128 -0.00331 0.00005
Mg1 0.00434 -0.00857 0.00838
Mg2 -0.00309 0.02428 0.00303
Mg3 -0.00314 0.02572 0.00665
Mg4 0.00408 -0.01036 0.01005
Mg5 0.01114 -0.13691 -0.04027
Mg6 0.00067 0.01503 -0.00217
Mg7 -0.00104 -0.00262 0.00828
Mg8 0.00080 0.00487 0.00473
Mg9 -0.00179 -0.00225 0.00988
Mg10 0.00097 0.00498 0.00405
Sn1 -0.00026 -0.00439 -0.00580
Sn2 0.00176 0.00498 -0.00452
Sn3 -0.00009 -0.00401 -0.00493
Sn4 0.00025 0.00568 -0.00379
Sn5 0.00013 -0.00273 0.00097
Sn6 -0.00043 0.00117 0.00120
Sn7 -0.00015 0.00157 0.00108
Sn8 0.00023 -0.00097 0.00123

Mg5 moved by -0.00006 -0.01500 0.00000; energy -92550.427981
O1 0.00109 0.00088 -0.00306
O2 -0.00004 0.00038 -0.00203
O3 0.00046 -0.00090 -0.00141
O4 0.00033 0.00996 -0.00201
F1 0.00017 -0.00015 -0.00167
F2 -0.01019 -0.03904 0.00072
F3 -0.00200 0.00890 0.00045
F4 0.00664 -0.01666 -0.00976
F5 0.00090 0.00576 0.00139
F6 0.00898 -0.01821 -0.01363
F7 0.00094 0.00534 0.00100
F8 0.00079 0.00036 0.00433
F9 -0.00040 0.00258 0.00530
F10 -0.00002 -0.00003 0.00077
F11 -0.00028 -0.00009 0.00061
F12 0.00044 0.00047 0.00122
F13 0.00107 0.00365 -0.00041
F14 -0.00200 0.00326 -0.00036
F15 0.00004 0.00373 0.00520
F16 0.00042 0.00065 0.00479
F17 -0.00027 0.00823 -0.00094
F18 0.00544 -0.02215 0.00090
F19 -0.00139 0.00845 -0.00050
F20 -0.00125 -0.02010 0.00170
F21 -0.00209 0.00030 -0.00617
F22 -0.00047 0.00034 0.00173
F23 0.00452 -0.02207 0.00084
F24 -0.00195 -0.00300 0.00027
F25 0.00202 -0.00350 0.00172
F26 -0.00110 0.00215 -0.00048
F27 0.00134 -0.00283 0.00077
F28 0.00186 0.00357 -0.00061
Mg1 -0.00424 0.00661 -0.00784
Mg2 0.00277 -0.02505 -0.00434
Mg3 0.00335 -0.02572 -0.00692
Mg4 -0.00423 0.01122 -0.00975
Mg5 -0.01042 0.13702 0.04099
Mg6 -0.00068 -0.01484 0.00060
Mg7 0.00063 0.00295 -0.00711
Mg8 -0.00139 -0.00470 -0.00396
Mg9 0.00106 0.00052 -0.00911
Mg10 -0.00106 -0.00457 -0.00429
Sn1 0.00230 0.00528 0.00339
Sn2 -0.00150 -0.00540 0.00508
Sn3 0.00005 0.00422 0.00569
Sn4 0.00031 -0.00704 0.00518
Sn5 -0.00067 0.00147 0.00002
Sn6 -0.00026 -0.00241 0.00071
Sn7 -0.00057 -0.00152 0.00067
Sn8 0.00052 0.00172 0.00031

Mg5 moved by 0.00132 0.00015 0.01494; energy -92550.427831
O1 0.00310 0.00202 -0.00958
O2 -0.00019 0.00077 -0.00417
O3 0.00310 0.00194 -0.00705
O4 0.00020 -0.00039 0.00466
F1 0.00018 -0.00054 -0.00323
F2 0.00202 0.00263 0.01554
F3 0.00083 -0.00129 0.00518
F4 -0.02076 0.00760 0.05086
F5 -0.00043 -0.00162 0.00206
F6 -0.02134 0.01151 0.04755
F7 -0.00030 -0.00136 0.00328
F8 0.00229 -0.00503 -0.00356
F9 -0.00151 -0.00527 -0.00186
F10 0.00039 -0.00221 -0.00551
F11 -0.00036 0.00127 -0.00499
F12 0.00059 0.00132 -0.00387
F13 0.00046 0.00119 -0.00243
F14 -0.00118 0.00151 -0.00186
F15 -0.00123 -0.00462 -0.00018
F16 0.00245 -0.00443 -0.00275
F17 -0.00060 -0.00043 0.00399
F18 0.01703 -0.00193 0.02947
F19 0.00065 -0.00079 0.00505
F20 0.00117 0.00006 0.01596
F21 -0.00144 0.00410 -0.00474
F22 -0.00029 -0.00162 -0.00393
F23 0.01071 -0.00047 0.02624
F24 0.00040 0.00074 -0.00498
F25 -0.00206 0.00076 -0.00658
F26 -0.00065 0.00046 -0.00210
F27 -0.00224 0.00259 -0.00589
F28 0.00084 0.00095 -0.00197
Mg1 0.00027 0.00804 -0.02452
Mg2 0.00032 0.00403 -0.00837
Mg3 0.00034 0.00630 -0.00682
Mg4 0.00032 0.01033 -0.02277
Mg5 0.01060 -0.04134 -0.15802
Mg6 -0.00034 0.00179 -0.00586
Mg7 -0.00246 0.00649 0.01836
Mg8 0.00005 0.00332 0.00419
Mg9 -0.00308 0.00745 0.01584
Mg10 0.00021 0.00333 0.00219
Sn1 0.00560 -0.00354 0.01160
Sn2 -0.00204 -0.00403 0.00364
Sn3 0.00051 -0.00588 0.01344
Sn4 0.00008 -0.00394 0.00019
Sn5 -0.00155 0.00027 0.00734
Sn6 0.00041 -0.00175 0.00672
Sn7 -0.00017 -0.00091 0.00644
Sn8 -0.00087 0.00072 0.00780

Mg5 moved by -0.00132 -0.00015 -0.01494; energy -92550.427818
O1 -0.00270 0.00015 0.00835
O2 -0.00041 0.00068 0.00417
O3 -0.00191 -0.00344 0.00586
O4 0.00023 0.00013 -0.00499
F1 0.00017 0.00085 0.00176
F2 -0.00189 -0.00260 -0.01544
F3 -0.00044 0.00112 -0.00480
F4 0.02389 -0.00902 -0.05463
F5 0.00038 0.00152 -0.00217
F6 0.01882 -0.00979 -0.04576
F7 0.00029 0.00124 -0.00264
F8 -0.00243 0.00533 0.00349
F9 0.00139 0.00480 0.00176
F10 -0.00029 0.00157 0.00411
F11 -0.00034 -0.00144 0.00370
F12 0.00004 -0.00028 0.00346
F13 -0.00026 -0.00014 0.00174
F14 0.00061 -0.00087 0.00163
F15 0.00162 0.00536 0.00079
F16 -0.00259 0.00492 0.00277
F17 -0.00014 0.00111 -0.00274
F18 -0.01565 0.00140 -0.02933
F19 -0.00028 0.00129 -0.00466
F20 -0.00122 0.00024 -0.01577
F21 0.00103 -0.00343 0.00508
F22 -0.00046 0.00175 0.00424
F23 -0.01196 0.00097 -0.02675
F24 -0.00077 -0.00104 0.00485
F25 0.00239 -0.00215 0.00656
F26 0.00060 -0.00108 0.00129
F27 0.00182 -0.00195 0.00583
F28 -0.00026 -0.00069 0.00140
Mg1 -0.00019 -0.00977 0.02482
Mg2 -0.00066 -0.00508 0.00695
Mg3 -0.00010 -0.00601 0.00672
Mg4 -0.00049 -0.00974 0.02332
Mg5 -0.01129 0.04050 0.15947
Mg6 0.00033 -0.00159 0.00429
Mg7 0.00212 -0.00628 -0.01727
Mg8 -0.00063 -0.00318 -0.00335
Mg9 0.00228 -0.00902 -0.01503
Mg10 -0.00031 -0.00291 -0.00251
Sn1 -0.00346 0.00434 -0.01391
Sn2 0.00229 0.00356 -0.00315
Sn3 -0.00060 0.00621 -0.01274
Sn4 0.00049 0.00261 0.00133
Sn5 0.00101 -0.00150 -0.00636
Sn6 -0.00110 0.00052 -0.00482
Sn7 -0.00054 0.00094 -0.00467
Sn8 0.00161 -0.00001 -0.00625

Mg6 moved by 0.01500 0.00000 0.00002; energy -92550.427428
O1 0.00014 0.00097 -0.00141
O2 0.00014 0.00031 -0.00351
O3 0.00063 -0.00051 -0.00099
O4 0.03020 0.00341 0.00787
F1 0.00034 -0.00028 -0.00244
F2 -0.00139 -0.00431 0.00018
F3 0.01443 -0.00458 -0.00153
F4 -0.00025 0.00022 -0.00032
F5 0.03166 0.01479 -0.03572
F6 -0.00041 0.00074 -0.00109
F7 0.02576 0.01049 -0.02990
F8 0.00180 -0.00155 0.00005
F9 -0.00357 -0.00063 0.00017
F10 0.00017 -0.00043 -0.00097
F11 -0.00044 0.00000 -0.00065
F12 0.00028 0.00038 -0.00027
F13 0.00143 0.00140 0.00027
F14 -0.00390 0.00265 -0.00068
F15 -0.00345 0.00032 -0.00068
F16 0.00157 -0.00135 -0.00041
F17 0.02022 0.00454 0.00868
F18 0.00042 0.00107 0.00063
F19 0.01285 0.00147 -0.00065
F20 -0.00104 -0.00267 0.00066
F21 -0.00090 0.00059 0.00076
F22 -0.00035 -0.00018 -0.00025
F23 0.00023 0.00108 0.00111
F24 -0.00028 -0.00105 -0.00048
F25 0.00057 -0.00092 -0.00024
F26 -0.00146 0.00055 0.00012
F27 0.00002 -0.00063 -0.00048
F28 0.00356 0.00279 -0.00091
Mg1 -0.00555 -0.00384 0.00184
Mg2 0.04535 -0.00241 -0.00251
Mg3 0.04471 0.00048 -0.00284
Mg4 -0.00608 -0.00128 0.00154
Mg5 0.00230 0.00046 -0.00026
Mg6 -0.21046 -0.03182 0.04547
Mg7 -0.00037 0.00083 0.00074
Mg8 -0.00018 0.00181 -0.00780
Mg9 -0.00051 -0.00075 0.00146
Mg10 0.00094 0.00301 -0.00625
Sn1 -0.00006 0.00059 -0.00112
Sn2 0.00044 0.00078 0.00945
Sn3 -0.00002 0.00185 0.00084
Sn4 0.00151 0.00201 0.01618
Sn5 -0.00017 0.00045 0.00149
Sn6 -0.00059 -0.00104 0.00184
Sn7 -0.00087 -0.00077 0.00159
Sn8 0.00065 0.00109 0.00144

Mg6 moved by -0.01500 0.00000 -0.00002; energy -92550.427427
O1 0.00027 0.00121 0.00018
O2 -0.00074 0.00113 0.00348
O3 0.00056 -0.00099 -0.00018
O4 -0.03371 -0.00468 -0.01031
F1 0.00000 0.00061 0.00099
F2 0.00141 0.00405 -0.00007
F3 -0.01430 0.00491 0.00184
F4 0.00056 -0.00039 0.00016
F5 -0.03081 -0.01397 0.03357
F6 0.00037 -0.00051 0.00003
F7 -0.02642 -0.01131 0.03219
F8 -0.00195 0.00187 -0.00010
F9 0.00346 0.00012 -0.00023
F10 -0.00007 -0.00022 -0.00043
F11 -0.00026 -0.00017 -0.00063
F12 0.00035 0.00067 -0.00015
F13 -0.00123 -0.00035 -0.00096
F14 0.00334 -0.00201 0.00045
F15 0.00382 0.00045 0.00124
F16 -0.00169 0.00181 0.00039
F17 -0.01738 -0.00317 -0.00589
F18 -0.00024 -0.00140 -0.00074
F19 -0.01218 -0.00142 0.00110
F20 0.00107 0.00319 -0.00050
F21 0.00051 0.00001 -0.00037
F22 -0.00040 0.00032 0.00056
F23 -0.00032 -0.00086 -0.00122
F24 -0.00009 0.00076 0.00036
F25 -0.00023 -0.00048 0.00027
F26 0.00142 -0.00118 -0.00093
F27 -0.00046 0.00130 0.00039
F28 -0.00300 -0.00254 0.00036
Mg1 0.00563 0.00226 -0.00136
Mg2 -0.04575 0.00087 0.00139
Mg3 -0.04452 0.00025 0.00232
Mg4 0.00592 0.00174 -0.00120
Mg5 -0.00258 -0.00087 0.00088
Mg6 0.21065 0.03217 -0.04589
Mg7 -0.00003 -0.00057 0.00037
Mg8 -0.00040 -0.00167 0.00864
Mg9 -0.00023 -0.00089 -0.00066
Mg10 -0.00102 -0.00258 0.00595
Sn1 0.00210 0.00023 -0.00126
Sn2 -0.00019 -0.00120 -0.00889
Sn3 -0.00002 -0.00158 -0.00012
Sn4 -0.00094 -0.00337 -0.01481
Sn5 -0.00038 -0.00170 -0.00051
Sn6 -0.00010 -0.00019 0.00006
Sn7 0.00015 0.00081 0.00016
Sn8 0.00009 -0.00036 0.00011

Mg6 moved by 0.00006 0.01500 0.00000; energy -92550.428043
O1 0.00087 0.00093 -0.00276
O2 0.00031 0.00033 -0.00327
O3 0.00046 -0.00076 -0.00116
O4 0.00703 0.02562 0.00036
F1 0.00020 -0.00018 -0.00187
F2 -0.00169 -0.00803 -0.00017
F3 -0.00426 0.02879 0.00409
F4 0.00110 -0.00565 0.00117
F5 0.01382 0.01956 -0.01947
F6 0.00086 -0.00526 0.00041
F7 0.01098 0.01780 -0.01658
F8 -0.00021 -0.00255 0.00525
F9 0.00032 -0.00007 0.00411
F10 0.00017 -0.00014 0.00056
F11 -0.00045 -0.00010 0.00065
F12 0.00030 0.00032 0.00127
F13 0.00170 0.00406 0.00072
F14 -0.00330 0.00415 -0.00056
F15 0.00087 -0.00005 0.00470
F16 -0.00030 -0.00292 0.00483
F17 0.00263 0.02062 0.00046
F18 0.00012 -0.00845 -0.00190
F19 0.00194 0.01261 0.00261
F20 -0.00124 -0.00706 -0.00058
F21 -0.00105 -0.00150 -0.00273
F22 -0.00035 0.00011 0.00141
F23 -0.00001 -0.00813 -0.00143
F24 -0.00166 -0.00290 -0.00027
F25 0.00133 -0.00257 0.00054
F26 -0.00225 0.00284 -0.00010
F27 0.00104 -0.00263 -0.00003
F28 0.00267 0.00408 -0.00009
Mg1 0.00371 0.02347 -0.00499
Mg2 -0.00196 -0.00871 -0.00788
Mg3 -0.00673 -0.01007 -0.01022
Mg4 0.00356 0.02595 -0.00595
Mg5 -0.00119 0.01473 0.00195
Mg6 -0.03247 -0.12856 0.04411
Mg7 -0.00126 0.00440 -0.00398
Mg8 0.00085 -0.00338 -0.00823
Mg9 -0.00105 0.00349 -0.00423
Mg10 0.00095 -0.00219 -0.00844
Sn1 0.00104 0.00379 0.00151
Sn2 0.00031 -0.00517 0.00677
Sn3 -0.00031 0.00432 0.00368
Sn4 0.00367 -0.00433 0.01351
Sn5 -0.00058 0.00151 0.00036
Sn6 -0.00031 -0.00223 0.00069
Sn7 -0.00081 -0.00166 0.00067
Sn8 0.00067 0.00183 0.00053

Mg6 moved by -0.00006 -0.01500 0.00000; energy -92550.428045
O1 -0.00047 0.00124 0.00154
O2 -0.00091 0.00112 0.00325
O3 0.00073 -0.00074 -0.00002
O4 -0.00656 -0.02581 -0.00067
F1 0.00015 0.00050 0.00040
F2 0.00163 0.00780 0.00028
F3 0.00295 -0.02518 -0.00389
F4 -0.00078 0.00547 -0.00130
F5 -0.01369 -0.01987 0.01915
F6 -0.00091 0.00550 -0.00150
F7 -0.01110 -0.01772 0.01734
F8 0.00005 0.00288 -0.00523
F9 -0.00042 -0.00039 -0.00418
F10 -0.00007 -0.00050 -0.00195
F11 -0.00025 -0.00006 -0.00193
F12 0.00033 0.00072 -0.00169
F13 -0.00149 -0.00301 -0.00140
F14 0.00274 -0.00352 0.00031
F15 -0.00051 0.00076 -0.00413
F16 0.00019 0.00338 -0.00491
F17 -0.00345 -0.02002 0.00073
F18 0.00008 0.00811 0.00176
F19 -0.00032 -0.01499 -0.00204
F20 0.00134 0.00756 0.00075
F21 0.00067 0.00210 0.00310
F22 -0.00040 0.00002 -0.00111
F23 -0.00010 0.00836 0.00134
F24 0.00128 0.00259 0.00015
F25 -0.00099 0.00118 -0.00052
F26 0.00218 -0.00345 -0.00070
F27 -0.00147 0.00328 -0.00006
F28 -0.00210 -0.00382 -0.00050
Mg1 -0.00363 -0.02531 0.00556
Mg2 0.00159 0.00807 0.00659
Mg3 0.00690 0.00997 0.01001
Mg4 -0.00372 -0.02520 0.00618
Mg5 0.00091 -0.01514 -0.00133
Mg6 0.03303 0.12771 -0.04547
Mg7 0.00083 -0.00415 0.00505
Mg8 -0.00142 0.00344 0.00909
Mg9 0.00034 -0.00511 0.00508
Mg10 -0.00106 0.00268 0.00810
Sn1 0.00101 -0.00298 -0.00386
Sn2 -0.00004 0.00466 -0.00632
Sn3 0.00029 -0.00401 -0.00299
Sn4 -0.00313 0.00312 -0.01199
Sn5 0.00004 -0.00274 0.00062
Sn6 -0.00039 0.00101 0.00122
Sn7 0.00009 0.00168 0.00109
Sn8 0.00007 -0.00110 0.00101

Mg6 moved by 0.00132 0.00015 0.01494; energy -92550.427570
O1 0.00142 0.00184 -0.00693
O2 0.00162 -0.00081 -0.00988
O3 0.00143 0.00036 -0.00440
O4 0.01757 -0.00031 0.03180
F1 0.00064 -0.00078 -0.00447
F2 0.00057 0.00111 0.00484
F3 0.00093 -0.00017 0.01543
F4 -0.00018 0.00101 0.00229
F5 -0.03083 -0.01520 0.05895
F6 -0.00042 0.00148 0.00202
F7 -0.03023 -0.01507 0.06393
F8 -0.00150 0.00499 -0.00129
F9 0.00234 0.00474 -0.00280
F10 0.00023 -0.00163 -0.00518
F11 -0.00016 0.00207 -0.00588
F12 0.00091 0.00205 -0.00443
F13 -0.00181 -0.00080 -0.00554
F14 -0.00019 -0.00011 -0.00537
F15 0.00279 0.00542 -0.00218
F16 -0.00136 0.00497 -0.00093
F17 0.01066 0.00048 0.02527
F18 0.00011 0.00051 0.00254
F19 0.00054 0.00027 0.01638
F20 0.00061 0.00052 0.00512
F21 -0.00309 -0.00306 -0.00043
F22 -0.00059 -0.00079 -0.00329
F23 -0.00001 0.00080 0.00284
F24 -0.00168 -0.00170 -0.00293
F25 0.00118 -0.00077 -0.00149
F26 0.00101 -0.00068 -0.00479
F27 0.00063 -0.00075 -0.00258
F28 -0.00116 -0.00072 -0.00654
Mg1 0.00028 -0.00583 -0.00720
Mg2 -0.00178 -0.01026 -0.02644
Mg3 0.00021 -0.00876 -0.02361
Mg4 0.00047 -0.00501 -0.00726
Mg5 -0.00009 -0.00138 -0.00477
Mg6 0.02738 0.04075 -0.19419
Mg7 0.00005 -0.00277 0.00401
Mg8 -0.00312 -0.00748 0.01740
Mg9 0.00008 -0.00419 0.00302
Mg10 -0.00288 -0.00650 0.01630
Sn1 -0.00007 0.00251 0.00284
Sn2 0.00245 0.00586 0.01364
Sn3 -0.00059 0.00329 0.00627
Sn4 0.00763 0.01162 0.02009
Sn5 -0.00072 0.00052 0.00609
Sn6 -0.00023 -0.00192 0.00866
Sn7 -0.00177 -0.00092 0.00836
Sn8 0.00073 0.00130 0.00673

Mg6 moved by -0.00132 -0.00015 -0.01494; energy -92550.427592
O1 -0.00101 0.00034 0.00567
O2 -0.00221 0.00224 0.00980
O3 -0.00025 -0.00188 0.00323
O4 -0.01878 -0.00040 -0.03291
F1 -0.00029 0.00110 0.00300
F2 -0.00055 -0.00128 -0.00474
F3 -0.00046 -0.00018 -0.01510
F4 0.00050 -0.00118 -0.00248
F5 0.03389 0.01684 -0.06239
F6 0.00037 -0.00125 -0.00305
F7 0.02715 0.01322 -0.05953
F8 0.00135 -0.00470 0.00123
F9 -0.00244 -0.00523 0.00269
F10 -0.00013 0.00098 0.00377
F11 -0.00054 -0.00225 0.00459
F12 -0.00028 -0.00099 0.00401
F13 0.00199 0.00183 0.00482
F14 -0.00039 0.00075 0.00513
F15 -0.00242 -0.00466 0.00279
F16 0.00125 -0.00448 0.00094
F17 -0.01033 0.00037 -0.02373
F18 0.00008 -0.00084 -0.00263
F19 -0.00023 0.00029 -0.01595
F20 -0.00058 -0.00006 -0.00495
F21 0.00265 0.00363 0.00084
F22 -0.00016 0.00094 0.00359
F23 -0.00009 -0.00058 -0.00297
F24 0.00130 0.00140 0.00280
F25 -0.00083 -0.00064 0.00153
F26 -0.00107 0.00007 0.00397
F27 -0.00107 0.00142 0.00247
F28 0.00178 0.00102 0.00600
Mg1 -0.00020 0.00427 0.00761
Mg2 0.00145 0.00938 0.02492
Mg3 0.00001 0.00892 0.02363
Mg4 -0.00062 0.00545 0.00765
Mg5 -0.00019 0.00096 0.00539
Mg6 -0.02670 -0.04008 0.19279
Mg7 -0.00048 0.00303 -0.00286
Mg8 0.00264 0.00769 -0.01661
Mg9 -0.00080 0.00255 -0.00225
Mg10 0.00270 0.00686 -0.01657
Sn1 0.00210 -0.00168 -0.00523
Sn2 -0.00211 -0.00627 -0.01309
Sn3 0.00056 -0.00302 -0.00552
Sn4 -0.00731 -0.01314 -0.01870
Sn5 0.00017 -0.00176 -0.00510
Sn6 -0.00046 0.00067 -0.00675
Sn7 0.00104 0.00096 -0.00659
Sn8 0.00002 -0.00055 -0.00518

Mg7 moved by 0.01500 0.00000 0.00002; energy -92550.427803
O1 -0.00077 0.00295 -0.00257
O2 -0.00063 0.00050 -0.00034
O3 0.00019 -0.00033 0.00017
O4 0.00120 -0.00099 0.00071
F1 0.00037 -0.00022 -0.00011
F2 -0.00244 0.00043 0.00064
F3 0.00226 0.00135 -0.00113
F4 0.01305 -0.00235 -0.00156
F5 -0.00344 0.00122 -0.00039
F6 -0.00008 0.00009 -0.00068
F7 0.00006 0.00005 0.00044
F8 0.03294 -0.01148 0.01157
F9 0.01924 0.01698 -0.00683
F10 0.00904 -0.00318 -0.00668
F11 -0.00486 -0.00070 -0.00214
F12 0.00020 0.00081 -0.00043
F13 -0.00001 0.00062 -0.00034
F14 -0.00076 -0.00074 -0.00074
F15 0.00019 0.00037 0.00028
F16 -0.00005 0.00018 -0.00006
F17 -0.00059 0.00032 0.00069
F18 0.00045 -0.00049 0.00004
F19 0.00019 0.00013 0.00029
F20 0.00006 0.00007 0.00021
F21 -0.00019 0.00027 0.00019
F22 -0.00022 0.00014 -0.00006
F23 -0.00157 -0.00107 -0.00073
F24 0.01109 0.00963 -0.00776
F25 0.00015 -0.00082 0.00008
F26 0.00008 -0.00021 -0.00037
F27 0.03669 -0.01358 0.01421
F28 0.00162 0.00295 -0.00017
Mg1 -0.00015 -0.00040 0.00045
Mg2 -0.00004 -0.00040 -0.00101
Mg3 0.00038 0.00300 -0.00718
Mg4 0.00232 0.00309 0.01841
Mg5 0.00005 -0.00104 -0.00198
Mg6 -0.00018 -0.00096 -0.00048
Mg7 -0.16009 0.00935 -0.00651
Mg8 0.02062 -0.00491 -0.00170
Mg9 -0.00038 -0.00066 0.00055
Mg10 -0.00008 0.00009 -0.00010
Sn1 0.00119 0.00066 -0.00134
Sn2 0.00009 -0.00034 0.00023
Sn3 0.02509 -0.00480 -0.00034
Sn4 -0.00238 -0.00049 0.00132
Sn5 -0.00396 -0.00198 0.00216
Sn6 0.00035 -0.00121 0.00148
Sn7 -0.00190 -0.00154 -0.00009
Sn8 0.00564 -0.00026 -0.00027

Mg7 moved by -0.01500 0.00000 -0.00002; energy -92550.427808
O1 0.00118 -0.00077 0.00134
O2 0.00005 0.00096 0.00032
O3 0.00097 -0.00116 -0.00135
O4 -0.00078 0.00074 -0.00097
F1 -0.00002 0.00054 -0.00135
F2 0.00242 -0.00064 -0.00055
F3 -0.00186 -0.00148 0.00150
F4 -0.01268 0.00197 0.00100
F5 0.00337 -0.00131 0.00031
F6 0.00002 0.00015 -0.00038
F7 -0.00007 -0.00019 0.00018
F8 -0.02944 0.01009 -0.00977
F9 -0.01998 -0.01882 0.00747
F10 -0.00913 0.00269 0.00561
F11 0.00417 0.00056 0.00100
F12 0.00043 0.00024 0.00001
F13 0.00020 0.00042 -0.00036
F14 0.00018 0.00139 0.00052
F15 0.00020 0.00040 0.00029
F16 -0.00007 0.00030 0.00003
F17 -0.00015 0.00037 0.00053
F18 -0.00025 0.00016 -0.00013
F19 0.00018 0.00032 0.00011
F20 -0.00002 0.00044 -0.00004
F21 -0.00020 0.00032 0.00020
F22 -0.00052 0.00000 0.00036
F23 0.00147 0.00127 0.00059
F24 -0.01086 -0.00872 0.00715
F25 0.00018 -0.00058 -0.00004
F26 -0.00012 -0.00042 -0.00045
F27 -0.04091 0.01716 -0.01571
F28 -0.00101 -0.00267 -0.00039
Mg1 0.00019 -0.00124 0.00004
Mg2 -0.00031 -0.00056 -0.00036
Mg3 -0.00010 -0.00279 0.00698
Mg4 -0.00259 -0.00255 -0.01790
Mg5 -0.00025 0.00062 0.00258
Mg6 0.00016 0.00115 -0.00108
Mg7 0.15999 -0.01019 0.00686
Mg8 -0.02115 0.00476 0.00256
Mg9 -0.00034 -0.00098 0.00026
Mg10 -0.00002 0.00034 -0.00017
Sn1 0.00085 0.00015 -0.00104
Sn2 0.00019 -0.00010 0.00028
Sn3 -0.02519 0.00529 0.00100
Sn4 0.00295 -0.00086 0.00014
Sn5 0.00344 0.00074 -0.00116
Sn6 -0.00104 -0.00001 0.00042
Sn7 0.00124 0.00164 0.00193
Sn8 -0.00494 0.00099 0.00168

Mg7 moved by 0.00006 0.01500 0.00000; energy -92550.427750
O1 -0.00138 -0.00332 0.00726
O2 0.00197 0.00298 -0.00223
O3 -0.00037 0.00240 -0.00366
O4 0.00111 -0.00842 -0.00200
F1 -0.00040 -0.00209 0.00108
F2 0.00059 0.00486 0.00324
F3 0.00063 0.00007 0.00373
F4 -0.00186 0.02053 0.01157
F5 -0.00247 -0.00548 0.00387
F6 0.00000 0.00030 -0.00146
F7 -0.00016 -0.00098 0.00078
F8 -0.01328 0.02119 -0.00159
F9 0.01723 0.03407 -0.01080
F10 -0.00338 0.01881 0.01765
F11 -0.00144 0.00219 -0.00897
F12 0.00113 -0.00262 0.00184
F13 0.00043 -0.00024 -0.00063
F14 0.00222 -0.00919 0.00026
F15 0.00017 -0.00027 0.00046
F16 -0.00006 0.00001 -0.00017
F17 -0.00014 -0.00088 0.00214
F18 -0.00070 0.00081 -0.00271
F19 0.00013 -0.00182 -0.00020
F20 -0.00004 -0.00170 -0.00126
F21 0.00050 0.00110 0.00037
F22 -0.00114 -0.00100 0.00071
F23 -0.00030 0.00165 -0.00210
F24 0.01026 0.02636 -0.01221
F25 -0.00005 0.00032 0.00024
F26 -0.00038 -0.00092 -0.00070
F27 -0.02598 0.02229 -0.00884
F28 -0.00223 -0.01259 0.00076
Mg1 0.00053 0.00052 0.00280
Mg2 -0.00028 0.00264 -0.00080
Mg3 0.00140 0.00664 -0.01599
Mg4 0.00391 -0.01504 -0.00482
Mg5 -0.00321 -0.00301 0.00699
Mg6 0.00071 0.00438 -0.00379
Mg7 0.00947 -0.16771 0.00447
Mg8 0.00305 0.01583 0.00508
Mg9 -0.00041 -0.00095 0.00012
Mg10 0.00018 0.00195 -0.00085
Sn1 0.00033 -0.00255 -0.00013
Sn2 0.00001 0.00031 0.00084
Sn3 0.00716 0.02379 0.00134
Sn4 0.00009 0.01741 0.00061
Sn5 -0.00131 0.00365 -0.01071
Sn6 -0.00104 0.00685 -0.00160
Sn7 0.00070 0.00789 0.01480
Sn8 -0.00188 -0.01090 0.00522

Mg7 moved by -0.00006 -0.01500 0.00000; energy -92550.427748
O1 0.00178 0.00552 -0.00847
O2 -0.00257 -0.00156 0.00219
O3 0.00156 -0.00392 0.00247
O4 -0.00068 0.00817 0.00168
F1 0.00075 0.00242 -0.00252
F2 -0.00058 -0.00508 -0.00313
F3 -0.00026 -0.00023 -0.00335
F4 0.00213 -0.02062 -0.01111
F5 0.00240 0.00535 -0.00396
F6 -0.00005 -0.00005 0.00040
F7 0.00015 0.00085 -0.00018
F8 0.01360 -0.02094 0.00176
F9 -0.01956 -0.03730 0.01246
F10 0.00369 -0.01980 -0.02041
F11 0.00075 -0.00241 0.00772
F12 -0.00050 0.00367 -0.00225
F13 -0.00024 0.00127 -0.00006
F14 -0.00278 0.00985 -0.00048
F15 0.00023 0.00104 0.00011
F16 -0.00006 0.00047 0.00015
F17 -0.00060 0.00156 -0.00093
F18 0.00090 -0.00113 0.00262
F19 0.00024 0.00228 0.00059
F20 0.00008 0.00222 0.00142
F21 -0.00089 -0.00051 0.00002
F22 0.00038 0.00115 -0.00040
F23 0.00020 -0.00139 0.00199
F24 -0.00861 -0.02404 0.01080
F25 0.00039 -0.00171 -0.00021
F26 0.00035 0.00028 -0.00011
F27 0.02393 -0.02094 0.00824
F28 0.00278 0.01295 -0.00132
Mg1 -0.00047 -0.00219 -0.00231
Mg2 -0.00008 -0.00361 -0.00054
Mg3 -0.00119 -0.00639 0.01588
Mg4 -0.00411 0.01558 0.00499
Mg5 0.00295 0.00255 -0.00641
Mg6 -0.00070 -0.00417 0.00225
Mg7 -0.00867 0.16757 -0.00267
Mg8 -0.00358 -0.01562 -0.00423
Mg9 -0.00031 -0.00070 0.00068
Mg10 -0.00028 -0.00152 0.00057
Sn1 0.00171 0.00336 -0.00224
Sn2 0.00026 -0.00073 -0.00031
Sn3 -0.00715 -0.02351 -0.00070
Sn4 0.00043 -0.01881 0.00089
Sn5 0.00075 -0.00491 0.01163
Sn6 0.00035 -0.00808 0.00348
Sn7 -0.00138 -0.00776 -0.01307
Sn8 0.00259 0.01165 -0.00361

Mg7 moved by 0.00132 0.00015 0.01494; energy -92550.427527
O1 -0.00162 0.00232 0.00523
O2 0.00121 -0.00157 -0.00849
O3 0.00269 -0.00007 -0.00792
O4 0.00004 0.00516 0.00276
F1 0.00048 0.00131 0.00205
F2 0.00228 0.00221 -0.00525
F3 -0.00071 0.00660 -0.00520
F4 0.00084 0.01270 0.03870
F5 0.00054 0.00477 -0.00088
F6 0.00056 -0.00126 -0.00567
F7 0.00007 0.00020 -0.00249
F8 0.01378 -0.00221 0.02440
F9 -0.00660 -0.01015 0.02135
F10 -0.00654 0.01859 0.04775
F11 -0.00166 -0.00280 0.00255
F12 -0.00066 0.00251 -0.00285
F13 0.00032 0.00017 -0.00272
F14 0.00037 0.00182 0.00340
F15 0.00017 0.00009 -0.00273
F16 -0.00002 -0.00031 -0.00344
F17 -0.00016 0.00100 -0.00340
F18 -0.00170 -0.00204 -0.01006
F19 0.00007 -0.00070 -0.00045
F20 0.00012 -0.00456 -0.00271
F21 -0.00134 -0.00032 -0.00369
F22 0.00026 0.00044 -0.00182
F23 -0.00129 -0.00561 -0.00120
F24 -0.00272 -0.00666 0.01704
F25 -0.00005 0.00038 -0.00333
F26 -0.00048 -0.00068 -0.00263
F27 0.01579 -0.00680 0.01880
F28 0.00031 0.00013 0.00435
Mg1 0.00149 0.00438 0.00715
Mg2 -0.00044 0.00110 0.00241
Mg3 -0.00309 -0.01327 0.00827
Mg4 0.01728 -0.00273 0.02482
Mg5 -0.00709 0.00741 0.01857
Mg6 0.00017 -0.00446 0.00266
Mg7 -0.02128 0.00354 -0.19673
Mg8 -0.00077 -0.00674 -0.01838
Mg9 -0.00016 -0.00100 0.00694
Mg10 0.00000 0.00122 0.00548
Sn1 0.00076 -0.00105 0.00889
Sn2 -0.00104 0.00025 0.00905
Sn3 0.00078 -0.00543 -0.01437
Sn4 0.00060 -0.00374 -0.00663
Sn5 0.00146 -0.01001 0.00336
Sn6 -0.00028 0.00075 0.00015
Sn7 0.00299 0.01382 0.01536
Sn8 -0.00567 0.00143 0.01155

Mg7 moved by -0.00132 -0.00015 -0.01494; energy -92550.427514
O1 0.00206 -0.00012 -0.00656
O2 -0.00180 0.00302 0.00845
O3 -0.00151 -0.00141 0.00676
O4 0.00039 -0.00540 -0.00297
F1 -0.00014 -0.00101 -0.00355
F2 -0.00224 -0.00238 0.00536
F3 0.00108 -0.00665 0.00555
F4 -0.00070 -0.01081 -0.03419
F5 -0.00061 -0.00488 0.00085
F6 -0.00061 0.00149 0.00460
F7 -0.00008 -0.00033 0.00311
F8 -0.01312 0.00219 -0.02412
F9 0.00625 0.00929 -0.02140
F10 0.00766 -0.02241 -0.05420
F11 0.00099 0.00265 -0.00388
F12 0.00131 -0.00148 0.00244
F13 -0.00013 0.00088 0.00202
F14 -0.00095 -0.00117 -0.00364
F15 0.00023 0.00067 0.00330
F16 -0.00010 0.00078 0.00341
F17 -0.00058 -0.00031 0.00464
F18 0.00189 0.00168 0.00993
F19 0.00030 0.00114 0.00086
F20 -0.00008 0.00502 0.00288
F21 0.00095 0.00091 0.00408
F22 -0.00102 -0.00032 0.00212
F23 0.00117 0.00582 0.00111
F24 0.00246 0.00651 -0.01704
F25 0.00039 -0.00177 0.00336
F26 0.00044 0.00005 0.00181
F27 -0.01655 0.00775 -0.01869
F28 0.00028 0.00012 -0.00493
Mg1 -0.00142 -0.00598 -0.00666
Mg2 0.00009 -0.00205 -0.00380
Mg3 0.00328 0.01337 -0.00851
Mg4 -0.01707 0.00321 -0.02422
Mg5 0.00677 -0.00776 -0.01785
Mg6 -0.00017 0.00463 -0.00426
Mg7 0.01933 -0.00180 0.19740
Mg8 0.00021 0.00698 0.01923
Mg9 -0.00057 -0.00063 -0.00612
Mg10 -0.00011 -0.00079 -0.00575
Sn1 0.00129 0.00187 -0.01128
Sn2 0.00131 -0.00070 -0.00854
Sn3 -0.00084 0.00553 0.01508
Sn4 -0.00003 0.00240 0.00805
Sn5 -0.00203 0.00889 -0.00233
Sn6 -0.00040 -0.00199 0.00181
Sn7 -0.00367 -0.01389 -0.01365
Sn8 0.00643 -0.00071 -0.01006

Mg8 moved by 0.01500 0.00000 0.00002; energy -92550.427888
O1 0.00065 0.00126 -0.00036
O2 -0.00047 0.00042 0.00083
O3 0.00023 -0.00046 -0.00093
O4 -0.00316 0.00195 0.00026
F1 -0.00014 -0.00038 -0.00136
F2 0.00208 -0.00139 -0.00135
F3 -0.00200 -0.00031 0.00076
F4 -0.00336 -0.00127 -0.00038
F5 0.01070 0.00261 -0.00260
F6 0.00002 -0.00001 -0.00042
F7 -0.00001 -0.00009 0.00028
F8 0.01494 -0.01205 -0.00331
F9 0.02351 0.00868 0.00699
F10 -0.00526 0.00057 -0.00297
F11 0.00797 0.00297 -0.00998
F12 0.00049 0.00037 -0.00033
F13 0.00009 0.00067 -0.00038
F14 0.01520 -0.01699 -0.00935
F15 0.00019 0.00038 0.00032
F16 -0.00005 0.00021 0.00003
F17 -0.00012 0.00069 0.00101
F18 -0.00010 -0.00014 0.00007
F19 0.00013 0.00026 0.00030
F20 0.00007 0.00020 0.00029
F21 -0.00023 0.00032 0.00018
F22 -0.00045 -0.00019 0.00004
F23 0.00049 0.00063 0.00051
F24 -0.00052 0.00087 -0.00098
F25 0.00009 -0.00081 0.00015
F26 -0.00008 -0.00018 -0.00052
F27 0.00080 -0.00236 0.00064
F28 0.03631 0.01493 0.01321
Mg1 0.00006 -0.00082 -0.00006
Mg2 -0.00028 -0.00069 -0.00086
Mg3 0.00364 -0.00348 0.01864
Mg4 0.00021 -0.00250 -0.00671
Mg5 -0.00013 0.00089 0.00065
Mg6 0.00014 0.00123 -0.00369
Mg7 0.02070 0.00352 -0.00181
Mg8 -0.14868 -0.00307 0.00264
Mg9 -0.00038 -0.00067 0.00035
Mg10 -0.00010 0.00014 -0.00012
Sn1 0.00097 0.00046 -0.00120
Sn2 0.00024 -0.00053 0.00009
Sn3 -0.00231 -0.00007 0.00123
Sn4 0.02631 0.00212 -0.00228
Sn5 0.00041 -0.00015 0.00061
Sn6 -0.00213 0.00003 0.00141
Sn7 0.00491 0.00044 0.00058
Sn8 -0.00157 0.00187 -0.00012

Mg8 moved by -0.01500 0.00000 -0.00002; energy -92550.427893
O1 -0.00024 0.00092 -0.00088
O2 -0.00016 0.00100 -0.00085
O3 0.00099 -0.00106 -0.00024
O4 0.00359 -0.00212 -0.00058
F1 0.00049 0.00070 -0.00010
F2 -0.00205 0.00119 0.00145
F3 0.00235 0.00019 -0.00040
F4 0.00365 0.00109 0.00022
F5 -0.01068 -0.00247 0.00189
F6 -0.00007 0.00025 -0.00064
F7 0.00000 -0.00005 0.00033
F8 -0.01552 0.01337 0.00376
F9 -0.02057 -0.00764 -0.00564
F10 0.00536 -0.00126 0.00174
F11 -0.00893 -0.00329 0.00912
F12 0.00015 0.00068 -0.00009
F13 0.00009 0.00037 -0.00031
F14 -0.01498 0.01600 0.00879
F15 0.00020 0.00038 0.00025
F16 -0.00007 0.00027 -0.00006
F17 -0.00060 0.00000 0.00025
F18 0.00029 -0.00019 -0.00019
F19 0.00025 0.00018 0.00010
F20 -0.00003 0.00029 -0.00013
F21 -0.00015 0.00028 0.00021
F22 -0.00030 0.00033 0.00026
F23 -0.00059 -0.00040 -0.00061
F24 0.00013 -0.00118 0.00085
F25 0.00026 -0.00058 -0.00012
F26 0.00005 -0.00045 -0.00029
F27 -0.00121 0.00300 -0.00073
F28 -0.03959 -0.01773 -0.01472
Mg1 0.00000 -0.00081 0.00054
Mg2 -0.00009 -0.00026 -0.00050
Mg3 -0.00351 0.00367 -0.01860
Mg4 -0.00032 0.00301 0.00701
Mg5 -0.00015 -0.00131 -0.00002
Mg6 -0.00007 -0.00103 0.00209
Mg7 -0.02107 -0.00296 0.00297
Mg8 0.14876 0.00535 -0.00248
Mg9 -0.00034 -0.00097 0.00046
Mg10 -0.00001 0.00028 -0.00016
Sn1 0.00107 0.00036 -0.00118
Sn2 0.00003 0.00010 0.00042
Sn3 0.00228 0.00036 -0.00051
Sn4 -0.02581 -0.00376 0.00370
Sn5 -0.00096 -0.00109 0.00037
Sn6 0.00144 -0.00126 0.00051
Sn7 -0.00568 -0.00042 0.00104
Sn8 0.00237 -0.00120 0.00174

Mg8 moved by 0.00006 0.01500 0.00000; energy -92550.427717
O1 0.00099 -0.00212 -0.00284
O2 0.00124 0.00356 0.00267
O3 -0.00165 0.00130 0.00110
O4 0.00050 0.00276 0.00694
F1 -0.00029 -0.00230 -0.00319
F2 -0.00064 0.00064 -0.00382
F3 -0.00015 0.00588 -0.00268
F4 0.00304 -0.00606 -0.00405
F5 0.00265 0.02099 -0.01905
F6 0.00006 -0.00110 -0.00103
F7 0.00020 0.00022 0.00228
F8 -0.01405 0.03310 0.00801
F9 0.01088 0.02048 0.00028
F10 0.00140 0.00284 0.00773
F11 0.00387 0.01657 -0.02309
F12 0.00150 -0.00091 -0.00047
F13 0.00015 0.00172 -0.00099
F14 -0.01534 0.03384 0.01237
F15 0.00014 -0.00015 0.00082
F16 0.00003 -0.00060 0.00013
F17 -0.00019 0.00185 0.00410
F18 0.00012 -0.00160 -0.00163
F19 0.00027 -0.00183 0.00200
F20 0.00005 -0.00265 0.00095
F21 0.00002 0.00068 0.00004
F22 -0.00123 -0.00245 -0.00126
F23 -0.00055 -0.00460 -0.00028
F24 -0.00388 -0.00934 -0.00012
F25 -0.00010 -0.00154 0.00068
F26 -0.00047 0.00086 -0.00100
F27 0.00309 -0.01299 0.00004
F28 0.02521 0.02323 0.00726
Mg1 -0.00015 0.00339 0.00001
Mg2 -0.00003 0.00135 -0.00488
Mg3 -0.00303 -0.01728 0.00443
Mg4 -0.00195 0.00549 0.01697
Mg5 -0.00029 0.00458 0.00356
Mg6 0.00176 -0.00329 -0.00854
Mg7 -0.00495 0.01586 -0.00605
Mg8 -0.00478 -0.17164 0.01883
Mg9 -0.00052 0.00098 0.00067
Mg10 -0.00017 0.00017 -0.00063
Sn1 0.00132 0.00098 -0.00179
Sn2 0.00040 -0.00284 -0.00094
Sn3 0.00030 0.01856 0.00415
Sn4 -0.00540 0.01984 -0.01332
Sn5 -0.00047 0.00563 0.00131
Sn6 0.00006 0.00296 0.00813
Sn7 0.00123 -0.01101 -0.00148
Sn8 -0.00021 0.00609 -0.01230

Mg8 moved by -0.00006 -0.01500 0.00000; energy -92550.427708
O1 -0.00060 0.00428 0.00165
O2 -0.00185 -0.00210 -0.00271
O3 0.00284 -0.00278 -0.00230
O4 -0.00009 -0.00306 -0.00723
F1 0.00064 0.00261 0.00174
F2 0.00064 -0.00082 0.00391
F3 0.00053 -0.00599 0.00307
F4 -0.00274 0.00591 0.00388
F5 -0.00274 -0.02096 0.01940
F6 -0.00011 0.00134 -0.00004
F7 -0.00021 -0.00036 -0.00167
F8 0.01196 -0.02998 -0.00652
F9 -0.01039 -0.02080 -0.00010
F10 -0.00129 -0.00344 -0.00910
F11 -0.00445 -0.01683 0.02101
F12 -0.00087 0.00196 0.00006
F13 0.00004 -0.00069 0.00030
F14 0.01746 -0.03662 -0.01351
F15 0.00025 0.00091 -0.00025
F16 -0.00015 0.00108 -0.00016
F17 -0.00053 -0.00117 -0.00284
F18 0.00007 0.00127 0.00151
F19 0.00011 0.00227 -0.00161
F20 -0.00001 0.00313 -0.00079
F21 -0.00041 -0.00008 0.00035
F22 0.00048 0.00260 0.00157
F23 0.00045 0.00483 0.00015
F24 0.00352 0.00902 0.00001
F25 0.00044 0.00015 -0.00065
F26 0.00043 -0.00149 0.00019
F27 -0.00355 0.01356 -0.00010
F28 -0.02645 -0.02383 -0.00818
Mg1 0.00020 -0.00502 0.00050
Mg2 -0.00033 -0.00229 0.00352
Mg3 0.00320 0.01747 -0.00476
Mg4 0.00177 -0.00499 -0.01658
Mg5 0.00002 -0.00500 -0.00291
Mg6 -0.00174 0.00353 0.00694
Mg7 0.00454 -0.01565 0.00720
Mg8 0.00466 0.17319 -0.01815
Mg9 -0.00020 -0.00262 0.00014
Mg10 0.00006 0.00026 0.00035
Sn1 0.00071 -0.00018 -0.00058
Sn2 -0.00013 0.00241 0.00145
Sn3 -0.00035 -0.01822 -0.00344
Sn4 0.00602 -0.02121 0.01478
Sn5 -0.00006 -0.00687 -0.00036
Sn6 -0.00077 -0.00417 -0.00627
Sn7 -0.00197 0.01105 0.00330
Sn8 0.00098 -0.00547 0.01383

Mg8 moved by 0.00132 0.00015 0.01494; energy -92550.427298
O1 -0.00025 -0.00072 0.00613
O2 0.00043 0.00086 -0.01013
O3 0.00348 0.00263 -0.00730
O4 -0.00162 0.01083 0.00437
F1 -0.00074 -0.00064 0.00224
F2 -0.00113 -0.00588 -0.00537
F3 0.00292 -0.00124 -0.00474
F4 0.00077 -0.00438 -0.00059
F5 -0.00087 -0.01894 0.06345
F6 0.00022 -0.00031 -0.00366
F7 0.00041 0.00094 -0.00402
F8 -0.00377 0.00756 0.01964
F9 0.00841 0.00091 0.02182
F10 -0.00191 0.00284 0.00180
F11 -0.01085 -0.01908 0.06357
F12 0.00112 -0.00030 -0.00194
F13 -0.00009 0.00023 -0.00333
F14 -0.00204 0.00593 0.01576
F15 0.00019 0.00107 -0.00291
F16 -0.00006 0.00061 -0.00292
F17 -0.00194 0.00142 -0.00980
F18 -0.00002 -0.00154 -0.00358
F19 0.00031 0.00415 -0.00239
F20 -0.00004 0.00072 -0.00067
F21 -0.00121 -0.00064 -0.00308
F22 -0.00117 -0.00173 -0.00230
F23 -0.00001 -0.00273 0.00025
F24 -0.00004 -0.00088 0.00359
F25 0.00053 0.00042 -0.00267
F26 -0.00010 -0.00059 -0.00304
F27 0.00033 0.00020 0.00445
F28 0.01194 0.00517 0.01832
Mg1 -0.00038 -0.00146 0.00399
Mg2 0.00167 -0.00442 0.00492
Mg3 0.01907 0.00079 0.02403
Mg4 -0.00384 0.01289 0.00859
Mg5 0.00046 0.00428 0.00403
Mg6 -0.00821 -0.00847 0.01675
Mg7 -0.00051 0.00517 -0.01835
Mg8 -0.01133 0.01581 -0.22842
Mg9 -0.00030 -0.00173 0.00585
Mg10 0.00015 0.00070 0.00602
Sn1 0.00067 -0.00074 0.00664
Sn2 -0.00120 0.00103 0.01126
Sn3 0.00115 0.00170 -0.00750
Sn4 0.00171 -0.00405 -0.01890
Sn5 -0.00004 -0.00202 -0.00176
Sn6 -0.00017 0.00766 0.00220
Sn7 -0.00642 0.00058 0.01183
Sn8 0.00436 -0.01450 0.01788

Mg8 moved by -0.00132 -0.00015 -0.01494; energy -92550.427290
O1 0.00066 0.00292 -0.00744
O2 -0.00104 0.00055 0.01013
O3 -0.00228 -0.00415 0.00611
O4 0.00202 -0.01101 -0.00456
F1 0.00111 0.00096 -0.00373
F2 0.00112 0.00561 0.00545
F3 -0.00250 0.00111 0.00513
F4 -0.00047 0.00423 0.00047
F5 0.00051 0.01626 -0.05708
F6 -0.00027 0.00055 0.00260
F7 -0.00042 -0.00107 0.00464
F8 0.00348 -0.00698 -0.01963
F9 -0.00793 -0.00114 -0.02163
F10 0.00205 -0.00352 -0.00324
F11 0.01151 0.02209 -0.07152
F12 -0.00050 0.00138 0.00152
F13 0.00028 0.00081 0.00264
F14 0.00131 -0.00504 -0.01575
F15 0.00021 -0.00030 0.00348
F16 -0.00006 -0.00013 0.00290
F17 0.00120 -0.00071 0.01104
F18 0.00021 0.00120 0.00348
F19 0.00007 -0.00368 0.00279
F20 0.00008 -0.00023 0.00085
F21 0.00081 0.00123 0.00346
F22 0.00043 0.00190 0.00261
F23 -0.00009 0.00295 -0.00033
F24 -0.00035 0.00057 -0.00375
F25 -0.00019 -0.00182 0.00270
F26 0.00007 -0.00004 0.00223
F27 -0.00075 0.00047 -0.00457
F28 -0.01137 -0.00498 -0.01863
Mg1 0.00044 -0.00018 -0.00352
Mg2 -0.00201 0.00344 -0.00630
Mg3 -0.01846 -0.00057 -0.02392
Mg4 0.00363 -0.01225 -0.00832
Mg5 -0.00072 -0.00466 -0.00345
Mg6 0.00815 0.00859 -0.01822
Mg7 0.00011 -0.00500 0.01953
Mg8 0.00907 -0.01714 0.22856
Mg9 -0.00043 0.00009 -0.00505
Mg10 -0.00026 -0.00029 -0.00630
Sn1 0.00137 0.00157 -0.00902
Sn2 0.00148 -0.00147 -0.01076
Sn3 -0.00118 -0.00141 0.00828
Sn4 -0.00115 0.00282 0.02016
Sn5 -0.00051 0.00077 0.00278
Sn6 -0.00053 -0.00899 -0.00025
Sn7 0.00572 -0.00053 -0.01012
Sn8 -0.00359 0.01534 -0.01641

Mg9 moved by 0.01500 0.00000 0.00002; energy -92550.427791
O1 0.00058 0.00100 -0.00025
O2 0.00023 0.00108 0.00102
O3 -0.00296 -0.00075 0.00159
O4 -0.00004 -0.00025 0.00002
F1 -0.00041 -0.00020 -0.00085
F2 0.00006 -0.00008 0.00009
F3 0.00015 -0.00016 0.00009
F4 0.00007 -0.00004 -0.00029
F5 0.00003 0.00004 0.00000
F6 0.01221 -0.00239 -0.00094
F7 -0.00356 0.00091 -0.00024
F8 -0.00007 0.00016 -0.00011
F9 -0.00007 -0.00023 -0.00009
F10 0.00034 0.00005 -0.00070
F11 -0.00074 0.00078 -0.00087
F12 -0.00530 -0.00122 -0.00540
F13 0.00093 0.00451 0.00076
F14 -0.00021 0.00034 -0.00001
F15 0.02997 0.03464 -0.01740
F16 0.04206 -0.01287 0.01516
F17 0.00022 -0.00067 0.00104
F18 -0.00130 -0.00106 -0.00109
F19 0.00254 0.00147 -0.00098
F20 -0.00270 0.00082 0.00073
F21 -0.00327 0.00055 -0.00053
F22 0.01126 -0.00441 -0.01587
F23 0.00038 -0.00010 0.00013
F24 -0.00031 -0.00030 -0.00035
F25 0.03410 -0.03712 0.02047
F26 0.00064 -0.00285 -0.00093
F27 -0.00020 0.00016 -0.00025
F28 0.00025 0.00014 -0.00020
Mg1 0.00222 0.00307 0.01890
Mg2 0.00094 0.00276 -0.00817
Mg3 0.00026 0.00022 -0.00018
Mg4 -0.00030 0.00046 0.00057
Mg5 0.00031 -0.00161 -0.00237
Mg6 -0.00014 -0.00061 -0.00032
Mg7 -0.00023 0.00008 0.00077
Mg8 -0.00031 -0.00009 0.00048
Mg9 -0.16117 0.02950 -0.00522
Mg10 0.02376 -0.00137 -0.00221
Sn1 0.02202 -0.00691 -0.00348
Sn2 -0.00255 -0.00078 0.00032
Sn3 0.00007 0.00049 0.00044
Sn4 0.00027 -0.00061 0.00062
Sn5 0.00538 -0.00116 0.00212
Sn6 -0.00465 -0.00187 0.00041
Sn7 -0.00024 -0.00030 0.00044
Sn8 -0.00051 -0.00313 0.00312

Mg9 moved by -0.01500 0.00000 -0.00002; energy -92550.427790
O1 -0.00014 0.00116 -0.00099
O2 -0.00085 0.00037 -0.00106
O3 0.00421 -0.00076 -0.00280
O4 0.00047 0.00000 -0.00029
F1 0.00074 0.00051 -0.00061
F2 -0.00004 -0.00014 -0.00001
F3 0.00022 0.00004 0.00029
F4 0.00025 -0.00015 0.00013
F5 -0.00008 -0.00013 -0.00008
F6 -0.01232 0.00293 0.00038
F7 0.00359 -0.00103 0.00086
F8 -0.00008 0.00015 0.00008
F9 -0.00006 -0.00028 0.00002
F10 -0.00025 -0.00070 -0.00070
F11 0.00005 -0.00096 -0.00041
F12 0.00593 0.00221 0.00479
F13 -0.00078 -0.00348 -0.00147
F14 -0.00036 0.00031 -0.00021
F15 -0.02889 -0.03194 0.01683
F16 -0.04731 0.01516 -0.01749
F17 -0.00096 0.00138 0.00019
F18 0.00148 0.00073 0.00100
F19 -0.00219 -0.00101 0.00137
F20 0.00277 -0.00034 -0.00055
F21 0.00291 0.00004 0.00093
F22 -0.01166 0.00452 0.01596
F23 -0.00050 0.00033 -0.00027
F24 -0.00008 -0.00001 0.00022
F25 -0.03192 0.03277 -0.01893
F26 -0.00067 0.00223 0.00011
F27 -0.00023 0.00050 0.00015
F28 0.00033 0.00012 -0.00036
Mg1 -0.00202 -0.00473 -0.01857
Mg2 -0.00133 -0.00374 0.00686
Mg3 -0.00002 -0.00002 0.00001
Mg4 0.00018 0.00008 -0.00025
Mg5 -0.00067 0.00121 0.00303
Mg6 0.00014 0.00080 -0.00125
Mg7 -0.00019 0.00018 0.00034
Mg8 -0.00026 0.00023 0.00033
Mg9 0.16288 -0.03229 0.00797
Mg10 -0.02392 0.00212 0.00185
Sn1 -0.02010 0.00764 0.00118
Sn2 0.00283 0.00033 0.00019
Sn3 -0.00010 -0.00021 0.00029
Sn4 0.00029 -0.00074 0.00083
Sn5 -0.00587 -0.00012 -0.00103
Sn6 0.00385 0.00057 0.00142
Sn7 -0.00047 0.00033 0.00134
Sn8 0.00125 0.00391 -0.00159

Mg9 moved by 0.00006 0.01500 0.00000; energy -92550.427685
O1 -0.00162 0.00436 -0.00296
O2 -0.00018 -0.00373 0.00032
O3 -0.00165 -0.00780 0.00827
O4 0.00012 -0.00092 0.00272
F1 0.00225 0.00277 -0.00153
F2 -0.00009 -0.00226 -0.00151
F3 0.00016 -0.00224 0.00007
F4 0.00016 0.00010 -0.00118
F5 -0.00013 -0.00117 0.00069
F6 -0.00295 0.02666 0.02090
F7 -0.00255 -0.00503 0.00428
F8 -0.00007 -0.00032 -0.00010
F9 -0.00010 -0.00100 0.00016
F10 -0.00083 -0.00172 -0.00019
F11 0.00025 -0.00308 0.00144
F12 -0.00167 0.00393 -0.00961
F13 -0.00140 -0.01398 -0.00148
F14 -0.00027 -0.00014 -0.00007
F15 0.03531 0.05858 -0.02671
F16 -0.01422 0.01951 -0.00145
F17 0.00042 -0.00434 0.00069
F18 -0.00018 0.00096 -0.00276
F19 0.00113 0.00146 0.00422
F20 0.00067 0.00571 0.00267
F21 -0.00454 -0.00700 -0.00152
F22 -0.00634 0.01594 0.02320
F23 -0.00088 0.00117 -0.00365
F24 0.00029 0.00103 0.00081
F25 -0.03502 0.04882 -0.02092
F26 0.00381 -0.00930 -0.00087
F27 -0.00048 0.00162 0.00047
F28 0.00021 -0.00057 -0.00013
Mg1 0.00515 -0.01667 -0.00181
Mg2 0.00220 0.00384 -0.01655
Mg3 0.00017 0.00361 -0.00048
Mg4 0.00045 0.00209 0.00274
Mg5 -0.00371 -0.00155 0.00891
Mg6 0.00006 0.00438 -0.00422
Mg7 -0.00005 0.00001 0.00036
Mg8 -0.00014 0.00187 -0.00054
Mg9 0.02658 -0.17547 0.00854
Mg10 0.00460 0.01412 0.00518
Sn1 -0.00678 0.01492 -0.00651
Sn2 0.00215 0.01851 -0.00232
Sn3 -0.00053 -0.00236 0.00121
Sn4 0.00029 -0.00083 -0.00080
Sn5 -0.00213 -0.01188 0.00362
Sn6 0.00112 0.00564 0.01520
Sn7 -0.00162 0.00702 -0.00057
Sn8 0.00261 0.00485 -0.00622

Mg9 moved by -0.00006 -0.01500 0.00000; energy -92550.427709
O1 0.00203 -0.00217 0.00174
O2 -0.00042 0.00515 -0.00038
O3 0.00286 0.00631 -0.00949
O4 0.00031 0.00069 -0.00299
F1 -0.00191 -0.00244 0.00009
F2 0.00010 0.00204 0.00161
F3 0.00022 0.00212 0.00031
F4 0.00016 -0.00029 0.00102
F5 0.00009 0.00108 -0.00076
F6 0.00304 -0.02676 -0.02329
F7 0.00258 0.00495 -0.00366
F8 -0.00008 0.00062 0.00006
F9 -0.00002 0.00049 -0.00023
F10 0.00093 0.00107 -0.00122
F11 -0.00095 0.00291 -0.00274
F12 0.00228 -0.00283 0.00919
F13 0.00165 0.01488 0.00073
F14 -0.00030 0.00080 -0.00015
F15 -0.03180 -0.05440 0.02469
F16 0.01395 -0.01914 0.00136
F17 -0.00116 0.00504 0.00056
F18 0.00036 -0.00134 0.00265
F19 -0.00074 -0.00097 -0.00383
F20 -0.00063 -0.00521 -0.00253
F21 0.00414 0.00762 0.00192
F22 0.00549 -0.01599 -0.02225
F23 0.00077 -0.00095 0.00351
F24 -0.00067 -0.00134 -0.00094
F25 0.03881 -0.05289 0.02281
F26 -0.00385 0.00864 0.00005
F27 0.00005 -0.00096 -0.00056
F28 0.00037 0.00085 -0.00044
Mg1 -0.00502 0.01506 0.00249
Mg2 -0.00252 -0.00485 0.01517
Mg3 0.00008 -0.00341 0.00030
Mg4 -0.00059 -0.00153 -0.00241
Mg5 0.00341 0.00120 -0.00827
Mg6 -0.00008 -0.00421 0.00265
Mg7 -0.00037 0.00026 0.00076
Mg8 -0.00044 -0.00173 0.00135
Mg9 -0.03387 0.17386 -0.00630
Mg10 -0.00473 -0.01382 -0.00554
Sn1 0.00878 -0.01407 0.00421
Sn2 -0.00186 -0.01889 0.00282
Sn3 0.00050 0.00266 -0.00049
Sn4 0.00027 -0.00053 0.00226
Sn5 0.00162 0.01068 -0.00272
Sn6 -0.00184 -0.00702 -0.01326
Sn7 0.00091 -0.00700 0.00237
Sn8 -0.00187 -0.00409 0.00780

Mg9 moved by 0.00132 0.00015 0.01494; energy -92550.427224
O1 0.00137 0.00166 -0.01098
O2 -0.00031 0.00193 0.00578
O3 -0.00222 -0.00055 0.00308
O4 0.00042 -0.00035 -0.00661
F1 0.00144 -0.00077 -0.00552
F2 0.00012 -0.00419 -0.00217
F3 0.00004 -0.00107 -0.00030
F4 0.00057 -0.00137 -0.00458
F5 0.00013 0.00039 -0.00235
F6 0.00010 0.01899 0.04592
F7 0.00085 0.00466 -0.00008
F8 -0.00010 -0.00052 -0.00311
F9 -0.00013 -0.00028 -0.00275
F10 0.00055 -0.00028 -0.00308
F11 -0.00092 0.00191 -0.00359
F12 -0.00329 -0.00245 0.00033
F13 0.00121 -0.00067 0.00488
F14 -0.00174 0.00094 -0.00291
F15 -0.01440 -0.02080 0.02818
F16 0.01772 -0.00292 0.02668
F17 -0.00051 0.00379 0.00183
F18 -0.00088 -0.00524 -0.00050
F19 -0.00096 0.00647 -0.00595
F20 0.00239 0.00232 -0.00550
F21 0.00199 0.00196 0.00450
F22 -0.01976 0.02337 0.08009
F23 -0.00143 -0.00129 -0.00957
F24 -0.00087 -0.00043 -0.00319
F25 0.02132 -0.02669 0.02385
F26 -0.00066 0.00111 0.00309
F27 -0.00020 0.00058 -0.00326
F28 0.00116 0.00094 -0.00298
Mg1 0.01831 -0.00086 0.02523
Mg2 -0.00440 -0.01312 0.00841
Mg3 -0.00043 0.00123 0.00260
Mg4 0.00113 0.00499 0.00581
Mg5 -0.00696 0.00910 0.01607
Mg6 0.00103 -0.00455 0.00183
Mg7 -0.00007 -0.00016 0.00709
Mg8 -0.00035 0.00034 0.00585
Mg9 -0.01956 0.00738 -0.23761
Mg10 -0.00064 -0.00585 -0.02070
Sn1 0.00746 -0.00360 -0.01180
Sn2 0.00162 -0.00144 -0.00729
Sn3 -0.00125 -0.00060 0.01190
Sn4 0.00032 -0.00054 0.00945
Sn5 -0.00516 -0.00396 0.01282
Sn6 0.00561 0.01611 0.01808
Sn7 -0.00019 0.00142 0.00059
Sn8 0.00055 -0.00692 0.00245

Mg9 moved by -0.00132 -0.00015 -0.01494; energy -92550.427221
O1 -0.00097 0.00049 0.00973
O2 -0.00029 -0.00047 -0.00575
O3 0.00337 -0.00098 -0.00418
O4 0.00001 0.00009 0.00633
F1 -0.00110 0.00110 0.00409
F2 -0.00011 0.00400 0.00226
F3 0.00034 0.00096 0.00067
F4 -0.00025 0.00120 0.00442
F5 -0.00018 -0.00048 0.00227
F6 0.00009 -0.02166 -0.05195
F7 -0.00083 -0.00477 0.00064
F8 -0.00005 0.00084 0.00308
F9 0.00001 -0.00023 0.00268
F10 -0.00045 -0.00035 0.00170
F11 0.00021 -0.00207 0.00232
F12 0.00386 0.00346 -0.00072
F13 -0.00103 0.00173 -0.00553
F14 0.00117 -0.00029 0.00270
F15 0.01524 0.02219 -0.02756
F16 -0.01867 0.00362 -0.02688
F17 -0.00023 -0.00311 -0.00064
F18 0.00108 0.00493 0.00037
F19 0.00136 -0.00609 0.00638
F20 -0.00238 -0.00185 0.00566
F21 -0.00239 -0.00138 -0.00413
F22 0.01701 -0.02013 -0.07261
F23 0.00133 0.00155 0.00947
F24 0.00050 0.00013 0.00307
F25 -0.02022 0.02441 -0.02395
F26 0.00062 -0.00173 -0.00388
F27 -0.00023 0.00009 0.00317
F28 -0.00058 -0.00068 0.00243
Mg1 -0.01863 -0.00082 -0.02505
Mg2 0.00412 0.01227 -0.00971
Mg3 0.00068 -0.00103 -0.00275
Mg4 -0.00127 -0.00449 -0.00548
Mg5 0.00671 -0.00959 -0.01551
Mg6 -0.00106 0.00477 -0.00336
Mg7 -0.00035 0.00041 -0.00599
Mg8 -0.00023 -0.00020 -0.00505
Mg9 0.02068 -0.00918 0.23667
Mg10 0.00051 0.00617 0.02035
Sn1 -0.00545 0.00454 0.00936
Sn2 -0.00134 0.00099 0.00778
Sn3 0.00121 0.00088 -0.01118
Sn4 0.00024 -0.00080 -0.00801
Sn5 0.00463 0.00270 -0.01179
Sn6 -0.00634 -0.01720 -0.01608
Sn7 -0.00052 -0.00138 0.00113
Sn8 0.00021 0.00760 -0.00097

Mg10 moved by 0.01500 0.00000 0.00002; energy -92550.427644
O1 -0.00025 0.00134 -0.00062
O2 -0.00132 -0.00050 -0.00151
O3 0.00131 -0.00004 -0.00043
O4 0.00074 0.00023 0.00012
F1 -0.00023 -0.00043 -0.00034
F2 -0.00004 -0.00005 0.00016
F3 0.00025 -0.00006 0.00037
F4 0.00022 -0.00024 0.00000
F5 -0.00011 0.00000 -0.00026
F6 -0.00343 -0.00125 -0.00082
F7 0.01197 0.00347 -0.00373
F8 -0.00008 0.00013 -0.00004
F9 -0.00005 -0.00023 -0.00010
F10 -0.00011 -0.00087 -0.00100
F11 -0.00011 -0.00026 -0.00084
F12 0.01067 0.00412 -0.00647
F13 0.06432 0.02651 0.02810
F14 -0.00032 0.00047 -0.00025
F15 0.02691 0.01034 0.01037
F16 0.01137 -0.00485 -0.00069
F17 -0.00200 0.00198 -0.00034
F18 0.00049 0.00029 0.00061
F19 -0.00243 -0.00007 0.00037
F20 0.00213 -0.00105 -0.00111
F21 -0.00250 0.00051 0.00019
F22 -0.00552 0.00105 -0.00240
F23 -0.00027 0.00009 0.00003
F24 -0.00005 -0.00026 0.00007
F25 0.00069 -0.00321 0.00081
F26 0.01528 -0.01659 -0.00941
F27 -0.00029 0.00022 0.00001
F28 0.00029 0.00029 -0.00038
Mg1 0.00099 -0.00325 -0.00620
Mg2 -0.00045 -0.00344 0.01596
Mg3 -0.00019 -0.00028 0.00020
Mg4 0.00004 0.00027 -0.00015
Mg5 -0.00032 0.00081 0.00058
Mg6 0.00094 0.00109 -0.00364
Mg7 -0.00024 0.00036 0.00061
Mg8 -0.00033 -0.00004 0.00062
Mg9 0.02346 0.00358 -0.00237
Mg10 -0.18183 -0.02871 -0.01611
Sn1 -0.00138 0.00015 -0.00018
Sn2 0.02757 0.00515 -0.00148
Sn3 -0.00005 0.00021 0.00029
Sn4 0.00035 -0.00091 0.00092
Sn5 -0.00264 0.00182 -0.00148
Sn6 0.00851 -0.00053 -0.00106
Sn7 -0.00287 0.00176 0.00212
Sn8 0.00096 0.00101 0.00093

Mg10 moved by -0.01500 0.00000 -0.00002; energy -92550.427654
O1 0.00063 0.00085 -0.00060
O2 0.00071 0.00195 0.00148
O3 -0.00012 -0.00146 -0.00075
O4 -0.00033 -0.00048 -0.00042
F1 0.00060 0.00075 -0.00113
F2 0.00005 -0.00015 -0.00006
F3 0.00013 -0.00004 -0.00001
F4 0.00010 0.00006 -0.00016
F5 0.00006 -0.00008 0.00019
F6 0.00341 0.00149 -0.00024
F7 -0.01212 -0.00383 0.00487
F8 -0.00007 0.00018 0.00001
F9 -0.00007 -0.00028 0.00003
F10 0.00021 0.00023 -0.00040
F11 -0.00060 0.00008 -0.00044
F12 -0.00986 -0.00300 0.00594
F13 -0.05878 -0.02202 -0.02623
F14 -0.00026 0.00018 0.00003
F15 -0.02972 -0.01118 -0.01157
F16 -0.01108 0.00460 0.00033
F17 0.00126 -0.00132 0.00159
F18 -0.00030 -0.00063 -0.00073
F19 0.00283 0.00052 0.00004
F20 -0.00211 0.00153 0.00129
F21 0.00210 0.00009 0.00021
F22 0.00475 -0.00087 0.00256
F23 0.00017 0.00015 -0.00013
F24 -0.00032 -0.00004 -0.00019
F25 -0.00037 0.00183 -0.00079
F26 -0.01633 0.01771 0.00922
F27 -0.00014 0.00044 -0.00010
F28 0.00030 -0.00003 -0.00019
Mg1 -0.00096 0.00161 0.00670
Mg2 0.00024 0.00251 -0.01745
Mg3 0.00046 0.00048 -0.00037
Mg4 -0.00018 0.00025 0.00048
Mg5 0.00005 -0.00123 0.00004
Mg6 -0.00102 -0.00090 0.00211
Mg7 -0.00018 -0.00010 0.00049
Mg8 -0.00024 0.00019 0.00018
Mg9 -0.02422 -0.00558 0.00313
Mg10 0.18007 0.02646 0.01447
Sn1 0.00342 0.00067 -0.00219
Sn2 -0.02723 -0.00538 0.00206
Sn3 0.00002 0.00007 0.00043
Sn4 0.00022 -0.00044 0.00054
Sn5 0.00203 -0.00301 0.00240
Sn6 -0.00911 -0.00070 0.00311
Sn7 0.00215 -0.00173 -0.00037
Sn8 -0.00021 -0.00028 0.00061

Mg10 moved by 0.00006 0.01500 0.00000; energy -92550.427823
O1 -0.00209 0.00317 0.00124
O2 0.00116 -0.00419 -0.00682
O3 -0.00021 -0.00549 -0.00038
O4 0.00082 0.00211 0.00315
F1 0.00144 0.00146 0.00039
F2 0.00005 -0.00223 0.00039
F3 0.00030 -0.00173 0.00190
F4 0.00024 -0.00121 -0.00098
F5 -0.00005 0.00017 0.00075
F6 0.00264 -0.00551 -0.00407
F7 0.00390 0.02126 -0.01789
F8 -0.00002 -0.00056 -0.00030
F9 -0.00008 -0.00065 -0.00011
F10 -0.00054 -0.00332 -0.00268
F11 0.00032 -0.00114 -0.00114
F12 0.00407 0.01939 -0.01363
F13 0.03349 0.02487 0.01387
F14 -0.00052 0.00129 -0.00065
F15 0.01307 0.02082 0.00256
F16 -0.00461 0.01809 0.00302
F17 0.00026 0.00201 0.00247
F18 -0.00027 -0.00408 -0.00113
F19 -0.00051 0.00498 -0.00281
F20 -0.00062 0.00064 -0.00399
F21 -0.00459 -0.00707 -0.00036
F22 0.00090 0.00312 0.00806
F23 -0.00001 -0.00113 -0.00187
F24 0.00007 -0.00069 0.00025
F25 0.00424 -0.00922 0.00225
F26 -0.01561 0.03374 0.01258
F27 -0.00034 -0.00025 0.00001
F28 0.00043 0.00109 -0.00091
Mg1 -0.00179 0.00413 0.01520
Mg2 -0.00400 -0.01485 0.00387
Mg3 -0.00027 0.00103 -0.00257
Mg4 -0.00010 0.00395 0.00054
Mg5 -0.00027 0.00458 0.00339
Mg6 0.00279 -0.00237 -0.00770
Mg7 -0.00033 0.00187 0.00155
Mg8 -0.00036 0.00002 0.00091
Mg9 -0.00203 0.01321 -0.00565
Mg10 -0.02804 -0.15793 0.00141
Sn1 -0.00131 0.01427 -0.00130
Sn2 -0.00509 0.02185 -0.00242
Sn3 -0.00005 0.00041 0.00022
Sn4 0.00045 -0.00309 0.00064
Sn5 -0.00161 0.00824 -0.01188
Sn6 0.00386 -0.01587 -0.00095
Sn7 -0.00045 0.00496 0.00902
Sn8 0.00130 0.00598 0.00252

Mg10 moved by -0.00006 -0.01500 0.00000; energy -92550.427817
O1 0.00250 -0.00103 -0.00245
O2 -0.00176 0.00565 0.00678
O3 0.00141 0.00400 -0.00085
O4 -0.00040 -0.00235 -0.00346
F1 -0.00110 -0.00115 -0.00185
F2 -0.00004 0.00203 -0.00028
F3 0.00008 0.00163 -0.00152
F4 0.00008 0.00102 0.00082
F5 0.00001 -0.00025 -0.00083
F6 -0.00268 0.00573 0.00302
F7 -0.00384 -0.02147 0.01791
F8 -0.00013 0.00088 0.00027
F9 -0.00004 0.00014 0.00004
F10 0.00064 0.00267 0.00127
F11 -0.00103 0.00097 -0.00014
F12 -0.00372 -0.01868 0.01442
F13 -0.03191 -0.02361 -0.01401
F14 -0.00006 -0.00063 0.00043
F15 -0.01321 -0.02016 -0.00223
F16 0.00592 -0.01985 -0.00417
F17 -0.00099 -0.00128 -0.00124
F18 0.00046 0.00374 0.00102
F19 0.00088 -0.00455 0.00320
F20 0.00067 -0.00018 0.00417
F21 0.00419 0.00762 0.00074
F22 -0.00168 -0.00302 -0.00779
F23 -0.00009 0.00136 0.00177
F24 -0.00045 0.00038 -0.00037
F25 -0.00389 0.00788 -0.00225
F26 0.01306 -0.03162 -0.01221
F27 -0.00009 0.00090 -0.00010
F28 0.00015 -0.00082 0.00034
Mg1 0.00189 -0.00574 -0.01478
Mg2 0.00371 0.01391 -0.00509
Mg3 0.00052 -0.00085 0.00240
Mg4 -0.00003 -0.00343 -0.00023
Mg5 -0.00001 -0.00499 -0.00279
Mg6 -0.00283 0.00251 0.00617
Mg7 -0.00008 -0.00160 -0.00045
Mg8 -0.00021 0.00011 -0.00010
Mg9 0.00127 -0.01478 0.00642
Mg10 0.02832 0.15813 -0.00275
Sn1 0.00341 -0.01347 -0.00105
Sn2 0.00533 -0.02232 0.00302
Sn3 0.00002 -0.00011 0.00049
Sn4 0.00011 0.00174 0.00083
Sn5 0.00103 -0.00939 0.01288
Sn6 -0.00451 0.01465 0.00277
Sn7 -0.00025 -0.00494 -0.00721
Sn8 -0.00057 -0.00524 -0.00095

Mg10 moved by 0.00132 0.00015 0.01494; energy -92550.427444
O1 0.00201 0.00443 -0.01051
O2 -0.00168 -0.00117 0.00596
O3 -0.00031 -0.00365 0.00399
O4 -0.00076 -0.00188 -0.01523
F1 0.00118 0.00188 -0.00522
F2 -0.00010 0.00043 -0.00032
F3 0.00020 0.00350 -0.00220
F4 0.00030 -0.00056 -0.00267
F5 0.00042 0.00125 -0.00396
F6 0.00039 -0.00456 -0.00059
F7 -0.00278 -0.01721 0.05389
F8 -0.00016 0.00041 -0.00271
F9 -0.00007 0.00068 -0.00295
F10 -0.00083 -0.00295 -0.00395
F11 0.00042 -0.00038 -0.00294
F12 -0.00785 -0.01723 0.04131
F13 0.03127 0.01364 0.02575
F14 -0.00183 0.00104 -0.00370
F15 0.01294 0.00347 0.02506
F16 -0.00063 0.00174 0.01796
F17 -0.00201 0.00622 0.00011
F18 0.00033 -0.00254 0.00074
F19 0.00218 -0.00172 -0.00506
F20 -0.00075 -0.00492 -0.00496
F21 -0.00016 0.00072 0.00322
F22 -0.00148 0.00325 0.00303
F23 -0.00005 -0.00082 -0.00318
F24 -0.00131 -0.00060 -0.00296
F25 0.00133 -0.00111 0.00409
F26 -0.00473 0.00778 0.01590
F27 0.00020 0.00033 -0.00278
F28 0.00120 0.00126 -0.00401
Mg1 -0.00300 0.01083 0.00712
Mg2 0.01470 0.00127 0.02485
Mg3 0.00092 -0.00365 0.00544
Mg4 -0.00046 -0.00044 0.00298
Mg5 0.00030 0.00407 0.00265
Mg6 -0.00597 -0.00802 0.01591
Mg7 -0.00018 -0.00054 0.00619
Mg8 -0.00028 -0.00042 0.00659
Mg9 -0.00029 0.00512 -0.02032
Mg10 -0.03076 -0.00143 -0.20577
Sn1 0.00079 0.00188 -0.00877
Sn2 0.00293 0.00610 -0.01605
Sn3 -0.00096 0.00031 0.00998
Sn4 0.00012 0.00096 0.01294
Sn5 0.00279 -0.01492 0.01582
Sn6 -0.00856 -0.00023 0.01516
Sn7 0.00065 0.00896 0.00369
Sn8 0.00043 -0.00043 0.00052

Mg10 moved by -0.00132 -0.00015 -0.01494; energy -92550.427432
O1 -0.00162 -0.00225 0.00930
O2 0.00104 0.00262 -0.00589
O3 0.00149 0.00212 -0.00510
O4 0.00118 0.00162 0.01499
F1 -0.00083 -0.00153 0.00376
F2 0.00011 -0.00064 0.00040
F3 0.00017 -0.00363 0.00257
F4 0.00002 0.00038 0.00250
F5 -0.00047 -0.00134 0.00388
F6 -0.00041 0.00478 -0.00051
F7 0.00343 0.01964 -0.05935
F8 0.00001 -0.00011 0.00268
F9 -0.00005 -0.00120 0.00288
F10 0.00092 0.00228 0.00255
F11 -0.00111 0.00018 0.00167
F12 0.00732 0.01571 -0.03765
F13 -0.03007 -0.01199 -0.02659
F14 0.00125 -0.00039 0.00348
F15 -0.01351 -0.00313 -0.02493
F16 0.00062 -0.00150 -0.01809
F17 0.00129 -0.00556 0.00110
F18 -0.00014 0.00220 -0.00089
F19 -0.00183 0.00220 0.00545
F20 0.00080 0.00547 0.00514
F21 -0.00021 -0.00010 -0.00284
F22 0.00070 -0.00308 -0.00268
F23 -0.00005 0.00106 0.00306
F24 0.00093 0.00030 0.00285
F25 -0.00099 -0.00029 -0.00404
F26 0.00465 -0.00841 -0.01694
F27 -0.00064 0.00033 0.00269
F28 -0.00062 -0.00099 0.00345
Mg1 0.00312 -0.01255 -0.00657
Mg2 -0.01535 -0.00226 -0.02652
Mg3 -0.00067 0.00388 -0.00560
Mg4 0.00033 0.00097 -0.00264
Mg5 -0.00059 -0.00451 -0.00199
Mg6 0.00599 0.00829 -0.01756
Mg7 -0.00023 0.00080 -0.00508
Mg8 -0.00030 0.00058 -0.00579
Mg9 -0.00045 -0.00666 0.02109
Mg10 0.03135 0.00204 0.20860
Sn1 0.00126 -0.00106 0.00635
Sn2 -0.00264 -0.00673 0.01660
Sn3 0.00093 -0.00003 -0.00927
Sn4 0.00044 -0.00232 -0.01151
Sn5 -0.00336 0.01357 -0.01479
Sn6 0.00781 -0.00100 -0.01321
Sn7 -0.00135 -0.00883 -0.00199
Sn8 0.00032 0.00116 0.00098

Sn1 moved by 0.01500 0.00000 0.00002; energy -92550.427420
O1 0.00215 -0.00078 -0.00117
O2 -0.00367 0.00394 -0.01053
O3 0.04585 0.02455 -0.04019
O4 -0.00007 -0.00011 0.00022
F1 -0.00001 -0.00084 -0.00050
F2 -0.00118 -0.00063 -0.00064
F3 0.00110 -0.00039 -0.00032
F4 0.00036 0.00003 0.00012
F5 0.00012 -0.00031 0.00047
F6 -0.00498 0.00133 -0.00441
F7 0.00078 0.00002 0.00062
F8 -0.00006 0.00022 0.00004
F9 -0.00011 -0.00033 0.00003
F10 0.00071 -0.00073 0.00074
F11 -0.00062 -0.00167 -0.00013
F12 0.00151 0.00195 0.00145
F13 0.00298 0.00464 -0.00295
F14 -0.00027 0.00009 0.00002
F15 0.00025 0.00363 -0.00142
F16 -0.00057 -0.00226 0.00091
F17 -0.00194 0.00213 0.00506
F18 0.00414 0.00000 0.00422
F19 0.00009 0.00087 0.00018
F20 0.00052 0.00034 -0.00021
F21 0.05716 0.04384 0.05038
F22 -0.00314 0.00335 0.00250
F23 -0.00043 0.00019 -0.00070
F24 -0.00044 0.00020 -0.00042
F25 0.06291 -0.02599 -0.00421
F26 -0.00837 0.00256 -0.00351
F27 -0.00020 0.00075 -0.00043
F28 0.00030 -0.00022 0.00012
Mg1 0.00117 0.00001 -0.00139
Mg2 0.00020 -0.00216 -0.00011
Mg3 0.00090 0.00152 0.00017
Mg4 0.00014 -0.00008 -0.00051
Mg5 -0.00073 -0.00149 0.00494
Mg6 -0.00110 0.00011 -0.00180
Mg7 -0.00004 -0.00055 0.00029
Mg8 -0.00034 0.00038 0.00006
Mg9 0.02066 -0.00857 0.00509
Mg10 -0.00246 -0.00219 -0.00015
Sn1 -0.21112 -0.06079 0.01130
Sn2 0.03181 0.00343 -0.00126
Sn3 -0.00015 -0.00016 0.00104
Sn4 0.00033 -0.00032 0.00046
Sn5 -0.00482 0.00033 -0.00500
Sn6 -0.00027 -0.00196 -0.00050
Sn7 -0.01162 0.00326 0.00243
Sn8 0.02259 0.00896 -0.01038

Sn1 moved by -0.01500 0.00000 -0.00002; energy -92550.427350
O1 -0.00184 0.00301 -0.00004
O2 0.00311 -0.00241 0.01028
O3 -0.04495 -0.02711 0.04068
O4 0.00049 -0.00012 -0.00045
F1 0.00041 0.00125 -0.00095
F2 0.00118 0.00041 0.00076
F3 -0.00071 0.00025 0.00070
F4 -0.00005 -0.00022 -0.00030
F5 -0.00016 0.00022 -0.00052
F6 0.00495 -0.00113 0.00339
F7 -0.00078 -0.00013 0.00001
F8 -0.00009 0.00008 -0.00007
F9 -0.00002 -0.00019 -0.00010
F10 -0.00058 0.00008 -0.00212
F11 -0.00013 0.00153 -0.00114
F12 -0.00089 -0.00085 -0.00190
F13 -0.00270 -0.00343 0.00214
F14 -0.00031 0.00057 -0.00024
F15 0.00014 -0.00284 0.00199
F16 0.00051 0.00281 -0.00097
F17 0.00116 -0.00139 -0.00371
F18 -0.00389 -0.00034 -0.00445
F19 0.00030 -0.00040 0.00022
F20 -0.00050 0.00017 0.00037
F21 -0.06030 -0.04675 -0.05313
F22 0.00241 -0.00317 -0.00220
F23 0.00035 0.00004 0.00060
F24 0.00010 -0.00052 0.00032
F25 -0.06771 0.02819 0.00483
F26 0.00820 -0.00315 0.00263
F27 -0.00025 -0.00011 0.00034
F28 0.00029 0.00049 -0.00068
Mg1 -0.00118 -0.00170 0.00191
Mg2 -0.00053 0.00115 -0.00128
Mg3 -0.00062 -0.00130 -0.00037
Mg4 -0.00031 0.00065 0.00086
Mg5 0.00053 0.00107 -0.00433
Mg6 0.00105 0.00007 0.00019
Mg7 -0.00038 0.00083 0.00081
Mg8 -0.00025 -0.00023 0.00074
Mg9 -0.02144 0.00716 -0.00429
Mg10 0.00234 0.00251 -0.00013
Sn1 0.22120 0.06223 -0.01265
Sn2 -0.03136 -0.00409 0.00181
Sn3 0.00011 0.00045 -0.00035
Sn4 0.00024 -0.00105 0.00096
Sn5 0.00435 -0.00177 0.00587
Sn6 -0.00043 0.00066 0.00247
Sn7 0.01067 -0.00309 -0.00072
Sn8 -0.02168 -0.00829 0.01223

Sn1 moved by 0.00006 0.01500 0.00000; energy -92550.427682
O1 0.00459 -0.00310 -0.00171
O2 0.00025 0.00587 0.00387
O3 0.02841 0.05194 -0.04684
O4 0.00037 -0.00214 -0.00121
F1 -0.00227 -0.00543 -0.00186
F2 -0.00065 0.00227 -0.00128
F3 0.00040 0.00055 -0.00208
F4 0.00037 0.00108 0.00121
F5 -0.00005 -0.00046 -0.00061
F6 0.00101 0.00080 0.00459
F7 -0.00044 -0.00389 -0.00048
F8 -0.00015 0.00108 0.00043
F9 -0.00004 0.00005 0.00021
F10 0.00153 0.00220 0.00330
F11 -0.00254 0.00202 0.00122
F12 0.00076 -0.00394 -0.00253
F13 -0.00066 -0.00604 0.00045
F14 0.00002 -0.00098 0.00061
F15 -0.00019 -0.00540 0.00195
F16 -0.00164 -0.00128 -0.00040
F17 -0.00017 -0.00236 -0.00167
F18 0.00087 0.00379 0.00504
F19 0.00007 -0.00229 0.00111
F20 0.00018 -0.00129 0.00179
F21 0.05732 0.06359 0.04877
F22 0.00038 -0.00530 -0.00420
F23 -0.00035 0.00104 0.00174
F24 -0.00119 0.00080 -0.00125
F25 -0.03105 0.02626 -0.00161
F26 -0.00118 -0.00766 0.00016
F27 0.00000 0.00141 -0.00080
F28 -0.00001 -0.00132 0.00067
Mg1 0.00094 0.00242 -0.00698
Mg2 -0.00002 0.00497 -0.00161
Mg3 0.00033 0.00072 0.00271
Mg4 0.00070 -0.00457 -0.00069
Mg5 -0.00102 -0.00508 -0.00349
Mg6 0.00018 0.00350 0.00128
Mg7 0.00005 -0.00285 -0.00090
Mg8 -0.00024 0.00066 -0.00077
Mg9 -0.00752 0.01371 -0.00317
Mg10 -0.00032 0.01415 0.00122
Sn1 -0.05821 -0.17642 0.01156
Sn2 0.00607 0.02107 0.00070
Sn3 0.00006 -0.00018 0.00145
Sn4 0.00018 0.00197 0.00054
Sn5 -0.00057 0.00747 0.01195
Sn6 0.00009 0.00974 0.00087
Sn7 -0.00272 0.01534 -0.01826
Sn8 0.00810 -0.01836 -0.00498

Sn1 moved by -0.00006 -0.01500 0.00000; energy -92550.427663
O1 -0.00410 0.00521 0.00044
O2 -0.00080 -0.00459 -0.00366
O3 -0.02857 -0.05410 0.04819
O4 0.00007 0.00186 0.00092
F1 0.00259 0.00568 0.00038
F2 0.00066 -0.00246 0.00135
F3 -0.00002 -0.00067 0.00245
F4 -0.00005 -0.00125 -0.00138
F5 0.00000 0.00037 0.00051
F6 -0.00108 -0.00052 -0.00562
F7 0.00042 0.00372 0.00110
F8 0.00000 -0.00076 -0.00046
F9 -0.00009 -0.00056 -0.00028
F10 -0.00143 -0.00284 -0.00467
F11 0.00181 -0.00222 -0.00244
F12 -0.00012 0.00496 0.00208
F13 0.00075 0.00693 -0.00107
F14 -0.00058 0.00161 -0.00083
F15 0.00060 0.00611 -0.00136
F16 0.00148 0.00181 0.00034
F17 -0.00056 0.00300 0.00281
F18 -0.00067 -0.00405 -0.00513
F19 0.00030 0.00272 -0.00071
F20 -0.00014 0.00179 -0.00161
F21 -0.06098 -0.06458 -0.05107
F22 -0.00114 0.00544 0.00449
F23 0.00025 -0.00079 -0.00185
F24 0.00080 -0.00109 0.00111
F25 0.02931 -0.02663 0.00178
F26 0.00137 0.00692 -0.00086
F27 -0.00043 -0.00073 0.00070
F28 0.00059 0.00157 -0.00124
Mg1 -0.00087 -0.00409 0.00735
Mg2 -0.00035 -0.00586 0.00024
Mg3 -0.00008 -0.00051 -0.00283
Mg4 -0.00083 0.00507 0.00106
Mg5 0.00076 0.00460 0.00413
Mg6 -0.00017 -0.00327 -0.00282
Mg7 -0.00046 0.00307 0.00202
Mg8 -0.00033 -0.00050 0.00157
Mg9 0.00686 -0.01527 0.00397
Mg10 0.00021 -0.01358 -0.00149
Sn1 0.06654 0.17871 -0.01399
Sn2 -0.00569 -0.02152 -0.00050
Sn3 -0.00009 0.00046 -0.00069
Sn4 0.00038 -0.00329 0.00093
Sn5 -0.00002 -0.00866 -0.01087
Sn6 -0.00079 -0.01087 0.00102
Sn7 0.00200 -0.01529 0.02018
Sn8 -0.00727 0.01904 0.00634

Sn1 moved by 0.00132 0.00015 0.01494; energy -92550.427611
O1 0.00338 -0.00047 -0.00693
O2 -0.00362 0.00760 0.01892
O3 -0.04386 -0.04932 0.08478
O4 0.00032 -0.00280 -0.00647
F1 -0.00181 -0.00314 -0.00396
F2 -0.00087 -0.00184 -0.00426
F3 0.00025 -0.00358 -0.00411
F4 -0.00025 -0.00030 -0.00706
F5 0.00023 -0.00064 -0.00328
F6 -0.00206 0.00370 0.00028
F7 -0.00030 -0.00102 -0.00007
F8 -0.00007 -0.00062 -0.00497
F9 -0.00022 -0.00029 -0.00444
F10 -0.00036 0.00009 -0.00667
F11 0.00071 0.00268 -0.00651
F12 0.00105 -0.00258 0.00633
F13 -0.00164 -0.00421 0.00672
F14 -0.00110 0.00137 -0.00280
F15 0.00030 0.00161 0.00274
F16 0.00041 0.00258 0.00355
F17 -0.00059 -0.00068 -0.00003
F18 0.00381 0.00378 -0.00648
F19 0.00026 0.00148 -0.00149
F20 -0.00094 0.00431 -0.00242
F21 0.04565 0.04214 0.06471
F22 -0.00124 0.00147 0.00654
F23 0.00142 0.00207 -0.00574
F24 -0.00088 -0.00141 -0.00381
F25 -0.00180 -0.00051 0.01419
F26 0.00173 -0.00317 0.00710
F27 -0.00016 -0.00053 -0.00319
F28 0.00071 0.00170 -0.00353
Mg1 -0.00295 -0.01064 0.00544
Mg2 -0.00020 -0.00198 0.00145
Mg3 0.00097 0.00431 0.00712
Mg4 -0.00250 0.00276 0.01321
Mg5 0.00527 -0.00493 0.01294
Mg6 -0.00003 0.00279 0.00316
Mg7 -0.00035 0.00109 0.01058
Mg8 -0.00031 -0.00050 0.00818
Mg9 -0.00085 -0.00676 -0.00946
Mg10 0.00074 0.00001 -0.00775
Sn1 -0.00304 0.00982 -0.18588
Sn2 0.01480 0.01439 -0.03528
Sn3 -0.00029 0.00095 0.00894
Sn4 0.00018 -0.00069 0.00867
Sn5 -0.00223 0.01341 0.00453
Sn6 -0.00013 -0.00288 -0.00296
Sn7 0.00853 -0.02330 0.01488
Sn8 -0.01606 0.00278 0.01461

Sn1 moved by -0.00132 -0.00015 -0.01494; energy -92550.427657
O1 -0.00302 0.00266 0.00574
O2 0.00297 -0.00620 -0.01886
O3 0.04167 0.04374 -0.08090
O4 0.00011 0.00257 0.00622
F1 0.00216 0.00347 0.00250
F2 0.00089 0.00167 0.00437
F3 0.00013 0.00352 0.00451
F4 0.00058 0.00012 0.00697
F5 -0.00028 0.00057 0.00321
F6 0.00203 -0.00349 -0.00144
F7 0.00029 0.00089 0.00065
F8 -0.00008 0.00094 0.00498
F9 0.00010 -0.00021 0.00439
F10 0.00045 -0.00071 0.00527
F11 -0.00143 -0.00289 0.00531
F12 -0.00038 0.00359 -0.00670
F13 0.00182 0.00522 -0.00741
F14 0.00053 -0.00072 0.00260
F15 0.00009 -0.00083 -0.00221
F16 -0.00052 -0.00212 -0.00364
F17 -0.00014 0.00137 0.00122
F18 -0.00372 -0.00419 0.00627
F19 0.00011 -0.00104 0.00188
F20 0.00100 -0.00389 0.00259
F21 -0.04942 -0.04482 -0.06630
F22 0.00044 -0.00130 -0.00618
F23 -0.00156 -0.00187 0.00567
F24 0.00050 0.00109 0.00372
F25 0.00244 -0.00111 -0.01425
F26 -0.00175 0.00251 -0.00790
F27 -0.00027 0.00118 0.00314
F28 -0.00013 -0.00143 0.00298
Mg1 0.00308 0.00918 -0.00494
Mg2 -0.00016 0.00105 -0.00277
Mg3 -0.00073 -0.00416 -0.00730
Mg4 0.00242 -0.00229 -0.01304
Mg5 -0.00568 0.00458 -0.01243
Mg6 0.00003 -0.00263 -0.00470
Mg7 -0.00007 -0.00083 -0.00952
Mg8 -0.00026 0.00064 -0.00742
Mg9 0.00021 0.00499 0.01043
Mg10 -0.00085 0.00041 0.00751
Sn1 0.01178 -0.00129 0.18028
Sn2 -0.01455 -0.01467 0.03579
Sn3 0.00027 -0.00065 -0.00828
Sn4 0.00038 -0.00066 -0.00725
Sn5 0.00165 -0.01454 -0.00350
Sn6 -0.00057 0.00164 0.00482
Sn7 -0.00931 0.02307 -0.01302
Sn8 0.01678 -0.00204 -0.01306

Sn2 moved by 0.01500 0.00000 0.00002; energy -92550.427886
O1 0.00029 0.00129 0.00013
O2 0.01018 0.00825 0.00414
O3 -0.00352 -0.00404 -0.01086
O4 0.00015 0.00033 0.00059
F1 0.00097 0.00096 -0.00072
F2 0.00119 -0.00004 0.00075
F3 -0.00105 0.00039 0.00092
F4 0.00013 -0.00013 0.00064
F5 -0.00001 0.00007 0.00055
F6 0.00093 -0.00044 -0.00052
F7 -0.00552 0.00044 0.00046
F8 -0.00009 0.00022 0.00067
F9 -0.00002 -0.00030 0.00067
F10 -0.00080 0.00057 0.00012
F11 0.00039 0.00016 0.00096
F12 -0.00211 0.00228 -0.00205
F13 0.00343 0.00576 -0.00321
F14 -0.00017 0.00011 0.00029
F15 0.00191 0.00364 0.00163
F16 -0.00057 -0.00177 -0.00167
F17 0.00347 -0.00155 -0.00319
F18 -0.00138 -0.00127 0.00035
F19 0.00043 0.00024 0.00025
F20 -0.00014 -0.00002 0.00034
F21 0.01679 -0.00081 -0.00952
F22 0.00073 -0.00181 0.00104
F23 -0.00009 -0.00019 0.00052
F24 -0.00029 0.00007 0.00032
F25 -0.00140 -0.00214 -0.00151
F26 0.06859 -0.04243 0.02470
F27 -0.00004 0.00064 0.00057
F28 0.00020 -0.00010 -0.00004
Mg1 0.00002 0.00017 0.00078
Mg2 0.00002 -0.00185 -0.00320
Mg3 -0.00011 -0.00067 -0.00303
Mg4 0.00017 0.00023 -0.00075
Mg5 -0.00055 0.00143 -0.00185
Mg6 0.00035 0.00027 0.00147
Mg7 -0.00026 0.00000 -0.00063
Mg8 -0.00018 0.00033 -0.00095
Mg9 -0.00305 0.00122 0.00211
Mg10 0.02739 -0.00523 0.00033
Sn1 0.03269 0.00647 0.01080
Sn2 -0.15042 0.03829 -0.01124
Sn3 0.00011 -0.00023 -0.00070
Sn4 0.00021 -0.00068 -0.00017
Sn5 -0.00014 -0.00116 0.00080
Sn6 -0.00562 -0.00257 0.00136
Sn7 0.01587 -0.00145 -0.00559
Sn8 -0.00906 -0.00282 0.00319

Sn2 moved by -0.01500 0.00000 -0.00002; energy -92550.427912
O1 0.00014 0.00086 -0.00134
O2 -0.01085 -0.00678 -0.00417
O3 0.00468 0.00247 0.00946
O4 0.00029 -0.00056 -0.00083
F1 -0.00064 -0.00065 -0.00073
F2 -0.00117 -0.00015 -0.00065
F3 0.00141 -0.00050 -0.00050
F4 0.00019 -0.00005 -0.00078
F5 -0.00005 -0.00015 -0.00063
F6 -0.00097 0.00067 -0.00054
F7 0.00549 -0.00051 0.00021
F8 -0.00007 0.00009 -0.00069
F9 -0.00010 -0.00021 -0.00072
F10 0.00086 -0.00121 -0.00148
F11 -0.00108 -0.00033 -0.00221
F12 0.00273 -0.00126 0.00162
F13 -0.00381 -0.00572 0.00284
F14 -0.00039 0.00053 -0.00049
F15 -0.00148 -0.00287 -0.00106
F16 0.00045 0.00223 0.00162
F17 -0.00424 0.00226 0.00438
F18 0.00155 0.00092 -0.00045
F19 -0.00007 0.00020 0.00015
F20 0.00018 0.00050 -0.00016
F21 -0.01582 0.00221 0.00933
F22 -0.00148 0.00192 -0.00075
F23 -0.00002 0.00042 -0.00061
F24 -0.00010 -0.00037 -0.00043
F25 0.00177 0.00072 0.00151
F26 -0.06367 0.03762 -0.02351
F27 -0.00038 0.00003 -0.00065
F28 0.00038 0.00036 -0.00052
Mg1 0.00005 -0.00179 -0.00030
Mg2 -0.00043 0.00091 0.00182
Mg3 0.00031 0.00084 0.00285
Mg4 -0.00029 0.00031 0.00104
Mg5 0.00026 -0.00182 0.00244
Mg6 -0.00029 -0.00009 -0.00307
Mg7 -0.00016 0.00025 0.00171
Mg8 -0.00039 -0.00019 0.00173
Mg9 0.00233 -0.00281 -0.00128
Mg10 -0.02740 0.00540 -0.00051
Sn1 -0.03045 -0.00506 -0.01290
Sn2 0.14479 -0.03461 0.00978
Sn3 -0.00014 0.00051 0.00138
Sn4 0.00035 -0.00067 0.00160
Sn5 -0.00042 -0.00007 0.00018
Sn6 0.00490 0.00142 0.00051
Sn7 -0.01636 0.00146 0.00751
Sn8 0.00960 0.00345 -0.00171

Sn2 moved by 0.00006 0.01500 0.00000; energy -92550.427817
O1 0.00338 -0.00622 0.00171
O2 0.00708 0.01990 0.01097
O3 -0.00145 0.00345 -0.01211
O4 0.00034 0.00055 -0.00350
F1 -0.00284 -0.00365 -0.00059
F2 0.00052 0.00080 0.00282
F3 0.00020 0.00294 0.00148
F4 0.00020 -0.00062 0.00095
F5 -0.00014 0.00138 -0.00135
F6 0.00061 -0.00537 0.00043
F7 0.00022 0.00082 -0.00815
F8 -0.00007 0.00053 0.00009
F9 0.00000 0.00066 -0.00021
F10 0.00204 0.00290 -0.00185
F11 -0.00146 0.00290 -0.00418
F12 -0.00071 -0.00724 0.00714
F13 0.01596 0.05370 -0.01875
F14 -0.00011 0.00096 0.00008
F15 0.00083 -0.00816 -0.00276
F16 0.00049 -0.00853 -0.00207
F17 -0.00362 0.00969 0.00533
F18 -0.00062 -0.00336 0.00308
F19 0.00011 -0.00159 -0.00183
F20 0.00018 -0.00307 -0.00103
F21 -0.00817 -0.00169 -0.00495
F22 -0.00009 -0.00483 0.00326
F23 -0.00019 -0.00163 0.00097
F24 -0.00072 -0.00160 -0.00105
F25 0.00080 -0.00854 -0.00199
F26 -0.04809 0.04811 -0.01815
F27 0.00018 -0.00144 -0.00068
F28 0.00035 0.00098 0.00005
Mg1 -0.00026 0.00675 0.00141
Mg2 -0.00084 0.00334 0.00910
Mg3 -0.00089 -0.00580 0.00027
Mg4 -0.00036 0.00038 -0.00315
Mg5 -0.00033 0.00498 -0.00356
Mg6 0.00099 -0.00480 0.00530
Mg7 -0.00033 0.00064 0.00103
Mg8 -0.00060 -0.00255 0.00170
Mg9 -0.00093 0.01787 -0.00093
Mg10 0.00526 0.02226 0.00563
Sn1 0.00480 0.02179 0.01299
Sn2 0.03555 -0.15762 0.01474
Sn3 0.00060 0.00310 -0.00041
Sn4 0.00031 -0.00036 0.00196
Sn5 -0.00119 0.00976 -0.00151
Sn6 -0.00255 0.00975 -0.01609
Sn7 -0.00595 -0.02057 0.00093
Sn8 0.00156 0.00846 0.01745

Sn2 moved by -0.00006 -0.01500 0.00000; energy -92550.427800
O1 -0.00298 0.00842 -0.00295
O2 -0.00776 -0.01850 -0.01077
O3 0.00262 -0.00486 0.01084
O4 0.00010 -0.00082 0.00322
F1 0.00320 0.00397 -0.00088
F2 -0.00051 -0.00096 -0.00271
F3 0.00018 -0.00303 -0.00111
F4 0.00012 0.00045 -0.00110
F5 0.00008 -0.00147 0.00125
F6 -0.00066 0.00560 -0.00146
F7 -0.00025 -0.00104 0.00879
F8 -0.00008 -0.00021 -0.00011
F9 -0.00012 -0.00117 0.00015
F10 -0.00195 -0.00352 0.00050
F11 0.00076 -0.00307 0.00292
F12 0.00135 0.00828 -0.00759
F13 -0.01807 -0.05650 0.01977
F14 -0.00047 -0.00032 -0.00030
F15 -0.00048 0.00895 0.00338
F16 -0.00059 0.00904 0.00205
F17 0.00294 -0.00904 -0.00439
F18 0.00081 0.00303 -0.00318
F19 0.00027 0.00201 0.00224
F20 -0.00014 0.00355 0.00122
F21 0.00832 0.00270 0.00522
F22 -0.00066 0.00496 -0.00301
F23 0.00009 0.00186 -0.00106
F24 0.00035 0.00130 0.00092
F25 -0.00055 0.00714 0.00197
F26 0.05099 -0.05019 0.01846
F27 -0.00062 0.00212 0.00060
F28 0.00023 -0.00073 -0.00061
Mg1 0.00031 -0.00837 -0.00097
Mg2 0.00050 -0.00422 -0.01054
Mg3 0.00113 0.00598 -0.00039
Mg4 0.00022 0.00011 0.00346
Mg5 0.00006 -0.00541 0.00414
Mg6 -0.00097 0.00504 -0.00682
Mg7 -0.00008 -0.00040 0.00006
Mg8 0.00003 0.00270 -0.00091
Mg9 0.00019 -0.01954 0.00178
Mg10 -0.00547 -0.02183 -0.00589
Sn1 -0.00291 -0.02081 -0.01518
Sn2 -0.03609 0.16192 -0.01703
Sn3 -0.00063 -0.00282 0.00112
Sn4 0.00025 -0.00097 -0.00051
Sn5 0.00064 -0.01105 0.00250
Sn6 0.00190 -0.01095 0.01807
Sn7 0.00533 0.02062 0.00067
Sn8 -0.00088 -0.00783 -0.01580

Sn2 moved by 0.00132 0.00015 0.01494; energy -92550.427674
O1 -0.00261 0.00604 -0.00748
O2 -0.00386 0.00849 0.10000
O3 -0.00527 -0.01443 0.00916
O4 0.00253 -0.00562 -0.01131
F1 0.00282 0.00317 -0.00387
F2 -0.00028 0.00400 -0.00452
F3 -0.00046 0.00118 -0.00427
F4 0.00051 0.00067 -0.00355
F5 -0.00073 0.00024 -0.00816
F6 -0.00062 0.00172 0.00074
F7 -0.00146 -0.00468 0.00308
F8 -0.00043 0.00033 -0.00489
F9 0.00014 0.00068 -0.00543
F10 0.00053 -0.00420 -0.00815
F11 0.00000 0.00011 -0.00652
F12 -0.00019 0.00249 0.00212
F13 -0.00578 -0.01518 0.02122
F14 -0.00152 0.00167 -0.00457
F15 0.00096 -0.00164 0.00636
F16 -0.00006 0.00101 0.00348
F17 -0.00179 -0.00163 -0.00596
F18 0.00060 0.00193 0.00069
F19 -0.00111 -0.00455 -0.00161
F20 0.00007 -0.00038 -0.00087
F21 0.01643 0.01393 0.01341
F22 0.00019 0.00331 0.00462
F23 -0.00027 0.00165 -0.00289
F24 -0.00016 -0.00152 -0.00261
F25 -0.00375 0.00050 0.00488
F26 0.03255 -0.02304 0.03158
F27 -0.00061 -0.00085 -0.00330
F28 0.00096 0.00179 -0.00478
Mg1 0.00057 -0.00007 -0.00021
Mg2 -0.00541 0.01213 0.00323
Mg3 -0.00438 -0.00177 0.01635
Mg4 0.00160 -0.00438 0.00745
Mg5 -0.00107 -0.00476 0.00364
Mg6 0.00905 0.00648 0.01191
Mg7 -0.00025 0.00071 0.00921
Mg8 -0.00046 -0.00112 0.01129
Mg9 -0.00053 -0.00302 -0.00695
Mg10 0.00067 -0.00264 -0.01610
Sn1 0.00244 0.00160 -0.03550
Sn2 -0.02205 0.01642 -0.17813
Sn3 -0.00089 0.00138 0.00860
Sn4 0.00043 0.00020 0.01195
Sn5 0.00102 -0.00082 0.00075
Sn6 -0.00029 -0.01575 0.00681
Sn7 -0.01769 -0.00317 0.02149
Sn8 0.00996 0.02151 0.01760

Sn2 moved by -0.00132 -0.00015 -0.01494; energy -92550.427703
O1 0.00297 -0.00382 0.00630
O2 0.00153 -0.00474 -0.09185
O3 0.00637 0.01281 -0.01020
O4 -0.00216 0.00545 0.01115
F1 -0.00245 -0.00281 0.00244
F2 0.00029 -0.00430 0.00464
F3 0.00085 -0.00134 0.00466
F4 -0.00020 -0.00087 0.00340
F5 0.00069 -0.00033 0.00819
F6 0.00057 -0.00148 -0.00187
F7 0.00147 0.00460 -0.00260
F8 0.00029 -0.00004 0.00489
F9 -0.00027 -0.00121 0.00540
F10 -0.00045 0.00357 0.00682
F11 -0.00070 -0.00032 0.00528
F12 0.00081 -0.00149 -0.00246
F13 0.00591 0.01621 -0.02213
F14 0.00095 -0.00101 0.00438
F15 -0.00057 0.00241 -0.00590
F16 -0.00005 -0.00054 -0.00357
F17 0.00112 0.00230 0.00713
F18 -0.00039 -0.00228 -0.00087
F19 0.00151 0.00510 0.00200
F20 -0.00004 0.00089 0.00101
F21 -0.01691 -0.01332 -0.01321
F22 -0.00093 -0.00314 -0.00426
F23 0.00017 -0.00144 0.00278
F24 -0.00020 0.00122 0.00252
F25 0.00400 -0.00183 -0.00482
F26 -0.03188 0.02178 -0.03259
F27 0.00016 0.00151 0.00325
F28 -0.00038 -0.00153 0.00424
Mg1 -0.00052 -0.00160 0.00079
Mg2 0.00517 -0.01334 -0.00454
Mg3 0.00475 0.00204 -0.01675
Mg4 -0.00178 0.00500 -0.00715
Mg5 0.00081 0.00441 -0.00296
Mg6 -0.00927 -0.00642 -0.01361
Mg7 -0.00016 -0.00042 -0.00817
Mg8 -0.00012 0.00127 -0.01057
Mg9 -0.00020 0.00137 0.00782
Mg10 -0.00077 0.00325 0.01600
Sn1 -0.00021 -0.00105 0.03295
Sn2 0.02355 -0.01840 0.17099
Sn3 0.00086 -0.00110 -0.00795
Sn4 0.00014 -0.00159 -0.01060
Sn5 -0.00155 -0.00047 0.00012
Sn6 -0.00040 0.01443 -0.00501
Sn7 0.01680 0.00317 -0.01960
Sn8 -0.00918 -0.02047 -0.01589

Sn3 moved by 0.01500 0.00000 0.00002; energy -92550.427993
O1 0.01836 0.00136 -0.02008
O2 -0.00027 0.00004 0.00061
O3 0.00148 -0.00206 -0.00079
O4 -0.00109 -0.00009 -0.00027
F1 -0.00196 0.00166 -0.00624
F2 0.00026 -0.00065 0.00013
F3 0.00003 -0.00041 0.00043
F4 -0.00494 -0.00067 0.00081
F5 0.00051 -0.00016 -0.00016
F6 0.00004 0.00025 0.00032
F7 -0.00004 -0.00002 0.00065
F8 0.00179 -0.00350 0.00128
F9 -0.00080 0.00111 -0.00150
F10 -0.00208 -0.00269 -0.00265
F11 0.00034 0.00027 -0.00013
F12 -0.00063 0.00054 0.00067
F13 0.00036 0.00016 0.00041
F14 -0.00042 0.00048 -0.00105
F15 0.00022 0.00046 0.00080
F16 -0.00007 0.00043 0.00059
F17 -0.00036 0.00047 0.00092
F18 -0.00010 -0.00027 0.00054
F19 0.00052 0.00068 0.00066
F20 -0.00055 0.00056 0.00035
F21 -0.00028 0.00020 0.00037
F22 0.00058 0.00039 0.00170
F23 0.00126 -0.00046 0.00157
F24 0.04998 0.03966 0.02256
F25 0.00015 -0.00054 -0.00008
F26 -0.00007 -0.00060 0.00004
F27 0.02547 -0.03967 -0.01227
F28 0.00057 0.00175 -0.00142
Mg1 0.00028 -0.00135 -0.00199
Mg2 -0.00029 -0.00084 -0.00104
Mg3 0.00016 0.00023 0.00050
Mg4 -0.00021 0.00251 -0.00249
Mg5 -0.00026 -0.00029 0.00091
Mg6 0.00001 -0.00019 -0.00133
Mg7 0.02487 0.00708 -0.00098
Mg8 -0.00257 0.00043 0.00174
Mg9 -0.00027 -0.00133 -0.00080
Mg10 -0.00008 0.00018 -0.00105
Sn1 0.00089 0.00048 -0.00143
Sn2 0.00026 0.00040 -0.00061
Sn3 -0.13448 -0.00542 0.02233
Sn4 0.01411 -0.00410 0.00216
Sn5 0.02069 -0.00262 -0.00689
Sn6 -0.00870 0.00268 0.00003
Sn7 -0.00005 0.00148 0.00116
Sn8 -0.00260 0.00210 0.00101

Sn3 moved by -0.01500 0.00000 -0.00002; energy -92550.427974
O1 -0.01818 0.00088 0.01858
O2 -0.00034 0.00138 -0.00066
O3 -0.00029 0.00056 -0.00040
O4 0.00154 -0.00025 -0.00008
F1 0.00233 -0.00136 0.00492
F2 -0.00024 0.00043 -0.00004
F3 0.00034 0.00027 -0.00006
F4 0.00528 0.00054 -0.00103
F5 -0.00056 0.00006 0.00009
F6 -0.00008 0.00000 -0.00139
F7 0.00002 -0.00011 -0.00008
F8 -0.00197 0.00382 -0.00130
F9 0.00068 -0.00164 0.00146
F10 0.00219 0.00203 0.00127
F11 -0.00104 -0.00047 -0.00114
F12 0.00130 0.00052 -0.00114
F13 -0.00018 0.00089 -0.00112
F14 -0.00009 0.00016 0.00088
F15 0.00017 0.00031 -0.00025
F16 -0.00005 0.00005 -0.00064
F17 -0.00036 0.00021 0.00027
F18 0.00027 -0.00007 -0.00068
F19 -0.00015 -0.00021 -0.00028
F20 0.00059 -0.00006 -0.00023
F21 -0.00011 0.00039 0.00001
F22 -0.00135 -0.00025 -0.00142
F23 -0.00140 0.00073 -0.00168
F24 -0.05479 -0.04389 -0.02449
F25 0.00020 -0.00085 0.00010
F26 0.00003 -0.00004 -0.00087
F27 -0.02479 0.03782 0.01156
F28 -0.00002 -0.00154 0.00089
Mg1 -0.00018 -0.00032 0.00250
Mg2 -0.00009 -0.00013 -0.00027
Mg3 0.00007 0.00002 -0.00067
Mg4 0.00013 -0.00196 0.00282
Mg5 -0.00007 -0.00013 -0.00026
Mg6 0.00001 0.00040 -0.00020
Mg7 -0.02542 -0.00704 0.00200
Mg8 0.00202 -0.00025 -0.00098
Mg9 -0.00045 -0.00030 0.00164
Mg10 -0.00002 0.00024 0.00081
Sn1 0.00115 0.00033 -0.00091
Sn2 0.00001 -0.00083 0.00116
Sn3 0.13824 0.01202 -0.01878
Sn4 -0.01368 0.00322 -0.00070
Sn5 -0.02147 0.00136 0.00765
Sn6 0.00818 -0.00404 0.00199
Sn7 -0.00066 -0.00144 0.00058
Sn8 0.00335 -0.00133 0.00056

Sn3 moved by 0.00006 0.01500 0.00000; energy -92550.427673
O1 -0.00311 0.02259 -0.00902
O2 -0.00220 -0.00546 -0.00254
O3 0.00363 -0.00387 -0.00151
O4 0.00159 -0.00854 -0.00978
F1 0.00165 0.00389 0.00492
F2 -0.00007 -0.00185 0.00192
F3 -0.00041 -0.00445 0.00117
F4 0.00067 0.00008 0.00869
F5 -0.00039 -0.00495 -0.00057
F6 -0.00002 0.00139 0.00035
F7 -0.00034 -0.00032 -0.00172
F8 -0.00070 -0.00909 0.00313
F9 -0.00065 -0.00908 0.00274
F10 0.00076 -0.00816 -0.00744
F11 -0.00050 -0.00407 -0.00264
F12 -0.00280 0.00403 0.00079
F13 0.00003 -0.00114 0.00045
F14 0.00030 -0.00480 -0.00117
F15 0.00026 0.00090 -0.00013
F16 -0.00015 0.00125 0.00001
F17 0.00061 -0.00147 -0.00114
F18 0.00021 0.00093 0.00205
F19 0.00006 0.00135 -0.00200
F20 -0.00007 0.00378 -0.00119
F21 -0.00060 -0.00029 0.00016
F22 0.00129 0.00274 0.00313
F23 0.00068 0.00929 -0.00435
F24 0.04850 0.05265 0.01978
F25 0.00048 0.00049 -0.00148
F26 0.00041 -0.00172 0.00026
F27 -0.04066 0.08479 0.02052
F28 -0.00244 -0.00889 0.00157
Mg1 0.00066 -0.00636 0.00013
Mg2 -0.00077 -0.00158 0.00369
Mg3 -0.00061 0.00907 -0.00156
Mg4 0.00022 0.00441 -0.00991
Mg5 -0.00019 -0.00430 -0.00573
Mg6 0.00171 0.00425 0.00222
Mg7 -0.00514 0.02384 -0.00478
Mg8 -0.00051 0.01849 0.00179
Mg9 -0.00001 -0.00333 -0.00034
Mg10 0.00002 0.00046 0.00004
Sn1 0.00072 0.00010 -0.00035
Sn2 -0.00023 0.00274 0.00150
Sn3 -0.00985 -0.17659 -0.02389
Sn4 0.00276 0.01391 0.00830
Sn5 0.00799 -0.02397 0.00737
Sn6 -0.00258 0.00889 -0.01735
Sn7 0.00050 0.00868 0.00196
Sn8 -0.00064 0.00939 0.01196

Sn3 moved by -0.00006 -0.01500 0.00000; energy -92550.427633
O1 0.00353 -0.02054 0.00786
O2 0.00160 0.00692 0.00253
O3 -0.00246 0.00236 0.00035
O4 -0.00115 0.00829 0.00947
F1 -0.00129 -0.00350 -0.00636
F2 0.00008 0.00161 -0.00185
F3 0.00079 0.00432 -0.00081
F4 -0.00035 -0.00033 -0.00887
F5 0.00034 0.00485 0.00046
F6 -0.00002 -0.00115 -0.00139
F7 0.00033 0.00019 0.00230
F8 0.00060 0.00943 -0.00320
F9 0.00051 0.00855 -0.00282
F10 -0.00066 0.00749 0.00607
F11 -0.00021 0.00387 0.00143
F12 0.00344 -0.00293 -0.00129
F13 0.00016 0.00218 -0.00115
F14 -0.00097 0.00553 0.00089
F15 0.00014 -0.00012 0.00069
F16 0.00004 -0.00077 -0.00004
F17 -0.00135 0.00215 0.00233
F18 -0.00003 -0.00128 -0.00216
F19 0.00032 -0.00086 0.00238
F20 0.00012 -0.00326 0.00136
F21 0.00020 0.00088 0.00023
F22 -0.00204 -0.00258 -0.00285
F23 -0.00081 -0.00909 0.00451
F24 -0.05184 -0.05440 -0.02103
F25 -0.00013 -0.00190 0.00152
F26 -0.00044 0.00109 -0.00108
F27 0.04457 -0.08988 -0.02239
F28 0.00304 0.00917 -0.00213
Mg1 -0.00059 0.00468 0.00033
Mg2 0.00041 0.00058 -0.00501
Mg3 0.00087 -0.00884 0.00144
Mg4 -0.00036 -0.00379 0.01031
Mg5 -0.00011 0.00393 0.00632
Mg6 -0.00172 -0.00406 -0.00372
Mg7 0.00475 -0.02354 0.00583
Mg8 -0.00007 -0.01829 -0.00101
Mg9 -0.00071 0.00169 0.00116
Mg10 -0.00012 -0.00006 -0.00028
Sn1 0.00133 0.00074 -0.00202
Sn2 0.00051 -0.00319 -0.00099
Sn3 0.00845 0.18407 0.02718
Sn4 -0.00212 -0.01532 -0.00675
Sn5 -0.00862 0.02278 -0.00617
Sn6 0.00193 -0.01028 0.01915
Sn7 -0.00121 -0.00864 -0.00024
Sn8 0.00138 -0.00864 -0.01046

Sn3 moved by 0.00132 0.00015 0.01494; energy -92550.427450
O1 -0.02283 -0.01092 0.11883
O2 -0.00174 -0.00205 -0.00610
O3 0.00338 -0.00207 -0.00437
O4 0.00001 -0.00445 -0.00544
F1 -0.00045 0.00513 0.00320
F2 -0.00113 0.00421 -0.00233
F3 -0.00008 0.00026 -0.00166
F4 -0.00066 0.00434 0.00187
F5 -0.00038 -0.00166 -0.00029
F6 -0.00034 -0.00032 -0.00929
F7 0.00000 -0.00064 -0.00495
F8 0.00080 0.00215 0.00537
F9 -0.00007 -0.00113 0.00347
F10 -0.00052 -0.00036 0.00405
F11 -0.00017 -0.00346 0.00572
F12 0.00115 0.00322 -0.00764
F13 -0.00085 0.00146 -0.00403
F14 0.00581 -0.00858 0.00905
F15 -0.00004 0.00027 -0.00526
F16 0.00011 -0.00037 -0.00599
F17 0.00033 -0.00154 -0.00448
F18 0.00180 0.00163 -0.00662
F19 -0.00004 -0.00316 -0.00442
F20 -0.00053 -0.00114 -0.00454
F21 -0.00170 -0.00056 -0.00312
F22 -0.00065 -0.00029 -0.00590
F23 0.00028 0.00128 -0.00803
F24 0.03490 0.02835 0.03490
F25 -0.00005 -0.00087 -0.00369
F26 0.00038 0.00028 -0.00323
F27 -0.01257 0.01939 0.02373
F28 -0.00380 -0.00792 0.00662
Mg1 -0.00343 0.00182 0.01695
Mg2 0.00066 0.00312 0.00840
Mg3 -0.00015 0.00072 0.00163
Mg4 -0.00409 -0.01163 0.00441
Mg5 0.00641 -0.00563 0.01292
Mg6 0.00047 0.00346 0.00500
Mg7 0.00128 0.00212 -0.01439
Mg8 0.00039 0.00407 -0.00748
Mg9 -0.00029 -0.00004 0.01185
Mg10 -0.00014 0.00009 0.00943
Sn1 0.00169 0.00147 0.00737
Sn2 -0.00090 -0.00089 0.00858
Sn3 0.00749 -0.02897 -0.20748
Sn4 0.00168 0.01596 -0.01124
Sn5 -0.01761 0.00903 0.01949
Sn6 0.00712 -0.02438 0.01988
Sn7 0.00007 -0.00141 -0.00255
Sn8 -0.00098 0.01071 0.00182

Sn3 moved by -0.00132 -0.00015 -0.01494; energy -92550.427392
O1 0.02648 0.01569 -0.12999
O2 0.00114 0.00351 0.00606
O3 -0.00220 0.00058 0.00317
O4 0.00042 0.00424 0.00530
F1 0.00077 -0.00482 -0.00470
F2 0.00111 -0.00432 0.00243
F3 0.00047 -0.00035 0.00206
F4 0.00097 -0.00447 -0.00189
F5 0.00033 0.00156 0.00026
F6 0.00028 0.00056 0.00813
F7 0.00000 0.00048 0.00556
F8 -0.00094 -0.00186 -0.00531
F9 -0.00005 0.00060 -0.00348
F10 0.00064 -0.00036 -0.00554
F11 -0.00054 0.00330 -0.00705
F12 -0.00050 -0.00213 0.00713
F13 0.00105 -0.00043 0.00332
F14 -0.00635 0.00928 -0.00928
F15 0.00043 0.00048 0.00581
F16 -0.00022 0.00084 0.00593
F17 -0.00108 0.00221 0.00571
F18 -0.00157 -0.00194 0.00646
F19 0.00041 0.00353 0.00480
F20 0.00056 0.00158 0.00470
F21 0.00130 0.00115 0.00349
F22 -0.00010 0.00042 0.00619
F23 -0.00038 -0.00104 0.00789
F24 -0.03616 -0.02939 -0.03485
F25 0.00038 -0.00052 0.00369
F26 -0.00043 -0.00091 0.00241
F27 0.01203 -0.01844 -0.02348
F28 0.00436 0.00818 -0.00719
Mg1 0.00339 -0.00338 -0.01626
Mg2 -0.00097 -0.00399 -0.00976
Mg3 0.00042 -0.00055 -0.00187
Mg4 0.00385 0.01193 -0.00416
Mg5 -0.00652 0.00510 -0.01220
Mg6 -0.00051 -0.00321 -0.00660
Mg7 -0.00173 -0.00163 0.01532
Mg8 -0.00095 -0.00391 0.00826
Mg9 -0.00043 -0.00159 -0.01098
Mg10 0.00003 0.00035 -0.00967
Sn1 0.00036 -0.00066 -0.00968
Sn2 0.00117 0.00046 -0.00804
Sn3 -0.01000 0.02698 0.21796
Sn4 -0.00110 -0.01746 0.01248
Sn5 0.01725 -0.01039 -0.01861
Sn6 -0.00779 0.02341 -0.01814
Sn7 -0.00079 0.00147 0.00438
Sn8 0.00173 -0.01000 -0.00017

Sn4 moved by 0.01500 0.00000 0.00002; energy -92550.427932
O1 -0.00115 0.00047 -0.00158
O2 0.00024 0.00128 -0.00046
O3 0.00061 -0.00078 -0.00039
O4 0.02030 -0.00885 -0.01143
F1 -0.00008 0.00114 0.00028
F2 -0.00015 0.00008 0.00017
F3 0.00044 0.00071 0.00025
F4 0.00088 0.00038 -0.00015
F5 -0.00746 -0.00031 0.00089
F6 -0.00003 0.00017 -0.00057
F7 0.00014 -0.00017 0.00136
F8 -0.00078 -0.00131 -0.00100
F9 0.00183 0.00341 0.00108
F10 0.00085 -0.00094 0.00032
F11 -0.00242 0.00140 -0.00196
F12 0.00040 0.00052 -0.00009
F13 0.00008 0.00050 -0.00044
F14 0.06140 -0.04798 0.03175
F15 0.00013 0.00031 0.00028
F16 -0.00004 0.00019 -0.00006
F17 0.00022 0.00006 0.00003
F18 0.00009 -0.00012 -0.00009
F19 -0.00172 0.00005 -0.00024
F20 0.00098 -0.00004 -0.00040
F21 -0.00014 0.00035 0.00023
F22 -0.00062 -0.00016 0.00013
F23 -0.00127 0.00020 0.00030
F24 0.00159 0.00280 0.00166
F25 0.00020 -0.00065 0.00004
F26 -0.00003 -0.00035 -0.00036
F27 0.00190 -0.00442 -0.00234
F28 0.02818 0.04295 -0.01961
Mg1 0.00024 -0.00140 0.00134
Mg2 -0.00003 -0.00054 -0.00527
Mg3 -0.00016 -0.00342 -0.00511
Mg4 0.00005 0.00020 0.00084
Mg5 -0.00034 -0.00023 0.00013
Mg6 0.00114 0.00351 0.00665
Mg7 -0.00288 -0.00003 0.00110
Mg8 0.02574 -0.00561 -0.00049
Mg9 -0.00037 -0.00081 0.00045
Mg10 0.00001 0.00038 -0.00031
Sn1 0.00106 0.00030 -0.00129
Sn2 0.00006 -0.00018 0.00041
Sn3 0.01394 0.00238 0.00048
Sn4 -0.14295 0.01686 0.00141
Sn5 -0.00262 -0.00154 -0.00012
Sn6 0.00468 0.00008 0.00110
Sn7 -0.00291 -0.00070 0.00022
Sn8 0.00079 -0.00002 0.00089

Sn4 moved by -0.01500 0.00000 -0.00002; energy -92550.427907
O1 0.00154 0.00175 0.00033
O2 -0.00084 0.00015 0.00045
O3 0.00058 -0.00073 -0.00078
O4 -0.01970 0.00817 0.01023
F1 0.00038 -0.00080 -0.00159
F2 0.00016 -0.00029 -0.00008
F3 -0.00002 -0.00078 0.00014
F4 -0.00056 -0.00057 -0.00002
F5 0.00740 0.00010 -0.00110
F6 -0.00003 0.00007 -0.00049
F7 -0.00013 0.00003 -0.00068
F8 0.00065 0.00160 0.00097
F9 -0.00200 -0.00393 -0.00117
F10 -0.00076 0.00029 -0.00173
F11 0.00173 -0.00158 0.00068
F12 0.00023 0.00054 -0.00032
F13 0.00011 0.00054 -0.00025
F14 -0.06639 0.05232 -0.03507
F15 0.00025 0.00045 0.00031
F16 -0.00007 0.00028 0.00004
F17 -0.00101 0.00065 0.00119
F18 0.00011 -0.00023 -0.00003
F19 0.00210 0.00041 0.00059
F20 -0.00094 0.00047 0.00060
F21 -0.00025 0.00025 0.00017
F22 -0.00013 0.00031 0.00019
F23 0.00117 0.00004 -0.00041
F24 -0.00207 -0.00314 -0.00181
F25 0.00014 -0.00075 0.00000
F26 -0.00001 -0.00029 -0.00045
F27 -0.00230 0.00505 0.00223
F28 -0.02663 -0.04049 0.01778
Mg1 -0.00022 -0.00023 -0.00085
Mg2 -0.00020 -0.00040 0.00382
Mg3 0.00058 0.00356 0.00497
Mg4 -0.00021 0.00034 -0.00050
Mg5 0.00008 -0.00016 0.00050
Mg6 -0.00133 -0.00331 -0.00810
Mg7 0.00246 0.00029 0.00001
Mg8 -0.02638 0.00604 0.00116
Mg9 -0.00035 -0.00082 0.00034
Mg10 -0.00012 0.00005 0.00000
Sn1 0.00097 0.00051 -0.00110
Sn2 0.00021 -0.00025 0.00008
Sn3 -0.01386 -0.00241 0.00022
Sn4 0.14682 -0.02344 0.00549
Sn5 0.00208 0.00028 0.00109
Sn6 -0.00537 -0.00131 0.00076
Sn7 0.00220 0.00074 0.00155
Sn8 -0.00005 0.00076 0.00065

Sn4 moved by 0.00006 0.01500 0.00000; energy -92550.427216
O1 0.00180 0.00529 -0.01497
O2 -0.00223 -0.00199 0.00009
O3 0.00142 -0.00502 0.00090
O4 -0.00909 0.07918 0.07716
F1 0.00265 -0.00034 -0.01088
F2 0.00022 -0.00469 -0.00148
F3 0.00074 -0.00214 -0.00214
F4 0.00070 -0.00629 0.00064
F5 -0.00088 -0.00183 -0.00773
F6 -0.00016 -0.00022 0.00093
F7 -0.00060 0.00106 -0.00379
F8 0.00066 -0.00813 -0.00104
F9 0.00101 -0.01159 -0.00028
F10 0.00006 -0.00378 0.00215
F11 -0.00086 -0.00585 0.00585
F12 -0.00040 0.00301 -0.00248
F13 -0.00024 0.00113 -0.00008
F14 -0.05397 0.05772 -0.02361
F15 0.00038 0.00174 -0.00002
F16 -0.00006 0.00084 0.00041
F17 -0.00015 0.00081 -0.00335
F18 -0.00003 -0.00230 0.00078
F19 0.00063 0.00553 0.00148
F20 -0.00003 0.00263 0.00466
F21 -0.00097 -0.00068 -0.00024
F22 0.00080 0.00195 -0.00077
F23 -0.00019 -0.00413 0.00468
F24 -0.00548 -0.00741 -0.00355
F25 0.00056 -0.00167 -0.00018
F26 0.00049 0.00000 -0.00025
F27 0.00502 -0.01124 -0.00378
F28 0.04374 0.08965 -0.03192
Mg1 -0.00132 -0.00116 -0.00516
Mg2 -0.00160 -0.01049 0.00037
Mg3 -0.00202 0.01120 0.01728
Mg4 -0.00032 0.01022 0.00150
Mg5 0.00003 0.00615 -0.00302
Mg6 0.00265 -0.00370 0.01144
Mg7 -0.00002 0.01823 -0.00275
Mg8 0.00274 0.02049 -0.00357
Mg9 -0.00030 -0.00096 0.00053
Mg10 -0.00029 -0.00220 0.00153
Sn1 0.00139 0.00303 -0.00126
Sn2 0.00013 0.00008 0.00114
Sn3 -0.00362 0.01484 0.01725
Sn4 0.01929 -0.23899 -0.02649
Sn5 0.00016 0.00461 0.00981
Sn6 -0.00225 -0.01451 0.00318
Sn7 -0.00002 0.00451 -0.00816
Sn8 -0.00016 0.00752 -0.00080

Sn4 moved by -0.00006 -0.01500 0.00000; energy -92550.427263
O1 -0.00143 -0.00317 0.01387
O2 0.00163 0.00346 -0.00009
O3 -0.00025 0.00354 -0.00207
O4 0.00929 -0.07891 -0.07446
F1 -0.00235 0.00058 0.00955
F2 -0.00021 0.00451 0.00156
F3 -0.00036 0.00210 0.00250
F4 -0.00039 0.00613 -0.00084
F5 0.00085 0.00187 0.00763
F6 0.00012 0.00044 -0.00201
F7 0.00060 -0.00120 0.00449
F8 -0.00083 0.00846 0.00101
F9 -0.00105 0.01100 0.00019
F10 0.00003 0.00317 -0.00350
F11 0.00017 0.00572 -0.00714
F12 0.00105 -0.00199 0.00207
F13 0.00043 -0.00009 -0.00061
F14 0.05116 -0.05636 0.02212
F15 0.00001 -0.00099 0.00060
F16 -0.00006 -0.00037 -0.00043
F17 -0.00062 -0.00008 0.00463
F18 0.00022 0.00196 -0.00092
F19 -0.00025 -0.00515 -0.00103
F20 0.00008 -0.00221 -0.00455
F21 0.00059 0.00128 0.00063
F22 -0.00157 -0.00184 0.00107
F23 0.00009 0.00437 -0.00484
F24 0.00509 0.00706 0.00343
F25 -0.00023 0.00027 0.00022
F26 -0.00054 -0.00063 -0.00057
F27 -0.00545 0.01188 0.00372
F28 -0.03951 -0.08505 0.02850
Mg1 0.00140 -0.00040 0.00569
Mg2 0.00126 0.00963 -0.00188
Mg3 0.00218 -0.01105 -0.01721
Mg4 0.00019 -0.00973 -0.00112
Mg5 -0.00032 -0.00657 0.00371
Mg6 -0.00270 0.00375 -0.01307
Mg7 -0.00038 -0.01799 0.00380
Mg8 -0.00335 -0.02049 0.00427
Mg9 -0.00043 -0.00066 0.00028
Mg10 0.00018 0.00263 -0.00184
Sn1 0.00065 -0.00222 -0.00111
Sn2 0.00015 -0.00054 -0.00065
Sn3 0.00363 -0.01443 -0.01666
Sn4 -0.01984 0.23224 0.02898
Sn5 -0.00069 -0.00583 -0.00891
Sn6 0.00156 0.01339 -0.00121
Sn7 -0.00070 -0.00454 0.00991
Sn8 0.00091 -0.00683 0.00232

Sn4 moved by 0.00132 0.00015 0.01494; energy -92550.427144
O1 -0.00095 -0.00361 0.00391
O2 0.00257 0.00219 -0.00851
O3 0.00088 0.00398 -0.00616
O4 -0.00991 0.07565 0.14553
F1 0.00035 -0.00645 0.00109
F2 0.00035 -0.00260 0.00003
F3 -0.00267 -0.00997 -0.00191
F4 -0.00009 0.00020 0.00352
F5 -0.00083 -0.00657 0.01116
F6 0.00060 0.00174 -0.00355
F7 -0.00142 -0.00038 -0.01219
F8 0.00008 0.00086 0.00567
F9 0.00114 -0.00235 0.00978
F10 0.00015 0.00160 0.00009
F11 -0.00046 0.00397 -0.00265
F12 0.00120 0.00007 -0.00478
F13 -0.00067 0.00034 -0.00507
F14 0.03784 -0.02680 0.03737
F15 0.00067 0.00190 -0.00630
F16 -0.00056 0.00146 -0.00520
F17 0.00443 -0.00484 -0.00869
F18 -0.00062 0.00129 -0.00217
F19 -0.00072 0.00539 -0.00449
F20 -0.00027 0.00983 -0.00228
F21 -0.00153 -0.00098 -0.00274
F22 -0.00077 -0.00301 -0.00546
F23 -0.00019 0.00109 0.00361
F24 -0.00026 0.00042 0.00216
F25 -0.00002 -0.00013 -0.00285
F26 0.00020 -0.00044 -0.00475
F27 0.00072 -0.00114 0.00162
F28 -0.01517 -0.02428 0.02996
Mg1 0.00274 -0.00973 0.00590
Mg2 -0.00876 -0.00580 0.02764
Mg3 -0.00895 0.02381 0.00087
Mg4 0.00072 0.00399 -0.00395
Mg5 -0.00153 -0.00463 -0.00017
Mg6 0.01561 0.01310 0.01797
Mg7 0.00015 0.00014 -0.00681
Mg8 -0.00096 -0.01431 -0.01885
Mg9 -0.00047 -0.00236 0.00917
Mg10 0.00013 0.00011 0.01207
Sn1 0.00077 0.00023 0.00678
Sn2 -0.00077 0.00102 0.01161
Sn3 0.00260 0.00803 -0.01140
Sn4 -0.01271 -0.03339 -0.25035
Sn5 0.00344 0.00908 0.00686
Sn6 -0.00490 0.00172 0.01416
Sn7 -0.00201 -0.00887 0.00932
Sn8 0.00084 -0.00048 0.00350

Sn4 moved by -0.00132 -0.00015 -0.01494; energy -92550.427175
O1 0.00139 0.00584 -0.00531
O2 -0.00319 -0.00077 0.00849
O3 0.00032 -0.00551 0.00499
O4 0.00921 -0.06936 -0.13480
F1 0.00003 0.00683 -0.00279
F2 -0.00034 0.00240 0.00009
F3 0.00306 0.00983 0.00230
F4 0.00041 -0.00038 -0.00365
F5 0.00078 0.00646 -0.01112
F6 -0.00065 -0.00149 0.00250
F7 0.00142 0.00022 0.01281
F8 -0.00023 -0.00051 -0.00567
F9 -0.00127 0.00187 -0.00981
F10 -0.00006 -0.00226 -0.00155
F11 -0.00023 -0.00410 0.00129
F12 -0.00056 0.00100 0.00436
F13 0.00085 0.00069 0.00437
F14 -0.04034 0.02876 -0.03804
F15 -0.00027 -0.00113 0.00686
F16 0.00044 -0.00098 0.00517
F17 -0.00518 0.00550 0.00994
F18 0.00081 -0.00161 0.00207
F19 0.00108 -0.00491 0.00491
F20 0.00030 -0.00928 0.00252
F21 0.00114 0.00158 0.00313
F22 0.00001 0.00315 0.00577
F23 0.00010 -0.00086 -0.00366
F24 -0.00017 -0.00074 -0.00233
F25 0.00036 -0.00126 0.00288
F26 -0.00023 -0.00020 0.00394
F27 -0.00113 0.00177 -0.00175
F28 0.01637 0.02536 -0.03051
Mg1 -0.00265 0.00803 -0.00543
Mg2 0.00829 0.00490 -0.02873
Mg3 0.00916 -0.02350 -0.00108
Mg4 -0.00085 -0.00347 0.00422
Mg5 0.00124 0.00417 0.00074
Mg6 -0.01549 -0.01271 -0.01938
Mg7 -0.00057 0.00009 0.00794
Mg8 0.00032 0.01427 0.01963
Mg9 -0.00025 0.00070 -0.00836
Mg10 -0.00023 0.00032 -0.01235
Sn1 0.00127 0.00058 -0.00917
Sn2 0.00104 -0.00145 -0.01111
Sn3 -0.00264 -0.00766 0.01236
Sn4 0.01571 0.02316 0.24097
Sn5 -0.00409 -0.01051 -0.00593
Sn6 0.00433 -0.00289 -0.01230
Sn7 0.00131 0.00897 -0.00749
Sn8 -0.00011 0.00119 -0.00189

Sn5 moved by 0.01500 0.00000 0.00002; energy -92550.427959
O1 0.06028 -0.03047 -0.03182
O2 -0.00183 -0.00053 -0.00168
O3 0.00149 0.00288 0.00020
O4 0.00037 -0.00068 -0.00055
F1 0.01394 0.02694 0.01666
F2 0.00011 -0.00042 0.00037
F3 0.00017 -0.00013 0.00041
F4 0.00072 -0.00030 0.00002
F5 -0.00012 0.00006 0.00016
F6 -0.00030 0.00019 0.00026
F7 0.00004 0.00000 0.00037
F8 -0.00048 0.00030 -0.00047
F9 0.00013 -0.00054 0.00012
F10 -0.00026 0.00009 -0.00079
F11 -0.00018 -0.00035 -0.00091
F12 0.01116 -0.00799 0.00605
F13 0.00055 0.00042 -0.00146
F14 0.00006 0.00193 0.00040
F15 -0.00089 0.00018 0.00029
F16 0.00114 -0.00028 0.00111
F17 -0.00039 0.00055 0.00107
F18 0.00002 -0.00036 0.00091
F19 0.00013 0.00053 0.00082
F20 0.00016 0.00033 0.00042
F21 0.00131 0.00105 0.00086
F22 -0.01347 -0.00474 0.00184
F23 -0.00031 -0.00100 0.00231
F24 -0.00820 -0.00108 -0.00633
F25 0.00129 -0.00213 0.00027
F26 -0.00087 0.00134 -0.00111
F27 0.00193 -0.00263 0.00137
F28 0.00036 0.00047 -0.00136
Mg1 0.00040 -0.00086 -0.00146
Mg2 -0.00035 -0.00081 -0.00116
Mg3 0.00002 0.00022 -0.00059
Mg4 0.00034 0.00103 -0.00037
Mg5 -0.00073 0.00020 -0.00092
Mg6 0.00009 -0.00021 -0.00123
Mg7 -0.00394 -0.00090 0.00263
Mg8 0.00039 -0.00014 0.00059
Mg9 0.00529 -0.00273 -0.00507
Mg10 -0.00242 -0.00114 0.00325
Sn1 -0.00356 0.00021 -0.00268
Sn2 0.00029 -0.00115 0.00153
Sn3 0.02108 0.00842 -0.01892
Sn4 -0.00207 -0.00024 0.00469
Sn5 -0.13848 0.02091 0.01726
Sn6 0.05078 -0.00902 0.01002
Sn7 0.00036 -0.00098 0.00103
Sn8 0.00447 0.00369 0.00166

Sn5 moved by -0.01500 0.00000 -0.00002; energy -92550.427942
O1 -0.06566 0.03615 0.03436
O2 0.00127 0.00203 0.00171
O3 -0.00040 -0.00438 -0.00134
O4 0.00005 0.00044 0.00029
F1 -0.01277 -0.02474 -0.01718
F2 -0.00010 0.00022 -0.00027
F3 0.00021 0.00002 -0.00003
F4 -0.00040 0.00012 -0.00018
F5 0.00008 -0.00015 -0.00023
F6 0.00025 0.00005 -0.00132
F7 -0.00005 -0.00014 0.00024
F8 0.00033 0.00001 0.00044
F9 -0.00026 0.00003 -0.00019
F10 0.00040 -0.00072 -0.00061
F11 -0.00055 0.00024 -0.00041
F12 -0.01062 0.00946 -0.00678
F13 -0.00033 0.00061 0.00077
F14 -0.00064 -0.00128 -0.00062
F15 0.00125 0.00057 0.00028
F16 -0.00122 0.00075 -0.00113
F17 -0.00035 0.00014 0.00016
F18 0.00016 0.00002 -0.00103
F19 0.00024 -0.00008 -0.00042
F20 -0.00013 0.00016 -0.00025
F21 -0.00170 -0.00045 -0.00047
F22 0.01277 0.00474 -0.00146
F23 0.00021 0.00123 -0.00241
F24 0.00786 0.00079 0.00615
F25 -0.00106 0.00073 -0.00029
F26 0.00081 -0.00193 0.00028
F27 -0.00245 0.00328 -0.00142
F28 0.00023 -0.00019 0.00080
Mg1 -0.00034 -0.00078 0.00195
Mg2 0.00000 -0.00014 -0.00020
Mg3 0.00024 -0.00002 0.00042
Mg4 -0.00047 -0.00051 0.00070
Mg5 0.00045 -0.00061 0.00154
Mg6 -0.00011 0.00041 -0.00033
Mg7 0.00347 0.00116 -0.00155
Mg8 -0.00097 0.00027 0.00023
Mg9 -0.00597 0.00105 0.00567
Mg10 0.00226 0.00151 -0.00340
Sn1 0.00561 0.00070 0.00040
Sn2 0.00001 0.00069 -0.00105
Sn3 -0.02112 -0.00805 0.01991
Sn4 0.00265 -0.00113 -0.00329
Sn5 0.14305 -0.02854 -0.02105
Sn6 -0.05145 0.00851 -0.00794
Sn7 -0.00109 0.00100 0.00073
Sn8 -0.00364 -0.00317 -0.00016

Sn5 moved by 0.00006 0.01500 0.00000; energy -92550.427424
O1 -0.04705 0.05154 0.01518
O2 -0.00494 -0.01346 -0.00406
O3 0.00598 -0.01031 -0.00070
O4 0.00081 -0.00377 -0.00393
F1 0.02818 0.07542 0.03508
F2 -0.00014 -0.00019 -0.00026
F3 -0.00004 -0.00152 -0.00014
F4 0.00014 0.00050 0.00117
F5 -0.00023 -0.00140 -0.00045
F6 -0.00030 0.00207 -0.00161
F7 -0.00051 -0.00121 0.00080
F8 0.00012 -0.00099 0.00153
F9 -0.00028 -0.00238 0.00140
F10 -0.00202 -0.00982 -0.00138
F11 0.00194 -0.00857 0.00316
F12 -0.00942 0.04138 -0.02123
F13 -0.00352 -0.00794 0.00338
F14 -0.00025 -0.00157 -0.00160
F15 0.00146 0.00053 0.00415
F16 -0.00114 0.00349 0.00280
F17 0.00041 -0.00149 -0.00138
F18 0.00013 0.00092 -0.00185
F19 0.00009 0.00022 -0.00002
F20 -0.00002 0.00173 -0.00025
F21 -0.00414 -0.00304 -0.00190
F22 0.00576 0.01326 0.00161
F23 0.00011 0.00193 -0.00164
F24 0.01031 0.00838 0.00860
F25 -0.00164 0.00340 -0.00444
F26 0.00387 -0.00799 0.00286
F27 -0.00719 0.00773 0.00836
F28 -0.00005 -0.00282 -0.00129
Mg1 0.00013 -0.00387 0.00057
Mg2 -0.00069 0.00022 -0.00090
Mg3 -0.00027 0.00291 0.00027
Mg4 -0.00044 0.00004 -0.00014
Mg5 0.00047 -0.00229 0.00115
Mg6 0.00106 0.00220 0.00023
Mg7 -0.00156 0.00445 -0.00878
Mg8 0.00019 0.00630 -0.00108
Mg9 -0.00086 -0.01206 -0.00274
Mg10 0.00236 0.00898 -0.01473
Sn1 0.00203 0.00851 0.01256
Sn2 -0.00040 0.01015 0.00000
Sn3 -0.00192 -0.02314 0.01031
Sn4 -0.00064 0.00450 0.01060
Sn5 0.02350 -0.21161 -0.04707
Sn6 -0.00160 0.02782 -0.00451
Sn7 0.00057 0.02080 -0.00219
Sn8 0.00168 0.02215 0.00451

Sn5 moved by -0.00006 -0.01500 0.00000; energy -92550.427478
O1 0.04582 -0.04901 -0.01548
O2 0.00434 0.01499 0.00413
O3 -0.00484 0.00878 -0.00040
O4 -0.00039 0.00356 0.00370
F1 -0.02442 -0.07042 -0.03372
F2 0.00015 -0.00003 0.00037
F3 0.00042 0.00141 0.00053
F4 0.00018 -0.00070 -0.00132
F5 0.00018 0.00133 0.00037
F6 0.00026 -0.00185 0.00056
F7 0.00051 0.00109 -0.00018
F8 -0.00027 0.00128 -0.00158
F9 0.00015 0.00187 -0.00149
F10 0.00211 0.00921 -0.00006
F11 -0.00264 0.00844 -0.00449
F12 0.00903 -0.03816 0.01858
F13 0.00372 0.00905 -0.00408
F14 -0.00033 0.00228 0.00136
F15 -0.00106 0.00026 -0.00361
F16 0.00102 -0.00303 -0.00286
F17 -0.00116 0.00220 0.00263
F18 0.00006 -0.00128 0.00176
F19 0.00029 0.00025 0.00043
F20 0.00006 -0.00125 0.00042
F21 0.00376 0.00364 0.00231
F22 -0.00624 -0.01293 -0.00147
F23 -0.00022 -0.00173 0.00158
F24 -0.01071 -0.00883 -0.00872
F25 0.00200 -0.00493 0.00447
F26 -0.00393 0.00742 -0.00368
F27 0.00681 -0.00722 -0.00850
F28 0.00064 0.00314 0.00070
Mg1 -0.00006 0.00226 -0.00010
Mg2 0.00034 -0.00120 -0.00048
Mg3 0.00053 -0.00272 -0.00045
Mg4 0.00031 0.00051 0.00045
Mg5 -0.00075 0.00191 -0.00056
Mg6 -0.00109 -0.00204 -0.00182
Mg7 0.00116 -0.00411 0.01002
Mg8 -0.00077 -0.00620 0.00193
Mg9 0.00013 0.01050 0.00368
Mg10 -0.00249 -0.00863 0.01445
Sn1 0.00000 -0.00760 -0.01515
Sn2 0.00068 -0.01066 0.00045
Sn3 0.00194 0.02354 -0.00986
Sn4 0.00122 -0.00595 -0.00916
Sn5 -0.02486 0.20331 0.04691
Sn6 0.00072 -0.02922 0.00647
Sn7 -0.00127 -0.02094 0.00396
Sn8 -0.00100 -0.02147 -0.00297

Sn5 moved by 0.00132 0.00015 0.01494; energy -92550.428125
O1 -0.03651 0.01610 0.04572
O2 -0.00083 -0.00095 0.00235
O3 0.00040 -0.00339 0.00273
O4 0.00097 -0.00391 -0.00824
F1 0.01395 0.03505 0.03445
F2 -0.00004 -0.00007 -0.00201
F3 -0.00018 -0.00043 -0.00179
F4 0.00001 0.00061 -0.00420
F5 -0.00002 -0.00023 -0.00188
F6 0.00014 -0.00105 -0.00510
F7 0.00015 0.00130 -0.00418
F8 -0.00031 0.00201 -0.00102
F9 0.00007 0.00071 -0.00063
F10 -0.00094 0.00211 0.00526
F11 0.00032 -0.00312 0.00459
F12 0.00110 -0.01358 0.02949
F13 0.00331 0.00505 0.00030
F14 0.00132 -0.00310 0.00159
F15 -0.00076 0.00219 -0.00611
F16 0.00119 -0.00071 -0.00650
F17 0.00022 0.00037 -0.00269
F18 0.00014 -0.00074 -0.00343
F19 0.00003 0.00067 -0.00317
F20 -0.00011 0.00027 -0.00344
F21 -0.00002 -0.00068 -0.00107
F22 0.00330 0.00688 0.00988
F23 0.00006 0.00037 -0.00411
F24 -0.00438 0.00318 0.00047
F25 0.00367 -0.00783 0.00047
F26 -0.00228 0.00313 0.00042
F27 0.00214 0.00358 -0.00051
F28 -0.00127 -0.00339 0.00204
Mg1 0.00008 0.00007 0.00858
Mg2 -0.00073 -0.00192 0.00739
Mg3 -0.00056 0.00096 0.00378
Mg4 0.00013 -0.00037 0.00525
Mg5 -0.00031 0.00028 0.00707
Mg6 0.00101 -0.00004 0.00470
Mg7 0.00111 -0.01111 0.00345
Mg8 -0.00010 0.00094 -0.00190
Mg9 0.00167 0.00206 0.01201
Mg10 -0.00220 -0.01206 0.01559
Sn1 -0.00472 0.01173 0.00316
Sn2 0.00044 -0.00219 0.00070
Sn3 -0.00552 0.00750 0.01836
Sn4 -0.00055 0.00877 0.00750
Sn5 0.00745 -0.04945 -0.11829
Sn6 0.01630 -0.00049 -0.04269
Sn7 -0.00084 0.00145 -0.00587
Sn8 0.00256 0.00357 -0.00845

Sn5 moved by -0.00132 -0.00015 -0.01494; energy -92550.428105
O1 0.03561 -0.01328 -0.04678
O2 0.00022 0.00237 -0.00243
O3 0.00082 0.00195 -0.00397
O4 -0.00054 0.00366 0.00797
F1 -0.01264 -0.03307 -0.03579
F2 0.00005 -0.00013 0.00210
F3 0.00056 0.00031 0.00217
F4 0.00031 -0.00079 0.00403
F5 -0.00002 0.00014 0.00181
F6 -0.00018 0.00130 0.00405
F7 -0.00017 -0.00145 0.00479
F8 0.00016 -0.00169 0.00100
F9 -0.00019 -0.00121 0.00057
F10 0.00104 -0.00277 -0.00662
F11 -0.00102 0.00293 -0.00584
F12 -0.00124 0.01670 -0.03165
F13 -0.00315 -0.00404 -0.00102
F14 -0.00187 0.00373 -0.00177
F15 0.00116 -0.00145 0.00669
F16 -0.00133 0.00118 0.00652
F17 -0.00095 0.00030 0.00390
F18 0.00005 0.00042 0.00330
F19 0.00034 -0.00022 0.00357
F20 0.00015 0.00022 0.00362
F21 -0.00040 0.00128 0.00144
F22 -0.00408 -0.00682 -0.00973
F23 -0.00016 -0.00014 0.00402
F24 0.00406 -0.00353 -0.00032
F25 -0.00343 0.00653 -0.00052
F26 0.00225 -0.00375 -0.00128
F27 -0.00259 -0.00297 0.00057
F28 0.00184 0.00362 -0.00256
Mg1 -0.00002 -0.00172 -0.00812
Mg2 0.00037 0.00098 -0.00877
Mg3 0.00081 -0.00076 -0.00396
Mg4 -0.00027 0.00089 -0.00492
Mg5 0.00003 -0.00070 -0.00645
Mg6 -0.00101 0.00024 -0.00626
Mg7 -0.00151 0.01125 -0.00235
Mg8 -0.00048 -0.00081 0.00267
Mg9 -0.00241 -0.00368 -0.01126
Mg10 0.00207 0.01264 -0.01591
Sn1 0.00690 -0.01115 -0.00561
Sn2 -0.00018 0.00176 -0.00013
Sn3 0.00535 -0.00701 -0.01767
Sn4 0.00110 -0.01007 -0.00611
Sn5 -0.00668 0.04401 0.12046
Sn6 -0.01702 -0.00092 0.04485
Sn7 0.00014 -0.00146 0.00765
Sn8 -0.00183 -0.00273 0.01004

Sn6 moved by 0.01500 0.00000 0.00002; energy -92550.428270
O1 0.02235 -0.02359 0.01190
O2 -0.00065 -0.00065 0.00185
O3 -0.00013 -0.00124 -0.00041
O4 -0.00009 0.00104 0.00100
F1 0.01569 0.00144 -0.01712
F2 -0.00004 0.00008 -0.00017
F3 0.00026 0.00016 0.00010
F4 0.00006 0.00001 -0.00039
F5 0.00028 -0.00004 -0.00027
F6 0.00001 0.00009 -0.00121
F7 -0.00048 -0.00020 0.00037
F8 0.00002 0.00047 0.00003
F9 -0.00024 -0.00019 -0.00029
F10 -0.00021 -0.00019 -0.00033
F11 -0.00006 -0.00044 -0.00011
F12 -0.00727 0.00625 -0.00054
F13 -0.00082 0.00455 -0.00235
F14 -0.00189 -0.00034 -0.00265
F15 0.00206 0.00085 0.00130
F16 -0.00218 0.00050 -0.00045
F17 -0.00039 0.00029 0.00054
F18 0.00015 -0.00013 -0.00046
F19 0.00027 0.00003 -0.00006
F20 -0.00007 0.00010 0.00008
F21 0.00007 0.00000 0.00003
F22 0.01301 0.01136 0.00693
F23 0.00003 0.00063 -0.00126
F24 0.00150 -0.00038 0.00059
F25 0.00170 -0.00111 -0.00046
F26 0.00286 -0.00373 0.00059
F27 -0.00110 0.00234 -0.00125
F28 0.00009 0.00032 0.00157
Mg1 -0.00012 -0.00070 0.00105
Mg2 0.00002 -0.00017 -0.00097
Mg3 0.00034 -0.00021 0.00030
Mg4 -0.00020 -0.00020 0.00063
Mg5 0.00006 -0.00029 0.00106
Mg6 -0.00025 0.00014 -0.00064
Mg7 0.00048 -0.00056 0.00056
Mg8 -0.00208 0.00049 0.00072
Mg9 -0.00464 0.00072 0.00684
Mg10 0.00876 0.00439 -0.00926
Sn1 0.00110 0.00086 -0.00100
Sn2 -0.00510 -0.00246 0.00082
Sn3 -0.00843 -0.00207 0.00856
Sn4 0.00531 -0.00259 -0.00427
Sn5 0.05077 -0.00240 0.01276
Sn6 -0.09737 0.00759 -0.01432
Sn7 0.00602 -0.00156 0.00019
Sn8 0.00055 0.00085 -0.00011

Sn6 moved by -0.01500 0.00000 -0.00002; energy -92550.428270
O1 -0.02162 0.02453 -0.01235
O2 -0.00001 0.00209 -0.00185
O3 0.00134 -0.00033 -0.00072
O4 0.00052 -0.00130 -0.00127
F1 -0.01825 -0.00254 0.01729
F2 0.00005 -0.00029 0.00026
F3 0.00012 -0.00028 0.00028
F4 0.00026 -0.00019 0.00023
F5 -0.00032 -0.00004 0.00020
F6 -0.00006 0.00015 0.00015
F7 0.00047 0.00006 0.00024
F8 -0.00017 -0.00016 -0.00006
F9 0.00012 -0.00032 0.00022
F10 0.00029 -0.00051 -0.00109
F11 -0.00062 0.00025 -0.00118
F12 0.00858 -0.00540 -0.00020
F13 0.00089 -0.00355 0.00164
F14 0.00136 0.00100 0.00244
F15 -0.00163 -0.00009 -0.00073
F16 0.00203 -0.00001 0.00042
F17 -0.00035 0.00040 0.00069
F18 0.00004 -0.00021 0.00034
F19 0.00011 0.00043 0.00046
F20 0.00011 0.00039 0.00009
F21 -0.00047 0.00059 0.00036
F22 -0.01388 -0.01178 -0.00709
F23 -0.00013 -0.00040 0.00117
F24 -0.00191 0.00007 -0.00073
F25 -0.00133 -0.00029 0.00049
F26 -0.00283 0.00311 -0.00146
F27 0.00069 -0.00173 0.00118
F28 0.00045 -0.00004 -0.00213
Mg1 0.00018 -0.00094 -0.00057
Mg2 -0.00038 -0.00079 -0.00040
Mg3 -0.00009 0.00042 -0.00047
Mg4 0.00007 0.00073 -0.00031
Mg5 -0.00034 -0.00012 -0.00044
Mg6 0.00024 0.00006 -0.00093
Mg7 -0.00091 0.00084 0.00056
Mg8 0.00149 -0.00037 0.00005
Mg9 0.00388 -0.00231 -0.00592
Mg10 -0.00887 -0.00391 0.00877
Sn1 0.00095 -0.00003 -0.00141
Sn2 0.00542 0.00199 -0.00028
Sn3 0.00848 0.00243 -0.00799
Sn4 -0.00476 0.00125 0.00580
Sn5 -0.05145 0.00032 -0.01160
Sn6 0.09878 -0.00474 0.01464
Sn7 -0.00669 0.00180 0.00155
Sn8 0.00017 -0.00010 0.00166

Sn6 moved by 0.00006 0.01500 0.00000; energy -92550.427448
O1 -0.02726 0.07913 -0.03229
O2 -0.00495 -0.01415 0.00386
O3 0.00357 -0.01658 0.00515
O4 -0.00012 0.00313 0.00196
F1 0.02200 0.02435 -0.01174
F2 0.00005 -0.00141 0.00044
F3 0.00044 -0.00028 0.00069
F4 0.00034 -0.00142 0.00064
F5 -0.00003 0.00022 -0.00107
F6 0.00013 -0.00078 -0.00098
F7 0.00044 0.00171 0.00244
F8 0.00013 -0.00212 -0.00120
F9 -0.00030 -0.00154 -0.00139
F10 -0.00247 -0.01070 -0.00596
F11 0.00195 -0.00864 -0.00058
F12 -0.00659 0.01889 0.00137
F13 0.00474 0.00297 0.00901
F14 -0.00564 0.00651 -0.00703
F15 0.00124 0.00397 -0.00225
F16 -0.00154 0.00048 -0.00346
F17 -0.00074 0.00136 0.00200
F18 -0.00012 -0.00111 0.00062
F19 0.00017 0.00165 0.00072
F20 0.00010 0.00055 0.00033
F21 -0.00300 -0.00317 0.00041
F22 0.01505 0.04867 0.02332
F23 -0.00024 -0.00153 0.00227
F24 -0.00171 -0.00403 0.00123
F25 0.00516 -0.00797 -0.00137
F26 0.00019 -0.00295 0.00830
F27 0.00091 -0.00520 0.00121
F28 0.00436 0.00499 -0.00792
Mg1 0.00042 -0.00062 0.00009
Mg2 -0.00051 -0.00321 -0.00148
Mg3 0.00057 0.00005 0.00006
Mg4 -0.00001 0.00302 -0.00046
Mg5 -0.00071 0.00159 -0.00080
Mg6 -0.00043 -0.00153 -0.00203
Mg7 -0.00081 0.00763 0.00193
Mg8 0.00034 0.00361 0.00872
Mg9 -0.00163 0.00556 0.01719
Mg10 0.00005 -0.01510 0.00043
Sn1 -0.00028 0.01078 -0.00347
Sn2 -0.00187 0.01011 -0.01494
Sn3 0.00337 0.00976 -0.02395
Sn4 0.00099 -0.01469 0.00305
Sn5 -0.00874 0.02802 0.00126
Sn6 0.00490 -0.20585 0.02340
Sn7 -0.00181 0.02503 -0.00159
Sn8 -0.00007 0.02093 0.00385

Sn6 moved by -0.00006 -0.01500 0.00000; energy -92550.427427
O1 0.03053 -0.08171 0.03471
O2 0.00435 0.01545 -0.00377
O3 -0.00241 0.01495 -0.00625
O4 0.00055 -0.00333 -0.00218
F1 -0.02249 -0.02437 0.01068
F2 -0.00004 0.00120 -0.00034
F3 -0.00006 0.00017 -0.00031
F4 -0.00002 0.00123 -0.00080
F5 -0.00002 -0.00030 0.00099
F6 -0.00017 0.00100 -0.00008
F7 -0.00045 -0.00183 -0.00182
F8 -0.00028 0.00242 0.00115
F9 0.00017 0.00104 0.00130
F10 0.00257 0.00999 0.00451
F11 -0.00265 0.00842 -0.00073
F12 0.00766 -0.01814 -0.00206
F13 -0.00450 -0.00177 -0.00969
F14 0.00506 -0.00578 0.00679
F15 -0.00085 -0.00320 0.00278
F16 0.00143 -0.00002 0.00340
F17 -0.00001 -0.00065 -0.00075
F18 0.00031 0.00076 -0.00073
F19 0.00020 -0.00119 -0.00032
F20 -0.00007 -0.00007 -0.00016
F21 0.00260 0.00375 -0.00001
F22 -0.01734 -0.05139 -0.02569
F23 0.00014 0.00174 -0.00236
F24 0.00132 0.00366 -0.00137
F25 -0.00481 0.00652 0.00141
F26 -0.00028 0.00240 -0.00901
F27 -0.00132 0.00575 -0.00129
F28 -0.00375 -0.00465 0.00730
Mg1 -0.00036 -0.00100 0.00039
Mg2 0.00016 0.00224 0.00011
Mg3 -0.00031 0.00013 -0.00024
Mg4 -0.00012 -0.00247 0.00078
Mg5 0.00043 -0.00199 0.00141
Mg6 0.00041 0.00170 0.00045
Mg7 0.00038 -0.00731 -0.00078
Mg8 -0.00092 -0.00352 -0.00781
Mg9 0.00089 -0.00712 -0.01639
Mg10 -0.00018 0.01539 -0.00057
Sn1 0.00233 -0.00985 0.00104
Sn2 0.00212 -0.01059 0.01522
Sn3 -0.00335 -0.00938 0.02474
Sn4 -0.00042 0.01323 -0.00169
Sn5 0.00841 -0.02907 -0.00022
Sn6 -0.00665 0.21257 -0.02281
Sn7 0.00101 -0.02493 0.00336
Sn8 0.00084 -0.01999 -0.00228

Sn6 moved by 0.00132 0.00015 0.01494; energy -92550.428124
O1 0.00993 -0.03114 0.04244
O2 -0.00136 0.00381 0.00628
O3 -0.00073 -0.00102 0.00373
O4 0.00063 -0.00346 -0.00969
F1 -0.00927 -0.00019 0.02008
F2 -0.00009 -0.00010 -0.00204
F3 -0.00019 -0.00056 -0.00208
F4 0.00009 0.00030 -0.00256
F5 -0.00002 -0.00078 -0.00345
F6 0.00025 -0.00169 -0.00461
F7 0.00007 0.00104 -0.00620
F8 0.00000 -0.00002 -0.00075
F9 -0.00026 -0.00130 -0.00088
F10 0.00027 0.00229 0.00363
F11 -0.00073 -0.00183 0.00418
F12 0.00294 -0.00712 0.01814
F13 0.00137 0.01213 -0.00193
F14 -0.00340 -0.00231 -0.00295
F15 0.00131 0.00043 -0.00768
F16 -0.00106 -0.00242 -0.00638
F17 0.00004 0.00078 -0.00329
F18 0.00026 -0.00065 -0.00261
F19 -0.00004 0.00051 -0.00376
F20 -0.00004 0.00011 -0.00376
F21 0.00223 0.00234 -0.00036
F22 0.00782 0.02368 0.03463
F23 0.00010 0.00114 -0.00477
F24 0.00381 0.00413 0.00238
F25 0.00333 -0.00597 0.00125
F26 -0.00368 0.00641 0.00037
F27 -0.00344 0.00641 0.00197
F28 0.00145 -0.00279 -0.00111
Mg1 0.00001 0.00063 0.00853
Mg2 -0.00067 -0.00177 0.00980
Mg3 -0.00039 0.00163 0.00508
Mg4 -0.00016 -0.00019 0.00446
Mg5 -0.00003 0.00004 0.00612
Mg6 0.00085 -0.00018 0.00683
Mg7 0.00038 -0.00238 -0.00031
Mg8 0.00001 0.00735 0.00161
Mg9 -0.00129 0.01344 0.01808
Mg10 -0.00135 -0.00146 0.01343
Sn1 -0.00045 0.00049 -0.00491
Sn2 0.00007 -0.01717 0.00618
Sn3 -0.00169 -0.01827 0.02010
Sn4 0.00090 0.00117 0.01351
Sn5 0.01313 -0.00583 -0.04290
Sn6 -0.02314 0.02365 -0.11695
Sn7 0.00181 -0.00144 -0.01021
Sn8 0.00047 -0.00177 -0.00665

Sn6 moved by -0.00132 -0.00015 -0.01494; energy -92550.428092
O1 -0.00832 0.03076 -0.04257
O2 0.00080 -0.00240 -0.00643
O3 0.00191 -0.00044 -0.00497
O4 -0.00021 0.00323 0.00945
F1 0.00908 0.00018 -0.02151
F2 0.00010 -0.00011 0.00214
F3 0.00057 0.00043 0.00246
F4 0.00022 -0.00048 0.00241
F5 -0.00003 0.00068 0.00338
F6 -0.00030 0.00195 0.00354
F7 -0.00008 -0.00118 0.00686
F8 -0.00015 0.00032 0.00074
F9 0.00013 0.00077 0.00083
F10 -0.00017 -0.00292 -0.00500
F11 0.00003 0.00167 -0.00542
F12 -0.00208 0.00809 -0.01889
F13 -0.00126 -0.01123 0.00111
F14 0.00281 0.00296 0.00277
F15 -0.00094 0.00036 0.00832
F16 0.00095 0.00294 0.00635
F17 -0.00078 -0.00011 0.00452
F18 -0.00007 0.00032 0.00249
F19 0.00042 -0.00006 0.00417
F20 0.00008 0.00039 0.00394
F21 -0.00267 -0.00179 0.00073
F22 -0.00965 -0.02592 -0.03595
F23 -0.00020 -0.00090 0.00467
F24 -0.00417 -0.00443 -0.00246
F25 -0.00299 0.00459 -0.00125
F26 0.00373 -0.00709 -0.00130
F27 0.00299 -0.00576 -0.00199
F28 -0.00088 0.00306 0.00061
Mg1 0.00005 -0.00229 -0.00806
Mg2 0.00032 0.00082 -0.01122
Mg3 0.00065 -0.00141 -0.00526
Mg4 0.00003 0.00072 -0.00415
Mg5 -0.00025 -0.00047 -0.00551
Mg6 -0.00086 0.00039 -0.00842
Mg7 -0.00079 0.00265 0.00137
Mg8 -0.00059 -0.00713 -0.00084
Mg9 0.00053 -0.01530 -0.01733
Mg10 0.00128 0.00181 -0.01377
Sn1 0.00250 0.00036 0.00262
Sn2 0.00020 0.01704 -0.00571
Sn3 0.00173 0.01829 -0.01942
Sn4 -0.00031 -0.00259 -0.01205
Sn5 -0.01366 0.00483 0.04395
Sn6 0.02258 -0.01939 0.11977
Sn7 -0.00254 0.00136 0.01205
Sn8 0.00028 0.00254 0.00823

Sn7 moved by 0.01500 0.00000 0.00002; energy -92550.427996
O1 -0.00119 0.00103 -0.00053
O2 0.05007 0.02121 -0.02332
O3 0.02739 -0.02625 0.01345
O4 0.00018 0.00024 0.00085
F1 0.00137 -0.00127 -0.00056
F2 -0.00013 -0.00044 0.00044
F3 0.00042 -0.00023 0.00065
F4 0.00014 -0.00009 -0.00021
F5 -0.00023 -0.00010 0.00089
F6 0.00009 0.00027 -0.00092
F7 0.00055 0.00038 0.00061
F8 -0.00117 0.00055 0.00026
F9 0.00115 0.00040 0.00085
F10 0.01211 0.01285 0.00873
F11 -0.01230 0.00436 -0.00104
F12 0.00081 0.00015 -0.00074
F13 0.00176 0.00244 -0.00025
F14 0.00080 -0.00231 0.00200
F15 0.00000 0.00064 -0.00006
F16 -0.00004 0.00105 0.00000
F17 -0.00114 0.00151 0.00304
F18 0.00004 -0.00025 -0.00062
F19 0.00027 0.00060 0.00038
F20 0.00002 0.00041 0.00014
F21 -0.00276 -0.00097 -0.00300
F22 -0.00047 0.00098 0.00045
F23 -0.00003 0.00005 -0.00002
F24 -0.00064 -0.00125 -0.00033
F25 0.00110 0.00077 -0.00135
F26 -0.00509 0.00062 -0.00312
F27 0.00021 0.00002 -0.00080
F28 0.00092 0.00131 -0.00020
Mg1 0.00001 -0.00128 0.00041
Mg2 0.00011 -0.00133 -0.00113
Mg3 0.00033 0.00030 -0.00150
Mg4 -0.00018 0.00063 -0.00015
Mg5 -0.00004 0.00000 0.00049
Mg6 -0.00052 -0.00035 -0.00213
Mg7 -0.00177 0.00117 0.00397
Mg8 0.00500 0.00162 -0.00605
Mg9 -0.00024 -0.00209 0.00057
Mg10 -0.00255 0.00013 0.00110
Sn1 -0.01018 -0.00198 0.00886
Sn2 0.01627 -0.00589 -0.01851
Sn3 0.00028 0.00099 0.00075
Sn4 -0.00227 -0.00033 -0.00073
Sn5 0.00046 0.00028 -0.00008
Sn6 0.00598 -0.00215 0.00258
Sn7 -0.13497 -0.01133 0.00637
Sn8 0.05007 0.00304 0.00950

Sn7 moved by -0.01500 0.00000 -0.00002; energy -92550.428027
O1 0.00157 0.00117 -0.00071
O2 -0.04598 -0.01739 0.02016
O3 -0.02675 0.02644 -0.01563
O4 0.00025 -0.00048 -0.00110
F1 -0.00098 0.00159 -0.00092
F2 0.00014 0.00023 -0.00034
F3 -0.00003 0.00011 -0.00027
F4 0.00018 -0.00009 0.00006
F5 0.00018 0.00002 -0.00097
F6 -0.00014 -0.00003 -0.00015
F7 -0.00057 -0.00051 0.00001
F8 0.00105 -0.00026 -0.00028
F9 -0.00131 -0.00091 -0.00092
F10 -0.01208 -0.01318 -0.00989
F11 0.01150 -0.00468 -0.00026
F12 -0.00017 0.00090 0.00030
F13 -0.00151 -0.00142 -0.00048
F14 -0.00142 0.00299 -0.00224
F15 0.00039 0.00013 0.00064
F16 -0.00008 -0.00058 -0.00002
F17 0.00040 -0.00081 -0.00181
F18 0.00015 -0.00009 0.00050
F19 0.00011 -0.00015 0.00002
F20 0.00002 0.00008 0.00003
F21 0.00236 0.00155 0.00335
F22 -0.00027 -0.00082 -0.00014
F23 -0.00007 0.00018 -0.00008
F24 0.00028 0.00098 0.00022
F25 -0.00077 -0.00212 0.00136
F26 0.00502 -0.00124 0.00232
F27 -0.00067 0.00064 0.00071
F28 -0.00026 -0.00106 -0.00031
Mg1 0.00005 -0.00036 0.00008
Mg2 -0.00046 0.00037 -0.00024
Mg3 -0.00007 -0.00010 0.00132
Mg4 0.00004 -0.00010 0.00047
Mg5 -0.00024 -0.00042 0.00013
Mg6 0.00050 0.00054 0.00056
Mg7 0.00139 -0.00097 -0.00300
Mg8 -0.00561 -0.00154 0.00708
Mg9 -0.00047 0.00045 0.00024
Mg10 0.00247 0.00029 -0.00135
Sn1 0.01213 0.00271 -0.01110
Sn2 -0.01598 0.00550 0.01879
Sn3 -0.00033 -0.00072 -0.00003
Sn4 0.00284 -0.00101 0.00215
Sn5 -0.00099 -0.00154 0.00107
Sn6 -0.00672 0.00072 -0.00067
Sn7 0.13029 0.00642 -0.00040
Sn8 -0.04933 -0.00138 -0.00824

Sn7 moved by 0.00006 0.01500 0.00000; energy -92550.427245
O1 0.00541 -0.01221 0.00420
O2 0.03677 0.04565 -0.01363
O3 -0.03625 0.08439 -0.04088
O4 -0.00011 0.00162 0.00244
F1 -0.00484 -0.00893 -0.00116
F2 0.00011 0.00009 0.00019
F3 0.00028 0.00131 0.00034
F4 0.00041 -0.00095 -0.00076
F5 0.00038 0.00165 0.00109
F6 -0.00002 -0.00119 0.00039
F7 0.00013 0.00032 -0.00081
F8 -0.00146 0.00072 -0.00330
F9 0.00118 0.00271 -0.00285
F10 0.01386 0.05592 0.03147
F11 -0.00701 0.01428 0.00013
F12 0.00322 -0.00818 0.00014
F13 0.00575 0.00497 -0.01005
F14 -0.00010 -0.00132 0.00553
F15 0.00005 -0.00095 -0.00101
F16 0.00007 -0.00277 -0.00090
F17 -0.00105 0.00193 0.00235
F18 0.00005 -0.00087 0.00143
F19 0.00029 -0.00012 0.00046
F20 0.00006 -0.00102 0.00046
F21 0.00271 0.00316 0.00489
F22 -0.00313 -0.00891 -0.00395
F23 -0.00020 -0.00103 0.00087
F24 -0.00298 -0.00619 -0.00220
F25 0.00136 -0.00604 0.00173
F26 -0.00831 0.00684 -0.00749
F27 0.00289 -0.00613 -0.00192
F28 0.00195 0.00085 0.00608
Mg1 -0.00003 0.00162 -0.00050
Mg2 0.00037 -0.00030 -0.00069
Mg3 0.00022 -0.00279 -0.00027
Mg4 0.00016 0.00048 0.00077
Mg5 -0.00054 0.00133 -0.00058
Mg6 -0.00079 -0.00156 -0.00163
Mg7 -0.00181 0.00794 0.01455
Mg8 0.00017 -0.01091 0.00095
Mg9 -0.00068 0.00616 0.00175
Mg10 0.00166 0.00517 0.00853
Sn1 0.00416 0.01573 -0.02496
Sn2 -0.00128 -0.02074 -0.00258
Sn3 0.00144 0.00877 -0.00126
Sn4 -0.00043 0.00388 -0.00818
Sn5 -0.00127 0.02016 0.00183
Sn6 -0.00197 0.02434 -0.00055
Sn7 -0.00901 -0.23604 0.03851
Sn8 -0.00181 0.01728 0.00108

Sn7 moved by -0.00006 -0.01500 0.00000; energy -92550.427284
O1 -0.00502 0.01449 -0.00551
O2 -0.03645 -0.04411 0.01295
O3 0.03413 -0.08107 0.03622
O4 0.00054 -0.00190 -0.00273
F1 0.00520 0.00928 -0.00028
F2 -0.00010 -0.00029 -0.00010
F3 0.00010 -0.00143 0.00004
F4 -0.00010 0.00078 0.00060
F5 -0.00043 -0.00175 -0.00117
F6 -0.00003 0.00144 -0.00146
F7 -0.00015 -0.00047 0.00142
F8 0.00130 -0.00040 0.00330
F9 -0.00130 -0.00322 0.00281
F10 -0.01258 -0.05371 -0.02993
F11 0.00607 -0.01430 -0.00127
F12 -0.00259 0.00927 -0.00055
F13 -0.00563 -0.00404 0.00948
F14 -0.00045 0.00193 -0.00579
F15 0.00035 0.00171 0.00161
F16 -0.00019 0.00327 0.00089
F17 0.00033 -0.00127 -0.00116
F18 0.00013 0.00054 -0.00156
F19 0.00008 0.00056 -0.00006
F20 -0.00002 0.00151 -0.00029
F21 -0.00309 -0.00255 -0.00451
F22 0.00239 0.00910 0.00430
F23 0.00010 0.00128 -0.00099
F24 0.00261 0.00593 0.00207
F25 -0.00106 0.00473 -0.00172
F26 0.00832 -0.00759 0.00672
F27 -0.00333 0.00683 0.00182
F28 -0.00140 -0.00067 -0.00666
Mg1 0.00009 -0.00327 0.00099
Mg2 -0.00073 -0.00064 -0.00067
Mg3 0.00003 0.00302 0.00010
Mg4 -0.00030 0.00002 -0.00044
Mg5 0.00026 -0.00176 0.00122
Mg6 0.00079 0.00178 0.00008
Mg7 0.00141 -0.00773 -0.01342
Mg8 -0.00073 0.01114 -0.00026
Mg9 -0.00004 -0.00785 -0.00098
Mg10 -0.00179 -0.00472 -0.00893
Sn1 -0.00217 -0.01486 0.02238
Sn2 0.00150 0.02048 0.00325
Sn3 -0.00149 -0.00854 0.00206
Sn4 0.00101 -0.00518 0.00970
Sn5 0.00071 -0.02158 -0.00085
Sn6 0.00133 -0.02563 0.00246
Sn7 0.00978 0.22825 -0.03557
Sn8 0.00261 -0.01669 0.00042

Sn7 moved by 0.00132 0.00015 0.01494; energy -92550.428002
O1 -0.00200 0.00218 0.00433
O2 -0.02504 -0.00682 0.03456
O3 0.01656 -0.03518 0.04507
O4 0.00047 -0.00014 -0.00653
F1 0.00127 0.00320 0.00126
F2 -0.00004 -0.00061 -0.00330
F3 -0.00015 -0.00010 -0.00320
F4 0.00043 -0.00153 -0.00358
F5 0.00008 0.00084 -0.00461
F6 0.00023 0.00032 -0.00328
F7 -0.00028 -0.00064 -0.00421
F8 -0.00121 -0.00200 -0.00563
F9 0.00121 -0.00012 -0.00681
F10 0.00668 0.02812 0.03977
F11 0.00371 -0.00921 0.01297
F12 -0.00077 0.00002 0.00413
F13 0.00096 -0.00325 0.00155
F14 -0.00218 0.00508 -0.00066
F15 0.00011 -0.00074 -0.00133
F16 0.00000 0.00050 -0.00155
F17 0.00031 -0.00055 -0.00458
F18 0.00010 -0.00003 -0.00378
F19 0.00008 0.00043 -0.00206
F20 -0.00008 0.00056 -0.00220
F21 0.00128 0.00255 -0.00265
F22 0.00055 0.00284 0.00442
F23 -0.00002 -0.00031 -0.00257
F24 -0.00182 -0.00346 0.00237
F25 -0.00345 0.00259 0.00189
F26 -0.00171 -0.00487 0.00032
F27 0.00237 -0.00377 0.00142
F28 0.00210 0.00846 -0.00370
Mg1 0.00007 -0.00122 0.00511
Mg2 -0.00055 -0.00025 0.00541
Mg3 -0.00023 -0.00029 0.00857
Mg4 -0.00006 0.00170 0.00740
Mg5 -0.00014 0.00003 0.00589
Mg6 0.00065 -0.00018 0.00653
Mg7 -0.00137 0.01427 0.01547
Mg8 -0.00006 -0.00226 0.01088
Mg9 -0.00080 -0.00234 0.00024
Mg10 0.00098 0.00829 0.00272
Sn1 0.00160 -0.01868 0.01350
Sn2 -0.00496 -0.00070 0.01971
Sn3 0.00032 0.00139 -0.00317
Sn4 -0.00063 -0.00968 0.00911
Sn5 -0.00006 -0.00343 -0.00631
Sn6 -0.00048 -0.00290 -0.00999
Sn7 -0.00911 0.03089 -0.13492
Sn8 0.01513 0.00112 -0.04393

Sn7 moved by -0.00132 -0.00015 -0.01494; energy -92550.427982
O1 0.00241 -0.00003 -0.00548
O2 0.02562 0.00883 -0.03499
O3 -0.01650 0.03599 -0.04699
O4 -0.00004 -0.00009 0.00623
F1 -0.00093 -0.00285 -0.00269
F2 0.00005 0.00040 0.00337
F3 0.00052 -0.00002 0.00356
F4 -0.00011 0.00133 0.00341
F5 -0.00013 -0.00092 0.00450
F6 -0.00027 -0.00007 0.00219
F7 0.00026 0.00051 0.00481
F8 0.00106 0.00228 0.00559
F9 -0.00131 -0.00041 0.00667
F10 -0.00567 -0.02598 -0.03906
F11 -0.00440 0.00895 -0.01406
F12 0.00140 0.00102 -0.00457
F13 -0.00072 0.00423 -0.00238
F14 0.00157 -0.00438 0.00048
F15 0.00028 0.00152 0.00189
F16 -0.00012 0.00000 0.00151
F17 -0.00104 0.00122 0.00577
F18 0.00009 -0.00031 0.00364
F19 0.00030 0.00003 0.00245
F20 0.00012 -0.00007 0.00235
F21 -0.00172 -0.00202 0.00300
F22 -0.00129 -0.00269 -0.00413
F23 -0.00008 0.00054 0.00245
F24 0.00145 0.00318 -0.00244
F25 0.00377 -0.00394 -0.00190
F26 0.00165 0.00422 -0.00129
F27 -0.00279 0.00442 -0.00147
F28 -0.00147 -0.00809 0.00316
Mg1 -0.00001 -0.00043 -0.00459
Mg2 0.00019 -0.00071 -0.00674
Mg3 0.00048 0.00049 -0.00867
Mg4 -0.00008 -0.00115 -0.00704
Mg5 -0.00014 -0.00044 -0.00523
Mg6 -0.00065 0.00037 -0.00805
Mg7 0.00098 -0.01384 -0.01433
Mg8 -0.00052 0.00244 -0.01002
Mg9 0.00008 0.00067 0.00061
Mg10 -0.00108 -0.00795 -0.00297
Sn1 0.00040 0.01972 -0.01579
Sn2 0.00533 0.00041 -0.01920
Sn3 -0.00035 -0.00113 0.00380
Sn4 0.00118 0.00816 -0.00757
Sn5 -0.00048 0.00213 0.00725
Sn6 -0.00022 0.00178 0.01184
Sn7 0.00736 -0.03668 0.13583
Sn8 -0.01441 -0.00054 0.04530

Sn8 moved by 0.01500 0.00000 0.00002; energy -92550.427861
O1 0.00234 0.00345 -0.00064
O2 0.02288 0.03525 0.01311
O3 0.05654 -0.03185 -0.03345
O4 0.00025 -0.00023 -0.00019
F1 -0.00067 0.00019 -0.00081
F2 0.00015 0.00025 0.00025
F3 0.00003 0.00011 0.00029
F4 -0.00004 0.00005 0.00068
F5 -0.00004 -0.00011 -0.00036
F6 -0.00005 -0.00019 0.00051
F7 -0.00020 -0.00041 0.00034
F8 0.00112 -0.00042 0.00092
F9 -0.00134 -0.00070 0.00019
F10 -0.01179 -0.00463 -0.00196
F11 0.01305 -0.01745 0.01162
F12 0.00017 -0.00013 0.00001
F13 -0.00064 -0.00091 -0.00126
F14 -0.00087 0.00141 -0.00079
F15 0.00022 -0.00025 0.00057
F16 -0.00004 -0.00074 0.00012
F17 0.00007 -0.00041 -0.00068
F18 0.00011 -0.00014 0.00110
F19 0.00014 -0.00014 0.00037
F20 0.00003 0.00000 0.00036
F21 0.00168 0.00134 0.00461
F22 0.00009 -0.00004 -0.00063
F23 -0.00005 0.00016 0.00046
F24 0.00078 0.00274 0.00049
F25 -0.00014 -0.00267 -0.00034
F26 0.00204 0.00008 0.00013
F27 0.00076 -0.00074 0.00109
F28 0.00086 0.00023 -0.00101
Mg1 0.00001 -0.00019 -0.00074
Mg2 -0.00031 0.00027 -0.00088
Mg3 -0.00001 -0.00005 -0.00001
Mg4 0.00001 -0.00019 -0.00086
Mg5 -0.00021 -0.00035 -0.00091
Mg6 0.00028 0.00039 -0.00045
Mg7 0.00507 -0.00207 -0.00584
Mg8 -0.00225 -0.00051 0.00453
Mg9 -0.00122 0.00141 0.00065
Mg10 0.00054 0.00114 -0.00014
Sn1 0.02321 0.00803 -0.01986
Sn2 -0.00924 0.00108 0.01075
Sn3 -0.00298 -0.00085 -0.00075
Sn4 0.00069 -0.00121 0.00117
Sn5 0.00372 0.00075 0.00230
Sn6 -0.00016 -0.00108 0.00103
Sn7 0.04935 -0.00284 0.01117
Sn8 -0.15392 0.01328 0.00375

Sn8 moved by -0.01500 0.00000 -0.00002; energy -92550.427874
O1 -0.00191 -0.00125 -0.00059
O2 -0.02397 -0.03550 -0.01419
O3 -0.04980 0.02758 0.02880
O4 0.00017 -0.00001 -0.00007
F1 0.00103 0.00016 -0.00063
F2 -0.00014 -0.00045 -0.00015
F3 0.00035 -0.00022 0.00009
F4 0.00036 -0.00023 -0.00084
F5 0.00000 0.00003 0.00029
F6 -0.00001 0.00043 -0.00158
F7 0.00019 0.00027 0.00027
F8 -0.00131 0.00073 -0.00096
F9 0.00125 0.00021 -0.00027
F10 0.01176 0.00410 0.00056
F11 -0.01390 0.01699 -0.01265
F12 0.00047 0.00117 -0.00042
F13 0.00082 0.00193 0.00055
F14 0.00031 -0.00079 0.00059
F15 0.00018 0.00102 0.00000
F16 -0.00008 0.00121 -0.00015
F17 -0.00080 0.00109 0.00190
F18 0.00008 -0.00020 -0.00120
F19 0.00023 0.00059 0.00003
F20 0.00001 0.00049 -0.00020
F21 -0.00203 -0.00072 -0.00418
F22 -0.00084 0.00019 0.00093
F23 -0.00005 0.00007 -0.00057
F24 -0.00120 -0.00309 -0.00063
F25 0.00054 0.00127 0.00031
F26 -0.00207 -0.00070 -0.00093
F27 -0.00112 0.00140 -0.00112
F28 -0.00030 0.00004 0.00044
Mg1 0.00005 -0.00144 0.00122
Mg2 -0.00004 -0.00123 -0.00049
Mg3 0.00026 0.00025 -0.00016
Mg4 -0.00014 0.00072 0.00118
Mg5 -0.00007 -0.00006 0.00154
Mg6 -0.00029 -0.00020 -0.00112
Mg7 -0.00552 0.00242 0.00717
Mg8 0.00171 0.00069 -0.00386
Mg9 0.00052 -0.00306 0.00019
Mg10 -0.00064 -0.00072 -0.00013
Sn1 -0.02107 -0.00716 0.01712
Sn2 0.00944 -0.00147 -0.01012
Sn3 0.00296 0.00112 0.00143
Sn4 -0.00014 -0.00014 0.00027
Sn5 -0.00438 -0.00189 -0.00134
Sn6 -0.00054 -0.00016 0.00088
Sn7 -0.05004 0.00195 -0.00966
Sn8 0.14973 -0.00730 0.00245

Sn8 moved by 0.00006 0.01500 0.00000; energy -92550.427257
O1 0.00444 -0.00897 -0.00135
O2 0.03229 0.09178 0.03399
O3 -0.03898 0.04691 0.01375
O4 0.00054 -0.00232 -0.00165
F1 -0.00420 -0.00863 -0.00209
F2 0.00008 0.00114 -0.00012
F3 -0.00005 0.00015 -0.00007
F4 -0.00016 0.00136 -0.00136
F5 -0.00023 -0.00066 0.00072
F6 0.00063 0.00031 0.00067
F7 -0.00035 -0.00116 -0.00033
F8 -0.00119 0.00348 0.00206
F9 0.00139 0.00089 0.00295
F10 0.00673 0.01430 -0.00238
F11 -0.01642 0.05889 -0.03629
F12 0.00280 -0.00757 0.00306
F13 0.00006 -0.00310 -0.00120
F14 0.00192 -0.00526 0.00236
F15 0.00000 -0.00169 0.00142
F16 0.00014 0.00018 0.00060
F17 0.00033 -0.00116 -0.00151
F18 0.00004 0.00048 -0.00049
F19 0.00015 -0.00086 -0.00010
F20 -0.00010 -0.00013 -0.00005
F21 0.00375 0.00439 0.00077
F22 -0.00234 -0.00758 -0.00028
F23 0.00009 0.00088 -0.00091
F24 -0.00043 -0.00263 -0.00553
F25 -0.00868 0.00052 0.00819
F26 0.00093 -0.00324 -0.00157
F27 -0.00226 0.00002 -0.00597
F28 -0.00246 -0.00515 0.00254
Mg1 -0.00032 -0.00055 0.00039
Mg2 -0.00026 0.00162 -0.00032
Mg3 -0.00037 0.00036 -0.00056
Mg4 0.00018 -0.00223 0.00039
Mg5 0.00007 -0.00156 0.00067
Mg6 0.00072 0.00157 0.00008
Mg7 -0.00081 -0.01121 0.00172
Mg8 0.00127 0.00588 -0.01476
Mg9 -0.00389 0.00366 -0.00667
Mg10 0.00061 0.00585 -0.00107
Sn1 0.00975 -0.01841 0.00071
Sn2 -0.00309 0.00799 0.02152
Sn3 0.00169 0.00916 0.01061
Sn4 -0.00011 0.00652 -0.00014
Sn5 0.00323 0.02121 0.00315
Sn6 0.00014 0.01992 -0.00146
Sn7 0.00203 0.01708 0.00137
Sn8 0.01076 -0.23232 -0.02544

Sn8 moved by -0.00006 -0.01500 0.00000; energy -92550.427206
O1 -0.00404 0.01111 0.00007
O2 -0.03629 -0.09531 -0.03776
O3 0.04111 -0.04841 -0.01547
O4 -0.00010 0.00205 0.00136
F1 0.00454 0.00889 0.00061
F2 -0.00007 -0.00134 0.00021
F3 0.00042 -0.00027 0.00044
F4 0.00048 -0.00152 0.00119
F5 0.00018 0.00056 -0.00079
F6 -0.00068 -0.00006 -0.00174
F7 0.00034 0.00102 0.00094
F8 0.00104 -0.00316 -0.00206
F9 -0.00152 -0.00141 -0.00298
F10 -0.00688 -0.01508 0.00115
F11 0.01706 -0.06200 0.03827
F12 -0.00217 0.00857 -0.00344
F13 0.00013 0.00406 0.00051
F14 -0.00248 0.00586 -0.00257
F15 0.00039 0.00244 -0.00082
F16 -0.00026 0.00032 -0.00062
F17 -0.00106 0.00182 0.00271
F18 0.00015 -0.00081 0.00035
F19 0.00022 0.00131 0.00049
F20 0.00014 0.00062 0.00021
F21 -0.00414 -0.00379 -0.00044
F22 0.00160 0.00769 0.00061
F23 -0.00019 -0.00063 0.00079
F24 0.00008 0.00236 0.00534
F25 0.00892 -0.00181 -0.00805
F26 -0.00096 0.00256 0.00078
F27 0.00178 0.00074 0.00585
F28 0.00304 0.00537 -0.00310
Mg1 0.00037 -0.00111 0.00011
Mg2 -0.00009 -0.00256 -0.00105
Mg3 0.00062 -0.00013 0.00039
Mg4 -0.00032 0.00274 -0.00007
Mg5 -0.00035 0.00112 -0.00003
Mg6 -0.00073 -0.00136 -0.00163
Mg7 0.00041 0.01134 -0.00071
Mg8 -0.00183 -0.00567 0.01556
Mg9 0.00314 -0.00532 0.00737
Mg10 -0.00070 -0.00538 0.00075
Sn1 -0.00765 0.01900 -0.00285
Sn2 0.00329 -0.00833 -0.02110
Sn3 -0.00170 -0.00886 -0.00970
Sn4 0.00066 -0.00782 0.00161
Sn5 -0.00366 -0.02241 -0.00216
Sn6 -0.00083 -0.02099 0.00335
Sn7 -0.00276 -0.01686 0.00036
Sn8 -0.00862 0.24094 0.02778

Sn8 moved by 0.00132 0.00015 0.01494; energy -92550.427877
O1 -0.00030 -0.00195 0.00451
O2 0.01528 0.04488 0.04678
O3 -0.02405 0.00829 0.03562
O4 0.00042 -0.00035 -0.00512
F1 -0.00042 -0.00026 0.00137
F2 -0.00016 -0.00045 -0.00340
F3 -0.00002 0.00016 -0.00313
F4 0.00043 -0.00129 -0.00457
F5 0.00021 0.00142 -0.00384
F6 -0.00017 0.00068 -0.00448
F7 -0.00025 -0.00037 -0.00268
F8 0.00122 -0.00071 -0.00717
F9 -0.00127 0.00134 -0.00599
F10 0.00443 0.00817 0.01293
F11 0.01038 -0.03773 0.04726
F12 0.00058 -0.00181 0.00403
F13 -0.00179 -0.00403 0.00226
F14 -0.00241 0.00373 0.00000
F15 0.00029 0.00089 -0.00099
F16 -0.00008 0.00174 -0.00134
F17 0.00045 -0.00080 -0.00446
F18 0.00014 -0.00014 -0.00452
F19 0.00004 0.00040 -0.00193
F20 -0.00006 0.00054 -0.00217
F21 0.00011 -0.00109 -0.00269
F22 -0.00077 0.00098 0.00424
F23 -0.00002 -0.00051 -0.00323
F24 -0.00257 -0.00434 0.00291
F25 -0.00132 0.00374 0.00506
F26 0.00282 -0.00459 0.00097
F27 0.00192 -0.00817 0.00049
F28 0.00315 0.00434 -0.00062
Mg1 0.00015 -0.00157 0.00563
Mg2 -0.00062 -0.00042 0.00427
Mg3 -0.00016 -0.00086 0.00751
Mg4 -0.00012 0.00151 0.00880
Mg5 -0.00018 0.00023 0.00725
Mg6 0.00068 -0.00011 0.00517
Mg7 -0.00074 0.00421 0.01088
Mg8 -0.00138 -0.01303 0.01801
Mg9 0.00185 -0.00755 0.00194
Mg10 0.00017 0.00209 -0.00039
Sn1 -0.00810 -0.00473 0.01213
Sn2 0.00164 0.01642 0.01776
Sn3 -0.00003 0.01141 0.00123
Sn4 0.00042 -0.00220 0.00345
Sn5 0.00105 0.00340 -0.00875
Sn6 -0.00120 0.00264 -0.00648
Sn7 0.01292 0.00036 -0.04369
Sn8 -0.01252 -0.02439 -0.15079

Sn8 moved by -0.00132 -0.00015 -0.01494; energy -92550.427859
O1 0.00067 0.00406 -0.00566
O2 -0.01728 -0.04621 -0.04780
O3 0.02622 -0.01013 -0.03694
O4 0.00001 0.00011 0.00484
F1 0.00077 0.00059 -0.00280
F2 0.00017 0.00025 0.00347
F3 0.00040 -0.00027 0.00349
F4 -0.00011 0.00110 0.00437
F5 -0.00026 -0.00149 0.00374
F6 0.00013 -0.00044 0.00340
F7 0.00024 0.00023 0.00327
F8 -0.00135 0.00103 0.00707
F9 0.00114 -0.00182 0.00590
F10 -0.00433 -0.00873 -0.01413
F11 -0.00998 0.03437 -0.04612
F12 0.00005 0.00285 -0.00445
F13 0.00198 0.00504 -0.00301
F14 0.00184 -0.00310 -0.00018
F15 0.00010 -0.00013 0.00155
F16 -0.00004 -0.00126 0.00130
F17 -0.00118 0.00149 0.00565
F18 0.00005 -0.00020 0.00436
F19 0.00034 0.00005 0.00232
F20 0.00009 -0.00006 0.00232
F21 -0.00054 0.00168 0.00305
F22 0.00002 -0.00082 -0.00394
F23 -0.00008 0.00073 0.00310
F24 0.00213 0.00402 -0.00295
F25 0.00175 -0.00503 -0.00528
F26 -0.00285 0.00394 -0.00180
F27 -0.00228 0.00873 -0.00048
F28 -0.00255 -0.00407 0.00008
Mg1 -0.00009 -0.00006 -0.00511
Mg2 0.00027 -0.00053 -0.00560
Mg3 0.00041 0.00105 -0.00764
Mg4 -0.00002 -0.00097 -0.00840
Mg5 -0.00010 -0.00064 -0.00658
Mg6 -0.00069 0.00029 -0.00670
Mg7 0.00030 -0.00397 -0.00970
Mg8 0.00084 0.01298 -0.01714
Mg9 -0.00261 0.00595 -0.00111
Mg10 -0.00027 -0.00165 0.00014
Sn1 0.01039 0.00549 -0.01442
Sn2 -0.00150 -0.01706 -0.01723
Sn3 0.00000 -0.01092 -0.00051
Sn4 0.00013 0.00086 -0.00202
Sn5 -0.00157 -0.00471 0.00961
Sn6 0.00050 -0.00379 0.00834
Sn7 -0.01363 -0.00016 0.04527
Sn8 0.01238 0.03144 0.15108
```

The force constants are Φ(iα, jβ) = −ΔF(jβ)/Δu(iα), with the forces at rest taken off. In the first cell the force on O1 changes by -0.15471 eV/Å along its shift, so its spring that way is 0.15471/0.015 = 10.314 eV/Å² from this one sense. The two senses are averaged, and symmetry supplies the other atoms.

An exact Φ is symmetric, and each row sums to zero over the atoms, since moving the whole crystal costs nothing. The raw one is asymmetric by 0.00048 eV/Å² in root mean square and 0.0089 at most, and its sums miss zero by up to 0.00076. Both faults were taken out. That repair, weighted by the masses and applied to a mode's eigenvector, measures the mode's noise, which is taken as no less than the root-mean-square asymmetry divided by the mode's mean mass, weighted by the squared displacements. For the lowest mode its size is 3.01e-05 eV/Å²/amu, which is worth 521.47 × √3.01e-05 = 2.9 cm⁻¹. A mode whose frequency is under its own noise can't be told from zero.

Each site's own block of Φ gives the springs that hold it when all other atoms stand still, and the frequencies at which it would rattle alone:

| Site | Atoms | Principal springs (eV/Å²) | Lone frequencies (cm⁻¹) |
| --- | --- | --- | --- |
| O1 | 1 | 3.27 13.85 17.22 | 236 485 541 |
| O2 | 1 | 3.22 12.09 14.83 | 234 453 502 |
| O3 | 1 | 3.64 14.15 18.06 | 249 490 554 |
| O4 | 1 | 9.23 10.37 21.38 | 396 420 603 |
| F1 | 1 | 1.89 5.27 8.21 | 164 275 343 |
| F2 | 1 | 3.93 7.07 10.86 | 237 318 394 |
| F3 | 1 | 4.21 6.21 11.83 | 246 298 411 |
| F4 | 1 | 3.64 7.12 13.35 | 228 319 437 |
| F5 | 1 | 3.44 8.55 16.66 | 222 350 488 |
| F6 | 1 | 3.57 7.70 13.97 | 226 332 447 |
| F7 | 1 | 3.28 6.55 15.79 | 217 306 475 |
| F8 | 1 | 3.44 8.01 11.31 | 222 339 402 |
| F9 | 1 | 3.54 7.15 11.95 | 225 320 414 |
| F10 | 1 | 2.35 3.29 11.84 | 183 217 412 |
| F11 | 1 | 2.12 3.50 13.66 | 174 224 442 |
| F12 | 1 | 2.41 3.69 10.63 | 186 230 390 |
| F13 | 1 | 1.74 4.25 11.38 | 158 247 404 |
| F14 | 1 | 2.22 4.03 12.40 | 178 240 421 |
| F15 | 1 | 3.31 7.35 14.08 | 218 324 449 |
| F16 | 1 | 3.25 7.63 10.20 | 216 330 382 |
| F17 | 1 | 5.58 7.20 8.11 | 283 321 341 |
| F18 | 1 | 6.18 8.01 8.14 | 297 339 341 |
| F19 | 1 | 3.68 5.63 10.72 | 229 284 392 |
| F20 | 1 | 3.74 6.41 11.32 | 231 303 403 |
| F21 | 1 | 1.30 2.86 11.52 | 136 202 406 |
| F22 | 1 | 2.96 3.74 12.26 | 206 231 419 |
| F23 | 1 | 6.43 7.29 7.77 | 303 323 334 |
| F24 | 1 | 2.34 3.17 11.11 | 183 213 399 |
| F25 | 1 | 1.48 3.04 13.85 | 145 209 445 |
| F26 | 1 | 2.72 3.47 12.04 | 197 223 415 |
| F27 | 1 | 2.04 3.33 12.87 | 171 218 429 |
| F28 | 1 | 1.95 4.01 12.36 | 167 240 421 |
| Mg1 | 1 | 9.64 11.88 13.11 | 328 365 383 |
| Mg2 | 1 | 10.04 11.21 13.39 | 335 354 387 |
| Mg3 | 1 | 9.42 12.15 13.37 | 325 369 387 |
| Mg4 | 1 | 10.08 11.31 13.57 | 336 356 390 |
| Mg5 | 1 | 7.07 11.25 15.43 | 281 355 415 |
| Mg6 | 1 | 7.03 10.71 18.08 | 280 346 450 |
| Mg7 | 1 | 10.21 11.51 13.28 | 338 359 386 |
| Mg8 | 1 | 9.87 11.16 15.70 | 332 353 419 |
| Mg9 | 1 | 9.13 13.17 16.00 | 320 384 423 |
| Mg10 | 1 | 9.20 12.79 14.38 | 321 378 401 |
| Sn1 | 1 | 8.80 12.09 17.67 | 142 166 201 |
| Sn2 | 1 | 7.78 10.81 13.54 | 134 157 176 |
| Sn3 | 1 | 8.45 11.61 15.40 | 139 163 188 |
| Sn4 | 1 | 9.34 14.43 18.02 | 146 182 203 |
| Sn5 | 1 | 6.58 8.86 15.85 | 123 142 191 |
| Sn6 | 1 | 6.02 7.96 14.37 | 117 135 181 |
| Sn7 | 1 | 8.26 8.79 16.37 | 138 142 194 |
| Sn8 | 1 | 9.55 10.09 16.36 | 148 152 194 |

#### The modes

Dividing Φ by the square roots of the two masses gives the dynamical matrix, whose eigenvalues are the squared frequencies. Three are the crystal's rigid translations, which leaves 147 optical modes. The matrix was first split by the point group's representations, so that each mode has a label however close two frequencies lie. By symmetry the optical modes are 147A, allowed in both Raman and infrared spectra.

For the highest mode the eigenvalue is 1.5565 eV/Å²/amu, and 521.47 × √1.5565 = 650.6 cm⁻¹. These are transverse frequencies, without the field of a long polar wave. The number of atoms that take part is the inverse of the sum of the squares of their shares of the kinetic energy.

| Mode | cm⁻¹ | THz | Symmetry | Allowed in | Atoms taking part | Kinetic energy and motion |
| --- | --- | --- | --- | --- | --- | --- |
| 1 | 37.5 | 1.12 | A | Raman and infrared | 14.3 | Sn 56%, F 34% |
| 2 | 43.9 | 1.31 | A | Raman and infrared | 8.3 | Sn 69%, F 26% |
| 3 | 44.1 | 1.32 | A | Raman and infrared | 14.1 | Sn 62%, F 27% |
| 4 | 51.9 | 1.56 | A | Raman and infrared | 9.3 | Sn 78% |
| 5 | 54.9 | 1.65 | A | Raman and infrared | 21.3 | F 45%, Sn 42% |
| 6 | 55.6 | 1.67 | A | Raman and infrared | 14.7 | Sn 60%, F 26% |
| 7 | 62.2 | 1.86 | A | Raman and infrared | 14.1 | Sn 61%, F 32% |
| 8 | 63.9 | 1.92 | A | Raman and infrared | 11.1 | Sn 69%, F 24% |
| 9 | 72.7 | 2.18 | A | Raman and infrared | 9.6 | Sn 76%, F 22% |
| 10 | 74.3 | 2.23 | A | Raman and infrared | 16.3 | Sn 54%, F 36% |
| 11 | 76.4 | 2.29 | A | Raman and infrared | 11.0 | Sn 70%, F 22% |
| 12 | 82.9 | 2.48 | A | Raman and infrared | 10.1 | Sn 64%, F 30% |
| 13 | 85.7 | 2.57 | A | Raman and infrared | 14.7 | Sn 52%, F 41% |
| 14 | 86.9 | 2.60 | A | Raman and infrared | 19.3 | Sn 53%, F 31% |
| 15 | 90.5 | 2.71 | A | Raman and infrared | 12.8 | Sn 53%, F 36% |
| 16 | 93.2 | 2.79 | A | Raman and infrared | 16.9 | Sn 48%, F 42% |
| 17 | 96.2 | 2.88 | A | Raman and infrared | 15.4 | Sn 51%, F 40% |
| 18 | 99.2 | 2.97 | A | Raman and infrared | 6.1 | Sn 70%, F 25% |
| 19 | 101.9 | 3.05 | A | Raman and infrared | 20.6 | F 45%, Sn 44% |
| 20 | 105.3 | 3.16 | A | Raman and infrared | 20.3 | Sn 47%, F 44% |
| 21 | 110.1 | 3.30 | A | Raman and infrared | 22.1 | F 64%, Sn 24% |
| 22 | 116.9 | 3.51 | A | Raman and infrared | 16.3 | Sn 45%, F 43% |
| 23 | 119.4 | 3.58 | A | Raman and infrared | 18.5 | F 52%, Sn 36% |
| 24 | 123.3 | 3.70 | A | Raman and infrared | 18.2 | F 48%, Sn 46% |
| 25 | 124.2 | 3.72 | A | Raman and infrared | 21.0 | F 58%, Sn 30% |
| 26 | 125.4 | 3.76 | A | Raman and infrared | 30.6 | F 60%, Sn 20%, Mg 16% |
| 27 | 128.7 | 3.86 | A | Raman and infrared | 25.1 | F 56%, Sn 33% |
| 28 | 130.9 | 3.92 | A | Raman and infrared | 31.3 | F 61%, Sn 20%, Mg 16% |
| 29 | 134.6 | 4.03 | A | Raman and infrared | 26.4 | F 71%, Sn 16% |
| 30 | 137.8 | 4.13 | A | Raman and infrared | 28.1 | F 56%, Sn 29% |
| 31 | 140.6 | 4.21 | A | Raman and infrared | 24.0 | F 75% |
| 32 | 143.7 | 4.31 | A | Raman and infrared | 23.0 | F 67%, Sn 21% |
| 33 | 145.3 | 4.36 | A | Raman and infrared | 26.1 | F 57%, Sn 27% |
| 34 | 149.9 | 4.49 | A | Raman and infrared | 21.3 | F 59%, Sn 31% |
| 35 | 152.8 | 4.58 | A | Raman and infrared | 21.5 | F 67%, Mg 16% |
| 36 | 158.3 | 4.75 | A | Raman and infrared | 16.6 | F 48%, Sn 39% |
| 37 | 159.5 | 4.78 | A | Raman and infrared | 16.5 | F 68% |
| 38 | 160.6 | 4.82 | A | Raman and infrared | 21.3 | F 71% |
| 39 | 162.3 | 4.87 | A | Raman and infrared | 15.2 | F 73% |
| 40 | 165.2 | 4.95 | A | Raman and infrared | 24.3 | F 65%, Sn 18% |
| 41 | 169.2 | 5.07 | A | Raman and infrared | 21.9 | F 61%, Mg 19%, Sn 15% |
| 42 | 175.6 | 5.26 | A | Raman and infrared | 17.6 | F 78% |
| 43 | 177.3 | 5.32 | A | Raman and infrared | 25.9 | F 71%, Mg 16% |
| 44 | 179.4 | 5.38 | A | Raman and infrared | 15.9 | F 70%, Sn 18% |
| 45 | 181.0 | 5.43 | A | Raman and infrared | 24.4 | F 68%, Sn 19% |
| 46 | 183.8 | 5.51 | A | Raman and infrared | 21.4 | F 71%, Sn 17% |
| 47 | 188.2 | 5.64 | A | Raman and infrared | 23.4 | F 75% |
| 48 | 192.2 | 5.76 | A | Raman and infrared | 23.5 | F 60%, Mg 26% |
| 49 | 195.6 | 5.86 | A | Raman and infrared | 20.2 | F 65%, Mg 27% |
| 50 | 199.6 | 5.98 | A | Raman and infrared | 21.7 | F 74%, Mg 18% |
| 51 | 200.5 | 6.01 | A | Raman and infrared | 12.9 | F 73%, Mg 19% |
| 52 | 202.1 | 6.06 | A | Raman and infrared | 19.5 | F 56%, Sn 29% |
| 53 | 205.4 | 6.16 | A | Raman and infrared | 27.5 | F 61%, Mg 25% |
| 54 | 209.5 | 6.28 | A | Raman and infrared | 23.0 | F 64%, Sn 26% |
| 55 | 213.1 | 6.39 | A | Raman and infrared | 20.4 | F 60%, Sn 23% |
| 56 | 217.7 | 6.53 | A | Raman and infrared | 26.6 | F 55%, Sn 26%, Mg 17% |
| 57 | 218.3 | 6.55 | A | Raman and infrared | 20.7 | F 60%, Sn 21% |
| 58 | 222.0 | 6.65 | A | Raman and infrared | 23.8 | F 72% |
| 59 | 223.5 | 6.70 | A | Raman and infrared | 16.5 | F 76% |
| 60 | 227.8 | 6.83 | A | Raman and infrared | 22.1 | F 82% |
| 61 | 233.0 | 6.99 | A | Raman and infrared | 23.8 | F 64% |
| 62 | 237.4 | 7.12 | A | Raman and infrared | 23.1 | F 76%, Mg 18% |
| 63 | 239.2 | 7.17 | A | Raman and infrared | 24.0 | F 69% |
| 64 | 240.6 | 7.21 | A | Raman and infrared | 20.3 | F 74% |
| 65 | 243.6 | 7.30 | A | Raman and infrared | 20.7 | F 66%, O 15% |
| 66 | 249.8 | 7.49 | A | Raman and infrared | 21.7 | F 84% |
| 67 | 250.4 | 7.51 | A | Raman and infrared | 27.5 | F 63%, Mg 22% |
| 68 | 253.2 | 7.59 | A | Raman and infrared | 21.5 | F 80% |
| 69 | 256.7 | 7.69 | A | Raman and infrared | 30.1 | F 68%, Mg 23% |
| 70 | 260.6 | 7.81 | A | Raman and infrared | 25.6 | F 68%, Mg 24% |
| 71 | 265.1 | 7.95 | A | Raman and infrared | 20.9 | F 73%, Mg 22% |
| 72 | 266.0 | 7.97 | A | Raman and infrared | 23.9 | F 63%, Mg 30% |
| 73 | 270.2 | 8.10 | A | Raman and infrared | 19.0 | F 87% |
| 74 | 272.2 | 8.16 | A | Raman and infrared | 18.7 | F 81% |
| 75 | 275.9 | 8.27 | A | Raman and infrared | 24.6 | F 76%, Mg 18% |
| 76 | 281.9 | 8.45 | A | Raman and infrared | 15.0 | F 73%, Mg 16% |
| 77 | 283.8 | 8.51 | A | Raman and infrared | 17.5 | F 60%, Mg 29%; stretches Mg–F |
| 78 | 292.2 | 8.76 | A | Raman and infrared | 26.7 | F 50%, Mg 32% |
| 79 | 293.1 | 8.79 | A | Raman and infrared | 17.9 | F 85% |
| 80 | 295.1 | 8.85 | A | Raman and infrared | 20.1 | F 50%, O 23%, Mg 21% |
| 81 | 298.7 | 8.96 | A | Raman and infrared | 23.0 | F 61%, Mg 35% |
| 82 | 301.7 | 9.04 | A | Raman and infrared | 20.0 | F 70%, Mg 20% |
| 83 | 304.0 | 9.11 | A | Raman and infrared | 7.7 | F 64%, O 18% |
| 84 | 309.3 | 9.27 | A | Raman and infrared | 23.6 | F 67%, Mg 27% |
| 85 | 311.7 | 9.34 | A | Raman and infrared | 24.6 | F 71%, Mg 22% |
| 86 | 312.8 | 9.38 | A | Raman and infrared | 20.6 | F 61%, Mg 34% |
| 87 | 313.2 | 9.39 | A | Raman and infrared | 23.6 | F 57%, Mg 38% |
| 88 | 316.5 | 9.49 | A | Raman and infrared | 14.8 | F 73%, Mg 22%; stretches Mg–F |
| 89 | 321.3 | 9.63 | A | Raman and infrared | 19.7 | F 67%, Mg 27% |
| 90 | 324.7 | 9.73 | A | Raman and infrared | 18.5 | F 68%, Mg 28% |
| 91 | 329.9 | 9.89 | A | Raman and infrared | 21.2 | F 63%, Mg 30% |
| 92 | 331.6 | 9.94 | A | Raman and infrared | 21.7 | F 57%, Mg 29% |
| 93 | 333.8 | 10.01 | A | Raman and infrared | 17.5 | F 62%, Mg 32%; stretches Mg–F |
| 94 | 339.8 | 10.19 | A | Raman and infrared | 20.0 | F 52%, Mg 39% |
| 95 | 347.1 | 10.41 | A | Raman and infrared | 20.0 | F 68%, Mg 26% |
| 96 | 348.6 | 10.45 | A | Raman and infrared | 20.8 | F 69%, Mg 25% |
| 97 | 350.9 | 10.52 | A | Raman and infrared | 12.2 | F 57%, Mg 35% |
| 98 | 354.7 | 10.63 | A | Raman and infrared | 16.6 | F 55%, Mg 39%; stretches Mg–F |
| 99 | 358.1 | 10.74 | A | Raman and infrared | 25.1 | F 64%, Mg 31%; stretches Mg–F |
| 100 | 362.7 | 10.87 | A | Raman and infrared | 21.3 | F 52%, Mg 35% |
| 101 | 364.8 | 10.94 | A | Raman and infrared | 15.9 | F 71%, Mg 26%; stretches Mg–F |
| 102 | 370.1 | 11.10 | A | Raman and infrared | 18.0 | F 65%, Mg 31%; stretches Mg–F |
| 103 | 375.0 | 11.24 | A | Raman and infrared | 18.5 | F 58%, Mg 38%; stretches Mg–F |
| 104 | 380.2 | 11.40 | A | Raman and infrared | 17.3 | F 61%, Mg 37%; stretches Mg–F |
| 105 | 381.3 | 11.43 | A | Raman and infrared | 14.7 | F 52%, Mg 44%; stretches Mg–F |
| 106 | 383.5 | 11.50 | A | Raman and infrared | 16.4 | F 61%, Mg 37%; stretches Mg–F |
| 107 | 387.2 | 11.61 | A | Raman and infrared | 22.3 | F 57%, Mg 35%; stretches Mg–F |
| 108 | 390.7 | 11.71 | A | Raman and infrared | 18.9 | F 67%, Mg 29%; stretches Mg–F |
| 109 | 397.9 | 11.93 | A | Raman and infrared | 26.0 | F 52%, Mg 39%; stretches Mg–F |
| 110 | 407.3 | 12.21 | A | Raman and infrared | 19.6 | F 53%, Mg 39%; stretches Mg–F |
| 111 | 408.3 | 12.24 | A | Raman and infrared | 17.4 | F 49%, Mg 43%; stretches Mg–F |
| 112 | 411.0 | 12.32 | A | Raman and infrared | 17.6 | F 53%, Mg 38%; stretches Mg–F |
| 113 | 417.4 | 12.51 | A | Raman and infrared | 18.5 | F 59%, Mg 29%; stretches Mg–F |
| 114 | 419.9 | 12.59 | A | Raman and infrared | 14.5 | F 52%, Mg 39%; stretches Mg–F |
| 115 | 420.3 | 12.60 | A | Raman and infrared | 17.9 | F 51%, Mg 43%; stretches Mg–F |
| 116 | 425.9 | 12.77 | A | Raman and infrared | 24.3 | F 68%, Mg 27%; stretches Mg–F |
| 117 | 428.4 | 12.84 | A | Raman and infrared | 5.5 | F 68%, Mg 15% |
| 118 | 431.1 | 12.92 | A | Raman and infrared | 20.8 | F 48%, Mg 44%; stretches Mg–F |
| 119 | 432.8 | 12.97 | A | Raman and infrared | 16.2 | F 46%, O 30%, Mg 21%; stretches Mg–F |
| 120 | 436.3 | 13.08 | A | Raman and infrared | 19.1 | F 45%, O 30%, Mg 22%; stretches Mg–F |
| 121 | 440.9 | 13.22 | A | Raman and infrared | 22.7 | F 61%, Mg 35%; stretches Mg–F |
| 122 | 442.6 | 13.27 | A | Raman and infrared | 13.6 | O 40%, F 31%, Mg 27%; stretches Mg–F |
| 123 | 448.5 | 13.45 | A | Raman and infrared | 9.6 | F 66%, Mg 25%; stretches Mg–F |
| 124 | 452.3 | 13.56 | A | Raman and infrared | 8.7 | F 65%, Mg 25%; stretches Mg–F |
| 125 | 453.6 | 13.60 | A | Raman and infrared | 18.8 | F 65%, Mg 27%; stretches Mg–F |
| 126 | 459.6 | 13.78 | A | Raman and infrared | 13.0 | F 59%, Mg 38%; stretches Mg–F |
| 127 | 463.4 | 13.89 | A | Raman and infrared | 12.5 | F 59%, Mg 38%; stretches Mg–F |
| 128 | 466.7 | 13.99 | A | Raman and infrared | 17.9 | F 56%, Mg 34%; stretches Mg–F |
| 129 | 472.8 | 14.17 | A | Raman and infrared | 19.6 | F 61%, Mg 26%; stretches Mg–F |
| 130 | 479.0 | 14.36 | A | Raman and infrared | 21.8 | F 57%, Mg 31%; stretches Mg–F |
| 131 | 481.8 | 14.44 | A | Raman and infrared | 11.3 | F 52%, Mg 37%; stretches Mg–F |
| 132 | 489.0 | 14.66 | A | Raman and infrared | 13.0 | F 51%, Mg 39%; stretches Mg–F |
| 133 | 492.8 | 14.77 | A | Raman and infrared | 12.1 | F 57%, Mg 38%; stretches Mg–F |
| 134 | 496.6 | 14.89 | A | Raman and infrared | 23.8 | F 46%, Mg 28%, O 24%; stretches Mg–F |
| 135 | 509.8 | 15.28 | A | Raman and infrared | 14.2 | F 52%, O 30%, Mg 16%; stretches Mg–F |
| 136 | 511.1 | 15.32 | A | Raman and infrared | 5.2 | O 63%, F 23% |
| 137 | 519.3 | 15.57 | A | Raman and infrared | 19.0 | F 52%, Mg 31%, O 16%; stretches Mg–F |
| 138 | 524.6 | 15.73 | A | Raman and infrared | 14.7 | F 48%, O 29%, Mg 22%; stretches Mg–F |
| 139 | 527.2 | 15.81 | A | Raman and infrared | 15.0 | F 42%, O 34%, Mg 22%; stretches Mg–F |
| 140 | 531.5 | 15.93 | A | Raman and infrared | 17.4 | F 52%, Mg 34%; stretches Mg–F |
| 141 | 547.9 | 16.42 | A | Raman and infrared | 14.3 | F 65%, Mg 31%; stretches Mg–F |
| 142 | 552.5 | 16.56 | A | Raman and infrared | 14.4 | F 56%, Mg 39%; stretches Mg–F |
| 143 | 574.2 | 17.21 | A | Raman and infrared | 4.6 | O 76% |
| 144 | 584.5 | 17.52 | A | Raman and infrared | 5.1 | O 64%, F 21% |
| 145 | 591.8 | 17.74 | A | Raman and infrared | 6.5 | F 49%, Mg 36%; stretches Mg–F |
| 146 | 601.6 | 18.03 | A | Raman and infrared | 5.6 | O 61%, F 21% |
| 147 | 650.6 | 19.50 | A | Raman and infrared | 1.8 | O 79% |

The eigenvectors of the lowest and highest modes follow, weighted by mass and of unit length, with one partner of any degenerate set:

| Atom | 38 cm⁻¹ (A) | 44 cm⁻¹ (A) | 44 cm⁻¹ (A) | 602 cm⁻¹ (A) | 651 cm⁻¹ (A) |
| --- | --- | --- | --- | --- | --- |
| O1 | 0.095 -0.014 -0.005 | -0.106 0.027 -0.006 | 0.000 0.018 0.013 | 0.055 0.147 -0.374 | -0.027 -0.013 0.085 |
| O2 | 0.006 0.010 0.015 | -0.062 0.023 -0.010 | -0.005 0.083 -0.072 | 0.010 0.039 0.240 | -0.004 0.033 0.111 |
| O3 | 0.010 -0.026 0.003 | -0.060 -0.009 0.010 | 0.014 0.066 0.041 | -0.161 -0.313 0.499 | -0.035 -0.051 0.101 |
| O4 | -0.081 0.023 0.012 | 0.031 -0.006 -0.013 | -0.017 -0.087 -0.026 | -0.009 0.114 0.068 | 0.036 -0.422 -0.757 |
| F1 | 0.133 -0.032 0.019 | -0.117 -0.002 -0.047 | 0.020 0.049 0.048 | 0.011 0.020 -0.048 | 0.001 0.015 0.035 |
| F2 | -0.069 0.036 -0.009 | 0.046 -0.001 -0.007 | -0.006 -0.091 0.002 | -0.001 -0.032 -0.019 | -0.008 0.032 -0.013 |
| F3 | -0.075 0.032 -0.021 | 0.041 -0.006 -0.030 | -0.014 -0.087 -0.032 | -0.027 -0.025 -0.016 | 0.053 0.133 -0.013 |
| F4 | -0.066 0.039 -0.031 | 0.043 0.006 -0.012 | -0.015 -0.085 0.016 | 0.013 -0.036 -0.071 | -0.001 0.017 -0.031 |
| F5 | -0.082 0.033 0.008 | 0.036 -0.010 -0.012 | -0.007 -0.100 -0.036 | 0.073 0.089 -0.237 | 0.007 0.014 -0.122 |
| F6 | -0.056 0.000 -0.038 | 0.049 -0.003 -0.031 | 0.005 -0.040 0.053 | 0.005 0.018 0.046 | 0.002 0.000 -0.006 |
| F7 | -0.065 0.028 0.007 | 0.032 0.007 -0.007 | -0.015 -0.030 -0.036 | 0.033 0.032 -0.061 | 0.011 -0.050 0.162 |
| F8 | -0.081 0.036 -0.016 | 0.005 -0.012 -0.019 | -0.026 -0.087 -0.010 | 0.018 -0.043 -0.046 | -0.002 0.004 -0.026 |
| F9 | -0.086 0.013 0.000 | 0.004 0.015 -0.013 | -0.032 -0.077 -0.028 | -0.030 -0.022 -0.024 | -0.001 0.013 -0.046 |
| F10 | -0.049 0.014 0.001 | -0.041 0.009 -0.008 | -0.003 -0.072 0.007 | -0.007 -0.041 -0.065 | 0.000 -0.001 -0.005 |
| F11 | -0.046 -0.017 0.002 | -0.041 0.006 -0.009 | -0.041 -0.083 -0.032 | 0.024 0.018 -0.092 | 0.004 0.005 -0.021 |
| F12 | 0.092 -0.032 0.014 | -0.017 -0.048 -0.035 | 0.030 0.119 0.039 | -0.026 -0.012 0.080 | -0.004 -0.014 0.035 |
| F13 | 0.025 0.039 -0.055 | 0.092 0.008 -0.072 | -0.002 0.117 -0.078 | 0.005 -0.018 0.054 | 0.004 -0.006 0.024 |
| F14 | -0.133 0.005 0.000 | 0.029 0.025 -0.024 | -0.008 -0.075 -0.052 | -0.087 0.095 -0.034 | 0.041 -0.044 0.008 |
| F15 | 0.002 -0.026 0.015 | 0.053 -0.009 -0.006 | 0.006 0.001 0.017 | -0.018 -0.019 0.046 | -0.004 -0.020 0.026 |
| F16 | -0.001 0.008 -0.004 | 0.053 -0.005 -0.031 | -0.003 0.011 0.013 | 0.007 0.014 0.034 | 0.004 -0.006 0.008 |
| F17 | -0.082 0.022 0.011 | 0.034 -0.005 -0.013 | -0.016 -0.070 -0.028 | 0.024 0.010 0.006 | -0.050 0.013 0.052 |
| F18 | -0.070 0.032 -0.024 | 0.055 0.003 -0.022 | 0.017 -0.075 0.010 | 0.002 -0.016 -0.007 | -0.002 0.010 -0.010 |
| F19 | -0.065 0.026 0.005 | 0.043 -0.003 -0.016 | -0.006 -0.080 -0.004 | 0.004 0.019 -0.005 | -0.010 -0.049 -0.022 |
| F20 | -0.062 0.033 -0.012 | 0.048 0.003 -0.020 | -0.004 -0.080 0.033 | -0.004 0.011 -0.004 | 0.006 -0.033 -0.029 |
| F21 | 0.261 -0.167 -0.003 | 0.348 -0.136 -0.003 | 0.035 0.144 0.062 | -0.008 -0.010 -0.020 | 0.016 0.019 0.018 |
| F22 | 0.083 -0.010 -0.020 | -0.024 -0.045 -0.031 | 0.001 0.122 0.014 | 0.002 0.061 0.127 | -0.002 0.017 0.040 |
| F23 | -0.070 0.033 -0.030 | 0.052 -0.005 -0.033 | 0.011 -0.081 0.031 | -0.008 -0.026 -0.014 | 0.004 0.023 -0.035 |
| F24 | -0.137 0.027 -0.088 | 0.013 -0.002 0.013 | -0.033 -0.063 -0.007 | -0.056 -0.060 -0.028 | 0.025 0.033 0.011 |
| F25 | -0.037 -0.123 -0.083 | -0.010 -0.090 -0.052 | 0.018 0.108 0.107 | -0.022 0.025 0.024 | -0.002 -0.001 0.016 |
| F26 | 0.019 -0.069 0.085 | 0.102 -0.044 0.101 | 0.000 0.081 -0.059 | 0.023 -0.018 0.048 | 0.006 -0.006 0.023 |
| F27 | -0.127 -0.027 0.028 | 0.010 0.071 0.018 | -0.030 -0.059 -0.001 | 0.065 -0.092 -0.010 | -0.029 0.041 0.005 |
| F28 | -0.126 0.041 0.037 | 0.027 -0.040 -0.015 | -0.003 -0.155 -0.012 | 0.079 0.097 -0.040 | -0.040 -0.052 0.008 |
| Mg1 | -0.070 0.025 -0.016 | 0.054 -0.007 -0.030 | 0.002 -0.081 0.030 | 0.004 -0.012 0.000 | 0.005 0.027 0.034 |
| Mg2 | -0.079 0.027 0.024 | 0.046 -0.003 -0.005 | -0.009 -0.080 -0.004 | 0.010 -0.028 0.004 | -0.010 0.062 0.067 |
| Mg3 | -0.091 0.029 0.006 | 0.041 -0.004 -0.018 | -0.014 -0.101 -0.041 | 0.020 -0.025 0.051 | -0.017 0.032 0.086 |
| Mg4 | -0.080 0.035 -0.016 | 0.050 -0.005 -0.019 | -0.006 -0.088 -0.003 | 0.006 0.067 0.055 | -0.016 -0.089 0.051 |
| Mg5 | -0.072 0.044 -0.048 | 0.060 0.001 -0.021 | -0.001 -0.101 0.051 | -0.011 0.035 0.034 | -0.001 -0.023 0.038 |
| Mg6 | -0.092 0.032 0.002 | 0.041 -0.006 -0.012 | -0.011 -0.100 -0.046 | -0.100 -0.078 0.133 | 0.027 0.034 0.084 |
| Mg7 | -0.106 0.007 -0.012 | -0.003 0.020 -0.005 | -0.033 -0.077 0.002 | -0.019 0.096 0.067 | 0.005 -0.036 0.032 |
| Mg8 | -0.115 0.022 0.005 | 0.005 -0.006 -0.007 | -0.037 -0.104 -0.036 | -0.019 -0.084 0.149 | 0.004 0.021 0.082 |
| Mg9 | 0.000 -0.055 -0.025 | 0.054 -0.023 -0.026 | -0.016 0.040 0.037 | 0.010 -0.040 -0.156 | 0.001 0.011 -0.054 |
| Mg10 | 0.032 -0.018 -0.001 | 0.083 -0.024 -0.007 | 0.002 0.065 -0.012 | -0.007 -0.011 -0.097 | -0.002 0.028 -0.110 |
| Sn1 | 0.144 -0.016 0.091 | 0.224 0.042 0.260 | 0.076 0.315 0.238 | 0.056 0.061 -0.105 | 0.007 0.002 -0.030 |
| Sn2 | 0.256 0.036 0.061 | 0.447 0.039 0.039 | 0.063 0.262 -0.222 | 0.000 0.011 -0.062 | 0.001 -0.002 -0.037 |
| Sn3 | -0.253 0.014 -0.136 | -0.111 0.120 0.049 | -0.083 -0.162 -0.004 | -0.013 0.018 0.093 | 0.002 -0.018 -0.022 |
| Sn4 | -0.309 0.063 0.027 | -0.022 -0.031 -0.028 | -0.142 -0.312 -0.039 | 0.008 -0.066 0.015 | -0.016 0.115 0.154 |
| Sn5 | 0.322 -0.075 0.118 | -0.380 -0.031 0.013 | 0.052 0.210 -0.022 | -0.013 0.005 0.021 | 0.004 -0.011 -0.018 |
| Sn6 | 0.350 -0.050 -0.101 | -0.366 -0.016 -0.107 | 0.070 0.187 0.156 | 0.005 -0.054 0.020 | 0.000 0.006 -0.019 |
| Sn7 | 0.082 -0.041 0.034 | -0.147 -0.016 -0.003 | 0.071 0.018 -0.224 | -0.005 0.061 -0.053 | 0.002 0.013 -0.018 |
| Sn8 | 0.088 0.007 0.013 | -0.154 0.029 0.025 | 0.001 0.032 0.128 | 0.012 -0.011 -0.044 | 0.001 -0.012 -0.018 |

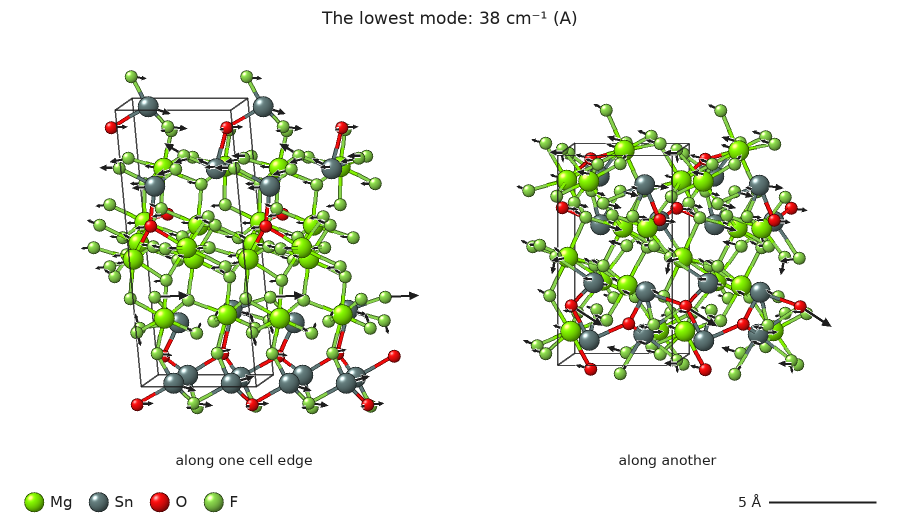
The lowest mode of ordering F1-4 (P1), at 38 cm⁻¹ (A). Its kinetic energy and motion: Sn 56%, F 34%. The arrows give the atoms' displacements, much enlarged and seen along two edges of the cell. Those under 15% of the largest are left out.

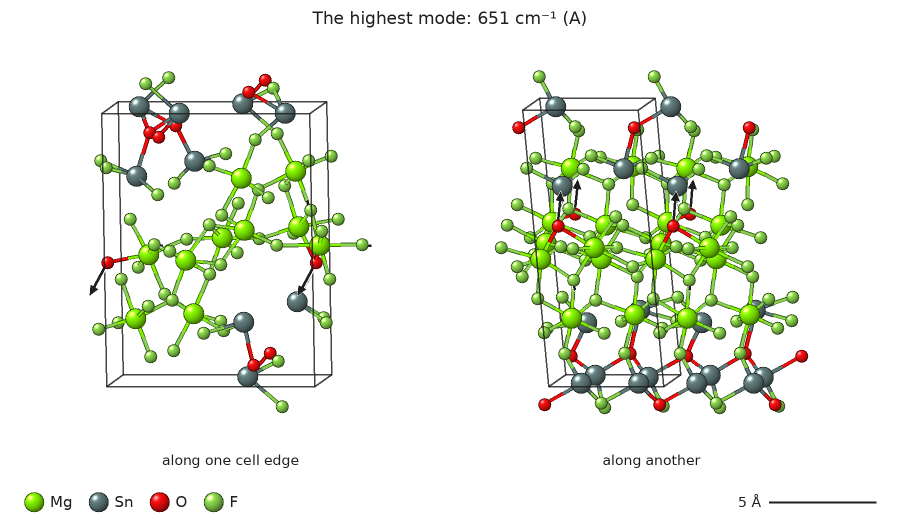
The highest mode of ordering F1-4 (P1), at 651 cm⁻¹ (A). Its kinetic energy and motion: O 79%. The arrows give the atoms' displacements, much enlarged and seen along two edges of the cell. Those under 15% of the largest are left out.

#### Convergence and error bars

To test the settings, a mode was frozen in, by 0.03 Å for the atom that moves most, in both senses. The table has its normal coordinate Q in Å √amu, and the returned forces projected on it, in eV/(Å √amu). The frequency is 521.47 times the root of (F₋ − F₊)/2Q.

| Mode | k-mesh | Cutoff (eV) | Q | F₊ | F₋ | cm⁻¹ |
| --- | --- | --- | --- | --- | --- | --- |
| 44 cm⁻¹ (A) | 4×3×2 | 500 | 0.34982 | -0.002410 | 0.002554 | 43.92 |
| 44 cm⁻¹ (A) | 7×4×3 | 500 | 0.34982 | -0.002312 | 0.002644 | 43.88 |
| 44 cm⁻¹ (A) | 4×3×2 | 650 | 0.34982 | -0.002455 | 0.002516 | 43.96 |
| 651 cm⁻¹ (A) | 4×3×2 | 500 | 0.13838 | -0.208232 | 0.223218 | 651.10 |
| 651 cm⁻¹ (A) | 7×4×3 | 500 | 0.13838 | -0.208288 | 0.223159 | 651.10 |
| 651 cm⁻¹ (A) | 4×3×2 | 650 | 0.13838 | -0.207686 | 0.223395 | 650.82 |

So the mode at 44 cm⁻¹ (A) moves by 0.04 for the finer mesh, 0.03 for the higher cutoff, 0.06 for freezing the mode in place of single atoms and 0.10 for the noise in the force constants, which add in quadrature to ±0.2 cm⁻¹.

So the mode at 651 cm⁻¹ (A) moves by 0.00 for the finer mesh, 0.28 for the higher cutoff, 0.52 for freezing the mode in place of single atoms and 0.05 for the noise in the force constants, which add in quadrature to ±0.6 cm⁻¹.

The error bars are numerical, and rounded up. They leave out the functional's own error, which is usually the larger, and all effects of temperature.

#### Against the learned potential

The search for structures calculated the same modes in its learned interatomic potential, which is neither PET-MAD nor PET-OMat, and returned the frequencies in the last column.

| Place | DFT (cm⁻¹) | Potential (cm⁻¹) |
| --- | --- | --- |
| 1 | 38 | 36 |
| 2 | 44 | 44 |
| 3 | 44 | 44 |
| 4 | 52 | 53 |
| 5 | 55 | 55 |
| 6 | 56 | 57 |
| 7 | 62 | 62 |
| 8 | 64 | 66 |
| 9 | 73 | 73 |
| 10 | 74 | 75 |
| 11 | 76 | 76 |
| 12 | 83 | 83 |
| 13 | 86 | 84 |
| 14 | 87 | 87 |
| 15 | 91 | 89 |
| 16 | 93 | 94 |
| 17 | 96 | 96 |
| 18 | 99 | 100 |
| 19 | 102 | 101 |
| 20 | 105 | 105 |
| 21 | 110 | 110 |
| 22 | 117 | 118 |
| 23 | 119 | 120 |
| 24 | 123 | 124 |
| 25 | 124 | 125 |
| 26 | 125 | 127 |
| 27 | 129 | 129 |
| 28 | 131 | 132 |
| 29 | 135 | 136 |
| 30 | 138 | 138 |
| 31 | 141 | 142 |
| 32 | 144 | 146 |
| 33 | 145 | 147 |
| 34 | 150 | 152 |
| 35 | 153 | 154 |
| 36 | 158 | 158 |
| 37 | 159 | 159 |
| 38 | 161 | 163 |
| 39 | 162 | 164 |
| 40 | 165 | 166 |
| 41 | 169 | 171 |
| 42 | 176 | 175 |
| 43 | 177 | 179 |
| 44 | 179 | 180 |
| 45 | 181 | 183 |
| 46 | 184 | 184 |
| 47 | 188 | 191 |
| 48 | 192 | 195 |
| 49 | 196 | 198 |
| 50 | 200 | 201 |
| 51 | 200 | 202 |
| 52 | 202 | 203 |
| 53 | 205 | 208 |
| 54 | 209 | 211 |
| 55 | 213 | 215 |
| 56 | 218 | 220 |
| 57 | 218 | 221 |
| 58 | 222 | 225 |
| 59 | 223 | 226 |
| 60 | 228 | 230 |
| 61 | 233 | 234 |
| 62 | 237 | 239 |
| 63 | 239 | 241 |
| 64 | 241 | 243 |
| 65 | 244 | 246 |
| 66 | 250 | 248 |
| 67 | 250 | 253 |
| 68 | 253 | 255 |
| 69 | 257 | 258 |
| 70 | 261 | 259 |
| 71 | 265 | 266 |
| 72 | 266 | 269 |
| 73 | 270 | 271 |
| 74 | 272 | 274 |
| 75 | 276 | 279 |
| 76 | 282 | 281 |
| 77 | 284 | 285 |
| 78 | 292 | 293 |
| 79 | 293 | 294 |
| 80 | 295 | 297 |
| 81 | 299 | 301 |
| 82 | 302 | 303 |
| 83 | 304 | 306 |
| 84 | 309 | 312 |
| 85 | 312 | 313 |
| 86 | 313 | 315 |
| 87 | 313 | 316 |
| 88 | 317 | 318 |
| 89 | 321 | 323 |
| 90 | 325 | 327 |
| 91 | 330 | 333 |
| 92 | 332 | 335 |
| 93 | 334 | 338 |
| 94 | 340 | 343 |
| 95 | 347 | 349 |
| 96 | 349 | 352 |
| 97 | 351 | 355 |
| 98 | 355 | 356 |
| 99 | 358 | 361 |
| 100 | 363 | 365 |
| 101 | 365 | 366 |
| 102 | 370 | 375 |
| 103 | 375 | 376 |
| 104 | 380 | 380 |
| 105 | 381 | 381 |
| 106 | 383 | 385 |
| 107 | 387 | 390 |
| 108 | 391 | 394 |
| 109 | 398 | 399 |
| 110 | 407 | 407 |
| 111 | 408 | 409 |
| 112 | 411 | 412 |
| 113 | 417 | 418 |
| 114 | 420 | 421 |
| 115 | 420 | 423 |
| 116 | 426 | 427 |
| 117 | 428 | 429 |
| 118 | 431 | 436 |
| 119 | 433 | 437 |
| 120 | 436 | 441 |
| 121 | 441 | 443 |
| 122 | 443 | 447 |
| 123 | 449 | 450 |
| 124 | 452 | 452 |
| 125 | 454 | 455 |
| 126 | 460 | 457 |
| 127 | 463 | 464 |
| 128 | 467 | 467 |
| 129 | 473 | 475 |
| 130 | 479 | 479 |
| 131 | 482 | 483 |
| 132 | 489 | 493 |
| 133 | 493 | 495 |
| 134 | 497 | 500 |
| 135 | 510 | 513 |
| 136 | 511 | 518 |
| 137 | 519 | 522 |
| 138 | 525 | 529 |
| 139 | 527 | 533 |
| 140 | 532 | 539 |
| 141 | 548 | 552 |
| 142 | 553 | 557 |
| 143 | 574 | 582 |
| 144 | 584 | 594 |
| 145 | 592 | 595 |
| 146 | 602 | 610 |
| 147 | 651 | 662 |

Paired in order of frequency, the learned potential's 147 optical modes differ from DFT's by 3 cm⁻¹ in root mean square, and by 11 at most. Above 100 cm⁻¹ the potential is 0.7% higher at the median. Its lowest is 36 cm⁻¹ and its highest 662. Each method is on its own relaxed cell.

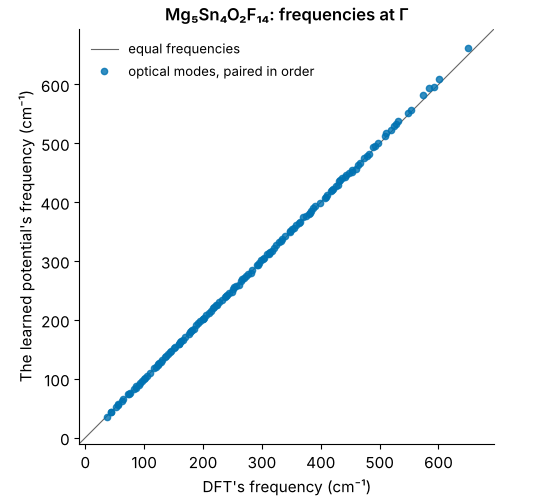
The optical frequencies at Γ of ordering F1-4 (P1), in the learned potential against DFT, paired in order of frequency and not by symmetry. An imaginary frequency is drawn as negative.

```
Our DFT code, r²SCAN+rVV10, a relaxation of the cell and the atoms: 50 atoms (P1 at rest), 4×3×2 k-points, 500 eV, 9 s on one NVIDIA H100 GPU
Our DFT code, r²SCAN+rVV10, the forces and stress at rest: 50 atoms (P1 at rest), 4×3×2 k-points, 500 eV, 4 s on one NVIDIA H100 GPU
Our DFT code, r²SCAN+rVV10, the forces of a displaced cell: 50 atoms (P1 at rest), 4×3×2 k-points, 500 eV, 4 s (median of 300 runs) on one NVIDIA H100 GPU
Our DFT code, r²SCAN+rVV10, the forces of a frozen mode: 50 atoms (P1 at rest), 4×3×2 k-points, 500 eV, 4 s (median of 4 runs) on one NVIDIA H100 GPU
Our DFT code, r²SCAN+rVV10, the forces of a frozen mode: 50 atoms (P1 at rest), 7×4×3 k-points, 500 eV, 6 s (median of 4 runs) on one NVIDIA H100 GPU
Our DFT code, r²SCAN+rVV10, the forces of a frozen mode: 50 atoms (P1 at rest), 4×3×2 k-points, 650 eV, 4 s (median of 4 runs) on one NVIDIA H100 GPU
Our DFT code, r²SCAN+rVV10, a relaxation of the cell and the atoms: 50 atoms (P1 at rest), 4×3×2 k-points, 500 eV, 8 s on one NVIDIA H100 GPU
Our DFT code, r²SCAN+rVV10, the forces and stress at rest: 50 atoms (P1 at rest), 4×3×2 k-points, 500 eV, 4 s on one NVIDIA H100 GPU
Our DFT code, r²SCAN+rVV10, the forces of a displaced cell: 50 atoms (P1 at rest), 4×3×2 k-points, 500 eV, 4 s (median of 300 runs) on one NVIDIA H100 GPU
Our DFT code, r²SCAN+rVV10, the forces of a frozen mode: 50 atoms (P1 at rest), 4×3×2 k-points, 500 eV, 5 s (median of 4 runs) on one NVIDIA H100 GPU
Our DFT code, r²SCAN+rVV10, the forces of a frozen mode: 50 atoms (P1 at rest), 7×4×3 k-points, 500 eV, 7 s (median of 4 runs) on one NVIDIA H100 GPU
Our DFT code, r²SCAN+rVV10, the forces of a frozen mode: 50 atoms (P1 at rest), 4×3×2 k-points, 650 eV, 5 s (median of 4 runs) on one NVIDIA H100 GPU
```

### Limits

Only Γ was calculated, so these modes say nothing of distortions that enlarge the cell. They are harmonic, at 0 K.

## Permittivity and Born charges: polymorph F1 of Mg5Sn4O2F14

Polymorph F1 of Mg5Sn4O2F14 has several orderings, and each that is calculated stands for those nearest to it. At 300 K, ordering F1-1 (P1) stands for 87% and ordering F1-4 (P1) stands for 13% of the polymorph.

### Ordering F1-1 (P1)

#### The electrons' response

A steady field polarises the electrons while the nuclei stay where they are. Density-functional perturbation theory gives that response, local fields included, here in r²SCAN in our DFT code, starting from a mesh of 4×2×2 k-points. The cell is the one that was relaxed for the vibrations, in r²SCAN+rVV10, and the axes are its Cartesian ones. The gap in this run is 2.40 eV.

It returned the following, as our script lays it out, with the sites numbered from 0 in the order O1, O2, O3, O4, F1, F2, F3, F4, F5, F6, F7, F8, F9, F10, F11, F12, F13, F14, F15, F16, F17, F18, F19, F20, F21, F22, F23, F24, F25, F26, F27, F28, Mg1, Mg2, Mg3, Mg4, Mg5, Mg6, Mg7, Mg8, Mg9, Mg10, Sn1, Sn2, Sn3, Sn4, Sn5, Sn6, Sn7, Sn8.

```
  ε∞ (high-frequency dielectric tensor):
        3.504443     0.025799    -0.023608
        0.025799     2.948915    -0.063624
       -0.023608    -0.063624     2.664115
  Born effective charges Z* (e; rows j = field, columns β = displacement):
    site 0:
         -2.529601     0.976402     0.536893
          0.601876    -2.093908     0.408360
          0.374828     0.396291    -2.055200
    site 1:
         -2.609162    -1.029270     0.415222
         -0.675496    -2.059208    -0.304505
          0.574123    -0.082618    -2.081200
    site 2:
         -2.618383     0.834655     0.166973
          0.280605    -2.286571     0.181561
          0.399948     0.077299    -1.836625
    site 3:
         -2.873691    -0.817734     0.402441
         -0.301337    -2.328534    -0.418096
          0.266616    -0.297371    -1.248618
    site 4:
         -1.047265    -0.030201    -0.018809
         -0.047506    -1.187742     0.057723
         -0.053394    -0.005324    -1.070903
    site 5:
         -1.073598     0.038164    -0.031519
          0.047618    -1.201175    -0.021813
         -0.060137    -0.038713    -1.017575
    site 6:
         -1.050436    -0.077861     0.035267
         -0.098031    -0.924283     0.023125
          0.017421     0.036555    -1.431265
    site 7:
         -1.048430     0.080873     0.044247
          0.107972    -0.938414     0.059133
          0.006688    -0.044539    -1.438893
    site 8:
         -1.035193    -0.066621     0.061799
         -0.080400    -0.878990    -0.026681
          0.086842     0.047941    -1.539708
    site 9:
         -1.026911     0.077237     0.031900
          0.094470    -0.926055     0.023548
          0.007641    -0.040952    -1.455352
    site 10:
         -0.982842    -0.121666     0.004299
         -0.162000    -1.121492     0.112833
         -0.026031     0.078029    -1.222082
    site 11:
         -0.986635     0.125344     0.004042
          0.163987    -1.129969    -0.087409
         -0.022676    -0.099969    -1.213124
    site 12:
         -1.095915     0.411387     0.023437
          0.198775    -1.504944     0.513878
          0.027746     0.398936    -1.217089
    site 13:
         -1.078314    -0.425589     0.030744
         -0.195313    -1.616885    -0.599646
          0.006641    -0.456667    -1.153568
    site 14:
         -1.135048    -0.535364    -0.001502
         -0.276681    -1.533459    -0.558936
          0.034758    -0.373601    -1.163928
    site 15:
         -1.268580     0.589195     0.084118
          0.591672    -1.658770    -0.192491
         -0.033796     0.068568    -0.829971
    site 16:
         -1.737085    -0.925017    -0.465711
         -0.551174    -1.491368    -0.259650
         -0.119767    -0.053498    -0.858382
    site 17:
         -0.901510    -0.034282     0.019782
         -0.030773    -1.064906     0.308406
          0.054563     0.207197    -1.642465
    site 18:
         -0.989056     0.146075    -0.001589
          0.164535    -1.077338    -0.104832
         -0.022188    -0.099129    -1.218028
    site 19:
         -0.962545    -0.127635     0.005578
         -0.150106    -1.200727    -0.010809
         -0.030651    -0.046861    -1.253045
    site 20:
         -0.935654    -0.041817     0.040501
         -0.019367    -1.061620     0.282193
          0.027598     0.212372    -1.622251
    site 21:
         -1.013857     0.025520    -0.025022
          0.022398    -0.936500     0.008284
         -0.012620     0.026291    -1.416858
    site 22:
         -1.064965     0.028479    -0.017484
          0.050757    -1.162503    -0.031640
         -0.057304    -0.003629    -1.097297
    site 23:
         -1.069271    -0.039458    -0.019450
         -0.040136    -1.128390     0.044591
         -0.046676     0.017418    -1.085980
    site 24:
         -1.467550     0.010073    -0.016912
          0.123845    -1.393711     0.472045
         -0.153462     0.709444    -1.046452
    site 25:
         -1.186104     0.509365     0.051197
          0.338987    -1.541267     0.476339
          0.008635     0.373668    -1.152985
    site 26:
         -0.904578     0.032870     0.023183
          0.010933    -1.034267    -0.221176
          0.033985    -0.202427    -1.621025
    site 27:
         -1.750827     0.924474    -0.459029
          0.572676    -1.429339     0.327407
         -0.170100     0.077468    -0.926165
    site 28:
         -2.164674    -0.431726    -0.106953
         -0.386907    -1.148276    -0.209876
         -0.173845    -0.230283    -0.823302
    site 29:
         -1.504422    -0.609655    -0.429889
         -0.500859    -1.485832    -0.374100
         -0.200331    -0.142145    -0.926191
    site 30:
         -1.346293    -0.892559     0.148837
         -0.627620    -1.676448     0.196584
         -0.084618    -0.124599    -0.835914
    site 31:
         -1.326695     0.923393     0.172837
          0.650120    -1.754543    -0.147082
         -0.100500     0.151018    -0.779121
    site 32:
          1.993145    -0.005884    -0.021220
         -0.004698     1.974260     0.056171
         -0.007494     0.009000     2.597222
    site 33:
          2.016965     0.029184    -0.029830
          0.029876     2.078036    -0.065623
         -0.040947    -0.033954     2.524596
    site 34:
          2.014764     0.020508    -0.040463
          0.024263     2.131628    -0.093327
         -0.057131    -0.019404     2.501834
    site 35:
          2.003982    -0.025606    -0.004913
         -0.001298     2.120772    -0.045216
         -0.017536     0.047370     2.467182
    site 36:
          2.165544    -0.012923    -0.008498
         -0.007071     1.970830    -0.006145
          0.056645    -0.009080     2.497382
    site 37:
          2.147773     0.006390     0.009282
         -0.039983     2.029503    -0.103490
          0.120987    -0.021760     2.520556
    site 38:
          2.257551    -0.097986    -0.076309
          0.104606     2.369916     0.078917
          0.030616     0.139291     2.304605
    site 39:
          2.257983     0.096688    -0.060359
         -0.112185     2.460335    -0.106711
          0.035662    -0.091213     2.283397
    site 40:
          2.145709    -0.017260     0.006264
         -0.038509     2.268832     0.140330
         -0.044557     0.228390     2.245171
    site 41:
          2.175094     0.053753    -0.044430
         -0.078967     2.420439    -0.086023
          0.030059    -0.084106     2.222911
    site 42:
          2.811559     0.258656     0.011373
          0.108160     2.720790     0.074083
          0.149561    -0.264219     1.864862
    site 43:
          3.101932     0.242544    -0.042345
          0.241969     2.555090    -0.147843
         -0.137132    -0.270035     2.342808
    site 44:
          2.422368    -0.541001    -0.263457
         -0.244664     2.409045    -0.074400
         -0.162245     0.221704     2.475958
    site 45:
          2.364426     0.479408    -0.247919
          0.242825     2.509135    -0.116704
         -0.169347    -0.298094     2.485087
    site 46:
          3.099222     0.053479     0.069409
          0.158673     3.013481    -0.340649
         -0.137475    -0.513329     1.651166
    site 47:
          3.110047     0.028544     0.091576
         -0.167813     3.040458     0.662314
         -0.094079     0.346290     1.797365
    site 48:
          2.752193    -0.069202     0.095542
         -0.115924     3.176125     0.609204
         -0.084460     0.293535     1.750545
    site 49:
          2.944833    -0.026341    -0.153132
          0.023222     2.728758    -0.362155
         -0.031066    -0.216555     1.747914
  Z* charge neutrality: 0.03068452 e pre-enforcement
  ε∞ is read to err by 0.000876, Z* by 0.000691 e
```

This build chooses its own k-points for the field. Its relative estimates, times the values, put the error of ε∞ at 0.000876 and that of the charges at 0.000691 e.

The principal values of the electronic permittivity ε∞ are 2.650, 2.961 and 3.506, with a mean of 3.039. Their square roots, 1.628, 1.721 and 1.873, are the refractive indices well below the gap and above the vibrations.

#### Born charges

A Born charge Z*(αβ) is the dipole along α that appears for each Å that the atom moves along β, which is also the force along β in a field along α. The charges have to sum to zero over the cell. Our DFT code's raw ones missed that by 0.031 e, which it took off itself. The printed tensors come to the following in e, for one atom of each site:

| Site | Atoms | Mean | Principal values of the symmetric part |
| --- | --- | --- | --- |
| O1 | 1 | -2.226 | -3.15 -2.42 -1.11 |
| O2 | 1 | -2.250 | -3.30 -2.25 -1.20 |
| O3 | 1 | -2.247 | -3.05 -2.12 -1.57 |
| O4 | 1 | -2.150 | -3.23 -2.22 -1.01 |
| F1 | 1 | -1.102 | -1.20 -1.10 -1.01 |
| F2 | 1 | -1.097 | -1.22 -1.10 -0.98 |
| F3 | 1 | -1.135 | -1.44 -1.09 -0.88 |
| F4 | 1 | -1.142 | -1.44 -1.10 -0.88 |
| F5 | 1 | -1.151 | -1.55 -1.05 -0.85 |
| F6 | 1 | -1.136 | -1.46 -1.07 -0.88 |
| F7 | 1 | -1.109 | -1.30 -1.15 -0.88 |
| F8 | 1 | -1.110 | -1.30 -1.15 -0.89 |
| F9 | 1 | -1.273 | -1.91 -1.16 -0.75 |
| F10 | 1 | -1.283 | -2.03 -1.12 -0.70 |
| F11 | 1 | -1.277 | -1.98 -1.16 -0.68 |
| F12 | 1 | -1.252 | -2.09 -0.85 -0.82 |
| F13 | 1 | -1.362 | -2.43 -0.91 -0.75 |
| F14 | 1 | -1.203 | -1.74 -0.97 -0.89 |
| F15 | 1 | -1.095 | -1.29 -1.14 -0.86 |
| F16 | 1 | -1.139 | -1.29 -1.23 -0.90 |
| F17 | 1 | -1.207 | -1.72 -0.97 -0.93 |
| F18 | 1 | -1.122 | -1.42 -1.02 -0.93 |
| F19 | 1 | -1.108 | -1.18 -1.12 -1.03 |
| F20 | 1 | -1.095 | -1.15 -1.11 -1.02 |
| F21 | 1 | -1.303 | -1.86 -1.44 -0.60 |
| F22 | 1 | -1.293 | -1.97 -1.20 -0.71 |
| F23 | 1 | -1.187 | -1.69 -0.97 -0.90 |
| F24 | 1 | -1.369 | -2.45 -0.87 -0.79 |
| F25 | 1 | -1.379 | -2.34 -1.09 -0.71 |
| F26 | 1 | -1.305 | -2.18 -0.95 -0.79 |
| F27 | 1 | -1.286 | -2.29 -0.83 -0.73 |
| F28 | 1 | -1.287 | -2.36 -0.79 -0.71 |
| Mg1 | 1 | 2.188 | 1.97 1.99 2.60 |
| Mg2 | 1 | 2.207 | 2.00 2.08 2.53 |
| Mg3 | 1 | 2.216 | 2.01 2.13 2.52 |
| Mg4 | 1 | 2.197 | 2.00 2.12 2.47 |
| Mg5 | 1 | 2.211 | 1.97 2.16 2.50 |
| Mg6 | 1 | 2.233 | 2.02 2.14 2.54 |
| Mg7 | 1 | 2.311 | 2.21 2.27 2.45 |
| Mg8 | 1 | 2.334 | 2.23 2.27 2.50 |
| Mg9 | 1 | 2.220 | 2.07 2.14 2.45 |
| Mg10 | 1 | 2.273 | 2.17 2.20 2.45 |
| Sn1 | 1 | 2.466 | 1.84 2.60 2.96 |
| Sn2 | 1 | 2.667 | 2.21 2.57 3.22 |
| Sn3 | 1 | 2.436 | 2.00 2.40 2.91 |
| Sn4 | 1 | 2.453 | 2.07 2.31 2.98 |
| Sn5 | 1 | 2.588 | 1.53 3.00 3.23 |
| Sn6 | 1 | 2.649 | 1.62 3.08 3.25 |
| Sn7 | 1 | 2.560 | 1.62 2.74 3.32 |
| Sn8 | 1 | 2.474 | 1.66 2.80 2.95 |

The mean Born charges are -2.22 on O (nominally -2), -1.21 on F (nominally -1), +2.24 on Mg (nominally +2) and +2.54 on Sn (nominally +2). A Born charge differs from the ion's own charge because electrons shift along the bonds as their lengths change. The nominal charges are only those assumed for the formula, and needn't be the ions' own.

#### The lattice's part

In a slow field the ions move too, along the modes that were calculated for the vibrations at Γ. A mode with the mass-weighted eigenvector e has the dipole p(α) = Σ Z*(αβ) e(β)/√m, summed over the atoms, and adds 4π(e²/4πε₀) p(α) p(β)/(V ω²) to the permittivity, where e²/4πε₀ = 14.400 eV Å.

For the mode that adds most, at 69 cm⁻¹ (A), |p|² is 0.07888 e²/amu, ω² is 0.01734 eV/Å²/amu and V is 688.23 Å³. So it adds 4π × 14.400 × 0.07888/(688.23 × 0.01734) = 1.196 to the trace, or 0.399 to the mean. All the real modes that carry a dipole follow.

| cm⁻¹ | Symmetry | Dipole p (e/√amu) | Δε xx | yy | zz | yz | xz | xy | Mean |
| --- | --- | --- | --- | --- | --- | --- | --- | --- | --- |
| 38.3 | A | 0.0629 -0.0227 0.0360 | 0.193 | 0.025 | 0.063 | -0.040 | 0.111 | -0.070 | 0.094 |
| 42.1 | A | -0.1050 0.0002 -0.0067 | 0.446 | 0.000 | 0.002 | 0.000 | 0.028 | -0.001 | 0.149 |
| 50.1 | A | -0.1724 0.0292 0.0308 | 0.845 | 0.024 | 0.027 | 0.026 | -0.151 | -0.143 | 0.299 |
| 52.7 | A | -0.0470 -0.0164 0.0195 | 0.057 | 0.007 | 0.010 | -0.008 | -0.024 | 0.020 | 0.025 |
| 55.8 | A | -0.0054 0.0162 -0.0519 | 0.001 | 0.006 | 0.062 | -0.019 | 0.006 | -0.002 | 0.023 |
| 61.6 | A | -0.2498 0.0172 -0.0012 | 1.174 | 0.006 | 0.000 | 0.000 | 0.006 | -0.081 | 0.393 |
| 64.6 | A | 0.1919 0.0306 0.0157 | 0.630 | 0.016 | 0.004 | 0.008 | 0.052 | 0.101 | 0.217 |
| 67.3 | A | -0.2003 0.0123 -0.0330 | 0.633 | 0.002 | 0.017 | -0.006 | 0.104 | -0.039 | 0.218 |
| 68.7 | A | 0.2691 -0.0262 -0.0760 | 1.098 | 0.010 | 0.088 | 0.030 | -0.310 | -0.107 | 0.399 |
| 71.9 | A | 0.0200 0.0512 0.0327 | 0.006 | 0.036 | 0.015 | 0.023 | 0.009 | 0.014 | 0.019 |
| 75.3 | A | -0.0506 0.0378 0.0017 | 0.032 | 0.018 | 0.000 | 0.001 | -0.001 | -0.024 | 0.017 |
| 78.1 | A | 0.2641 -0.0275 0.0584 | 0.818 | 0.009 | 0.040 | -0.019 | 0.181 | -0.085 | 0.289 |
| 82.6 | A | 0.1970 0.1440 0.0084 | 0.407 | 0.217 | 0.001 | 0.013 | 0.017 | 0.297 | 0.208 |
| 86.7 | A | -0.2597 -0.0343 -0.0574 | 0.641 | 0.011 | 0.031 | 0.019 | 0.142 | 0.085 | 0.228 |
| 88.3 | A | -0.2825 -0.1290 -0.0317 | 0.732 | 0.152 | 0.009 | 0.037 | 0.082 | 0.334 | 0.298 |
| 93.6 | A | -0.1770 -0.0166 0.0694 | 0.256 | 0.002 | 0.039 | -0.009 | -0.100 | 0.024 | 0.099 |
| 95.3 | A | 0.1569 0.0429 0.0271 | 0.194 | 0.014 | 0.006 | 0.009 | 0.033 | 0.053 | 0.071 |
| 95.7 | A | 0.0813 0.0133 -0.0989 | 0.052 | 0.001 | 0.076 | -0.010 | -0.063 | 0.008 | 0.043 |
| 97.6 | A | -0.0946 -0.0054 0.2218 | 0.067 | 0.000 | 0.370 | -0.009 | -0.158 | 0.004 | 0.146 |
| 103.9 | A | 0.1467 -0.0132 0.0497 | 0.143 | 0.001 | 0.016 | -0.004 | 0.048 | -0.013 | 0.053 |
| 106.5 | A | -0.0673 0.0165 -0.1294 | 0.029 | 0.002 | 0.106 | -0.013 | 0.055 | -0.007 | 0.045 |
| 110.1 | A | -0.1041 -0.0556 0.0694 | 0.064 | 0.018 | 0.028 | -0.023 | -0.043 | 0.034 | 0.037 |
| 110.8 | A | -0.0273 -0.0486 0.0030 | 0.004 | 0.014 | 0.000 | -0.001 | 0.000 | 0.008 | 0.006 |
| 118.4 | A | -0.0363 0.0455 -0.0345 | 0.007 | 0.011 | 0.006 | -0.008 | 0.006 | -0.008 | 0.008 |
| 119.5 | A | 0.0497 0.0734 -0.0315 | 0.012 | 0.027 | 0.005 | -0.012 | -0.008 | 0.018 | 0.015 |
| 123.6 | A | 0.0750 -0.0798 -0.0130 | 0.026 | 0.030 | 0.001 | 0.005 | -0.005 | -0.028 | 0.019 |
| 125.5 | A | 0.0040 0.1437 0.0929 | 0.000 | 0.094 | 0.039 | 0.061 | 0.002 | 0.003 | 0.044 |
| 127.5 | A | 0.0642 -0.0217 -0.1416 | 0.018 | 0.002 | 0.088 | 0.014 | -0.040 | -0.006 | 0.036 |
| 130.8 | A | 0.0374 -0.0525 -0.0467 | 0.006 | 0.012 | 0.009 | 0.010 | -0.007 | -0.008 | 0.009 |
| 132.3 | A | 0.0682 0.0993 -0.1926 | 0.019 | 0.040 | 0.152 | -0.078 | -0.054 | 0.028 | 0.070 |
| 135.2 | A | -0.0690 -0.1059 -0.0487 | 0.019 | 0.044 | 0.009 | 0.020 | 0.013 | 0.029 | 0.024 |
| 138.8 | A | 0.0581 0.0277 0.2117 | 0.012 | 0.003 | 0.166 | 0.022 | 0.046 | 0.006 | 0.061 |
| 139.4 | A | 0.0309 -0.1615 0.0263 | 0.004 | 0.096 | 0.003 | -0.016 | 0.003 | -0.018 | 0.034 |
| 146.5 | A | -0.1566 0.2559 -0.0450 | 0.082 | 0.218 | 0.007 | -0.038 | 0.023 | -0.133 | 0.102 |
| 147.2 | A | -0.0431 0.1240 -0.0116 | 0.006 | 0.051 | 0.000 | -0.005 | 0.002 | -0.018 | 0.019 |
| 150.1 | A | -0.0844 0.1138 -0.1063 | 0.023 | 0.041 | 0.036 | -0.038 | 0.028 | -0.030 | 0.033 |
| 153.0 | A | 0.1020 -0.0552 -0.1064 | 0.032 | 0.009 | 0.035 | 0.018 | -0.033 | -0.017 | 0.025 |
| 155.9 | A | 0.0301 0.0983 0.0465 | 0.003 | 0.028 | 0.006 | 0.013 | 0.004 | 0.009 | 0.012 |
| 158.3 | A | 0.0524 -0.0148 0.1304 | 0.008 | 0.001 | 0.049 | -0.006 | 0.019 | -0.002 | 0.019 |
| 161.8 | A | -0.0565 0.1223 0.0901 | 0.009 | 0.041 | 0.022 | 0.030 | -0.014 | -0.019 | 0.024 |
| 167.5 | A | -0.1680 -0.1440 -0.0515 | 0.072 | 0.053 | 0.007 | 0.019 | 0.022 | 0.062 | 0.044 |
| 170.0 | A | 0.0047 0.0205 0.0905 | 0.000 | 0.001 | 0.020 | 0.005 | 0.001 | 0.000 | 0.007 |
| 172.7 | A | 0.0733 0.1852 0.1077 | 0.013 | 0.082 | 0.028 | 0.048 | 0.019 | 0.033 | 0.041 |
| 177.4 | A | 0.1534 -0.0361 0.1868 | 0.053 | 0.003 | 0.079 | -0.015 | 0.065 | -0.013 | 0.045 |
| 178.7 | A | -0.0295 -0.0199 0.1294 | 0.002 | 0.001 | 0.037 | -0.006 | -0.009 | 0.001 | 0.013 |
| 180.9 | A | 0.0716 -0.0164 0.0288 | 0.011 | 0.001 | 0.002 | -0.001 | 0.004 | -0.003 | 0.005 |
| 183.5 | A | -0.0303 -0.1046 0.0700 | 0.002 | 0.023 | 0.010 | -0.016 | -0.005 | 0.007 | 0.012 |
| 184.8 | A | -0.2112 0.0633 0.1187 | 0.093 | 0.008 | 0.029 | 0.016 | -0.052 | -0.028 | 0.044 |
| 188.3 | A | 0.1150 -0.0757 0.0556 | 0.027 | 0.012 | 0.006 | -0.008 | 0.013 | -0.018 | 0.015 |
| 191.3 | A | -0.0067 -0.1845 0.0898 | 0.000 | 0.067 | 0.016 | -0.032 | -0.001 | 0.002 | 0.027 |
| 196.3 | A | 0.1104 0.0283 0.0250 | 0.023 | 0.001 | 0.001 | 0.001 | 0.005 | 0.006 | 0.008 |
| 200.8 | A | -0.0692 -0.0421 0.1628 | 0.009 | 0.003 | 0.047 | -0.012 | -0.020 | 0.005 | 0.020 |
| 202.5 | A | 0.3419 -0.0659 0.0372 | 0.204 | 0.008 | 0.002 | -0.004 | 0.022 | -0.039 | 0.071 |
| 206.3 | A | 0.2022 -0.1015 -0.0820 | 0.069 | 0.017 | 0.011 | 0.014 | -0.028 | -0.034 | 0.032 |
| 207.6 | A | 0.2673 -0.1050 -0.0569 | 0.118 | 0.018 | 0.005 | 0.010 | -0.025 | -0.047 | 0.047 |
| 213.3 | A | 0.0902 -0.0526 -0.0962 | 0.013 | 0.004 | 0.015 | 0.008 | -0.014 | -0.007 | 0.011 |
| 217.3 | A | -0.1242 -0.4508 -0.0168 | 0.023 | 0.308 | 0.000 | 0.011 | 0.003 | 0.085 | 0.110 |
| 219.7 | A | -0.3225 0.0754 -0.1270 | 0.154 | 0.008 | 0.024 | -0.014 | 0.061 | -0.036 | 0.062 |
| 222.1 | A | -0.0910 -0.0400 0.0712 | 0.012 | 0.002 | 0.007 | -0.004 | -0.009 | 0.005 | 0.007 |
| 225.9 | A | 0.0298 -0.2462 0.0663 | 0.001 | 0.085 | 0.006 | -0.023 | 0.003 | -0.010 | 0.031 |
| 227.7 | A | 0.1438 0.3363 0.0647 | 0.029 | 0.156 | 0.006 | 0.030 | 0.013 | 0.067 | 0.063 |
| 229.0 | A | -0.0887 0.2817 0.2157 | 0.011 | 0.108 | 0.063 | 0.083 | -0.026 | -0.034 | 0.061 |
| 233.9 | A | -0.0311 -0.0811 0.0162 | 0.001 | 0.009 | 0.000 | -0.002 | -0.001 | 0.003 | 0.003 |
| 238.6 | A | -0.0716 0.0233 0.1950 | 0.006 | 0.001 | 0.048 | 0.006 | -0.018 | -0.002 | 0.018 |
| 243.7 | A | -0.1032 0.1509 0.0867 | 0.013 | 0.027 | 0.009 | 0.016 | -0.011 | -0.019 | 0.016 |
| 244.9 | A | 0.0977 -0.0287 0.1501 | 0.011 | 0.001 | 0.027 | -0.005 | 0.017 | -0.003 | 0.013 |
| 249.0 | A | -0.0667 0.1592 0.0625 | 0.005 | 0.029 | 0.005 | 0.011 | -0.005 | -0.012 | 0.013 |
| 250.2 | A | 0.0841 0.0096 0.0240 | 0.008 | 0.000 | 0.001 | 0.000 | 0.002 | 0.001 | 0.003 |
| 251.0 | A | -0.1298 0.4396 -0.1924 | 0.019 | 0.219 | 0.042 | -0.096 | 0.028 | -0.065 | 0.093 |
| 255.1 | A | 0.1383 0.1522 0.0835 | 0.021 | 0.025 | 0.008 | 0.014 | 0.013 | 0.023 | 0.018 |
| 261.8 | A | -0.1944 -0.2520 -0.0261 | 0.039 | 0.066 | 0.001 | 0.007 | 0.005 | 0.051 | 0.035 |
| 265.8 | A | 0.0607 0.0610 0.0399 | 0.004 | 0.004 | 0.002 | 0.002 | 0.002 | 0.004 | 0.003 |
| 266.0 | A | -0.0478 0.0405 -0.0952 | 0.002 | 0.002 | 0.009 | -0.004 | 0.005 | -0.002 | 0.004 |
| 272.4 | A | 0.0610 -0.0223 0.0357 | 0.004 | 0.000 | 0.001 | -0.001 | 0.002 | -0.001 | 0.002 |
| 274.2 | A | -0.2896 -0.0685 -0.0244 | 0.080 | 0.004 | 0.001 | 0.002 | 0.007 | 0.019 | 0.028 |
| 281.1 | A | 0.0064 0.1660 -0.0907 | 0.000 | 0.025 | 0.007 | -0.014 | -0.001 | 0.001 | 0.011 |
| 283.8 | A | 0.1799 0.1366 -0.0477 | 0.029 | 0.017 | 0.002 | -0.006 | -0.008 | 0.022 | 0.016 |
| 286.2 | A | 0.0583 -0.0166 0.0604 | 0.003 | 0.000 | 0.003 | -0.001 | 0.003 | -0.001 | 0.002 |
| 290.6 | A | -0.0482 0.3911 -0.0146 | 0.002 | 0.129 | 0.000 | -0.005 | 0.001 | -0.016 | 0.044 |
| 293.0 | A | 0.0542 -0.2184 -0.0862 | 0.002 | 0.040 | 0.006 | 0.016 | -0.004 | -0.010 | 0.016 |
| 296.0 | A | -0.1195 0.0273 -0.1501 | 0.012 | 0.001 | 0.018 | -0.003 | 0.015 | -0.003 | 0.010 |
| 300.7 | A | -0.0178 -0.0651 -0.0384 | 0.000 | 0.003 | 0.001 | 0.002 | 0.001 | 0.001 | 0.002 |
| 304.3 | A | -0.1585 0.3892 0.1737 | 0.019 | 0.117 | 0.023 | 0.052 | -0.021 | -0.048 | 0.053 |
| 307.3 | A | -0.0033 0.2440 0.0246 | 0.000 | 0.045 | 0.000 | 0.005 | 0.000 | -0.001 | 0.015 |
| 311.1 | A | -0.2319 0.3327 0.0989 | 0.040 | 0.082 | 0.007 | 0.024 | -0.017 | -0.057 | 0.043 |
| 312.8 | A | 0.0491 -0.1299 -0.1673 | 0.002 | 0.012 | 0.020 | 0.016 | -0.006 | -0.005 | 0.012 |
| 313.5 | A | -0.1221 -0.3284 0.2030 | 0.011 | 0.078 | 0.030 | -0.049 | -0.018 | 0.029 | 0.040 |
| 315.7 | A | -0.3045 -0.1802 0.3162 | 0.067 | 0.023 | 0.072 | -0.041 | -0.069 | 0.039 | 0.054 |
| 316.6 | A | 0.0461 0.2266 -0.1746 | 0.002 | 0.037 | 0.022 | -0.028 | -0.006 | 0.007 | 0.020 |
| 324.0 | A | -0.1103 -0.1293 0.1974 | 0.008 | 0.011 | 0.027 | -0.017 | -0.015 | 0.010 | 0.015 |
| 325.8 | A | -0.0783 0.0635 -0.0288 | 0.004 | 0.003 | 0.001 | -0.001 | 0.002 | -0.003 | 0.002 |
| 330.9 | A | 0.1022 0.0157 0.2367 | 0.007 | 0.000 | 0.037 | 0.002 | 0.016 | 0.001 | 0.015 |
| 335.9 | A | -0.1243 -0.0222 -0.3079 | 0.010 | 0.000 | 0.060 | 0.004 | 0.024 | 0.002 | 0.023 |
| 338.5 | A | 0.0669 -0.0183 -0.1884 | 0.003 | 0.000 | 0.022 | 0.002 | -0.008 | -0.001 | 0.008 |
| 343.4 | A | 0.1192 0.1814 0.0200 | 0.009 | 0.020 | 0.000 | 0.002 | 0.001 | 0.013 | 0.010 |
| 355.2 | A | 0.1768 0.0432 0.2226 | 0.018 | 0.001 | 0.028 | 0.005 | 0.022 | 0.004 | 0.016 |
| 358.3 | A | 0.4313 -0.2219 -0.0759 | 0.104 | 0.027 | 0.003 | 0.009 | -0.018 | -0.053 | 0.045 |
| 359.4 | A | 0.4121 0.3283 0.0073 | 0.094 | 0.060 | 0.000 | 0.001 | 0.002 | 0.075 | 0.051 |
| 363.7 | A | 0.2528 -0.0726 0.0082 | 0.035 | 0.003 | 0.000 | 0.000 | 0.001 | -0.010 | 0.012 |
| 365.6 | A | 0.6425 -0.1714 -0.0188 | 0.221 | 0.016 | 0.000 | 0.002 | -0.006 | -0.059 | 0.079 |
| 367.3 | A | -0.3551 -0.0324 0.0573 | 0.067 | 0.001 | 0.002 | -0.001 | -0.011 | 0.006 | 0.023 |
| 370.7 | A | -0.2255 -0.1622 0.2232 | 0.026 | 0.014 | 0.026 | -0.019 | -0.026 | 0.019 | 0.022 |
| 373.4 | A | 0.1439 -0.0045 0.4095 | 0.011 | 0.000 | 0.086 | -0.001 | 0.030 | 0.000 | 0.032 |
| 381.7 | A | 0.2090 0.2173 0.1842 | 0.021 | 0.023 | 0.017 | 0.020 | 0.019 | 0.022 | 0.020 |
| 386.9 | A | -0.2583 0.1881 -0.0952 | 0.032 | 0.017 | 0.004 | -0.009 | 0.012 | -0.023 | 0.018 |
| 390.5 | A | -0.0316 0.2465 -0.3109 | 0.000 | 0.028 | 0.045 | -0.036 | 0.005 | -0.004 | 0.025 |
| 392.6 | A | 0.2662 0.0417 0.3519 | 0.033 | 0.001 | 0.057 | 0.007 | 0.043 | 0.005 | 0.030 |
| 402.3 | A | -0.1712 0.5492 -0.0556 | 0.013 | 0.133 | 0.001 | -0.013 | 0.004 | -0.042 | 0.049 |
| 405.1 | A | -0.2698 -0.5194 0.2219 | 0.032 | 0.118 | 0.021 | -0.050 | -0.026 | 0.061 | 0.057 |
| 409.2 | A | 0.4196 -0.2371 0.6596 | 0.075 | 0.024 | 0.186 | -0.067 | 0.118 | -0.042 | 0.095 |
| 412.2 | A | -0.5161 -0.3260 -0.9790 | 0.112 | 0.045 | 0.403 | 0.134 | 0.213 | 0.071 | 0.187 |
| 414.1 | A | 0.3949 -0.1866 0.8069 | 0.065 | 0.015 | 0.272 | -0.063 | 0.133 | -0.031 | 0.117 |
| 418.5 | A | -0.0538 0.0077 0.0959 | 0.001 | 0.000 | 0.004 | 0.000 | -0.002 | 0.000 | 0.002 |
| 424.2 | A | 0.1428 0.0290 -0.0385 | 0.008 | 0.000 | 0.001 | 0.000 | -0.002 | 0.002 | 0.003 |
| 425.6 | A | 0.3187 0.2492 0.1488 | 0.040 | 0.025 | 0.009 | 0.015 | 0.019 | 0.031 | 0.024 |
| 429.0 | A | -0.0519 0.3386 0.2231 | 0.001 | 0.045 | 0.019 | 0.029 | -0.005 | -0.007 | 0.022 |
| 430.0 | A | 0.3116 0.2321 -0.1873 | 0.038 | 0.021 | 0.014 | -0.017 | -0.023 | 0.028 | 0.024 |
| 432.2 | A | 0.7701 -0.0828 -0.3619 | 0.227 | 0.003 | 0.050 | 0.011 | -0.107 | -0.024 | 0.093 |
| 435.3 | A | -1.1599 -0.2147 0.2059 | 0.508 | 0.017 | 0.016 | -0.017 | -0.090 | 0.094 | 0.180 |
| 441.6 | A | -0.2451 0.1022 -0.0354 | 0.022 | 0.004 | 0.000 | -0.001 | 0.003 | -0.009 | 0.009 |
| 443.8 | A | 0.5198 0.1350 -0.3230 | 0.098 | 0.007 | 0.038 | -0.016 | -0.061 | 0.025 | 0.048 |
| 445.9 | A | -0.1882 0.0681 -0.1292 | 0.013 | 0.002 | 0.006 | -0.003 | 0.009 | -0.005 | 0.007 |
| 448.8 | A | -0.1623 -0.3521 0.4694 | 0.009 | 0.044 | 0.078 | -0.059 | -0.027 | 0.020 | 0.044 |
| 453.8 | A | -0.4279 -0.2373 0.2395 | 0.064 | 0.020 | 0.020 | -0.020 | -0.036 | 0.035 | 0.034 |
| 458.4 | A | 0.0608 -0.5942 0.1478 | 0.001 | 0.120 | 0.007 | -0.030 | 0.003 | -0.012 | 0.043 |
| 462.3 | A | -0.0171 -0.2316 0.0677 | 0.000 | 0.018 | 0.002 | -0.005 | 0.000 | 0.001 | 0.007 |
| 462.8 | A | -0.2562 1.0578 0.1324 | 0.022 | 0.374 | 0.006 | 0.047 | -0.011 | -0.090 | 0.134 |
| 466.1 | A | -0.1355 0.5767 -0.0324 | 0.006 | 0.109 | 0.000 | -0.006 | 0.001 | -0.026 | 0.039 |
| 472.9 | A | 0.2075 -0.1066 -0.1030 | 0.014 | 0.004 | 0.003 | 0.004 | -0.007 | -0.007 | 0.007 |
| 476.9 | A | -0.0869 0.2945 0.3691 | 0.002 | 0.027 | 0.043 | 0.034 | -0.010 | -0.008 | 0.024 |
| 478.9 | A | -0.1743 -0.0381 0.0780 | 0.009 | 0.000 | 0.002 | -0.001 | -0.004 | 0.002 | 0.004 |
| 484.8 | A | -0.0286 0.4007 0.2093 | 0.000 | 0.049 | 0.013 | 0.026 | -0.002 | -0.003 | 0.021 |
| 489.8 | A | 0.1808 -0.2063 -0.5886 | 0.010 | 0.013 | 0.103 | 0.036 | -0.032 | -0.011 | 0.042 |
| 494.5 | A | 0.0265 -0.2790 -0.2324 | 0.000 | 0.023 | 0.016 | 0.019 | -0.002 | -0.002 | 0.013 |
| 498.1 | A | -0.0849 -0.0492 0.0247 | 0.002 | 0.001 | 0.000 | 0.000 | -0.001 | 0.001 | 0.001 |
| 503.8 | A | -0.0303 0.1225 -0.1739 | 0.000 | 0.004 | 0.009 | -0.006 | 0.001 | -0.001 | 0.004 |
| 511.9 | A | 0.1260 -0.2599 -0.4055 | 0.004 | 0.018 | 0.045 | 0.029 | -0.014 | -0.009 | 0.023 |
| 514.0 | A | -0.1471 -0.0545 0.5098 | 0.006 | 0.001 | 0.070 | -0.008 | -0.020 | 0.002 | 0.026 |
| 528.4 | A | 0.1363 0.1680 -0.1278 | 0.005 | 0.007 | 0.004 | -0.005 | -0.004 | 0.006 | 0.005 |
| 536.4 | A | -0.1347 0.0428 0.0263 | 0.005 | 0.000 | 0.000 | 0.000 | -0.001 | -0.001 | 0.002 |
| 545.0 | A | -0.0725 0.2608 -0.0185 | 0.001 | 0.016 | 0.000 | -0.001 | 0.000 | -0.005 | 0.006 |
| 548.1 | A | -0.0295 0.5407 -0.1233 | 0.000 | 0.070 | 0.004 | -0.016 | 0.001 | -0.004 | 0.024 |
| 556.3 | A | 0.1269 -0.0423 -0.1828 | 0.004 | 0.000 | 0.008 | 0.002 | -0.005 | -0.001 | 0.004 |
| 575.1 | A | 0.3133 0.1155 -0.3382 | 0.021 | 0.003 | 0.025 | -0.008 | -0.023 | 0.008 | 0.016 |
| 577.0 | A | 0.0593 0.1155 0.1753 | 0.001 | 0.003 | 0.007 | 0.004 | 0.002 | 0.001 | 0.003 |
| 596.2 | A | -0.2858 -0.2259 0.0970 | 0.016 | 0.010 | 0.002 | -0.004 | -0.006 | 0.013 | 0.010 |
| 598.7 | A | 0.0494 -0.0507 -0.2124 | 0.000 | 0.001 | 0.009 | 0.002 | -0.002 | 0.000 | 0.003 |

With ε∞, the static permittivity is:

```
15.807   0.265   0.026
 0.265   7.874  -0.095
 0.026  -0.095   7.027
```

Its principal values are 7.02, 7.88 and 15.82, with a mean of 10.24, of which the lattice gives 70%. It is the value at fixed cell shape, harmonic and at 0 K.

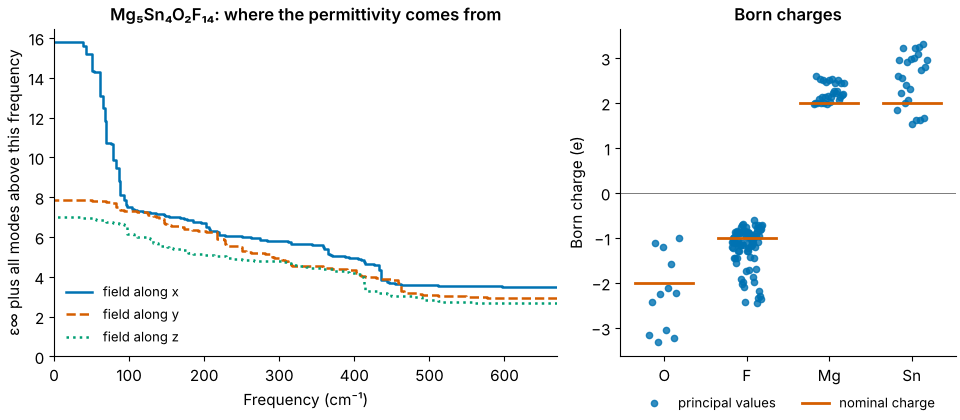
Left: the diagonal entries of the permittivity of ordering F1-1 (P1), as ε∞ plus what each real polar mode adds, summed from the highest mode down, so that they reach the static values at zero frequency. Right: the three principal values of the Born charge of each site, by element.

#### Longitudinal modes

A long longitudinal wave of polarisation carries its own field, which stiffens it. For a wave along the unit vector q, the dynamical matrix gains 4π(e²/4πε₀) (q·p)(q·p)′/(V q·ε∞·q) between any two polar modes. The table has the polar modes' frequencies in cm⁻¹, in order, without that field and for waves along each axis. A row needn't be one mode throughout, since the field mixes them.

| No field | q along x | q along y | q along z |
| --- | --- | --- | --- |
| 38.3 | 38.4 | 38.3 | 38.4 |
| 42.1 | 42.5 | 42.1 | 42.1 |
| 50.1 | 51.1 | 50.2 | 50.2 |
| 52.7 | 52.8 | 52.7 | 52.7 |
| 55.8 | 55.8 | 55.9 | 56.1 |
| 61.6 | 62.7 | 61.7 | 61.6 |
| 64.6 | 65.4 | 64.7 | 64.6 |
| 67.3 | 67.8 | 67.3 | 67.3 |
| 68.7 | 71.8 | 68.7 | 69.1 |
| 71.9 | 72.3 | 72.1 | 72.0 |
| 75.3 | 75.4 | 75.4 | 75.3 |
| 78.1 | 80.0 | 78.1 | 78.3 |
| 82.6 | 83.7 | 83.5 | 82.6 |
| 86.7 | 87.5 | 86.8 | 86.9 |
| 88.3 | 92.1 | 89.3 | 88.4 |
| 93.6 | 94.6 | 93.6 | 93.7 |
| 95.3 | 95.6 | 95.4 | 95.3 |
| 95.7 | 97.3 | 95.7 | 95.9 |
| 97.6 | 101.9 | 97.6 | 100.1 |
| 103.9 | 106.1 | 103.9 | 104.0 |
| 106.5 | 108.4 | 106.6 | 107.6 |
| 110.1 | 110.7 | 110.2 | 110.5 |
| 110.8 | 113.4 | 110.9 | 110.8 |
| 118.4 | 118.6 | 118.5 | 118.5 |
| 119.5 | 119.8 | 119.6 | 119.5 |
| 123.6 | 124.0 | 123.8 | 123.6 |
| 125.5 | 125.5 | 126.2 | 125.8 |
| 127.5 | 127.8 | 127.5 | 128.2 |
| 130.8 | 130.9 | 130.9 | 130.9 |
| 132.3 | 132.6 | 132.6 | 133.7 |
| 135.2 | 135.5 | 135.5 | 135.3 |
| 138.8 | 139.0 | 138.8 | 139.3 |
| 139.4 | 139.4 | 140.0 | 141.3 |
| 146.5 | 147.1 | 147.0 | 146.6 |
| 147.2 | 147.6 | 148.7 | 147.2 |
| 150.1 | 150.4 | 151.0 | 150.6 |
| 153.0 | 153.4 | 153.1 | 153.5 |
| 155.9 | 156.0 | 156.3 | 156.0 |
| 158.3 | 158.4 | 158.3 | 159.0 |
| 161.8 | 161.9 | 162.3 | 162.2 |
| 167.5 | 168.4 | 168.1 | 167.6 |
| 170.0 | 170.0 | 170.0 | 170.2 |
| 172.7 | 172.9 | 173.8 | 173.1 |
| 177.4 | 177.9 | 177.4 | 178.1 |
| 178.7 | 178.7 | 178.7 | 179.9 |
| 180.9 | 181.0 | 180.9 | 181.0 |
| 183.5 | 183.5 | 183.7 | 183.6 |
| 184.8 | 185.8 | 184.9 | 185.5 |
| 188.3 | 188.7 | 188.4 | 188.4 |
| 191.3 | 191.3 | 192.1 | 191.6 |
| 196.3 | 196.5 | 196.3 | 196.3 |
| 200.8 | 200.8 | 200.8 | 201.6 |
| 202.5 | 204.1 | 202.6 | 202.6 |
| 206.3 | 206.8 | 206.4 | 206.5 |
| 207.6 | 210.6 | 207.8 | 207.8 |
| 213.3 | 213.6 | 213.3 | 213.5 |
| 217.3 | 217.6 | 219.4 | 217.3 |
| 219.7 | 221.8 | 220.3 | 220.1 |
| 222.1 | 223.9 | 222.1 | 222.2 |
| 225.9 | 226.0 | 226.4 | 226.0 |
| 227.7 | 228.4 | 228.5 | 227.7 |
| 229.0 | 229.9 | 233.1 | 230.4 |
| 233.9 | 234.0 | 234.8 | 233.9 |
| 238.6 | 238.7 | 238.6 | 239.6 |
| 243.7 | 243.9 | 244.1 | 243.8 |
| 244.9 | 245.2 | 245.0 | 245.6 |
| 249.0 | 249.1 | 249.2 | 249.1 |
| 250.2 | 250.3 | 250.2 | 250.2 |
| 251.0 | 251.5 | 254.2 | 252.2 |
| 255.1 | 255.6 | 257.0 | 255.4 |
| 261.8 | 262.6 | 264.1 | 261.8 |
| 265.8 | 265.8 | 265.9 | 265.8 |
| 266.0 | 266.1 | 266.2 | 266.3 |
| 272.4 | 272.5 | 272.4 | 272.4 |
| 274.2 | 275.9 | 274.3 | 274.2 |
| 281.1 | 281.1 | 281.5 | 281.2 |
| 283.8 | 284.5 | 284.1 | 283.9 |
| 286.2 | 286.3 | 286.2 | 286.3 |
| 290.6 | 290.7 | 292.1 | 290.6 |
| 293.0 | 293.1 | 294.8 | 293.1 |
| 296.0 | 296.3 | 296.1 | 296.4 |
| 300.7 | 300.7 | 300.7 | 300.7 |
| 304.3 | 304.6 | 305.7 | 304.7 |
| 307.3 | 307.3 | 308.3 | 307.3 |
| 311.1 | 311.7 | 312.1 | 311.2 |
| 312.8 | 312.8 | 312.9 | 312.9 |
| 313.5 | 313.6 | 315.1 | 313.9 |
| 315.7 | 316.6 | 316.2 | 316.3 |
| 316.6 | 317.4 | 322.4 | 318.4 |
| 324.0 | 324.2 | 325.4 | 324.7 |
| 325.8 | 325.9 | 326.9 | 325.9 |
| 330.9 | 331.1 | 331.0 | 331.7 |
| 335.9 | 336.1 | 335.9 | 337.2 |
| 338.5 | 338.6 | 338.5 | 339.8 |
| 343.4 | 343.6 | 344.2 | 343.4 |
| 355.2 | 355.3 | 355.2 | 355.8 |
| 358.3 | 358.8 | 358.6 | 358.4 |
| 359.4 | 360.8 | 361.6 | 359.4 |
| 363.7 | 364.0 | 363.9 | 363.7 |
| 365.6 | 366.9 | 366.3 | 365.6 |
| 367.3 | 370.1 | 367.3 | 367.3 |
| 370.7 | 372.9 | 371.2 | 371.0 |
| 373.4 | 375.8 | 373.4 | 375.2 |
| 381.7 | 382.4 | 382.2 | 382.0 |
| 386.9 | 387.8 | 387.3 | 387.0 |
| 390.5 | 390.5 | 391.2 | 391.0 |
| 392.6 | 393.5 | 392.6 | 393.7 |
| 402.3 | 402.5 | 403.6 | 402.3 |
| 405.1 | 405.5 | 408.1 | 405.3 |
| 409.2 | 409.9 | 410.4 | 409.9 |
| 412.2 | 413.2 | 413.6 | 413.4 |
| 414.1 | 416.6 | 417.0 | 418.4 |
| 418.5 | 418.5 | 418.5 | 424.2 |
| 424.2 | 424.3 | 424.2 | 425.3 |
| 425.6 | 426.0 | 426.2 | 427.9 |
| 429.0 | 429.0 | 429.6 | 429.7 |
| 430.0 | 430.2 | 431.6 | 431.1 |
| 432.2 | 433.2 | 432.5 | 434.8 |
| 435.3 | 441.3 | 436.1 | 440.8 |
| 441.6 | 442.8 | 441.7 | 441.6 |
| 443.8 | 445.8 | 444.0 | 445.4 |
| 445.9 | 448.7 | 445.9 | 446.5 |
| 448.8 | 452.6 | 449.6 | 453.1 |
| 453.8 | 458.3 | 454.1 | 458.0 |
| 458.4 | 462.1 | 459.3 | 461.9 |
| 462.3 | 462.3 | 462.3 | 462.4 |
| 462.8 | 465.9 | 465.4 | 466.1 |
| 466.1 | 472.3 | 472.9 | 468.8 |
| 472.9 | 476.8 | 476.2 | 473.2 |
| 476.9 | 478.5 | 478.9 | 478.8 |
| 478.9 | 484.8 | 483.0 | 480.9 |
| 484.8 | 489.0 | 489.3 | 485.5 |
| 489.8 | 494.5 | 493.5 | 493.9 |
| 494.5 | 497.9 | 498.1 | 498.1 |
| 498.1 | 503.8 | 503.5 | 502.0 |
| 503.8 | 510.6 | 510.0 | 505.7 |
| 511.9 | 513.2 | 514.0 | 512.8 |
| 514.0 | 526.1 | 526.1 | 528.0 |
| 528.4 | 533.6 | 533.4 | 536.4 |
| 536.4 | 542.0 | 536.6 | 545.0 |
| 545.0 | 546.4 | 545.7 | 546.6 |
| 548.1 | 548.3 | 556.3 | 553.0 |
| 556.3 | 557.8 | 573.3 | 563.5 |
| 575.1 | 576.9 | 576.3 | 576.6 |
| 577.0 | 581.0 | 587.0 | 590.7 |
| 596.2 | 598.6 | 598.6 | 596.7 |
| 598.7 | 601.9 | 607.0 | 610.6 |

The Lyddane–Sachs–Teller relation checks the bookkeeping: the product of the squared frequencies with the field, over that without it, has to equal ε(0)/ε∞ along q. Along x the product is 4.511, and 15.807/3.504 = 4.511. Along y the product is 2.670, and 7.874/2.949 = 2.670. Along z the product is 2.638, and 7.027/2.664 = 2.638.

Over all directions the highest polar vibration reaches 616 cm⁻¹, against 599 without the field.

#### Error bars

The mean of ε∞ is 3.04 ± 0.01. Worked out again, it changes by 0.001 with ε∞ raised by the program's estimate of its error.

The mean static permittivity is 10.24 ± 0.02. Worked out again, it changes by 0.015 with every frequency raised by 0.04%, as the tests moved the first frozen mode, with its noise added in quadrature; by 0.003 with the Born charges raised by the program's estimate of their error; by 0.001 with ε∞ raised by the program's estimate of its error. In quadrature those give 0.015.

The error bars are numerical, and rounded up. They leave out the functional's own error, which is usually the larger, and all effects of temperature.

### Ordering F1-4 (P1)

#### The electrons' response

A steady field polarises the electrons while the nuclei stay where they are. Density-functional perturbation theory gives that response, local fields included, here in r²SCAN in our DFT code, starting from a mesh of 4×2×2 k-points. The cell is the one that was relaxed for the vibrations, in r²SCAN+rVV10, and the axes are its Cartesian ones. The gap in this run is 2.68 eV.

It returned the following, as our script lays it out, with the sites numbered from 0 in the order O1, O2, O3, O4, F1, F2, F3, F4, F5, F6, F7, F8, F9, F10, F11, F12, F13, F14, F15, F16, F17, F18, F19, F20, F21, F22, F23, F24, F25, F26, F27, F28, Mg1, Mg2, Mg3, Mg4, Mg5, Mg6, Mg7, Mg8, Mg9, Mg10, Sn1, Sn2, Sn3, Sn4, Sn5, Sn6, Sn7, Sn8.

```
  ε∞ (high-frequency dielectric tensor):
        3.465861    -0.050528    -0.047915
       -0.050528     2.985418     0.094017
       -0.047915     0.094017     2.725179
  Born effective charges Z* (e; rows j = field, columns β = displacement):
    site 0:
         -1.969021     1.041067     0.570535
          0.945980    -2.251711     0.322617
          0.589889     0.232542    -2.316421
    site 1:
         -2.259955    -1.114540     0.157608
         -0.498602    -2.049685    -0.331125
          0.260925    -0.239512    -2.090433
    site 2:
         -2.617975     0.949223     0.570680
          0.295457    -2.109021     0.677131
          0.494347     0.539147    -1.453947
    site 3:
         -1.005267     0.166346     0.168752
          0.094436    -1.666765    -0.752480
          0.151375    -0.811862    -2.742602
    site 4:
         -1.922440    -1.183561     0.131158
         -0.839995    -1.838486    -0.217262
          0.083891    -0.252052    -1.021808
    site 5:
         -1.055982     0.016086    -0.015688
          0.041300    -1.184394    -0.069981
         -0.037529    -0.024357    -1.038652
    site 6:
         -1.051460    -0.037865    -0.046957
         -0.101467    -1.287455    -0.011670
         -0.134875    -0.118170    -1.033791
    site 7:
         -1.048892     0.089446     0.030704
          0.109282    -0.951676    -0.003203
          0.014393    -0.047713    -1.384205
    site 8:
         -1.136141    -0.101996     0.057796
         -0.099684    -0.931456    -0.023600
          0.011420     0.045833    -1.279239
    site 9:
         -1.036087     0.079815     0.041258
          0.068832    -0.897541     0.055253
          0.068861    -0.050547    -1.440804
    site 10:
         -1.019831    -0.115097     0.024008
         -0.151791    -0.922706    -0.096155
         -0.067095     0.031069    -1.626838
    site 11:
         -0.980816     0.121792     0.002738
          0.157711    -1.113020    -0.089295
         -0.029191    -0.065634    -1.186058
    site 12:
         -0.993837    -0.119338     0.004334
         -0.153605    -1.152796     0.144834
         -0.014147     0.118052    -1.160604
    site 13:
         -1.195119    -0.544833     0.058068
         -0.241531    -1.444524    -0.445610
          0.065249    -0.432324    -1.295116
    site 14:
         -1.191370     0.550996     0.047034
          0.233798    -1.379992     0.487654
          0.018137     0.472669    -1.336100
    site 15:
         -1.258476     0.623882     0.138396
          0.385535    -1.600157     0.467564
          0.125034     0.327745    -1.192087
    site 16:
         -1.091569    -0.363761    -0.118260
         -0.513620    -1.875160     0.416714
         -0.108242     0.021197    -0.930568
    site 17:
         -1.655025     0.877471    -0.458441
          0.429897    -1.363398     0.265289
         -0.359146     0.243531    -0.970670
    site 18:
         -0.980839    -0.109346     0.007609
         -0.158831    -1.094038     0.099532
         -0.001297     0.088232    -1.259849
    site 19:
         -0.988374     0.149566     0.001521
          0.134612    -1.284110     0.009103
         -0.013773     0.005210    -1.230620
    site 20:
         -1.030399     0.147986     0.278969
          0.185861    -1.111775    -0.510915
          0.291585    -0.333085    -1.808081
    site 21:
         -1.004704    -0.042767    -0.013785
         -0.014203    -0.958485     0.093015
         -0.006004     0.035732    -1.510080
    site 22:
         -1.129411    -0.012803    -0.028349
         -0.061944    -1.166178     0.042296
         -0.061001     0.043103    -1.086029
    site 23:
         -1.035839     0.024872    -0.010423
          0.042659    -1.188698     0.044797
         -0.050838     0.114031    -1.088180
    site 24:
         -2.045693    -1.017439    -0.193596
         -0.740758    -0.919587    -0.128910
         -0.357424    -0.252295    -0.913235
    site 25:
         -1.242043    -0.593222    -0.051210
         -0.371418    -1.606038    -0.450675
         -0.035997    -0.351525    -1.127857
    site 26:
         -0.914908    -0.042332     0.052987
         -0.023284    -1.051702     0.243011
          0.048667     0.178567    -1.500447
    site 27:
         -1.849618    -0.908260    -0.502371
         -0.631231    -1.392569    -0.392799
         -0.250973    -0.220849    -1.014934
    site 28:
         -1.937590     0.542629    -0.029795
          0.768680    -1.276832     0.089439
         -0.040960     0.159189    -0.873180
    site 29:
         -1.718860     0.688783    -0.354778
          0.722075    -1.448872     0.356395
         -0.006845     0.017750    -0.828420
    site 30:
         -1.315418     0.884464     0.199849
          0.616005    -1.711928    -0.276831
          0.031881    -0.078666    -0.991711
    site 31:
         -1.252079    -0.884614     0.297921
         -0.492878    -1.506017     0.334930
          0.196248     0.332510    -1.005726
    site 32:
          1.996564    -0.016638     0.001367
          0.001554     2.040672    -0.142325
         -0.007842    -0.098826     2.492473
    site 33:
          2.037381    -0.051883    -0.107599
         -0.076502     1.986765     0.109518
         -0.179446    -0.064014     2.611916
    site 34:
          2.051052    -0.036584    -0.068825
         -0.128817     2.189178     0.123453
         -0.183098     0.214243     2.338047
    site 35:
          2.007206     0.019360    -0.003548
          0.021303     2.147688    -0.010808
         -0.012056     0.013970     2.376433
    site 36:
          2.152579     0.018657     0.003774
         -0.013015     2.011794    -0.056747
          0.061021    -0.048083     2.411335
    site 37:
          2.059296     0.043239     0.063057
          0.186948     1.974164     0.187558
          0.352809     0.100769     2.469487
    site 38:
          2.237728     0.078264    -0.063019
         -0.108553     2.360048    -0.098728
          0.016018    -0.056780     2.310086
    site 39:
          2.272650    -0.080356    -0.056124
          0.084051     2.337943     0.001427
         -0.021747    -0.115383     2.236579
    site 40:
          2.106197    -0.056888     0.098683
          0.023140     2.387843    -0.119384
          0.023233    -0.095191     2.253938
    site 41:
          2.192921    -0.110757    -0.065480
          0.092889     2.438685     0.151729
          0.013945     0.095282     2.302575
    site 42:
          2.994942     0.036578     0.016253
         -0.287143     2.037981    -0.101777
          0.022833    -0.055846     2.315301
    site 43:
          2.667683     0.257350    -0.194863
          0.086982     2.522702    -0.241948
         -0.283110     0.092732     2.594300
    site 44:
          2.364961     0.280224    -0.399947
          0.189697     2.461672     0.299883
         -0.234491     0.125147     2.812728
    site 45:
          1.473302    -0.157201    -0.039952
         -0.040039     2.456710     0.133555
          0.000843     0.236845     2.873474
    site 46:
          3.461846     0.075698    -0.017792
         -0.163818     3.343063     0.279055
         -0.255926     0.356673     1.786593
    site 47:
          3.104077    -0.040752     0.184956
          0.012606     3.596263    -0.666761
          0.100581    -0.377893     1.961213
    site 48:
          2.806667    -0.126467    -0.134335
         -0.032402     2.869404    -0.532199
         -0.184491    -0.278197     1.813418
    site 49:
          2.947986     0.105503    -0.234875
          0.013839     2.574197     0.335439
         -0.105641     0.227036     1.778397
  Z* charge neutrality: 0.03037938 e pre-enforcement
  ε∞ is read to err by 0.000744, Z* by 0.001157 e
```

This build chooses its own k-points for the field. Its relative estimates, times the values, put the error of ε∞ at 0.000744 and that of the charges at 0.00116 e.

The principal values of the electronic permittivity ε∞ are 2.694, 3.007 and 3.476, with a mean of 3.059. Their square roots, 1.641, 1.734 and 1.864, are the refractive indices well below the gap and above the vibrations.

#### Born charges

A Born charge Z*(αβ) is the dipole along α that appears for each Å that the atom moves along β, which is also the force along β in a field along α. The charges have to sum to zero over the cell. Our DFT code's raw ones missed that by 0.03 e, which it took off itself. The printed tensors come to the following in e, for one atom of each site:

| Site | Atoms | Mean | Principal values of the symmetric part |
| --- | --- | --- | --- |
| O1 | 1 | -2.179 | -3.16 -2.54 -0.84 |
| O2 | 1 | -2.133 | -2.97 -2.23 -1.20 |
| O3 | 1 | -2.060 | -3.05 -2.38 -0.76 |
| O4 | 1 | -1.805 | -3.17 -1.26 -0.98 |
| F1 | 1 | -1.594 | -2.90 -1.20 -0.69 |
| F2 | 1 | -1.093 | -1.20 -1.08 -1.00 |
| F3 | 1 | -1.124 | -1.33 -1.09 -0.95 |
| F4 | 1 | -1.128 | -1.39 -1.11 -0.89 |
| F5 | 1 | -1.116 | -1.29 -1.17 -0.89 |
| F6 | 1 | -1.125 | -1.45 -1.06 -0.86 |
| F7 | 1 | -1.190 | -1.63 -1.11 -0.83 |
| F8 | 1 | -1.093 | -1.26 -1.14 -0.88 |
| F9 | 1 | -1.102 | -1.32 -1.10 -0.89 |
| F10 | 1 | -1.312 | -1.92 -1.30 -0.71 |
| F11 | 1 | -1.302 | -1.94 -1.28 -0.68 |
| F12 | 1 | -1.350 | -2.04 -1.35 -0.66 |
| F13 | 1 | -1.299 | -2.09 -1.09 -0.71 |
| F14 | 1 | -1.330 | -2.35 -0.88 -0.77 |
| F15 | 1 | -1.112 | -1.31 -1.14 -0.89 |
| F16 | 1 | -1.168 | -1.34 -1.23 -0.93 |
| F17 | 1 | -1.317 | -2.11 -0.95 -0.89 |
| F18 | 1 | -1.158 | -1.52 -1.02 -0.94 |
| F19 | 1 | -1.127 | -1.19 -1.16 -1.03 |
| F20 | 1 | -1.104 | -1.24 -1.05 -1.02 |
| F21 | 1 | -1.293 | -2.59 -0.85 -0.44 |
| F22 | 1 | -1.325 | -2.08 -1.13 -0.76 |
| F23 | 1 | -1.156 | -1.59 -0.97 -0.91 |
| F24 | 1 | -1.419 | -2.58 -0.87 -0.81 |
| F25 | 1 | -1.363 | -2.35 -0.96 -0.78 |
| F26 | 1 | -1.332 | -2.35 -0.87 -0.78 |
| F27 | 1 | -1.340 | -2.32 -0.96 -0.74 |
| F28 | 1 | -1.255 | -2.22 -0.87 -0.68 |
| Mg1 | 1 | 2.177 | 1.99 2.01 2.52 |
| Mg2 | 1 | 2.212 | 1.94 2.05 2.65 |
| Mg3 | 1 | 2.193 | 2.00 2.08 2.50 |
| Mg4 | 1 | 2.177 | 2.00 2.15 2.38 |
| Mg5 | 1 | 2.192 | 2.00 2.15 2.42 |
| Mg6 | 1 | 2.168 | 1.89 2.00 2.61 |
| Mg7 | 1 | 2.303 | 2.22 2.27 2.42 |
| Mg8 | 1 | 2.282 | 2.20 2.29 2.37 |
| Mg9 | 1 | 2.249 | 2.08 2.21 2.45 |
| Mg10 | 1 | 2.311 | 2.18 2.24 2.51 |
| Sn1 | 1 | 2.449 | 2.00 2.33 3.01 |
| Sn2 | 1 | 2.595 | 2.36 2.48 2.95 |
| Sn3 | 1 | 2.546 | 2.00 2.65 2.99 |
| Sn4 | 1 | 2.268 | 1.46 2.39 2.95 |
| Sn5 | 1 | 2.864 | 1.72 3.36 3.51 |
| Sn6 | 1 | 2.887 | 1.80 3.11 3.75 |
| Sn7 | 1 | 2.496 | 1.65 2.83 3.01 |
| Sn8 | 1 | 2.434 | 1.66 2.66 2.97 |

The mean Born charges are -2.04 on O (nominally -2), -1.24 on F (nominally -1), +2.23 on Mg (nominally +2) and +2.57 on Sn (nominally +2). A Born charge differs from the ion's own charge because electrons shift along the bonds as their lengths change. The nominal charges are only those assumed for the formula, and needn't be the ions' own.

#### The lattice's part

In a slow field the ions move too, along the modes that were calculated for the vibrations at Γ. A mode with the mass-weighted eigenvector e has the dipole p(α) = Σ Z*(αβ) e(β)/√m, summed over the atoms, and adds 4π(e²/4πε₀) p(α) p(β)/(V ω²) to the permittivity, where e²/4πε₀ = 14.400 eV Å.

For the mode that adds most, at 44 cm⁻¹ (A), |p|² is 0.02196 e²/amu, ω² is 0.00708 eV/Å²/amu and V is 689.31 Å³. So it adds 4π × 14.400 × 0.02196/(689.31 × 0.00708) = 0.815 to the trace, or 0.272 to the mean. All the real modes that carry a dipole follow.

| cm⁻¹ | Symmetry | Dipole p (e/√amu) | Δε xx | yy | zz | yz | xz | xy | Mean |
| --- | --- | --- | --- | --- | --- | --- | --- | --- | --- |
| 37.5 | A | 0.1249 -0.0015 0.0139 | 0.791 | 0.000 | 0.010 | -0.001 | 0.088 | -0.009 | 0.267 |
| 43.9 | A | -0.1325 0.0163 0.0643 | 0.651 | 0.010 | 0.153 | 0.039 | -0.316 | -0.080 | 0.272 |
| 44.1 | A | 0.0295 -0.0019 0.0050 | 0.032 | 0.000 | 0.001 | 0.000 | 0.005 | -0.002 | 0.011 |
| 51.9 | A | -0.0137 -0.0572 -0.0537 | 0.005 | 0.087 | 0.076 | 0.081 | 0.019 | 0.021 | 0.056 |
| 54.9 | A | 0.0306 0.0397 0.0148 | 0.022 | 0.037 | 0.005 | 0.014 | 0.011 | 0.029 | 0.022 |
| 55.6 | A | -0.0299 -0.0102 -0.0065 | 0.021 | 0.002 | 0.001 | 0.002 | 0.004 | 0.007 | 0.008 |
| 62.2 | A | -0.0878 -0.0592 0.0217 | 0.142 | 0.065 | 0.009 | -0.024 | -0.035 | 0.096 | 0.072 |
| 63.9 | A | 0.0355 -0.0028 0.0414 | 0.022 | 0.000 | 0.030 | -0.002 | 0.026 | -0.002 | 0.017 |
| 72.7 | A | -0.0484 0.0649 -0.0304 | 0.032 | 0.057 | 0.012 | -0.027 | 0.020 | -0.042 | 0.034 |
| 74.3 | A | 0.0849 0.0245 0.0573 | 0.093 | 0.008 | 0.042 | 0.018 | 0.063 | 0.027 | 0.048 |
| 76.4 | A | -0.1045 0.0197 -0.0004 | 0.134 | 0.005 | 0.000 | 0.000 | 0.001 | -0.025 | 0.046 |
| 82.9 | A | 0.0506 -0.0784 -0.0154 | 0.027 | 0.064 | 0.002 | 0.013 | -0.008 | -0.041 | 0.031 |
| 85.7 | A | 0.0581 0.1058 -0.0146 | 0.033 | 0.109 | 0.002 | -0.015 | -0.008 | 0.060 | 0.048 |
| 86.9 | A | 0.2128 -0.0516 -0.1515 | 0.428 | 0.025 | 0.217 | 0.074 | -0.305 | -0.104 | 0.223 |
| 90.5 | A | 0.1518 0.0622 -0.0166 | 0.201 | 0.034 | 0.002 | -0.009 | -0.022 | 0.082 | 0.079 |
| 93.2 | A | 0.1063 -0.0928 0.1192 | 0.093 | 0.071 | 0.117 | -0.091 | 0.104 | -0.081 | 0.094 |
| 96.2 | A | -0.0549 0.0876 -0.1274 | 0.023 | 0.059 | 0.125 | -0.086 | 0.054 | -0.037 | 0.069 |
| 99.2 | A | -0.0450 0.0191 -0.0939 | 0.015 | 0.003 | 0.064 | -0.013 | 0.031 | -0.006 | 0.027 |
| 101.9 | A | -0.0730 0.0564 0.0314 | 0.037 | 0.022 | 0.007 | 0.012 | -0.016 | -0.028 | 0.022 |
| 105.3 | A | -0.0032 -0.0190 0.0368 | 0.000 | 0.002 | 0.009 | -0.005 | -0.001 | 0.000 | 0.004 |
| 110.1 | A | -0.3236 -0.0214 0.1208 | 0.617 | 0.003 | 0.086 | -0.015 | -0.230 | 0.041 | 0.235 |
| 116.9 | A | -0.0097 0.0611 -0.1401 | 0.000 | 0.019 | 0.102 | -0.045 | 0.007 | -0.003 | 0.041 |
| 119.4 | A | -0.1872 0.0652 -0.0631 | 0.176 | 0.021 | 0.020 | -0.021 | 0.059 | -0.061 | 0.072 |
| 123.3 | A | 0.0607 -0.1202 -0.0182 | 0.017 | 0.068 | 0.002 | 0.010 | -0.005 | -0.034 | 0.029 |
| 124.2 | A | -0.1578 -0.0704 -0.0383 | 0.115 | 0.023 | 0.007 | 0.012 | 0.028 | 0.051 | 0.048 |
| 125.4 | A | 0.0473 -0.1684 0.0733 | 0.010 | 0.129 | 0.024 | -0.056 | 0.016 | -0.036 | 0.054 |
| 128.7 | A | 0.0765 -0.1410 0.0850 | 0.025 | 0.086 | 0.031 | -0.052 | 0.028 | -0.046 | 0.047 |
| 130.9 | A | 0.0627 -0.1158 0.0511 | 0.016 | 0.056 | 0.011 | -0.025 | 0.013 | -0.030 | 0.028 |
| 134.6 | A | 0.1593 0.1180 0.1482 | 0.100 | 0.055 | 0.087 | 0.069 | 0.093 | 0.074 | 0.080 |
| 137.8 | A | -0.0611 -0.0853 0.1436 | 0.014 | 0.027 | 0.078 | -0.046 | -0.033 | 0.020 | 0.040 |
| 140.6 | A | -0.1549 -0.0647 0.0227 | 0.087 | 0.015 | 0.002 | -0.005 | -0.013 | 0.036 | 0.035 |
| 143.7 | A | 0.0419 -0.1783 0.0006 | 0.006 | 0.110 | 0.000 | 0.000 | 0.000 | -0.026 | 0.039 |
| 145.3 | A | 0.0237 -0.0417 0.2170 | 0.002 | 0.006 | 0.159 | -0.031 | 0.017 | -0.003 | 0.056 |
| 149.9 | A | 0.0143 -0.0245 -0.0995 | 0.001 | 0.002 | 0.031 | 0.008 | -0.005 | -0.001 | 0.011 |
| 152.8 | A | 0.1150 0.0253 0.1550 | 0.040 | 0.002 | 0.074 | 0.012 | 0.055 | 0.009 | 0.039 |
| 158.3 | A | -0.0867 0.2696 0.1280 | 0.021 | 0.207 | 0.047 | 0.098 | -0.032 | -0.067 | 0.092 |
| 159.5 | A | -0.0959 0.0496 0.1047 | 0.026 | 0.007 | 0.031 | 0.015 | -0.028 | -0.013 | 0.021 |
| 160.6 | A | -0.2812 -0.1670 0.0788 | 0.219 | 0.077 | 0.017 | -0.036 | -0.061 | 0.130 | 0.104 |
| 162.3 | A | 0.0577 0.0294 -0.1352 | 0.009 | 0.002 | 0.050 | -0.011 | -0.021 | 0.005 | 0.020 |
| 165.2 | A | -0.0779 0.1477 0.1413 | 0.016 | 0.057 | 0.052 | 0.055 | -0.029 | -0.030 | 0.042 |
| 169.2 | A | 0.0763 -0.0709 0.0424 | 0.015 | 0.013 | 0.004 | -0.008 | 0.008 | -0.014 | 0.011 |
| 175.6 | A | 0.0699 0.1313 -0.0617 | 0.011 | 0.040 | 0.009 | -0.019 | -0.010 | 0.021 | 0.020 |
| 177.3 | A | -0.1818 -0.0448 -0.0915 | 0.075 | 0.005 | 0.019 | 0.009 | 0.038 | 0.018 | 0.033 |
| 179.4 | A | -0.0199 0.1296 0.1280 | 0.001 | 0.037 | 0.036 | 0.037 | -0.006 | -0.006 | 0.025 |
| 181.0 | A | 0.2799 0.0864 -0.0922 | 0.171 | 0.016 | 0.019 | -0.017 | -0.056 | 0.053 | 0.068 |
| 183.8 | A | 0.1566 0.2009 -0.1658 | 0.052 | 0.085 | 0.058 | -0.070 | -0.055 | 0.066 | 0.065 |
| 188.2 | A | -0.1229 0.1927 -0.1040 | 0.030 | 0.075 | 0.022 | -0.040 | 0.026 | -0.048 | 0.042 |
| 192.2 | A | 0.2017 0.0417 -0.0964 | 0.079 | 0.003 | 0.018 | -0.008 | -0.038 | 0.016 | 0.033 |
| 195.6 | A | 0.0235 0.1029 0.0160 | 0.001 | 0.020 | 0.000 | 0.003 | 0.001 | 0.005 | 0.007 |
| 199.6 | A | -0.0036 -0.0633 -0.1173 | 0.000 | 0.007 | 0.025 | 0.013 | 0.001 | 0.000 | 0.011 |
| 200.5 | A | 0.2307 -0.0420 -0.0635 | 0.095 | 0.003 | 0.007 | 0.005 | -0.026 | -0.017 | 0.035 |
| 202.1 | A | -0.1110 -0.1788 -0.0586 | 0.022 | 0.056 | 0.006 | 0.018 | 0.011 | 0.035 | 0.028 |
| 205.4 | A | 0.0944 -0.1111 -0.1989 | 0.015 | 0.021 | 0.067 | 0.037 | -0.032 | -0.018 | 0.034 |
| 209.5 | A | -0.2674 -0.0564 -0.0763 | 0.116 | 0.005 | 0.009 | 0.007 | 0.033 | 0.025 | 0.044 |
| 213.1 | A | 0.0443 -0.0861 0.0445 | 0.003 | 0.012 | 0.003 | -0.006 | 0.003 | -0.006 | 0.006 |
| 217.7 | A | -0.1613 -0.0771 -0.0381 | 0.039 | 0.009 | 0.002 | 0.004 | 0.009 | 0.019 | 0.017 |
| 218.3 | A | 0.2643 0.2459 -0.0856 | 0.105 | 0.091 | 0.011 | -0.032 | -0.034 | 0.097 | 0.069 |
| 222.0 | A | 0.2936 0.0798 -0.1973 | 0.125 | 0.009 | 0.056 | -0.023 | -0.084 | 0.034 | 0.064 |
| 223.5 | A | -0.0430 0.1258 -0.0263 | 0.003 | 0.023 | 0.001 | -0.005 | 0.002 | -0.008 | 0.009 |
| 227.8 | A | -0.0618 0.4252 -0.0904 | 0.005 | 0.249 | 0.011 | -0.053 | 0.008 | -0.036 | 0.088 |
| 233.0 | A | 0.1909 -0.1232 -0.0043 | 0.048 | 0.020 | 0.000 | 0.001 | -0.001 | -0.031 | 0.023 |
| 237.4 | A | -0.0722 0.2192 -0.0500 | 0.007 | 0.061 | 0.003 | -0.014 | 0.005 | -0.020 | 0.024 |
| 239.2 | A | -0.0057 0.0487 -0.3019 | 0.000 | 0.003 | 0.114 | -0.018 | 0.002 | 0.000 | 0.039 |
| 240.6 | A | -0.1613 -0.1962 0.0996 | 0.032 | 0.047 | 0.012 | -0.024 | -0.020 | 0.039 | 0.031 |
| 243.6 | A | 0.0246 0.3491 -0.0421 | 0.001 | 0.147 | 0.002 | -0.018 | -0.001 | 0.010 | 0.050 |
| 249.8 | A | -0.1251 0.0202 0.0760 | 0.018 | 0.000 | 0.007 | 0.002 | -0.011 | -0.003 | 0.008 |
| 250.4 | A | -0.0893 -0.1470 -0.0070 | 0.009 | 0.025 | 0.000 | 0.001 | 0.001 | 0.015 | 0.011 |
| 253.2 | A | -0.0827 -0.0707 -0.0963 | 0.008 | 0.006 | 0.010 | 0.008 | 0.009 | 0.007 | 0.008 |
| 256.7 | A | 0.0304 -0.2434 -0.2155 | 0.001 | 0.064 | 0.050 | 0.057 | -0.007 | -0.008 | 0.039 |
| 260.6 | A | -0.1182 -0.1928 0.0113 | 0.015 | 0.039 | 0.000 | -0.002 | -0.001 | 0.024 | 0.018 |
| 265.1 | A | -0.0145 -0.1613 -0.0148 | 0.000 | 0.026 | 0.000 | 0.002 | 0.000 | 0.002 | 0.009 |
| 266.0 | A | -0.2508 -0.0401 -0.2398 | 0.063 | 0.002 | 0.058 | 0.010 | 0.061 | 0.010 | 0.041 |
| 270.2 | A | -0.0482 0.2079 -0.0375 | 0.002 | 0.042 | 0.001 | -0.008 | 0.002 | -0.010 | 0.015 |
| 272.2 | A | 0.1396 -0.0189 -0.1467 | 0.019 | 0.000 | 0.021 | 0.003 | -0.020 | -0.003 | 0.013 |
| 275.9 | A | 0.0441 -0.1185 -0.0029 | 0.002 | 0.013 | 0.000 | 0.000 | 0.000 | -0.005 | 0.005 |
| 281.9 | A | 0.2166 -0.0781 -0.1354 | 0.042 | 0.005 | 0.016 | 0.009 | -0.026 | -0.015 | 0.021 |
| 283.8 | A | -0.2428 0.3414 0.0050 | 0.052 | 0.103 | 0.000 | 0.002 | -0.001 | -0.073 | 0.052 |
| 292.2 | A | 0.0876 -0.1595 0.1928 | 0.006 | 0.021 | 0.031 | -0.026 | 0.014 | -0.012 | 0.020 |
| 293.1 | A | -0.0194 0.0914 -0.1838 | 0.000 | 0.007 | 0.028 | -0.014 | 0.003 | -0.001 | 0.012 |
| 295.1 | A | 0.0320 0.2325 0.0622 | 0.001 | 0.044 | 0.003 | 0.012 | 0.002 | 0.006 | 0.016 |
| 298.7 | A | 0.2026 0.0533 0.0996 | 0.033 | 0.002 | 0.008 | 0.004 | 0.016 | 0.009 | 0.014 |
| 301.7 | A | 0.2834 0.2498 -0.2386 | 0.063 | 0.049 | 0.045 | -0.047 | -0.053 | 0.056 | 0.052 |
| 304.0 | A | -0.1153 0.4931 0.1982 | 0.010 | 0.188 | 0.030 | 0.075 | -0.018 | -0.044 | 0.076 |
| 309.3 | A | 0.1983 -0.0403 -0.2373 | 0.029 | 0.001 | 0.042 | 0.007 | -0.035 | -0.006 | 0.024 |
| 311.7 | A | 0.0514 0.1827 0.0714 | 0.002 | 0.025 | 0.004 | 0.010 | 0.003 | 0.007 | 0.010 |
| 312.8 | A | 0.3125 0.0998 -0.2121 | 0.071 | 0.007 | 0.033 | -0.015 | -0.048 | 0.023 | 0.037 |
| 313.2 | A | 0.0759 -0.2326 0.1177 | 0.004 | 0.039 | 0.010 | -0.020 | 0.007 | -0.013 | 0.018 |
| 316.5 | A | -0.1315 0.3504 -0.0250 | 0.012 | 0.088 | 0.000 | -0.006 | 0.002 | -0.033 | 0.033 |
| 321.3 | A | -0.0802 0.1205 0.0647 | 0.004 | 0.010 | 0.003 | 0.005 | -0.004 | -0.007 | 0.006 |
| 324.7 | A | 0.0247 -0.2843 -0.2078 | 0.000 | 0.055 | 0.029 | 0.040 | -0.003 | -0.005 | 0.028 |
| 329.9 | A | -0.0222 0.0770 0.0553 | 0.000 | 0.004 | 0.002 | 0.003 | -0.001 | -0.001 | 0.002 |
| 331.6 | A | -0.2338 0.0062 -0.1953 | 0.035 | 0.000 | 0.025 | -0.001 | 0.030 | -0.001 | 0.020 |
| 333.8 | A | 0.2922 -0.1067 0.1901 | 0.055 | 0.007 | 0.023 | -0.013 | 0.036 | -0.020 | 0.028 |
| 339.8 | A | -0.1651 -0.0647 0.3879 | 0.017 | 0.003 | 0.093 | -0.016 | -0.040 | 0.007 | 0.037 |
| 347.1 | A | -0.0105 0.2809 -0.0256 | 0.000 | 0.047 | 0.000 | -0.004 | 0.000 | -0.002 | 0.016 |
| 348.6 | A | 0.0734 -0.0655 -0.1475 | 0.003 | 0.003 | 0.013 | 0.006 | -0.006 | -0.003 | 0.006 |
| 350.9 | A | -0.4426 -0.3154 -0.2787 | 0.114 | 0.058 | 0.045 | 0.051 | 0.072 | 0.081 | 0.072 |
| 354.7 | A | 0.5699 -0.0168 0.0209 | 0.184 | 0.000 | 0.000 | 0.000 | 0.007 | -0.005 | 0.062 |
| 358.1 | A | -0.3009 -0.1557 0.2591 | 0.050 | 0.013 | 0.037 | -0.022 | -0.043 | 0.026 | 0.034 |
| 362.7 | A | 0.3582 0.2588 0.3728 | 0.070 | 0.036 | 0.075 | 0.052 | 0.072 | 0.050 | 0.060 |
| 364.8 | A | -0.0283 0.3346 0.2106 | 0.000 | 0.060 | 0.024 | 0.038 | -0.003 | -0.005 | 0.028 |
| 370.1 | A | -0.1653 -0.2256 -0.2448 | 0.014 | 0.027 | 0.031 | 0.029 | 0.021 | 0.019 | 0.024 |
| 375.0 | A | -0.5689 -0.0597 0.4844 | 0.164 | 0.002 | 0.119 | -0.015 | -0.140 | 0.017 | 0.095 |
| 380.2 | A | -0.0991 0.0133 -0.1289 | 0.005 | 0.000 | 0.008 | -0.001 | 0.006 | -0.001 | 0.004 |
| 381.3 | A | -0.2025 0.0391 -0.2967 | 0.020 | 0.001 | 0.043 | -0.006 | 0.030 | -0.004 | 0.021 |
| 383.5 | A | 0.0927 0.0189 0.0857 | 0.004 | 0.000 | 0.004 | 0.001 | 0.004 | 0.001 | 0.003 |
| 387.2 | A | 0.3903 0.2326 0.1693 | 0.073 | 0.026 | 0.014 | 0.019 | 0.031 | 0.043 | 0.037 |
| 390.7 | A | 0.2177 0.0254 0.1191 | 0.022 | 0.000 | 0.007 | 0.001 | 0.012 | 0.003 | 0.010 |
| 397.9 | A | 0.0027 0.5358 0.2683 | 0.000 | 0.129 | 0.032 | 0.065 | 0.000 | 0.001 | 0.054 |
| 407.3 | A | 0.0013 -0.3902 -0.4028 | 0.000 | 0.065 | 0.070 | 0.068 | 0.000 | 0.000 | 0.045 |
| 408.3 | A | 0.1550 0.0321 0.6578 | 0.010 | 0.000 | 0.185 | 0.009 | 0.044 | 0.002 | 0.065 |
| 411.0 | A | -0.6498 0.4862 -0.2592 | 0.178 | 0.100 | 0.028 | -0.053 | 0.071 | -0.133 | 0.102 |
| 417.4 | A | -0.1868 0.0810 0.3557 | 0.014 | 0.003 | 0.052 | 0.012 | -0.027 | -0.006 | 0.023 |
| 419.9 | A | -0.6146 -0.2369 -0.1893 | 0.153 | 0.023 | 0.015 | 0.018 | 0.047 | 0.059 | 0.063 |
| 420.3 | A | -0.3558 0.0637 -0.3091 | 0.051 | 0.002 | 0.039 | -0.008 | 0.044 | -0.009 | 0.030 |
| 425.9 | A | -0.0861 0.1614 -0.1817 | 0.003 | 0.010 | 0.013 | -0.012 | 0.006 | -0.005 | 0.009 |
| 428.4 | A | 0.0690 0.0851 -0.3307 | 0.002 | 0.003 | 0.043 | -0.011 | -0.009 | 0.002 | 0.016 |
| 431.1 | A | 0.1519 -0.2919 0.1756 | 0.009 | 0.033 | 0.012 | -0.020 | 0.010 | -0.017 | 0.018 |
| 432.8 | A | -0.9159 -0.2946 0.5010 | 0.320 | 0.033 | 0.096 | -0.056 | -0.175 | 0.103 | 0.150 |
| 436.3 | A | 0.2818 -0.0096 0.1831 | 0.030 | 0.000 | 0.013 | -0.001 | 0.019 | -0.001 | 0.014 |
| 440.9 | A | 0.4209 -0.1019 0.0039 | 0.065 | 0.004 | 0.000 | 0.000 | 0.001 | -0.016 | 0.023 |
| 442.6 | A | -0.5009 0.0041 -0.7424 | 0.091 | 0.000 | 0.201 | -0.001 | 0.136 | -0.001 | 0.097 |
| 448.5 | A | 0.2169 0.0000 0.1983 | 0.017 | 0.000 | 0.014 | 0.000 | 0.015 | 0.000 | 0.010 |
| 452.3 | A | 0.0835 -0.1527 -0.0188 | 0.002 | 0.008 | 0.000 | 0.001 | -0.001 | -0.004 | 0.004 |
| 453.6 | A | 0.3714 -0.7502 0.2259 | 0.048 | 0.195 | 0.018 | -0.059 | 0.029 | -0.097 | 0.087 |
| 459.6 | A | 0.2488 -0.2617 -0.1787 | 0.021 | 0.023 | 0.011 | 0.016 | -0.015 | -0.022 | 0.018 |
| 463.4 | A | 0.1790 0.5719 -0.2514 | 0.011 | 0.109 | 0.021 | -0.048 | -0.015 | 0.034 | 0.047 |
| 466.7 | A | -0.1210 -0.2843 0.2779 | 0.005 | 0.026 | 0.025 | -0.026 | -0.011 | 0.011 | 0.019 |
| 472.8 | A | -0.0741 -0.3020 -0.0956 | 0.002 | 0.029 | 0.003 | 0.009 | 0.002 | 0.007 | 0.011 |
| 479.0 | A | 0.4444 0.1080 0.0492 | 0.061 | 0.004 | 0.001 | 0.002 | 0.007 | 0.015 | 0.022 |
| 481.8 | A | 0.0733 -0.3811 -0.1778 | 0.002 | 0.045 | 0.010 | 0.021 | -0.004 | -0.009 | 0.019 |
| 489.0 | A | 0.1097 0.4576 -0.1786 | 0.004 | 0.063 | 0.010 | -0.024 | -0.006 | 0.015 | 0.025 |
| 492.8 | A | -0.0830 0.6227 0.1709 | 0.002 | 0.114 | 0.009 | 0.031 | -0.004 | -0.015 | 0.042 |
| 496.6 | A | -0.2056 0.2136 0.1708 | 0.012 | 0.013 | 0.008 | 0.011 | -0.010 | -0.013 | 0.011 |
| 509.8 | A | 0.1691 0.2490 0.0124 | 0.008 | 0.017 | 0.000 | 0.001 | 0.001 | 0.012 | 0.008 |
| 511.1 | A | -0.3229 0.7153 -0.3118 | 0.028 | 0.140 | 0.027 | -0.061 | 0.028 | -0.063 | 0.065 |
| 519.3 | A | 0.3753 -0.0709 -0.8681 | 0.037 | 0.001 | 0.199 | 0.016 | -0.086 | -0.007 | 0.079 |
| 524.6 | A | 0.2234 -0.3129 -0.0354 | 0.013 | 0.025 | 0.000 | 0.003 | -0.002 | -0.018 | 0.013 |
| 527.2 | A | 0.0569 0.3666 0.3744 | 0.001 | 0.035 | 0.036 | 0.035 | 0.005 | 0.005 | 0.024 |
| 531.5 | A | 0.0377 0.1222 0.1536 | 0.000 | 0.004 | 0.006 | 0.005 | 0.001 | 0.001 | 0.003 |
| 547.9 | A | -0.0406 -0.1682 0.2539 | 0.000 | 0.007 | 0.015 | -0.010 | -0.002 | 0.002 | 0.007 |
| 552.5 | A | 0.1093 -0.0605 0.0691 | 0.003 | 0.001 | 0.001 | -0.001 | 0.002 | -0.002 | 0.002 |
| 574.2 | A | -0.0210 0.2120 0.2151 | 0.000 | 0.010 | 0.010 | 0.010 | -0.001 | -0.001 | 0.007 |
| 584.5 | A | -0.3147 -0.1137 0.3364 | 0.021 | 0.003 | 0.024 | -0.008 | -0.022 | 0.007 | 0.016 |
| 591.8 | A | 0.1846 0.0834 -0.3720 | 0.007 | 0.001 | 0.028 | -0.006 | -0.014 | 0.003 | 0.012 |
| 601.6 | A | 0.0040 0.0055 0.0367 | 0.000 | 0.000 | 0.000 | 0.000 | 0.000 | 0.000 | 0.000 |
| 650.6 | A | -0.0474 0.3477 0.5444 | 0.000 | 0.020 | 0.050 | 0.032 | -0.004 | -0.003 | 0.024 |

With ε∞, the static permittivity is:

```
11.366   0.025  -0.652
 0.025   8.119  -0.019
-0.652  -0.019   7.354
```

Its principal values are 7.25, 8.12 and 11.47, with a mean of 8.95, of which the lattice gives 66%. It is the value at fixed cell shape, harmonic and at 0 K.

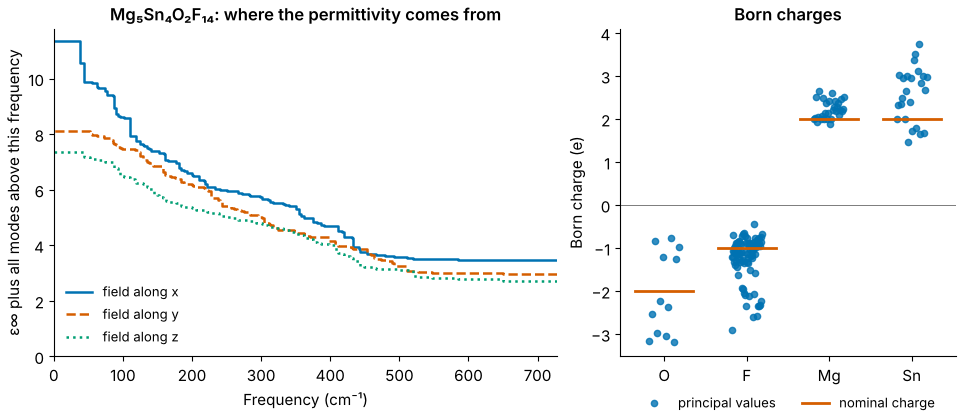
Left: the diagonal entries of the permittivity of ordering F1-4 (P1), as ε∞ plus what each real polar mode adds, summed from the highest mode down, so that they reach the static values at zero frequency. Right: the three principal values of the Born charge of each site, by element.

#### Longitudinal modes

A long longitudinal wave of polarisation carries its own field, which stiffens it. For a wave along the unit vector q, the dynamical matrix gains 4π(e²/4πε₀) (q·p)(q·p)′/(V q·ε∞·q) between any two polar modes. The table has the polar modes' frequencies in cm⁻¹, in order, without that field and for waves along each axis. A row needn't be one mode throughout, since the field mixes them.

| No field | q along x | q along y | q along z |
| --- | --- | --- | --- |
| 37.5 | 38.6 | 37.5 | 37.5 |
| 43.9 | 44.1 | 43.9 | 44.1 |
| 44.1 | 45.5 | 44.1 | 44.3 |
| 51.9 | 51.9 | 52.2 | 52.2 |
| 54.9 | 54.9 | 55.0 | 54.9 |
| 55.6 | 55.7 | 55.6 | 55.6 |
| 62.2 | 62.6 | 62.4 | 62.2 |
| 63.9 | 64.0 | 63.9 | 64.1 |
| 72.7 | 72.8 | 72.9 | 72.7 |
| 74.3 | 74.6 | 74.3 | 74.5 |
| 76.4 | 76.9 | 76.4 | 76.4 |
| 82.9 | 82.9 | 83.1 | 82.9 |
| 85.7 | 85.8 | 86.2 | 85.7 |
| 86.9 | 88.2 | 87.1 | 87.9 |
| 90.5 | 91.5 | 90.7 | 90.5 |
| 93.2 | 93.9 | 93.6 | 93.7 |
| 96.2 | 96.3 | 96.6 | 97.0 |
| 99.2 | 99.3 | 99.2 | 99.8 |
| 101.9 | 102.1 | 102.0 | 101.9 |
| 105.3 | 105.3 | 105.4 | 105.4 |
| 110.1 | 113.4 | 110.1 | 110.7 |
| 116.9 | 117.0 | 117.0 | 117.7 |
| 119.4 | 120.7 | 119.5 | 119.6 |
| 123.3 | 123.4 | 123.5 | 123.3 |
| 124.2 | 125.1 | 124.3 | 124.3 |
| 125.4 | 125.8 | 126.2 | 125.6 |
| 128.7 | 129.0 | 129.3 | 129.0 |
| 130.9 | 131.0 | 131.5 | 131.0 |
| 134.6 | 135.5 | 135.1 | 135.2 |
| 137.8 | 137.9 | 138.0 | 138.6 |
| 140.6 | 141.5 | 140.7 | 140.6 |
| 143.7 | 143.7 | 144.6 | 143.7 |
| 145.3 | 145.4 | 145.5 | 146.9 |
| 149.9 | 149.9 | 149.9 | 150.2 |
| 152.8 | 153.1 | 152.8 | 153.7 |
| 158.3 | 158.4 | 159.3 | 158.7 |
| 159.5 | 159.6 | 159.7 | 159.9 |
| 160.6 | 162.1 | 161.9 | 160.9 |
| 162.3 | 163.1 | 162.4 | 163.1 |
| 165.2 | 165.5 | 166.1 | 166.3 |
| 169.2 | 169.4 | 169.4 | 169.3 |
| 175.6 | 175.7 | 176.0 | 175.7 |
| 177.3 | 177.8 | 177.3 | 177.5 |
| 179.4 | 179.4 | 179.8 | 179.9 |
| 181.0 | 182.5 | 181.2 | 181.3 |
| 183.8 | 184.9 | 184.8 | 184.9 |
| 188.2 | 188.6 | 189.4 | 188.6 |
| 192.2 | 193.4 | 192.3 | 192.6 |
| 195.6 | 195.6 | 195.8 | 195.6 |
| 199.6 | 199.6 | 199.7 | 199.9 |
| 200.5 | 201.4 | 200.5 | 200.7 |
| 202.1 | 202.6 | 202.8 | 202.2 |
| 205.4 | 205.6 | 205.7 | 206.7 |
| 209.5 | 211.1 | 209.6 | 209.7 |
| 213.1 | 213.2 | 213.2 | 213.2 |
| 217.7 | 217.8 | 217.7 | 217.7 |
| 218.3 | 219.7 | 219.3 | 218.5 |
| 222.0 | 223.4 | 222.1 | 223.0 |
| 223.5 | 225.6 | 223.7 | 223.5 |
| 227.8 | 228.0 | 230.8 | 228.0 |
| 233.0 | 234.3 | 233.5 | 233.0 |
| 237.4 | 237.6 | 238.2 | 237.4 |
| 239.2 | 239.2 | 239.2 | 240.3 |
| 240.6 | 241.4 | 241.2 | 241.9 |
| 243.6 | 243.6 | 247.0 | 243.7 |
| 249.8 | 250.0 | 249.8 | 249.9 |
| 250.4 | 250.8 | 251.1 | 250.4 |
| 253.2 | 253.4 | 253.4 | 253.4 |
| 256.7 | 256.7 | 258.0 | 257.8 |
| 260.6 | 260.9 | 261.7 | 260.6 |
| 265.1 | 265.1 | 265.7 | 265.1 |
| 266.0 | 267.2 | 266.1 | 267.3 |
| 270.2 | 270.2 | 271.2 | 270.2 |
| 272.2 | 272.6 | 272.2 | 272.8 |
| 275.9 | 275.9 | 276.2 | 275.9 |
| 281.9 | 282.4 | 282.0 | 282.3 |
| 283.8 | 285.2 | 285.8 | 283.8 |
| 292.2 | 292.3 | 292.5 | 292.5 |
| 293.1 | 293.1 | 293.2 | 293.9 |
| 295.1 | 295.1 | 295.9 | 295.2 |
| 298.7 | 299.2 | 298.8 | 298.9 |
| 301.7 | 302.8 | 302.1 | 302.4 |
| 304.0 | 304.3 | 308.0 | 304.8 |
| 309.3 | 309.8 | 309.4 | 310.2 |
| 311.7 | 311.7 | 312.0 | 311.7 |
| 312.8 | 313.1 | 312.9 | 313.1 |
| 313.2 | 314.5 | 314.3 | 314.4 |
| 316.5 | 317.0 | 319.9 | 316.5 |
| 321.3 | 321.4 | 321.9 | 321.3 |
| 324.7 | 324.7 | 328.2 | 325.4 |
| 329.9 | 329.9 | 330.3 | 329.9 |
| 331.6 | 332.0 | 331.6 | 332.1 |
| 333.8 | 335.0 | 334.3 | 334.4 |
| 339.8 | 340.1 | 339.9 | 342.1 |
| 347.1 | 347.1 | 348.0 | 347.1 |
| 348.6 | 348.6 | 348.7 | 348.8 |
| 350.9 | 351.9 | 353.2 | 352.0 |
| 354.7 | 357.0 | 354.7 | 354.7 |
| 358.1 | 360.0 | 358.5 | 358.8 |
| 362.7 | 364.8 | 363.4 | 363.9 |
| 364.8 | 365.4 | 367.4 | 365.9 |
| 370.1 | 370.4 | 372.0 | 370.8 |
| 375.0 | 378.8 | 375.1 | 377.9 |
| 380.2 | 380.4 | 380.2 | 380.4 |
| 381.3 | 382.2 | 381.3 | 383.0 |
| 383.5 | 383.6 | 383.5 | 384.1 |
| 387.2 | 389.2 | 387.9 | 387.8 |
| 390.7 | 392.4 | 390.7 | 390.9 |
| 397.9 | 397.9 | 401.1 | 398.6 |
| 407.3 | 407.3 | 408.3 | 407.6 |
| 408.3 | 408.4 | 408.6 | 410.6 |
| 411.0 | 413.8 | 415.8 | 414.2 |
| 417.4 | 417.6 | 417.7 | 418.7 |
| 419.9 | 420.2 | 420.2 | 420.0 |
| 420.3 | 424.3 | 421.6 | 423.1 |
| 425.9 | 426.0 | 426.3 | 426.3 |
| 428.4 | 428.5 | 428.5 | 429.5 |
| 431.1 | 431.2 | 431.8 | 431.3 |
| 432.8 | 435.9 | 435.2 | 435.5 |
| 436.3 | 439.1 | 436.3 | 437.4 |
| 440.9 | 441.8 | 441.1 | 440.9 |
| 442.6 | 448.1 | 442.6 | 448.1 |
| 448.5 | 451.9 | 448.5 | 452.3 |
| 452.3 | 452.5 | 452.3 | 452.8 |
| 453.6 | 458.8 | 457.7 | 458.5 |
| 459.6 | 462.9 | 460.4 | 461.6 |
| 463.4 | 466.4 | 466.0 | 465.3 |
| 466.7 | 472.5 | 470.6 | 472.4 |
| 472.8 | 474.5 | 475.9 | 477.4 |
| 479.0 | 481.7 | 479.2 | 479.2 |
| 481.8 | 488.6 | 483.9 | 484.0 |
| 489.0 | 492.4 | 490.4 | 490.1 |
| 492.8 | 494.7 | 496.2 | 493.9 |
| 496.6 | 503.2 | 502.8 | 497.7 |
| 509.8 | 510.1 | 510.0 | 509.8 |
| 511.1 | 515.4 | 519.2 | 512.0 |
| 519.3 | 523.5 | 522.4 | 524.5 |
| 524.6 | 527.2 | 526.1 | 526.0 |
| 527.2 | 531.5 | 531.3 | 531.3 |
| 531.5 | 546.6 | 546.9 | 545.5 |
| 547.9 | 548.8 | 552.4 | 552.4 |
| 552.5 | 555.6 | 569.5 | 564.0 |
| 574.2 | 574.2 | 582.5 | 576.6 |
| 584.5 | 588.5 | 589.8 | 587.8 |
| 591.8 | 595.9 | 596.0 | 601.4 |
| 601.6 | 601.6 | 601.6 | 609.3 |
| 650.6 | 650.7 | 656.6 | 667.4 |

The Lyddane–Sachs–Teller relation checks the bookkeeping: the product of the squared frequencies with the field, over that without it, has to equal ε(0)/ε∞ along q. Along x the product is 3.279, and 11.366/3.466 = 3.279. Along y the product is 2.719, and 8.119/2.985 = 2.719. Along z the product is 2.698, and 7.354/2.725 = 2.698.

Over all directions the highest polar vibration reaches 670 cm⁻¹, against 651 without the field.

#### Error bars

The mean of ε∞ is 3.06 ± 0.01. Worked out again, it changes by 0.001 with ε∞ raised by the program's estimate of its error.

The mean static permittivity is 8.95 ± 0.03. Worked out again, it changes by 0.028 with every frequency raised by 0.18%, as the tests moved the first frozen mode, with its noise added in quadrature; by 0.004 with the Born charges raised by the program's estimate of their error; by 0.001 with ε∞ raised by the program's estimate of its error. In quadrature those give 0.029.

The error bars are numerical, and rounded up. They leave out the functional's own error, which is usually the larger, and all effects of temperature.

Weighted over these orderings, which stand for 100% of the polymorph, the mean of ε∞ is 3.04 ± 0.01, with a spread among them of 0.01, and that of the static permittivity is 10.1 ± 0.1, with a spread among them of 0.4.

```
Our DFT code, r²SCAN, ε∞ and the Born charges: 50 atoms (P1 at rest), 4×2×2 k-points, 500 eV, 8 s on one NVIDIA H100 GPU
Our DFT code, r²SCAN, ε∞ and the Born charges: 50 atoms (P1 at rest), 4×2×2 k-points, 500 eV, 7 s on one NVIDIA H100 GPU
```

### Limits

The static value is harmonic, at 0 K and fixed cell shape, and leaves out any conduction by ions or electrons.

## Piezoelectricity, polarisation and second harmonics: polymorph F1 of Mg5Sn4O2F14

Polymorph F1 of Mg5Sn4O2F14 has several orderings, and each that is calculated stands for those nearest to it. At 300 K, ordering F1-1 (P1) stands for 87% and ordering F1-4 (P1) stands for 13% of the polymorph.

### Ordering F1-1 (P1)

#### Strained cells

The point group 1 has no inversion centre, so a strain can polarise the crystal. The relaxed cell was strained in each of the six ways, in both senses, with the atoms held at their fractional places. Each cell gave its polarisation as a Berry phase, its stress and its forces, in r²SCAN+rVV10 in our DFT code, on a mesh of 5×3×2 k-points. Shears are engineering strains, and a positive stress is a tension. The phases are along the cell's three vectors, in cycles, and only their changes mean anything. For each cell our DFT code printed the axis, the mesh, and the electronic, ionic and total phases, and returned the stress in GPa, as xx, yy, zz, yz, xz and xy, and the forces in eV/Å:

```
strain xx +1%
b1 5×3×2 0.50970208 215.04201155 215.55171362
b2 5×3×2 0.05490352 217.14410309 217.19900661
b3 5×3×2 -0.84271108 216.76903970 215.92632862
stress 1.5393 0.6702 0.5003 0.0148 -0.0298 0.0235
O1 -0.02096 -0.00741 0.02942
O2 -0.04058 -0.00204 0.03710
O3 0.01770 0.02121 -0.01396
O4 -0.01412 0.02539 -0.03763
F1 0.02182 0.01288 0.02563
F2 0.02867 -0.01377 0.03226
F3 -0.02338 -0.02417 -0.03127
F4 -0.02319 0.02465 -0.03311
F5 0.03864 0.02196 0.03127
F6 0.02625 -0.02688 0.03317
F7 0.03168 0.00510 0.00261
F8 0.03368 -0.00516 0.00289
F9 0.00547 -0.01158 0.00296
F10 0.00956 0.00787 -0.00167
F11 -0.01371 -0.00745 -0.00364
F12 0.03197 0.00090 0.02015
F13 -0.04266 -0.01812 -0.02903
F14 0.00699 0.03337 -0.03789
F15 -0.01808 -0.00593 -0.00272
F16 -0.04904 -0.01707 -0.00811
F17 0.00099 -0.03314 0.03399
F18 0.00042 0.04035 0.04147
F19 -0.02054 0.01029 -0.02915
F20 -0.02362 -0.01147 -0.03056
F21 -0.01776 0.02473 -0.01870
F22 0.00014 0.00122 0.00330
F23 0.00686 -0.03437 -0.03707
F24 -0.04205 0.01803 -0.02930
F25 -0.01242 0.02569 0.00481
F26 0.02617 0.00436 0.03679
F27 -0.02900 0.01829 -0.01762
F28 -0.02996 -0.01777 -0.01958
Mg1 0.00942 -0.00934 0.01200
Mg2 0.00257 0.01011 0.01000
Mg3 -0.01898 -0.00561 -0.01049
Mg4 -0.00622 0.00548 -0.00938
Mg5 -0.01271 -0.00173 -0.00119
Mg6 -0.00275 0.00372 -0.00351
Mg7 0.00795 0.02253 -0.00565
Mg8 0.00904 -0.02530 -0.00761
Mg9 -0.02610 0.01565 0.02144
Mg10 -0.01749 0.04042 -0.00820
Sn1 0.11805 -0.07541 -0.02811
Sn2 0.00998 -0.06990 -0.09044
Sn3 0.01570 -0.07990 0.07906
Sn4 0.01699 0.08220 0.07680
Sn5 0.05285 0.12147 -0.07038
Sn6 0.04685 -0.10462 -0.05399
Sn7 -0.01338 0.10724 0.05397
Sn8 -0.05771 -0.09697 0.07886

strain xx -1%
b1 5×3×2 0.52777746 215.04201155 215.56978901
b2 5×3×2 0.05460541 217.14410309 217.19870850
b3 5×3×2 -0.84360819 216.76903970 215.92543150
stress -1.6291 -0.7003 -0.5159 -0.0160 0.0174 -0.0269
O1 0.02488 0.00823 -0.03093
O2 0.04503 0.00186 -0.03870
O3 -0.01985 -0.02216 0.01829
O4 0.01246 -0.02577 0.04149
F1 -0.02933 -0.01437 -0.02755
F2 -0.03727 0.01646 -0.03497
F3 0.02771 0.02607 0.03198
F4 0.02732 -0.02654 0.03435
F5 -0.04226 -0.02502 -0.03387
F6 -0.03006 0.02896 -0.03465
F7 -0.03523 -0.00589 -0.00529
F8 -0.03733 0.00563 -0.00627
F9 -0.00404 0.01479 -0.00818
F10 -0.00909 -0.00964 -0.00232
F11 0.01274 0.00991 0.00847
F12 -0.03135 -0.00150 -0.02018
F13 0.04738 0.02144 0.03156
F14 -0.00257 -0.03383 0.03969
F15 0.02334 0.00408 0.00606
F16 0.05378 0.01685 0.01160
F17 -0.00536 0.03464 -0.03617
F18 -0.00627 -0.04083 -0.04405
F19 0.02749 -0.01229 0.03021
F20 0.03085 0.01270 0.03226
F21 0.01900 -0.02522 0.01937
F22 -0.00124 -0.00555 0.00251
F23 -0.00159 0.03401 0.03852
F24 0.04788 -0.02243 0.03263
F25 0.02316 -0.02012 -0.00287
F26 -0.03165 -0.00912 -0.04013
F27 0.03112 -0.01988 0.01900
F28 0.03253 0.01899 0.02071
Mg1 -0.01406 0.01186 -0.01394
Mg2 -0.00674 -0.01127 -0.01254
Mg3 0.02371 0.00634 0.01380
Mg4 0.01066 -0.00704 0.01330
Mg5 0.01419 0.00227 0.00196
Mg6 0.00418 -0.00412 0.00393
Mg7 -0.00882 -0.02438 0.00719
Mg8 -0.01023 0.02726 0.00845
Mg9 0.01948 -0.01422 -0.02324
Mg10 0.01759 -0.04216 0.00650
Sn1 -0.13056 0.07621 0.03201
Sn2 -0.00905 0.07573 0.09539
Sn3 -0.01929 0.09185 -0.08819
Sn4 -0.02120 -0.09366 -0.08554
Sn5 -0.05729 -0.12882 0.07264
Sn6 -0.05115 0.11156 0.05703
Sn7 0.01191 -0.11648 -0.05600
Sn8 0.06453 0.10461 -0.08535

strain yy +1%
b1 5×3×2 0.52151837 215.04201155 215.56352992
b2 5×3×2 0.05829124 217.14410309 217.20239433
b3 5×3×2 -0.84250788 216.76903970 215.92653182
stress 0.6708 1.4986 0.5839 0.0013 -0.0050 0.0017
O1 0.01574 -0.03841 0.01750
O2 -0.00162 0.01368 0.00737
O3 -0.01163 0.01693 -0.02112
O4 -0.02517 0.03141 -0.00522
F1 -0.00920 0.02308 0.02519
F2 -0.01288 -0.01380 0.03147
F3 -0.01265 -0.03377 0.00416
F4 -0.01365 0.03621 0.00730
F5 0.01259 0.03641 -0.02354
F6 0.01274 -0.03589 -0.01000
F7 0.00499 -0.02000 -0.00299
F8 0.00502 0.02144 -0.00379
F9 0.00328 -0.01172 0.00358
F10 0.00840 0.03550 0.01779
F11 -0.00999 -0.00953 -0.00729
F12 0.00219 0.03759 0.00602
F13 -0.02157 -0.01638 -0.02164
F14 0.00045 0.05473 -0.02521
F15 0.01369 -0.03838 -0.00199
F16 -0.00764 0.00159 0.00611
F17 -0.00500 -0.06423 0.02365
F18 -0.00532 0.07119 0.01884
F19 0.00311 0.00484 -0.02913
F20 0.00482 -0.01180 -0.03026
F21 -0.02292 0.12945 -0.08355
F22 -0.01326 0.01124 -0.00084
F23 0.00403 -0.05918 -0.02795
F24 -0.01914 0.01123 -0.02001
F25 0.02999 0.04905 0.00255
F26 -0.00671 -0.00619 0.01975
F27 0.03027 0.08529 -0.00720
F28 0.03288 -0.09005 -0.00917
Mg1 -0.00441 0.00234 0.03943
Mg2 -0.00384 0.00891 0.02788
Mg3 0.00447 0.00549 -0.02762
Mg4 0.00832 -0.01866 -0.02570
Mg5 0.00537 -0.01150 0.01050
Mg6 0.00716 0.01681 0.00155
Mg7 0.01580 0.01172 0.02050
Mg8 0.01696 -0.01541 0.02004
Mg9 -0.07670 0.02193 -0.00099
Mg10 -0.00442 0.02381 -0.03489
Sn1 0.06516 -0.22164 0.02696
Sn2 0.01566 -0.08672 -0.06071
Sn3 -0.01232 -0.15163 0.06667
Sn4 -0.01274 0.15965 0.06694
Sn5 0.00298 0.17828 -0.02642
Sn6 0.00357 -0.14820 -0.01630
Sn7 -0.00178 0.19981 0.04399
Sn8 -0.01510 -0.19650 0.00783

strain yy -1%
b1 5×3×2 0.51553692 215.04201155 215.55754847
b2 5×3×2 0.05117466 217.14410309 217.19527775
b3 5×3×2 -0.84380382 216.76903970 215.92523588
stress -0.6997 -1.5736 -0.6088 -0.0020 0.0004 -0.0027
O1 -0.02117 0.04381 -0.01861
O2 -0.00342 -0.01812 -0.00720
O3 0.01427 -0.01864 0.02447
O4 0.03112 -0.02750 0.00746
F1 0.01397 -0.02409 -0.02615
F2 0.01772 0.01518 -0.03320
F3 0.01316 0.03440 -0.00678
F4 0.01407 -0.03676 -0.00941
F5 -0.01198 -0.03827 0.02469
F6 -0.01255 0.03653 0.01229
F7 -0.00222 0.02425 0.00085
F8 -0.00222 -0.02597 0.00110
F9 -0.00294 0.01568 -0.01092
F10 -0.00918 -0.03961 -0.02538
F11 0.01022 0.01211 0.01288
F12 0.00559 -0.04568 -0.00646
F13 0.02123 0.01533 0.02423
F14 -0.00272 -0.05964 0.02595
F15 -0.01490 0.04083 0.00514
F16 0.00506 -0.00657 -0.00329
F17 0.00865 0.07036 -0.02435
F18 0.00775 -0.07656 -0.01998
F19 -0.00770 -0.00597 0.02958
F20 -0.00965 0.01196 0.03110
F21 0.02498 -0.13745 0.09097
F22 0.01409 -0.01701 0.00839
F23 -0.00568 0.06339 0.02831
F24 0.01971 -0.01076 0.02341
F25 -0.02920 -0.04829 -0.00196
F26 0.00396 0.00339 -0.02269
F27 -0.03745 -0.09594 0.00919
F28 -0.03981 0.10065 0.01086
Mg1 0.00357 0.00128 -0.04268
Mg2 0.00366 -0.01049 -0.03174
Mg3 -0.00496 -0.00412 0.03160
Mg4 -0.00880 0.01726 0.03075
Mg5 -0.00530 0.01226 -0.01028
Mg6 -0.00736 -0.01788 -0.00170
Mg7 -0.01683 -0.01303 -0.01985
Mg8 -0.01838 0.01630 -0.02006
Mg9 0.08099 -0.01755 0.00101
Mg10 0.00329 -0.02225 0.03368
Sn1 -0.07228 0.23171 -0.02931
Sn2 -0.01799 0.09625 0.06586
Sn3 0.01740 0.16774 -0.07574
Sn4 0.01739 -0.17553 -0.07587
Sn5 -0.00015 -0.18477 0.02494
Sn6 -0.00168 0.15511 0.01573
Sn7 -0.00339 -0.21002 -0.04412
Sn8 0.01805 0.20267 -0.00668

strain zz +1%
b1 5×3×2 0.52139069 215.04201155 215.56340223
b2 5×3×2 0.05493682 217.14410309 217.19903991
b3 5×3×2 -0.84443811 216.76903970 215.92460158
stress 0.4988 0.5854 1.6104 -0.0214 -0.0915 0.0032
O1 0.02904 0.02163 -0.08593
O2 0.02659 -0.02312 -0.08566
O3 -0.01904 0.00424 0.02376
O4 -0.02781 0.03187 0.00097
F1 -0.00306 -0.01087 0.02840
F2 -0.00287 0.01236 0.02062
F3 0.00865 -0.00883 -0.05950
F4 0.00891 0.00892 -0.05876
F5 -0.01257 0.00928 0.05418
F6 -0.01178 -0.01002 0.06510
F7 0.01301 0.00948 -0.05230
F8 0.00987 -0.01475 -0.05730
F9 0.01761 -0.00074 -0.03479
F10 0.01368 0.00968 -0.03429
F11 -0.02104 -0.00908 0.00444
F12 0.00585 0.00868 0.01766
F13 -0.01210 -0.00632 -0.02785
F14 -0.00642 -0.01289 -0.08507
F15 -0.00741 0.00976 0.05809
F16 -0.01450 -0.01498 0.04418
F17 0.00706 0.01731 0.08980
F18 0.00677 -0.00149 0.10817
F19 0.00327 -0.00969 -0.02467
F20 0.00205 0.00939 -0.02627
F21 0.00132 0.07564 -0.08487
F22 -0.02317 -0.00426 0.05333
F23 -0.00725 0.01214 -0.08589
F24 -0.01475 0.00584 -0.02513
F25 0.01474 0.00681 0.01551
F26 0.00679 0.00504 0.02365
F27 -0.00291 0.01184 -0.01657
F28 -0.00505 -0.01009 -0.01715
Mg1 -0.03021 -0.00339 -0.07454
Mg2 -0.02895 0.00280 -0.08106
Mg3 0.03035 -0.00406 0.07545
Mg4 0.02536 0.00857 0.07402
Mg5 -0.00048 0.00546 0.00053
Mg6 0.00180 -0.00756 -0.00737
Mg7 -0.02454 -0.03297 0.01974
Mg8 -0.02533 0.03095 0.01804
Mg9 0.01472 0.04269 -0.01922
Mg10 0.02813 -0.01275 0.00172
Sn1 0.05560 -0.12192 -0.04930
Sn2 0.03221 -0.03531 -0.13699
Sn3 -0.04062 -0.01855 0.21264
Sn4 -0.03966 0.01623 0.21397
Sn5 0.02632 0.13009 -0.02537
Sn6 0.02161 -0.12658 -0.03592
Sn7 -0.01950 0.12225 0.03236
Sn8 -0.01030 -0.12879 0.03548

strain zz -1%
b1 5×3×2 0.51569128 215.04201155 215.55770283
b2 5×3×2 0.05457112 217.14410309 217.19867421
b3 5×3×2 -0.84185572 216.76903970 215.92718398
stress -0.5175 -0.6075 -1.7091 0.0245 0.1042 -0.0046
O1 -0.03663 -0.02414 0.10194
O2 -0.03468 0.02565 0.10202
O3 0.02475 -0.00285 -0.02834
O4 0.03204 -0.03167 -0.00230
F1 0.00350 0.01147 -0.02782
F2 0.00296 -0.01202 -0.02030
F3 -0.01057 0.00933 0.05619
F4 -0.01102 -0.00942 0.05609
F5 0.01592 -0.01103 -0.05163
F6 0.01471 0.01070 -0.06151
F7 -0.01296 -0.01194 0.06124
F8 -0.00956 0.01737 0.06581
F9 -0.01857 0.00165 0.03582
F10 -0.01486 -0.00929 0.03744
F11 0.02253 0.01062 -0.00243
F12 -0.00177 -0.01123 -0.01565
F13 0.01190 0.00664 0.02704
F14 0.00611 0.01793 0.08809
F15 0.00962 -0.01441 -0.06651
F16 0.01455 0.01632 -0.05176
F17 -0.00566 -0.02137 -0.09318
F18 -0.00652 0.00497 -0.11295
F19 -0.00405 0.00976 0.02318
F20 -0.00273 -0.01031 0.02526
F21 -0.00109 -0.08062 0.08786
F22 0.02554 0.00229 -0.05599
F23 0.00803 -0.01787 0.08875
F24 0.01589 -0.00713 0.02504
F25 -0.01156 -0.00313 -0.01346
F26 -0.00988 -0.00849 -0.02280
F27 0.00137 -0.01460 0.01630
F28 0.00411 0.01251 0.01668
Mg1 0.03132 0.00317 0.08096
Mg2 0.03084 -0.00109 0.08774
Mg3 -0.03264 0.00209 -0.08153
Mg4 -0.02702 -0.00756 -0.07910
Mg5 0.00122 -0.00512 -0.00102
Mg6 -0.00153 0.00734 0.00745
Mg7 0.02553 0.03398 -0.01953
Mg8 0.02609 -0.03199 -0.01904
Mg9 -0.01960 -0.04071 0.02203
Mg10 -0.03153 0.01406 -0.00760
Sn1 -0.06411 0.12921 0.05280
Sn2 -0.03679 0.03633 0.14567
Sn3 0.04801 0.02236 -0.23233
Sn4 0.04656 -0.01952 -0.23344
Sn5 -0.02655 -0.13561 0.02033
Sn6 -0.02144 0.13194 0.03381
Sn7 0.01653 -0.12989 -0.02944
Sn8 0.01370 0.13535 -0.03582

strain yz +2%
b1 5×3×2 0.52149449 215.04201155 215.56350603
b2 5×3×2 0.05508314 217.14410309 217.19918623
b3 5×3×2 -0.84181782 216.76903970 215.92722188
stress 0.0246 -0.0286 -0.0797 1.0896 0.0012 0.0072
O1 -0.08155 0.04980 0.03974
O2 0.06346 0.02643 -0.05377
O3 0.07619 -0.05239 -0.01078
O4 -0.10899 -0.00594 0.05928
F1 0.02679 0.07231 -0.01538
F2 -0.02822 0.07686 0.01151
F3 -0.01125 0.01708 -0.02732
F4 0.00973 0.01452 0.01563
F5 0.00945 -0.02975 0.02844
F6 -0.01113 -0.01428 -0.01439
F7 0.01292 0.01739 0.02050
F8 -0.01213 0.01421 -0.03410
F9 -0.01368 0.01843 -0.00233
F10 0.01307 0.02849 0.00906
F11 -0.01771 -0.02130 -0.01565
F12 -0.02379 0.02416 0.00805
F13 -0.05319 -0.05234 0.01667
F14 0.00631 -0.05714 -0.00561
F15 0.01978 -0.01986 0.02800
F16 -0.00496 -0.00138 -0.02030
F17 -0.00594 0.05786 0.01596
F18 0.01006 0.05744 -0.00402
F19 0.02277 -0.07073 -0.01029
F20 -0.02812 -0.07875 0.00997
F21 0.03134 -0.19667 0.17306
F22 0.03212 -0.02863 -0.00090
F23 -0.00373 -0.06348 -0.00046
F24 0.05508 -0.04963 -0.02290
F25 0.00363 -0.00092 0.02137
F26 0.05664 0.07389 -0.01789
F27 -0.03157 -0.02178 0.00109
F28 0.02944 -0.01775 -0.00684
Mg1 -0.01482 0.08768 0.02382
Mg2 0.01701 0.06748 -0.03265
Mg3 -0.01321 -0.07400 0.02804
Mg4 0.00868 -0.07714 -0.00149
Mg5 0.00255 0.00816 0.01649
Mg6 0.00696 0.00036 -0.01229
Mg7 0.02725 0.00696 -0.05413
Mg8 -0.02705 0.00424 0.05861
Mg9 -0.09178 0.01338 0.05115
Mg10 0.02450 -0.04174 -0.02647
Sn1 0.06057 0.11486 -0.21873
Sn2 -0.06254 -0.10573 -0.04492
Sn3 -0.04927 0.10986 0.01951
Sn4 0.05196 0.10682 -0.02450
Sn5 0.06915 -0.02440 0.15536
Sn6 -0.05708 -0.01769 -0.14367
Sn7 0.04588 0.04186 0.16738
Sn8 -0.04162 0.01288 -0.15691

strain yz -2%
b1 5×3×2 0.51576047 215.04201155 215.55777201
b2 5×3×2 0.05434936 217.14410309 217.19845245
b3 5×3×2 -0.84454874 216.76903970 215.92449096
stress -0.0370 -0.0351 0.0119 -1.0863 0.0073 -0.0079
O1 0.07364 -0.04359 -0.03583
O2 -0.07149 -0.03154 0.05907
O3 -0.06928 0.05115 0.01251
O4 0.11908 0.00582 -0.06078
F1 -0.02488 -0.06972 0.01619
F2 0.02961 -0.07833 -0.01108
F3 0.01105 -0.01338 0.02213
F4 -0.01002 -0.01851 -0.02088
F5 -0.00757 0.02448 -0.02396
F6 0.01258 0.01743 0.01772
F7 -0.01169 -0.01660 -0.01799
F8 0.01346 -0.01512 0.03650
F9 0.00979 -0.00877 -0.00434
F10 -0.01780 -0.03903 -0.01574
F11 0.02421 0.02783 0.02275
F12 0.02868 -0.02816 -0.00514
F13 0.05322 0.05095 -0.01709
F14 -0.00853 0.06161 0.00571
F15 -0.01969 0.01867 -0.02977
F16 0.00383 -0.00071 0.01728
F17 0.00956 -0.06139 -0.01618
F18 -0.00785 -0.05235 0.00335
F19 -0.02488 0.07316 0.00850
F20 0.02625 0.07632 -0.01122
F21 -0.02763 0.17273 -0.15766
F22 -0.02606 0.01699 0.00860
F23 0.00236 0.05863 0.00047
F24 -0.05387 0.05015 0.02288
F25 -0.00054 0.00452 -0.01853
F26 -0.05999 -0.07688 0.01618
F27 0.02895 0.01808 -0.00332
F28 -0.03149 0.02124 0.00445
Mg1 0.01838 -0.08649 -0.02228
Mg2 -0.01313 -0.06889 0.03413
Mg3 0.00883 0.07507 -0.02863
Mg4 -0.01214 0.07533 0.00122
Mg5 -0.00337 -0.00809 -0.01598
Mg6 -0.00698 -0.00065 0.01314
Mg7 -0.02775 -0.00384 0.05223
Mg8 0.02621 -0.00691 -0.06028
Mg9 0.09300 -0.01270 -0.05125
Mg10 -0.02834 0.04774 0.02872
Sn1 -0.07657 -0.08286 0.21912
Sn2 0.06135 0.10969 0.05089
Sn3 0.05154 -0.10297 -0.03006
Sn4 -0.05067 -0.11357 0.01441
Sn5 -0.06864 0.00445 -0.16529
Sn6 0.05728 0.03783 0.13916
Sn7 -0.04847 -0.06880 -0.16300
Sn8 0.04647 0.00996 0.15900

strain xz +2%
b1 5×3×2 0.51291444 215.04201155 215.55492598
b2 5×3×2 0.05623938 217.14410309 217.20034247
b3 5×3×2 -0.84331644 216.76903970 215.92572326
stress -0.0677 -0.0132 -0.2268 -0.0044 0.8971 0.0380
O1 0.09114 -0.08218 0.08233
O2 0.08885 0.06797 0.07136
O3 -0.07643 0.07969 -0.03797
O4 -0.07168 -0.11704 -0.06823
F1 0.06915 0.02864 -0.00156
F2 0.07811 -0.02934 0.00049
F3 -0.05742 -0.00974 0.01823
F4 -0.05919 0.00892 0.01938
F5 0.06839 0.00680 -0.03340
F6 0.06720 -0.01398 -0.02831
F7 0.00746 -0.00138 0.03412
F8 0.00862 0.00063 0.02641
F9 0.00298 -0.02681 0.04414
F10 -0.00184 0.01743 0.02907
F11 -0.00865 -0.03291 -0.05412
F12 0.03764 -0.02117 0.00915
F13 -0.06250 -0.04316 0.00667
F14 -0.08989 0.01034 -0.00501
F15 -0.00645 0.00344 -0.02105
F16 -0.01006 0.00639 -0.03646
F17 0.09636 -0.01377 0.01065
F18 0.09442 0.01362 0.00495
F19 -0.07036 0.02327 0.00125
F20 -0.07382 -0.02704 -0.00020
F21 -0.05079 0.02805 -0.01827
F22 0.00040 0.03450 -0.04947
F23 -0.08629 -0.00910 -0.00936
F24 -0.05737 0.04262 0.00362
F25 -0.01112 0.00605 0.01636
F26 0.07596 0.05391 -0.00828
F27 -0.03108 -0.01195 -0.00932
F28 -0.03188 0.01366 -0.01266
Mg1 0.03259 -0.00947 -0.03513
Mg2 0.03656 0.01493 -0.03561
Mg3 -0.04426 -0.00889 0.03794
Mg4 -0.03879 0.00778 0.03004
Mg5 -0.00659 -0.00638 -0.00212
Mg6 -0.00912 0.01225 0.00046
Mg7 -0.02652 0.02104 -0.05003
Mg8 -0.03112 -0.01830 -0.04965
Mg9 0.04533 -0.06949 0.05717
Mg10 -0.00382 0.01759 0.05591
Sn1 -0.04854 0.05908 0.14219
Sn2 -0.12167 -0.06011 0.09808
Sn3 0.12457 -0.03902 -0.12157
Sn4 0.12231 0.04012 -0.12253
Sn5 -0.11263 0.01243 0.05276
Sn6 -0.10730 0.00891 0.04994
Sn7 0.10172 -0.00423 -0.04015
Sn8 0.15740 0.01540 -0.05217

strain xz -2%
b1 5×3×2 0.52450496 215.04201155 215.56651650
b2 5×3×2 0.05329341 217.14410309 217.19739650
b3 5×3×2 -0.84298463 216.76903970 215.92605507
stress 0.0276 -0.0020 0.1641 0.0017 -0.8882 -0.0397
O1 -0.09036 0.07813 -0.08151
O2 -0.08861 -0.06371 -0.07039
O3 0.07756 -0.07579 0.04069
O4 0.07342 0.10712 0.07285
F1 -0.07176 -0.02917 -0.00009
F2 -0.08136 0.03128 -0.00281
F3 0.05362 0.00931 -0.00965
F4 0.05502 -0.00830 -0.01028
F5 -0.06487 -0.00707 0.02255
F6 -0.06290 0.01336 0.01824
F7 -0.00927 0.00102 -0.03728
F8 -0.01035 -0.00045 -0.03034
F9 -0.00204 0.02939 -0.05163
F10 0.00219 -0.01846 -0.03535
F11 0.00862 0.03545 0.06093
F12 -0.03426 0.01895 -0.01020
F13 0.06368 0.04405 -0.00666
F14 0.08976 -0.00928 0.01330
F15 0.00957 -0.00475 0.02554
F16 0.01279 -0.00734 0.04072
F17 -0.09555 0.01318 -0.01877
F18 -0.09537 -0.01224 -0.01335
F19 0.07250 -0.02484 -0.00045
F20 0.07641 0.02768 0.00149
F21 0.05344 -0.02718 0.02044
F22 -0.00071 -0.03810 0.05687
F23 0.08707 0.00723 0.01713
F24 0.05983 -0.04457 -0.00305
F25 0.01536 -0.00394 -0.01651
F26 -0.07963 -0.05854 0.00682
F27 0.03065 0.00979 0.01202
F28 0.03226 -0.01193 0.01494
Mg1 -0.02926 0.01440 0.03606
Mg2 -0.03280 -0.01821 0.03547
Mg3 0.04047 0.01230 -0.03810
Mg4 0.03490 -0.01211 -0.02895
Mg5 0.00747 0.00618 0.00239
Mg6 0.00946 -0.01201 -0.00031
Mg7 0.02963 -0.01984 0.05327
Mg8 0.03442 0.01690 0.05248
Mg9 -0.05126 0.06975 -0.05880
Mg10 -0.00195 -0.01632 -0.05823
Sn1 0.03703 -0.05101 -0.12663
Sn2 0.11836 0.06548 -0.08449
Sn3 -0.12098 0.04842 0.10310
Sn4 -0.11933 -0.04874 0.10416
Sn5 0.10602 -0.02577 -0.04818
Sn6 0.10029 0.00360 -0.04419
Sn7 -0.10169 -0.01131 0.03338
Sn8 -0.14751 -0.00201 0.04137

strain xy +2%
b1 5×3×2 0.52348830 215.04201155 215.56549985
b2 5×3×2 0.05417295 217.14410309 217.19827604
b3 5×3×2 -0.84201202 216.76903970 215.92702768
stress 0.0054 -0.0377 -0.0022 0.0044 0.0410 1.3374
O1 -0.03562 0.05806 -0.08958
O2 0.01127 0.03125 0.07319
O3 0.01540 -0.01813 0.09834
O4 0.04233 -0.07260 -0.09542
F1 0.02444 -0.04250 0.02361
F2 -0.01945 -0.04867 -0.03433
F3 -0.06166 -0.02875 -0.00840
F4 0.06872 -0.03374 0.00374
F5 0.05494 0.02568 0.00563
F6 -0.06832 0.03505 -0.00580
F7 0.01325 -0.00710 0.00214
F8 -0.01231 -0.01024 -0.01009
F9 -0.02648 0.01624 -0.01568
F10 0.03103 0.01494 0.00806
F11 -0.03101 -0.02359 -0.01293
F12 -0.01218 -0.02773 -0.03092
F13 -0.04227 -0.03691 -0.07311
F14 0.07113 0.00256 0.01260
F15 -0.01108 0.04311 0.01770
F16 -0.01615 0.00615 0.00902
F17 -0.07541 -0.01043 -0.01410
F18 0.08421 -0.02266 0.00414
F19 0.01240 0.02901 0.02542
F20 -0.02177 0.03170 -0.02662
F21 -0.01128 -0.02597 0.02415
F22 0.02651 -0.03462 0.02716
F23 -0.07670 0.01171 -0.01367
F24 0.05169 -0.03812 0.07955
F25 0.00289 0.05429 0.00629
F26 0.00349 0.00158 0.07953
F27 0.01396 0.07912 -0.02868
F28 -0.01740 0.09804 0.03502
Mg1 -0.02559 -0.03075 -0.02733
Mg2 0.02807 -0.03896 0.02411
Mg3 -0.01865 0.04087 -0.01841
Mg4 0.01594 0.04618 0.03160
Mg5 0.00029 0.01445 0.00245
Mg6 0.00330 0.01118 0.01020
Mg7 0.05390 0.03763 -0.00733
Mg8 -0.06732 0.04666 0.01484
Mg9 0.03439 -0.17325 -0.05555
Mg10 0.09937 -0.02750 -0.01977
Sn1 -0.00808 0.09297 0.03181
Sn2 -0.14673 0.03586 -0.05549
Sn3 -0.17775 -0.02812 -0.03970
Sn4 0.18495 -0.06379 0.02882
Sn5 0.24199 -0.02036 0.04506
Sn6 -0.21956 0.01430 -0.03569
Sn7 0.19916 -0.01228 0.02158
Sn8 -0.18627 -0.00182 -0.02713

strain xy -2%
b1 5×3×2 0.51402819 215.04201155 215.55603973
b2 5×3×2 0.05519586 217.14410309 217.19929895
b3 5×3×2 -0.84433535 216.76903970 215.92470435
stress -0.0954 -0.0465 -0.0176 -0.0102 -0.0367 -1.3406
O1 0.03286 -0.05161 0.08290
O2 -0.01330 -0.03606 -0.07866
O3 -0.01477 0.01500 -0.08869
O4 -0.03604 0.07306 0.10177
F1 -0.01876 0.04072 -0.02631
F2 0.02512 0.05046 0.03105
F3 0.06671 0.03314 0.00874
F4 -0.06379 0.02926 -0.00302
F5 -0.05884 -0.03090 -0.00654
F6 0.06383 -0.03002 0.00468
F7 -0.01284 0.00993 -0.00573
F8 0.01273 0.00692 0.00582
F9 0.02710 -0.01299 0.01004
F10 -0.03124 -0.01630 -0.01258
F11 0.03102 0.02665 0.01923
F12 0.01478 0.02006 0.02531
F13 0.05320 0.04160 0.08154
F14 -0.07548 -0.00793 -0.01153
F15 0.01172 -0.04012 -0.01239
F16 0.01786 -0.00962 -0.00609
F17 0.08134 0.01762 0.01252
F18 -0.07979 0.01648 -0.00541
F19 -0.01819 -0.03000 -0.02332
F20 0.01611 -0.03116 0.02925
F21 0.01135 0.02719 -0.02438
F22 -0.02671 0.03083 -0.02033
F23 0.07313 -0.00678 0.01477
F24 -0.03961 0.03261 -0.06999
F25 0.00091 -0.06030 -0.00807
F26 -0.01143 -0.00797 -0.09070
F27 -0.01750 -0.09218 0.03510
F28 0.01446 -0.08482 -0.02883
Mg1 0.02753 0.03437 0.02449
Mg2 -0.02508 0.03577 -0.02687
Mg3 0.01512 -0.03868 0.02181
Mg4 -0.01907 -0.04813 -0.02789
Mg5 -0.00046 -0.01356 -0.00266
Mg6 -0.00387 -0.01231 -0.01002
Mg7 -0.05871 -0.04441 0.00734
Mg8 0.06237 -0.03971 -0.01558
Mg9 -0.02881 0.17805 0.05484
Mg10 -0.09790 0.01982 0.02093
Sn1 -0.00642 -0.08555 -0.02213
Sn2 0.14699 -0.01205 0.06914
Sn3 0.17586 0.06165 0.02315
Sn4 -0.18768 0.02986 -0.04490
Sn5 -0.24190 0.00279 -0.03998
Sn6 0.21852 0.00201 0.04105
Sn7 -0.20308 -0.01072 -0.02965
Sn8 0.19064 0.01804 0.01681
```

A change of one cycle is a polarisation of one electron's charge times that vector over the volume. For the strain xx the phases change by -0.01808, 0.00030, 0.00090 over 2%. Multiplying by the unstrained vectors, dividing by 688.23 Å³ and by the strain, and taking 1 e/Å² as 16.022 C/m² gives -0.113, 0.003, 0.013 C/m² along x, y and z. Here and below a 3×6 matrix has the polarisation along x, y and z as rows and the strains xx, yy, zz, yz, xz and xy as columns. With the atoms held, and averaged over the symmetry, the piezoelectric tensor e in C/m² is:

```
-0.113   0.040   0.032   0.020  -0.037   0.031
 0.003   0.081   0.004   0.004   0.017  -0.006
 0.013   0.020  -0.039   0.021  -0.003   0.018
```

Real atoms don't stay put. The strain's forces on them, Λ, shift them by Φ⁻¹Λ, where Φ is the force constants, and the Born charges turn those shifts into a polarisation. The shifts, in Å for a strain of 1, are the following for one atom of each site, along x, y and z:

| Site | xx | yy | zz | yz | xz | xy |
| --- | --- | --- | --- | --- | --- | --- |
| O1 | 0.97 -0.08 0.54 | 1.56 0.53 0.53 | 1.73 1.39 1.88 | 0.47 0.09 0.48 | 1.41 0.33 0.10 | 0.01 0.54 0.20 |
| O2 | 0.96 0.30 0.64 | 1.50 -0.65 0.26 | 1.82 -1.31 1.83 | 0.32 -0.19 -0.50 | 1.50 -0.20 0.11 | 0.03 0.80 -0.44 |
| O3 | 0.52 -0.96 -0.95 | -0.70 -2.05 -0.78 | -0.80 -3.22 -2.36 | 0.49 -0.18 -0.45 | -1.34 0.25 0.55 | 0.85 0.74 0.40 |
| O4 | 0.46 0.46 -0.78 | -0.32 0.79 -0.50 | -0.58 1.76 -3.32 | 0.81 -0.36 0.65 | -1.57 1.15 -0.29 | 0.94 -1.37 1.23 |
| F1 | -0.01 0.14 -0.21 | -0.53 0.14 -0.70 | -0.39 0.36 1.73 | -0.19 0.30 0.02 | 0.73 -0.33 0.30 | 0.19 -0.29 0.47 |
| F2 | -0.07 0.03 -0.13 | -0.60 -0.04 -0.56 | -0.53 0.39 0.91 | -0.23 0.31 0.30 | 0.85 -0.16 0.23 | -0.13 -0.30 -0.14 |
| F3 | -0.79 -0.67 -0.81 | -0.19 -1.18 -0.45 | -0.01 0.45 0.49 | -0.36 0.04 -0.21 | -0.56 0.02 -0.08 | -0.68 0.28 -0.01 |
| F4 | -0.90 0.87 -0.87 | -0.26 1.22 -0.36 | -0.06 0.00 -0.07 | 0.01 0.00 0.30 | -0.51 -0.37 0.17 | 0.73 0.12 0.06 |
| F5 | 0.30 0.63 0.86 | -0.44 1.25 0.26 | -0.74 0.06 0.32 | -0.14 0.25 0.40 | 1.48 -0.80 -0.25 | 0.50 -0.70 -0.22 |
| F6 | -0.03 -0.88 0.90 | -0.46 -1.00 0.32 | -0.71 0.28 0.03 | -0.58 -0.05 -0.37 | 1.50 0.23 -0.06 | -0.59 -0.30 -0.15 |
| F7 | 0.06 -0.50 -0.50 | 0.10 -0.55 -0.48 | -0.97 0.40 -0.53 | 0.03 0.01 0.32 | -0.18 -0.27 0.27 | 0.22 0.43 0.32 |
| F8 | 0.08 0.75 -0.56 | 0.08 0.55 -0.43 | -1.13 -0.43 -0.66 | -0.10 0.00 -0.10 | -0.15 0.12 0.33 | 0.23 0.45 -0.04 |
| F9 | 0.35 -0.61 -0.75 | -0.57 -0.05 -0.51 | -1.53 -1.16 -1.74 | 0.44 0.44 0.35 | -0.85 -0.32 0.02 | 1.32 0.81 0.59 |
| F10 | 0.41 0.62 -0.75 | -0.52 0.25 -0.64 | -1.22 0.86 -2.15 | 0.23 0.06 -0.11 | -0.63 0.29 0.19 | 0.87 -0.01 0.25 |
| F11 | 0.03 0.00 0.52 | 0.50 0.25 0.46 | 0.44 -0.56 1.32 | 0.48 -0.76 0.42 | 0.14 0.68 -0.63 | -0.15 -0.15 -0.15 |
| F12 | 2.39 -0.21 -0.06 | 0.67 -0.31 -0.21 | 1.68 -1.64 -0.77 | -0.34 -0.48 -0.87 | 0.71 0.84 1.76 | -0.78 -0.20 -0.79 |
| F13 | -2.83 1.61 -0.77 | -0.09 0.66 -0.53 | -0.84 -0.15 -0.77 | 0.07 0.09 0.82 | -1.17 0.57 0.64 | 1.03 0.12 -0.85 |
| F14 | -0.40 0.75 0.06 | -0.38 1.41 -0.05 | -0.58 -0.36 -1.21 | -0.32 -0.28 -0.29 | -0.26 -0.30 -0.12 | 0.72 -0.18 -0.04 |
| F15 | -0.65 -0.47 0.79 | -0.31 0.01 0.70 | 0.48 0.48 0.79 | -0.18 0.39 0.23 | 0.64 -0.57 -0.52 | -0.02 -0.65 -0.21 |
| F16 | -0.76 0.23 0.22 | -0.48 0.16 0.23 | 0.50 -0.78 0.50 | -0.38 -0.04 -0.24 | 0.56 0.29 -0.46 | -0.32 -0.37 -0.22 |
| F17 | -0.35 -0.54 -0.01 | -0.38 -1.18 0.15 | -0.49 0.99 1.33 | -0.38 0.73 0.35 | 1.32 -0.23 0.21 | -0.54 -0.15 -0.17 |
| F18 | -0.18 0.68 0.04 | -0.32 1.43 -0.04 | -0.52 -0.25 2.07 | -0.27 0.69 -0.06 | 1.28 -0.35 -0.20 | 0.54 -0.30 0.02 |
| F19 | -0.69 0.05 0.11 | -0.17 0.05 0.58 | -0.49 0.29 -1.43 | -0.34 0.11 -0.14 | 0.18 -0.36 -0.43 | 0.14 -0.06 0.19 |
| F20 | -0.65 0.02 0.12 | -0.15 0.08 0.54 | -0.51 0.38 -1.25 | -0.27 0.09 0.15 | 0.17 -0.20 -0.53 | -0.20 -0.04 -0.63 |
| F21 | 2.28 -0.07 -0.48 | 3.12 1.78 0.27 | 7.29 1.83 -3.19 | 1.06 -1.43 0.91 | -5.96 -0.18 -0.52 | -0.87 0.16 0.81 |
| F22 | -0.03 -0.29 0.62 | 0.10 -0.03 0.55 | -0.12 -0.11 1.70 | 0.28 -0.59 -0.16 | 0.21 0.12 -0.12 | -0.10 -0.80 -0.41 |
| F23 | -0.29 -0.53 0.01 | -0.27 -1.34 -0.24 | -0.54 1.09 -0.93 | -0.25 -0.26 0.39 | -0.25 -0.19 -0.30 | -0.72 0.01 -0.21 |
| F24 | -2.84 -1.42 -0.79 | -0.19 -0.77 -0.54 | -0.91 -0.09 -0.40 | 0.18 0.25 -0.97 | -0.99 -0.41 0.30 | -0.58 -0.08 1.37 |
| F25 | 0.58 0.20 1.23 | -0.73 1.22 0.46 | -0.31 0.21 1.13 | 0.26 -0.35 0.74 | -1.61 0.39 1.39 | -0.93 0.19 -0.32 |
| F26 | 2.60 -1.05 1.55 | -0.06 -0.36 0.89 | 1.39 -0.33 0.67 | -0.39 -0.18 -1.17 | 1.00 0.13 -0.37 | -1.08 -0.46 0.73 |
| F27 | -3.05 1.62 -0.15 | -0.64 0.13 0.42 | -1.40 -1.13 1.67 | 0.09 0.26 -0.68 | -0.94 1.08 -1.00 | -0.56 1.47 -0.89 |
| F28 | -3.07 -1.40 -0.31 | -0.66 -0.28 0.48 | -1.49 0.96 1.12 | 0.15 0.25 0.35 | -1.00 -1.11 -1.00 | 1.18 1.35 0.52 |
| Mg1 | -0.19 0.28 0.56 | -0.42 0.51 0.72 | -0.64 -0.10 -0.43 | -0.31 0.55 0.27 | 0.82 -0.33 -0.64 | -0.13 -0.29 -0.34 |
| Mg2 | -0.33 -0.06 0.88 | -0.45 -0.23 1.04 | -0.61 0.69 -0.43 | -0.31 0.55 -0.12 | 0.85 -0.19 -0.60 | 0.13 -0.28 -0.26 |
| Mg3 | -0.54 0.40 -0.68 | -0.23 0.61 -0.79 | -0.33 -0.11 0.52 | -0.21 -0.13 0.24 | 0.14 -0.33 0.47 | 0.02 -0.09 -0.05 |
| Mg4 | -0.43 -0.13 -0.58 | -0.18 -0.47 -0.87 | -0.30 0.75 1.10 | -0.24 -0.11 0.02 | 0.12 -0.17 0.17 | 0.06 0.05 0.15 |
| Mg5 | -0.34 0.06 0.00 | -0.24 0.02 -0.09 | -0.39 0.43 0.50 | -0.26 0.21 0.16 | 0.48 -0.28 -0.10 | -0.05 -0.08 -0.07 |
| Mg6 | -0.45 0.11 0.00 | -0.29 0.15 0.01 | -0.42 0.13 0.02 | -0.25 0.38 -0.24 | 0.51 -0.20 0.08 | 0.04 -0.07 -0.06 |
| Mg7 | -1.00 0.02 -0.65 | -0.06 -0.15 -0.32 | -1.22 -0.41 -0.47 | 0.15 0.15 -0.22 | -0.48 0.15 -0.03 | 0.13 0.60 0.22 |
| Mg8 | -1.05 0.18 -0.69 | -0.02 0.12 -0.33 | -1.34 0.24 -0.88 | -0.06 0.08 0.23 | -0.49 -0.15 0.12 | 0.35 0.54 -0.11 |
| Mg9 | 0.03 0.53 0.90 | -1.05 0.67 0.45 | 0.29 0.12 0.99 | -0.83 0.29 0.33 | 0.97 -0.96 -0.06 | 0.24 -1.34 -0.51 |
| Mg10 | 1.03 -0.08 0.61 | 0.04 -0.40 0.24 | 1.39 -0.51 0.82 | -0.30 -0.30 -0.31 | 0.79 0.31 0.04 | -0.47 -0.63 0.09 |
| Sn1 | 2.72 0.38 0.40 | 0.83 -0.18 0.40 | 2.16 0.95 -1.65 | 0.77 -0.64 0.37 | -1.37 0.99 0.16 | -0.94 -0.55 0.04 |
| Sn2 | 2.55 -1.13 -0.73 | 0.75 -1.86 -0.61 | 2.70 -1.48 -1.98 | -0.71 -0.54 -1.04 | -0.16 0.12 1.37 | -1.85 0.16 -0.75 |
| Sn3 | -0.77 -0.41 0.27 | -0.10 -1.83 0.10 | -2.00 -1.05 2.02 | -0.08 0.51 -0.66 | 0.75 0.23 -0.68 | -0.09 0.44 -0.70 |
| Sn4 | -0.76 0.63 0.16 | -0.02 1.64 0.31 | -2.10 0.94 1.87 | 0.29 0.53 0.35 | 0.75 -0.18 -0.61 | 0.89 0.38 0.68 |
| Sn5 | 1.76 0.74 -0.05 | 0.97 1.27 0.32 | 0.84 0.83 0.93 | 0.59 -0.11 0.93 | 0.30 0.43 0.03 | 1.15 0.11 -0.09 |
| Sn6 | 1.81 -0.80 0.24 | 0.82 -1.48 0.10 | 0.77 -1.06 1.37 | 0.06 -0.25 -1.13 | 0.19 -0.05 0.00 | -0.74 0.06 0.10 |
| Sn7 | 0.72 0.74 -0.36 | 0.59 1.30 -0.48 | 0.96 0.46 -1.63 | 0.64 -0.16 1.21 | -0.08 0.42 0.49 | 0.94 -0.18 0.17 |
| Sn8 | 0.79 -0.74 0.38 | 0.84 -1.76 -0.24 | 1.75 -1.51 -1.40 | 0.39 -0.23 -1.22 | 0.19 0.07 0.10 | -0.93 0.11 0.22 |

They add this to e, in C/m²:

```
 0.386   0.107   0.151  -0.086   0.377  -0.156
 0.069  -0.121   0.024   0.085  -0.058  -0.094
 0.036   0.023   0.130  -0.065   0.000  -0.076
```

So the whole tensor is:

```
 0.273   0.147   0.183  -0.066   0.340  -0.124
 0.072  -0.040   0.028   0.089  -0.041  -0.100
 0.049   0.042   0.091  -0.045  -0.002  -0.059
```

Its largest entry has a size of 0.34 ± 0.01 C/m². Worked out again, it changes by 0.001 with every frequency raised by 0.04%, as the tests moved the first frozen mode, with its noise added in quadrature.

The same shifts lower the elastic constants by ΛᵀΦ⁻¹Λ/V, from a mean of 159.3 GPa for C₁₁, C₂₂ and C₃₃ with the atoms held to 93.0. At zero field, in GPa, they are:

```
108.6   31.7   19.0    0.3   -3.8    5.5
 31.7   88.4   29.6   -1.3    2.1    4.1
 19.0   29.6   82.1   -1.9   -1.6    5.0
  0.3   -1.3   -1.9   32.3    1.6   -1.5
 -3.8    2.1   -1.6    1.6   15.8    1.0
  5.5    4.1    5.0   -1.5    1.0   38.0
```

The response to a stress is d = e C⁻¹, in pC/N:

```
 3.39  -0.72   2.37  -3.35  23.39  -4.76
 0.81  -0.72   0.58   2.76  -2.39  -2.58
 0.36   0.03   1.10  -1.42   0.30  -1.81
```

Over all directions, the largest longitudinal coefficient, the charge on two faces for a force across them, is 12.5 ± 0.1 pC/N, along (0.82, -0.16, 0.55). Worked out again, it changes by 0.08 with every frequency raised by 0.04%, as the tests moved the first frozen mode, with its noise added in quadrature. The strained cells' mesh, cutoff and step weren't tested, and aren't in these error bars. In Kelvin's form, which doubles the shear constants, the lowest eigenvalue of the elastic constants is 29.8 GPa.

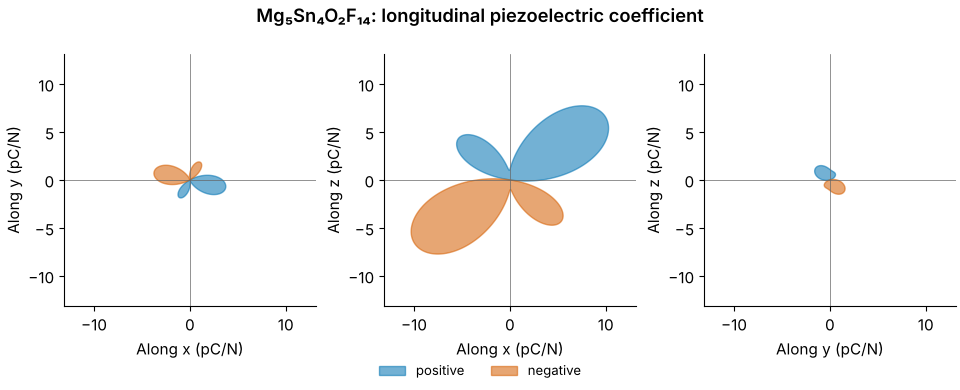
The longitudinal piezoelectric coefficient of ordering F1-1 (P1) in the three Cartesian planes. The distance from the centre is its size along that direction, and the colour its sign. A plane that looks empty has almost none.

#### Polarisation

The point group 1 is polar. A polarisation has a meaning only against a non-polar reference, and the nearest centrosymmetric arrangement that was found in this cell needs an atom to move by 1.43 Å, so none is given.

#### Second harmonics

Third-order perturbation theory in r²SCAN gives the electrons' static second-order susceptibility, half of which is the second-harmonic tensor. In pm/V, with the harmonic's polarisation as rows and the pump's pairs xx, yy, zz, yz, xz and xy as columns, it returned the susceptibility:

```
-1.6404   0.9893   0.6294  -0.2297  -0.2330  -0.8005
-0.8005  -0.0088   0.1384   0.1673  -0.2297   0.9893
-0.2330   0.1673  -0.0765   0.1384   0.6294  -0.2297
```

Halved and averaged over the symmetry, that is:

```
-0.820   0.495   0.315  -0.115  -0.117  -0.400
-0.400  -0.004   0.069   0.084  -0.115   0.495
-0.117   0.084  -0.038   0.069   0.315  -0.115
```

The largest static second-harmonic coefficient is d₁₁ = -0.8202 ± 0.0004 pm/V, and the root mean square for a powder is 0.535. That error bar is the program's own estimate, and leaves out the cutoff and the relaxation's tolerance, which can matter more. These are the limits at long wavelength. The indices' dispersion, which decides whether the phases can be matched, isn't included.

### Ordering F1-4 (P1)

#### Strained cells

The point group 1 has no inversion centre, so a strain can polarise the crystal. The relaxed cell was strained in each of the six ways, in both senses, with the atoms held at their fractional places. Each cell gave its polarisation as a Berry phase, its stress and its forces, in r²SCAN+rVV10 in our DFT code, on a mesh of 5×3×2 k-points. Shears are engineering strains, and a positive stress is a tension. The phases are along the cell's three vectors, in cycles, and only their changes mean anything. For each cell our DFT code printed the axis, the mesh, and the electronic, ionic and total phases, and returned the stress in GPa, as xx, yy, zz, yz, xz and xy, and the forces in eV/Å:

```
strain xx +1%
b1 5×3×2 -0.35409982 207.01391288 206.65981307
b2 5×3×2 0.31041506 216.81261055 217.12302561
b3 5×3×2 0.84609854 229.01712780 229.86322634
stress 1.5267 0.6830 0.4999 -0.0151 -0.0035 -0.0160
O1 0.06213 -0.01723 -0.05109
O2 -0.04662 0.01636 0.03145
O3 -0.01662 0.01295 0.04840
O4 0.00913 0.03139 0.03718
F1 0.02127 -0.02381 -0.04819
F2 -0.02758 0.01677 -0.02975
F3 -0.01757 -0.01025 -0.03545
F4 0.02466 -0.02428 0.02787
F5 0.02664 0.01096 0.04108
F6 -0.04155 0.02231 -0.02921
F7 -0.02222 -0.01968 -0.02856
F8 -0.04083 0.00763 -0.00611
F9 -0.03111 -0.00178 -0.00565
F10 -0.00466 -0.00588 -0.00750
F11 -0.01045 0.00509 -0.00510
F12 0.00205 -0.00503 0.01141
F13 -0.06128 0.00281 -0.03828
F14 0.04473 -0.01019 0.04121
F15 0.03792 -0.00268 0.01153
F16 0.06701 -0.02041 0.00994
F17 0.00469 -0.03448 -0.03517
F18 -0.00020 0.03860 -0.04001
F19 0.01810 0.01003 0.02409
F20 0.03263 -0.01271 0.02900
F21 0.04323 0.04531 0.04635
F22 0.01972 0.00295 -0.00050
F23 -0.00773 -0.03060 0.03532
F24 0.04320 0.01587 0.02538
F25 0.03821 0.00515 -0.01485
F26 -0.05905 0.00101 -0.01944
F27 0.03648 0.01997 0.02177
F28 0.03207 -0.01118 0.03237
Mg1 -0.01976 -0.01074 -0.01167
Mg2 -0.01508 0.01206 -0.00051
Mg3 0.00869 -0.00238 0.01217
Mg4 0.01464 0.00279 0.01811
Mg5 0.01280 -0.00808 0.00473
Mg6 -0.01560 0.00079 -0.01522
Mg7 -0.00441 0.01554 0.00790
Mg8 -0.00639 -0.02775 0.01051
Mg9 0.01856 0.01780 -0.01903
Mg10 0.01358 0.03515 0.01725
Sn1 -0.22359 -0.05742 -0.01032
Sn2 0.10478 -0.05643 0.05588
Sn3 -0.03285 -0.08903 -0.07265
Sn4 -0.04782 0.08511 -0.05945
Sn5 -0.07042 0.14359 0.07134
Sn6 -0.02614 -0.10101 0.01484
Sn7 0.03798 0.11365 -0.04582
Sn8 0.07465 -0.10861 -0.05757

strain xx -1%
b1 5×3×2 -0.36039498 207.01391288 206.65351790
b2 5×3×2 0.30929971 216.81261055 217.12191026
b3 5×3×2 0.84399254 229.01712780 229.86112034
stress -1.6103 -0.7086 -0.5112 0.0159 -0.0084 0.0183
O1 -0.06896 0.02153 0.05471
O2 0.05225 -0.01509 -0.03636
O3 0.02561 -0.01552 -0.05482
O4 -0.01316 -0.03177 -0.03629
F1 -0.02527 0.02536 0.05037
F2 0.03477 -0.01800 0.03158
F3 0.02502 0.01235 0.03738
F4 -0.02830 0.02521 -0.02950
F5 -0.03191 -0.01183 -0.04362
F6 0.04540 -0.02305 0.03019
F7 0.02604 0.02053 0.03082
F8 0.04455 -0.00845 0.00950
F9 0.03525 0.00251 0.00837
F10 0.00349 0.00824 0.01057
F11 0.00901 -0.00821 0.00883
F12 0.00107 0.00771 -0.01577
F13 0.06315 -0.00220 0.03941
F14 -0.05125 0.01616 -0.04549
F15 -0.04252 0.00107 -0.01305
F16 -0.07228 0.02181 -0.01340
F17 -0.00061 0.03552 0.03686
F18 0.00586 -0.03950 0.04102
F19 -0.02510 -0.01236 -0.02450
F20 -0.04012 0.01526 -0.03066
F21 -0.04422 -0.04606 -0.05090
F22 -0.02042 -0.00569 -0.00391
F23 0.00340 0.03169 -0.03680
F24 -0.04854 -0.02222 -0.02730
F25 -0.04649 0.00015 0.01525
F26 0.06727 -0.00698 0.02070
F27 -0.03978 -0.02125 -0.02227
F28 -0.03325 0.01284 -0.03477
Mg1 0.02500 0.01013 0.01412
Mg2 0.01951 -0.01320 0.00038
Mg3 -0.01111 0.00300 -0.01499
Mg4 -0.01965 -0.00380 -0.02066
Mg5 -0.01449 0.00732 -0.00464
Mg6 0.01517 -0.00014 0.01380
Mg7 0.00321 -0.01622 -0.00816
Mg8 0.00606 0.02838 -0.01087
Mg9 -0.01181 -0.01981 0.02245
Mg10 -0.01492 -0.03523 -0.01807
Sn1 0.23617 0.05780 0.00820
Sn2 -0.11311 0.05976 -0.05907
Sn3 0.03845 0.10460 0.07984
Sn4 0.05280 -0.10134 0.06464
Sn5 0.07590 -0.15482 -0.07585
Sn6 0.02843 0.10754 -0.01455
Sn7 -0.04411 -0.12345 0.05244
Sn8 -0.08144 0.11973 0.06481

strain yy +1%
b1 5×3×2 -0.35846371 207.01391288 206.65544917
b2 5×3×2 0.31263257 216.81261055 217.12524312
b3 5×3×2 0.84517331 229.01712780 229.86230110
stress 0.6839 1.4348 0.5708 -0.0305 -0.0018 -0.0037
O1 0.00321 0.01658 -0.02374
O2 0.01177 0.03811 0.02616
O3 0.02358 0.01010 0.00884
O4 -0.01043 0.01572 -0.01109
F1 -0.01147 -0.05165 -0.04129
F2 0.00598 0.03774 -0.02566
F3 0.01522 -0.00660 -0.03826
F4 0.01120 -0.03504 -0.00736
F5 0.01099 0.03505 -0.00930
F6 -0.00962 0.04280 0.01932
F7 -0.01016 -0.03446 0.01092
F8 -0.00666 -0.02137 0.00763
F9 -0.00019 0.01452 0.00518
F10 -0.00630 -0.01464 -0.00479
F11 -0.01449 0.03180 -0.01683
F12 0.00290 -0.00371 0.00389
F13 -0.00132 0.03299 -0.00784
F14 0.01122 0.01178 0.03217
F15 -0.01114 -0.03894 0.01182
F16 0.01164 0.00760 -0.01296
F17 0.00518 -0.06543 -0.02414
F18 -0.00017 0.06400 -0.02249
F19 -0.00425 -0.00860 0.02555
F20 -0.00169 -0.00456 0.01865
F21 0.02533 0.04365 0.05514
F22 0.01701 0.03053 0.00325
F23 -0.00275 -0.05549 0.02702
F24 0.02102 0.00792 0.02291
F25 0.00061 0.01382 -0.01259
F26 -0.00686 -0.01201 -0.02253
F27 -0.02444 0.07755 0.01268
F28 -0.01437 -0.04917 0.03054
Mg1 0.00609 -0.00187 -0.03554
Mg2 -0.00115 0.01597 -0.02036
Mg3 0.00848 -0.02224 0.01560
Mg4 -0.01078 -0.01623 0.03010
Mg5 -0.01145 -0.01574 -0.00873
Mg6 -0.00556 0.01765 -0.00470
Mg7 -0.02112 -0.00159 -0.02057
Mg8 -0.01191 -0.02178 -0.00794
Mg9 0.07662 0.02577 -0.00100
Mg10 0.00643 0.02619 0.02687
Sn1 -0.11551 -0.08892 0.01438
Sn2 0.03788 -0.08039 0.05890
Sn3 0.00682 -0.13762 -0.07116
Sn4 0.00279 0.18509 -0.00857
Sn5 -0.01741 0.16467 0.02514
Sn6 -0.00132 -0.17313 0.00454
Sn7 0.00190 0.19062 -0.02859
Sn8 0.00866 -0.19702 -0.00918

strain yy -1%
b1 5×3×2 -0.35563174 207.01391288 206.65828114
b2 5×3×2 0.30707117 216.81261055 217.11968173
b3 5×3×2 0.84488240 229.01712780 229.86201019
stress -0.7076 -1.5024 -0.5893 0.0325 -0.0010 0.0049
O1 -0.00028 -0.01927 0.02660
O2 -0.01596 -0.04091 -0.03096
O3 -0.02648 -0.00796 -0.01240
O4 0.01418 -0.02049 0.01364
F1 0.01578 0.05771 0.04408
F2 -0.01108 -0.03945 0.02632
F3 -0.02004 0.00777 0.03970
F4 -0.01114 0.03472 0.00904
F5 -0.01125 -0.03533 0.01066
F6 0.00931 -0.04304 -0.02213
F7 0.01050 0.03472 -0.01179
F8 0.00356 0.02628 -0.00527
F9 -0.00208 -0.01795 -0.00300
F10 0.00693 0.01819 0.00917
F11 0.01467 -0.03678 0.02298
F12 -0.00251 0.00775 -0.00868
F13 -0.00549 -0.04009 0.00796
F14 -0.01099 -0.01139 -0.03542
F15 0.01401 0.04190 -0.01277
F16 -0.00805 -0.01117 0.01128
F17 -0.00820 0.07106 0.02525
F18 -0.00236 -0.06953 0.02240
F19 0.00902 0.00838 -0.02607
F20 0.00705 0.00505 -0.01881
F21 -0.02722 -0.04469 -0.05930
F22 -0.01881 -0.03570 -0.00918
F23 0.00500 0.06090 -0.02743
F24 -0.02126 -0.00918 -0.02518
F25 -0.00348 -0.01213 0.01284
F26 0.00855 0.01062 0.02405
F27 0.03010 -0.08704 -0.01358
F28 0.01946 0.05552 -0.03435
Mg1 -0.00638 0.00237 0.03875
Mg2 0.00070 -0.01696 0.02095
Mg3 -0.00891 0.02550 -0.01841
Mg4 0.01108 0.01461 -0.03343
Mg5 0.01215 0.01591 0.00951
Mg6 0.00562 -0.01884 0.00251
Mg7 0.02100 0.00154 0.02130
Mg8 0.01123 0.02210 0.00770
Mg9 -0.08105 -0.02665 0.00312
Mg10 -0.00560 -0.02428 -0.02713
Sn1 0.12371 0.09189 -0.01730
Sn2 -0.03669 0.08681 -0.06343
Sn3 -0.01010 0.15540 0.07858
Sn4 -0.00498 -0.20147 0.01225
Sn5 0.01609 -0.17437 -0.02519
Sn6 -0.00082 0.18147 -0.00372
Sn7 -0.00146 -0.20127 0.03230
Sn8 -0.00702 0.20784 0.01198

strain zz +1%
b1 5×3×2 -0.35744262 207.01391288 206.65647027
b2 5×3×2 0.30907170 216.81261055 217.12168225
b3 5×3×2 0.84374518 229.01712780 229.86087298
stress 0.4987 0.5722 1.6785 -0.0061 -0.0795 0.0184
O1 -0.01463 -0.00050 0.07845
O2 -0.00443 0.00965 -0.05183
O3 0.03580 0.04470 -0.05978
O4 0.01330 -0.08546 -0.06387
F1 0.00923 -0.01482 -0.02802
F2 0.00261 -0.00667 -0.02611
F3 0.00202 0.01336 -0.02505
F4 -0.00570 -0.01086 0.05850
F5 -0.01038 0.00787 0.02652
F6 0.00703 0.01614 -0.04426
F7 0.01001 -0.01403 -0.04238
F8 -0.01683 0.01550 0.05442
F9 -0.00797 -0.00879 0.04464
F10 -0.02033 -0.00062 0.01575
F11 -0.02233 0.00519 0.02820
F12 0.01060 -0.00118 -0.00231
F13 -0.01492 0.01266 -0.03072
F14 0.02394 -0.01305 0.04772
F15 0.00889 -0.00168 -0.02676
F16 0.02040 -0.01257 -0.03072
F17 -0.01962 0.01801 -0.07872
F18 -0.00613 -0.00124 -0.09591
F19 -0.00153 -0.01215 0.02735
F20 0.00129 0.00042 0.02593
F21 0.03952 0.03383 0.07722
F22 0.02160 -0.00850 -0.05434
F23 0.00544 0.01586 0.08639
F24 0.01783 0.00822 0.02834
F25 -0.01371 0.00136 -0.01840
F26 -0.00841 0.00259 -0.02388
F27 -0.00042 0.01856 0.02336
F28 -0.00851 -0.02935 0.04533
Mg1 0.02809 -0.00459 0.06433
Mg2 0.03391 0.01789 0.02941
Mg3 -0.02489 -0.01224 -0.07608
Mg4 -0.02601 -0.00132 -0.07808
Mg5 0.00668 0.00873 -0.00619
Mg6 -0.00650 -0.01042 -0.01730
Mg7 0.02192 -0.03469 -0.00336
Mg8 0.02626 0.02809 0.00487
Mg9 -0.01383 0.03726 0.01039
Mg10 -0.02002 -0.00443 -0.02815
Sn1 -0.12625 -0.10094 0.09149
Sn2 0.01462 -0.02981 0.17134
Sn3 0.03730 -0.03086 -0.22813
Sn4 -0.01769 0.16857 0.13759
Sn5 -0.04664 0.09344 0.01806
Sn6 0.00181 -0.12339 -0.00211
Sn7 0.03837 0.12438 -0.03676
Sn8 0.01924 -0.12813 -0.01640

strain zz -1%
b1 5×3×2 -0.35665216 207.01391288 206.65726073
b2 5×3×2 0.31059658 216.81261055 217.12320713
b3 5×3×2 0.84630032 229.01712780 229.86342812
stress -0.5125 -0.5880 -1.7818 0.0051 0.0933 -0.0201
O1 0.01979 0.00454 -0.09630
O2 0.00148 -0.00608 0.06570
O3 -0.03861 -0.04993 0.06651
O4 -0.01329 0.09962 0.07959
F1 -0.00898 0.01705 0.02602
F2 -0.00344 0.00762 0.02530
F3 -0.00194 -0.01298 0.02411
F4 0.00797 0.01077 -0.05670
F5 0.01179 -0.00800 -0.02145
F6 -0.00917 -0.01655 0.04075
F7 -0.01145 0.01458 0.03936
F8 0.01675 -0.01792 -0.06324
F9 0.00831 0.01152 -0.05247
F10 0.02198 0.00082 -0.01769
F11 0.02386 -0.00646 -0.03173
F12 -0.01084 0.00280 0.00200
F13 0.01199 -0.01471 0.02787
F14 -0.02630 0.01712 -0.04908
F15 -0.00995 -0.00124 0.03617
F16 -0.01993 0.01493 0.03835
F17 0.02024 -0.02250 0.08155
F18 0.00532 0.00452 0.09803
F19 0.00230 0.01213 -0.02569
F20 -0.00028 0.00001 -0.02463
F21 -0.04367 -0.03616 -0.08143
F22 -0.02470 0.00879 0.05877
F23 -0.00556 -0.02028 -0.08920
F24 -0.01839 -0.01124 -0.02717
F25 0.01158 0.00117 0.01674
F26 0.01081 -0.00543 0.02180
F27 0.00074 -0.02074 -0.02140
F28 0.01120 0.03286 -0.04634
Mg1 -0.02962 0.00193 -0.07043
Mg2 -0.03688 -0.01754 -0.03578
Mg3 0.02732 0.00950 0.08142
Mg4 0.02745 0.00266 0.08585
Mg5 -0.00753 -0.00968 0.00792
Mg6 0.00642 0.01123 0.01469
Mg7 -0.02434 0.03557 0.00245
Mg8 -0.02892 -0.03005 -0.00563
Mg9 0.01764 -0.03822 -0.01252
Mg10 0.02208 0.00616 0.03309
Sn1 0.13879 0.11012 -0.09977
Sn2 -0.01247 0.02733 -0.18698
Sn3 -0.04272 0.03747 0.24961
Sn4 0.01935 -0.19123 -0.15241
Sn5 0.04857 -0.10015 -0.01637
Sn6 -0.00246 0.12897 0.00531
Sn7 -0.04164 -0.13160 0.03849
Sn8 -0.02059 0.13690 0.01697

strain yz +2%
b1 5×3×2 -0.34966527 207.01391288 206.66424762
b2 5×3×2 0.30929734 216.81261055 217.12190789
b3 5×3×2 0.84420244 229.01712780 229.86133024
stress -0.0370 -0.0898 -0.0419 1.0611 0.0444 0.0317
O1 0.08207 -0.05244 -0.03459
O2 0.05441 0.07530 -0.00451
O3 -0.11697 0.00665 0.07763
O4 0.03374 -0.00311 -0.13711
F1 -0.03606 -0.06320 -0.02997
F2 0.02201 -0.06392 -0.01424
F3 -0.03264 -0.08202 0.00609
F4 -0.00823 -0.01358 -0.03037
F5 0.02184 -0.01626 -0.00071
F6 0.00622 0.02953 0.03854
F7 -0.00857 0.02092 -0.01280
F8 0.00742 -0.00493 0.02233
F9 -0.01874 -0.00576 -0.04165
F10 -0.01592 -0.01089 -0.00894
F11 0.02928 -0.03842 0.01508
F12 -0.01068 0.00529 -0.00123
F13 -0.04945 -0.04322 0.00587
F14 -0.06715 0.06569 -0.00198
F15 0.03770 0.03944 0.01445
F16 0.00051 -0.00924 -0.00576
F17 -0.00959 -0.05764 0.01349
F18 0.01611 -0.05798 -0.00158
F19 0.02608 0.06207 -0.00350
F20 -0.02527 0.04848 0.00379
F21 0.06677 0.09507 0.08912
F22 0.03523 0.00507 -0.00194
F23 -0.00776 0.06593 -0.00045
F24 0.03975 0.05265 -0.02173
F25 0.03356 -0.03157 0.02094
F26 0.04513 -0.07125 -0.00335
F27 -0.03505 0.03386 0.00707
F28 0.06246 0.07084 -0.03136
Mg1 -0.01204 -0.08519 0.01401
Mg2 0.00013 -0.05573 -0.01565
Mg3 0.00472 0.02681 0.01880
Mg4 0.01711 0.07625 -0.01187
Mg5 -0.00005 -0.01695 0.02404
Mg6 -0.02591 -0.01679 -0.02499
Mg7 0.03828 -0.00666 -0.03860
Mg8 -0.02713 0.01616 0.06579
Mg9 -0.10696 -0.02809 0.02879
Mg10 0.02691 0.02622 -0.02046
Sn1 0.01786 0.03207 -0.21227
Sn2 -0.02196 0.13250 -0.04343
Sn3 -0.02751 -0.11434 0.03785
Sn4 -0.00295 0.00046 0.28157
Sn5 0.04357 -0.01028 0.10136
Sn6 -0.08241 0.04575 -0.14508
Sn7 0.06928 -0.06638 0.16310
Sn8 -0.08912 -0.00716 -0.14960

strain yz -2%
b1 5×3×2 -0.36454793 207.01391288 206.64936496
b2 5×3×2 0.31039005 216.81261055 217.12300060
b3 5×3×2 0.84597154 229.01712780 229.86309933
stress 0.0252 0.0363 -0.0195 -1.0590 -0.0348 -0.0348
O1 -0.07706 0.04615 0.03330
O2 -0.06125 -0.07963 0.00433
O3 0.10777 -0.00723 -0.07165
O4 -0.03195 0.01428 0.15507
F1 0.03906 0.06978 0.03013
F2 -0.02381 0.06683 0.01341
F3 0.03122 0.07954 -0.00663
F4 0.00853 0.01680 0.03465
F5 -0.02101 0.01303 0.00517
F6 -0.00694 -0.03388 -0.04556
F7 0.00840 -0.01802 0.00994
F8 -0.00865 0.00613 -0.02443
F9 0.01749 0.00594 0.03788
F10 0.02177 0.01876 0.01271
F11 -0.02364 0.02721 -0.00787
F12 0.00597 0.00112 -0.00355
F13 0.04456 0.03883 -0.00847
F14 0.06304 -0.06156 0.00089
F15 -0.03611 -0.03898 -0.01211
F16 0.00129 0.00766 0.00866
F17 0.00756 0.05527 -0.01382
F18 -0.01771 0.06180 0.00019
F19 -0.02363 -0.05967 0.00488
F20 0.02679 -0.04932 -0.00205
F21 -0.07619 -0.10234 -0.09652
F22 -0.04257 -0.01510 -0.00363
F23 0.01013 -0.06901 -0.00056
F24 -0.04040 -0.05389 0.02242
F25 -0.03453 0.03347 -0.02227
F26 -0.04194 0.06820 0.00234
F27 0.03661 -0.03734 -0.00356
F28 -0.05499 -0.06253 0.02887
Mg1 0.00747 0.08477 -0.01376
Mg2 -0.00413 0.05134 0.01382
Mg3 -0.00173 -0.02577 -0.01720
Mg4 -0.01351 -0.07724 0.01348
Mg5 0.00190 0.01518 -0.02381
Mg6 0.02548 0.01698 0.02324
Mg7 -0.03899 0.01057 0.04266
Mg8 0.02719 -0.02143 -0.06409
Mg9 0.10249 0.02787 -0.02526
Mg10 -0.02614 -0.02008 0.01903
Sn1 0.00234 -0.01636 0.19935
Sn2 0.02169 -0.12843 0.03708
Sn3 0.02738 0.12558 -0.03002
Sn4 0.00383 -0.02765 -0.29546
Sn5 -0.04173 -0.00711 -0.09458
Sn6 0.08167 -0.02411 0.14964
Sn7 -0.07091 0.04010 -0.16387
Sn8 0.08791 0.03352 0.14754

strain xz +2%
b1 5×3×2 -0.34736675 207.01391288 206.66654613
b2 5×3×2 0.31216312 216.81261055 217.12477368
b3 5×3×2 0.84591450 229.01712780 229.86304230
stress -0.0142 -0.0078 -0.2001 0.0410 0.9227 -0.0026
O1 -0.09516 0.09005 -0.03953
O2 0.11867 0.09069 0.04007
O3 0.08329 -0.12301 0.05474
O4 0.08658 0.03226 0.01291
F1 -0.08165 -0.05017 0.00494
F2 -0.06567 0.02326 0.00284
F3 -0.07965 -0.03858 -0.00584
F4 0.05405 -0.00778 -0.01218
F5 0.07787 0.02047 -0.01569
F6 -0.06285 0.00657 0.01854
F7 -0.05616 -0.01106 0.01154
F8 -0.01153 -0.00781 -0.03936
F9 -0.00909 -0.00392 -0.02199
F10 -0.01278 -0.03176 -0.04534
F11 -0.01092 0.03135 -0.04484
F12 0.00564 -0.02473 0.02402
F13 -0.07088 -0.05095 -0.01647
F14 0.08141 -0.04446 0.02692
F15 0.02729 0.02496 0.02513
F16 0.01133 0.01405 0.05058
F17 -0.07733 -0.00541 -0.01335
F18 -0.08807 0.01900 -0.01342
F19 0.06133 0.02820 -0.00191
F20 0.07348 -0.01952 0.00326
F21 0.06416 0.05949 0.09864
F22 0.00256 0.04202 0.05430
F23 0.08811 -0.01440 0.00172
F24 0.05452 0.02989 0.01136
F25 -0.04022 0.03089 -0.02949
F26 -0.05384 0.02717 -0.00621
F27 0.04367 -0.02464 0.00159
F28 0.06388 0.05048 -0.00874
Mg1 -0.03651 -0.01125 0.04152
Mg2 -0.03646 -0.01308 0.05878
Mg3 0.02854 0.00536 -0.03107
Mg4 0.04570 0.01677 -0.02746
Mg5 0.00201 -0.00881 0.01259
Mg6 -0.03549 -0.00861 -0.01800
Mg7 0.03112 0.03691 0.04629
Mg8 0.03516 -0.02455 0.05130
Mg9 -0.04514 -0.08677 -0.05451
Mg10 0.02546 0.03121 -0.04301
Sn1 0.02110 -0.00996 -0.22651
Sn2 0.08331 -0.00220 -0.05854
Sn3 -0.12784 -0.01071 0.11434
Sn4 -0.10075 -0.02427 -0.02813
Sn5 0.12891 -0.02117 -0.07400
Sn6 0.03155 -0.01241 -0.01592
Sn7 -0.09219 -0.00809 0.06074
Sn8 -0.14049 -0.01100 0.06280

strain xz -2%
b1 5×3×2 -0.36676380 207.01391288 206.64714909
b2 5×3×2 0.30741605 216.81261055 217.12002660
b3 5×3×2 0.84410893 229.01712780 229.86123672
stress -0.0235 -0.0057 0.1448 -0.0383 -0.9200 0.0008
O1 0.08901 -0.08477 0.04311
O2 -0.11365 -0.08807 -0.04946
O3 -0.07936 0.11368 -0.05903
O4 -0.08770 -0.03146 -0.02068
F1 0.07952 0.05107 0.00121
F2 0.06824 -0.02381 -0.00122
F3 0.08269 0.04029 0.00753
F4 -0.05022 0.00706 0.00273
F5 -0.07329 -0.01793 0.00664
F6 0.06094 -0.00509 -0.01014
F7 0.05380 0.01019 -0.00050
F8 0.01384 0.00725 0.04359
F9 0.01084 0.00429 0.02577
F10 0.01247 0.03372 0.05135
F11 0.00954 -0.03388 0.05143
F12 -0.00485 0.02680 -0.03061
F13 0.07154 0.05130 0.01576
F14 -0.09047 0.05279 -0.03348
F15 -0.02989 -0.02575 -0.02771
F16 -0.01384 -0.01266 -0.05428
F17 0.07687 0.00474 0.02192
F18 0.08854 -0.01804 0.01945
F19 -0.06182 -0.02945 0.00108
F20 -0.07558 0.02175 -0.00463
F21 -0.07206 -0.06874 -0.10580
F22 -0.00386 -0.04402 -0.06016
F23 -0.08776 0.01381 -0.01006
F24 -0.05655 -0.03426 -0.01058
F25 0.03786 -0.03122 0.02979
F26 0.05831 -0.03267 0.00605
F27 -0.04501 0.02355 -0.00202
F28 -0.06108 -0.04531 0.00415
Mg1 0.03187 0.01304 -0.04262
Mg2 0.03099 0.00769 -0.06066
Mg3 -0.02469 -0.00291 0.03007
Mg4 -0.04302 -0.02008 0.02818
Mg5 -0.00255 0.00742 -0.01112
Mg6 0.03668 0.00971 0.01862
Mg7 -0.03486 -0.03489 -0.04821
Mg8 -0.03912 0.02066 -0.05294
Mg9 0.04905 0.08394 0.05717
Mg10 -0.02331 -0.02898 0.04351
Sn1 -0.00319 0.02517 0.21956
Sn2 -0.08384 0.00826 0.05487
Sn3 0.12784 0.02326 -0.10203
Sn4 0.10569 0.00469 0.03542
Sn5 -0.12033 0.00490 0.06761
Sn6 -0.02888 0.02399 0.01876
Sn7 0.08360 -0.00727 -0.05222
Sn8 0.13108 0.02629 -0.05520

strain xy +2%
b1 5×3×2 -0.35502114 207.01391288 206.65889174
b2 5×3×2 0.31152800 216.81261055 217.12413855
b3 5×3×2 0.84723898 229.01712780 229.86436678
stress -0.0786 -0.0448 0.0293 0.0337 0.0000 1.3917
O1 -0.00612 -0.03244 0.09086
O2 0.04080 0.05120 0.05595
O3 -0.00484 0.06840 -0.08909
O4 0.07029 -0.03446 0.02661
F1 -0.04695 -0.06598 -0.06053
F2 0.02350 0.03542 0.02201
F3 -0.01801 0.04568 -0.03803
F4 -0.06606 0.03094 -0.00507
F5 0.03753 0.02049 0.01704
F6 0.05260 -0.02205 0.00616
F7 -0.04772 -0.02680 -0.00648
F8 0.01978 0.00428 0.00162
F9 -0.00869 0.01198 -0.00896
F10 -0.02812 -0.01389 -0.01055
F11 0.03535 -0.02629 0.02782
F12 -0.01947 0.01945 -0.02047
F13 -0.03978 0.02404 -0.05070
F14 -0.03122 0.01375 -0.07761
F15 -0.00241 -0.03568 0.03101
F16 -0.02792 -0.00286 0.00928
F17 -0.07352 0.02135 -0.00331
F18 0.07533 0.00944 0.00938
F19 0.02359 -0.02754 0.02187
F20 -0.02127 -0.02278 -0.02580
F21 0.05060 0.06684 0.09197
F22 0.03245 0.03478 0.03282
F23 -0.06931 -0.00234 -0.01813
F24 0.04802 0.04203 0.05642
F25 -0.03647 0.00393 0.04060
F26 0.04617 -0.03226 0.05968
F27 0.00601 -0.07673 -0.04102
F28 -0.00531 -0.05807 0.05849
Mg1 -0.02335 0.03450 -0.01923
Mg2 0.03292 0.02527 0.00851
Mg3 -0.03000 0.01325 -0.00992
Mg4 0.01403 -0.05543 0.03377
Mg5 0.00139 -0.03490 0.00381
Mg6 -0.00882 -0.02073 -0.01179
Mg7 0.04419 -0.05683 0.00161
Mg8 -0.06950 -0.02225 0.00516
Mg9 0.02369 0.18632 -0.06646
Mg10 0.07802 0.01832 -0.01145
Sn1 -0.02258 -0.19781 -0.06578
Sn2 -0.09780 0.04156 -0.01220
Sn3 -0.19284 0.04195 0.00918
Sn4 0.18725 0.01458 -0.00400
Sn5 0.27778 -0.01771 0.01638
Sn6 -0.21984 0.04988 -0.06130
Sn7 0.21615 -0.02392 0.03758
Sn8 -0.21948 -0.01989 -0.05772

strain xy -2%
b1 5×3×2 -0.35946980 207.01391288 206.65444309
b2 5×3×2 0.30807331 216.81261055 217.12068386
b3 5×3×2 0.84283022 229.01712780 229.85995802
stress -0.0099 -0.0275 -0.0477 -0.0323 0.0034 -1.3877
O1 0.00123 0.03125 -0.08295
O2 -0.04189 -0.05605 -0.06503
O3 0.00522 -0.06579 0.08122
O4 -0.06580 0.02932 -0.02601
F1 0.04793 0.07587 0.06944
F2 -0.02957 -0.03816 -0.01971
F3 0.01321 -0.04496 0.04174
F4 0.06140 -0.02723 0.00415
F5 -0.04162 -0.02385 -0.01893
F6 -0.04816 0.01957 -0.00645
F7 0.05168 0.02989 0.00818
F8 -0.01967 -0.00123 0.00217
F9 0.00914 -0.01487 0.01324
F10 0.02868 0.01676 0.01488
F11 -0.03561 0.02255 -0.02244
F12 0.02040 -0.01591 0.01433
F13 0.04153 -0.02837 0.05504
F14 0.02468 -0.01158 0.06809
F15 0.00217 0.03990 -0.03462
F16 0.02801 0.00032 -0.01124
F17 0.06830 -0.01414 0.00516
F18 -0.08013 -0.01552 -0.00964
F19 -0.01813 0.02731 -0.02384
F20 0.02699 0.02452 0.02409
F21 -0.05449 -0.07218 -0.10283
F22 -0.03434 -0.03834 -0.03899
F23 0.07337 0.00828 0.01671
F24 -0.05994 -0.05010 -0.06402
F25 0.02704 -0.00417 -0.03577
F26 -0.03376 0.02668 -0.05293
F27 -0.00516 0.06561 0.03498
F28 0.00575 0.06475 -0.06791
Mg1 0.02033 -0.03359 0.02219
Mg2 -0.03452 -0.02895 -0.00973
Mg3 0.03201 -0.01080 0.00713
Mg4 -0.01090 0.05412 -0.03647
Mg5 0.00021 0.03512 -0.00300
Mg6 0.00933 0.02013 0.01084
Mg7 -0.04090 0.05240 -0.00047
Mg8 0.07126 0.02927 -0.00566
Mg9 -0.03290 -0.18649 0.06763
Mg10 -0.07765 -0.02273 0.00892
Sn1 0.05176 0.20395 0.06867
Sn2 0.08224 -0.02860 0.00295
Sn3 0.19872 -0.00729 0.00396
Sn4 -0.18372 -0.04322 0.01925
Sn5 -0.27496 -0.00587 -0.02388
Sn6 0.22006 -0.03247 0.05918
Sn7 -0.21772 0.00450 -0.02831
Sn8 0.21893 0.04044 0.06666
```

A change of one cycle is a polarisation of one electron's charge times that vector over the volume. For the strain yy the phases change by -0.00283, 0.00556, 0.00029 over 2%. Multiplying by the unstrained vectors, dividing by 689.31 Å³ and by the strain, and taking 1 e/Å² as 16.022 C/m² gives -0.017, 0.064, 0.004 C/m² along x, y and z. Here and below a 3×6 matrix has the polarisation along x, y and z as rows and the strains xx, yy, zz, yz, xz and xy as columns. With the atoms held, and averaged over the symmetry, the piezoelectric tensor e in C/m² is:

```
 0.042  -0.017  -0.008   0.046   0.062   0.017
 0.013   0.064  -0.018  -0.006   0.027   0.020
 0.032   0.004  -0.038  -0.013   0.014   0.033
```

Real atoms don't stay put. The strain's forces on them, Λ, shift them by Φ⁻¹Λ, where Φ is the force constants, and the Born charges turn those shifts into a polarisation. The shifts, in Å for a strain of 1, are the following for one atom of each site, along x, y and z:

| Site | xx | yy | zz | yz | xz | xy |
| --- | --- | --- | --- | --- | --- | --- |
| O1 | 0.50 0.13 -0.44 | -0.84 -1.73 -0.83 | 0.50 -1.17 -2.12 | 0.86 0.01 -0.26 | -1.65 0.41 0.00 | -0.43 -0.71 -0.31 |
| O2 | -1.02 0.43 0.29 | 1.16 -2.38 1.17 | 0.16 -1.07 1.40 | 0.14 0.23 -0.47 | 1.06 0.11 0.31 | 0.39 0.10 -0.16 |
| O3 | -1.15 -0.78 -0.03 | 0.77 0.47 0.35 | 0.12 -0.81 1.46 | 0.39 -0.22 0.16 | 1.00 0.52 0.02 | 0.08 0.43 0.34 |
| O4 | 0.27 0.65 0.19 | 0.04 1.55 0.16 | -0.17 0.70 1.13 | -0.21 0.31 0.26 | 0.56 -0.22 -0.08 | 0.88 -0.27 0.00 |
| F1 | 0.99 -0.95 -0.77 | -1.01 -1.19 -1.35 | 0.86 -1.51 -2.06 | 1.02 -0.90 -0.34 | -2.14 0.20 0.01 | -0.82 -0.08 -0.11 |
| F2 | -0.29 0.31 -0.04 | 0.15 0.51 0.52 | -0.24 1.51 -1.57 | -0.11 -0.26 0.04 | -0.28 -0.23 0.00 | 0.28 -0.02 0.41 |
| F3 | -0.22 0.15 -0.15 | 0.19 0.24 0.91 | -0.41 1.37 -1.24 | -0.24 -0.23 -0.01 | -0.37 -0.18 -0.32 | -0.04 0.04 -0.34 |
| F4 | 0.56 -0.37 0.61 | -0.17 -0.80 0.23 | -0.47 1.40 -1.00 | -0.27 0.28 -0.24 | 0.99 0.00 0.20 | -0.60 -0.43 0.10 |
| F5 | 0.69 0.55 1.06 | -0.15 1.80 0.68 | -0.61 1.16 0.73 | -0.07 0.41 0.38 | 0.99 -0.29 -0.15 | 0.69 -0.31 -0.04 |
| F6 | -0.59 0.31 -1.07 | 0.21 1.21 -0.55 | 0.26 0.29 -1.11 | -0.06 -0.50 0.24 | -1.10 -0.51 0.08 | 0.72 0.55 0.32 |
| F7 | -0.45 -0.17 -0.46 | 0.50 -0.95 -0.16 | -0.17 0.86 0.12 | -0.37 -0.10 -0.07 | -1.04 -0.01 -0.23 | -0.20 0.23 -0.19 |
| F8 | -0.70 -0.44 0.47 | -0.14 0.17 0.82 | 0.19 1.28 0.40 | 0.06 0.88 0.15 | 0.61 -0.51 -0.26 | 0.33 -0.44 0.15 |
| F9 | -0.79 0.87 0.46 | 0.03 0.61 0.81 | 0.03 0.60 0.73 | -0.20 0.44 -0.04 | 0.70 0.34 -0.16 | 0.27 -0.48 -0.10 |
| F10 | -1.11 0.45 0.13 | 0.43 -0.08 0.43 | -0.61 -0.31 0.85 | 0.08 0.46 0.15 | 0.55 -0.05 -0.02 | 0.52 -0.65 0.28 |
| F11 | -1.21 -0.18 0.49 | 0.56 1.40 0.95 | -0.80 -0.89 1.33 | 0.06 0.16 -0.25 | 0.70 0.71 0.01 | 0.43 -0.47 -0.16 |
| F12 | 0.72 -0.31 -0.18 | -0.24 -0.29 -0.61 | 0.73 -1.85 -1.68 | 0.58 -0.28 0.19 | -0.90 0.04 0.05 | -0.46 0.48 -0.18 |
| F13 | -2.37 1.25 -0.25 | 0.23 -1.62 1.24 | -0.60 -0.60 -0.09 | -0.28 0.21 -0.45 | -1.86 0.81 -0.33 | -0.53 0.66 -0.46 |
| F14 | 1.30 1.57 0.79 | -0.69 1.74 1.07 | -0.23 0.11 3.20 | -0.77 0.66 1.03 | 2.58 0.64 -0.37 | 1.49 -0.44 -0.63 |
| F15 | 1.37 -0.90 -0.42 | 0.65 -0.06 -0.63 | 0.19 -0.18 -0.63 | 0.09 -0.69 0.32 | -0.67 -0.45 0.28 | 0.27 0.89 -0.13 |
| F16 | 1.30 0.52 -0.27 | 0.81 0.25 -0.41 | 0.25 -0.18 -0.80 | -0.14 -0.45 -0.23 | -0.63 0.18 0.38 | -0.13 0.41 0.04 |
| F17 | -0.01 -0.46 0.17 | 0.17 -1.12 0.00 | -0.34 1.73 -0.84 | -0.32 -0.66 0.45 | -0.93 -0.18 -0.12 | -0.30 0.10 -0.12 |
| F18 | -0.30 0.68 -0.17 | -0.49 1.40 0.09 | -0.71 0.51 -2.07 | 0.01 -0.74 -0.12 | -0.77 -0.19 0.10 | 0.63 -0.15 0.21 |
| F19 | 0.40 0.13 0.23 | 0.05 0.05 -0.57 | -0.16 1.11 1.51 | -0.21 0.00 0.07 | 0.21 -0.30 0.18 | 0.48 -0.24 0.41 |
| F20 | 0.41 0.22 0.06 | -0.06 0.38 -0.84 | -0.01 1.36 0.67 | -0.24 -0.15 0.23 | 0.23 -0.13 0.33 | 0.01 -0.28 -0.25 |
| F21 | 0.47 -1.48 -0.33 | -3.38 1.07 0.97 | 2.89 -3.73 2.82 | 0.59 0.85 0.57 | 0.25 -0.47 0.52 | -2.91 1.29 0.53 |
| F22 | 1.34 0.20 -1.07 | 0.29 -0.69 -0.88 | 0.88 -1.10 -2.27 | 0.60 -0.57 -0.47 | -0.90 0.39 0.09 | -0.57 1.32 -0.10 |
| F23 | -0.09 -0.33 -0.14 | -0.39 -1.02 0.20 | -0.41 2.01 0.53 | -0.11 0.40 0.30 | 0.70 -0.23 0.10 | -0.58 -0.26 0.17 |
| F24 | 2.22 -1.43 0.58 | 0.10 -1.11 0.43 | 0.20 -0.40 -0.94 | -0.71 0.67 -1.30 | 2.05 -0.43 0.73 | -0.47 -0.04 1.03 |
| F25 | -1.39 -0.88 -1.24 | 1.86 1.64 -0.76 | -2.75 -3.15 -1.10 | 0.63 -0.31 0.04 | -0.31 -0.08 -0.88 | -0.77 1.03 1.31 |
| F26 | -2.42 -1.98 0.18 | 0.73 -0.68 -0.81 | -0.37 -2.30 1.57 | -0.35 -0.60 -0.67 | -1.70 -0.33 -0.28 | -0.65 0.75 -0.01 |
| F27 | 2.48 1.52 0.48 | 0.42 -0.57 -0.74 | 0.55 -0.95 -1.70 | -0.49 -0.11 -0.20 | 1.89 1.60 0.56 | -0.47 -1.56 -0.98 |
| F28 | 1.51 -0.23 1.26 | -0.36 2.79 0.19 | -0.61 2.14 2.57 | -0.64 1.60 0.67 | 2.46 -1.44 -0.04 | 1.37 -1.06 0.33 |
| Mg1 | -0.18 0.23 -0.56 | 0.02 0.57 -0.80 | -0.04 0.51 0.23 | -0.17 -0.52 0.11 | -0.39 -0.20 0.37 | 0.05 0.01 0.07 |
| Mg2 | -0.01 0.14 -0.36 | 0.25 -0.03 -0.85 | -0.14 1.37 0.65 | -0.25 -0.45 0.33 | -0.41 -0.12 0.35 | 0.46 0.14 -0.24 |
| Mg3 | 0.15 0.37 0.67 | -0.02 0.59 1.08 | -0.54 1.01 -0.23 | -0.19 0.11 0.23 | 0.29 -0.20 -0.32 | 0.15 -0.12 -0.14 |
| Mg4 | 0.14 0.02 0.58 | -0.31 -0.17 1.04 | -0.48 1.61 -1.07 | -0.13 0.29 -0.04 | 0.37 -0.20 -0.28 | 0.16 -0.30 0.15 |
| Mg5 | 0.04 0.23 -0.31 | -0.28 0.35 -0.36 | -0.25 1.70 -1.61 | -0.12 -0.30 0.14 | -0.08 -0.20 0.07 | 0.06 -0.28 0.29 |
| Mg6 | -0.07 0.09 0.03 | 0.12 0.44 0.23 | -0.23 1.37 0.60 | -0.19 -0.18 0.09 | -0.16 -0.26 -0.32 | 0.33 -0.21 -0.10 |
| Mg7 | 0.49 -0.04 0.63 | -0.04 -0.36 0.26 | 0.35 0.01 0.17 | -0.03 0.32 -0.24 | 1.08 0.41 0.15 | 0.09 -0.66 0.18 |
| Mg8 | 0.28 0.27 0.94 | -0.01 1.29 0.70 | 0.29 0.75 1.41 | -0.33 0.82 0.31 | 1.38 -0.24 -0.04 | 0.61 -0.61 -0.23 |
| Mg9 | 0.19 0.13 -1.15 | 1.37 0.50 -0.89 | 0.19 -0.74 -1.63 | -0.48 -1.00 -0.04 | -1.13 -0.67 0.05 | 0.46 1.90 -0.19 |
| Mg10 | -0.31 -0.06 -0.36 | 0.47 -0.53 -0.24 | 0.01 -0.67 -1.02 | 0.05 -0.27 -0.10 | -1.02 0.13 -0.22 | -0.14 0.76 0.05 |
| Sn1 | -2.37 -0.18 -0.19 | -0.78 -1.04 -0.98 | -0.95 -0.71 2.10 | 0.77 0.27 -0.08 | 0.15 0.19 -1.17 | -1.05 -0.47 -0.40 |
| Sn2 | 0.05 -0.31 0.46 | -0.75 -2.61 1.20 | 0.57 -0.88 2.77 | 0.10 0.57 -0.41 | -0.36 0.41 -0.08 | -1.27 0.57 -0.45 |
| Sn3 | 0.09 -0.48 -0.44 | 0.20 -2.40 -0.60 | 0.89 -0.64 -3.35 | -0.38 -0.20 -0.59 | 0.03 0.72 0.87 | -0.24 -0.78 -0.32 |
| Sn4 | -0.19 0.95 -0.06 | 0.43 3.40 -0.46 | 0.81 1.75 2.29 | -0.26 0.79 0.94 | 0.55 -0.64 0.00 | 1.66 -0.54 0.10 |
| Sn5 | -0.81 0.50 -0.07 | -0.75 0.11 -1.55 | 0.49 -0.69 -1.51 | 0.82 -0.79 1.22 | -1.02 0.36 -0.50 | 0.80 0.03 -0.48 |
| Sn6 | -0.47 -0.81 -0.54 | -0.69 -2.43 -0.24 | 0.22 -2.07 -2.39 | 0.49 -0.48 -2.06 | -1.17 0.16 0.20 | -1.17 0.17 0.39 |
| Sn7 | 0.32 0.66 0.21 | -0.31 1.10 0.75 | 0.48 -0.15 1.48 | 0.74 0.10 1.56 | -0.23 0.41 0.05 | 0.95 0.04 -0.03 |
| Sn8 | 0.25 -0.75 0.06 | -0.36 -1.77 -0.37 | 0.20 -1.46 1.33 | 0.22 0.13 -1.50 | -0.17 0.21 0.09 | -0.85 -0.03 0.00 |

They add this to e, in C/m²:

```
-0.193  -0.180   0.011   0.021  -0.189   0.045
 0.018  -0.120   0.161  -0.066  -0.055   0.016
-0.064  -0.073   0.047   0.020  -0.064  -0.096
```

So the whole tensor is:

```
-0.151  -0.197   0.002   0.067  -0.126   0.062
 0.032  -0.057   0.143  -0.072  -0.028   0.036
-0.032  -0.069   0.008   0.006  -0.051  -0.062
```

Its largest entry has a size of 0.20 ± 0.01 C/m². Worked out again, it changes by 0.001 with every frequency raised by 0.18%, as the tests moved the first frozen mode, with its noise added in quadrature.

The same shifts lower the elastic constants by ΛᵀΦ⁻¹Λ/V, from a mean of 158.9 GPa for C₁₁, C₂₂ and C₃₃ with the atoms held to 87.6. At zero field, in GPa, they are:

```
96.7  30.6  18.1  -2.1  -5.2  -2.1
30.6  78.4  24.2  -1.7   2.3  -3.3
18.1  24.2  87.7  -5.9  -4.9   0.6
-2.1  -1.7  -5.9  27.8   0.7  -0.5
-5.2   2.3  -4.9   0.7  19.6  -1.3
-2.1  -3.3   0.6  -0.5  -1.3  38.6
```

The response to a stress is d = e C⁻¹, in pC/N:

```
-1.35  -1.88   0.63   2.52  -6.45   1.17
 0.38  -1.41   1.75  -2.26  -0.57   0.75
-0.29  -0.84   0.27   0.25  -2.63  -1.79
```

Over all directions, the largest longitudinal coefficient, the charge on two faces for a force across them, is 4.0 ± 0.1 pC/N, along (-0.82, 0.21, -0.53). Worked out again, it changes by 0.06 with every frequency raised by 0.18%, as the tests moved the first frozen mode, with its noise added in quadrature. The strained cells' mesh, cutoff and step weren't tested, and aren't in these error bars. In Kelvin's form, which doubles the shear constants, the lowest eigenvalue of the elastic constants is 34.8 GPa.

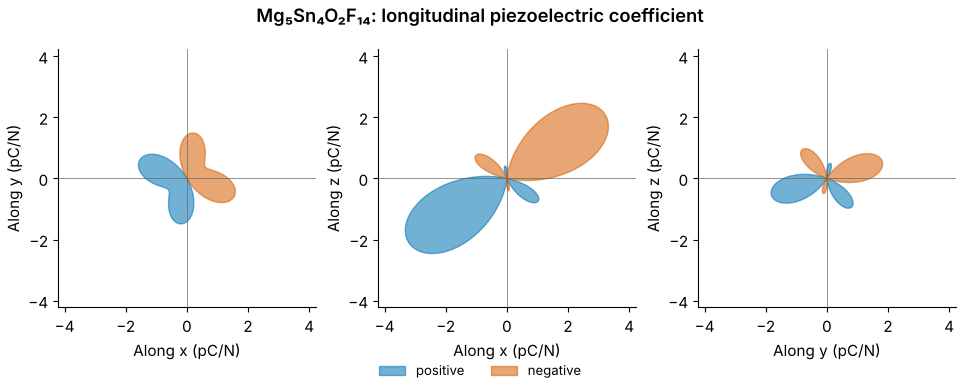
The longitudinal piezoelectric coefficient of ordering F1-4 (P1) in the three Cartesian planes. The distance from the centre is its size along that direction, and the colour its sign. A plane that looks empty has almost none.

#### Polarisation

The point group 1 is polar. A polarisation has a meaning only against a non-polar reference, and the nearest centrosymmetric arrangement that was found in this cell needs an atom to move by 2.04 Å, so none is given.

#### Second harmonics

Third-order perturbation theory in r²SCAN gives the electrons' static second-order susceptibility, half of which is the second-harmonic tensor. In pm/V, with the harmonic's polarisation as rows and the pump's pairs xx, yy, zz, yz, xz and xy as columns, it returned the susceptibility:

```
-4.9856   0.2196   0.0257  -0.1847   0.1160  -0.9473
-0.9473  -0.8333  -0.4024  -0.9520  -0.1847   0.2196
 0.1160  -0.9520   0.2647  -0.4024   0.0257  -0.1847
```

Halved and averaged over the symmetry, that is:

```
-2.493   0.110   0.013  -0.092   0.058  -0.474
-0.474  -0.417  -0.201  -0.476  -0.092   0.110
 0.058  -0.476   0.132  -0.201   0.013  -0.092
```

The largest static second-harmonic coefficient is d₁₁ = -2.4928 ± 0.0004 pm/V, and the root mean square for a powder is 1.17. That error bar is the program's own estimate, and leaves out the cutoff and the relaxation's tolerance, which can matter more. These are the limits at long wavelength. The indices' dispersion, which decides whether the phases can be matched, isn't included.

These values belong to single orderings and aren't averaged. A disordered crystal that holds each ordering and its inverse equally has no net piezoelectricity, polarisation or second harmonic.

The error bars are numerical, and rounded up. They leave out the functional's own error, which is usually the larger, and all effects of temperature.

These are this log's own runs. The modes and the unstrained crystal's tensors are from those of the earlier logs, whose wall times name their builds.

```
Our DFT code, r²SCAN+rVV10, the stress and forces of a strained cell: 50 atoms (P1 at rest), 5×3×2 k-points, 500 eV, 20 s (median of 12 runs) on one NVIDIA H100 GPU
Our DFT code, r²SCAN+rVV10, the stress and forces of a strained cell: 50 atoms (P1 at rest), 5×3×2 k-points, 500 eV, 20 s (median of 12 runs) on one NVIDIA H100 GPU
```

### Limits

All values are at 0 K, for a single domain.

## Infrared spectrum and reflectivity: polymorph F1 of Mg5Sn4O2F14

Polymorph F1 of Mg5Sn4O2F14 has several orderings, and each that is calculated stands for those nearest to it. At 300 K, ordering F1-1 (P1) stands for 87% and ordering F1-4 (P1) stands for 13% of the polymorph.

### Ordering F1-1 (P1)

#### The lines

A vibration absorbs infrared light if it moves charge. Its dipole p is the sum over the atoms of the Born charge times the mass-weighted eigenvector over the root of the mass. The modes are from r²SCAN+rVV10 and the Born charges from r²SCAN, both in our DFT code. A line's strength, averaged over directions, is 974.88 |p|² in km/mol of cells, with p in e/√amu. For the strongest, at 435 cm⁻¹ (A), that is 974.88 × 1.43384 = 1397.8 km/mol, or 698.9 for each of the cell's 2 formula units.

| cm⁻¹ | µm | Symmetry | Strength (km/mol per formula unit) | Share of all (%) | Share along x, y, z (%) | Kinetic energy and motion |
| --- | --- | --- | --- | --- | --- | --- |
| 38.3 | 261.3 | A | 2.81 | 0.0 | 69 9 22 | Sn 46%, F 37% |
| 42.1 | 237.7 | A | 5.40 | 0.1 | 100 0 0 | Sn 61%, F 27% |
| 50.1 | 199.5 | A | 15.4 | 0.2 | 94 3 3 | Sn 68%, F 19% |
| 52.7 | 189.8 | A | 1.40 | 0.0 | 77 9 13 | Sn 70%, F 24% |
| 55.8 | 179.1 | A | 1.46 | 0.0 | 1 9 90 | Sn 43%, F 37%, Mg 16% |
| 61.6 | 162.2 | A | 30.6 | 0.3 | 100 0 0 | F 45%, Sn 37% |
| 64.6 | 154.7 | A | 18.5 | 0.2 | 97 2 1 | Sn 59%, F 38% |
| 67.3 | 148.6 | A | 20.2 | 0.2 | 97 0 3 | Sn 75%, F 16% |
| 68.7 | 145.6 | A | 38.5 | 0.4 | 92 1 7 | Sn 72%, F 24% |
| 71.9 | 139.0 | A | 2.00 | 0.0 | 10 64 26 | Sn 64%, F 27% |
| 75.3 | 132.8 | A | 1.94 | 0.0 | 64 36 0 | Sn 63%, F 29% |
| 78.1 | 128.0 | A | 36.0 | 0.4 | 94 1 5 | Sn 50%, F 41% |
| 82.6 | 121.1 | A | 29.1 | 0.3 | 65 35 0 | Sn 68%, F 20% |
| 86.7 | 115.3 | A | 35.1 | 0.4 | 94 2 5 | F 49%, Sn 41% |
| 88.3 | 113.2 | A | 47.5 | 0.5 | 82 17 1 | Sn 64%, F 30% |
| 93.6 | 106.8 | A | 17.8 | 0.2 | 86 1 13 | F 53%, Sn 40% |
| 95.3 | 105.0 | A | 13.3 | 0.1 | 91 7 3 | Sn 54%, F 39% |
| 95.7 | 104.5 | A | 8.07 | 0.1 | 40 1 59 | Sn 51%, F 41% |
| 97.6 | 102.5 | A | 28.4 | 0.3 | 15 0 85 | F 45%, Sn 43% |
| 103.9 | 96.3 | A | 11.8 | 0.1 | 89 1 10 | F 55%, Sn 34% |
| 106.5 | 93.9 | A | 10.5 | 0.1 | 21 1 78 | F 51%, Sn 36% |
| 110.1 | 90.8 | A | 9.14 | 0.1 | 58 16 26 | Sn 65%, F 26% |
| 110.8 | 90.3 | A | 1.52 | 0.0 | 24 76 0 | Sn 50%, F 46% |
| 118.4 | 84.4 | A | 2.23 | 0.0 | 29 45 26 | F 56%, Sn 34% |
| 119.5 | 83.7 | A | 4.31 | 0.0 | 28 61 11 | F 50%, Sn 43% |
| 123.6 | 80.9 | A | 5.93 | 0.1 | 46 52 1 | F 65%, Mg 23% |
| 125.5 | 79.7 | A | 14.3 | 0.2 | 0 70 29 | F 56%, Mg 22%, Sn 22% |
| 127.5 | 78.4 | A | 12.0 | 0.1 | 17 2 81 | F 50%, Sn 40% |
| 130.8 | 76.4 | A | 3.09 | 0.0 | 22 44 34 | F 60%, Sn 27% |
| 132.3 | 75.6 | A | 25.2 | 0.3 | 9 19 72 | F 64%, Sn 27% |
| 135.2 | 74.0 | A | 8.95 | 0.1 | 26 61 13 | F 67%, Sn 19% |
| 138.8 | 72.0 | A | 23.9 | 0.3 | 7 2 92 | F 68%, Sn 18% |
| 139.4 | 71.8 | A | 13.5 | 0.1 | 3 94 2 | F 73% |
| 146.5 | 68.2 | A | 44.8 | 0.5 | 27 71 2 | F 69%, Sn 19% |
| 147.2 | 68.0 | A | 8.47 | 0.1 | 11 89 1 | F 63%, Sn 21% |
| 150.1 | 66.6 | A | 15.3 | 0.2 | 23 41 36 | F 76%, Mg 18% |
| 153.0 | 65.4 | A | 12.1 | 0.1 | 42 12 46 | F 68%, Sn 17% |
| 155.9 | 64.1 | A | 6.21 | 0.1 | 7 76 17 | F 71% |
| 158.3 | 63.2 | A | 9.73 | 0.1 | 14 1 85 | F 58%, Sn 29% |
| 161.8 | 61.8 | A | 12.8 | 0.1 | 12 57 31 | F 62%, Sn 22%, Mg 16% |
| 167.5 | 59.7 | A | 25.2 | 0.3 | 55 40 5 | F 71%, Sn 17% |
| 170.0 | 58.8 | A | 4.21 | 0.0 | 0 5 95 | F 56%, O 27% |
| 172.7 | 57.9 | A | 25.0 | 0.3 | 10 67 23 | F 75% |
| 177.4 | 56.4 | A | 29.1 | 0.3 | 39 2 58 | F 47%, Sn 22%, O 21% |
| 178.7 | 56.0 | A | 8.78 | 0.1 | 5 2 93 | F 62%, Sn 24% |
| 180.9 | 55.3 | A | 3.03 | 0.0 | 82 4 13 | F 72%, Sn 22% |
| 183.5 | 54.5 | A | 8.17 | 0.1 | 5 65 29 | F 53%, Sn 28% |
| 184.8 | 54.1 | A | 30.6 | 0.3 | 71 6 22 | F 66%, Mg 18%, Sn 16% |
| 188.3 | 53.1 | A | 10.7 | 0.1 | 60 26 14 | F 62%, Mg 31% |
| 191.3 | 52.3 | A | 20.5 | 0.2 | 0 81 19 | F 75% |
| 196.3 | 50.9 | A | 6.64 | 0.1 | 90 6 5 | F 67%, Sn 20% |
| 200.8 | 49.8 | A | 16.1 | 0.2 | 14 5 80 | F 52%, Mg 25%, Sn 20% |
| 202.5 | 49.4 | A | 59.8 | 0.6 | 95 4 1 | F 69%, Mg 20% |
| 206.3 | 48.5 | A | 28.2 | 0.3 | 71 18 12 | F 72%, Mg 22% |
| 207.6 | 48.2 | A | 41.8 | 0.4 | 83 13 4 | F 56%, Sn 23%, Mg 17% |
| 213.3 | 46.9 | A | 9.83 | 0.1 | 40 14 46 | F 64%, Mg 17% |
| 217.3 | 46.0 | A | 107 | 1.1 | 7 93 0 | F 76% |
| 219.7 | 45.5 | A | 61.3 | 0.7 | 83 5 13 | Sn 51%, F 34% |
| 222.1 | 45.0 | A | 7.29 | 0.1 | 55 11 34 | F 63%, Sn 24% |
| 225.9 | 44.3 | A | 32.1 | 0.3 | 1 92 7 | F 59%, Sn 26% |
| 227.7 | 43.9 | A | 67.2 | 0.7 | 15 82 3 | F 80% |
| 229.0 | 43.7 | A | 65.2 | 0.7 | 6 59 35 | F 73% |
| 233.9 | 42.7 | A | 3.80 | 0.0 | 12 84 3 | F 79% |
| 238.6 | 41.9 | A | 21.3 | 0.2 | 12 1 87 | F 74% |
| 243.7 | 41.0 | A | 19.9 | 0.2 | 26 56 18 | F 73%, Mg 16% |
| 244.9 | 40.8 | A | 16.0 | 0.2 | 29 3 68 | F 79%, Mg 16% |
| 249.0 | 40.2 | A | 16.4 | 0.2 | 13 75 12 | F 67%, Mg 20% |
| 250.2 | 40.0 | A | 3.77 | 0.0 | 91 1 7 | F 81% |
| 251.0 | 39.8 | A | 120 | 1.3 | 7 78 15 | F 75% |
| 255.1 | 39.2 | A | 24.0 | 0.3 | 39 47 14 | F 73%, Mg 19% |
| 261.8 | 38.2 | A | 49.7 | 0.5 | 37 62 1 | F 67%, Mg 15% |
| 265.8 | 37.6 | A | 4.38 | 0.0 | 41 41 18 | F 71%, Mg 22% |
| 266.0 | 37.6 | A | 6.33 | 0.1 | 18 13 70 | F 76%, Mg 17% |
| 272.4 | 36.7 | A | 2.68 | 0.0 | 68 9 23 | F 86% |
| 274.2 | 36.5 | A | 43.5 | 0.5 | 94 5 1 | F 67%, Mg 23% |
| 281.1 | 35.6 | A | 17.5 | 0.2 | 0 77 23 | F 60%, Mg 37% |
| 283.8 | 35.2 | A | 26.0 | 0.3 | 61 35 4 | F 77% |
| 286.2 | 34.9 | A | 3.57 | 0.0 | 46 4 50 | F 82% |
| 290.6 | 34.4 | A | 75.8 | 0.8 | 1 98 0 | F 49%, Mg 36% |
| 293.0 | 34.1 | A | 28.3 | 0.3 | 5 82 13 | F 51%, Mg 24%, O 19% |
| 296.0 | 33.8 | A | 18.3 | 0.2 | 38 2 60 | F 62%, Mg 34% |
| 300.7 | 33.3 | A | 2.94 | 0.0 | 5 70 24 | F 41%, Mg 28%, O 24% |
| 304.3 | 32.9 | A | 101 | 1.1 | 12 73 15 | F 66%, Mg 28% |
| 307.3 | 32.5 | A | 29.3 | 0.3 | 0 99 1 | F 56%, Mg 34% |
| 311.1 | 32.1 | A | 84.9 | 0.9 | 31 64 6 | F 48%, O 24%, Mg 22% |
| 312.8 | 32.0 | A | 23.0 | 0.2 | 5 36 59 | F 71%, Mg 25%; stretches Mg–F |
| 313.5 | 31.9 | A | 79.9 | 0.9 | 9 66 25 | F 74%, Mg 21%; stretches Mg–F |
| 315.7 | 31.7 | A | 110 | 1.2 | 41 14 44 | F 65%, Mg 32%; stretches Mg–F |
| 316.6 | 31.6 | A | 40.9 | 0.4 | 3 61 36 | F 73%, Mg 25% |
| 324.0 | 30.9 | A | 33.1 | 0.4 | 18 25 57 | F 61%, Mg 32% |
| 325.8 | 30.7 | A | 5.35 | 0.1 | 56 37 8 | F 63%, Mg 30% |
| 330.9 | 30.2 | A | 32.5 | 0.3 | 16 0 84 | F 78%, Mg 20%; stretches Mg–F |
| 335.9 | 29.8 | A | 54.0 | 0.6 | 14 0 86 | F 50%, Mg 46% |
| 338.5 | 29.5 | A | 19.6 | 0.2 | 11 1 88 | F 61%, Mg 30% |
| 343.4 | 29.1 | A | 23.2 | 0.2 | 30 69 1 | F 68%, Mg 29%; stretches Mg–F |
| 355.2 | 28.2 | A | 40.3 | 0.4 | 38 2 60 | F 50%, Mg 36% |
| 358.3 | 27.9 | A | 117 | 1.3 | 77 20 2 | F 59%, Mg 38%; stretches Mg–F |
| 359.4 | 27.8 | A | 135 | 1.4 | 61 39 0 | Mg 49%, F 47%; stretches Mg–F |
| 363.7 | 27.5 | A | 33.7 | 0.4 | 92 8 0 | F 68%, Mg 31%; stretches Mg–F |
| 365.6 | 27.4 | A | 216 | 2.3 | 93 7 0 | F 64%, Mg 34%; stretches Mg–F |
| 367.3 | 27.2 | A | 63.6 | 0.7 | 97 1 3 | F 71%, Mg 27%; stretches Mg–F |
| 370.7 | 27.0 | A | 61.9 | 0.7 | 40 21 39 | F 55%, Mg 44%; stretches Mg–F |
| 373.4 | 26.8 | A | 91.8 | 1.0 | 11 0 89 | F 66%, Mg 32%; stretches Mg–F |
| 381.7 | 26.2 | A | 60.8 | 0.6 | 35 38 27 | F 57%, Mg 41%; stretches Mg–F |
| 386.9 | 25.8 | A | 54.2 | 0.6 | 60 32 8 | F 56%, Mg 42%; stretches Mg–F |
| 390.5 | 25.6 | A | 77.2 | 0.8 | 1 38 61 | Mg 52%, F 45%; stretches Mg–F |
| 392.6 | 25.5 | A | 95.7 | 1.0 | 36 1 63 | F 61%, Mg 36%; stretches Mg–F |
| 402.3 | 24.9 | A | 163 | 1.7 | 9 90 1 | F 65%, Mg 34%; stretches Mg–F |
| 405.1 | 24.7 | A | 191 | 2.0 | 19 69 13 | F 57%, Mg 38%; stretches Mg–F |
| 409.2 | 24.4 | A | 325 | 3.5 | 26 8 65 | F 67%, Mg 22%; stretches Mg–F |
| 412.2 | 24.3 | A | 649 | 6.9 | 20 8 72 | F 52%, Mg 42%; stretches Mg–F |
| 414.1 | 24.2 | A | 410 | 4.4 | 19 4 77 | F 63%, Mg 32%; stretches Mg–F |
| 418.5 | 23.9 | A | 5.92 | 0.1 | 24 0 76 | F 49%, Mg 45%; stretches Mg–F |
| 424.2 | 23.6 | A | 11.1 | 0.1 | 90 4 7 | F 49%, Mg 45%; stretches Mg–F |
| 425.6 | 23.5 | A | 90.6 | 1.0 | 55 33 12 | F 49%, Mg 43%; stretches Mg–F |
| 429.0 | 23.3 | A | 81.5 | 0.9 | 2 69 30 | F 49%, Mg 31%, O 18%; stretches Mg–F |
| 430.0 | 23.3 | A | 90.7 | 1.0 | 52 29 19 | F 42%, Mg 33%, O 23%; stretches Mg–F |
| 432.2 | 23.1 | A | 356 | 3.8 | 81 1 18 | F 53%, Mg 28%, O 18%; stretches Mg–F |
| 435.3 | 23.0 | A | 699 | 7.4 | 94 3 3 | O 52%, F 33%; stretches Mg–F |
| 441.6 | 22.6 | A | 35.0 | 0.4 | 84 15 2 | O 40%, F 38%, Mg 19%; stretches Mg–F |
| 443.8 | 22.5 | A | 191 | 2.0 | 69 5 27 | F 58%, Mg 25%; stretches Mg–F |
| 445.9 | 22.4 | A | 27.6 | 0.3 | 62 8 29 | F 53%, O 22%, Mg 22%; stretches Mg–F |
| 448.8 | 22.3 | A | 181 | 1.9 | 7 33 59 | F 69%, Mg 15%; stretches Mg–F and Sn–F |
| 453.8 | 22.0 | A | 145 | 1.5 | 62 19 19 | F 72%, Mg 22%; stretches Mg–F |
| 458.4 | 21.8 | A | 185 | 2.0 | 1 93 6 | F 63%, Mg 24%; stretches Mg–F |
| 462.3 | 21.6 | A | 28.5 | 0.3 | 0 92 8 | F 72%, Mg 25%; stretches Mg–F |
| 462.8 | 21.6 | A | 586 | 6.2 | 5 93 1 | F 56%, Mg 26%, O 16%; stretches Mg–F |
| 466.1 | 21.5 | A | 172 | 1.8 | 5 94 0 | F 60%, Mg 37%; stretches Mg–F |
| 472.9 | 21.1 | A | 31.7 | 0.3 | 66 17 16 | F 59%, Mg 36%; stretches Mg–F |
| 476.9 | 21.0 | A | 112 | 1.2 | 3 38 59 | F 52%, Mg 33%; stretches Mg–F |
| 478.9 | 20.9 | A | 18.5 | 0.2 | 80 4 16 | F 59%, Mg 38%; stretches Mg–F |
| 484.8 | 20.6 | A | 100 | 1.1 | 0 78 21 | F 53%, Mg 34%; stretches Mg–F |
| 489.8 | 20.4 | A | 206 | 2.2 | 8 10 82 | F 63%, Mg 30%; stretches Mg–F |
| 494.5 | 20.2 | A | 64.6 | 0.7 | 1 59 41 | F 60%, Mg 31%; stretches Mg–F |
| 498.1 | 20.1 | A | 4.99 | 0.1 | 70 24 6 | O 42%, F 42%; stretches Mg–F |
| 503.8 | 19.8 | A | 22.5 | 0.2 | 2 33 66 | F 52%, O 31%; stretches Mg–F |
| 511.9 | 19.5 | A | 121 | 1.3 | 6 27 66 | F 76%; stretches Mg–F |
| 514.0 | 19.5 | A | 139 | 1.5 | 8 1 91 | F 62%, Mg 31%; stretches Mg–F |
| 528.4 | 18.9 | A | 30.8 | 0.3 | 29 45 26 | F 53%, O 22%, Mg 22%; stretches Mg–F |
| 536.4 | 18.6 | A | 10.1 | 0.1 | 88 9 3 | F 60%, Mg 35%; stretches Mg–F |
| 545.0 | 18.3 | A | 35.9 | 0.4 | 7 92 0 | F 39%, Mg 30%, O 28%; stretches Mg–F |
| 548.1 | 18.2 | A | 150 | 1.6 | 0 95 5 | O 58%, F 24% |
| 556.3 | 18.0 | A | 25.0 | 0.3 | 31 3 65 | F 62%, Mg 34%; stretches Mg–F |
| 575.1 | 17.4 | A | 110 | 1.2 | 43 6 51 | F 45%, Mg 31%, O 22%; stretches Mg–F |
| 577.0 | 17.3 | A | 23.2 | 0.2 | 7 28 65 | O 54%, F 23%, Mg 19%; stretches Mg–F |
| 596.2 | 16.8 | A | 69.3 | 0.7 | 57 36 7 | O 77% |
| 598.7 | 16.7 | A | 24.4 | 0.3 | 5 5 90 | O 71%, F 16% |

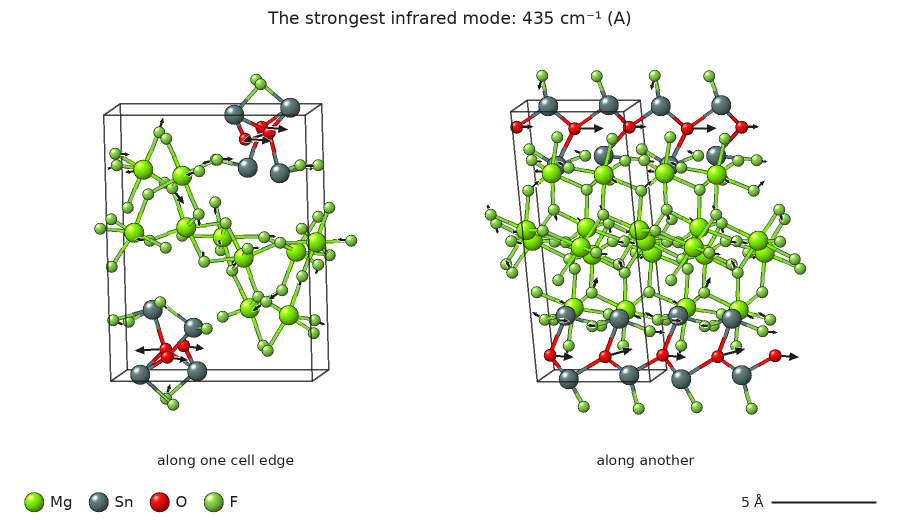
The strongest infrared mode of ordering F1-1 (P1), at 435 cm⁻¹ (A). Its kinetic energy and motion: O 52%, F 33%; stretches Mg–F. The arrows give the atoms' displacements, much enlarged and seen along two edges of the cell. Those under 15% of the largest are left out.

#### The spectrum

A line's oscillator tensor is S(αβ) = 4π(e²/4πε₀) p(α) p(β)/V, with e²/4πε₀ = 14.400 eV Å and V = 688.23 Å³, times 521.47² to put it in cm⁻². With ε∞, from the permittivity's run, in the last row:

| cm⁻¹ | S xx | yy | zz | yz | xz | xy |
| --- | --- | --- | --- | --- | --- | --- |
| 38.3 | 283 | 37 | 93 | -59 | 162 | -102 |
| 42.1 | 788 | 0 | 3 | 0 | 50 | -1 |
| 50.1 | 2124 | 61 | 68 | 64 | -380 | -359 |
| 52.7 | 158 | 19 | 27 | -23 | -66 | 55 |
| 55.8 | 2 | 19 | 193 | -60 | 20 | -6 |
| 61.6 | 4460 | 21 | 0 | -2 | 22 | -307 |
| 64.6 | 2634 | 67 | 18 | 34 | 216 | 420 |
| 67.3 | 2868 | 11 | 78 | -29 | 472 | -177 |
| 68.7 | 5177 | 49 | 413 | 142 | -1463 | -504 |
| 71.9 | 29 | 188 | 77 | 120 | 47 | 73 |
| 75.3 | 183 | 102 | 0 | 5 | -6 | -136 |
| 78.1 | 4988 | 54 | 243 | -115 | 1102 | -520 |
| 82.6 | 2773 | 1483 | 5 | 87 | 119 | 2028 |
| 86.7 | 4824 | 84 | 236 | 141 | 1066 | 637 |
| 88.3 | 5707 | 1189 | 72 | 292 | 640 | 2605 |
| 93.6 | 2241 | 20 | 344 | -82 | -878 | 210 |
| 95.3 | 1761 | 131 | 52 | 83 | 304 | 481 |
| 95.7 | 473 | 13 | 699 | -94 | -575 | 77 |
| 97.6 | 641 | 2 | 3518 | -86 | -1501 | 37 |
| 103.9 | 1539 | 12 | 176 | -47 | 521 | -139 |
| 106.5 | 324 | 19 | 1198 | -153 | 623 | -79 |
| 110.1 | 775 | 221 | 345 | -276 | -517 | 414 |
| 110.8 | 53 | 169 | 1 | -10 | -6 | 95 |
| 118.4 | 94 | 148 | 85 | -112 | 90 | -118 |
| 119.5 | 176 | 385 | 71 | -165 | -112 | 261 |
| 123.6 | 403 | 456 | 12 | 74 | -70 | -428 |
| 125.5 | 1 | 1477 | 618 | 955 | 27 | 42 |
| 127.5 | 295 | 34 | 1434 | 220 | -650 | -100 |
| 130.8 | 100 | 197 | 156 | 175 | -125 | -140 |
| 132.3 | 333 | 705 | 2653 | -1368 | -939 | 484 |
| 135.2 | 341 | 802 | 170 | 369 | 240 | 523 |
| 138.8 | 241 | 55 | 3206 | 419 | 879 | 115 |
| 139.4 | 68 | 1865 | 50 | -304 | 58 | -357 |
| 146.5 | 1752 | 4681 | 145 | -823 | 504 | -2864 |
| 147.2 | 133 | 1100 | 10 | -103 | 36 | -382 |
| 150.1 | 510 | 926 | 808 | -865 | 642 | -687 |
| 153.0 | 744 | 217 | 810 | 420 | -777 | -402 |
| 155.9 | 65 | 691 | 155 | 327 | 100 | 212 |
| 158.3 | 196 | 16 | 1216 | -138 | 488 | -56 |
| 161.8 | 229 | 1070 | 580 | 788 | -364 | -494 |
| 167.5 | 2018 | 1482 | 189 | 530 | 618 | 1729 |
| 170.0 | 2 | 30 | 586 | 133 | 30 | 7 |
| 172.7 | 385 | 2451 | 829 | 1425 | 565 | 971 |
| 177.4 | 1683 | 93 | 2495 | -482 | 2049 | -396 |
| 178.7 | 62 | 28 | 1197 | -184 | -273 | 42 |
| 180.9 | 367 | 19 | 59 | -34 | 147 | -84 |
| 183.5 | 66 | 783 | 350 | -523 | -152 | 227 |
| 184.8 | 3190 | 287 | 1007 | 537 | -1792 | -956 |
| 188.3 | 945 | 410 | 221 | -301 | 457 | -622 |
| 191.3 | 3 | 2433 | 576 | -1184 | -43 | 88 |
| 196.3 | 872 | 57 | 45 | 51 | 197 | 223 |
| 200.8 | 343 | 127 | 1895 | -490 | -806 | 208 |
| 202.5 | 8356 | 311 | 99 | -175 | 909 | -1612 |
| 206.3 | 2922 | 736 | 481 | 595 | -1185 | -1467 |
| 207.6 | 5109 | 788 | 232 | 427 | -1088 | -2007 |
| 213.3 | 581 | 198 | 662 | 362 | -620 | -339 |
| 217.3 | 1103 | 14527 | 20 | 540 | 149 | 4004 |
| 219.7 | 7438 | 407 | 1154 | -685 | 2930 | -1740 |
| 222.1 | 592 | 114 | 363 | -204 | -464 | 260 |
| 225.9 | 63 | 4335 | 314 | -1168 | 141 | -524 |
| 227.7 | 1478 | 8085 | 299 | 1555 | 665 | 3457 |
| 229.0 | 563 | 5672 | 3325 | 4343 | -1368 | -1787 |
| 233.9 | 69 | 470 | 19 | -94 | -36 | 180 |
| 238.6 | 367 | 39 | 2717 | 325 | -999 | -119 |
| 243.7 | 761 | 1627 | 537 | 935 | -639 | -1113 |
| 244.9 | 682 | 59 | 1611 | -308 | 1048 | -201 |
| 249.0 | 318 | 1812 | 279 | 711 | -298 | -759 |
| 250.2 | 505 | 7 | 41 | 17 | 144 | 58 |
| 251.0 | 1204 | 13816 | 2647 | -6048 | 1785 | -4078 |
| 255.1 | 1367 | 1655 | 499 | 909 | 826 | 1504 |
| 261.8 | 2701 | 4539 | 49 | 470 | 362 | 3501 |
| 265.8 | 263 | 266 | 114 | 174 | 173 | 265 |
| 266.0 | 163 | 117 | 647 | -275 | 325 | -138 |
| 272.4 | 266 | 36 | 91 | -57 | 156 | -97 |
| 274.2 | 5997 | 335 | 43 | 119 | 505 | 1418 |
| 281.1 | 3 | 1971 | 589 | -1077 | -42 | 76 |
| 283.8 | 2313 | 1333 | 163 | -466 | -613 | 1756 |
| 286.2 | 243 | 20 | 261 | -71 | 252 | -69 |
| 290.6 | 166 | 10938 | 15 | -408 | 50 | -1349 |
| 293.0 | 210 | 3411 | 532 | 1347 | -334 | -847 |
| 296.0 | 1021 | 53 | 1611 | -293 | 1282 | -233 |
| 300.7 | 23 | 303 | 106 | 179 | 49 | 83 |
| 304.3 | 1796 | 10830 | 2157 | 4833 | -1968 | -4410 |
| 307.3 | 1 | 4256 | 43 | 430 | -6 | -57 |
| 311.1 | 3846 | 7913 | 699 | 2351 | -1639 | -5516 |
| 312.8 | 172 | 1206 | 2001 | 1553 | -587 | -456 |
| 313.5 | 1066 | 7712 | 2948 | -4768 | -1772 | 2867 |
| 315.7 | 6629 | 2322 | 7147 | -4074 | -6883 | 3923 |
| 316.6 | 152 | 3672 | 2180 | -2829 | -576 | 747 |
| 324.0 | 869 | 1195 | 2786 | -1825 | -1556 | 1019 |
| 325.8 | 438 | 288 | 59 | -131 | 161 | -355 |
| 330.9 | 747 | 18 | 4005 | 265 | 1730 | 114 |
| 335.9 | 1105 | 35 | 6780 | 488 | 2737 | 197 |
| 338.5 | 320 | 24 | 2537 | 247 | -902 | -88 |
| 343.4 | 1016 | 2353 | 29 | 260 | 171 | 1546 |
| 355.2 | 2234 | 133 | 3544 | 687 | 2814 | 546 |
| 358.3 | 13300 | 3520 | 412 | 1204 | -2341 | -6842 |
| 359.4 | 12140 | 7706 | 4 | 172 | 216 | 9672 |
| 363.7 | 4569 | 377 | 5 | -43 | 148 | -1312 |
| 365.6 | 29510 | 2101 | 25 | 231 | -865 | -7874 |
| 367.3 | 9016 | 75 | 235 | -133 | -1455 | 822 |
| 370.7 | 3636 | 1881 | 3562 | -2588 | -3599 | 2615 |
| 373.4 | 1481 | 1 | 11988 | -131 | 4213 | -46 |
| 381.7 | 3124 | 3374 | 2426 | 2861 | 2753 | 3247 |
| 386.9 | 4772 | 2530 | 649 | -1281 | 1759 | -3475 |
| 390.5 | 71 | 4345 | 6912 | -5481 | 703 | -557 |
| 392.6 | 5065 | 124 | 8852 | 1049 | 6696 | 793 |
| 402.3 | 2095 | 21561 | 221 | -2184 | 681 | -6722 |
| 405.1 | 5203 | 19290 | 3520 | -8240 | -4279 | 10018 |
| 409.2 | 12588 | 4020 | 31110 | -11183 | 19789 | -7114 |
| 412.2 | 19044 | 7596 | 68521 | 22814 | 36123 | 12027 |
| 414.1 | 11149 | 2490 | 46554 | -10768 | 22783 | -5269 |
| 418.5 | 207 | 4 | 657 | 53 | -369 | -30 |
| 424.2 | 1458 | 60 | 106 | -80 | -393 | 296 |
| 425.6 | 7263 | 4439 | 1583 | 2651 | 3391 | 5678 |
| 429.0 | 193 | 8196 | 3560 | 5402 | -828 | -1257 |
| 430.0 | 6943 | 3852 | 2509 | -3109 | -4174 | 5171 |
| 432.2 | 42403 | 490 | 9364 | 2143 | -19927 | -4559 |
| 435.3 | 96189 | 3295 | 3031 | -3160 | -17075 | 17803 |
| 441.6 | 4294 | 747 | 89 | -258 | 620 | -1791 |
| 443.8 | 19315 | 1302 | 7461 | -3117 | -12005 | 5015 |
| 445.9 | 2531 | 332 | 1193 | -629 | 1738 | -916 |
| 448.8 | 1884 | 8865 | 15753 | -11818 | -5448 | 4087 |
| 453.8 | 13091 | 4027 | 4102 | -4064 | -7328 | 7260 |
| 458.4 | 265 | 25243 | 1561 | -6278 | 643 | -2585 |
| 462.3 | 21 | 3834 | 328 | -1122 | -83 | 283 |
| 462.8 | 4691 | 79997 | 1253 | 10010 | -2424 | -19373 |
| 466.1 | 1312 | 23776 | 75 | -1337 | 314 | -5585 |
| 472.9 | 3078 | 813 | 759 | 785 | -1528 | -1582 |
| 476.9 | 540 | 6200 | 9739 | 7770 | -2292 | -1829 |
| 478.9 | 2171 | 104 | 434 | -212 | -971 | 475 |
| 484.8 | 59 | 11481 | 3133 | 5997 | -428 | -820 |
| 489.8 | 2338 | 3044 | 24768 | 8683 | -7610 | -2668 |
| 494.5 | 50 | 5564 | 3861 | 4635 | -441 | -529 |
| 498.1 | 515 | 173 | 44 | -87 | -150 | 299 |
| 503.8 | 65 | 1073 | 2163 | -1524 | 376 | -265 |
| 511.9 | 1135 | 4830 | 11758 | 7536 | -3652 | -2341 |
| 514.0 | 1547 | 212 | 18584 | -1987 | -5362 | 573 |
| 528.4 | 1329 | 2018 | 1168 | -1535 | -1246 | 1638 |
| 536.4 | 1296 | 131 | 49 | 80 | -253 | -412 |
| 545.0 | 375 | 4862 | 25 | -345 | 96 | -1351 |
| 548.1 | 62 | 20905 | 1087 | -4767 | 260 | -1140 |
| 556.3 | 1151 | 128 | 2388 | 553 | -1658 | -384 |
| 575.1 | 7020 | 953 | 8176 | -2792 | -7576 | 2587 |
| 577.0 | 251 | 953 | 2197 | 1447 | 743 | 490 |
| 596.2 | 5839 | 3650 | 673 | -1567 | -1982 | 4616 |
| 598.7 | 174 | 184 | 3226 | 770 | -750 | -179 |
| ε∞ | 3.504 | 2.949 | 2.664 | -0.064 | -0.024 | 0.026 |

Each line is a damped oscillator, which adds S/(ω₀² − ω² − iγω) to ε∞. A harmonic calculation gives no γ, so for drawing and tabulating the curves it is set to 3 cm⁻¹ plus 2% of ω₀, which is a setting and not a result. The peaks' heights rest on that, and their areas don't. With the complex index N = √ε, the reflectivity at normal incidence is |(N − 1)/(N + 1)|² and the absorption coefficient is 4πω Im N, with ω in cm⁻¹. Where a line is strong enough for its longitudinal frequency to lie well above it compared with the damping, the real part of the permittivity along its polarisation is negative over much of the range between the two, so light of that polarisation is strongly reflected there (a reststrahlen band), with a peak reflectivity that depends on the assumed damping. The permittivity has off-diagonal entries, which mix the polarisations, so these curves from its diagonal are approximate.

| cm⁻¹ | ε xx (real, imaginary) | ε yy (real, imaginary) | ε zz (real, imaginary) | Reflectivity along x, y, z (%) | Mean absorption (cm⁻¹) |
| --- | --- | --- | --- | --- | --- |
| 8 | 15.94, 0.08 | 7.89, 0.01 | 7.04, 0.01 | 35.9 22.5 20.5 | 0.434 |
| 16 | 16.39, 0.17 | 7.92, 0.02 | 7.09, 0.02 | 36.5 22.6 20.6 | 1.91 |
| 24 | 17.28, 0.33 | 8.00, 0.03 | 7.19, 0.04 | 37.5 22.8 20.9 | 5.30 |
| 32 | 19.13, 0.77 | 8.13, 0.06 | 7.40, 0.10 | 39.4 23.1 21.4 | 15.8 |
| 40 | 21.45, 4.31 | 8.09, 0.20 | 7.11, 0.43 | 42.2 23.0 20.7 | 97.0 |
| 48 | 24.32, 6.81 | 8.47, 0.25 | 7.71, 0.34 | 45.0 23.9 22.2 | 159 |
| 56 | 23.00, 5.35 | 8.44, 0.27 | 7.42, 1.05 | 43.6 23.8 21.7 | 186 |
| 64 | 19.65, 23.63 | 8.92, 0.52 | 8.11, 0.60 | 51.9 24.9 23.1 | 682 |
| 72 | 2.49, 11.44 | 9.23, 1.10 | 7.26, 0.98 | 40.9 25.7 21.3 | 756 |
| 80 | 6.57, 15.62 | 10.51, 2.28 | 7.88, 0.86 | 44.7 28.6 22.7 | 931 |
| 88 | -1.15, 26.26 | 7.13, 3.72 | 9.20, 1.54 | 58.8 24.3 25.8 | 1708 |
| 96 | -6.21, 10.91 | 6.98, 0.86 | 10.01, 7.57 | 58.4 20.5 33.7 | 1750 |
| 104 | -1.46, 5.21 | 8.20, 0.49 | 5.42, 2.84 | 39.1 23.3 19.4 | 1103 |
| 112 | -0.05, 2.21 | 8.68, 0.98 | 5.05, 1.40 | 21.5 24.5 15.8 | 722 |
| 120 | 2.80, 1.40 | 9.73, 1.85 | 7.22, 1.25 | 9.0 27.0 21.4 | 469 |
| 128 | 4.04, 1.40 | 8.58, 2.53 | 7.47, 4.19 | 12.8 25.4 25.6 | 810 |
| 136 | 4.92, 1.43 | 9.37, 3.30 | 5.44, 4.15 | 15.5 27.5 22.5 | 961 |
| 144 | 6.50, 1.99 | 9.99, 5.12 | 3.83, 1.87 | 20.4 30.5 13.3 | 987 |
| 152 | 5.28, 2.16 | 4.72, 3.34 | 5.02, 2.34 | 17.7 19.4 17.4 | 1081 |
| 160 | 6.38, 1.32 | 6.74, 2.14 | 4.65, 2.13 | 19.3 21.1 16.1 | 770 |
| 168 | 6.83, 2.72 | 7.17, 2.84 | 5.80, 1.67 | 22.1 23.0 18.2 | 968 |
| 176 | 7.75, 2.60 | 6.20, 2.01 | 5.89, 3.43 | 23.8 19.7 21.6 | 1135 |
| 184 | 7.66, 3.98 | 7.78, 1.99 | 4.04, 2.28 | 25.6 23.2 15.0 | 1231 |
| 192 | 7.72, 2.37 | 7.48, 2.74 | 4.48, 1.30 | 23.5 23.5 14.0 | 982 |
| 200 | 10.54, 6.15 | 9.07, 1.62 | 5.25, 1.91 | 32.4 25.6 17.2 | 1332 |
| 208 | 3.25, 7.79 | 10.87, 3.04 | 4.94, 1.23 | 32.3 29.7 15.3 | 2042 |
| 216 | 5.19, 4.82 | 12.37, 9.86 | 5.68, 1.27 | 24.0 38.3 17.4 | 2308 |
| 224 | 2.00, 3.66 | 8.18, 8.44 | 6.00, 1.82 | 19.1 33.8 18.9 | 2576 |
| 232 | 3.22, 1.68 | 1.02, 6.22 | 4.88, 2.14 | 11.2 31.2 16.7 | 2482 |
| 240 | 4.97, 1.38 | 5.33, 3.03 | 5.03, 2.40 | 15.6 19.7 17.6 | 1469 |
| 248 | 5.61, 1.90 | 7.67, 6.82 | 4.77, 2.20 | 18.1 30.6 16.6 | 2104 |
| 256 | 5.61, 2.00 | 1.80, 5.09 | 4.16, 1.28 | 18.3 25.6 12.9 | 2217 |
| 264 | 5.70, 2.11 | 2.60, 3.25 | 5.07, 0.81 | 18.7 16.8 15.2 | 1657 |
| 272 | 6.64, 2.94 | 4.81, 1.73 | 5.55, 0.61 | 22.1 15.7 16.5 | 1226 |
| 280 | 5.43, 1.99 | 6.91, 2.72 | 6.25, 0.78 | 17.8 22.3 18.6 | 1271 |
| 288 | 5.84, 1.48 | 7.96, 5.27 | 6.80, 0.91 | 18.1 28.1 20.1 | 1651 |
| 296 | 6.92, 1.45 | 5.02, 4.79 | 7.32, 1.59 | 20.8 23.8 21.9 | 1918 |
| 304 | 7.95, 2.05 | 6.44, 7.64 | 7.99, 2.22 | 23.7 31.4 23.9 | 2650 |
| 312 | 7.93, 3.86 | 2.39, 8.96 | 8.43, 4.55 | 25.8 36.0 27.6 | 4287 |
| 320 | 6.14, 2.56 | -0.59, 4.01 | 5.21, 3.70 | 20.4 31.5 21.1 | 3752 |
| 328 | 7.54, 1.74 | 1.46, 1.75 | 6.26, 3.13 | 22.5 9.1 21.7 | 2149 |
| 336 | 8.95, 1.90 | 3.32, 1.23 | 5.42, 4.12 | 25.6 10.1 22.4 | 2084 |
| 344 | 10.78, 2.42 | 4.36, 1.68 | 5.26, 1.91 | 29.2 14.3 17.2 | 1690 |
| 352 | 14.02, 5.10 | 5.69, 1.95 | 7.04, 1.91 | 35.3 18.4 21.5 | 2108 |
| 360 | 11.45, 12.96 | 4.81, 4.05 | 7.71, 2.08 | 41.4 21.5 23.2 | 4434 |
| 368 | 1.61, 12.90 | 4.50, 2.49 | 9.63, 3.51 | 44.3 16.6 28.2 | 5413 |
| 376 | 2.23, 5.13 | 5.83, 2.03 | 7.84, 4.70 | 25.0 18.8 27.0 | 3965 |
| 384 | 5.29, 4.27 | 6.98, 3.00 | 9.84, 4.17 | 22.7 22.8 29.2 | 3336 |
| 392 | 6.82, 4.37 | 7.78, 3.99 | 10.85, 6.81 | 25.0 25.8 33.5 | 4080 |
| 400 | 9.70, 4.98 | 9.27, 8.08 | 14.20, 7.98 | 29.9 33.9 37.8 | 5076 |
| 408 | 11.04, 9.86 | 2.46, 8.83 | 16.12, 22.34 | 37.5 35.6 50.7 | 9558 |
| 416 | 6.93, 10.32 | 2.03, 4.93 | -9.35, 23.13 | 36.7 24.5 64.6 | 12347 |
| 424 | 12.11, 11.89 | 4.64, 4.46 | -7.08, 8.49 | 40.4 22.5 62.1 | 9801 |
| 432 | 8.68, 27.21 | 4.19, 5.00 | -4.24, 6.92 | 54.8 23.8 53.2 | 12156 |
| 440 | -11.29, 19.71 | 6.19, 4.28 | -2.50, 5.15 | 66.4 23.9 45.1 | 12840 |
| 448 | -10.89, 9.94 | 8.99, 6.92 | -2.55, 6.11 | 70.0 31.9 45.5 | 12772 |
| 456 | -8.79, 6.05 | 10.54, 13.88 | -3.15, 3.77 | 71.5 42.3 51.8 | 13338 |
| 464 | -6.73, 3.67 | -3.13, 21.52 | -1.52, 2.47 | 72.7 57.7 40.3 | 14960 |
| 472 | -5.06, 2.51 | -8.59, 9.11 | 0.30, 2.79 | 72.0 65.6 20.8 | 13211 |
| 480 | -4.07, 1.82 | -5.59, 5.41 | 0.46, 3.82 | 72.2 61.5 24.6 | 11966 |
| 488 | -3.04, 1.34 | -4.80, 4.29 | 0.15, 5.59 | 70.5 60.8 32.1 | 11863 |
| 496 | -2.36, 0.96 | -4.09, 2.84 | -2.09, 3.95 | 70.6 63.5 42.9 | 11434 |
| 504 | -1.60, 0.74 | -2.83, 1.82 | -0.68, 3.16 | 65.6 61.7 30.4 | 9407 |
| 512 | -1.09, 0.84 | -2.07, 1.72 | -1.24, 5.07 | 51.8 53.6 37.6 | 9541 |
| 520 | -0.80, 0.63 | -1.42, 1.16 | -3.39, 2.77 | 50.6 51.4 58.6 | 9148 |
| 528 | -0.38, 0.62 | -0.57, 1.19 | -2.37, 1.31 | 35.2 31.0 63.7 | 7327 |
| 536 | -0.15, 0.58 | 0.22, 1.45 | -1.54, 0.80 | 25.5 14.6 62.8 | 6005 |
| 544 | 0.13, 0.46 | 0.45, 3.03 | -0.85, 0.69 | 14.6 21.0 50.0 | 5796 |
| 552 | 0.46, 0.45 | -1.93, 2.67 | -0.44, 0.76 | 5.0 44.4 33.5 | 6309 |
| 560 | 0.70, 0.48 | -1.55, 1.08 | -0.22, 0.75 | 2.5 55.8 25.3 | 5385 |
| 568 | 1.04, 0.68 | -0.86, 0.66 | 0.22, 0.92 | 2.4 51.5 12.0 | 4531 |
| 576 | 0.75, 1.08 | -0.48, 0.61 | -0.19, 1.47 | 6.5 39.4 21.3 | 5393 |
| 584 | 0.69, 0.65 | -0.20, 0.47 | -0.43, 0.78 | 3.7 31.6 32.7 | 4314 |
| 592 | 0.94, 0.75 | 0.08, 0.56 | -0.06, 0.59 | 3.1 15.7 21.2 | 3526 |
| 600 | 0.60, 0.69 | -0.03, 0.52 | -0.08, 0.62 | 4.8 21.2 21.9 | 3819 |
| 608 | 0.74, 0.31 | 0.14, 0.27 | 0.01, 0.32 | 1.3 16.0 23.6 | 2176 |
| 616 | 0.96, 0.18 | 0.36, 0.17 | 0.24, 0.19 | 0.2 6.3 11.2 | 1079 |
| 624 | 1.14, 0.13 | 0.54, 0.13 | 0.42, 0.14 | 0.2 2.5 4.7 | 670 |
| 632 | 1.28, 0.10 | 0.69, 0.11 | 0.57, 0.11 | 0.4 1.0 2.1 | 487 |
| 640 | 1.40, 0.09 | 0.82, 0.09 | 0.69, 0.09 | 0.7 0.3 0.9 | 383 |
| 648 | 1.51, 0.07 | 0.93, 0.08 | 0.80, 0.08 | 1.1 0.1 0.4 | 317 |
| 656 | 1.60, 0.07 | 1.03, 0.07 | 0.90, 0.07 | 1.4 0.0 0.1 | 270 |
| 664 | 1.68, 0.06 | 1.12, 0.07 | 0.98, 0.06 | 1.7 0.1 0.0 | 235 |
| 672 | 1.76, 0.05 | 1.20, 0.06 | 1.06, 0.06 | 2.0 0.2 0.0 | 209 |
| 680 | 1.83, 0.05 | 1.28, 0.05 | 1.13, 0.05 | 2.3 0.4 0.1 | 187 |
| 688 | 1.90, 0.04 | 1.34, 0.05 | 1.19, 0.05 | 2.5 0.6 0.2 | 169 |
| 696 | 1.96, 0.04 | 1.41, 0.05 | 1.25, 0.04 | 2.8 0.7 0.3 | 155 |
| 704 | 2.01, 0.04 | 1.47, 0.04 | 1.31, 0.04 | 3.0 0.9 0.5 | 142 |
| 712 | 2.06, 0.04 | 1.52, 0.04 | 1.36, 0.04 | 3.2 1.1 0.6 | 131 |
| 720 | 2.11, 0.03 | 1.57, 0.04 | 1.41, 0.03 | 3.4 1.3 0.7 | 122 |
| 728 | 2.16, 0.03 | 1.62, 0.03 | 1.45, 0.03 | 3.6 1.5 0.9 | 114 |
| 736 | 2.20, 0.03 | 1.67, 0.03 | 1.49, 0.03 | 3.8 1.6 1.0 | 106 |
| 744 | 2.24, 0.03 | 1.71, 0.03 | 1.53, 0.03 | 4.0 1.8 1.1 | 99.9 |
| 752 | 2.28, 0.03 | 1.75, 0.03 | 1.57, 0.03 | 4.1 1.9 1.3 | 94.1 |
| 760 | 2.32, 0.02 | 1.79, 0.03 | 1.60, 0.02 | 4.3 2.1 1.4 | 88.8 |
| 768 | 2.35, 0.02 | 1.82, 0.03 | 1.64, 0.02 | 4.4 2.2 1.5 | 84.1 |
| 776 | 2.39, 0.02 | 1.86, 0.02 | 1.67, 0.02 | 4.6 2.4 1.6 | 79.8 |

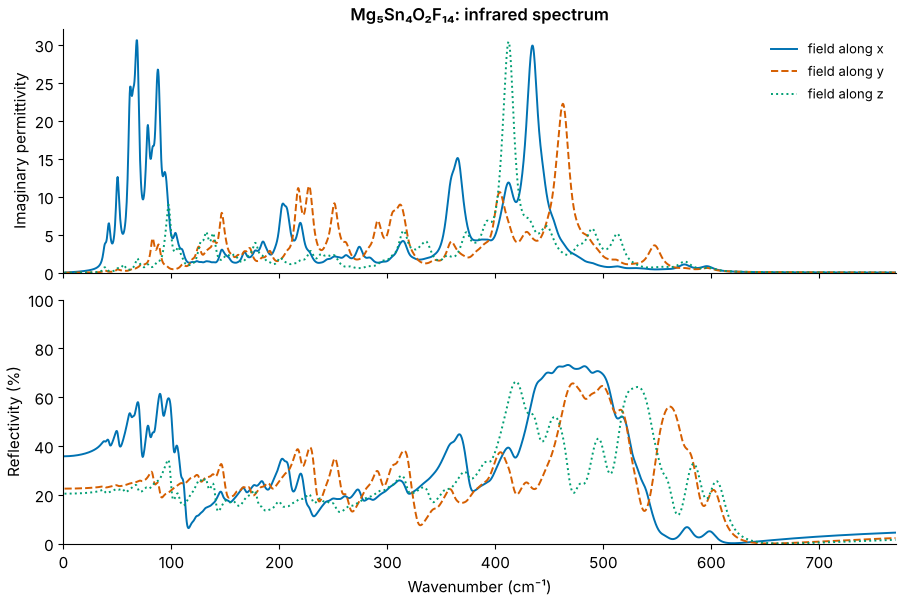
The imaginary permittivity (top) and the reflectivity at normal incidence (bottom) of ordering F1-1 (P1), for light polarised along each Cartesian axis. Each line has an assumed width of 3 cm⁻¹ plus 2% of its frequency.

Without damping, the widest bands of negative permittivity are 490–510 cm⁻¹ along x; 548–573 cm⁻¹ along y; 529–546 cm⁻¹ along z.

#### Error bars

The whole strength is 9387 ± 5 km/mol per formula unit. Worked out again, it changes by 4.1 with the Born charges raised by the program's estimate of their error.

The error bars are numerical, and rounded up. They leave out the functional's own error, which is usually the larger, and all effects of temperature.

### Ordering F1-4 (P1)

#### The lines

A vibration absorbs infrared light if it moves charge. Its dipole p is the sum over the atoms of the Born charge times the mass-weighted eigenvector over the root of the mass. The modes are from r²SCAN+rVV10 and the Born charges from r²SCAN, both in our DFT code. A line's strength, averaged over directions, is 974.88 |p|² in km/mol of cells, with p in e/√amu. For the strongest, at 433 cm⁻¹ (A), that is 974.88 × 1.17671 = 1147.2 km/mol, or 573.6 for each of the cell's 2 formula units.

| cm⁻¹ | µm | Symmetry | Strength (km/mol per formula unit) | Share of all (%) | Share along x, y, z (%) | Kinetic energy and motion |
| --- | --- | --- | --- | --- | --- | --- |
| 37.5 | 266.6 | A | 7.70 | 0.1 | 99 0 1 | Sn 56%, F 34% |
| 43.9 | 228.0 | A | 10.7 | 0.1 | 80 1 19 | Sn 69%, F 26% |
| 44.1 | 226.5 | A | 0.440 | 0.0 | 97 0 3 | Sn 62%, F 27% |
| 51.9 | 192.6 | A | 3.09 | 0.0 | 3 52 45 | Sn 78% |
| 54.9 | 182.2 | A | 1.33 | 0.0 | 34 58 8 | F 45%, Sn 42% |
| 55.6 | 179.9 | A | 0.507 | 0.0 | 86 10 4 | Sn 60%, F 26% |
| 62.2 | 160.8 | A | 5.69 | 0.1 | 66 30 4 | Sn 61%, F 32% |
| 63.9 | 156.4 | A | 1.45 | 0.0 | 42 0 57 | Sn 69%, F 24% |
| 72.7 | 137.6 | A | 3.65 | 0.0 | 31 56 12 | Sn 76%, F 22% |
| 74.3 | 134.6 | A | 5.41 | 0.1 | 65 5 30 | Sn 54%, F 36% |
| 76.4 | 130.9 | A | 5.51 | 0.1 | 97 3 0 | Sn 70%, F 22% |
| 82.9 | 120.7 | A | 4.36 | 0.0 | 29 69 3 | Sn 64%, F 30% |
| 85.7 | 116.6 | A | 7.20 | 0.1 | 23 76 1 | Sn 52%, F 41% |
| 86.9 | 115.1 | A | 34.6 | 0.4 | 64 4 32 | Sn 53%, F 31% |
| 90.5 | 110.5 | A | 13.3 | 0.1 | 85 14 1 | Sn 53%, F 36% |
| 93.2 | 107.3 | A | 16.6 | 0.2 | 33 25 42 | Sn 48%, F 42% |
| 96.2 | 104.0 | A | 13.1 | 0.1 | 11 28 60 | Sn 51%, F 40% |
| 99.2 | 100.8 | A | 5.47 | 0.1 | 18 3 79 | Sn 70%, F 25% |
| 101.9 | 98.2 | A | 4.63 | 0.0 | 56 33 10 | F 45%, Sn 44% |
| 105.3 | 94.9 | A | 0.842 | 0.0 | 1 21 79 | Sn 47%, F 44% |
| 110.1 | 90.8 | A | 58.4 | 0.6 | 87 0 12 | F 64%, Sn 24% |
| 116.9 | 85.5 | A | 11.4 | 0.1 | 0 16 84 | Sn 45%, F 43% |
| 119.4 | 83.8 | A | 21.1 | 0.2 | 81 10 9 | F 52%, Sn 36% |
| 123.3 | 81.1 | A | 9.00 | 0.1 | 20 78 2 | F 48%, Sn 46% |
| 124.2 | 80.5 | A | 15.3 | 0.2 | 80 16 5 | F 58%, Sn 30% |
| 125.4 | 79.7 | A | 17.5 | 0.2 | 6 79 15 | F 60%, Sn 20%, Mg 16% |
| 128.7 | 77.7 | A | 16.1 | 0.2 | 18 60 22 | F 56%, Sn 33% |
| 130.9 | 76.4 | A | 9.73 | 0.1 | 20 67 13 | F 61%, Sn 20%, Mg 16% |
| 134.6 | 74.3 | A | 29.9 | 0.3 | 41 23 36 | F 71%, Sn 16% |
| 137.8 | 72.6 | A | 15.4 | 0.2 | 12 23 65 | F 56%, Sn 29% |
| 140.6 | 71.1 | A | 14.0 | 0.1 | 84 15 2 | F 75% |
| 143.7 | 69.6 | A | 16.4 | 0.2 | 5 95 0 | F 67%, Sn 21% |
| 145.3 | 68.8 | A | 24.1 | 0.3 | 1 4 95 | F 57%, Sn 27% |
| 149.9 | 66.7 | A | 5.22 | 0.1 | 2 6 93 | F 59%, Sn 31% |
| 152.8 | 65.5 | A | 18.5 | 0.2 | 35 2 63 | F 67%, Mg 16% |
| 158.3 | 63.2 | A | 47.1 | 0.5 | 8 75 17 | F 48%, Sn 39% |
| 159.5 | 62.7 | A | 11.0 | 0.1 | 41 11 48 | F 68% |
| 160.6 | 62.3 | A | 55.2 | 0.6 | 70 25 5 | F 71% |
| 162.3 | 61.6 | A | 11.0 | 0.1 | 15 4 81 | F 73% |
| 165.2 | 60.5 | A | 23.3 | 0.2 | 13 46 42 | F 65%, Sn 18% |
| 169.2 | 59.1 | A | 6.17 | 0.1 | 46 40 14 | F 61%, Mg 19%, Sn 15% |
| 175.6 | 56.9 | A | 12.6 | 0.1 | 19 66 15 | F 78% |
| 177.3 | 56.4 | A | 21.2 | 0.2 | 76 5 19 | F 71%, Mg 16% |
| 179.4 | 55.7 | A | 16.4 | 0.2 | 1 50 49 | F 70%, Sn 18% |
| 181.0 | 55.2 | A | 46.0 | 0.5 | 83 8 9 | F 68%, Sn 19% |
| 183.8 | 54.4 | A | 45.0 | 0.5 | 27 44 30 | F 71%, Sn 17% |
| 188.2 | 53.1 | A | 30.7 | 0.3 | 24 59 17 | F 75% |
| 192.2 | 52.0 | A | 25.2 | 0.3 | 79 3 18 | F 60%, Mg 26% |
| 195.6 | 51.1 | A | 5.55 | 0.1 | 5 93 2 | F 65%, Mg 27% |
| 199.6 | 50.1 | A | 8.67 | 0.1 | 0 23 77 | F 74%, Mg 18% |
| 200.5 | 49.9 | A | 28.8 | 0.3 | 90 3 7 | F 73%, Mg 19% |
| 202.1 | 49.5 | A | 23.3 | 0.2 | 26 67 7 | F 56%, Sn 29% |
| 205.4 | 48.7 | A | 29.6 | 0.3 | 15 20 65 | F 61%, Mg 25% |
| 209.5 | 47.7 | A | 39.3 | 0.4 | 89 4 7 | F 64%, Sn 26% |
| 213.1 | 46.9 | A | 5.54 | 0.1 | 17 65 17 | F 60%, Sn 23% |
| 217.7 | 45.9 | A | 16.3 | 0.2 | 78 18 4 | F 55%, Sn 26%, Mg 17% |
| 218.3 | 45.8 | A | 67.1 | 0.7 | 51 44 5 | F 60%, Sn 21% |
| 222.0 | 45.0 | A | 64.1 | 0.7 | 66 5 30 | F 72% |
| 223.5 | 44.8 | A | 8.95 | 0.1 | 10 86 4 | F 76% |
| 227.8 | 43.9 | A | 94.0 | 1.0 | 2 94 4 | F 82% |
| 233.0 | 42.9 | A | 25.2 | 0.3 | 71 29 0 | F 64% |
| 237.4 | 42.1 | A | 27.2 | 0.3 | 9 86 4 | F 76%, Mg 18% |
| 239.2 | 41.8 | A | 45.6 | 0.5 | 0 3 97 | F 69% |
| 240.6 | 41.6 | A | 36.3 | 0.4 | 35 52 13 | F 74% |
| 243.6 | 41.1 | A | 60.6 | 0.6 | 0 98 1 | F 66%, O 15% |
| 249.8 | 40.0 | A | 10.6 | 0.1 | 72 2 26 | F 84% |
| 250.4 | 39.9 | A | 14.4 | 0.2 | 27 73 0 | F 63%, Mg 22% |
| 253.2 | 39.5 | A | 10.3 | 0.1 | 32 24 44 | F 80% |
| 256.7 | 39.0 | A | 52.0 | 0.5 | 1 56 44 | F 68%, Mg 23% |
| 260.6 | 38.4 | A | 25.0 | 0.3 | 27 72 0 | F 68%, Mg 24% |
| 265.1 | 37.7 | A | 12.9 | 0.1 | 1 98 1 | F 73%, Mg 22% |
| 266.0 | 37.6 | A | 59.5 | 0.6 | 52 1 47 | F 63%, Mg 30% |
| 270.2 | 37.0 | A | 22.9 | 0.2 | 5 92 3 | F 87% |
| 272.2 | 36.7 | A | 20.2 | 0.2 | 47 1 52 | F 81% |
| 275.9 | 36.2 | A | 7.79 | 0.1 | 12 88 0 | F 76%, Mg 18% |
| 281.9 | 35.5 | A | 34.8 | 0.4 | 66 9 26 | F 73%, Mg 16% |
| 283.8 | 35.2 | A | 85.6 | 0.9 | 34 66 0 | F 60%, Mg 29%; stretches Mg–F |
| 292.2 | 34.2 | A | 34.3 | 0.4 | 11 36 53 | F 50%, Mg 32% |
| 293.1 | 34.1 | A | 20.7 | 0.2 | 1 20 79 | F 85% |
| 295.1 | 33.9 | A | 28.7 | 0.3 | 2 92 7 | F 50%, O 23%, Mg 21% |
| 298.7 | 33.5 | A | 26.2 | 0.3 | 76 5 18 | F 61%, Mg 35% |
| 301.7 | 33.1 | A | 97.3 | 1.0 | 40 31 29 | F 70%, Mg 20% |
| 304.0 | 32.9 | A | 144 | 1.5 | 4 82 13 | F 64%, O 18% |
| 309.3 | 32.3 | A | 47.4 | 0.5 | 40 2 58 | F 67%, Mg 27% |
| 311.7 | 32.1 | A | 20.1 | 0.2 | 6 81 12 | F 71%, Mg 22% |
| 312.8 | 32.0 | A | 74.4 | 0.8 | 64 7 29 | F 61%, Mg 34% |
| 313.2 | 31.9 | A | 35.9 | 0.4 | 8 73 19 | F 57%, Mg 38% |
| 316.5 | 31.6 | A | 68.6 | 0.7 | 12 87 0 | F 73%, Mg 22%; stretches Mg–F |
| 321.3 | 31.1 | A | 12.3 | 0.1 | 26 58 17 | F 67%, Mg 27% |
| 324.7 | 30.8 | A | 60.7 | 0.6 | 0 65 35 | F 68%, Mg 28% |
| 329.9 | 30.3 | A | 4.62 | 0.0 | 5 63 32 | F 63%, Mg 30% |
| 331.6 | 30.2 | A | 45.3 | 0.5 | 59 0 41 | F 57%, Mg 29% |
| 333.8 | 30.0 | A | 64.8 | 0.7 | 64 9 27 | F 62%, Mg 32%; stretches Mg–F |
| 339.8 | 29.4 | A | 88.7 | 0.9 | 15 2 83 | F 52%, Mg 39% |
| 347.1 | 28.8 | A | 38.8 | 0.4 | 0 99 1 | F 68%, Mg 26% |
| 348.6 | 28.7 | A | 15.3 | 0.2 | 17 14 69 | F 69%, Mg 25% |
| 350.9 | 28.5 | A | 182 | 1.9 | 53 27 21 | F 57%, Mg 35% |
| 354.7 | 28.2 | A | 159 | 1.7 | 100 0 0 | F 55%, Mg 39%; stretches Mg–F |
| 358.1 | 27.9 | A | 88.7 | 0.9 | 50 13 37 | F 64%, Mg 31%; stretches Mg–F |
| 362.7 | 27.6 | A | 163 | 1.7 | 38 20 42 | F 52%, Mg 35% |
| 364.8 | 27.4 | A | 76.6 | 0.8 | 1 71 28 | F 71%, Mg 26%; stretches Mg–F |
| 370.1 | 27.0 | A | 67.4 | 0.7 | 20 37 43 | F 65%, Mg 31%; stretches Mg–F |
| 375.0 | 26.7 | A | 274 | 2.9 | 58 1 42 | F 58%, Mg 38%; stretches Mg–F |
| 380.2 | 26.3 | A | 13.0 | 0.1 | 37 1 62 | F 61%, Mg 37%; stretches Mg–F |
| 381.3 | 26.2 | A | 63.6 | 0.7 | 31 1 67 | F 52%, Mg 44%; stretches Mg–F |
| 383.5 | 26.1 | A | 7.95 | 0.1 | 53 2 45 | F 61%, Mg 37%; stretches Mg–F |
| 387.2 | 25.8 | A | 115 | 1.2 | 65 23 12 | F 57%, Mg 35%; stretches Mg–F |
| 390.7 | 25.6 | A | 30.3 | 0.3 | 76 1 23 | F 67%, Mg 29%; stretches Mg–F |
| 397.9 | 25.1 | A | 175 | 1.8 | 0 80 20 | F 52%, Mg 39%; stretches Mg–F |
| 407.3 | 24.6 | A | 153 | 1.6 | 0 48 52 | F 53%, Mg 39%; stretches Mg–F |
| 408.3 | 24.5 | A | 223 | 2.4 | 5 0 95 | F 49%, Mg 43%; stretches Mg–F |
| 411.0 | 24.3 | A | 354 | 3.7 | 58 33 9 | F 53%, Mg 38%; stretches Mg–F |
| 417.4 | 24.0 | A | 81.9 | 0.9 | 21 4 75 | F 59%, Mg 29%; stretches Mg–F |
| 419.9 | 23.8 | A | 229 | 2.4 | 80 12 8 | F 52%, Mg 39%; stretches Mg–F |
| 420.3 | 23.8 | A | 110 | 1.2 | 56 2 42 | F 51%, Mg 43%; stretches Mg–F |
| 425.9 | 23.5 | A | 32.4 | 0.3 | 11 39 50 | F 68%, Mg 27%; stretches Mg–F |
| 428.4 | 23.3 | A | 59.2 | 0.6 | 4 6 90 | F 68%, Mg 15% |
| 431.1 | 23.2 | A | 67.8 | 0.7 | 17 61 22 | F 48%, Mg 44%; stretches Mg–F |
| 432.8 | 23.1 | A | 574 | 6.1 | 71 7 21 | F 46%, O 30%, Mg 21%; stretches Mg–F |
| 436.3 | 22.9 | A | 55.1 | 0.6 | 70 0 30 | F 45%, O 30%, Mg 22%; stretches Mg–F |
| 440.9 | 22.7 | A | 91.4 | 1.0 | 94 6 0 | F 61%, Mg 35%; stretches Mg–F |
| 442.6 | 22.6 | A | 391 | 4.1 | 31 0 69 | O 40%, F 31%, Mg 27%; stretches Mg–F |
| 448.5 | 22.3 | A | 42.1 | 0.4 | 54 0 46 | F 66%, Mg 25%; stretches Mg–F |
| 452.3 | 22.1 | A | 14.9 | 0.2 | 23 76 1 | F 65%, Mg 25%; stretches Mg–F |
| 453.6 | 22.0 | A | 366 | 3.9 | 18 75 7 | F 65%, Mg 27%; stretches Mg–F |
| 459.6 | 21.8 | A | 79.1 | 0.8 | 38 42 20 | F 59%, Mg 38%; stretches Mg–F |
| 463.4 | 21.6 | A | 206 | 2.2 | 8 77 15 | F 59%, Mg 38%; stretches Mg–F |
| 466.7 | 21.4 | A | 84.2 | 0.9 | 8 47 45 | F 56%, Mg 34%; stretches Mg–F |
| 472.8 | 21.2 | A | 51.6 | 0.5 | 5 86 9 | F 61%, Mg 26%; stretches Mg–F |
| 479.0 | 20.9 | A | 103 | 1.1 | 93 6 1 | F 57%, Mg 31%; stretches Mg–F |
| 481.8 | 20.8 | A | 88.8 | 0.9 | 3 80 17 | F 52%, Mg 37%; stretches Mg–F |
| 489.0 | 20.4 | A | 123 | 1.3 | 5 83 13 | F 51%, Mg 39%; stretches Mg–F |
| 492.8 | 20.3 | A | 207 | 2.2 | 2 91 7 | F 57%, Mg 38%; stretches Mg–F |
| 496.6 | 20.1 | A | 57.1 | 0.6 | 36 39 25 | F 46%, Mg 28%, O 24%; stretches Mg–F |
| 509.8 | 19.6 | A | 44.2 | 0.5 | 32 68 0 | F 52%, O 30%, Mg 16%; stretches Mg–F |
| 511.1 | 19.6 | A | 348 | 3.7 | 15 72 14 | O 63%, F 23% |
| 519.3 | 19.3 | A | 438 | 4.6 | 16 1 84 | F 52%, Mg 31%, O 16%; stretches Mg–F |
| 524.6 | 19.1 | A | 72.7 | 0.8 | 33 66 1 | F 48%, O 29%, Mg 22%; stretches Mg–F |
| 527.2 | 19.0 | A | 135 | 1.4 | 1 48 50 | F 42%, O 34%, Mg 22%; stretches Mg–F |
| 531.5 | 18.8 | A | 19.5 | 0.2 | 4 37 59 | F 52%, Mg 34%; stretches Mg–F |
| 547.9 | 18.3 | A | 46.0 | 0.5 | 2 30 68 | F 65%, Mg 31%; stretches Mg–F |
| 552.5 | 18.1 | A | 9.93 | 0.1 | 59 18 23 | F 56%, Mg 39%; stretches Mg–F |
| 574.2 | 17.4 | A | 44.7 | 0.5 | 0 49 50 | O 76% |
| 584.5 | 17.1 | A | 110 | 1.2 | 44 6 50 | O 64%, F 21% |
| 591.8 | 16.9 | A | 87.5 | 0.9 | 19 4 77 | F 49%, Mg 36%; stretches Mg–F |
| 601.6 | 16.6 | A | 0.678 | 0.0 | 1 2 97 | O 61%, F 21% |
| 650.6 | 15.4 | A | 205 | 2.2 | 1 29 71 | O 79% |

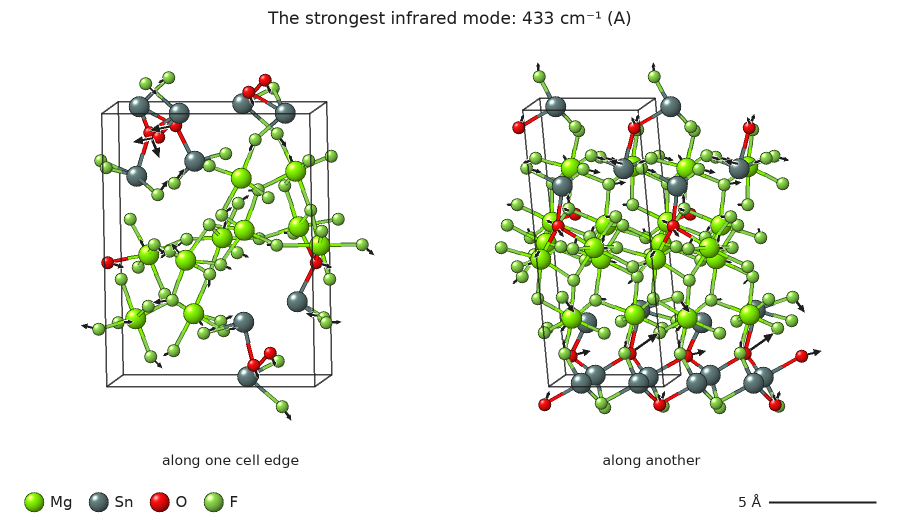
The strongest infrared mode of ordering F1-4 (P1), at 433 cm⁻¹ (A). Its kinetic energy and motion: F 46%, O 30%, Mg 21%; stretches Mg–F. The arrows give the atoms' displacements, much enlarged and seen along two edges of the cell. Those under 15% of the largest are left out.

#### The spectrum

A line's oscillator tensor is S(αβ) = 4π(e²/4πε₀) p(α) p(β)/V, with e²/4πε₀ = 14.400 eV Å and V = 689.31 Å³, times 521.47² to put it in cm⁻². With ε∞, from the permittivity's run, in the last row:

| cm⁻¹ | S xx | yy | zz | yz | xz | xy |
| --- | --- | --- | --- | --- | --- | --- |
| 37.5 | 1113 | 0 | 14 | -1 | 123 | -13 |
| 43.9 | 1253 | 19 | 295 | 75 | -608 | -154 |
| 44.1 | 62 | 0 | 2 | -1 | 11 | -4 |
| 51.9 | 13 | 233 | 206 | 219 | 53 | 56 |
| 54.9 | 67 | 112 | 16 | 42 | 32 | 87 |
| 55.6 | 64 | 7 | 3 | 5 | 14 | 22 |
| 62.2 | 550 | 250 | 34 | -92 | -136 | 371 |
| 63.9 | 90 | 1 | 122 | -8 | 105 | -7 |
| 72.7 | 167 | 301 | 66 | -141 | 105 | -224 |
| 74.3 | 514 | 43 | 235 | 100 | 347 | 148 |
| 76.4 | 780 | 28 | 0 | -1 | 3 | -147 |
| 82.9 | 182 | 439 | 17 | 86 | -56 | -283 |
| 85.7 | 241 | 798 | 15 | -110 | -60 | 438 |
| 86.9 | 3232 | 190 | 1639 | 558 | -2302 | -783 |
| 90.5 | 1645 | 276 | 20 | -74 | -180 | 674 |
| 93.2 | 807 | 615 | 1014 | -790 | 905 | -705 |
| 96.2 | 215 | 547 | 1158 | -796 | 499 | -343 |
| 99.2 | 145 | 26 | 630 | -128 | 302 | -62 |
| 101.9 | 381 | 227 | 70 | 126 | -164 | -294 |
| 105.3 | 1 | 26 | 97 | -50 | -8 | 4 |
| 110.1 | 7476 | 33 | 1041 | -185 | -2790 | 495 |
| 116.9 | 7 | 266 | 1400 | -611 | 97 | -42 |
| 119.4 | 2503 | 303 | 284 | -293 | 843 | -871 |
| 123.3 | 263 | 1031 | 24 | 156 | -79 | -521 |
| 124.2 | 1778 | 354 | 105 | 192 | 431 | 793 |
| 125.4 | 160 | 2024 | 384 | -881 | 247 | -568 |
| 128.7 | 418 | 1418 | 516 | -856 | 464 | -770 |
| 130.9 | 280 | 957 | 187 | -423 | 229 | -518 |
| 134.6 | 1811 | 995 | 1567 | 1249 | 1685 | 1342 |
| 137.8 | 267 | 520 | 1472 | -875 | -627 | 373 |
| 140.6 | 1714 | 299 | 37 | -105 | -251 | 716 |
| 143.7 | 125 | 2270 | 0 | -7 | 2 | -533 |
| 145.3 | 40 | 124 | 3360 | -646 | 367 | -71 |
| 149.9 | 15 | 43 | 707 | 174 | -102 | -25 |
| 152.8 | 945 | 46 | 1715 | 280 | 1273 | 208 |
| 158.3 | 537 | 5189 | 1170 | 2463 | -793 | -1669 |
| 159.5 | 657 | 176 | 782 | 371 | -717 | -340 |
| 160.6 | 5645 | 1990 | 444 | -940 | -1583 | 3352 |
| 162.3 | 237 | 62 | 1305 | -284 | -557 | 121 |
| 165.2 | 433 | 1557 | 1426 | 1490 | -786 | -821 |
| 169.2 | 416 | 359 | 128 | -215 | 231 | -387 |
| 175.6 | 349 | 1231 | 271 | -578 | -308 | 655 |
| 177.3 | 2360 | 143 | 598 | 293 | 1188 | 581 |
| 179.4 | 28 | 1200 | 1169 | 1184 | -182 | -184 |
| 181.0 | 5592 | 533 | 607 | -569 | -1843 | 1727 |
| 183.8 | 1750 | 2882 | 1963 | -2379 | -1854 | 2246 |
| 188.2 | 1079 | 2651 | 772 | -1430 | 912 | -1691 |
| 192.2 | 2903 | 124 | 663 | -287 | -1387 | 600 |
| 195.6 | 39 | 756 | 18 | 117 | 27 | 172 |
| 199.6 | 1 | 286 | 983 | 530 | 30 | 16 |
| 200.5 | 3800 | 126 | 288 | 190 | -1046 | -692 |
| 202.1 | 880 | 2281 | 245 | 748 | 465 | 1417 |
| 205.4 | 636 | 881 | 2824 | 1577 | -1340 | -749 |
| 209.5 | 5105 | 227 | 416 | 307 | 1457 | 1077 |
| 213.1 | 140 | 530 | 141 | -274 | 141 | -272 |
| 217.7 | 1857 | 424 | 103 | 209 | 438 | 887 |
| 218.3 | 4987 | 4316 | 524 | -1503 | -1616 | 4639 |
| 222.0 | 6154 | 455 | 2779 | -1125 | -4136 | 1673 |
| 223.5 | 132 | 1129 | 49 | -236 | 81 | -386 |
| 227.8 | 273 | 12903 | 583 | -2743 | 399 | -1877 |
| 233.0 | 2602 | 1083 | 1 | 38 | -59 | -1679 |
| 237.4 | 372 | 3431 | 178 | -783 | 258 | -1130 |
| 239.2 | 2 | 169 | 6505 | -1050 | 123 | -20 |
| 240.6 | 1857 | 2747 | 709 | -1395 | -1147 | 2259 |
| 243.6 | 43 | 8700 | 127 | -1050 | -74 | 613 |
| 249.8 | 1118 | 29 | 412 | 110 | -679 | -181 |
| 250.4 | 570 | 1542 | 3 | 73 | 45 | 937 |
| 253.2 | 488 | 357 | 663 | 486 | 569 | 418 |
| 256.7 | 66 | 4227 | 3316 | 3744 | -468 | -529 |
| 260.6 | 998 | 2653 | 9 | -156 | -96 | 1627 |
| 265.1 | 15 | 1858 | 16 | 171 | 15 | 167 |
| 266.0 | 4491 | 115 | 4105 | 686 | 4294 | 718 |
| 270.2 | 166 | 3085 | 100 | -556 | 129 | -716 |
| 272.2 | 1391 | 26 | 1537 | 198 | -1462 | -188 |
| 275.9 | 139 | 1002 | 1 | 25 | -9 | -373 |
| 281.9 | 3348 | 436 | 1308 | 755 | -2093 | -1208 |
| 283.8 | 4210 | 8320 | 2 | 122 | -87 | -5918 |
| 292.2 | 548 | 1817 | 2653 | -2196 | 1205 | -997 |
| 293.1 | 27 | 597 | 2411 | -1200 | 255 | -127 |
| 295.1 | 73 | 3857 | 276 | 1031 | 142 | 530 |
| 298.7 | 2929 | 203 | 708 | 379 | 1440 | 771 |
| 301.7 | 5733 | 4455 | 4064 | -4255 | -4827 | 5054 |
| 304.0 | 949 | 17356 | 2803 | 6975 | -1631 | -4058 |
| 309.3 | 2808 | 116 | 4020 | 683 | -3360 | -571 |
| 311.7 | 189 | 2384 | 364 | 932 | 262 | 671 |
| 312.8 | 6972 | 711 | 3210 | -1510 | -4731 | 2226 |
| 313.2 | 411 | 3863 | 989 | -1955 | 638 | -1260 |
| 316.5 | 1234 | 8766 | 45 | -625 | 235 | -3289 |
| 321.3 | 459 | 1037 | 299 | 557 | -370 | -690 |
| 324.7 | 43 | 5769 | 3082 | 4216 | -366 | -501 |
| 329.9 | 35 | 423 | 218 | 304 | -87 | -122 |
| 331.6 | 3903 | 3 | 2722 | -87 | 3259 | -104 |
| 333.8 | 6096 | 813 | 2580 | -1448 | 3966 | -2226 |
| 339.8 | 1946 | 299 | 10739 | -1791 | -4572 | 762 |
| 347.1 | 8 | 5634 | 47 | -513 | 19 | -210 |
| 348.6 | 385 | 307 | 1553 | 690 | -773 | -344 |
| 350.9 | 13987 | 7100 | 5545 | 6275 | 8807 | 9965 |
| 354.7 | 23184 | 20 | 31 | -25 | 849 | -685 |
| 358.1 | 6463 | 1730 | 4794 | -2880 | -5566 | 3344 |
| 362.7 | 9159 | 4782 | 9923 | 6889 | 9533 | 6618 |
| 364.8 | 57 | 7991 | 3166 | 5030 | -426 | -677 |
| 370.1 | 1950 | 3634 | 4280 | 3944 | 2889 | 2662 |
| 375.0 | 23100 | 254 | 16751 | -2063 | -19671 | 2423 |
| 380.2 | 702 | 13 | 1186 | -122 | 912 | -94 |
| 381.3 | 2928 | 109 | 6283 | -827 | 4289 | -565 |
| 383.5 | 614 | 25 | 524 | 115 | 567 | 125 |
| 387.2 | 10876 | 3863 | 2047 | 2812 | 4719 | 6482 |
| 390.7 | 3384 | 46 | 1012 | 216 | 1851 | 394 |
| 397.9 | 1 | 20496 | 5140 | 10264 | 52 | 104 |
| 407.3 | 0 | 10866 | 11585 | 11220 | -37 | -36 |
| 408.3 | 1715 | 73 | 30887 | 1506 | 7277 | 355 |
| 411.0 | 30141 | 16872 | 4798 | -8997 | 12025 | -22551 |
| 417.4 | 2490 | 468 | 9031 | 2056 | -4742 | -1080 |
| 419.9 | 26962 | 4005 | 2558 | 3201 | 8305 | 10391 |
| 420.3 | 9036 | 289 | 6821 | -1405 | 7851 | -1617 |
| 425.9 | 529 | 1860 | 2358 | -2094 | 1117 | -992 |
| 428.4 | 340 | 517 | 7808 | -2009 | -1629 | 419 |
| 431.1 | 1647 | 6084 | 2202 | -3661 | 1905 | -3166 |
| 432.8 | 59885 | 6194 | 17921 | -10536 | -32760 | 19260 |
| 436.3 | 5669 | 7 | 2392 | -125 | 3683 | -192 |
| 440.9 | 12648 | 741 | 1 | -29 | 118 | -3061 |
| 442.6 | 17912 | 1 | 39344 | -217 | 26547 | -147 |
| 448.5 | 3357 | 0 | 2807 | 0 | 3070 | 0 |
| 452.3 | 498 | 1664 | 25 | 205 | -112 | -911 |
| 453.6 | 9847 | 40173 | 3643 | -12098 | 5990 | -19889 |
| 459.6 | 4419 | 4887 | 2281 | 3339 | -3175 | -4647 |
| 463.4 | 2288 | 23346 | 4512 | -10264 | -3213 | 7309 |
| 466.7 | 1046 | 5771 | 5514 | -5641 | -2401 | 2456 |
| 472.8 | 392 | 6510 | 652 | 2061 | 506 | 1598 |
| 479.0 | 14101 | 833 | 173 | 379 | 1561 | 3426 |
| 481.8 | 384 | 10368 | 2257 | 4838 | -931 | -1995 |
| 489.0 | 859 | 14947 | 2278 | -5836 | -1399 | 3584 |
| 492.8 | 492 | 27682 | 2085 | 7598 | -1013 | -3690 |
| 496.6 | 3017 | 3257 | 2082 | 2604 | -2507 | -3135 |
| 509.8 | 2041 | 4426 | 11 | 221 | 150 | 3005 |
| 511.1 | 7443 | 36529 | 6940 | -15922 | 7187 | -16489 |
| 519.3 | 10056 | 359 | 53793 | 4392 | -23258 | -1899 |
| 524.6 | 3561 | 6989 | 89 | 791 | -564 | -4989 |
| 527.2 | 231 | 9596 | 10008 | 9800 | 1521 | 1489 |
| 531.5 | 101 | 1066 | 1684 | 1340 | 413 | 328 |
| 547.9 | 117 | 2019 | 4601 | -3048 | -735 | 487 |
| 552.5 | 853 | 261 | 340 | -298 | 539 | -472 |
| 574.2 | 31 | 3207 | 3303 | 3255 | -322 | -317 |
| 584.5 | 7069 | 922 | 8077 | -2729 | -7556 | 2553 |
| 591.8 | 2432 | 497 | 9880 | -2216 | -4902 | 1099 |
| 601.6 | 1 | 2 | 96 | 14 | 10 | 2 |
| 650.6 | 160 | 8630 | 21160 | 13514 | -1842 | -1177 |
| ε∞ | 3.466 | 2.985 | 2.725 | 0.094 | -0.048 | -0.051 |

Each line is a damped oscillator, which adds S/(ω₀² − ω² − iγω) to ε∞. A harmonic calculation gives no γ, so for drawing and tabulating the curves it is set to 3 cm⁻¹ plus 2% of ω₀, which is a setting and not a result. The peaks' heights rest on that, and their areas don't. With the complex index N = √ε, the reflectivity at normal incidence is |(N − 1)/(N + 1)|² and the absorption coefficient is 4πω Im N, with ω in cm⁻¹. Where a line is strong enough for its longitudinal frequency to lie well above it compared with the damping, the real part of the permittivity along its polarisation is negative over much of the range between the two, so light of that polarisation is strongly reflected there (a reststrahlen band), with a peak reflectivity that depends on the assumed damping. The permittivity has off-diagonal entries, which mix the polarisations, so these curves from its diagonal are approximate.

| cm⁻¹ | ε xx (real, imaginary) | ε yy (real, imaginary) | ε zz (real, imaginary) | Reflectivity along x, y, z (%) | Mean absorption (cm⁻¹) |
| --- | --- | --- | --- | --- | --- |
| 8 | 11.45, 0.05 | 8.13, 0.01 | 7.37, 0.01 | 29.6 23.1 21.3 | 0.354 |
| 16 | 11.74, 0.11 | 8.18, 0.02 | 7.43, 0.03 | 30.0 23.2 21.5 | 1.64 |
| 24 | 12.41, 0.26 | 8.26, 0.03 | 7.55, 0.05 | 31.1 23.4 21.7 | 5.20 |
| 32 | 14.39, 1.11 | 8.40, 0.06 | 7.78, 0.10 | 34.1 23.7 22.3 | 23.3 |
| 40 | 10.33, 4.49 | 8.65, 0.12 | 8.31, 0.47 | 30.2 24.3 23.6 | 131 |
| 48 | 7.18, 1.86 | 9.11, 0.39 | 7.40, 0.60 | 21.8 25.3 21.5 | 104 |
| 56 | 9.99, 1.23 | 8.26, 0.83 | 7.26, 0.44 | 27.2 23.6 21.1 | 98.4 |
| 64 | 9.87, 2.06 | 8.27, 0.79 | 7.76, 0.74 | 27.4 23.6 22.4 | 160 |
| 72 | 12.78, 2.35 | 9.24, 1.23 | 8.54, 0.82 | 32.2 25.8 24.2 | 201 |
| 80 | 12.06, 2.53 | 9.86, 1.13 | 9.09, 0.82 | 31.2 26.9 25.3 | 227 |
| 88 | 9.00, 9.46 | 7.99, 2.41 | 7.60, 4.11 | 35.8 24.1 25.7 | 946 |
| 96 | 7.30, 3.25 | 7.40, 2.27 | 6.53, 4.38 | 23.8 22.7 24.6 | 730 |
| 104 | 11.61, 3.27 | 8.00, 0.84 | 6.39, 1.42 | 31.0 23.0 19.5 | 393 |
| 112 | 3.08, 9.50 | 9.54, 0.78 | 6.75, 2.17 | 36.5 26.2 21.2 | 1124 |
| 120 | 5.93, 5.99 | 11.15, 2.60 | 6.12, 2.13 | 27.5 29.9 19.7 | 969 |
| 128 | 5.48, 3.23 | 7.91, 5.25 | 7.51, 2.14 | 20.4 28.0 22.8 | 1040 |
| 136 | 6.16, 3.65 | 7.14, 3.12 | 7.20, 3.91 | 22.5 23.3 24.7 | 1130 |
| 144 | 6.12, 2.11 | 7.18, 3.89 | 7.55, 4.52 | 19.6 24.7 26.3 | 1155 |
| 152 | 8.93, 2.51 | 9.17, 2.17 | 5.55, 3.81 | 26.0 26.2 21.9 | 981 |
| 160 | 8.34, 7.57 | 6.12, 7.16 | 5.14, 4.13 | 32.4 30.3 22.1 | 2243 |
| 168 | 6.50, 2.61 | 5.55, 2.66 | 3.94, 2.04 | 21.3 19.3 14.1 | 1091 |
| 176 | 9.59, 4.60 | 7.68, 3.03 | 6.00, 2.16 | 29.3 24.2 19.4 | 1248 |
| 184 | 4.90, 5.68 | 6.80, 4.51 | 4.65, 3.05 | 26.1 25.2 18.4 | 2035 |
| 192 | 6.02, 4.29 | 5.92, 2.46 | 4.85, 1.70 | 23.7 19.8 15.7 | 1369 |
| 200 | 7.07, 4.85 | 7.62, 2.80 | 5.81, 2.17 | 26.2 23.8 19.0 | 1516 |
| 208 | 6.98, 5.09 | 7.64, 2.24 | 4.56, 2.18 | 26.6 23.2 16.0 | 1577 |
| 216 | 7.08, 5.76 | 10.01, 4.00 | 5.84, 1.49 | 28.0 29.2 18.1 | 1753 |
| 224 | 1.95, 5.09 | 9.83, 6.44 | 5.18, 2.18 | 25.3 32.0 17.5 | 2602 |
| 232 | 4.04, 2.87 | 4.68, 5.99 | 6.40, 1.59 | 16.8 26.9 19.7 | 2137 |
| 240 | 4.43, 2.27 | 5.88, 6.80 | 5.01, 4.32 | 15.9 29.4 22.5 | 2681 |
| 248 | 5.46, 1.73 | 3.07, 4.41 | 5.16, 1.65 | 17.4 21.6 16.5 | 1865 |
| 256 | 6.08, 1.54 | 4.76, 4.31 | 5.70, 2.63 | 18.8 22.2 19.6 | 1886 |
| 264 | 6.96, 2.76 | 4.46, 3.46 | 5.81, 2.52 | 22.5 19.3 19.6 | 1984 |
| 272 | 6.28, 2.30 | 5.06, 3.03 | 5.05, 1.94 | 20.3 19.2 16.7 | 1737 |
| 280 | 7.58, 3.07 | 7.04, 3.61 | 6.10, 1.45 | 24.1 23.9 18.7 | 1756 |
| 288 | 6.20, 2.45 | 5.87, 3.97 | 7.20, 1.93 | 20.3 22.7 21.9 | 1953 |
| 296 | 8.15, 2.91 | 7.17, 5.34 | 6.71, 3.04 | 25.0 27.3 22.4 | 2501 |
| 304 | 6.83, 4.16 | 4.51, 9.55 | 6.14, 3.99 | 24.6 35.6 23.2 | 4167 |
| 312 | 6.55, 4.76 | 3.07, 6.55 | 5.18, 3.84 | 25.4 28.9 21.4 | 4075 |
| 320 | 6.32, 2.56 | 1.22, 4.96 | 5.91, 2.29 | 20.8 26.4 19.4 | 3160 |
| 328 | 8.73, 3.00 | 1.47, 3.06 | 6.87, 2.93 | 26.1 17.0 22.5 | 2786 |
| 336 | 8.05, 4.25 | 3.37, 1.95 | 7.08, 4.25 | 26.6 12.4 25.1 | 2822 |
| 344 | 10.54, 4.49 | 5.30, 2.98 | 5.70, 3.91 | 30.5 19.5 22.3 | 2998 |
| 352 | 10.00, 11.23 | 3.81, 4.19 | 6.51, 4.27 | 38.8 21.0 24.3 | 4936 |
| 360 | 3.57, 8.92 | 4.62, 4.01 | 7.11, 5.61 | 34.8 21.1 27.8 | 5413 |
| 368 | 4.97, 6.18 | 2.72, 4.00 | 5.88, 5.77 | 27.5 20.0 27.0 | 5135 |
| 376 | 3.73, 8.59 | 3.62, 2.12 | 4.30, 7.14 | 33.9 13.6 30.0 | 5723 |
| 384 | 3.68, 6.01 | 5.63, 2.41 | 3.53, 4.63 | 26.9 19.0 22.4 | 4607 |
| 392 | 3.59, 4.59 | 6.93, 3.89 | 5.77, 3.68 | 22.3 24.3 21.9 | 4112 |
| 400 | 7.06, 3.87 | 4.89, 6.52 | 8.18, 5.74 | 24.4 28.4 29.2 | 4915 |
| 408 | 10.10, 8.59 | 4.10, 7.19 | 5.66, 12.30 | 35.2 30.2 40.2 | 8009 |
| 416 | 6.74, 11.63 | 1.74, 4.82 | 1.87, 8.45 | 38.9 24.6 35.6 | 8667 |
| 424 | 3.39, 11.50 | 3.22, 3.66 | 2.19, 7.23 | 40.2 18.7 31.9 | 8208 |
| 432 | 2.09, 16.86 | 3.67, 4.42 | 1.89, 9.02 | 48.9 21.7 36.8 | 10243 |
| 440 | -5.03, 12.55 | 4.80, 3.41 | 0.42, 9.83 | 55.8 19.7 41.1 | 10972 |
| 448 | -6.20, 7.25 | 7.56, 6.05 | -4.12, 6.56 | 60.6 29.1 52.9 | 11769 |
| 456 | -4.99, 5.00 | 3.03, 10.11 | -2.44, 3.73 | 59.7 37.8 46.2 | 11940 |
| 464 | -3.79, 3.24 | 0.31, 8.76 | -1.50, 3.37 | 58.9 39.3 38.3 | 11200 |
| 472 | -2.06, 2.63 | 0.02, 5.63 | -1.13, 2.15 | 46.1 32.7 36.0 | 9191 |
| 480 | -2.25, 3.40 | 1.80, 5.54 | 0.18, 1.74 | 45.3 27.2 16.7 | 8213 |
| 488 | -1.96, 1.90 | 1.83, 7.66 | 1.06, 1.88 | 50.0 33.7 10.9 | 8197 |
| 496 | -1.04, 1.67 | -1.94, 7.04 | 1.69, 2.03 | 37.2 43.4 10.6 | 8454 |
| 504 | -0.22, 1.69 | -0.31, 5.32 | 3.06, 2.47 | 22.1 33.3 13.8 | 7008 |
| 512 | -0.28, 2.58 | -2.60, 7.42 | 4.11, 5.22 | 25.2 46.4 24.5 | 9892 |
| 520 | -1.06, 2.60 | -3.33, 4.15 | -0.30, 9.05 | 34.1 52.0 41.2 | 12268 |
| 528 | -1.46, 1.43 | -3.52, 3.51 | -3.54, 4.88 | 47.7 55.6 51.8 | 12324 |
| 536 | -0.84, 0.68 | -3.09, 1.67 | -2.73, 2.20 | 49.8 66.1 56.7 | 10244 |
| 544 | -0.26, 0.47 | -2.05, 1.06 | -1.49, 1.52 | 34.8 64.3 46.9 | 7865 |
| 552 | 0.11, 0.44 | -1.52, 0.80 | -1.12, 1.19 | 15.5 62.5 44.4 | 6613 |
| 560 | 0.41, 0.35 | -0.95, 0.55 | -0.43, 0.79 | 5.4 58.7 32.4 | 4878 |
| 568 | 0.77, 0.35 | -0.46, 0.58 | 0.27, 0.87 | 1.3 39.8 10.9 | 3646 |
| 576 | 1.12, 0.56 | -0.36, 0.68 | 0.59, 1.27 | 1.7 32.6 9.2 | 3974 |
| 584 | 0.98, 1.08 | -0.21, 0.48 | 0.52, 1.85 | 5.4 31.3 13.9 | 4729 |
| 592 | 0.53, 0.79 | 0.00, 0.35 | -0.29, 1.84 | 6.2 23.6 23.6 | 4740 |
| 600 | 0.64, 0.37 | 0.24, 0.24 | -0.44, 0.90 | 2.3 11.1 30.7 | 3248 |
| 608 | 0.88, 0.21 | 0.47, 0.19 | 0.03, 0.49 | 0.4 3.7 18.9 | 1846 |
| 616 | 1.08, 0.14 | 0.68, 0.17 | 0.43, 0.36 | 0.2 1.2 5.1 | 1112 |
| 624 | 1.23, 0.11 | 0.88, 0.18 | 0.79, 0.36 | 0.3 0.3 1.3 | 893 |
| 632 | 1.36, 0.09 | 1.08, 0.23 | 1.16, 0.47 | 0.6 0.3 1.2 | 953 |
| 640 | 1.47, 0.08 | 1.30, 0.39 | 1.56, 0.86 | 1.0 1.1 3.7 | 1440 |
| 648 | 1.57, 0.08 | 1.24, 0.83 | 1.30, 1.95 | 1.3 3.2 10.7 | 3012 |
| 656 | 1.64, 0.07 | 0.71, 0.63 | -0.12, 1.47 | 1.5 3.4 20.1 | 3483 |
| 664 | 1.72, 0.06 | 0.82, 0.28 | 0.04, 0.61 | 1.8 0.8 17.2 | 1969 |
| 672 | 1.80, 0.05 | 0.99, 0.16 | 0.35, 0.32 | 2.1 0.2 6.8 | 966 |
| 680 | 1.86, 0.05 | 1.13, 0.11 | 0.59, 0.20 | 2.4 0.2 2.1 | 562 |
| 688 | 1.93, 0.04 | 1.24, 0.08 | 0.76, 0.14 | 2.6 0.3 0.6 | 390 |
| 696 | 1.98, 0.04 | 1.33, 0.07 | 0.89, 0.11 | 2.9 0.5 0.2 | 299 |
| 704 | 2.04, 0.04 | 1.40, 0.06 | 1.01, 0.09 | 3.1 0.7 0.1 | 244 |
| 712 | 2.09, 0.03 | 1.47, 0.05 | 1.10, 0.08 | 3.3 0.9 0.1 | 207 |
| 720 | 2.14, 0.03 | 1.54, 0.05 | 1.18, 0.07 | 3.5 1.2 0.2 | 181 |
| 728 | 2.18, 0.03 | 1.59, 0.04 | 1.26, 0.06 | 3.7 1.3 0.3 | 160 |
| 736 | 2.22, 0.03 | 1.65, 0.04 | 1.32, 0.05 | 3.9 1.5 0.5 | 144 |
| 744 | 2.26, 0.03 | 1.69, 0.04 | 1.38, 0.05 | 4.0 1.7 0.7 | 131 |
| 752 | 2.30, 0.03 | 1.74, 0.03 | 1.43, 0.04 | 4.2 1.9 0.8 | 121 |
| 760 | 2.33, 0.02 | 1.78, 0.03 | 1.48, 0.04 | 4.4 2.1 1.0 | 112 |
| 768 | 2.37, 0.02 | 1.82, 0.03 | 1.53, 0.04 | 4.5 2.2 1.1 | 104 |
| 776 | 2.40, 0.02 | 1.86, 0.03 | 1.57, 0.03 | 4.6 2.4 1.3 | 96.8 |

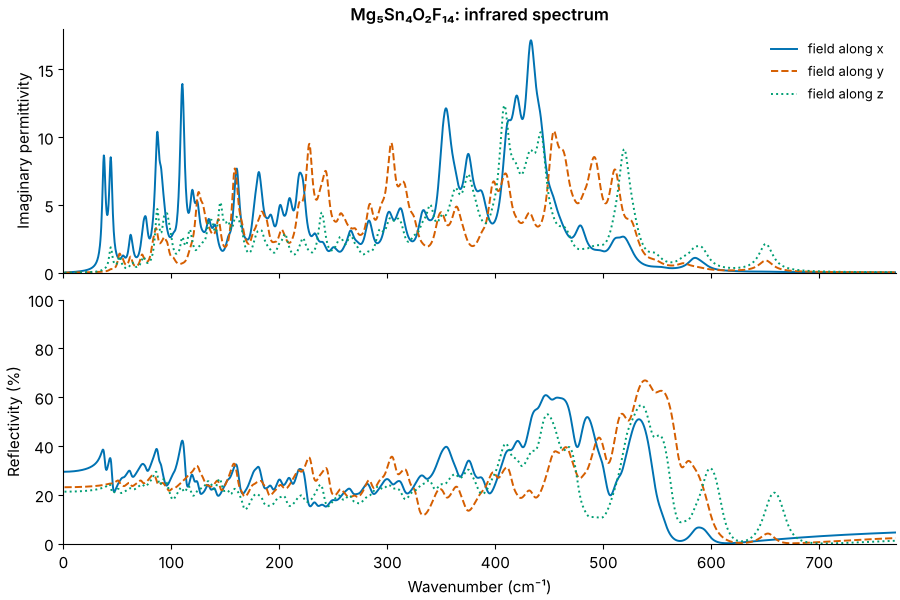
The imaginary permittivity (top) and the reflectivity at normal incidence (bottom) of ordering F1-4 (P1), for light polarised along each Cartesian axis. Each line has an assumed width of 3 cm⁻¹ plus 2% of its frequency.

Without damping, the widest bands of negative permittivity are 525–546 cm⁻¹ along x; 548–569 cm⁻¹ along y; 527–545 cm⁻¹ along z.

#### Error bars

The whole strength is 9469 ± 7 km/mol per formula unit. Worked out again, it changes by 6.1 with the Born charges raised by the program's estimate of their error.

The error bars are numerical, and rounded up. They leave out the functional's own error, which is usually the larger, and all effects of temperature.

### The polymorph's average

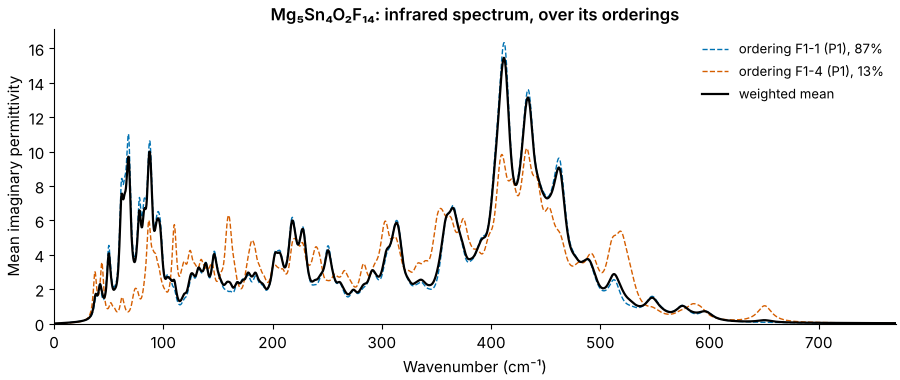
The infrared spectrum of each ordering that was calculated, with the share of the polymorph that it stands for at 300 K, and their mean, weighted by those shares alone. Real disorder would also widen the lines.

### Limits

Widths are assumed. Overtones, combinations, free carriers and the shifts that a powder's grains cause are left out.

## Raman spectrum: polymorph F1 of Mg5Sn4O2F14

Polymorph F1 of Mg5Sn4O2F14 has several orderings, and each that is calculated stands for those nearest to it. At 300 K, ordering F1-1 (P1) stands for 87% and ordering F1-4 (P1) stands for 13% of the polymorph.

### Ordering F1-1 (P1)

#### The Raman tensors

A vibration scatters light if it changes the polarisability. The modes are from r²SCAN+rVV10. Third-order perturbation theory in r²SCAN, in our DFT code, gives how a shift of each atom changes the cell's polarisability. It also gives an estimate of its own error.

It returned these slopes of the polarisability in Å², for a shift of each atom along each axis, and 0.03 Å² as its estimate of any one's error. They were then made to sum to zero over the atoms, and averaged over the symmetry.

| Atom | Shift | xx | yy | zz | yz | xz | xy |
| --- | --- | --- | --- | --- | --- | --- | --- |
| O1 | x | 3.2375 | -0.8820 | -0.6569 | 0.2594 | -0.5190 | 1.7444 |
| O1 | y | 1.7292 | 0.9577 | 0.1853 | 0.4414 | -0.4680 | -2.8672 |
| O1 | z | 3.7632 | 0.8375 | 1.1582 | -0.2841 | -0.1295 | 1.0082 |
| O2 | x | 4.9250 | 0.6232 | -0.0023 | 0.0975 | -0.4017 | -1.2414 |
| O2 | y | 0.4648 | -0.1666 | -0.4028 | 1.3141 | 0.9088 | -1.8823 |
| O2 | z | 4.0895 | 1.4919 | 0.9499 | -0.3168 | 0.3982 | -1.1737 |
| O3 | x | 0.6902 | 0.6955 | 0.3371 | 0.1661 | 0.3129 | -0.6696 |
| O3 | y | -1.9155 | -0.1480 | -0.3073 | -0.8274 | 0.7779 | 1.5198 |
| O3 | z | -0.8256 | -0.1743 | 0.8341 | 0.4568 | -0.5144 | -0.3530 |
| O4 | x | 2.8067 | 2.0999 | 0.6271 | -0.0054 | 0.6419 | 0.4677 |
| O4 | y | -3.6518 | -2.4690 | -1.2534 | 1.0048 | 0.2245 | 2.2653 |
| O4 | z | 0.5175 | 0.2729 | 0.3127 | -0.2679 | -0.0267 | -0.1685 |
| F1 | x | 0.0859 | 0.0119 | 0.0147 | 0.0098 | -0.2682 | -0.0851 |
| F1 | y | 0.0049 | -0.3297 | -0.0125 | -0.2631 | -0.0021 | 0.0914 |
| F1 | z | -0.0888 | -0.1674 | -0.3059 | 0.0849 | -0.0860 | 0.0019 |
| F2 | x | 0.0647 | 0.0194 | -0.0173 | 0.0033 | -0.1005 | 0.0452 |
| F2 | y | -0.1719 | 0.1206 | -0.0568 | -0.2598 | 0.0803 | 0.0776 |
| F2 | z | -0.1944 | -0.2778 | -0.4573 | -0.0511 | -0.0658 | 0.0680 |
| F3 | x | -0.1770 | 0.0696 | -0.0078 | 0.0147 | 0.0361 | 0.1851 |
| F3 | y | -0.6618 | 0.0751 | 0.1113 | -0.0339 | 0.0079 | 0.0965 |
| F3 | z | 0.1870 | 0.3351 | 0.6877 | 0.0277 | -0.0866 | 0.0998 |
| F4 | x | -0.2021 | 0.0751 | 0.0003 | -0.0383 | 0.0107 | -0.2049 |
| F4 | y | 0.6587 | -0.1057 | -0.1280 | -0.0210 | 0.0136 | 0.0711 |
| F4 | z | 0.1196 | 0.2242 | 0.5836 | -0.1059 | -0.0498 | -0.0332 |
| F5 | x | -0.1262 | -0.2369 | -0.2525 | -0.1313 | 0.0575 | -0.0687 |
| F5 | y | -0.1214 | -0.1102 | -0.2147 | -0.0349 | -0.1727 | 0.0737 |
| F5 | z | 0.5546 | 0.0976 | -0.4876 | -0.0308 | -0.2609 | -0.0920 |
| F6 | x | 0.0601 | -0.1338 | -0.0277 | 0.0496 | -0.0421 | 0.1327 |
| F6 | y | 0.4278 | 0.4568 | 0.4048 | 0.0324 | 0.0380 | -0.0964 |
| F6 | z | -0.0723 | -0.4138 | -0.8131 | 0.0064 | -0.0349 | -0.0025 |
| F7 | x | -0.2608 | -0.1342 | -0.1707 | -0.0558 | -0.0172 | -0.0217 |
| F7 | y | 0.0119 | 0.0659 | -0.0632 | -0.1309 | 0.0152 | 0.0804 |
| F7 | z | 0.4331 | 0.4273 | 0.7123 | -0.0024 | -0.0652 | -0.0128 |
| F8 | x | -0.2701 | -0.1600 | -0.1488 | 0.0538 | -0.0002 | 0.0227 |
| F8 | y | -0.1120 | -0.0466 | 0.0804 | -0.1245 | 0.0054 | 0.0524 |
| F8 | z | 0.4064 | 0.4415 | 0.7243 | 0.0471 | -0.0450 | 0.0265 |
| F9 | x | -0.5648 | -0.1424 | -0.0291 | 0.0906 | -0.2237 | -0.0314 |
| F9 | y | -1.9346 | 0.1035 | 0.0097 | -0.7696 | -0.3456 | -0.8886 |
| F9 | z | -0.3001 | -0.4135 | 0.0390 | 0.3874 | 0.2901 | 0.4025 |
| F10 | x | -0.1156 | -0.3345 | -0.1568 | -0.1420 | -0.0738 | -0.2454 |
| F10 | y | 2.6341 | -0.5377 | -0.0078 | -0.5442 | 0.5340 | -1.1110 |
| F10 | z | -0.5714 | -1.0359 | 0.1598 | -0.2255 | 0.2325 | -0.5135 |
| F11 | x | 0.7866 | 0.4861 | 0.0216 | -0.0033 | 0.2187 | 0.0192 |
| F11 | y | -0.9664 | 0.3978 | -0.1351 | 0.7028 | -0.3072 | 1.0139 |
| F11 | z | 0.0642 | 0.9301 | 0.0370 | 0.6236 | -0.0300 | 0.6653 |
| F12 | x | 0.1396 | -0.0720 | -0.2106 | -0.2487 | -0.0265 | -0.0742 |
| F12 | y | -0.3040 | -1.1620 | -0.0256 | 0.0603 | -0.0831 | 0.5356 |
| F12 | z | 0.9162 | -0.0876 | -0.3273 | -0.1530 | 0.1437 | 0.9314 |
| F13 | x | -2.4995 | 1.4874 | 0.6523 | 0.4218 | 1.1339 | 1.7374 |
| F13 | y | 2.8510 | 2.1999 | 0.3221 | 0.7004 | 1.0900 | 1.0975 |
| F13 | z | -0.0574 | 0.7967 | 0.6152 | 0.0803 | 1.2625 | 1.7210 |
| F14 | x | 0.0420 | 0.0184 | 0.0350 | 0.0305 | 0.3663 | -0.2579 |
| F14 | y | -1.7246 | -0.3991 | -0.4904 | 0.3411 | 0.0463 | -0.0754 |
| F14 | z | 4.4107 | 0.3755 | 2.1554 | -0.4662 | -0.1733 | 0.0206 |
| F15 | x | -0.0364 | -0.0648 | 0.0328 | -0.0617 | 0.0360 | 0.0338 |
| F15 | y | 0.3207 | 0.4449 | 0.1422 | 0.1725 | 0.0025 | -0.0921 |
| F15 | z | -0.3610 | -0.3217 | -0.8293 | -0.0295 | 0.0344 | -0.0597 |
| F16 | x | 0.4050 | 0.4037 | 0.2594 | 0.1308 | -0.1180 | -0.1916 |
| F16 | y | 0.2271 | 0.5235 | 0.5695 | 0.5260 | -0.2225 | -0.2357 |
| F16 | z | -0.2553 | 0.0954 | -0.9131 | 0.0817 | 0.0392 | -0.1844 |
| F17 | x | -0.3482 | 0.0350 | -0.0541 | 0.0174 | -0.4170 | 0.2864 |
| F17 | y | 0.5632 | 0.7474 | 0.6991 | -0.3910 | -0.0456 | 0.1071 |
| F17 | z | -0.6374 | -0.6776 | -2.4839 | 0.2664 | 0.0816 | -0.0595 |
| F18 | x | -0.3614 | 0.0662 | 0.0553 | -0.0334 | -0.2774 | -0.0868 |
| F18 | y | -0.4952 | -0.4805 | -0.7631 | -0.2738 | -0.0684 | 0.0800 |
| F18 | z | -0.2409 | -0.1997 | -1.6416 | -0.1778 | -0.0996 | 0.1166 |
| F19 | x | -0.0527 | -0.0125 | -0.0025 | -0.0513 | 0.1657 | -0.1191 |
| F19 | y | 0.0044 | 0.0256 | 0.1871 | 0.2971 | -0.1045 | -0.0721 |
| F19 | z | -0.4316 | 0.1361 | 0.1259 | 0.0638 | -0.0538 | -0.0635 |
| F20 | x | -0.0271 | -0.0085 | 0.0098 | 0.0379 | 0.1765 | 0.1240 |
| F20 | y | 0.2072 | 0.1617 | -0.0134 | 0.2734 | 0.0111 | -0.0373 |
| F20 | z | -0.4136 | 0.1541 | 0.2059 | -0.0746 | -0.0547 | 0.0859 |
| F21 | x | 0.5967 | 1.6266 | 0.0580 | -0.8697 | 0.0569 | 0.2151 |
| F21 | y | -3.7694 | -4.2167 | -1.6379 | 2.0320 | -0.0394 | -0.5279 |
| F21 | z | 1.7664 | 2.5289 | 1.7108 | -1.6388 | 0.0960 | 0.2958 |
| F22 | x | 0.5174 | -0.0862 | 0.0257 | -0.0198 | 0.1279 | 0.0177 |
| F22 | y | 2.7634 | 0.5145 | 0.2103 | 0.1916 | 0.2272 | 1.0221 |
| F22 | z | -0.6770 | 0.2876 | -0.1708 | 0.2191 | 0.0310 | -0.5668 |
| F23 | x | 0.0138 | 0.0039 | 0.0078 | -0.0195 | 0.3485 | 0.2326 |
| F23 | y | 1.6888 | 0.4124 | 0.5767 | 0.3044 | -0.0295 | -0.0241 |
| F23 | z | 4.1229 | 0.5505 | 2.2748 | 0.2742 | -0.2053 | 0.0661 |
| F24 | x | -2.4000 | 1.2927 | 0.7080 | -0.3909 | 1.1237 | -1.8669 |
| F24 | y | -3.6124 | -2.2882 | -0.3812 | 0.6253 | -1.0990 | 1.0659 |
| F24 | z | 0.7015 | 0.8487 | 0.7438 | -0.1486 | 1.1567 | -1.4553 |
| F25 | x | 1.7265 | -0.6461 | -0.4026 | -0.1569 | 0.4144 | 0.1767 |
| F25 | y | -1.0388 | -0.4387 | -0.3407 | -0.1991 | 0.1673 | 0.1073 |
| F25 | z | 0.2861 | 0.3476 | -0.1595 | -0.4655 | 0.4946 | -0.5185 |
| F26 | x | -0.8116 | -0.4586 | -0.0388 | 0.1081 | -0.6116 | -0.4123 |
| F26 | y | -0.5162 | -1.3635 | 0.0320 | -0.4578 | -0.5411 | -0.6321 |
| F26 | z | 0.1011 | -0.7283 | -0.3115 | -0.2566 | -0.7508 | -1.3783 |
| F27 | x | 4.0441 | -0.3532 | 0.0049 | -0.2898 | 0.2490 | -0.6680 |
| F27 | y | -3.1759 | -3.2985 | -0.8871 | -0.2028 | 0.0967 | -1.4876 |
| F27 | z | -1.0945 | 0.6215 | 0.5376 | -0.3746 | 0.0478 | 0.7241 |
| F28 | x | 4.1778 | -0.4489 | -0.0636 | 0.1671 | 0.2292 | 0.7201 |
| F28 | y | 2.7197 | 3.4929 | 0.8140 | -0.1524 | -0.1169 | -1.6900 |
| F28 | z | -0.8808 | 0.4807 | 0.5680 | 0.3957 | -0.1780 | -0.9317 |
| Mg1 | x | 0.5172 | 0.1892 | 0.4559 | 0.1518 | -0.0002 | 0.1246 |
| Mg1 | y | 0.8616 | 0.0387 | 0.2368 | -0.2726 | 0.1384 | 0.0719 |
| Mg1 | z | 0.2573 | -0.0366 | 0.3405 | -0.2958 | 0.1425 | 0.0566 |
| Mg2 | x | 0.6080 | 0.2527 | 0.2544 | -0.0766 | -0.0738 | -0.0971 |
| Mg2 | y | -1.1979 | -0.4703 | -1.1069 | -0.1215 | -0.0026 | 0.2331 |
| Mg2 | z | 0.3350 | 0.0989 | 0.8833 | 0.3072 | 0.1364 | -0.1322 |
| Mg3 | x | 0.5667 | -0.2257 | -0.1585 | 0.0330 | 0.0985 | 0.0477 |
| Mg3 | y | 0.5113 | 0.0477 | 0.7393 | 0.1099 | -0.0697 | -0.2015 |
| Mg3 | z | -0.3261 | 0.1634 | -0.4594 | -0.2451 | 0.1065 | 0.0615 |
| Mg4 | x | 0.4875 | -0.1826 | -0.1430 | 0.0351 | 0.0053 | -0.0805 |
| Mg4 | y | -0.2233 | 0.1693 | -0.4853 | 0.1538 | -0.0866 | -0.2489 |
| Mg4 | z | -0.3970 | -0.1654 | -0.6081 | 0.1826 | 0.0336 | -0.2363 |
| Mg5 | x | -0.7454 | -0.0211 | -0.1959 | -0.1261 | 0.0838 | 0.0115 |
| Mg5 | y | 0.8230 | 0.1752 | 0.1751 | -0.0489 | 0.2193 | -0.0597 |
| Mg5 | z | 0.2947 | -0.1510 | 0.0030 | 0.0569 | 0.3687 | -0.0779 |
| Mg6 | x | -0.8583 | -0.0136 | -0.0278 | 0.0192 | -0.0054 | 0.0197 |
| Mg6 | y | -0.8658 | -0.2914 | -0.1883 | 0.0141 | -0.0705 | -0.0270 |
| Mg6 | z | 0.5590 | 0.3012 | 0.3533 | 0.0605 | 0.1726 | 0.0304 |
| Mg7 | x | 0.7160 | -0.1470 | 0.1359 | -0.0482 | 0.3389 | -0.9394 |
| Mg7 | y | 0.6376 | 0.0188 | 0.0276 | 0.5482 | -0.0376 | -0.2652 |
| Mg7 | z | -1.5723 | -1.4829 | -1.0497 | 0.2746 | -0.0510 | 0.3826 |
| Mg8 | x | 0.5007 | -0.1243 | 0.1251 | 0.0733 | 0.3915 | 1.0444 |
| Mg8 | y | -0.4924 | -0.0401 | -0.0110 | 0.3860 | -0.0487 | -0.1292 |
| Mg8 | z | -1.6258 | -1.2189 | -0.9647 | -0.3366 | -0.1224 | -0.3811 |
| Mg9 | x | 0.5265 | 0.5999 | -0.1344 | 0.6195 | -0.4872 | -0.2041 |
| Mg9 | y | -0.6061 | -0.1916 | -0.0571 | -0.3161 | 0.5742 | 0.8463 |
| Mg9 | z | 0.3326 | 0.5928 | 1.2754 | -0.0523 | -0.2808 | 0.0273 |
| Mg10 | x | -0.5459 | 0.0151 | -0.1044 | -0.1436 | -0.3465 | -0.8315 |
| Mg10 | y | -0.4585 | -1.1112 | -0.5417 | -0.5700 | -0.1248 | 0.1784 |
| Mg10 | z | 0.9321 | 1.1083 | 1.0825 | 0.2208 | -0.0145 | 0.4148 |
| Sn1 | x | -6.5206 | -3.7481 | -0.0814 | -0.4964 | 1.0285 | -5.4359 |
| Sn1 | y | 5.2118 | 9.6139 | 6.4835 | -2.8556 | -0.9727 | -0.6276 |
| Sn1 | z | 0.2038 | -3.4070 | 0.4980 | 6.4430 | -0.4426 | 0.1498 |
| Sn2 | x | -1.8646 | 0.4295 | -0.8044 | 0.3775 | 0.2397 | 4.9722 |
| Sn2 | y | 3.7662 | 0.5563 | -0.9559 | 0.9143 | 0.1357 | 0.8239 |
| Sn2 | z | 3.5836 | 2.8954 | 6.8267 | -1.0604 | -0.8208 | -0.8669 |
| Sn3 | x | -5.9987 | -0.0069 | 0.6148 | 0.9238 | -2.2378 | 13.7144 |
| Sn3 | y | 39.7010 | 1.4517 | -0.6602 | -1.6597 | 2.4165 | 0.3141 |
| Sn3 | z | -9.1527 | -4.7409 | -8.5145 | -1.6255 | 0.6416 | -1.2052 |
| Sn4 | x | -6.9667 | 0.2368 | 0.6645 | -1.0512 | -1.9254 | -13.5776 |
| Sn4 | y | -38.6528 | -1.1642 | 0.6068 | -1.9329 | -2.3352 | 0.8820 |
| Sn4 | z | -8.8619 | -4.5751 | -8.4737 | 2.6480 | 0.5647 | 0.8279 |
| Sn5 | x | 0.5489 | -1.1425 | -1.5827 | 0.4592 | 0.3843 | -10.5897 |
| Sn5 | y | -16.3715 | -9.6297 | -4.0608 | 2.6457 | 1.6057 | 0.8659 |
| Sn5 | z | 0.6143 | 6.0531 | 3.8839 | -3.7048 | -2.8033 | 0.8557 |
| Sn6 | x | -0.4690 | 0.8944 | -0.7928 | 0.4988 | 1.9347 | 13.1336 |
| Sn6 | y | 13.9328 | 10.7069 | 2.5491 | 0.9503 | -1.0752 | 2.0748 |
| Sn6 | z | -0.2552 | 2.7974 | 2.3230 | 0.4339 | -1.8693 | 1.2102 |
| Sn7 | x | 0.8888 | -1.5585 | 0.7557 | -1.0354 | -1.8764 | -11.8566 |
| Sn7 | y | -16.1415 | -11.6883 | -1.9449 | -1.5673 | 0.0434 | -0.8005 |
| Sn7 | z | -2.0230 | -3.2359 | -1.9792 | -1.3011 | 0.8380 | -0.5478 |
| Sn8 | x | 2.5430 | -0.2871 | 0.4113 | 0.6456 | -0.1616 | 10.6281 |
| Sn8 | y | 16.4598 | 8.6685 | 1.9704 | -0.7111 | -0.9108 | -1.5687 |
| Sn8 | z | 1.7636 | -2.7807 | -1.6555 | 0.0490 | 2.0022 | 0.7637 |

Summing over the atoms with a mode's eigenvector, over the roots of the masses, gives its Raman tensor, in Å²/√amu. A degenerate mode has one for each partner.

| cm⁻¹ | Symmetry | xx | yy | zz | yz | xz | xy |
| --- | --- | --- | --- | --- | --- | --- | --- |
| 38.3 | A | -0.761 | 0.010 | 0.047 | 0.016 | 0.005 | 0.072 |
| 42.1 | A | 0.586 | -0.038 | -0.153 | 0.024 | 0.124 | -0.037 |
| 50.1 | A | -0.267 | -0.062 | -0.058 | -0.070 | 0.040 | -0.184 |
| 52.7 | A | 0.077 | -0.073 | -0.117 | 0.098 | 0.042 | -0.282 |
| 55.8 | A | -0.101 | 0.079 | -0.050 | -0.030 | 0.008 | 0.083 |
| 61.6 | A | 0.612 | -0.099 | 0.094 | 0.010 | 0.095 | -0.116 |
| 64.6 | A | 0.741 | 0.192 | -0.136 | -0.133 | -0.020 | 0.138 |
| 67.3 | A | -0.205 | 0.236 | -0.210 | -0.067 | -0.100 | -0.184 |
| 68.7 | A | -0.659 | -0.276 | 0.214 | 0.025 | -0.018 | -0.313 |
| 71.9 | A | 0.628 | -0.109 | -0.051 | -0.040 | 0.015 | 0.003 |
| 75.3 | A | 1.666 | -0.147 | 0.012 | -0.048 | 0.095 | 0.115 |
| 78.1 | A | 2.053 | -0.224 | -0.130 | 0.102 | 0.054 | -0.049 |
| 82.6 | A | -0.850 | -0.097 | -0.078 | -0.129 | 0.035 | 0.217 |
| 86.7 | A | 1.732 | -0.195 | 0.247 | -0.155 | -0.092 | -0.058 |
| 88.3 | A | -0.293 | 0.049 | 0.025 | -0.242 | -0.071 | 0.246 |
| 93.6 | A | -0.022 | 0.113 | -0.125 | -0.104 | -0.038 | -0.355 |
| 95.3 | A | -0.632 | -0.349 | 0.171 | 0.118 | -0.194 | 0.041 |
| 95.7 | A | 0.013 | 0.086 | 0.052 | -0.188 | 0.100 | -0.252 |
| 97.6 | A | 0.125 | -0.149 | 0.176 | -0.113 | -0.002 | 0.136 |
| 103.9 | A | 0.918 | -0.094 | -0.041 | -0.166 | 0.034 | 0.478 |
| 106.5 | A | 0.107 | 0.108 | 0.231 | -0.149 | -0.067 | 0.171 |
| 110.1 | A | -0.049 | 0.024 | 0.078 | -0.098 | -0.041 | 0.139 |
| 110.8 | A | 1.220 | -0.128 | -0.001 | 0.296 | 0.030 | -0.425 |
| 118.4 | A | -0.809 | -0.224 | -0.011 | -0.034 | 0.006 | -0.118 |
| 119.5 | A | 0.603 | 0.122 | 0.006 | 0.019 | 0.084 | -0.182 |
| 123.6 | A | -0.573 | -0.128 | -0.003 | 0.068 | -0.028 | -0.139 |
| 125.5 | A | 0.530 | 0.077 | -0.024 | 0.022 | 0.061 | -0.001 |
| 127.5 | A | -1.116 | -0.120 | -0.082 | 0.184 | 0.030 | 0.298 |
| 130.8 | A | -0.112 | 0.060 | 0.088 | 0.045 | -0.045 | -0.343 |
| 132.3 | A | -0.650 | -0.106 | 0.016 | -0.037 | -0.078 | -0.363 |
| 135.2 | A | 1.282 | 0.316 | -0.022 | -0.023 | 0.094 | -0.002 |
| 138.8 | A | 0.093 | 0.050 | -0.066 | 0.067 | 0.005 | -0.051 |
| 139.4 | A | -0.404 | -0.085 | 0.009 | -0.194 | 0.000 | -0.274 |
| 146.5 | A | 1.384 | 0.320 | -0.074 | -0.038 | 0.076 | -0.098 |
| 147.2 | A | -1.613 | -0.425 | 0.067 | 0.030 | -0.042 | -0.009 |
| 150.1 | A | -0.733 | -0.093 | -0.097 | 0.029 | -0.002 | -0.004 |
| 153.0 | A | -0.438 | -0.042 | 0.026 | -0.091 | 0.051 | 0.007 |
| 155.9 | A | -0.193 | -0.268 | -0.163 | 0.113 | 0.007 | 0.416 |
| 158.3 | A | -0.673 | -0.033 | 0.111 | 0.012 | 0.020 | 0.220 |
| 161.8 | A | -0.650 | -0.333 | -0.098 | -0.159 | -0.009 | -0.696 |
| 167.5 | A | 0.151 | 0.017 | -0.031 | -0.190 | 0.028 | -0.825 |
| 170.0 | A | 0.172 | 0.313 | 0.149 | 0.091 | 0.174 | 0.146 |
| 172.7 | A | -0.272 | 0.065 | -0.003 | -0.116 | -0.032 | -0.377 |
| 177.4 | A | 0.085 | 0.426 | 0.243 | -0.031 | 0.033 | -0.108 |
| 178.7 | A | 0.047 | 0.269 | 0.329 | -0.017 | -0.102 | 0.031 |
| 180.9 | A | 0.204 | 0.336 | 0.047 | -0.070 | 0.099 | 0.939 |
| 183.5 | A | 0.078 | -0.236 | -0.220 | 0.232 | 0.045 | 1.159 |
| 184.8 | A | 0.658 | 0.090 | -0.040 | -0.051 | 0.086 | -0.674 |
| 188.3 | A | 0.505 | 0.285 | -0.043 | -0.047 | -0.009 | 0.036 |
| 191.3 | A | -0.530 | -0.323 | -0.077 | 0.130 | -0.166 | -0.163 |
| 196.3 | A | 0.346 | 0.118 | -0.020 | 0.087 | -0.098 | -0.694 |
| 200.8 | A | 0.256 | 0.030 | 0.101 | 0.076 | -0.003 | -0.390 |
| 202.5 | A | 0.720 | 0.503 | 0.194 | -0.051 | -0.237 | -0.095 |
| 206.3 | A | -0.417 | -0.116 | 0.003 | -0.021 | 0.092 | -0.147 |
| 207.6 | A | -0.068 | 0.378 | 0.445 | -0.036 | -0.123 | -0.233 |
| 213.3 | A | 0.689 | 0.628 | 0.378 | 0.026 | -0.253 | 0.251 |
| 217.3 | A | -0.424 | -0.310 | -0.230 | 0.121 | 0.174 | 0.259 |
| 219.7 | A | 1.177 | 1.231 | 0.895 | -0.154 | -0.214 | 0.201 |
| 222.1 | A | 0.898 | 0.666 | 0.120 | 0.105 | -0.172 | 0.012 |
| 225.9 | A | -0.090 | -0.122 | 0.075 | -0.109 | -0.281 | -0.285 |
| 227.7 | A | 0.782 | -0.056 | -0.047 | -0.087 | -0.004 | 0.165 |
| 229.0 | A | -1.533 | -0.273 | -0.091 | -0.117 | -0.101 | 0.108 |
| 233.9 | A | 0.315 | 0.270 | 0.055 | 0.012 | -0.014 | 0.028 |
| 238.6 | A | -1.501 | 0.115 | 0.127 | -0.004 | -0.111 | 0.195 |
| 243.7 | A | 0.753 | -0.107 | -0.155 | -0.009 | 0.061 | -0.086 |
| 244.9 | A | -0.973 | -0.269 | -0.199 | 0.069 | -0.063 | -0.228 |
| 249.0 | A | 0.890 | 0.462 | 0.134 | 0.067 | 0.072 | 0.129 |
| 250.2 | A | 0.356 | -0.013 | 0.181 | -0.019 | 0.027 | -0.116 |
| 251.0 | A | -0.595 | -0.015 | 0.089 | 0.017 | 0.006 | -0.025 |
| 255.1 | A | -0.156 | -0.330 | -0.155 | 0.037 | -0.037 | -0.152 |
| 261.8 | A | 0.438 | 0.169 | 0.078 | -0.007 | 0.077 | -0.207 |
| 265.8 | A | 0.280 | -0.048 | -0.029 | -0.008 | -0.105 | -0.113 |
| 266.0 | A | -0.011 | -0.026 | -0.029 | 0.010 | -0.032 | 0.069 |
| 272.4 | A | -0.446 | -0.083 | -0.058 | -0.002 | -0.011 | -0.012 |
| 274.2 | A | 1.142 | 0.208 | 0.131 | 0.038 | 0.004 | 0.167 |
| 281.1 | A | 0.246 | 0.181 | 0.287 | -0.029 | 0.039 | -0.064 |
| 283.8 | A | -0.704 | -0.064 | -0.113 | 0.083 | -0.001 | 0.003 |
| 286.2 | A | -1.081 | -0.092 | -0.396 | -0.031 | 0.003 | 0.010 |
| 290.6 | A | 0.647 | 0.330 | 0.270 | -0.161 | 0.055 | 0.000 |
| 293.0 | A | 0.100 | -0.004 | 0.083 | -0.007 | -0.048 | -0.133 |
| 296.0 | A | -0.205 | -0.004 | -0.096 | -0.037 | -0.047 | 0.058 |
| 300.7 | A | -1.033 | -0.564 | -0.471 | 0.088 | 0.127 | 0.245 |
| 304.3 | A | 0.068 | 0.103 | -0.216 | 0.011 | -0.086 | -0.288 |
| 307.3 | A | -0.167 | -0.035 | 0.023 | 0.085 | -0.022 | -0.046 |
| 311.1 | A | 0.519 | 0.119 | 0.109 | -0.063 | 0.013 | 0.055 |
| 312.8 | A | 0.386 | 0.278 | -0.142 | 0.007 | -0.018 | -0.153 |
| 313.5 | A | -0.374 | -0.336 | -0.045 | -0.027 | 0.070 | -0.059 |
| 315.7 | A | -0.095 | 0.031 | -0.192 | 0.052 | -0.056 | 0.043 |
| 316.6 | A | -0.057 | -0.167 | -0.148 | 0.052 | 0.004 | -0.153 |
| 324.0 | A | -0.218 | -0.099 | 0.052 | 0.087 | 0.054 | -0.055 |
| 325.8 | A | 0.439 | 0.117 | -0.123 | -0.045 | 0.011 | 0.208 |
| 330.9 | A | -0.077 | 0.025 | 0.027 | -0.035 | 0.000 | -0.414 |
| 335.9 | A | 0.421 | 0.155 | 0.264 | 0.017 | 0.025 | -0.225 |
| 338.5 | A | -0.265 | -0.237 | -0.105 | 0.046 | -0.095 | -0.313 |
| 343.4 | A | -0.141 | -0.063 | -0.008 | 0.042 | -0.018 | -0.282 |
| 355.2 | A | 0.127 | 0.049 | -0.006 | 0.142 | 0.041 | 0.448 |
| 358.3 | A | 0.108 | -0.023 | 0.022 | -0.039 | 0.218 | -0.445 |
| 359.4 | A | 0.070 | -0.007 | 0.016 | 0.041 | 0.076 | 0.797 |
| 363.7 | A | -0.045 | 0.038 | 0.123 | 0.049 | -0.113 | 0.375 |
| 365.6 | A | 0.166 | 0.119 | -0.041 | 0.020 | -0.034 | -0.008 |
| 367.3 | A | -0.142 | 0.050 | -0.013 | 0.050 | 0.283 | 0.339 |
| 370.7 | A | 0.102 | 0.079 | 0.025 | -0.019 | -0.116 | 0.104 |
| 373.4 | A | -0.238 | -0.097 | 0.008 | 0.043 | -0.008 | 0.105 |
| 381.7 | A | -0.017 | 0.010 | 0.039 | 0.176 | -0.034 | 0.194 |
| 386.9 | A | 0.038 | -0.138 | -0.021 | -0.043 | 0.094 | -0.044 |
| 390.5 | A | 0.387 | 0.444 | 0.013 | 0.025 | -0.037 | 0.045 |
| 392.6 | A | -0.134 | -0.066 | 0.087 | -0.072 | -0.116 | -0.372 |
| 402.3 | A | 0.035 | -0.039 | -0.016 | -0.094 | 0.045 | -0.271 |
| 405.1 | A | 0.193 | 0.169 | 0.038 | 0.102 | 0.142 | -0.023 |
| 409.2 | A | -0.412 | -0.135 | -0.019 | -0.114 | -0.166 | -0.103 |
| 412.2 | A | 0.230 | -0.167 | 0.055 | 0.081 | -0.072 | 0.168 |
| 414.1 | A | -0.507 | -0.253 | -0.244 | 0.132 | -0.044 | 0.306 |
| 418.5 | A | 0.013 | 0.095 | -0.032 | -0.087 | -0.003 | 0.006 |
| 424.2 | A | -0.123 | 0.271 | 0.300 | -0.072 | -0.085 | 0.305 |
| 425.6 | A | 0.307 | 0.242 | 0.330 | -0.022 | 0.023 | -0.110 |
| 429.0 | A | -0.003 | -0.119 | -0.036 | 0.174 | -0.046 | -0.157 |
| 430.0 | A | -0.755 | -0.344 | -0.291 | 0.108 | -0.212 | -0.102 |
| 432.2 | A | -0.144 | 0.092 | -0.009 | -0.166 | 0.002 | 0.460 |
| 435.3 | A | 0.332 | -0.233 | -0.201 | 0.352 | 0.080 | 0.323 |
| 441.6 | A | 0.006 | 0.231 | 0.113 | -0.139 | 0.037 | -0.397 |
| 443.8 | A | -0.391 | -0.690 | -0.253 | 0.378 | -0.177 | -0.126 |
| 445.9 | A | 0.097 | 0.276 | 0.270 | 0.091 | 0.060 | 0.349 |
| 448.8 | A | -0.613 | -0.573 | -0.331 | 0.548 | 0.071 | 0.029 |
| 453.8 | A | -0.190 | -0.071 | -0.127 | -0.124 | 0.100 | 0.028 |
| 458.4 | A | -0.530 | -0.373 | -0.175 | 0.036 | -0.020 | -0.563 |
| 462.3 | A | 0.010 | -0.111 | 0.113 | 0.057 | -0.003 | -0.239 |
| 462.8 | A | -0.046 | 0.121 | 0.150 | -0.057 | -0.082 | 0.271 |
| 466.1 | A | 0.068 | -0.092 | -0.048 | -0.085 | 0.042 | -0.183 |
| 472.9 | A | 0.366 | 0.238 | 0.315 | 0.060 | -0.097 | 0.042 |
| 476.9 | A | -0.021 | -0.270 | -0.280 | 0.070 | 0.160 | -0.112 |
| 478.9 | A | -0.389 | -0.446 | 0.040 | 0.056 | -0.116 | -0.145 |
| 484.8 | A | 0.085 | 0.123 | 0.056 | -0.091 | -0.031 | -0.073 |
| 489.8 | A | 0.270 | 0.224 | 0.076 | 0.032 | 0.031 | -0.438 |
| 494.5 | A | -0.243 | -0.413 | -0.227 | -0.053 | -0.027 | -0.160 |
| 498.1 | A | 0.147 | -0.056 | 0.262 | -0.271 | -0.127 | 0.215 |
| 503.8 | A | -0.523 | -0.484 | -0.485 | -0.030 | -0.047 | 0.315 |
| 511.9 | A | -0.246 | -0.220 | 0.057 | 0.250 | -0.034 | 0.228 |
| 514.0 | A | 0.446 | 0.262 | 0.284 | -0.007 | -0.084 | -0.041 |
| 528.4 | A | 0.214 | 0.187 | 0.142 | -0.189 | -0.074 | -0.272 |
| 536.4 | A | 0.212 | 0.312 | -0.242 | -0.056 | 0.140 | 0.047 |
| 545.0 | A | 0.222 | 0.346 | -0.033 | 0.106 | -0.008 | -0.022 |
| 548.1 | A | -0.289 | -0.547 | -0.111 | -0.012 | -0.030 | 0.164 |
| 556.3 | A | 0.374 | 0.507 | 0.053 | -0.059 | 0.007 | -0.039 |
| 575.1 | A | -0.325 | -0.120 | -0.142 | 0.004 | -0.016 | 0.197 |
| 577.0 | A | -1.124 | -0.840 | -0.375 | 0.017 | -0.027 | 0.386 |
| 596.2 | A | -0.802 | -0.437 | -0.498 | -0.030 | -0.090 | 0.450 |
| 598.7 | A | 0.783 | 0.455 | 0.525 | -0.028 | 0.338 | 0.377 |

#### The lines of a powder

A powder sees only a tensor's mean a and its anisotropy γ, summed in squares over any partners. The activity, here for each primitive cell, is 45a² + 7γ², and the depolarisation ratio is 3γ²/(45a² + 4γ²), which is 0.75 unless the mode keeps the whole symmetry. For the strongest line, at 78 cm⁻¹ (A), a² = 0.3206 and γ² = 5.0268 Å⁴/amu, so 45a² + 7γ² = 49.62. A line's area is the activity times (ν₀ − ν)⁴ (n + 1)/ν, where ν₀ is the laser's 18,797 cm⁻¹ and n is the mode's occupation, here 2.201 at 300 K. These modes include polar ones. Light that is sent straight back makes a wave along its own path, whose field mixes those modes and moves some of their scattering to other frequencies. So the waves were found for 300 directions, and each one's scattering was shared among the modes that it is made of, with a weight of 1/(1 + (Δ/15 cm⁻¹)⁴) for its distance Δ from each. That usually lowers a polar line's activity, and mixing can raise it. The depolarisation ratios are those of the plain tensors. For this line the activity that is seen becomes 49.32. As the share of the light that is sent straight back, this line's is 210 × 10⁻⁹ per cm and steradian.

| cm⁻¹ | Symmetry | a² | γ² | Activity (Å⁴/amu) | Activity seen | Depolarisation | Area (strongest = 100) | Kinetic energy and motion |
| --- | --- | --- | --- | --- | --- | --- | --- | --- |
| 38.3 | A | 0.0551 | 0.639 | 6.95 | 6.79 | 0.38 | 52.8 | Sn 46%, F 37% |
| 42.1 | A | 0.0173 | 0.526 | 4.46 | 4.57 | 0.55 | 29.7 | Sn 61%, F 27% |
| 50.1 | A | 0.0166 | 0.164 | 1.89 | 1.85 | 0.35 | 8.6 | Sn 68%, F 19% |
| 52.7 | A | 0.0014 | 0.304 | 2.19 | 2.29 | 0.71 | 9.7 | Sn 70%, F 24% |
| 55.8 | A | 0.0006 | 0.0496 | 0.373 | 0.374 | 0.66 | 1.4 | Sn 43%, F 37%, Mg 16% |
| 61.6 | A | 0.0409 | 0.472 | 5.15 | 5.73 | 0.38 | 18.0 | F 45%, Sn 37% |
| 64.6 | A | 0.0706 | 0.701 | 8.09 | 8.23 | 0.35 | 23.7 | Sn 59%, F 38% |
| 67.3 | A | 0.0035 | 0.341 | 2.55 | 3.74 | 0.67 | 10.0 | Sn 75%, F 16% |
| 68.7 | A | 0.0577 | 0.871 | 8.70 | 6.12 | 0.43 | 15.7 | Sn 72%, F 24% |
| 71.9 | A | 0.0243 | 0.510 | 4.66 | 5.10 | 0.49 | 12.0 | Sn 64%, F 27% |
| 75.3 | A | 0.260 | 3.10 | 33.4 | 37.1 | 0.39 | 80.5 | Sn 63%, F 29% |
| 78.1 | A | 0.321 | 5.03 | 49.6 | 49.3 | 0.44 | 100.0 | Sn 50%, F 41% |
| 82.6 | A | 0.117 | 0.777 | 10.7 | 8.10 | 0.28 | 14.8 | Sn 68%, F 20% |
| 86.7 | A | 0.354 | 3.16 | 38.0 | 32.4 | 0.33 | 54.2 | F 49%, Sn 41% |
| 88.3 | A | 0.0054 | 0.482 | 3.61 | 6.36 | 0.67 | 10.3 | Sn 64%, F 30% |
| 93.6 | A | 0.0001 | 0.458 | 3.21 | 3.46 | 0.75 | 5.0 | F 53%, Sn 40% |
| 95.3 | A | 0.0728 | 0.658 | 7.89 | 6.69 | 0.33 | 9.4 | Sn 54%, F 39% |
| 95.7 | A | 0.0025 | 0.331 | 2.43 | 3.29 | 0.69 | 4.6 | Sn 51%, F 41% |
| 97.6 | A | 0.0025 | 0.186 | 1.41 | 2.13 | 0.65 | 2.9 | F 45%, Sn 43% |
| 103.9 | A | 0.0683 | 1.75 | 15.3 | 14.5 | 0.52 | 17.5 | F 55%, Sn 34% |
| 106.5 | A | 0.0222 | 0.183 | 2.28 | 2.45 | 0.32 | 2.8 | F 51%, Sn 36% |
| 110.1 | A | 0.0003 | 0.104 | 0.745 | 4.41 | 0.73 | 4.8 | Sn 65%, F 26% |
| 110.8 | A | 0.132 | 2.47 | 23.3 | 19.9 | 0.47 | 21.4 | Sn 50%, F 46% |
| 118.4 | A | 0.121 | 0.558 | 9.35 | 10.1 | 0.22 | 9.7 | F 56%, Sn 34% |
| 119.5 | A | 0.0594 | 0.423 | 5.63 | 4.89 | 0.29 | 4.6 | F 50%, Sn 43% |
| 123.6 | A | 0.0553 | 0.344 | 4.89 | 3.95 | 0.27 | 3.5 | F 65%, Mg 23% |
| 125.5 | A | 0.0377 | 0.274 | 3.62 | 3.46 | 0.29 | 3.0 | F 56%, Mg 22%, Sn 22% |
| 127.5 | A | 0.193 | 1.40 | 18.5 | 18.2 | 0.29 | 15.3 | F 50%, Sn 40% |
| 130.8 | A | 0.0001 | 0.399 | 2.80 | 2.79 | 0.75 | 2.2 | F 60%, Sn 27% |
| 132.3 | A | 0.0608 | 0.795 | 8.31 | 10.5 | 0.40 | 8.3 | F 64%, Sn 27% |
| 135.2 | A | 0.276 | 1.40 | 22.2 | 20.8 | 0.23 | 15.7 | F 67%, Sn 19% |
| 138.8 | A | 0.0007 | 0.0418 | 0.323 | 2.12 | 0.64 | 1.5 | F 68%, Sn 18% |
| 139.4 | A | 0.0256 | 0.479 | 4.51 | 3.40 | 0.47 | 2.4 | F 73% |
| 146.5 | A | 0.295 | 1.76 | 25.6 | 27.3 | 0.26 | 18.0 | F 69%, Sn 19% |
| 147.2 | A | 0.432 | 2.24 | 35.1 | 34.9 | 0.24 | 22.9 | F 63%, Sn 21% |
| 150.1 | A | 0.0946 | 0.410 | 7.13 | 5.68 | 0.21 | 3.6 | F 76%, Mg 18% |
| 153.0 | A | 0.0228 | 0.221 | 2.58 | 4.40 | 0.35 | 2.7 | F 68%, Sn 17% |
| 155.9 | A | 0.0432 | 0.567 | 5.92 | 6.08 | 0.40 | 3.6 | F 71% |
| 158.3 | A | 0.0392 | 0.669 | 6.45 | 5.87 | 0.45 | 3.4 | F 58%, Sn 29% |
| 161.8 | A | 0.130 | 1.76 | 18.2 | 16.0 | 0.41 | 8.9 | F 62%, Sn 22%, Mg 16% |
| 167.5 | A | 0.0021 | 2.18 | 15.3 | 16.3 | 0.74 | 8.6 | F 71%, Sn 17% |
| 170.0 | A | 0.0445 | 0.204 | 3.43 | 3.63 | 0.22 | 1.9 | F 56%, O 27% |
| 172.7 | A | 0.0049 | 0.566 | 4.18 | 3.77 | 0.68 | 1.9 | F 75% |
| 177.4 | A | 0.0632 | 0.128 | 3.74 | 3.55 | 0.11 | 1.7 | F 47%, Sn 22%, O 21% |
| 178.7 | A | 0.0462 | 0.102 | 2.79 | 3.62 | 0.12 | 1.7 | F 62%, Sn 24% |
| 180.9 | A | 0.0383 | 2.75 | 21.0 | 19.9 | 0.65 | 9.2 | F 72%, Sn 22% |
| 183.5 | A | 0.0160 | 4.29 | 30.7 | 33.2 | 0.72 | 15.0 | F 53%, Sn 28% |
| 184.8 | A | 0.0557 | 1.81 | 15.2 | 14.2 | 0.56 | 6.3 | F 66%, Mg 18%, Sn 16% |
| 188.3 | A | 0.0619 | 0.239 | 4.46 | 6.44 | 0.19 | 2.8 | F 62%, Mg 31% |
| 191.3 | A | 0.0962 | 0.368 | 6.90 | 4.79 | 0.19 | 2.0 | F 75% |
| 196.3 | A | 0.0220 | 1.60 | 12.2 | 11.4 | 0.65 | 4.6 | F 67%, Sn 20% |
| 200.8 | A | 0.0166 | 0.514 | 4.34 | 5.22 | 0.55 | 2.0 | F 52%, Mg 25%, Sn 20% |
| 202.5 | A | 0.223 | 0.413 | 12.9 | 14.2 | 0.11 | 5.5 | F 69%, Mg 20% |
| 206.3 | A | 0.0312 | 0.232 | 3.03 | 3.76 | 0.30 | 1.4 | F 72%, Mg 22% |
| 207.6 | A | 0.0633 | 0.447 | 5.98 | 7.91 | 0.29 | 2.9 | F 56%, Sn 23%, Mg 17% |
| 213.3 | A | 0.319 | 0.464 | 17.6 | 20.2 | 0.09 | 7.1 | F 64%, Mg 17% |
| 217.3 | A | 0.103 | 0.364 | 7.20 | 18.4 | 0.18 | 6.3 | F 76% |
| 219.7 | A | 1.21 | 0.427 | 57.5 | 35.2 | 0.02 | 11.8 | Sn 51%, F 34% |
| 222.1 | A | 0.315 | 0.601 | 18.4 | 17.7 | 0.11 | 5.8 | F 63%, Sn 24% |
| 225.9 | A | 0.0021 | 0.550 | 3.94 | 5.95 | 0.72 | 1.9 | F 59%, Sn 26% |
| 227.7 | A | 0.0511 | 0.799 | 7.89 | 16.1 | 0.44 | 5.1 | F 80% |
| 229.0 | A | 0.400 | 1.95 | 31.7 | 20.0 | 0.23 | 6.3 | F 73% |
| 233.9 | A | 0.0454 | 0.0615 | 2.47 | 2.70 | 0.08 | 0.8 | F 79% |
| 238.6 | A | 0.176 | 2.78 | 27.4 | 28.1 | 0.44 | 8.3 | F 74% |
| 243.7 | A | 0.0267 | 0.817 | 6.92 | 7.50 | 0.55 | 2.1 | F 73%, Mg 16% |
| 244.9 | A | 0.231 | 0.732 | 15.5 | 15.7 | 0.17 | 4.4 | F 79%, Mg 16% |
| 249.0 | A | 0.245 | 0.510 | 14.6 | 14.5 | 0.12 | 4.0 | F 67%, Mg 20% |
| 250.2 | A | 0.0304 | 0.146 | 2.39 | 2.67 | 0.22 | 0.7 | F 81% |
| 251.0 | A | 0.0301 | 0.410 | 4.23 | 2.94 | 0.41 | 0.8 | F 75% |
| 255.1 | A | 0.0456 | 0.108 | 2.81 | 2.50 | 0.13 | 0.7 | F 73%, Mg 19% |
| 261.8 | A | 0.0521 | 0.252 | 4.11 | 4.28 | 0.23 | 1.1 | F 67%, Mg 15% |
| 265.8 | A | 0.0046 | 0.174 | 1.42 | 1.15 | 0.58 | 0.3 | F 71%, Mg 22% |
| 266.0 | A | 0.0005 | 0.0181 | 0.148 | 0.415 | 0.58 | 0.1 | F 76%, Mg 17% |
| 272.4 | A | 0.0382 | 0.142 | 2.72 | 2.30 | 0.19 | 0.5 | F 86% |
| 274.2 | A | 0.244 | 1.04 | 18.2 | 18.4 | 0.21 | 4.4 | F 67%, Mg 23% |
| 281.1 | A | 0.0567 | 0.0278 | 2.74 | 2.54 | 0.03 | 0.6 | F 60%, Mg 37% |
| 283.8 | A | 0.0861 | 0.402 | 6.69 | 7.85 | 0.22 | 1.8 | F 77% |
| 286.2 | A | 0.273 | 0.773 | 17.7 | 17.7 | 0.15 | 3.9 | F 82% |
| 290.6 | A | 0.173 | 0.210 | 9.24 | 7.08 | 0.07 | 1.5 | F 49%, Mg 36% |
| 293.0 | A | 0.0036 | 0.0699 | 0.649 | 1.60 | 0.48 | 0.3 | F 51%, Mg 24%, O 19% |
| 296.0 | A | 0.0103 | 0.0515 | 0.824 | 0.720 | 0.23 | 0.2 | F 62%, Mg 34% |
| 300.7 | A | 0.475 | 0.523 | 25.0 | 24.7 | 0.07 | 5.1 | F 41%, Mg 28%, O 24% |
| 304.3 | A | 0.0002 | 0.364 | 2.56 | 2.61 | 0.74 | 0.5 | F 66%, Mg 28% |
| 307.3 | A | 0.0035 | 0.0581 | 0.566 | 1.08 | 0.45 | 0.2 | F 56%, Mg 34% |
| 311.1 | A | 0.0620 | 0.185 | 4.09 | 3.37 | 0.16 | 0.7 | F 48%, O 24%, Mg 22% |
| 312.8 | A | 0.0303 | 0.304 | 3.49 | 3.23 | 0.35 | 0.6 | F 71%, Mg 25%; stretches Mg–F |
| 313.5 | A | 0.0632 | 0.124 | 3.71 | 3.06 | 0.11 | 0.6 | F 74%, Mg 21%; stretches Mg–F |
| 315.7 | A | 0.0073 | 0.0603 | 0.748 | 1.20 | 0.32 | 0.2 | F 65%, Mg 32%; stretches Mg–F |
| 316.6 | A | 0.0153 | 0.0886 | 1.31 | 1.49 | 0.25 | 0.3 | F 73%, Mg 25% |
| 324.0 | A | 0.0078 | 0.0958 | 1.02 | 1.11 | 0.39 | 0.2 | F 61%, Mg 32% |
| 325.8 | A | 0.0208 | 0.375 | 3.56 | 3.37 | 0.46 | 0.6 | F 63%, Mg 30% |
| 330.9 | A | 0.0001 | 0.528 | 3.70 | 4.50 | 0.75 | 0.8 | F 78%, Mg 20%; stretches Mg–F |
| 335.9 | A | 0.0784 | 0.209 | 4.99 | 4.75 | 0.14 | 0.8 | F 50%, Mg 46% |
| 338.5 | A | 0.0408 | 0.349 | 4.28 | 3.63 | 0.32 | 0.6 | F 61%, Mg 30% |
| 343.4 | A | 0.0050 | 0.258 | 2.03 | 2.22 | 0.61 | 0.4 | F 68%, Mg 29%; stretches Mg–F |
| 355.2 | A | 0.0032 | 0.681 | 4.91 | 4.56 | 0.71 | 0.7 | F 50%, Mg 36% |
| 358.3 | A | 0.0013 | 0.755 | 5.35 | 7.35 | 0.74 | 1.2 | F 59%, Mg 38%; stretches Mg–F |
| 359.4 | A | 0.0007 | 1.93 | 13.6 | 10.9 | 0.75 | 1.7 | Mg 49%, F 47%; stretches Mg–F |
| 363.7 | A | 0.0015 | 0.488 | 3.48 | 3.71 | 0.72 | 0.6 | F 68%, Mg 31%; stretches Mg–F |
| 365.6 | A | 0.0067 | 0.0402 | 0.581 | 1.55 | 0.26 | 0.2 | F 64%, Mg 34%; stretches Mg–F |
| 367.3 | A | 0.0012 | 0.622 | 4.41 | 3.41 | 0.73 | 0.5 | F 71%, Mg 27%; stretches Mg–F |
| 370.7 | A | 0.0047 | 0.0787 | 0.761 | 1.08 | 0.45 | 0.2 | F 55%, Mg 44%; stretches Mg–F |
| 373.4 | A | 0.0119 | 0.0849 | 1.13 | 0.959 | 0.29 | 0.1 | F 66%, Mg 32%; stretches Mg–F |
| 381.7 | A | 0.0001 | 0.211 | 1.48 | 1.91 | 0.75 | 0.3 | F 57%, Mg 41%; stretches Mg–F |
| 386.9 | A | 0.0016 | 0.0620 | 0.505 | 0.848 | 0.58 | 0.1 | F 56%, Mg 42%; stretches Mg–F |
| 390.5 | A | 0.0791 | 0.177 | 4.79 | 3.74 | 0.12 | 0.5 | Mg 52%, F 45%; stretches Mg–F |
| 392.6 | A | 0.0014 | 0.509 | 3.62 | 3.42 | 0.73 | 0.5 | F 61%, Mg 36%; stretches Mg–F |
| 402.3 | A | 0 | 0.257 | 1.80 | 2.02 | 0.75 | 0.3 | F 65%, Mg 34%; stretches Mg–F |
| 405.1 | A | 0.0177 | 0.114 | 1.60 | 2.12 | 0.27 | 0.3 | F 57%, Mg 38%; stretches Mg–F |
| 409.2 | A | 0.0357 | 0.275 | 3.53 | 2.24 | 0.31 | 0.3 | F 67%, Mg 22%; stretches Mg–F |
| 412.2 | A | 0.0016 | 0.239 | 1.74 | 2.75 | 0.70 | 0.4 | F 52%, Mg 42%; stretches Mg–F |
| 414.1 | A | 0.112 | 0.406 | 7.88 | 5.44 | 0.18 | 0.7 | F 63%, Mg 32%; stretches Mg–F |
| 418.5 | A | 0.0006 | 0.0353 | 0.276 | 0.713 | 0.62 | 0.1 | F 49%, Mg 45%; stretches Mg–F |
| 424.2 | A | 0.0223 | 0.484 | 4.40 | 4.28 | 0.49 | 0.5 | F 49%, Mg 45%; stretches Mg–F |
| 425.6 | A | 0.0860 | 0.0457 | 4.19 | 5.00 | 0.03 | 0.6 | F 49%, Mg 43%; stretches Mg–F |
| 429.0 | A | 0.0028 | 0.182 | 1.40 | 3.31 | 0.64 | 0.4 | F 49%, Mg 31%, O 18%; stretches Mg–F |
| 430.0 | A | 0.215 | 0.394 | 12.4 | 8.92 | 0.11 | 1.1 | F 42%, Mg 33%, O 23%; stretches Mg–F |
| 432.2 | A | 0.0004 | 0.759 | 5.33 | 6.19 | 0.75 | 0.8 | F 53%, Mg 28%, O 18%; stretches Mg–F |
| 435.3 | A | 0.0012 | 1.01 | 7.09 | 5.86 | 0.74 | 0.7 | O 52%, F 33%; stretches Mg–F |
| 441.6 | A | 0.0136 | 0.572 | 4.62 | 6.73 | 0.59 | 0.8 | O 40%, F 38%, Mg 19%; stretches Mg–F |
| 443.8 | A | 0.198 | 0.719 | 13.9 | 11.5 | 0.18 | 1.3 | F 58%, Mg 25%; stretches Mg–F |
| 445.9 | A | 0.0459 | 0.433 | 5.09 | 5.89 | 0.34 | 0.7 | F 53%, O 22%, Mg 22%; stretches Mg–F |
| 448.8 | A | 0.256 | 0.987 | 18.4 | 15.0 | 0.19 | 1.7 | F 69%, Mg 15%; stretches Mg–F and Sn–F |
| 453.8 | A | 0.0167 | 0.0888 | 1.37 | 2.63 | 0.24 | 0.3 | F 72%, Mg 22%; stretches Mg–F |
| 458.4 | A | 0.129 | 1.05 | 13.2 | 8.28 | 0.32 | 0.9 | F 63%, Mg 24%; stretches Mg–F |
| 462.3 | A | 0 | 0.219 | 1.53 | 1.38 | 0.75 | 0.2 | F 72%, Mg 25%; stretches Mg–F |
| 462.8 | A | 0.0056 | 0.283 | 2.24 | 2.84 | 0.61 | 0.3 | F 56%, Mg 26%, O 16%; stretches Mg–F |
| 466.1 | A | 0.0006 | 0.148 | 1.06 | 2.65 | 0.72 | 0.3 | F 60%, Mg 37%; stretches Mg–F |
| 472.9 | A | 0.0936 | 0.0570 | 4.61 | 5.14 | 0.04 | 0.6 | F 59%, Mg 36%; stretches Mg–F |
| 476.9 | A | 0.0362 | 0.194 | 2.99 | 3.06 | 0.24 | 0.3 | F 52%, Mg 33%; stretches Mg–F |
| 478.9 | A | 0.0703 | 0.326 | 5.44 | 4.65 | 0.22 | 0.5 | F 59%, Mg 38%; stretches Mg–F |
| 484.8 | A | 0.0077 | 0.0470 | 0.675 | 1.82 | 0.26 | 0.2 | F 53%, Mg 34%; stretches Mg–F |
| 489.8 | A | 0.0362 | 0.613 | 5.92 | 3.99 | 0.45 | 0.4 | F 63%, Mg 30%; stretches Mg–F |
| 494.5 | A | 0.0866 | 0.119 | 4.73 | 5.26 | 0.08 | 0.5 | F 60%, Mg 31%; stretches Mg–F |
| 498.1 | A | 0.0139 | 0.485 | 4.02 | 4.27 | 0.57 | 0.4 | O 42%, F 42%; stretches Mg–F |
| 503.8 | A | 0.247 | 0.309 | 13.3 | 15.0 | 0.08 | 1.5 | F 52%, O 31%; stretches Mg–F |
| 511.9 | A | 0.0186 | 0.431 | 3.86 | 3.13 | 0.50 | 0.3 | F 76%; stretches Mg–F |
| 514.0 | A | 0.109 | 0.0565 | 5.32 | 3.66 | 0.03 | 0.4 | F 62%, Mg 31%; stretches Mg–F |
| 528.4 | A | 0.0328 | 0.350 | 3.92 | 3.55 | 0.36 | 0.3 | F 53%, O 22%, Mg 22%; stretches Mg–F |
| 536.4 | A | 0.0089 | 0.336 | 2.75 | 2.79 | 0.58 | 0.3 | F 60%, Mg 35%; stretches Mg–F |
| 545.0 | A | 0.0317 | 0.148 | 2.46 | 4.41 | 0.22 | 0.4 | F 39%, Mg 30%, O 28%; stretches Mg–F |
| 548.1 | A | 0.0996 | 0.228 | 6.08 | 4.75 | 0.13 | 0.4 | O 58%, F 24% |
| 556.3 | A | 0.0969 | 0.179 | 5.61 | 5.39 | 0.11 | 0.5 | F 62%, Mg 34%; stretches Mg–F |
| 575.1 | A | 0.0382 | 0.155 | 2.80 | 9.36 | 0.20 | 0.8 | F 45%, Mg 31%, O 22%; stretches Mg–F |
| 577.0 | A | 0.608 | 0.879 | 33.5 | 26.6 | 0.09 | 2.2 | O 54%, F 23%, Mg 19%; stretches Mg–F |
| 596.2 | A | 0.335 | 0.750 | 20.3 | 13.8 | 0.12 | 1.1 | O 77% |
| 598.7 | A | 0.345 | 0.863 | 21.6 | 16.0 | 0.14 | 1.3 | O 71%, F 16% |

The Raman tensors are static ones, which hold for a laser well below the crystal's electronic transitions. On its k-mesh, r²SCAN+rVV10 gives 2.38 eV for both the gap and the smallest direct gap. The r²SCAN run for the field gives a gap of 2.40 eV on its own mesh. The laser's 2.33 eV is 0.05 eV below the smallest calculated gap, where the approach to resonance can already strengthen some lines more than others.

These gaps are only a guide to where absorption starts, since semilocal functionals tend to make gaps too small, a k-mesh can miss the band edges, and excitons are left out. The modes' frequencies and symmetries don't depend on the laser, but the strengths are those of scattering far from resonance, and a spectrum measured with this laser may have different ones.

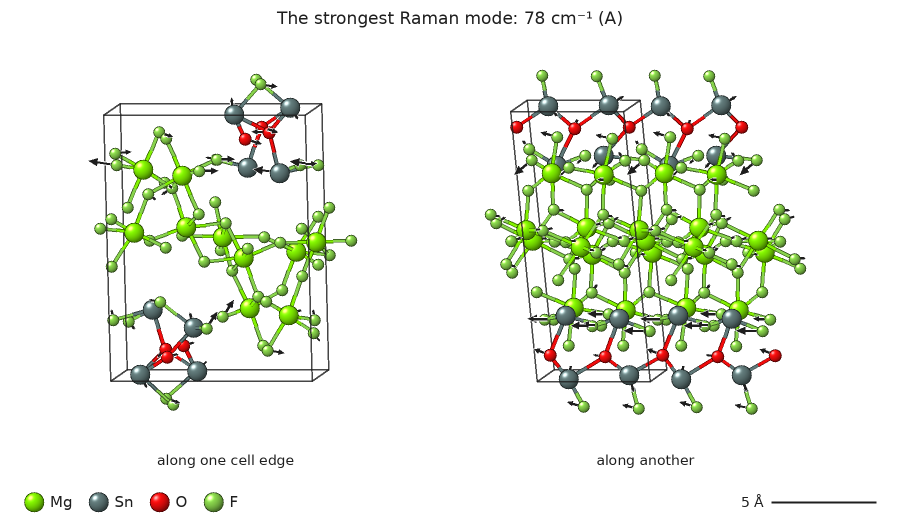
The strongest Raman mode of ordering F1-1 (P1), at 78 cm⁻¹ (A). Its kinetic energy and motion: Sn 50%, F 41%. The arrows give the atoms' displacements, much enlarged and seen along two edges of the cell. Those under 15% of the largest are left out.

With each line a Lorentzian of 6 cm⁻¹, an assumed width, the spectrum's peaks are as follows, in % of the tallest.

| cm⁻¹ | Height |
| --- | --- |
| 39 | 40.9 |
| 52 | 17.0 |
| 77 | 100.0 |
| 86 | 53.6 |
| 94 | 23.1 |
| 104 | 19.6 |
| 110 | 22.3 |
| 119 | 15.1 |
| 128 | 17.9 |
| 134 | 18.3 |
| 147 | 28.5 |
| 162 | 10.6 |
| 168 | 9.8 |
| 183 | 17.9 |
| 196 | 6.4 |
| 202 | 7.4 |
| 207 | 6.5 |
| 220 | 14.2 |
| 228 | 10.2 |
| 239 | 7.5 |
| 244 | 6.6 |
| 262 | 1.8 |
| 274 | 3.7 |
| 286 | 4.0 |
| 301 | 3.8 |
| 312 | 1.7 |
| 326 | 1.0 |
| 331 | 1.1 |
| 336 | 1.2 |
| 359 | 2.2 |
| 382 | 0.4 |
| 391 | 0.7 |
| 406 | 0.6 |
| 414 | 0.9 |
| 430 | 1.7 |
| 444 | 1.9 |
| 458 | 1.0 |
| 474 | 0.7 |
| 478 | 0.7 |
| 485 | 0.4 |
| 491 | 0.6 |
| 495 | 0.7 |
| 498 | 0.7 |
| 504 | 1.1 |
| 512 | 0.5 |
| 528 | 0.3 |
| 536 | 0.3 |
| 547 | 0.5 |
| 556 | 0.4 |
| 577 | 1.7 |
| 598 | 1.2 |

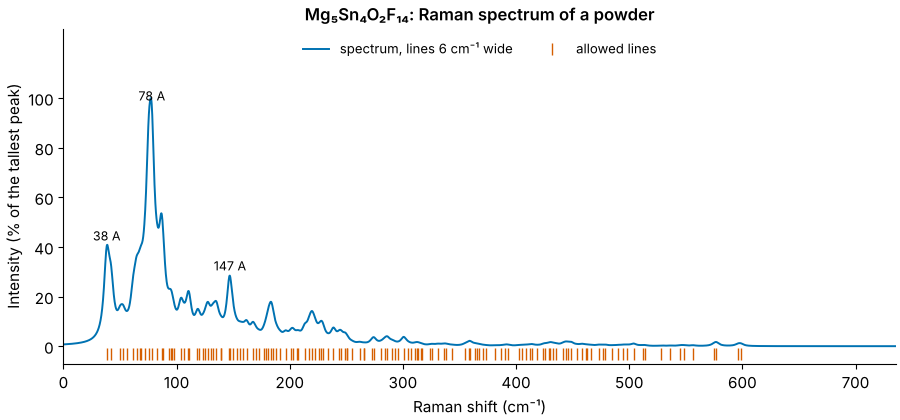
The Stokes Raman spectrum of a powder of ordering F1-1 (P1), for a laser at 532 nm and 300 K, with resonance left out, with an assumed width of 6 cm⁻¹. The ticks mark every real line that symmetry allows.

#### Error bars

The program's estimate of 0.03 Å² is 0% of the largest slope, 39.7 Å². An area goes as a slope's square, so the strongest lines' areas are within about 1%, and weak lines' less well.

The error bars are numerical, and rounded up. They leave out the functional's own error, which is usually the larger, and all effects of temperature.

### Ordering F1-4 (P1)

#### The Raman tensors

A vibration scatters light if it changes the polarisability. The modes are from r²SCAN+rVV10. Third-order perturbation theory in r²SCAN, in our DFT code, gives how a shift of each atom changes the cell's polarisability. It also gives an estimate of its own error.

It returned these slopes of the polarisability in Å², for a shift of each atom along each axis, and 0.202 Å² as its estimate of any one's error. They were then made to sum to zero over the atoms, and averaged over the symmetry.

| Atom | Shift | xx | yy | zz | yz | xz | xy |
| --- | --- | --- | --- | --- | --- | --- | --- |
| O1 | x | -5.8484 | -1.6486 | -0.6186 | -0.2511 | 0.0162 | -0.3940 |
| O1 | y | 2.1655 | 0.3070 | -0.4222 | -0.4784 | 0.5251 | 1.4236 |
| O1 | z | 3.4424 | 1.0145 | 0.7303 | -0.1857 | -0.8193 | -0.2895 |
| O2 | x | 0.7299 | 1.0468 | 0.3924 | 0.8069 | -0.3751 | -1.7709 |
| O2 | y | -0.4032 | -2.0310 | -1.5824 | -0.0843 | 1.2176 | -1.3534 |
| O2 | z | 0.9826 | -0.2794 | -1.2016 | -0.9455 | 0.3453 | 1.8518 |
| O3 | x | -4.2952 | -1.2776 | -0.4399 | -0.0674 | -0.0257 | 1.4953 |
| O3 | y | -4.2165 | -2.8196 | -1.3418 | -0.7857 | 0.1179 | -1.7820 |
| O3 | z | 2.5052 | 1.7036 | 0.0983 | -0.2794 | 0.2400 | -1.0560 |
| O4 | x | 2.6751 | -0.0617 | -0.5949 | -0.3774 | 0.3618 | -0.1788 |
| O4 | y | -5.3973 | 1.0295 | 1.4825 | 1.3600 | -0.2403 | 0.1082 |
| O4 | z | -5.2896 | 1.7879 | 3.8282 | 2.1813 | -0.5195 | -0.3395 |
| F1 | x | -1.8306 | 0.1754 | -0.1586 | 0.5742 | 0.7710 | 1.0640 |
| F1 | y | 1.2509 | 2.1341 | 1.0261 | 1.3541 | 0.1566 | 2.8346 |
| F1 | z | 1.6891 | 2.2188 | 1.3803 | 0.5445 | 0.2224 | 1.7291 |
| F2 | x | 0.0143 | 0.0406 | 0.1745 | -0.0158 | 0.2146 | -0.0096 |
| F2 | y | -0.7704 | -0.6379 | -0.1219 | 0.1076 | 0.0912 | 0.1114 |
| F2 | z | 0.3269 | 0.3535 | 0.3384 | 0.1140 | 0.0129 | -0.0060 |
| F3 | x | -0.5769 | -0.0217 | -0.1592 | 0.0559 | 0.0853 | 0.0258 |
| F3 | y | -1.4345 | -0.1224 | -0.0102 | 0.2344 | 0.2308 | 0.2641 |
| F3 | z | 0.2410 | 0.5313 | 0.2461 | -0.0006 | -0.0148 | 0.1071 |
| F4 | x | 0.3425 | -0.0501 | -0.0049 | 0.0315 | -0.0373 | 0.1533 |
| F4 | y | -1.2685 | -0.0164 | 0.1821 | -0.0617 | 0.0509 | -0.0768 |
| F4 | z | 0.2553 | -0.1155 | -0.3365 | 0.1459 | -0.0851 | 0.0322 |
| F5 | x | 0.0987 | -0.0596 | 0.0008 | 0.0056 | -0.0033 | -0.1213 |
| F5 | y | 0.5436 | -0.1047 | -0.2005 | -0.0041 | -0.0005 | 0.0698 |
| F5 | z | 0.2736 | 0.1038 | -0.0880 | 0.1753 | -0.1110 | -0.1731 |
| F6 | x | 0.3041 | 0.2532 | 0.1725 | -0.1700 | -0.0269 | 0.0269 |
| F6 | y | -0.2940 | -0.3509 | -0.2891 | -0.0367 | -0.1692 | -0.1400 |
| F6 | z | -0.6051 | -0.3372 | 0.0779 | -0.0497 | 0.2516 | -0.1093 |
| F7 | x | -0.1530 | 0.1283 | 0.0224 | -0.0269 | 0.0283 | 0.0360 |
| F7 | y | 1.0506 | 0.6441 | 0.3249 | -0.0356 | -0.0353 | -0.0573 |
| F7 | z | -0.8521 | 0.2484 | 0.4071 | -0.1109 | 0.2069 | 0.0281 |
| F8 | x | 0.3823 | 0.1866 | 0.2332 | -0.0405 | -0.0065 | -0.0497 |
| F8 | y | -0.5731 | -0.1406 | -0.1094 | 0.0104 | 0.1161 | 0.0338 |
| F8 | z | -0.4310 | -0.3179 | -0.3943 | 0.0756 | -0.0199 | -0.1390 |
| F9 | x | 0.2704 | 0.0865 | 0.1241 | 0.0623 | 0.0018 | 0.0631 |
| F9 | y | -0.4814 | -0.2041 | -0.1539 | -0.0797 | 0.1005 | 0.1566 |
| F9 | z | -0.0516 | -0.2939 | -0.2204 | 0.2491 | -0.0690 | -0.1380 |
| F10 | x | 1.1552 | 0.3829 | 0.0261 | 0.0963 | 0.1614 | 0.0866 |
| F10 | y | -1.6782 | -0.0781 | 0.3152 | 0.5652 | -0.1401 | 0.5810 |
| F10 | z | -0.7666 | 0.1140 | 0.5328 | 0.3235 | 0.0351 | 0.1436 |
| F11 | x | 0.7721 | 0.5518 | 0.3193 | 0.0018 | -0.0158 | -0.1942 |
| F11 | y | 1.3192 | -0.5215 | -0.2896 | 0.2797 | 0.4076 | 1.1933 |
| F11 | z | -0.2939 | 0.7451 | 0.5752 | 0.0586 | -0.2057 | -0.7837 |
| F12 | x | -0.2523 | 0.0506 | 0.3121 | -0.1032 | -0.1206 | -0.6023 |
| F12 | y | -0.1476 | 0.5641 | 0.0789 | -0.2993 | -0.3603 | -0.9372 |
| F12 | z | -1.6069 | -1.8143 | -0.5753 | 0.5499 | 0.2291 | 0.7566 |
| F13 | x | 1.1408 | 0.8225 | 0.6456 | 0.0105 | 0.0056 | -0.0337 |
| F13 | y | 3.1750 | 0.5891 | 0.6004 | 1.0412 | -0.5086 | -0.5419 |
| F13 | z | -2.8052 | -0.1804 | 0.0983 | -0.8117 | 0.2946 | 0.9793 |
| F14 | x | 3.9654 | -0.6484 | -0.4947 | 0.3639 | -0.6289 | 1.0828 |
| F14 | y | 4.4052 | 1.4707 | 0.2012 | -0.4847 | 0.7516 | 0.2176 |
| F14 | z | -3.2959 | -1.2216 | -1.3738 | -0.0076 | -0.6737 | 1.4274 |
| F15 | x | 0.0172 | 0.0579 | -0.1108 | -0.0615 | -0.0639 | 0.0048 |
| F15 | y | 0.9104 | 0.7912 | 0.2716 | -0.0376 | -0.0905 | -0.1260 |
| F15 | z | -0.3120 | -0.2576 | 0.0943 | -0.1259 | 0.0502 | -0.0257 |
| F16 | x | -0.5866 | -0.6042 | -0.3481 | 0.1522 | 0.0869 | -0.1952 |
| F16 | y | 0.8705 | 0.7299 | 0.3901 | -0.2888 | -0.2776 | -0.1209 |
| F16 | z | -0.4158 | -0.7024 | 0.1852 | -0.2555 | 0.0587 | -0.0528 |
| F17 | x | 0.3598 | -0.1674 | 0.3864 | 0.1711 | 0.3456 | 0.3681 |
| F17 | y | 1.1834 | 1.5036 | 0.9991 | 0.7640 | -0.4056 | -0.4440 |
| F17 | z | 1.2322 | 1.4616 | 2.7351 | 0.9604 | -0.6559 | -0.4441 |
| F18 | x | 0.1722 | -0.1505 | -0.0495 | -0.0435 | 0.2564 | -0.1121 |
| F18 | y | -0.5100 | -0.4751 | -0.6573 | 0.3316 | 0.0064 | -0.1365 |
| F18 | z | 0.0113 | 0.3871 | 1.7387 | -0.0886 | -0.0931 | 0.1313 |
| F19 | x | -0.1059 | 0.0310 | -0.0112 | -0.0509 | -0.1371 | -0.2043 |
| F19 | y | 0.8793 | 0.4246 | 0.3406 | -0.0193 | -0.2263 | -0.1568 |
| F19 | z | 0.9901 | -0.0604 | -0.2297 | 0.0984 | -0.0234 | -0.0580 |
| F20 | x | 0.4228 | -0.0064 | -0.0785 | 0.0612 | -0.1449 | 0.1685 |
| F20 | y | 0.9110 | 0.3190 | 0.1036 | -0.0210 | -0.0833 | -0.2019 |
| F20 | z | 0.4513 | -0.2026 | -0.3579 | 0.0771 | 0.0781 | 0.1746 |
| F21 | x | -9.2177 | -6.8430 | -2.2932 | -2.2299 | 1.0545 | 1.9028 |
| F21 | y | -5.7089 | -2.7684 | -1.4548 | -0.8687 | 0.0326 | -0.3459 |
| F21 | z | -2.3798 | -1.0589 | -1.9720 | -0.5584 | 0.1924 | 0.1055 |
| F22 | x | -0.6316 | -0.0387 | -0.1279 | 0.1704 | -0.0433 | -0.4019 |
| F22 | y | 1.6176 | -0.0130 | 0.2424 | 0.3946 | -0.0999 | -1.6718 |
| F22 | z | -0.1943 | -0.8694 | 0.1032 | 0.3812 | -0.3342 | -1.0315 |
| F23 | x | 0.1517 | -0.0353 | -0.0098 | -0.0093 | -0.2914 | 0.3048 |
| F23 | y | 0.9054 | 0.3501 | 0.4713 | -0.2704 | 0.0176 | 0.0326 |
| F23 | z | -3.5083 | -0.4288 | -1.9397 | 0.2927 | 0.0409 | -0.0434 |
| F24 | x | 1.1250 | -0.8197 | -1.0184 | -0.3759 | -1.5755 | -2.1268 |
| F24 | y | -5.9753 | -2.3434 | -0.8554 | -0.9810 | -0.4517 | -1.0477 |
| F24 | z | -1.3676 | -0.7519 | -0.5878 | -0.3481 | -1.4888 | -1.7136 |
| F25 | x | -2.0814 | -1.0585 | -0.8271 | -1.0122 | 0.9574 | 2.6448 |
| F25 | y | -0.6110 | -0.5577 | 0.0895 | 0.1080 | -0.0190 | -1.0360 |
| F25 | z | -0.4306 | -1.2762 | -0.4421 | -0.9095 | -0.0120 | -0.4795 |
| F26 | x | 1.2441 | 0.4288 | -0.0376 | -0.4829 | 0.5751 | -0.9270 |
| F26 | y | 0.0854 | -0.1623 | 0.1262 | 0.8613 | -0.3225 | 0.6905 |
| F26 | z | -0.2004 | 0.4051 | 0.1484 | -0.5219 | 0.5503 | -1.0753 |
| F27 | x | -4.3548 | 0.0495 | -0.0759 | -0.3670 | -0.7481 | -0.7287 |
| F27 | y | -3.5899 | -3.3909 | -1.3012 | -0.5636 | 1.3913 | 2.1908 |
| F27 | z | 1.2182 | -0.3422 | -0.4048 | -0.4470 | 0.6213 | 1.4397 |
| F28 | x | -5.0566 | -0.0429 | 0.0884 | 0.0512 | 0.0544 | 0.8107 |
| F28 | y | -0.1956 | 2.4455 | 0.8666 | -0.3686 | 0.0213 | 1.5435 |
| F28 | z | -0.2764 | -1.2360 | -1.5407 | 0.4889 | 0.0046 | -1.9335 |
| Mg1 | x | -0.2105 | -0.1158 | -0.2176 | 0.1407 | -0.0723 | 0.1030 |
| Mg1 | y | 0.4760 | -0.0520 | 0.4283 | 0.2168 | 0.2215 | 0.1920 |
| Mg1 | z | -0.4430 | 0.2508 | 0.0115 | -0.2176 | -0.1765 | 0.0703 |
| Mg2 | x | -1.5605 | -0.4099 | -0.4074 | -0.1071 | 0.0856 | -0.1097 |
| Mg2 | y | -3.6067 | -1.4829 | -1.9601 | -0.6688 | 0.4041 | 0.2068 |
| Mg2 | z | 0.0789 | 0.4855 | 0.7287 | 0.5371 | -0.3150 | -0.3351 |
| Mg3 | x | -1.2485 | -0.0778 | -0.2958 | -0.2103 | 0.0220 | 0.0931 |
| Mg3 | y | 2.1788 | 1.2276 | 2.1221 | 0.9500 | -0.4398 | -0.5268 |
| Mg3 | z | -0.7092 | -0.4233 | 0.4822 | -0.2956 | 0.1687 | 0.1694 |
| Mg4 | x | -0.5365 | 0.1914 | 0.2503 | -0.0122 | -0.0214 | -0.0492 |
| Mg4 | y | 1.1054 | 0.5891 | -0.5262 | 0.0926 | -0.2309 | 0.0112 |
| Mg4 | z | -0.0201 | -0.1448 | 0.4856 | -0.0088 | 0.1648 | -0.2075 |
| Mg5 | x | 0.5591 | -0.0049 | -0.0887 | -0.0657 | -0.0044 | -0.0078 |
| Mg5 | y | 1.5586 | 0.4911 | 0.0008 | 0.1136 | 0.1945 | 0.2350 |
| Mg5 | z | -0.9382 | -0.0633 | 0.2091 | -0.1051 | -0.2385 | -0.1877 |
| Mg6 | x | 2.0827 | 0.3224 | 0.7626 | 0.3560 | 0.0117 | -0.0078 |
| Mg6 | y | -1.4374 | -0.4629 | 0.5134 | 0.1310 | 0.1017 | 0.0817 |
| Mg6 | z | -0.8081 | -0.0952 | 1.1671 | 0.5340 | 0.0925 | 0.1406 |
| Mg7 | x | -0.8005 | 0.0651 | -0.0515 | -0.0568 | -0.5134 | -0.8666 |
| Mg7 | y | 2.5403 | 0.7348 | 0.1394 | -0.3186 | -0.4477 | 0.1568 |
| Mg7 | z | 1.5675 | 1.1421 | 0.1331 | 0.0889 | 0.1710 | 0.7393 |
| Mg8 | x | -0.0156 | -0.0284 | -0.0838 | -0.0776 | -0.5201 | 1.0262 |
| Mg8 | y | -0.9713 | 0.0493 | 0.2044 | -0.3911 | 0.0378 | -0.4025 |
| Mg8 | z | 1.1231 | 0.5630 | -0.2389 | -0.6669 | 0.2512 | -0.0074 |
| Mg9 | x | -1.1989 | -1.2684 | -0.0809 | 0.2692 | 0.4810 | -0.2033 |
| Mg9 | y | -1.5225 | -0.7003 | -0.4223 | 0.2650 | 0.5751 | -0.6486 |
| Mg9 | z | 0.9185 | 0.8516 | 0.1581 | 0.4580 | 0.0480 | -0.0754 |
| Mg10 | x | -0.0750 | -0.5903 | -0.1565 | 0.0336 | 0.2042 | -0.5227 |
| Mg10 | y | -2.0585 | -2.3588 | -0.6735 | 0.1303 | -0.0112 | 0.5353 |
| Mg10 | z | 0.4608 | -0.3721 | -0.0691 | 0.2861 | -0.0710 | 0.5222 |
| Sn1 | x | 15.3619 | 10.2669 | 3.3259 | 2.2295 | -2.7233 | -7.4832 |
| Sn1 | y | 2.0258 | 6.0966 | 5.4115 | 0.3575 | 0.8864 | 5.4202 |
| Sn1 | z | -1.7030 | 1.9388 | -0.1000 | 7.4577 | 0.7810 | 2.1504 |
| Sn2 | x | 1.1330 | -1.8381 | 0.3754 | -1.0226 | -0.3598 | 3.7981 |
| Sn2 | y | 4.8960 | 1.9461 | -0.8812 | -0.9400 | -1.9613 | -5.1082 |
| Sn2 | z | -0.8550 | -1.9313 | -7.7959 | -1.0516 | 0.0349 | -4.3842 |
| Sn3 | x | 6.0395 | 0.0457 | -0.1848 | 0.6322 | 7.7379 | 14.3167 |
| Sn3 | y | 45.4953 | 1.8263 | 0.8550 | 3.2082 | -0.4580 | -1.0190 |
| Sn3 | z | 14.4849 | 4.2999 | 5.4385 | -1.3379 | -0.9294 | -2.8183 |
| Sn4 | x | 0.2544 | 0.3669 | 0.6594 | 0.0302 | -4.6930 | -12.8772 |
| Sn4 | y | -35.2465 | -4.3012 | -3.8798 | -1.9301 | -0.5374 | -1.6383 |
| Sn4 | z | -3.7388 | -1.5223 | -2.7520 | -1.9990 | 1.2076 | 1.3037 |
| Sn5 | x | 3.5127 | 2.6759 | 3.0028 | 0.5655 | -0.9697 | -10.3256 |
| Sn5 | y | -15.9033 | -11.6260 | -4.3697 | -4.1287 | 1.3466 | 0.3929 |
| Sn5 | z | 0.3087 | -8.0878 | -3.4099 | -4.1211 | 2.8543 | 2.0631 |
| Sn6 | x | -0.1467 | -0.8414 | -0.6355 | 0.4374 | -0.6011 | 12.7200 |
| Sn6 | y | 12.8037 | 11.3374 | 3.0314 | -1.3945 | -0.9176 | -1.7343 |
| Sn6 | z | 4.0367 | -0.7840 | -0.7572 | 0.4256 | 0.4589 | 1.3249 |
| Sn7 | x | -1.6357 | -0.7144 | -1.1719 | -1.0538 | 0.7716 | -10.9090 |
| Sn7 | y | -13.5896 | -9.6010 | -2.4253 | 1.5009 | 0.4106 | 0.7017 |
| Sn7 | z | 0.6455 | 2.1003 | 2.9556 | -1.1449 | -0.5330 | -0.3660 |
| Sn8 | x | -1.8671 | 1.1972 | -0.4406 | 0.9822 | 0.4327 | 9.1170 |
| Sn8 | y | 13.2381 | 9.7223 | 3.1091 | 1.1629 | -0.9786 | 1.8686 |
| Sn8 | z | -2.9452 | 2.4639 | 1.7003 | 0.0909 | -2.2787 | 0.8829 |

Summing over the atoms with a mode's eigenvector, over the roots of the masses, gives its Raman tensor, in Å²/√amu. A degenerate mode has one for each partner.

| cm⁻¹ | Symmetry | xx | yy | zz | yz | xz | xy |
| --- | --- | --- | --- | --- | --- | --- | --- |
| 37.5 | A | -0.478 | -0.102 | -0.027 | 0.021 | 0.097 | 0.272 |
| 43.9 | A | 0.797 | -0.216 | -0.091 | -0.039 | 0.026 | -0.012 |
| 44.1 | A | 0.471 | 0.091 | 0.125 | 0.112 | 0.006 | 0.025 |
| 51.9 | A | 0.671 | -0.010 | -0.018 | -0.194 | 0.037 | -0.139 |
| 54.9 | A | -0.436 | 0.156 | -0.017 | 0.030 | -0.077 | -0.111 |
| 55.6 | A | -1.771 | 0.312 | 0.037 | 0.125 | -0.135 | -0.392 |
| 62.2 | A | -1.521 | -0.009 | 0.040 | -0.138 | 0.079 | 0.198 |
| 63.9 | A | 0.312 | -0.474 | 0.149 | -0.196 | 0.032 | 0.178 |
| 72.7 | A | 1.635 | 0.058 | -0.137 | -0.042 | 0.060 | 0.122 |
| 74.3 | A | -1.567 | 0.135 | -0.011 | -0.011 | -0.118 | -0.189 |
| 76.4 | A | 0.686 | -0.160 | -0.139 | -0.029 | 0.020 | 0.225 |
| 82.9 | A | 1.027 | 0.204 | 0.130 | 0.335 | 0.146 | 0.271 |
| 85.7 | A | -0.247 | -0.080 | -0.100 | -0.227 | -0.042 | 0.103 |
| 86.9 | A | -0.610 | -0.105 | 0.092 | 0.179 | -0.178 | -0.428 |
| 90.5 | A | -0.050 | -0.117 | 0.093 | 0.234 | 0.268 | 0.024 |
| 93.2 | A | 1.761 | 0.148 | -0.051 | 0.110 | -0.370 | -0.488 |
| 96.2 | A | 0.147 | 0.057 | 0.205 | 0.172 | -0.231 | -0.464 |
| 99.2 | A | -0.007 | 0.120 | -0.205 | 0.043 | 0.023 | -0.120 |
| 101.9 | A | 0.120 | 0.228 | -0.156 | 0.020 | -0.015 | -0.324 |
| 105.3 | A | -0.033 | 0.053 | -0.157 | 0.043 | 0.030 | -0.140 |
| 110.1 | A | -0.267 | 0.038 | 0.062 | 0.055 | -0.180 | -0.261 |
| 116.9 | A | -0.173 | -0.015 | 0.001 | -0.067 | -0.120 | 0.252 |
| 119.4 | A | 0.865 | -0.135 | 0.140 | 0.017 | -0.105 | -0.287 |
| 123.3 | A | 0.731 | 0.124 | -0.058 | 0.101 | -0.198 | 0.079 |
| 124.2 | A | 0.139 | 0.117 | -0.083 | -0.054 | 0.193 | 0.768 |
| 125.4 | A | -0.594 | -0.250 | -0.099 | -0.105 | -0.137 | -0.164 |
| 128.7 | A | 1.009 | 0.115 | 0.062 | 0.039 | 0.010 | -0.340 |
| 130.9 | A | 0.190 | -0.141 | 0.007 | -0.007 | 0.134 | 0.338 |
| 134.6 | A | 0.451 | 0.088 | -0.097 | 0.121 | -0.187 | 0.188 |
| 137.8 | A | -0.463 | 0.067 | 0.134 | 0.022 | -0.042 | 0.318 |
| 140.6 | A | -0.483 | -0.234 | 0.025 | -0.015 | 0.001 | 0.045 |
| 143.7 | A | -0.187 | -0.348 | -0.066 | -0.118 | -0.052 | -0.444 |
| 145.3 | A | 0.434 | 0.225 | -0.049 | 0.165 | -0.043 | 0.159 |
| 149.9 | A | 1.499 | 0.505 | -0.009 | 0.224 | 0.057 | -0.158 |
| 152.8 | A | -0.223 | -0.181 | -0.230 | 0.003 | 0.027 | -0.057 |
| 158.3 | A | -1.496 | -0.291 | -0.286 | -0.217 | -0.068 | -0.580 |
| 159.5 | A | -0.064 | 0.269 | 0.090 | 0.122 | 0.007 | 0.067 |
| 160.6 | A | -1.100 | -0.646 | -0.128 | 0.102 | -0.037 | 0.195 |
| 162.3 | A | 1.211 | 0.231 | -0.191 | -0.169 | 0.037 | -0.492 |
| 165.2 | A | 0.256 | 0.521 | 0.160 | 0.034 | 0.102 | 0.159 |
| 169.2 | A | 0.964 | 0.570 | 0.261 | 0.092 | -0.215 | -0.556 |
| 175.6 | A | 0.128 | -0.075 | -0.058 | 0.082 | -0.159 | -0.209 |
| 177.3 | A | 0.117 | -0.049 | 0.101 | -0.065 | -0.149 | -0.785 |
| 179.4 | A | -0.178 | -0.135 | 0.201 | -0.194 | 0.138 | 0.545 |
| 181.0 | A | 0.540 | 0.421 | 0.222 | 0.088 | -0.008 | 0.741 |
| 183.8 | A | -0.542 | -0.109 | -0.038 | 0.102 | -0.069 | 0.508 |
| 188.2 | A | 1.421 | 0.355 | -0.005 | 0.035 | -0.010 | -0.297 |
| 192.2 | A | 0.032 | -0.187 | -0.056 | -0.038 | 0.208 | 0.450 |
| 195.6 | A | -0.331 | -0.215 | -0.004 | 0.060 | 0.122 | -0.065 |
| 199.6 | A | -0.045 | -0.193 | -0.120 | -0.101 | 0.124 | 0.372 |
| 200.5 | A | 0.144 | -0.164 | 0.112 | 0.094 | 0.120 | 0.173 |
| 202.1 | A | -0.019 | 0.285 | 0.318 | -0.066 | -0.158 | -0.456 |
| 205.4 | A | 0.333 | 0.162 | -0.021 | -0.166 | -0.040 | 0.375 |
| 209.5 | A | -0.885 | -0.928 | -0.503 | -0.115 | 0.286 | 0.750 |
| 213.1 | A | 0.545 | 0.683 | 0.361 | -0.135 | -0.026 | -0.104 |
| 217.7 | A | -0.071 | 0.086 | 0.309 | -0.196 | 0.114 | 0.194 |
| 218.3 | A | -0.800 | -0.760 | -0.359 | 0.049 | 0.268 | -0.021 |
| 222.0 | A | -0.395 | 0.123 | 0.008 | -0.220 | -0.094 | -0.460 |
| 223.5 | A | 0.739 | 0.104 | -0.108 | -0.002 | -0.009 | 0.182 |
| 227.8 | A | -0.137 | 0.032 | 0.022 | 0.000 | -0.063 | -0.104 |
| 233.0 | A | -0.656 | -0.108 | -0.132 | -0.074 | 0.098 | -0.176 |
| 237.4 | A | 0.667 | 0.194 | -0.035 | 0.050 | -0.075 | -0.017 |
| 239.2 | A | -2.363 | -0.275 | 0.010 | -0.017 | -0.122 | 0.287 |
| 240.6 | A | -0.251 | -0.468 | -0.142 | -0.019 | 0.177 | 0.308 |
| 243.6 | A | 0.599 | 0.668 | 0.485 | 0.086 | -0.067 | 0.095 |
| 249.8 | A | -0.319 | -0.084 | 0.018 | -0.180 | 0.141 | 0.250 |
| 250.4 | A | -0.204 | -0.111 | -0.014 | -0.025 | -0.043 | 0.094 |
| 253.2 | A | -0.976 | -0.509 | -0.505 | -0.135 | 0.068 | 0.126 |
| 256.7 | A | 0.358 | -0.059 | -0.179 | 0.019 | -0.018 | 0.142 |
| 260.6 | A | -0.088 | -0.122 | -0.194 | -0.082 | -0.026 | -0.124 |
| 265.1 | A | -0.883 | -0.299 | -0.273 | -0.119 | 0.111 | -0.155 |
| 266.0 | A | 0.155 | 0.112 | 0.203 | 0.179 | -0.074 | -0.137 |
| 270.2 | A | 0.243 | -0.008 | 0.172 | 0.018 | -0.109 | -0.237 |
| 272.2 | A | 1.190 | 0.517 | 0.497 | 0.067 | 0.072 | 0.181 |
| 275.9 | A | -0.081 | 0.185 | 0.024 | 0.078 | 0.146 | 0.085 |
| 281.9 | A | 1.319 | 0.569 | 0.539 | 0.218 | -0.261 | -0.083 |
| 283.8 | A | -0.846 | -0.040 | -0.036 | -0.004 | 0.007 | 0.222 |
| 292.2 | A | -0.312 | -0.298 | -0.203 | 0.007 | 0.069 | -0.281 |
| 293.1 | A | -0.288 | 0.042 | -0.273 | 0.058 | 0.062 | 0.116 |
| 295.1 | A | 0.939 | 0.399 | 0.299 | 0.137 | -0.055 | 0.401 |
| 298.7 | A | -0.071 | 0.064 | -0.132 | -0.034 | 0.004 | 0.095 |
| 301.7 | A | 0.334 | 0.133 | -0.104 | -0.013 | -0.028 | 0.224 |
| 304.0 | A | 0.274 | -0.190 | -0.010 | -0.083 | 0.069 | -0.250 |
| 309.3 | A | -0.331 | 0.022 | -0.052 | -0.157 | -0.010 | 0.365 |
| 311.7 | A | 0.391 | 0.092 | -0.066 | 0.051 | -0.124 | -0.039 |
| 312.8 | A | -0.138 | -0.285 | 0.022 | -0.006 | -0.043 | -0.274 |
| 313.2 | A | 0.372 | 0.085 | -0.109 | -0.142 | -0.031 | -0.021 |
| 316.5 | A | 0.408 | 0.242 | 0.034 | -0.063 | -0.109 | 0.031 |
| 321.3 | A | -0.512 | -0.102 | 0.071 | 0.058 | -0.066 | -0.138 |
| 324.7 | A | -0.414 | 0.067 | 0.058 | 0.058 | -0.107 | -0.374 |
| 329.9 | A | -0.020 | -0.160 | -0.292 | -0.021 | 0.105 | -0.192 |
| 331.6 | A | -0.505 | -0.136 | -0.091 | 0.042 | -0.005 | 0.390 |
| 333.8 | A | -0.186 | -0.074 | 0.049 | -0.066 | 0.107 | 0.458 |
| 339.8 | A | 0.105 | 0.146 | 0.121 | 0.112 | 0.095 | 0.749 |
| 347.1 | A | -0.262 | -0.345 | -0.162 | -0.392 | 0.152 | 0.007 |
| 348.6 | A | 0.110 | 0.138 | 0.052 | -0.025 | -0.120 | -0.560 |
| 350.9 | A | 0.168 | 0.396 | 0.132 | 0.297 | 0.086 | 0.645 |
| 354.7 | A | -0.257 | -0.175 | -0.097 | -0.132 | -0.006 | 0.432 |
| 358.1 | A | 0.360 | -0.223 | -0.091 | -0.080 | 0.139 | 0.253 |
| 362.7 | A | 0.176 | -0.276 | -0.150 | -0.133 | 0.045 | -0.367 |
| 364.8 | A | -0.141 | -0.039 | -0.169 | -0.074 | -0.371 | -0.593 |
| 370.1 | A | 0.020 | -0.147 | -0.075 | -0.063 | -0.276 | -0.341 |
| 375.0 | A | -0.061 | 0.310 | 0.023 | -0.034 | -0.028 | 0.053 |
| 380.2 | A | -0.031 | -0.147 | -0.112 | -0.066 | -0.002 | -0.020 |
| 381.3 | A | -0.486 | -0.027 | -0.048 | -0.048 | -0.066 | 0.266 |
| 383.5 | A | 0.073 | 0.319 | 0.139 | -0.097 | 0.030 | 0.043 |
| 387.2 | A | 0.400 | 0.109 | 0.167 | 0.195 | 0.224 | 0.447 |
| 390.7 | A | 0.579 | 0.438 | 0.246 | 0.273 | -0.029 | 0.002 |
| 397.9 | A | 0.443 | -0.033 | 0.050 | 0.112 | 0.158 | 0.197 |
| 407.3 | A | -0.377 | -0.027 | 0.207 | 0.065 | -0.054 | 0.032 |
| 408.3 | A | 0.540 | 0.429 | 0.337 | 0.216 | -0.051 | -0.085 |
| 411.0 | A | -0.607 | -0.374 | -0.008 | 0.002 | -0.091 | -0.246 |
| 417.4 | A | 0.379 | 0.450 | 0.422 | 0.103 | -0.120 | -0.615 |
| 419.9 | A | -0.480 | -0.239 | -0.312 | 0.043 | 0.003 | -0.190 |
| 420.3 | A | 0.468 | 0.376 | 0.430 | 0.122 | 0.037 | 0.169 |
| 425.9 | A | 0.331 | 0.238 | 0.055 | 0.191 | 0.131 | 0.386 |
| 428.4 | A | -1.314 | -0.828 | -0.455 | -0.442 | 0.090 | 0.264 |
| 431.1 | A | 0.138 | -0.033 | 0.236 | 0.020 | 0.101 | 0.036 |
| 432.8 | A | -1.521 | -0.534 | -0.201 | -0.095 | 0.022 | 0.147 |
| 436.3 | A | -0.381 | -0.259 | -0.096 | -0.155 | -0.039 | -0.067 |
| 440.9 | A | -0.100 | -0.058 | -0.115 | -0.036 | 0.027 | -0.067 |
| 442.6 | A | -0.041 | -0.104 | -0.055 | 0.049 | 0.051 | -0.059 |
| 448.5 | A | 0.313 | -0.072 | -0.083 | 0.235 | -0.130 | 0.024 |
| 452.3 | A | -0.169 | -0.025 | -0.151 | -0.130 | -0.058 | -0.127 |
| 453.6 | A | -0.372 | -0.212 | -0.137 | 0.085 | 0.161 | 0.363 |
| 459.6 | A | -0.550 | -0.197 | 0.109 | 0.100 | -0.026 | -0.005 |
| 463.4 | A | 0.155 | 0.106 | 0.156 | 0.148 | 0.024 | 0.067 |
| 466.7 | A | -0.603 | -0.279 | -0.304 | -0.105 | 0.067 | 0.094 |
| 472.8 | A | 0.516 | 0.339 | 0.110 | -0.109 | 0.059 | -0.212 |
| 479.0 | A | -1.071 | -0.261 | 0.076 | 0.038 | -0.021 | -0.231 |
| 481.8 | A | -0.549 | -0.073 | 0.098 | -0.016 | 0.060 | -0.150 |
| 489.0 | A | -0.719 | -0.442 | -0.149 | -0.024 | -0.066 | -0.264 |
| 492.8 | A | 0.672 | 0.471 | 0.034 | -0.208 | 0.101 | 0.197 |
| 496.6 | A | -0.420 | 0.087 | 0.281 | 0.031 | -0.089 | 0.000 |
| 509.8 | A | 0.886 | 0.622 | 0.476 | 0.195 | -0.185 | -0.155 |
| 511.1 | A | -1.212 | -0.431 | -0.174 | -0.160 | -0.014 | 0.114 |
| 519.3 | A | 0.266 | 0.304 | 0.073 | 0.124 | 0.052 | -0.088 |
| 524.6 | A | 1.206 | 0.715 | 0.384 | 0.127 | -0.193 | -0.500 |
| 527.2 | A | 0.383 | 0.263 | -0.092 | 0.192 | -0.074 | -0.200 |
| 531.5 | A | -0.405 | -0.384 | -0.238 | -0.207 | 0.054 | -0.245 |
| 547.9 | A | 0.250 | 0.544 | 0.181 | 0.096 | -0.014 | -0.013 |
| 552.5 | A | -0.546 | -0.301 | -0.157 | -0.055 | 0.058 | -0.005 |
| 574.2 | A | 0.093 | 0.432 | 0.268 | 0.080 | -0.102 | 0.571 |
| 584.5 | A | -1.497 | -0.951 | -0.464 | -0.172 | 0.233 | 0.056 |
| 591.8 | A | 0.253 | 0.083 | -0.032 | -0.068 | 0.074 | 0.018 |
| 601.6 | A | 0.842 | 0.595 | 0.285 | -0.047 | 0.167 | 0.110 |
| 650.6 | A | 1.062 | -0.601 | -0.913 | -0.657 | 0.180 | 0.098 |

#### The lines of a powder

A powder sees only a tensor's mean a and its anisotropy γ, summed in squares over any partners. The activity, here for each primitive cell, is 45a² + 7γ², and the depolarisation ratio is 3γ²/(45a² + 4γ²), which is 0.75 unless the mode keeps the whole symmetry. For the strongest line, at 56 cm⁻¹ (A), a² = 0.2246 and γ² = 4.4039 Å⁴/amu, so 45a² + 7γ² = 40.93. A line's area is the activity times (ν₀ − ν)⁴ (n + 1)/ν, where ν₀ is the laser's 18,797 cm⁻¹ and n is the mode's occupation, here 3.273 at 300 K. These modes include polar ones. Light that is sent straight back makes a wave along its own path, whose field mixes those modes and moves some of their scattering to other frequencies. So the waves were found for 300 directions, and each one's scattering was shared among the modes that it is made of, with a weight of 1/(1 + (Δ/15 cm⁻¹)⁴) for its distance Δ from each. That usually lowers a polar line's activity, and mixing can raise it. The depolarisation ratios are those of the plain tensors. For this line the activity that is seen becomes 39.32. As the share of the light that is sent straight back, this line's is 316 × 10⁻⁹ per cm and steradian.

| cm⁻¹ | Symmetry | a² | γ² | Activity (Å⁴/amu) | Activity seen | Depolarisation | Area (strongest = 100) | Kinetic energy and motion |
| --- | --- | --- | --- | --- | --- | --- | --- | --- |
| 37.5 | A | 0.0410 | 0.427 | 4.83 | 4.84 | 0.36 | 26.0 | Sn 56%, F 34% |
| 43.9 | A | 0.0267 | 0.922 | 7.65 | 7.55 | 0.57 | 30.1 | Sn 69%, F 26% |
| 44.1 | A | 0.0524 | 0.172 | 3.56 | 4.19 | 0.17 | 16.5 | Sn 62%, F 27% |
| 51.9 | A | 0.0460 | 0.643 | 6.57 | 6.61 | 0.42 | 19.1 | Sn 78% |
| 54.9 | A | 0.0098 | 0.335 | 2.79 | 4.23 | 0.56 | 11.0 | F 45%, Sn 42% |
| 55.6 | A | 0.225 | 4.40 | 40.9 | 39.3 | 0.48 | 100.0 | Sn 60%, F 26% |
| 62.2 | A | 0.247 | 2.55 | 29.0 | 28.6 | 0.36 | 59.0 | Sn 61%, F 32% |
| 63.9 | A | 0 | 0.729 | 5.10 | 5.19 | 0.75 | 10.2 | Sn 69%, F 24% |
| 72.7 | A | 0.269 | 2.89 | 32.4 | 31.7 | 0.37 | 48.8 | Sn 76%, F 22% |
| 74.3 | A | 0.232 | 2.82 | 30.1 | 30.7 | 0.39 | 45.4 | Sn 54%, F 36% |
| 76.4 | A | 0.0167 | 0.855 | 6.73 | 8.55 | 0.62 | 12.0 | Sn 70%, F 22% |
| 82.9 | A | 0.206 | 1.36 | 18.8 | 18.2 | 0.28 | 22.0 | Sn 64%, F 30% |
| 85.7 | A | 0.0202 | 0.217 | 2.42 | 3.32 | 0.37 | 3.8 | Sn 52%, F 41% |
| 86.9 | A | 0.0431 | 1.13 | 9.88 | 9.06 | 0.53 | 10.1 | Sn 53%, F 31% |
| 90.5 | A | 0.0006 | 0.415 | 2.94 | 4.13 | 0.74 | 4.3 | Sn 53%, F 36% |
| 93.2 | A | 0.384 | 4.12 | 46.1 | 43.9 | 0.37 | 42.9 | Sn 48%, F 42% |
| 96.2 | A | 0.0186 | 0.911 | 7.22 | 6.49 | 0.61 | 6.0 | Sn 51%, F 40% |
| 99.2 | A | 0.0009 | 0.131 | 0.956 | 1.73 | 0.69 | 1.5 | Sn 70%, F 25% |
| 101.9 | A | 0.0041 | 0.434 | 3.23 | 3.13 | 0.68 | 2.6 | F 45%, Sn 44% |
| 105.3 | A | 0.0021 | 0.100 | 0.797 | 0.742 | 0.61 | 0.6 | Sn 47%, F 44% |
| 110.1 | A | 0.0031 | 0.411 | 3.02 | 2.67 | 0.69 | 1.9 | F 64%, Sn 24% |
| 116.9 | A | 0.0039 | 0.275 | 2.10 | 2.83 | 0.65 | 1.8 | Sn 45%, F 43% |
| 119.4 | A | 0.0840 | 1.08 | 11.4 | 12.0 | 0.40 | 7.5 | F 52%, Sn 36% |
| 123.3 | A | 0.0706 | 0.678 | 7.92 | 9.22 | 0.35 | 5.5 | F 48%, Sn 46% |
| 124.2 | A | 0.0033 | 1.94 | 13.7 | 11.0 | 0.74 | 6.4 | F 58%, Sn 30% |
| 125.4 | A | 0.0986 | 0.363 | 6.98 | 8.61 | 0.19 | 5.0 | F 60%, Sn 20%, Mg 16% |
| 128.7 | A | 0.156 | 1.20 | 15.4 | 14.2 | 0.30 | 7.8 | F 56%, Sn 33% |
| 130.9 | A | 0.0004 | 0.479 | 3.37 | 3.69 | 0.74 | 2.0 | F 61%, Sn 20%, Mg 16% |
| 134.6 | A | 0.0218 | 0.488 | 4.39 | 4.27 | 0.50 | 2.2 | F 71%, Sn 16% |
| 137.8 | A | 0.0076 | 0.630 | 4.75 | 3.43 | 0.66 | 1.7 | F 56%, Sn 29% |
| 140.6 | A | 0.0533 | 0.201 | 3.80 | 3.86 | 0.19 | 1.8 | F 75% |
| 143.7 | A | 0.0402 | 0.700 | 6.71 | 7.60 | 0.46 | 3.4 | F 67%, Sn 21% |
| 145.3 | A | 0.0413 | 0.340 | 4.23 | 7.38 | 0.32 | 3.3 | F 57%, Sn 27% |
| 149.9 | A | 0.442 | 2.00 | 33.9 | 28.5 | 0.22 | 12.1 | F 59%, Sn 31% |
| 152.8 | A | 0.0447 | 0.0142 | 2.11 | 3.25 | 0.02 | 1.3 | F 67%, Mg 16% |
| 158.3 | A | 0.477 | 2.62 | 39.8 | 29.7 | 0.25 | 11.4 | F 48%, Sn 39% |
| 159.5 | A | 0.0097 | 0.141 | 1.42 | 11.5 | 0.42 | 4.4 | F 68% |
| 160.6 | A | 0.390 | 0.858 | 23.6 | 20.8 | 0.12 | 7.8 | F 71% |
| 162.3 | A | 0.174 | 2.37 | 24.4 | 24.0 | 0.41 | 8.8 | F 73% |
| 165.2 | A | 0.0976 | 0.215 | 5.90 | 8.73 | 0.12 | 3.1 | F 65%, Sn 18% |
| 169.2 | A | 0.358 | 1.46 | 26.3 | 26.1 | 0.20 | 9.0 | F 61%, Mg 19%, Sn 15% |
| 175.6 | A | 0 | 0.265 | 1.86 | 3.02 | 0.75 | 1.0 | F 78% |
| 177.3 | A | 0.0032 | 1.96 | 13.8 | 11.0 | 0.74 | 3.5 | F 71%, Mg 16% |
| 179.4 | A | 0.0014 | 1.19 | 8.40 | 11.7 | 0.74 | 3.7 | F 70%, Sn 18% |
| 181.0 | A | 0.156 | 1.75 | 19.2 | 17.3 | 0.37 | 5.3 | F 68%, Sn 19% |
| 183.8 | A | 0.0528 | 1.04 | 9.68 | 12.6 | 0.48 | 3.8 | F 71%, Sn 17% |
| 188.2 | A | 0.349 | 1.92 | 29.1 | 24.9 | 0.25 | 7.1 | F 75% |
| 192.2 | A | 0.0049 | 0.777 | 5.66 | 6.59 | 0.70 | 1.8 | F 60%, Mg 26% |
| 195.6 | A | 0.0336 | 0.150 | 2.56 | 2.81 | 0.21 | 0.8 | F 65%, Mg 27% |
| 199.6 | A | 0.0143 | 0.509 | 4.21 | 3.82 | 0.57 | 1.0 | F 74%, Mg 18% |
| 200.5 | A | 0.0010 | 0.246 | 1.76 | 3.11 | 0.72 | 0.8 | F 73%, Mg 19% |
| 202.1 | A | 0.0379 | 0.817 | 7.42 | 9.74 | 0.49 | 2.5 | F 56%, Sn 29% |
| 205.4 | A | 0.0249 | 0.603 | 5.34 | 8.47 | 0.51 | 2.1 | F 61%, Mg 25% |
| 209.5 | A | 0.596 | 2.14 | 41.8 | 35.3 | 0.18 | 8.5 | F 64%, Sn 26% |
| 213.1 | A | 0.280 | 0.168 | 13.8 | 15.1 | 0.04 | 3.5 | F 60%, Sn 23% |
| 217.7 | A | 0.0117 | 0.376 | 3.16 | 4.76 | 0.56 | 1.1 | F 55%, Sn 26%, Mg 17% |
| 218.3 | A | 0.409 | 0.403 | 21.2 | 18.4 | 0.06 | 4.2 | F 60%, Sn 21% |
| 222.0 | A | 0.0077 | 1.03 | 7.55 | 7.11 | 0.69 | 1.6 | F 72% |
| 223.5 | A | 0.0599 | 0.682 | 7.47 | 6.65 | 0.38 | 1.4 | F 76% |
| 227.8 | A | 0.0008 | 0.0711 | 0.533 | 3.22 | 0.67 | 0.7 | F 82% |
| 233.0 | A | 0.0891 | 0.426 | 6.99 | 5.69 | 0.22 | 1.2 | F 64% |
| 237.4 | A | 0.0758 | 0.410 | 6.28 | 10.5 | 0.24 | 2.1 | F 76%, Mg 18% |
| 239.2 | A | 0.767 | 5.33 | 71.8 | 48.7 | 0.29 | 9.5 | F 69% |
| 240.6 | A | 0.0823 | 0.462 | 6.94 | 19.6 | 0.25 | 3.8 | F 74% |
| 243.6 | A | 0.341 | 0.0878 | 16.0 | 15.2 | 0.02 | 2.9 | F 66%, O 15% |
| 249.8 | A | 0.0165 | 0.434 | 3.78 | 3.39 | 0.53 | 0.6 | F 84% |
| 250.4 | A | 0.0120 | 0.0612 | 0.970 | 1.47 | 0.23 | 0.3 | F 63%, Mg 22% |
| 253.2 | A | 0.440 | 0.335 | 22.2 | 23.2 | 0.05 | 4.1 | F 80% |
| 256.7 | A | 0.0016 | 0.301 | 2.18 | 2.08 | 0.71 | 0.4 | F 68%, Mg 23% |
| 260.6 | A | 0.0181 | 0.0772 | 1.35 | 1.54 | 0.21 | 0.3 | F 68%, Mg 24% |
| 265.1 | A | 0.235 | 0.508 | 14.1 | 13.3 | 0.12 | 2.2 | F 73%, Mg 22% |
| 266.0 | A | 0.0246 | 0.176 | 2.34 | 3.45 | 0.29 | 0.6 | F 63%, Mg 30% |
| 270.2 | A | 0.0184 | 0.255 | 2.61 | 4.20 | 0.41 | 0.7 | F 87% |
| 272.2 | A | 0.540 | 0.595 | 28.5 | 24.4 | 0.07 | 3.9 | F 81% |
| 275.9 | A | 0.0018 | 0.158 | 1.19 | 1.49 | 0.66 | 0.2 | F 76%, Mg 18% |
| 281.9 | A | 0.655 | 0.955 | 36.1 | 33.3 | 0.09 | 5.0 | F 73%, Mg 16% |
| 283.8 | A | 0.0945 | 0.800 | 9.85 | 15.1 | 0.32 | 2.2 | F 60%, Mg 29%; stretches Mg–F |
| 292.2 | A | 0.0734 | 0.262 | 5.14 | 4.87 | 0.18 | 0.7 | F 50%, Mg 32% |
| 293.1 | A | 0.0300 | 0.166 | 2.51 | 3.41 | 0.25 | 0.5 | F 85% |
| 295.1 | A | 0.298 | 0.904 | 19.7 | 16.7 | 0.16 | 2.3 | F 50%, O 23%, Mg 21% |
| 298.7 | A | 0.0021 | 0.0611 | 0.524 | 0.616 | 0.54 | 0.1 | F 61%, Mg 35% |
| 301.7 | A | 0.0146 | 0.298 | 2.74 | 3.26 | 0.48 | 0.4 | F 70%, Mg 20% |
| 304.0 | A | 0.0006 | 0.386 | 2.73 | 2.63 | 0.74 | 0.4 | F 64%, O 18% |
| 309.3 | A | 0.0145 | 0.577 | 4.69 | 5.08 | 0.58 | 0.7 | F 67%, Mg 27% |
| 311.7 | A | 0.0193 | 0.221 | 2.41 | 2.45 | 0.38 | 0.3 | F 71%, Mg 22% |
| 312.8 | A | 0.0178 | 0.302 | 2.91 | 2.57 | 0.45 | 0.3 | F 61%, Mg 34% |
| 313.2 | A | 0.0135 | 0.240 | 2.29 | 2.48 | 0.46 | 0.3 | F 57%, Mg 38% |
| 316.5 | A | 0.0519 | 0.156 | 3.43 | 3.29 | 0.16 | 0.4 | F 73%, Mg 22%; stretches Mg–F |
| 321.3 | A | 0.0328 | 0.349 | 3.92 | 3.99 | 0.36 | 0.5 | F 67%, Mg 27% |
| 324.7 | A | 0.0093 | 0.690 | 5.25 | 4.59 | 0.65 | 0.6 | F 68%, Mg 28% |
| 329.9 | A | 0.0248 | 0.201 | 2.52 | 2.40 | 0.31 | 0.3 | F 63%, Mg 30% |
| 331.6 | A | 0.0596 | 0.616 | 7.00 | 8.50 | 0.36 | 1.0 | F 57%, Mg 29% |
| 333.8 | A | 0.0050 | 0.717 | 5.25 | 3.61 | 0.70 | 0.4 | F 62%, Mg 32%; stretches Mg–F |
| 339.8 | A | 0.0155 | 1.75 | 12.9 | 11.4 | 0.68 | 1.3 | F 52%, Mg 39% |
| 347.1 | A | 0.0658 | 0.556 | 6.86 | 6.86 | 0.32 | 0.8 | F 68%, Mg 26% |
| 348.6 | A | 0.0100 | 0.993 | 7.40 | 8.61 | 0.67 | 0.9 | F 69%, Mg 25% |
| 350.9 | A | 0.0537 | 1.60 | 13.6 | 12.0 | 0.54 | 1.3 | F 57%, Mg 35% |
| 354.7 | A | 0.0311 | 0.631 | 5.81 | 5.51 | 0.48 | 0.6 | F 55%, Mg 39%; stretches Mg–F |
| 358.1 | A | 0.0002 | 0.550 | 3.86 | 4.89 | 0.75 | 0.5 | F 64%, Mg 31%; stretches Mg–F |
| 362.7 | A | 0.0070 | 0.626 | 4.69 | 5.67 | 0.67 | 0.6 | F 52%, Mg 35% |
| 364.8 | A | 0.0135 | 1.50 | 11.1 | 9.79 | 0.68 | 1.0 | F 71%, Mg 26%; stretches Mg–F |
| 370.1 | A | 0.0045 | 0.610 | 4.48 | 4.30 | 0.69 | 0.4 | F 65%, Mg 31%; stretches Mg–F |
| 375.0 | A | 0.0082 | 0.127 | 1.26 | 2.87 | 0.43 | 0.3 | F 58%, Mg 38%; stretches Mg–F |
| 380.2 | A | 0.0093 | 0.0252 | 0.596 | 0.994 | 0.15 | 0.1 | F 61%, Mg 37%; stretches Mg–F |
| 381.3 | A | 0.0350 | 0.435 | 4.62 | 3.61 | 0.39 | 0.3 | F 52%, Mg 44%; stretches Mg–F |
| 383.5 | A | 0.0314 | 0.0854 | 2.01 | 1.83 | 0.15 | 0.2 | F 61%, Mg 37%; stretches Mg–F |
| 387.2 | A | 0.0508 | 0.935 | 8.83 | 7.21 | 0.47 | 0.7 | F 57%, Mg 35%; stretches Mg–F |
| 390.7 | A | 0.177 | 0.309 | 10.1 | 8.18 | 0.10 | 0.8 | F 67%, Mg 29%; stretches Mg–F |
| 397.9 | A | 0.0236 | 0.423 | 4.02 | 3.75 | 0.46 | 0.3 | F 52%, Mg 39%; stretches Mg–F |
| 407.3 | A | 0.0043 | 0.283 | 2.18 | 3.18 | 0.64 | 0.3 | F 53%, Mg 39%; stretches Mg–F |
| 408.3 | A | 0.190 | 0.200 | 9.93 | 6.53 | 0.06 | 0.6 | F 49%, Mg 43%; stretches Mg–F |
| 411.0 | A | 0.109 | 0.480 | 8.25 | 7.09 | 0.21 | 0.6 | F 53%, Mg 38%; stretches Mg–F |
| 417.4 | A | 0.174 | 1.21 | 16.3 | 15.5 | 0.29 | 1.3 | F 59%, Mg 29%; stretches Mg–F |
| 419.9 | A | 0.118 | 0.160 | 6.43 | 8.18 | 0.08 | 0.7 | F 52%, Mg 39%; stretches Mg–F |
| 420.3 | A | 0.180 | 0.141 | 9.10 | 9.83 | 0.05 | 0.8 | F 51%, Mg 43%; stretches Mg–F |
| 425.9 | A | 0.0433 | 0.667 | 6.62 | 7.86 | 0.43 | 0.6 | F 68%, Mg 27%; stretches Mg–F |
| 428.4 | A | 0.750 | 1.38 | 43.4 | 42.7 | 0.11 | 3.5 | F 68%, Mg 15% |
| 431.1 | A | 0.0130 | 0.0915 | 1.23 | 10.5 | 0.29 | 0.9 | F 48%, Mg 44%; stretches Mg–F |
| 432.8 | A | 0.566 | 1.51 | 36.0 | 14.7 | 0.14 | 1.2 | F 46%, O 30%, Mg 21%; stretches Mg–F |
| 436.3 | A | 0.0601 | 0.151 | 3.76 | 6.19 | 0.14 | 0.5 | F 45%, O 30%, Mg 22%; stretches Mg–F |
| 440.9 | A | 0.0083 | 0.0223 | 0.529 | 1.46 | 0.14 | 0.1 | F 61%, Mg 35%; stretches Mg–F |
| 442.6 | A | 0.0044 | 0.0286 | 0.400 | 2.79 | 0.27 | 0.2 | O 40%, F 31%, Mg 27%; stretches Mg–F |
| 448.5 | A | 0.0028 | 0.370 | 2.72 | 2.94 | 0.69 | 0.2 | F 66%, Mg 25%; stretches Mg–F |
| 452.3 | A | 0.0132 | 0.128 | 1.49 | 1.75 | 0.35 | 0.1 | F 65%, Mg 25%; stretches Mg–F |
| 453.6 | A | 0.0578 | 0.538 | 6.37 | 4.68 | 0.34 | 0.4 | F 65%, Mg 27%; stretches Mg–F |
| 459.6 | A | 0.0452 | 0.359 | 4.55 | 4.12 | 0.31 | 0.3 | F 59%, Mg 38%; stretches Mg–F |
| 463.4 | A | 0.0192 | 0.0831 | 1.45 | 4.24 | 0.21 | 0.3 | F 59%, Mg 38%; stretches Mg–F |
| 466.7 | A | 0.156 | 0.171 | 8.23 | 5.66 | 0.07 | 0.4 | F 56%, Mg 34%; stretches Mg–F |
| 472.8 | A | 0.103 | 0.305 | 6.79 | 8.82 | 0.16 | 0.6 | F 61%, Mg 26%; stretches Mg–F |
| 479.0 | A | 0.175 | 1.21 | 16.4 | 12.4 | 0.29 | 0.9 | F 57%, Mg 31%; stretches Mg–F |
| 481.8 | A | 0.0306 | 0.417 | 4.29 | 6.08 | 0.41 | 0.4 | F 52%, Mg 37%; stretches Mg–F |
| 489.0 | A | 0.191 | 0.468 | 11.9 | 10.2 | 0.13 | 0.7 | F 51%, Mg 39%; stretches Mg–F |
| 492.8 | A | 0.154 | 0.596 | 11.1 | 9.97 | 0.19 | 0.7 | F 57%, Mg 38%; stretches Mg–F |
| 496.6 | A | 0.0003 | 0.420 | 2.96 | 6.97 | 0.74 | 0.5 | F 46%, Mg 28%, O 24%; stretches Mg–F |
| 509.8 | A | 0.438 | 0.418 | 22.6 | 24.3 | 0.06 | 1.6 | F 52%, O 30%, Mg 16%; stretches Mg–F |
| 511.1 | A | 0.367 | 0.992 | 23.5 | 14.9 | 0.15 | 1.0 | O 63%, F 23% |
| 519.3 | A | 0.0459 | 0.123 | 2.93 | 5.03 | 0.14 | 0.3 | F 52%, Mg 31%, O 16%; stretches Mg–F |
| 524.6 | A | 0.590 | 1.43 | 36.5 | 26.5 | 0.13 | 1.6 | F 48%, O 29%, Mg 22%; stretches Mg–F |
| 527.2 | A | 0.0341 | 0.430 | 4.55 | 8.19 | 0.40 | 0.5 | F 42%, O 34%, Mg 22%; stretches Mg–F |
| 531.5 | A | 0.117 | 0.342 | 7.67 | 8.28 | 0.15 | 0.5 | F 52%, Mg 34%; stretches Mg–F |
| 547.9 | A | 0.106 | 0.140 | 5.73 | 4.12 | 0.08 | 0.2 | F 65%, Mg 31%; stretches Mg–F |
| 552.5 | A | 0.112 | 0.135 | 5.98 | 8.31 | 0.07 | 0.5 | F 56%, Mg 39%; stretches Mg–F |
| 574.2 | A | 0.0697 | 1.12 | 11.0 | 16.3 | 0.44 | 0.9 | O 76% |
| 584.5 | A | 0.943 | 1.06 | 49.9 | 24.6 | 0.07 | 1.3 | O 64%, F 21% |
| 591.8 | A | 0.0103 | 0.0929 | 1.11 | 10.5 | 0.33 | 0.6 | F 49%, Mg 36%; stretches Mg–F |
| 601.6 | A | 0.330 | 0.361 | 17.4 | 18.0 | 0.07 | 0.9 | O 61%, F 21% |
| 650.6 | A | 0.0227 | 4.80 | 34.6 | 29.4 | 0.71 | 1.4 | O 79% |

The Raman tensors are static ones, which hold for a laser well below the crystal's electronic transitions. On its k-mesh, r²SCAN+rVV10 gives 2.66 eV for both the gap and the smallest direct gap. The r²SCAN run for the field gives a gap of 2.68 eV on its own mesh. The laser's 2.33 eV is 0.33 eV below the smallest calculated gap, where the approach to resonance can already strengthen some lines more than others.

These gaps are only a guide to where absorption starts, since semilocal functionals tend to make gaps too small, a k-mesh can miss the band edges, and excitons are left out. The modes' frequencies and symmetries don't depend on the laser, but the strengths are those of scattering far from resonance, and a spectrum measured with this laser may have different ones.

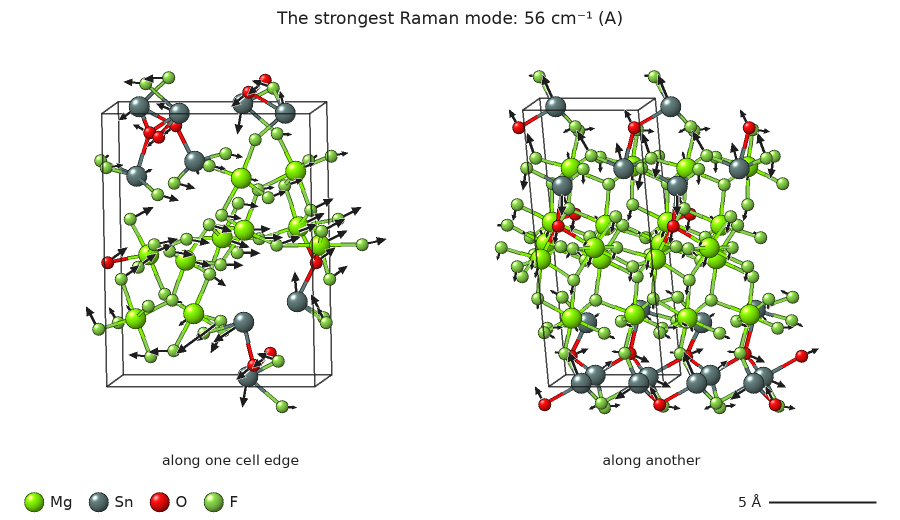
The strongest Raman mode of ordering F1-4 (P1), at 56 cm⁻¹ (A). Its kinetic energy and motion: Sn 60%, F 26%. The arrows give the atoms' displacements, much enlarged and seen along two edges of the cell. Those under 15% of the largest are left out.

With each line a Lorentzian of 6 cm⁻¹, an assumed width, the spectrum's peaks are as follows, in % of the tallest.

| cm⁻¹ | Height |
| --- | --- |
| 38 | 30.0 |
| 44 | 46.7 |
| 56 | 100.0 |
| 62 | 70.7 |
| 74 | 78.4 |
| 83 | 34.1 |
| 93 | 42.3 |
| 110 | 6.3 |
| 124 | 17.2 |
| 150 | 14.1 |
| 160 | 22.4 |
| 168 | 12.2 |
| 180 | 11.4 |
| 188 | 9.2 |
| 210 | 9.6 |
| 218 | 6.9 |
| 240 | 12.1 |
| 253 | 4.8 |
| 266 | 3.5 |
| 272 | 4.5 |
| 282 | 5.8 |
| 294 | 3.0 |
| 312 | 1.5 |
| 324 | 1.2 |
| 332 | 1.6 |
| 340 | 1.6 |
| 350 | 2.2 |
| 364 | 1.5 |
| 388 | 1.1 |
| 390 | 1.1 |
| 398 | 0.7 |
| 410 | 1.3 |
| 420 | 2.4 |
| 429 | 3.8 |
| 453 | 0.7 |
| 466 | 0.7 |
| 473 | 0.8 |
| 479 | 1.1 |
| 490 | 1.0 |
| 492 | 1.0 |
| 510 | 2.0 |
| 525 | 1.7 |
| 552 | 0.5 |
| 574 | 0.8 |
| 584 | 1.1 |
| 592 | 0.7 |
| 602 | 0.8 |
| 650 | 1.0 |

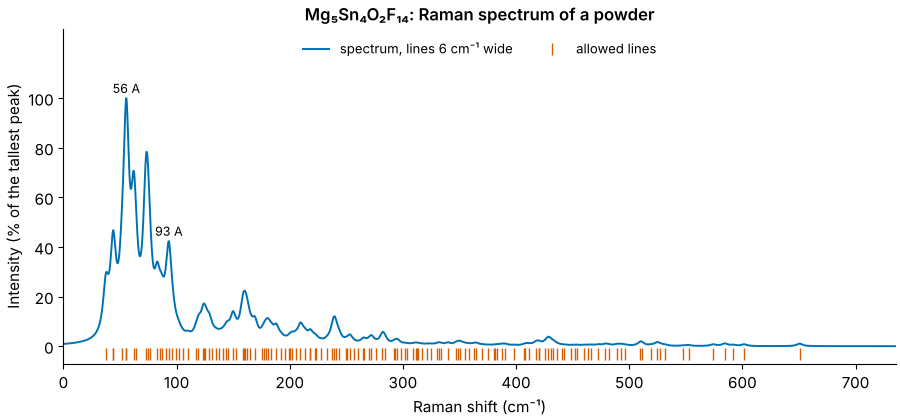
The Stokes Raman spectrum of a powder of ordering F1-4 (P1), for a laser at 532 nm and 300 K, with resonance left out, with an assumed width of 6 cm⁻¹. The ticks mark every real line that symmetry allows.

#### Error bars

The program's estimate of 0.202 Å² is 0% of the largest slope, 45.5 Å². An area goes as a slope's square, so the strongest lines' areas are within about 1%, and weak lines' less well.

The error bars are numerical, and rounded up. They leave out the functional's own error, which is usually the larger, and all effects of temperature.

### The polymorph's average

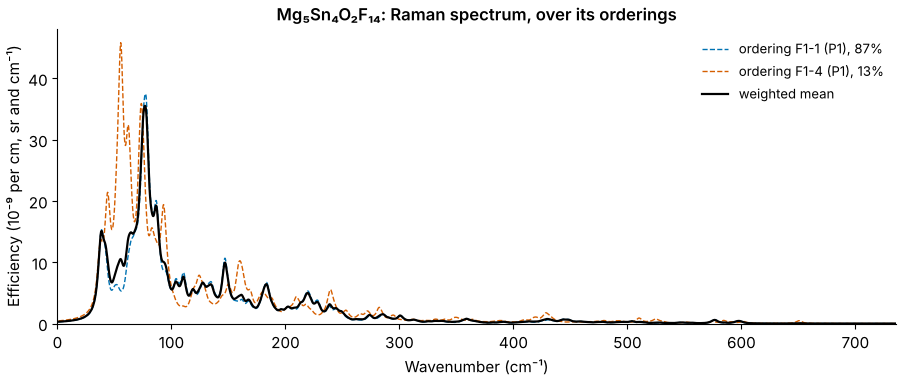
The Raman spectrum of each ordering that was calculated, with the share of the polymorph that it stands for at 300 K, and their mean, weighted by those shares alone. Real disorder would also widen the lines.

```
Our DFT code, r²SCAN, the Raman tensors by third-order perturbation theory: 50 atoms (P1 at rest), 4×3×2 k-points, 500 eV, 44 s on one NVIDIA H100 GPU
Our DFT code, r²SCAN, the Raman tensors by third-order perturbation theory: 50 atoms (P1 at rest), 4×3×2 k-points, 500 eV, 29 s on one NVIDIA H100 GPU
```

### Limits

The polarisability is the static one. Widths are assumed, and overtones and longitudinal lines are left out.
